# Simulated properties of DyZnBi2Cl11, polymorph F3 (part 2 of 4)

The nominal charges in DyZnBi2Cl11 are Dy +3, Zn +2, Bi +3 and Cl -1. A structure search gave the polymorphs and their orderings their names. “The learned potential” is the interatomic potential of that search. PET-MAD and PET-OMat are open learned potentials, and are named wherever they're used. Our DFT code, like VASP, is a plane-wave DFT code. These logs supplement a report on the compound, whose other calculations supply the inputs that aren't derived here.

F3-18, an ordering of polymorph F3, as relaxed in r²SCAN+rVV10 with no U, in fractional coordinates:
P1; a 6.280, b 11.175, c 17.911, α 75.2, β 84.4, γ 77.0
Dy 0.178 0.831 0.948
Dy 0.371 0.754 0.716
Dy 0.970 0.901 0.193
Zn 0.901 0.348 0.501
Zn 0.048 0.665 0.407
Zn 0.523 0.661 0.503
Bi 0.047 0.088 0.676
Bi 0.591 0.192 0.258
Bi 0.526 0.487 0.969
Bi 0.860 0.152 0.963
Bi 0.687 0.406 0.725
Bi 0.295 0.555 0.195
Cl 0.173 0.338 0.214
Cl 0.944 0.868 0.691
Cl 0.428 0.114 0.386
Cl 0.602 0.722 0.954
Cl 0.365 0.928 0.795
Cl 0.655 0.468 0.111
Cl 0.851 0.985 0.864
Cl 0.401 0.967 0.607
Cl 0.920 0.138 0.527
Cl 0.596 0.411 0.304
Cl 0.135 0.595 0.046
Cl 0.693 0.765 0.397
Cl 0.259 0.550 0.697
Cl 0.541 0.987 0.211
Cl 0.948 0.387 0.954
Cl 0.707 0.598 0.795
Cl 0.994 0.131 0.109
Cl 0.171 0.667 0.860
Cl 0.685 0.676 0.607
Cl 0.159 0.739 0.500
Cl 0.972 0.027 0.302
Cl 0.478 0.250 0.044
Cl 0.862 0.676 0.213
Cl 0.606 0.199 0.692
Cl 0.078 0.459 0.401
Cl 0.285 0.046 0.952
Cl 0.034 0.256 0.796
Cl 0.324 0.806 0.111
Cl 0.497 0.325 0.857
Cl 0.067 0.355 0.608
Cl 0.547 0.451 0.510
Cl 0.262 0.734 0.300
Cl 0.827 0.909 0.047
Dy has 7 or 8 Cl at 2.64–3.07 Å; Zn has 4 Cl at 2.25–2.29 Å; Bi has 5 to 8 Cl at 2.44–3.11 Å (uncounted ones from 3.18).
By those neighbours, the Dy polyhedra share edges with one another and form isolated groups; the Zn polyhedra share corners with one another and form chains; the Bi polyhedra share corners, edges and faces with one another and form isolated groups. All the bonds between cations and anions together form a three-dimensional network.

F3-1, one ordering of polymorph F3, as relaxed in r²SCAN+rVV10 with no U, in fractional coordinates:
P1; a 6.279, b 11.180, c 17.884, α 75.3, β 84.4, γ 76.8
Dy 0.180 0.831 0.950
Dy 0.370 0.750 0.718
Dy 0.851 0.157 0.952
Zn 0.900 0.347 0.501
Zn 0.053 0.665 0.406
Zn 0.525 0.661 0.502
Bi 0.049 0.085 0.675
Bi 0.581 0.206 0.264
Bi 0.530 0.484 0.973
Bi 0.952 0.922 0.190
Bi 0.690 0.405 0.722
Bi 0.280 0.568 0.195
Cl 0.172 0.341 0.215
Cl 0.943 0.866 0.691
Cl 0.420 0.122 0.391
Cl 0.605 0.720 0.953
Cl 0.364 0.927 0.795
Cl 0.656 0.463 0.112
Cl 0.848 0.990 0.865
Cl 0.401 0.962 0.607
Cl 0.921 0.137 0.526
Cl 0.602 0.413 0.307
Cl 0.133 0.595 0.046
Cl 0.698 0.767 0.398
Cl 0.261 0.544 0.700
Cl 0.526 0.994 0.212
Cl 0.947 0.381 0.952
Cl 0.707 0.594 0.795
Cl 0.992 0.141 0.106
Cl 0.170 0.668 0.861
Cl 0.685 0.671 0.608
Cl 0.161 0.738 0.501
Cl 0.968 0.036 0.307
Cl 0.494 0.242 0.038
Cl 0.860 0.669 0.213
Cl 0.607 0.197 0.690
Cl 0.078 0.458 0.402
Cl 0.273 0.048 0.952
Cl 0.034 0.253 0.798
Cl 0.331 0.804 0.107
Cl 0.512 0.314 0.857
Cl 0.068 0.352 0.609
Cl 0.547 0.451 0.512
Cl 0.279 0.725 0.303
Cl 0.821 0.920 0.044
Dy has 7 or 8 Cl at 2.63–2.97 Å; Zn has 4 Cl at 2.25–2.30 Å; Bi has 5 to 7 Cl at 2.44–3.14 Å (uncounted ones from 3.16).
By those neighbours, the Dy polyhedra share edges and faces with one another and form isolated groups; the Zn polyhedra share corners with one another and form chains; the Bi polyhedra share edges and faces with one another and form isolated groups and chains. All the bonds between cations and anions together form a three-dimensional network.

A calculation below may use another cell or other axes, or relax the structure again.

## The vibrations under pressure: polymorph F3 of DyZnBi2Cl11

### Ordering F3-18 (P1)

It stands for 66% of the polymorph at 300 K. Its modes are its own, so what follows isn't averaged with other orderings.

The modes are from r²SCAN+rVV10, in our DFT code. The log of the vibrations tells of the 4f electrons.

Pressure shortens bonds and usually raises their frequencies, and a mode that falls instead may point to a coming distortion. The elastic constants and the atoms' shifts under strain, from strained cells, gave the cell and the atoms for a small pressure of each sign. Each of those cells then had its force constants calculated as the relaxed one had, by displacements of 0.015 Å in r²SCAN+rVV10, in our DFT code.

### The squeezed cell

Its vectors, as rows in Å, are:

```
 6.2417  -0.0077  -0.0062
 2.4898  10.8635  -0.0091
 1.7255   4.2690  17.1804
```

It returned this stress in GPa, positive in tension:

```
-0.1864  -0.0022  -0.0010
-0.0022  -0.1858   0.0000
-0.0010   0.0000  -0.1873
```

So its pressure is +0.1845 GPa from the relaxed cell's 0.0019, at a volume -1.20% from it. The largest force left on an atom is 4.7 meV/Å. Its displaced cells returned these forces in eV/Å, with the shifts in Å:

```
at rest
Cl1 0.00052 -0.00088 -0.00039
Cl2 0.00087 0.00088 0.00035
Cl3 -0.00022 -0.00023 -0.00194
Cl4 -0.00023 -0.00130 0.00010
Cl5 -0.00184 -0.00090 0.00115
Cl6 0.00026 -0.00056 -0.00160
Cl7 -0.00015 0.00158 0.00008
Cl8 0.00012 0.00060 0.00228
Cl9 0.00018 0.00054 0.00009
Cl10 -0.00114 -0.00100 -0.00054
Cl11 0.00143 -0.00023 -0.00100
Cl12 0.00178 -0.00089 0.00210
Cl13 -0.00019 -0.00118 0.00070
Cl14 0.00101 -0.00200 -0.00176
Cl15 -0.00021 0.00013 0.00022
Cl16 -0.00040 -0.00089 -0.00034
Cl17 -0.00052 0.00052 -0.00120
Cl18 0.00127 -0.00080 -0.00123
Cl19 -0.00143 -0.00003 -0.00004
Cl20 0.00150 -0.00201 -0.00121
Cl21 -0.00040 0.00044 -0.00148
Cl22 0.00060 -0.00007 -0.00042
Cl23 0.00028 0.00037 -0.00202
Cl24 -0.00016 0.00049 0.00031
Cl25 0.00118 0.00206 0.00210
Cl26 -0.00110 0.00089 -0.00040
Cl27 -0.00089 0.00055 0.00000
Cl28 -0.00081 0.00034 0.00003
Cl29 0.00084 0.00076 -0.00041
Cl30 -0.00028 0.00179 -0.00037
Cl31 0.00117 0.00007 0.00251
Cl32 -0.00183 0.00096 0.00079
Cl33 0.00079 0.00097 0.00022
Zn1 -0.00082 -0.00004 -0.00214
Zn2 -0.00050 0.00011 -0.00029
Zn3 -0.00088 0.00111 -0.00129
Dy1 0.00037 0.00134 -0.00050
Dy2 -0.00036 0.00137 -0.00096
Dy3 -0.00114 -0.00181 0.00109
Bi1 0.00137 -0.00203 -0.00036
Bi2 0.00063 0.00020 0.00212
Bi3 -0.00133 0.00211 0.00232
Bi4 0.00079 -0.00384 0.00260
Bi5 0.00005 0.00034 -0.00203
Bi6 -0.00019 0.00016 0.00274

Cl1 moved by 0.01500 -0.00002 -0.00001
Cl1 -0.07884 -0.02458 -0.00700
Cl2 0.00089 0.00087 0.00042
Cl3 -0.00239 -0.00027 0.00005
Cl4 -0.00032 -0.00161 0.00003
Cl5 -0.00183 -0.00095 0.00130
Cl6 0.00536 -0.00007 -0.00259
Cl7 -0.00013 0.00167 0.00016
Cl8 0.00005 0.00062 0.00244
Cl9 0.00023 0.00061 0.00026
Cl10 0.00623 0.00162 0.00149
Cl11 0.00050 -0.00180 0.00014
Cl12 0.00180 -0.00114 0.00233
Cl13 -0.00016 -0.00122 0.00080
Cl14 -0.00044 -0.00227 -0.00254
Cl15 -0.00023 0.00038 0.00013
Cl16 -0.00039 -0.00091 -0.00011
Cl17 0.00037 0.00202 -0.00130
Cl18 0.00124 -0.00093 -0.00086
Cl19 -0.00141 -0.00003 0.00023
Cl20 0.00157 -0.00218 -0.00095
Cl21 0.00790 -0.00767 0.00015
Cl22 0.00070 -0.00055 -0.00129
Cl23 -0.00172 -0.00250 -0.00162
Cl24 -0.00019 0.00059 0.00037
Cl25 0.00133 0.00129 0.00178
Cl26 -0.00139 0.00119 -0.00074
Cl27 -0.00089 0.00060 0.00016
Cl28 -0.00092 0.00387 -0.00272
Cl29 0.00081 0.00086 -0.00014
Cl30 -0.00028 0.00187 -0.00039
Cl31 0.00128 -0.00010 0.00257
Cl32 -0.00228 0.00127 0.00185
Cl33 0.00070 0.00120 -0.00018
Zn1 -0.00122 -0.00026 -0.00184
Zn2 0.00010 0.00152 -0.00110
Zn3 -0.00103 0.00141 -0.00177
Dy1 0.00094 0.00255 0.00007
Dy2 -0.00030 0.00146 -0.00148
Dy3 0.00120 -0.00031 0.00378
Bi1 0.00139 -0.00219 -0.00078
Bi2 0.03060 -0.00910 0.00731
Bi3 -0.00039 0.00213 0.00133
Bi4 0.00124 -0.00486 0.00217
Bi5 0.00004 0.00035 -0.00249
Bi6 0.03028 0.03556 0.00055

Cl1 moved by -0.01500 0.00002 0.00001
Cl1 0.07791 0.02253 0.00576
Cl2 0.00085 0.00089 0.00029
Cl3 0.00189 -0.00017 -0.00391
Cl4 -0.00015 -0.00098 0.00018
Cl5 -0.00184 -0.00086 0.00101
Cl6 -0.00487 -0.00094 -0.00073
Cl7 -0.00017 0.00148 0.00000
Cl8 0.00019 0.00058 0.00213
Cl9 0.00013 0.00048 -0.00008
Cl10 -0.00850 -0.00345 -0.00245
Cl11 0.00233 0.00130 -0.00208
Cl12 0.00176 -0.00064 0.00188
Cl13 -0.00021 -0.00114 0.00060
Cl14 0.00245 -0.00175 -0.00100
Cl15 -0.00019 -0.00011 0.00031
Cl16 -0.00041 -0.00087 -0.00057
Cl17 -0.00144 -0.00102 -0.00115
Cl18 0.00130 -0.00067 -0.00160
Cl19 -0.00144 -0.00002 -0.00031
Cl20 0.00143 -0.00184 -0.00149
Cl21 -0.00859 0.00835 -0.00307
Cl22 0.00049 0.00041 0.00045
Cl23 0.00227 0.00326 -0.00241
Cl24 -0.00013 0.00040 0.00024
Cl25 0.00103 0.00282 0.00241
Cl26 -0.00080 0.00059 -0.00006
Cl27 -0.00089 0.00051 -0.00017
Cl28 -0.00068 -0.00327 0.00282
Cl29 0.00086 0.00066 -0.00068
Cl30 -0.00029 0.00172 -0.00035
Cl31 0.00106 0.00024 0.00245
Cl32 -0.00136 0.00061 -0.00029
Cl33 0.00089 0.00072 0.00061
Zn1 -0.00042 0.00016 -0.00244
Zn2 -0.00110 -0.00129 0.00052
Zn3 -0.00073 0.00082 -0.00081
Dy1 -0.00021 0.00014 -0.00110
Dy2 -0.00042 0.00128 -0.00045
Dy3 -0.00349 -0.00322 -0.00154
Bi1 0.00134 -0.00187 0.00006
Bi2 -0.02769 0.00854 -0.00251
Bi3 -0.00225 0.00209 0.00330
Bi4 0.00036 -0.00283 0.00306
Bi5 0.00006 0.00033 -0.00158
Bi6 -0.03033 -0.03396 0.00477

Cl1 moved by 0.00335 0.01462 -0.00001
Cl1 -0.04127 -0.07448 0.00770
Cl2 0.00084 0.00106 0.00018
Cl3 -0.00202 0.00119 -0.00623
Cl4 -0.00026 -0.00206 -0.00032
Cl5 -0.00189 -0.00072 0.00043
Cl6 0.00309 -0.00441 -0.00550
Cl7 -0.00040 0.00231 -0.00017
Cl8 0.00034 0.00071 0.00175
Cl9 -0.00006 0.00028 -0.00067
Cl10 0.00485 -0.00843 0.00369
Cl11 0.00208 0.00155 -0.00488
Cl12 0.00161 -0.00063 0.00211
Cl13 -0.00019 -0.00124 0.00060
Cl14 -0.00090 0.00010 -0.00089
Cl15 0.00022 -0.00057 -0.00005
Cl16 -0.00041 -0.00104 -0.00072
Cl17 0.00066 0.00398 0.00194
Cl18 0.00140 -0.00098 -0.00223
Cl19 -0.00140 -0.00003 -0.00028
Cl20 0.00159 -0.00163 -0.00059
Cl21 -0.00511 0.01278 -0.00201
Cl22 -0.00133 -0.00002 0.00236
Cl23 -0.00042 0.00341 -0.00203
Cl24 -0.00011 0.00023 0.00015
Cl25 0.00075 0.00228 0.00383
Cl26 -0.00198 0.00271 -0.00123
Cl27 -0.00102 0.00049 -0.00014
Cl28 -0.00244 0.01476 -0.00769
Cl29 0.00084 0.00038 -0.00048
Cl30 -0.00029 0.00163 -0.00045
Cl31 0.00117 0.00005 0.00251
Cl32 -0.00342 0.00752 0.00595
Cl33 0.00039 0.00236 0.00033
Zn1 -0.00061 0.00095 -0.00228
Zn2 0.00091 -0.00015 -0.00222
Zn3 -0.00103 0.00096 -0.00116
Dy1 0.00151 0.00053 0.00370
Dy2 -0.00051 0.00101 0.00018
Dy3 0.00257 -0.01341 -0.00466
Bi1 0.00146 -0.00191 0.00132
Bi2 0.01048 -0.00204 0.00693
Bi3 -0.00110 0.00591 0.00415
Bi4 0.00185 -0.00618 0.00012
Bi5 0.00013 0.00072 -0.00153
Bi6 0.02944 0.05008 -0.00154

Cl1 moved by -0.00335 -0.01462 0.00001
Cl1 0.03989 0.06906 -0.00784
Cl2 0.00089 0.00071 0.00052
Cl3 0.00160 -0.00163 0.00238
Cl4 -0.00020 -0.00055 0.00053
Cl5 -0.00178 -0.00108 0.00186
Cl6 -0.00252 0.00321 0.00226
Cl7 0.00010 0.00085 0.00032
Cl8 -0.00009 0.00049 0.00281
Cl9 0.00041 0.00080 0.00084
Cl10 -0.00705 0.00637 -0.00471
Cl11 0.00077 -0.00198 0.00280
Cl12 0.00195 -0.00115 0.00210
Cl13 -0.00018 -0.00112 0.00080
Cl14 0.00299 -0.00412 -0.00260
Cl15 -0.00063 0.00084 0.00048
Cl16 -0.00038 -0.00074 0.00004
Cl17 -0.00176 -0.00298 -0.00439
Cl18 0.00115 -0.00063 -0.00024
Cl19 -0.00145 -0.00002 0.00019
Cl20 0.00141 -0.00239 -0.00184
Cl21 0.00417 -0.01184 -0.00094
Cl22 0.00253 -0.00010 -0.00319
Cl23 0.00099 -0.00259 -0.00201
Cl24 -0.00021 0.00075 0.00046
Cl25 0.00160 0.00183 0.00039
Cl26 -0.00023 -0.00092 0.00041
Cl27 -0.00077 0.00062 0.00013
Cl28 0.00080 -0.01385 0.00761
Cl29 0.00084 0.00114 -0.00034
Cl30 -0.00027 0.00196 -0.00030
Cl31 0.00117 0.00009 0.00250
Cl32 -0.00025 -0.00551 -0.00429
Cl33 0.00118 -0.00042 0.00010
Zn1 -0.00103 -0.00104 -0.00198
Zn2 -0.00189 0.00039 0.00162
Zn3 -0.00073 0.00126 -0.00141
Dy1 -0.00077 0.00216 -0.00466
Dy2 -0.00022 0.00172 -0.00209
Dy3 -0.00483 0.00970 0.00678
Bi1 0.00129 -0.00215 -0.00201
Bi2 -0.00914 0.00216 -0.00264
Bi3 -0.00156 -0.00167 0.00047
Bi4 -0.00026 -0.00154 0.00508
Bi5 -0.00003 -0.00003 -0.00252
Bi6 -0.02751 -0.04605 0.00651

Cl1 moved by 0.00146 0.00360 0.01449
Cl1 -0.01886 -0.01030 -0.02080
Cl2 0.00088 0.00076 0.00047
Cl3 0.00255 -0.00280 0.00036
Cl4 -0.00029 -0.00164 0.00015
Cl5 -0.00180 -0.00098 0.00152
Cl6 0.00026 -0.00304 -0.00141
Cl7 -0.00008 0.00168 0.00032
Cl8 0.00003 0.00059 0.00254
Cl9 0.00027 0.00044 0.00054
Cl10 0.00304 0.00113 0.00024
Cl11 0.00007 -0.00455 0.00202
Cl12 0.00171 -0.00078 0.00214
Cl13 -0.00014 -0.00120 0.00085
Cl14 0.00038 -0.00259 -0.00209
Cl15 -0.00040 0.00027 0.00010
Cl16 -0.00038 -0.00087 0.00001
Cl17 0.00023 0.00196 -0.00100
Cl18 0.00125 -0.00086 -0.00070
Cl19 -0.00142 0.00001 0.00034
Cl20 0.00163 -0.00186 -0.00110
Cl21 0.00078 -0.00084 -0.00110
Cl22 -0.00192 0.00195 0.00304
Cl23 0.00049 0.00031 -0.00215
Cl24 -0.00019 0.00065 0.00045
Cl25 0.00110 0.00374 0.00431
Cl26 -0.00161 0.00127 -0.00064
Cl27 -0.00089 0.00057 0.00041
Cl28 -0.00097 0.00276 -0.00170
Cl29 0.00070 0.00082 0.00025
Cl30 -0.00034 0.00176 0.00023
Cl31 0.00111 0.00015 0.00270
Cl32 -0.00187 0.00044 0.00025
Cl33 0.00075 0.00111 -0.00016
Zn1 -0.00055 0.00032 -0.00310
Zn2 -0.00079 -0.00075 0.00004
Zn3 -0.00096 0.00098 -0.00168
Dy1 0.00079 0.00248 -0.00045
Dy2 -0.00029 0.00148 -0.00176
Dy3 -0.00057 -0.00207 0.00182
Bi1 0.00137 -0.00195 -0.00138
Bi2 0.00579 0.00011 0.00718
Bi3 -0.00036 0.00244 0.00068
Bi4 0.00214 -0.00512 0.00209
Bi5 0.00020 0.00023 -0.00310
Bi6 0.00716 0.01181 0.00925

Cl1 moved by -0.00146 -0.00360 -0.01449
Cl1 0.02004 0.00883 0.02029
Cl2 0.00086 0.00100 0.00023
Cl3 -0.00294 0.00226 -0.00415
Cl4 -0.00018 -0.00095 0.00006
Cl5 -0.00187 -0.00083 0.00078
Cl6 0.00023 0.00195 -0.00179
Cl7 -0.00023 0.00148 -0.00016
Cl8 0.00021 0.00062 0.00203
Cl9 0.00009 0.00065 -0.00037
Cl10 -0.00522 -0.00309 -0.00131
Cl11 0.00279 0.00419 -0.00411
Cl12 0.00186 -0.00099 0.00206
Cl13 -0.00023 -0.00116 0.00054
Cl14 0.00167 -0.00142 -0.00142
Cl15 0.00000 0.00000 0.00034
Cl16 -0.00041 -0.00091 -0.00069
Cl17 -0.00130 -0.00097 -0.00142
Cl18 0.00130 -0.00075 -0.00177
Cl19 -0.00143 -0.00006 -0.00043
Cl20 0.00138 -0.00216 -0.00134
Cl21 -0.00162 0.00177 -0.00187
Cl22 0.00322 -0.00217 -0.00400
Cl23 0.00008 0.00043 -0.00189
Cl24 -0.00013 0.00033 0.00017
Cl25 0.00125 0.00045 -0.00002
Cl26 -0.00057 0.00050 -0.00016
Cl27 -0.00090 0.00054 -0.00043
Cl28 -0.00065 -0.00213 0.00180
Cl29 0.00098 0.00070 -0.00107
Cl30 -0.00023 0.00182 -0.00097
Cl31 0.00123 0.00000 0.00231
Cl32 -0.00177 0.00146 0.00131
Cl33 0.00083 0.00082 0.00061
Zn1 -0.00108 -0.00040 -0.00117
Zn2 -0.00022 0.00096 -0.00060
Zn3 -0.00080 0.00125 -0.00089
Dy1 -0.00006 0.00018 -0.00056
Dy2 -0.00044 0.00125 -0.00015
Dy3 -0.00174 -0.00155 0.00033
Bi1 0.00137 -0.00212 0.00067
Bi2 -0.00461 0.00027 -0.00303
Bi3 -0.00233 0.00177 0.00396
Bi4 -0.00059 -0.00255 0.00312
Bi5 -0.00010 0.00045 -0.00096
Bi6 -0.00773 -0.01175 -0.00391

Cl2 moved by 0.01500 -0.00002 -0.00001
Cl1 0.00054 -0.00091 -0.00037
Cl2 -0.09805 -0.02390 -0.00192
Cl3 -0.00019 -0.00024 -0.00191
Cl4 -0.00024 -0.00127 0.00028
Cl5 0.00443 0.00151 0.00342
Cl6 0.00025 -0.00051 -0.00147
Cl7 -0.00066 0.00067 -0.00133
Cl8 0.01708 0.00470 -0.00280
Cl9 -0.00068 -0.00149 0.00051
Cl10 -0.00110 -0.00104 -0.00048
Cl11 0.00146 -0.00018 -0.00080
Cl12 0.00176 -0.00086 0.00209
Cl13 -0.00122 -0.00270 0.00048
Cl14 0.00102 -0.00201 -0.00175
Cl15 -0.00031 -0.00026 0.00049
Cl16 0.00408 -0.00302 0.00206
Cl17 -0.00057 0.00049 -0.00128
Cl18 0.00123 -0.00170 0.00186
Cl19 0.00083 0.00089 -0.00013
Cl20 0.00159 -0.00197 -0.00134
Cl21 -0.00036 0.00042 -0.00144
Cl22 0.00066 -0.00020 -0.00038
Cl23 0.00027 0.00042 -0.00201
Cl24 -0.00166 -0.00269 0.00012
Cl25 0.00115 0.00196 0.00194
Cl26 -0.00125 0.00097 -0.00031
Cl27 -0.00126 0.00159 0.00083
Cl28 -0.00083 0.00037 0.00008
Cl29 0.00080 0.00071 -0.00035
Cl30 -0.00053 0.00482 -0.00240
Cl31 0.00109 0.00017 0.00249
Cl32 -0.00183 0.00100 0.00091
Cl33 0.00073 0.00089 0.00005
Zn1 -0.00004 0.00118 -0.00116
Zn2 -0.00063 -0.00008 -0.00039
Zn3 -0.00062 0.00110 -0.00135
Dy1 0.00115 0.00066 -0.00077
Dy2 0.03976 -0.01107 0.00246
Dy3 -0.00113 -0.00184 0.00104
Bi1 0.03118 0.03176 -0.00257
Bi2 0.00054 0.00029 0.00202
Bi3 -0.00130 0.00222 0.00182
Bi4 0.00124 -0.00255 0.00275
Bi5 0.00183 0.00165 -0.00152
Bi6 -0.00020 0.00008 0.00252

Cl2 moved by -0.01500 0.00002 0.00001
Cl1 0.00050 -0.00085 -0.00040
Cl2 0.09659 0.02579 0.00236
Cl3 -0.00025 -0.00022 -0.00196
Cl4 -0.00022 -0.00133 -0.00007
Cl5 -0.00809 -0.00320 -0.00100
Cl6 0.00027 -0.00060 -0.00172
Cl7 0.00034 0.00246 0.00143
Cl8 -0.01667 -0.00327 0.00709
Cl9 0.00103 0.00253 -0.00031
Cl10 -0.00118 -0.00096 -0.00059
Cl11 0.00139 -0.00028 -0.00119
Cl12 0.00180 -0.00092 0.00211
Cl13 0.00081 0.00035 0.00091
Cl14 0.00101 -0.00198 -0.00176
Cl15 -0.00010 0.00052 -0.00005
Cl16 -0.00484 0.00108 -0.00263
Cl17 -0.00048 0.00054 -0.00113
Cl18 0.00128 0.00011 -0.00433
Cl19 -0.00373 -0.00102 -0.00004
Cl20 0.00142 -0.00205 -0.00109
Cl21 -0.00043 0.00046 -0.00152
Cl22 0.00055 0.00006 -0.00045
Cl23 0.00030 0.00031 -0.00203
Cl24 0.00133 0.00369 0.00050
Cl25 0.00120 0.00215 0.00226
Cl26 -0.00095 0.00081 -0.00050
Cl27 -0.00051 -0.00052 -0.00086
Cl28 -0.00080 0.00032 -0.00001
Cl29 0.00087 0.00081 -0.00046
Cl30 -0.00002 -0.00133 0.00169
Cl31 0.00126 -0.00005 0.00251
Cl32 -0.00182 0.00093 0.00068
Cl33 0.00085 0.00104 0.00039
Zn1 -0.00161 -0.00125 -0.00314
Zn2 -0.00037 0.00031 -0.00019
Zn3 -0.00111 0.00114 -0.00119
Dy1 -0.00040 0.00201 -0.00024
Dy2 -0.03761 0.01247 -0.00387
Dy3 -0.00115 -0.00178 0.00114
Bi1 -0.02822 -0.03465 0.00174
Bi2 0.00071 0.00011 0.00222
Bi3 -0.00136 0.00201 0.00278
Bi4 0.00034 -0.00512 0.00247
Bi5 -0.00175 -0.00086 -0.00251
Bi6 -0.00017 0.00024 0.00295

Cl2 moved by 0.00335 0.01462 -0.00001
Cl1 0.00051 -0.00071 -0.00055
Cl2 -0.04643 -0.08771 0.01090
Cl3 -0.00009 -0.00022 -0.00237
Cl4 -0.00017 -0.00158 0.00010
Cl5 0.00125 -0.00423 0.00310
Cl6 0.00015 -0.00071 -0.00242
Cl7 0.00049 0.00279 0.00367
Cl8 0.00612 -0.00582 0.00077
Cl9 -0.00006 0.00269 -0.00314
Cl10 -0.00134 -0.00086 -0.00097
Cl11 0.00131 -0.00030 -0.00187
Cl12 0.00169 -0.00064 0.00247
Cl13 -0.00449 0.00816 -0.00002
Cl14 0.00102 -0.00212 -0.00183
Cl15 -0.00069 0.00122 0.00039
Cl16 0.00031 0.00637 -0.00357
Cl17 -0.00045 0.00055 -0.00108
Cl18 -0.00158 0.00002 -0.00731
Cl19 0.00034 0.00366 0.00342
Cl20 0.00183 -0.00069 -0.00022
Cl21 -0.00040 0.00032 -0.00156
Cl22 0.00053 0.00074 -0.00050
Cl23 0.00033 0.00032 -0.00208
Cl24 -0.00032 0.00338 0.00111
Cl25 0.00162 0.00300 0.00099
Cl26 -0.00121 0.00057 -0.00035
Cl27 -0.00300 0.00621 0.00311
Cl28 -0.00077 0.00028 -0.00013
Cl29 0.00036 0.00164 0.00027
Cl30 -0.00185 0.01534 -0.00667
Cl31 0.00052 0.00179 0.00244
Cl32 -0.00178 0.00108 0.00090
Cl33 0.00092 0.00080 0.00052
Zn1 0.00135 -0.00062 0.00131
Zn2 -0.00104 -0.00160 -0.00074
Zn3 -0.00096 -0.00069 -0.00288
Dy1 0.00042 0.00428 0.00007
Dy2 0.00415 0.00371 0.00045
Dy3 -0.00124 -0.00160 0.00111
Bi1 0.03486 0.05651 -0.00512
Bi2 0.00057 0.00021 0.00285
Bi3 -0.00018 -0.00002 0.00511
Bi4 0.00119 -0.00473 0.00074
Bi5 0.00637 -0.01083 -0.00446
Bi6 -0.00016 0.00001 0.00403

Cl2 moved by -0.00335 -0.01462 0.00001
Cl1 0.00053 -0.00105 -0.00023
Cl2 0.04574 0.08530 -0.00965
Cl3 -0.00035 -0.00024 -0.00150
Cl4 -0.00029 -0.00102 0.00010
Cl5 -0.00488 0.00237 -0.00078
Cl6 0.00036 -0.00041 -0.00078
Cl7 -0.00080 0.00037 -0.00346
Cl8 -0.00585 0.00689 0.00378
Cl9 0.00041 -0.00157 0.00323
Cl10 -0.00095 -0.00115 -0.00011
Cl11 0.00154 -0.00016 -0.00013
Cl12 0.00187 -0.00114 0.00173
Cl13 0.00423 -0.01066 0.00144
Cl14 0.00101 -0.00187 -0.00169
Cl15 0.00027 -0.00095 0.00004
Cl16 -0.00122 -0.00818 0.00292
Cl17 -0.00060 0.00049 -0.00133
Cl18 0.00412 -0.00159 0.00481
Cl19 -0.00329 -0.00377 -0.00355
Cl20 0.00118 -0.00333 -0.00222
Cl21 -0.00040 0.00056 -0.00141
Cl22 0.00068 -0.00087 -0.00033
Cl23 0.00024 0.00041 -0.00195
Cl24 0.00001 -0.00235 -0.00049
Cl25 0.00074 0.00113 0.00319
Cl26 -0.00098 0.00120 -0.00046
Cl27 0.00122 -0.00506 -0.00305
Cl28 -0.00086 0.00041 0.00019
Cl29 0.00131 -0.00012 -0.00106
Cl30 0.00128 -0.01152 0.00581
Cl31 0.00181 -0.00165 0.00257
Cl32 -0.00187 0.00085 0.00067
Cl33 0.00066 0.00113 -0.00007
Zn1 -0.00297 0.00055 -0.00555
Zn2 0.00004 0.00181 0.00017
Zn3 -0.00080 0.00289 0.00031
Dy1 0.00032 -0.00159 -0.00102
Dy2 -0.00486 -0.00110 -0.00234
Dy3 -0.00105 -0.00203 0.00108
Bi1 -0.02969 -0.05622 0.00393
Bi2 0.00069 0.00019 0.00140
Bi3 -0.00248 0.00421 -0.00047
Bi4 0.00039 -0.00294 0.00445
Bi5 -0.00626 0.01146 0.00033
Bi6 -0.00021 0.00031 0.00147

Cl2 moved by 0.00146 0.00360 0.01449
Cl1 0.00058 -0.00102 -0.00027
Cl2 -0.01650 -0.01075 -0.02331
Cl3 -0.00039 -0.00028 -0.00150
Cl4 -0.00002 -0.00147 0.00014
Cl5 0.00195 0.00068 0.00264
Cl6 0.00023 -0.00045 -0.00115
Cl7 0.00073 0.00534 0.00520
Cl8 -0.00407 -0.00331 0.00278
Cl9 -0.00140 -0.00407 0.00134
Cl10 -0.00100 -0.00111 -0.00026
Cl11 0.00152 -0.00032 -0.00050
Cl12 0.00176 -0.00088 0.00225
Cl13 -0.00128 0.00047 0.00010
Cl14 0.00098 -0.00187 -0.00160
Cl15 0.00002 0.00043 0.00009
Cl16 -0.00070 -0.00057 -0.00050
Cl17 -0.00046 0.00046 -0.00065
Cl18 0.00436 -0.00415 0.00403
Cl19 -0.00014 0.00125 0.00009
Cl20 0.00166 -0.00106 -0.00016
Cl21 -0.00035 0.00049 -0.00123
Cl22 0.00041 -0.00006 -0.00028
Cl23 0.00026 0.00038 -0.00186
Cl24 0.00000 0.00034 0.00028
Cl25 0.00110 0.00190 0.00212
Cl26 -0.00109 0.00106 -0.00032
Cl27 -0.00120 0.00093 -0.00041
Cl28 -0.00080 0.00030 0.00038
Cl29 0.00082 0.00088 -0.00086
Cl30 -0.00052 0.00456 -0.00212
Cl31 0.00106 0.00009 0.00243
Cl32 -0.00184 0.00102 0.00140
Cl33 0.00086 0.00106 0.00085
Zn1 -0.00006 0.00154 -0.00120
Zn2 -0.00082 -0.00025 -0.00102
Zn3 -0.00030 0.00076 -0.00145
Dy1 -0.00018 0.00165 -0.00176
Dy2 0.00659 -0.00053 0.00500
Dy3 -0.00120 -0.00178 0.00018
Bi1 0.00941 0.01161 0.00553
Bi2 0.00066 0.00026 0.00129
Bi3 -0.00206 0.00269 0.00208
Bi4 0.00050 -0.00551 0.00189
Bi5 0.00113 -0.00086 -0.00148
Bi6 -0.00023 0.00014 0.00177

Cl2 moved by -0.00146 -0.00360 -0.01449
Cl1 0.00046 -0.00074 -0.00051
Cl2 0.01851 0.01266 0.02405
Cl3 -0.00005 -0.00019 -0.00237
Cl4 -0.00044 -0.00113 0.00006
Cl5 -0.00554 -0.00246 -0.00030
Cl6 0.00028 -0.00067 -0.00205
Cl7 -0.00102 -0.00204 -0.00485
Cl8 0.00428 0.00454 0.00184
Cl9 0.00177 0.00524 -0.00122
Cl10 -0.00129 -0.00089 -0.00082
Cl11 0.00134 -0.00014 -0.00149
Cl12 0.00180 -0.00090 0.00196
Cl13 0.00092 -0.00283 0.00131
Cl14 0.00105 -0.00213 -0.00192
Cl15 -0.00043 -0.00016 0.00034
Cl16 -0.00012 -0.00118 -0.00021
Cl17 -0.00059 0.00058 -0.00176
Cl18 -0.00175 0.00245 -0.00638
Cl19 -0.00276 -0.00135 -0.00019
Cl20 0.00135 -0.00299 -0.00232
Cl21 -0.00045 0.00039 -0.00173
Cl22 0.00080 -0.00007 -0.00056
Cl23 0.00031 0.00036 -0.00218
Cl24 -0.00031 0.00065 0.00034
Cl25 0.00126 0.00222 0.00208
Cl26 -0.00111 0.00072 -0.00049
Cl27 -0.00058 0.00015 0.00039
Cl28 -0.00083 0.00038 -0.00032
Cl29 0.00086 0.00065 0.00004
Cl30 -0.00003 -0.00101 0.00140
Cl31 0.00128 0.00005 0.00259
Cl32 -0.00181 0.00091 0.00018
Cl33 0.00072 0.00087 -0.00040
Zn1 -0.00159 -0.00164 -0.00310
Zn2 -0.00017 0.00048 0.00044
Zn3 -0.00146 0.00147 -0.00112
Dy1 0.00091 0.00105 0.00078
Dy2 -0.00749 0.00328 -0.00704
Dy3 -0.00108 -0.00185 0.00201
Bi1 -0.00684 -0.01591 -0.00643
Bi2 0.00060 0.00014 0.00296
Bi3 -0.00061 0.00152 0.00257
Bi4 0.00107 -0.00221 0.00331
Bi5 -0.00105 0.00155 -0.00259
Bi6 -0.00014 0.00018 0.00372

Cl3 moved by 0.01500 -0.00002 -0.00001
Cl1 -0.00162 -0.00223 0.00301
Cl2 0.00089 0.00100 0.00015
Cl3 -0.04239 -0.00799 0.05973
Cl4 -0.00029 -0.00106 -0.00014
Cl5 -0.00186 -0.00086 0.00047
Cl6 -0.00012 0.00031 -0.00274
Cl7 -0.00018 0.00140 -0.00042
Cl8 0.00070 0.00068 0.00134
Cl9 0.00096 0.00031 -0.00092
Cl10 -0.00092 0.00330 -0.00265
Cl11 0.00131 -0.00034 -0.00122
Cl12 0.00156 -0.00130 0.00236
Cl13 -0.00022 -0.00105 0.00057
Cl14 -0.00015 -0.00408 -0.00078
Cl15 -0.00019 0.00012 0.00005
Cl16 -0.00047 -0.00088 -0.00080
Cl17 -0.00033 -0.00026 -0.00236
Cl18 0.00126 -0.00072 -0.00178
Cl19 -0.00142 0.00009 -0.00028
Cl20 0.00152 -0.00192 -0.00100
Cl21 0.00750 -0.00262 -0.00505
Cl22 0.00073 0.00002 -0.00122
Cl23 0.00015 0.00050 -0.00186
Cl24 -0.00002 0.00008 0.00008
Cl25 0.00097 0.00136 0.00239
Cl26 -0.00104 0.00069 -0.00061
Cl27 -0.00093 0.00050 -0.00059
Cl28 -0.00080 0.00015 -0.00002
Cl29 0.00089 0.00075 -0.00118
Cl30 -0.00018 0.00163 -0.00071
Cl31 0.00120 -0.00002 0.00255
Cl32 -0.00201 0.00060 0.00150
Cl33 0.00077 0.00092 -0.00009
Zn1 -0.00136 0.00080 -0.00189
Zn2 0.00003 0.00048 -0.00119
Zn3 -0.00080 0.00079 -0.00123
Dy1 0.00041 0.00140 0.00036
Dy2 -0.00044 0.00068 0.00025
Dy3 -0.00073 -0.00042 0.00120
Bi1 0.00095 -0.00139 0.00136
Bi2 0.03508 0.00963 -0.05714
Bi3 -0.00111 0.00180 0.00397
Bi4 0.00085 -0.00343 0.00444
Bi5 -0.00001 0.00054 -0.00086
Bi6 0.00185 0.00003 0.00293

Cl3 moved by -0.01500 0.00002 0.00001
Cl1 0.00266 0.00049 -0.00379
Cl2 0.00084 0.00076 0.00056
Cl3 0.04205 0.00743 -0.06220
Cl4 -0.00018 -0.00154 0.00035
Cl5 -0.00181 -0.00095 0.00184
Cl6 0.00064 -0.00144 -0.00046
Cl7 -0.00012 0.00176 0.00058
Cl8 -0.00046 0.00052 0.00324
Cl9 -0.00062 0.00079 0.00114
Cl10 -0.00137 -0.00528 0.00154
Cl11 0.00155 -0.00012 -0.00077
Cl12 0.00199 -0.00047 0.00184
Cl13 -0.00015 -0.00131 0.00083
Cl14 0.00216 0.00010 -0.00271
Cl15 -0.00022 0.00015 0.00038
Cl16 -0.00032 -0.00091 0.00012
Cl17 -0.00072 0.00131 -0.00004
Cl18 0.00129 -0.00088 -0.00069
Cl19 -0.00143 -0.00015 0.00020
Cl20 0.00149 -0.00210 -0.00143
Cl21 -0.00825 0.00338 0.00187
Cl22 0.00048 -0.00015 0.00038
Cl23 0.00042 0.00023 -0.00217
Cl24 -0.00030 0.00092 0.00053
Cl25 0.00138 0.00277 0.00181
Cl26 -0.00116 0.00109 -0.00019
Cl27 -0.00086 0.00061 0.00058
Cl28 -0.00083 0.00053 0.00008
Cl29 0.00078 0.00077 0.00037
Cl30 -0.00039 0.00196 -0.00003
Cl31 0.00114 0.00016 0.00246
Cl32 -0.00164 0.00133 0.00008
Cl33 0.00081 0.00102 0.00053
Zn1 -0.00027 -0.00090 -0.00240
Zn2 -0.00102 -0.00026 0.00061
Zn3 -0.00096 0.00144 -0.00134
Dy1 0.00033 0.00128 -0.00136
Dy2 -0.00028 0.00206 -0.00218
Dy3 -0.00154 -0.00320 0.00100
Bi1 0.00179 -0.00268 -0.00209
Bi2 -0.03394 -0.00908 0.06016
Bi3 -0.00156 0.00241 0.00065
Bi4 0.00073 -0.00426 0.00075
Bi5 0.00012 0.00014 -0.00321
Bi6 -0.00224 0.00030 0.00255

Cl3 moved by 0.00335 0.01462 -0.00001
Cl1 -0.00001 0.00022 -0.00254
Cl2 0.00086 0.00092 0.00026
Cl3 -0.01715 -0.02305 0.03100
Cl4 -0.00028 -0.00115 -0.00003
Cl5 -0.00186 -0.00087 0.00084
Cl6 0.00007 -0.00032 -0.00242
Cl7 -0.00018 0.00153 -0.00009
Cl8 0.00038 0.00070 0.00176
Cl9 0.00033 0.00036 -0.00007
Cl10 0.00128 0.00477 -0.00664
Cl11 0.00139 -0.00006 -0.00169
Cl12 0.00076 0.00129 0.00184
Cl13 -0.00020 -0.00110 0.00061
Cl14 -0.00154 -0.00220 0.00275
Cl15 -0.00016 -0.00003 0.00013
Cl16 -0.00043 -0.00088 -0.00062
Cl17 -0.00036 -0.00014 -0.00140
Cl18 0.00128 -0.00072 -0.00161
Cl19 -0.00141 0.00002 -0.00031
Cl20 0.00145 -0.00193 -0.00115
Cl21 0.00020 -0.00010 0.00161
Cl22 0.00069 -0.00020 -0.00080
Cl23 0.00021 0.00129 -0.00197
Cl24 -0.00010 0.00029 0.00019
Cl25 0.00104 0.00313 0.00237
Cl26 -0.00106 0.00083 -0.00051
Cl27 -0.00092 0.00052 -0.00025
Cl28 -0.00089 0.00089 -0.00001
Cl29 0.00088 0.00068 -0.00080
Cl30 -0.00023 0.00163 -0.00046
Cl31 0.00114 0.00025 0.00248
Cl32 -0.00202 0.00130 0.00109
Cl33 0.00059 0.00108 0.00050
Zn1 -0.00084 0.00042 -0.00275
Zn2 0.00022 -0.00095 -0.00061
Zn3 -0.00113 0.00047 -0.00065
Dy1 0.00046 0.00099 -0.00009
Dy2 -0.00044 0.00111 -0.00026
Dy3 -0.00015 -0.00335 -0.00019
Bi1 0.00125 -0.00170 0.00051
Bi2 0.01605 0.01720 -0.02957
Bi3 -0.00129 0.00224 0.00354
Bi4 0.00079 -0.00340 0.00311
Bi5 0.00003 0.00037 -0.00147
Bi6 0.00132 -0.00233 0.00432

Cl3 moved by -0.00335 -0.01462 0.00001
Cl1 0.00105 -0.00202 0.00175
Cl2 0.00087 0.00084 0.00045
Cl3 0.01683 0.02290 -0.03493
Cl4 -0.00018 -0.00146 0.00024
Cl5 -0.00181 -0.00094 0.00148
Cl6 0.00045 -0.00081 -0.00077
Cl7 -0.00012 0.00163 0.00025
Cl8 -0.00014 0.00050 0.00283
Cl9 0.00004 0.00074 0.00026
Cl10 -0.00345 -0.00659 0.00540
Cl11 0.00147 -0.00041 -0.00030
Cl12 0.00284 -0.00316 0.00237
Cl13 -0.00017 -0.00126 0.00078
Cl14 0.00357 -0.00181 -0.00634
Cl15 -0.00025 0.00030 0.00031
Cl16 -0.00037 -0.00091 -0.00005
Cl17 -0.00069 0.00120 -0.00099
Cl18 0.00127 -0.00088 -0.00085
Cl19 -0.00144 -0.00007 0.00023
Cl20 0.00156 -0.00209 -0.00128
Cl21 -0.00106 0.00103 -0.00459
Cl22 0.00051 0.00007 -0.00003
Cl23 0.00037 -0.00055 -0.00207
Cl24 -0.00023 0.00070 0.00043
Cl25 0.00131 0.00100 0.00182
Cl26 -0.00114 0.00096 -0.00030
Cl27 -0.00086 0.00059 0.00025
Cl28 -0.00073 -0.00021 0.00007
Cl29 0.00079 0.00084 -0.00001
Cl30 -0.00034 0.00196 -0.00028
Cl31 0.00120 -0.00012 0.00253
Cl32 -0.00163 0.00063 0.00048
Cl33 0.00099 0.00085 -0.00006
Zn1 -0.00081 -0.00052 -0.00152
Zn2 -0.00124 0.00117 0.00004
Zn3 -0.00062 0.00177 -0.00193
Dy1 0.00028 0.00169 -0.00092
Dy2 -0.00028 0.00164 -0.00168
Dy3 -0.00214 -0.00030 0.00237
Bi1 0.00150 -0.00238 -0.00125
Bi2 -0.01500 -0.01724 0.03410
Bi3 -0.00138 0.00198 0.00106
Bi4 0.00079 -0.00430 0.00206
Bi5 0.00007 0.00031 -0.00261
Bi6 -0.00168 0.00269 0.00118

Cl3 moved by 0.00146 0.00360 0.01449
Cl1 0.00220 -0.00534 0.00242
Cl2 0.00089 0.00046 0.00086
Cl3 0.05096 0.01226 -0.13147
Cl4 -0.00015 -0.00180 0.00070
Cl5 -0.00161 -0.00123 0.00293
Cl6 0.00094 -0.00223 0.00062
Cl7 -0.00003 0.00198 0.00148
Cl8 -0.00068 0.00021 0.00483
Cl9 0.00025 0.00140 0.00354
Cl10 -0.00152 -0.00471 -0.00432
Cl11 0.00135 -0.00050 -0.00027
Cl12 0.00233 -0.00075 0.00143
Cl13 -0.00009 -0.00141 0.00104
Cl14 -0.00059 0.00308 0.00240
Cl15 -0.00027 0.00018 0.00061
Cl16 -0.00023 -0.00086 0.00083
Cl17 -0.00094 0.00221 0.00122
Cl18 0.00131 -0.00095 0.00019
Cl19 -0.00143 -0.00019 0.00053
Cl20 0.00134 -0.00230 -0.00179
Cl21 -0.00344 0.00466 -0.00314
Cl22 0.00022 -0.00026 0.00126
Cl23 0.00035 0.00044 -0.00236
Cl24 -0.00042 0.00152 0.00091
Cl25 0.00180 0.00331 0.00127
Cl26 -0.00124 0.00127 0.00013
Cl27 -0.00083 0.00079 0.00158
Cl28 -0.00077 0.00039 0.00040
Cl29 0.00071 0.00080 0.00154
Cl30 -0.00040 0.00242 0.00059
Cl31 0.00109 0.00043 0.00232
Cl32 -0.00157 0.00114 -0.00115
Cl33 0.00058 0.00119 0.00133
Zn1 -0.00062 -0.00288 -0.00227
Zn2 -0.00161 -0.00042 0.00190
Zn3 -0.00115 0.00145 -0.00129
Dy1 0.00038 0.00126 -0.00304
Dy2 -0.00025 0.00279 -0.00376
Dy3 0.00039 -0.00458 0.00211
Bi1 0.00147 -0.00291 -0.00608
Bi2 -0.04789 -0.01366 0.12477
Bi3 -0.00163 0.00261 -0.00179
Bi4 0.00065 -0.00453 -0.00211
Bi5 0.00025 -0.00036 -0.00510
Bi6 -0.00012 0.00361 0.00421

Cl3 moved by -0.00146 -0.00360 -0.01449
Cl1 -0.00118 0.00363 -0.00326
Cl2 0.00084 0.00130 -0.00015
Cl3 -0.05475 -0.01398 0.13350
Cl4 -0.00032 -0.00080 -0.00049
Cl5 -0.00206 -0.00058 -0.00061
Cl6 -0.00044 0.00113 -0.00382
Cl7 -0.00027 0.00118 -0.00132
Cl8 0.00091 0.00098 -0.00019
Cl9 0.00009 -0.00029 -0.00332
Cl10 -0.00078 0.00268 0.00332
Cl11 0.00150 0.00004 -0.00171
Cl12 0.00122 -0.00101 0.00276
Cl13 -0.00028 -0.00094 0.00035
Cl14 0.00266 -0.00719 -0.00607
Cl15 -0.00014 0.00009 -0.00017
Cl16 -0.00056 -0.00092 -0.00151
Cl17 -0.00009 -0.00119 -0.00363
Cl18 0.00124 -0.00066 -0.00265
Cl19 -0.00142 0.00013 -0.00063
Cl20 0.00166 -0.00172 -0.00065
Cl21 0.00267 -0.00380 0.00026
Cl22 0.00098 0.00013 -0.00210
Cl23 0.00022 0.00029 -0.00167
Cl24 0.00010 -0.00052 -0.00029
Cl25 0.00056 0.00082 0.00292
Cl26 -0.00096 0.00051 -0.00094
Cl27 -0.00096 0.00032 -0.00159
Cl28 -0.00086 0.00028 -0.00032
Cl29 0.00096 0.00072 -0.00235
Cl30 -0.00017 0.00117 -0.00133
Cl31 0.00125 -0.00028 0.00269
Cl32 -0.00208 0.00080 0.00274
Cl33 0.00101 0.00074 -0.00087
Zn1 -0.00101 0.00277 -0.00199
Zn2 0.00063 0.00063 -0.00247
Zn3 -0.00062 0.00076 -0.00125
Dy1 0.00036 0.00142 0.00202
Dy2 -0.00048 -0.00004 0.00183
Dy3 -0.00269 0.00094 0.00001
Bi1 0.00128 -0.00117 0.00535
Bi2 0.05250 0.01541 -0.12636
Bi3 -0.00104 0.00161 0.00642
Bi4 0.00093 -0.00316 0.00730
Bi5 -0.00015 0.00103 0.00103
Bi6 -0.00026 -0.00329 0.00123

Cl4 moved by 0.01500 -0.00002 -0.00001
Cl1 0.00044 -0.00089 -0.00043
Cl2 0.00086 0.00095 0.00056
Cl3 -0.00027 -0.00027 -0.00183
Cl4 -0.09284 -0.00871 0.00040
Cl5 -0.00106 -0.00252 0.00531
Cl6 -0.00125 -0.00169 0.00050
Cl7 0.00525 0.00123 0.00271
Cl8 0.00016 0.00071 0.00246
Cl9 0.00022 0.00052 0.00023
Cl10 -0.00118 -0.00111 -0.00034
Cl11 0.00931 0.00203 -0.00258
Cl12 0.00179 -0.00088 0.00207
Cl13 -0.00029 -0.00105 0.00082
Cl14 0.00097 -0.00221 -0.00203
Cl15 -0.00216 -0.00242 0.00040
Cl16 -0.00135 -0.00234 -0.00181
Cl17 -0.00044 0.00065 -0.00125
Cl18 0.00992 0.00216 0.00153
Cl19 -0.00153 -0.00006 -0.00025
Cl20 0.00149 -0.00201 -0.00123
Cl21 -0.00036 0.00037 -0.00152
Cl22 0.00106 0.00240 -0.00204
Cl23 0.00018 0.00062 -0.00212
Cl24 -0.00030 -0.00028 0.00038
Cl25 0.00117 0.00206 0.00213
Cl26 -0.00178 -0.00107 -0.00047
Cl27 -0.00081 0.00044 -0.00001
Cl28 0.00033 -0.00178 -0.00458
Cl29 0.00070 0.00129 0.00046
Cl30 -0.00026 0.00170 -0.00033
Cl31 0.00117 0.00004 0.00252
Cl32 -0.00173 0.00111 0.00068
Cl33 0.00416 0.00196 -0.00053
Zn1 -0.00083 0.00004 -0.00222
Zn2 -0.00055 0.00008 -0.00028
Zn3 -0.00081 0.00114 -0.00123
Dy1 0.04620 -0.01673 -0.00176
Dy2 0.00076 0.00038 -0.00105
Dy3 -0.00147 -0.00185 0.00125
Bi1 0.00103 -0.00178 -0.00095
Bi2 0.00083 0.00104 0.00203
Bi3 0.01955 0.02768 0.00144
Bi4 0.00180 -0.00224 0.00271
Bi5 0.00077 0.00231 -0.00213
Bi6 0.00116 -0.00106 0.00240

Cl4 moved by -0.01500 0.00002 0.00001
Cl1 0.00061 -0.00088 -0.00034
Cl2 0.00088 0.00082 0.00015
Cl3 -0.00016 -0.00019 -0.00204
Cl4 0.09579 0.00497 -0.00015
Cl5 -0.00256 0.00070 -0.00301
Cl6 0.00179 0.00063 -0.00379
Cl7 -0.00558 0.00209 -0.00268
Cl8 0.00008 0.00049 0.00211
Cl9 0.00014 0.00057 -0.00005
Cl10 -0.00110 -0.00090 -0.00074
Cl11 -0.00645 -0.00265 0.00078
Cl12 0.00177 -0.00090 0.00214
Cl13 -0.00008 -0.00131 0.00057
Cl14 0.00105 -0.00178 -0.00149
Cl15 0.00175 0.00266 0.00004
Cl16 0.00057 0.00061 0.00121
Cl17 -0.00060 0.00041 -0.00114
Cl18 -0.00741 -0.00391 -0.00420
Cl19 -0.00132 0.00000 0.00017
Cl20 0.00151 -0.00201 -0.00120
Cl21 -0.00043 0.00052 -0.00144
Cl22 0.00014 -0.00237 0.00114
Cl23 0.00039 0.00010 -0.00191
Cl24 -0.00002 0.00128 0.00024
Cl25 0.00118 0.00206 0.00207
Cl26 -0.00040 0.00288 -0.00034
Cl27 -0.00097 0.00068 -0.00001
Cl28 -0.00191 0.00246 0.00467
Cl29 0.00097 0.00027 -0.00123
Cl30 -0.00031 0.00189 -0.00041
Cl31 0.00117 0.00010 0.00249
Cl32 -0.00192 0.00082 0.00091
Cl33 -0.00256 0.00010 0.00107
Zn1 -0.00081 -0.00013 -0.00206
Zn2 -0.00045 0.00014 -0.00029
Zn3 -0.00095 0.00108 -0.00134
Dy1 -0.04888 0.02119 0.00068
Dy2 -0.00152 0.00235 -0.00086
Dy3 -0.00084 -0.00178 0.00090
Bi1 0.00169 -0.00229 0.00026
Bi2 0.00042 -0.00064 0.00224
Bi3 -0.02224 -0.02430 0.00333
Bi4 -0.00018 -0.00559 0.00245
Bi5 -0.00066 -0.00165 -0.00196
Bi6 -0.00159 0.00139 0.00306

Cl4 moved by 0.00335 0.01462 -0.00001
Cl1 0.00020 -0.00156 -0.00054
Cl2 0.00089 0.00061 0.00030
Cl3 0.00000 -0.00014 -0.00247
Cl4 -0.02732 -0.07819 0.00293
Cl5 -0.00550 0.00059 -0.00573
Cl6 0.00150 0.00215 -0.00841
Cl7 0.00164 0.00904 -0.00329
Cl8 0.00015 0.00039 0.00164
Cl9 -0.00011 0.00079 -0.00083
Cl10 -0.00095 -0.00124 -0.00092
Cl11 0.00435 -0.00329 -0.00191
Cl12 0.00176 -0.00087 0.00211
Cl13 -0.00027 -0.00177 0.00082
Cl14 0.00031 -0.00100 -0.00208
Cl15 -0.00156 0.00228 0.00037
Cl16 0.00036 0.00220 0.00541
Cl17 -0.00054 0.00210 -0.00106
Cl18 0.00463 -0.00326 0.00022
Cl19 -0.00124 -0.00035 0.00031
Cl20 0.00152 -0.00201 -0.00116
Cl21 -0.00059 0.00100 -0.00136
Cl22 0.00006 0.01765 -0.00741
Cl23 0.00051 -0.00036 -0.00195
Cl24 -0.00058 0.00211 0.00079
Cl25 0.00119 0.00204 0.00204
Cl26 -0.00523 0.00828 -0.00005
Cl27 -0.00127 0.00161 0.00024
Cl28 -0.00444 0.00187 0.00689
Cl29 0.00001 0.00535 0.00443
Cl30 -0.00050 0.00260 -0.00026
Cl31 0.00115 0.00015 0.00249
Cl32 -0.00193 0.00064 0.00123
Cl33 0.00263 0.00714 0.00365
Zn1 -0.00086 -0.00048 -0.00196
Zn2 -0.00030 0.00016 -0.00038
Zn3 -0.00102 0.00110 -0.00136
Dy1 0.00103 0.00376 -0.00017
Dy2 -0.00042 0.00503 -0.00044
Dy3 0.00007 -0.00408 -0.00102
Bi1 0.00330 -0.00441 0.00274
Bi2 0.00087 -0.00062 0.00406
Bi3 0.01839 0.03557 0.00551
Bi4 0.00788 -0.01642 -0.00112
Bi5 0.00142 -0.00092 -0.00532
Bi6 -0.00119 0.00475 0.00300

Cl4 moved by -0.00335 -0.01462 0.00001
Cl1 0.00085 -0.00019 -0.00023
Cl2 0.00084 0.00115 0.00041
Cl3 -0.00044 -0.00032 -0.00140
Cl4 0.02840 0.07894 -0.00309
Cl5 0.00184 -0.00244 0.00806
Cl6 -0.00098 -0.00331 0.00535
Cl7 -0.00180 -0.00583 0.00341
Cl8 0.00010 0.00081 0.00293
Cl9 0.00047 0.00030 0.00101
Cl10 -0.00134 -0.00075 -0.00015
Cl11 -0.00154 0.00289 -0.00008
Cl12 0.00180 -0.00091 0.00209
Cl13 -0.00011 -0.00057 0.00058
Cl14 0.00172 -0.00300 -0.00143
Cl15 0.00116 -0.00204 0.00006
Cl16 -0.00114 -0.00401 -0.00622
Cl17 -0.00050 -0.00107 -0.00134
Cl18 -0.00212 0.00170 -0.00270
Cl19 -0.00161 0.00031 -0.00040
Cl20 0.00149 -0.00202 -0.00127
Cl21 -0.00021 -0.00012 -0.00160
Cl22 0.00112 -0.01811 0.00675
Cl23 0.00006 0.00109 -0.00209
Cl24 0.00027 -0.00113 -0.00018
Cl25 0.00117 0.00208 0.00216
Cl26 0.00294 -0.00642 -0.00076
Cl27 -0.00051 -0.00050 -0.00027
Cl28 0.00281 -0.00123 -0.00684
Cl29 0.00167 -0.00390 -0.00534
Cl30 -0.00007 0.00098 -0.00049
Cl31 0.00119 -0.00001 0.00252
Cl32 -0.00172 0.00129 0.00035
Cl33 -0.00093 -0.00515 -0.00315
Zn1 -0.00078 0.00040 -0.00232
Zn2 -0.00069 0.00006 -0.00020
Zn3 -0.00074 0.00113 -0.00122
Dy1 -0.00028 -0.00102 -0.00085
Dy2 -0.00031 -0.00232 -0.00154
Dy3 -0.00237 0.00049 0.00320
Bi1 -0.00058 0.00038 -0.00347
Bi2 0.00038 0.00101 0.00016
Bi3 -0.02262 -0.03458 -0.00067
Bi4 -0.00635 0.00884 0.00637
Bi5 -0.00134 0.00156 0.00130
Bi6 0.00082 -0.00446 0.00253

Cl4 moved by 0.00146 0.00360 0.01449
Cl1 0.00037 -0.00146 -0.00028
Cl2 0.00104 0.00077 0.00038
Cl3 -0.00041 -0.00029 -0.00142
Cl4 -0.01090 -0.01804 -0.03621
Cl5 0.00212 -0.00519 0.00711
Cl6 -0.00109 -0.00684 0.00381
Cl7 -0.00113 0.00230 -0.00111
Cl8 0.00008 0.00058 0.00263
Cl9 0.00034 0.00043 0.00083
Cl10 -0.00092 -0.00119 -0.00003
Cl11 0.00040 -0.00241 -0.00013
Cl12 0.00162 -0.00094 0.00252
Cl13 -0.00019 -0.00109 0.00083
Cl14 0.00061 -0.00171 -0.00193
Cl15 -0.00019 0.00021 0.00015
Cl16 0.00068 0.00609 0.00695
Cl17 -0.00063 0.00107 -0.00180
Cl18 0.00558 0.00058 0.00060
Cl19 -0.00131 0.00009 0.00071
Cl20 0.00167 -0.00189 -0.00083
Cl21 -0.00030 0.00054 -0.00131
Cl22 0.00065 0.00425 -0.00263
Cl23 0.00000 0.00048 -0.00200
Cl24 0.00018 0.00136 0.00037
Cl25 0.00099 0.00187 0.00252
Cl26 -0.00194 0.00218 -0.00058
Cl27 -0.00103 0.00083 -0.00044
Cl28 -0.00685 0.00601 0.00911
Cl29 0.00069 0.00128 -0.00061
Cl30 -0.00039 0.00169 0.00004
Cl31 0.00119 0.00005 0.00276
Cl32 -0.00198 0.00098 0.00165
Cl33 0.00282 0.00340 0.00028
Zn1 -0.00076 0.00021 -0.00296
Zn2 -0.00030 0.00009 -0.00114
Zn3 -0.00103 0.00112 -0.00213
Dy1 0.00287 0.00097 0.00522
Dy2 -0.00057 0.00180 -0.00206
Dy3 0.00025 -0.00335 0.00068
Bi1 0.00040 -0.00152 -0.00123
Bi2 0.00083 0.00098 0.00152
Bi3 0.00369 0.01085 0.00840
Bi4 0.00236 -0.00612 0.00341
Bi5 -0.00035 -0.00206 -0.00231
Bi6 0.00081 0.00103 0.00069

Cl4 moved by -0.00146 -0.00360 -0.01449
Cl1 0.00067 -0.00031 -0.00050
Cl2 0.00069 0.00098 0.00033
Cl3 -0.00003 -0.00017 -0.00245
Cl4 0.01026 0.01543 0.03637
Cl5 -0.00587 0.00351 -0.00493
Cl6 0.00160 0.00559 -0.00691
Cl7 0.00085 0.00083 0.00130
Cl8 0.00016 0.00062 0.00194
Cl9 0.00001 0.00066 -0.00066
Cl10 -0.00137 -0.00081 -0.00104
Cl11 0.00248 0.00194 -0.00188
Cl12 0.00194 -0.00084 0.00169
Cl13 -0.00018 -0.00125 0.00057
Cl14 0.00141 -0.00229 -0.00159
Cl15 -0.00024 0.00005 0.00028
Cl16 -0.00148 -0.00816 -0.00793
Cl17 -0.00042 -0.00003 -0.00061
Cl18 -0.00313 -0.00221 -0.00310
Cl19 -0.00155 -0.00014 -0.00080
Cl20 0.00134 -0.00213 -0.00160
Cl21 -0.00050 0.00035 -0.00165
Cl22 0.00055 -0.00434 0.00177
Cl23 0.00057 0.00025 -0.00203
Cl24 -0.00051 -0.00039 0.00025
Cl25 0.00136 0.00224 0.00167
Cl26 -0.00027 -0.00041 -0.00023
Cl27 -0.00075 0.00028 0.00044
Cl28 0.00503 -0.00513 -0.00878
Cl29 0.00098 0.00027 -0.00017
Cl30 -0.00017 0.00190 -0.00078
Cl31 0.00115 0.00009 0.00226
Cl32 -0.00167 0.00095 -0.00006
Cl33 -0.00117 -0.00140 0.00018
Zn1 -0.00088 -0.00030 -0.00131
Zn2 -0.00070 0.00013 0.00056
Zn3 -0.00073 0.00110 -0.00045
Dy1 -0.00183 0.00159 -0.00620
Dy2 -0.00017 0.00091 0.00011
Dy3 -0.00252 -0.00028 0.00151
Bi1 0.00234 -0.00253 0.00052
Bi2 0.00043 -0.00058 0.00273
Bi3 -0.00623 -0.00649 -0.00364
Bi4 -0.00076 -0.00158 0.00179
Bi5 0.00048 0.00279 -0.00178
Bi6 -0.00118 -0.00070 0.00480

Cl5 moved by 0.01500 -0.00002 -0.00001
Cl1 0.00053 -0.00094 -0.00033
Cl2 0.00710 0.00256 0.00311
Cl3 -0.00025 -0.00025 -0.00170
Cl4 0.00050 -0.00525 0.00516
Cl5 -0.05439 -0.01700 -0.00489
Cl6 0.00012 -0.00073 -0.00115
Cl7 0.01554 -0.00337 -0.00550
Cl8 -0.00186 0.00027 -0.00121
Cl9 0.00121 0.00034 0.00334
Cl10 -0.00107 -0.00102 -0.00036
Cl11 0.00132 0.00008 -0.00095
Cl12 0.00178 -0.00094 0.00213
Cl13 -0.00017 -0.00198 0.00057
Cl14 0.00101 -0.00197 -0.00170
Cl15 -0.00024 0.00001 0.00029
Cl16 -0.00056 -0.00334 -0.00070
Cl17 -0.00064 0.00054 -0.00106
Cl18 0.00389 0.00772 -0.00509
Cl19 -0.00177 0.00013 0.00017
Cl20 0.00148 -0.00208 -0.00122
Cl21 -0.00036 0.00046 -0.00136
Cl22 0.00058 -0.00027 -0.00023
Cl23 0.00026 0.00040 -0.00198
Cl24 0.00301 0.00063 -0.00100
Cl25 0.00107 0.00184 0.00228
Cl26 -0.00258 0.00199 0.00080
Cl27 -0.00093 0.00040 -0.00016
Cl28 -0.00103 0.00030 -0.00004
Cl29 0.00072 0.00053 -0.00061
Cl30 -0.00032 -0.00007 -0.00005
Cl31 0.00126 -0.00017 0.00246
Cl32 -0.00184 0.00096 0.00093
Cl33 0.00075 0.00081 0.00017
Zn1 -0.00078 0.00099 -0.00250
Zn2 -0.00047 0.00030 -0.00041
Zn3 -0.00083 0.00137 -0.00126
Dy1 0.00922 0.00262 -0.00828
Dy2 0.00787 0.01824 0.00845
Dy3 -0.00111 -0.00176 0.00087
Bi1 0.00866 -0.00454 0.00478
Bi2 0.00061 0.00025 0.00164
Bi3 0.00010 0.00356 0.00217
Bi4 0.00223 -0.00317 0.00303
Bi5 0.00040 0.00148 -0.00087
Bi6 -0.00001 0.00011 0.00226

Cl5 moved by -0.01500 0.00002 0.00001
Cl1 0.00052 -0.00082 -0.00044
Cl2 -0.00542 -0.00087 -0.00253
Cl3 -0.00019 -0.00021 -0.00218
Cl4 -0.00099 0.00261 -0.00491
Cl5 0.05111 0.01485 0.00696
Cl6 0.00039 -0.00039 -0.00204
Cl7 -0.01612 0.00676 0.00598
Cl8 0.00209 0.00093 0.00589
Cl9 -0.00087 0.00075 -0.00320
Cl10 -0.00122 -0.00098 -0.00071
Cl11 0.00153 -0.00053 -0.00106
Cl12 0.00178 -0.00084 0.00207
Cl13 -0.00018 -0.00031 0.00082
Cl14 0.00102 -0.00203 -0.00182
Cl15 -0.00018 0.00027 0.00015
Cl16 -0.00024 0.00154 0.00001
Cl17 -0.00041 0.00050 -0.00135
Cl18 -0.00132 -0.00942 0.00266
Cl19 -0.00108 -0.00018 -0.00025
Cl20 0.00153 -0.00194 -0.00121
Cl21 -0.00044 0.00042 -0.00160
Cl22 0.00063 0.00013 -0.00061
Cl23 0.00031 0.00033 -0.00206
Cl24 -0.00331 0.00041 0.00161
Cl25 0.00129 0.00228 0.00192
Cl26 0.00037 -0.00026 -0.00166
Cl27 -0.00085 0.00071 0.00015
Cl28 -0.00060 0.00038 0.00010
Cl29 0.00095 0.00100 -0.00020
Cl30 -0.00024 0.00368 -0.00070
Cl31 0.00108 0.00031 0.00255
Cl32 -0.00182 0.00097 0.00065
Cl33 0.00084 0.00111 0.00026
Zn1 -0.00086 -0.00109 -0.00177
Zn2 -0.00053 -0.00008 -0.00016
Zn3 -0.00093 0.00085 -0.00132
Dy1 -0.00852 0.00007 0.00760
Dy2 -0.00836 -0.01545 -0.01032
Dy3 -0.00118 -0.00186 0.00132
Bi1 -0.00618 0.00073 -0.00589
Bi2 0.00065 0.00015 0.00262
Bi3 -0.00276 0.00066 0.00247
Bi4 -0.00066 -0.00453 0.00216
Bi5 -0.00028 -0.00082 -0.00320
Bi6 -0.00036 0.00021 0.00323

Cl5 moved by 0.00335 0.01462 -0.00001
Cl1 0.00048 -0.00071 -0.00049
Cl2 0.00454 -0.00256 0.00329
Cl3 -0.00019 -0.00021 -0.00222
Cl4 -0.00164 -0.00027 -0.00347
Cl5 -0.02883 -0.07985 -0.02303
Cl6 0.00022 -0.00060 -0.00237
Cl7 -0.00166 0.00131 0.00342
Cl8 0.00009 -0.00408 0.00438
Cl9 -0.00123 0.00106 -0.00522
Cl10 -0.00129 -0.00077 -0.00081
Cl11 0.00120 -0.00049 -0.00158
Cl12 0.00168 -0.00081 0.00246
Cl13 0.00183 0.00658 0.00001
Cl14 0.00101 -0.00205 -0.00177
Cl15 -0.00026 0.00145 0.00016
Cl16 -0.00177 0.00450 -0.00067
Cl17 -0.00070 0.00067 -0.00064
Cl18 0.01038 0.01239 -0.01054
Cl19 -0.00293 0.00170 0.00237
Cl20 0.00158 -0.00175 -0.00089
Cl21 -0.00044 0.00037 -0.00149
Cl22 0.00042 0.00101 -0.00050
Cl23 0.00031 0.00021 -0.00203
Cl24 0.00031 0.00671 0.00000
Cl25 0.00135 0.00252 0.00188
Cl26 -0.00265 0.00591 0.00756
Cl27 -0.00334 0.00373 -0.00085
Cl28 -0.00082 0.00007 -0.00011
Cl29 0.00044 0.00160 -0.00047
Cl30 0.00008 0.00385 -0.00059
Cl31 0.00099 0.00101 0.00256
Cl32 -0.00181 0.00092 0.00083
Cl33 0.00108 0.00067 0.00033
Zn1 -0.00091 -0.00198 -0.00144
Zn2 -0.00053 -0.00049 -0.00060
Zn3 -0.00138 0.00028 -0.00260
Dy1 0.00324 0.01158 -0.00541
Dy2 0.00980 0.04184 0.02262
Dy3 -0.00114 -0.00132 0.00082
Bi1 0.00739 0.00235 0.00699
Bi2 0.00071 -0.00011 0.00256
Bi3 -0.00007 -0.00043 0.00525
Bi4 0.00254 -0.00720 0.00125
Bi5 0.00203 -0.00886 -0.00264
Bi6 -0.00011 0.00026 0.00371

Cl5 moved by -0.00335 -0.01462 0.00001
Cl1 0.00056 -0.00106 -0.00028
Cl2 -0.00284 0.00433 -0.00257
Cl3 -0.00025 -0.00025 -0.00166
Cl4 0.00117 -0.00227 0.00368
Cl5 0.02605 0.08090 0.02682
Cl6 0.00029 -0.00052 -0.00083
Cl7 0.00148 0.00175 -0.00330
Cl8 0.00015 0.00531 0.00024
Cl9 0.00159 0.00003 0.00539
Cl10 -0.00100 -0.00123 -0.00026
Cl11 0.00165 0.00005 -0.00043
Cl12 0.00188 -0.00096 0.00174
Cl13 -0.00223 -0.00901 0.00142
Cl14 0.00102 -0.00195 -0.00175
Cl15 -0.00016 -0.00120 0.00029
Cl16 0.00100 -0.00636 0.00001
Cl17 -0.00035 0.00036 -0.00177
Cl18 -0.00815 -0.01435 0.00833
Cl19 0.00012 -0.00178 -0.00250
Cl20 0.00142 -0.00227 -0.00155
Cl21 -0.00036 0.00051 -0.00147
Cl22 0.00079 -0.00114 -0.00034
Cl23 0.00026 0.00053 -0.00201
Cl24 -0.00054 -0.00565 0.00056
Cl25 0.00101 0.00160 0.00232
Cl26 0.00044 -0.00408 -0.00820
Cl27 0.00150 -0.00254 0.00086
Cl28 -0.00081 0.00061 0.00016
Cl29 0.00123 -0.00008 -0.00032
Cl30 -0.00064 -0.00030 -0.00015
Cl31 0.00135 -0.00088 0.00244
Cl32 -0.00184 0.00100 0.00074
Cl33 0.00051 0.00124 0.00010
Zn1 -0.00073 0.00190 -0.00283
Zn2 -0.00047 0.00072 0.00004
Zn3 -0.00037 0.00195 0.00005
Dy1 -0.00257 -0.00890 0.00464
Dy2 -0.01119 -0.04176 -0.02655
Dy3 -0.00114 -0.00230 0.00138
Bi1 -0.00466 -0.00632 -0.00777
Bi2 0.00054 0.00051 0.00170
Bi3 -0.00261 0.00460 -0.00065
Bi4 -0.00095 -0.00042 0.00395
Bi5 -0.00192 0.00958 -0.00144
Bi6 -0.00026 0.00006 0.00179

Cl5 moved by 0.00146 0.00360 0.01449
Cl1 0.00065 -0.00158 0.00013
Cl2 0.00414 0.00154 0.00209
Cl3 -0.00088 -0.00039 -0.00012
Cl4 0.00352 -0.00907 0.00706
Cl5 -0.01603 -0.04386 -0.08362
Cl6 -0.00002 -0.00081 -0.00059
Cl7 -0.00613 0.00594 0.00124
Cl8 0.00258 0.00146 0.02181
Cl9 0.00138 -0.00054 0.00369
Cl10 -0.00056 -0.00133 0.00052
Cl11 0.00170 -0.00262 0.00071
Cl12 0.00144 -0.00100 0.00303
Cl13 0.00203 0.00588 -0.00025
Cl14 0.00087 -0.00136 -0.00110
Cl15 0.00000 0.00059 -0.00016
Cl16 -0.00170 0.00011 -0.00347
Cl17 -0.00085 0.00077 0.00020
Cl18 -0.00027 -0.00572 -0.00566
Cl19 -0.00218 0.00142 0.00118
Cl20 0.00184 -0.00164 -0.00032
Cl21 -0.00025 0.00070 -0.00059
Cl22 0.00026 0.00021 -0.00025
Cl23 0.00019 0.00032 -0.00146
Cl24 0.00218 -0.00317 -0.00072
Cl25 0.00075 0.00157 0.00305
Cl26 -0.00288 0.01141 0.00981
Cl27 -0.00216 0.00193 -0.00318
Cl28 -0.00070 0.00017 0.00217
Cl29 0.00089 0.00105 -0.00360
Cl30 -0.00019 -0.00019 -0.00021
Cl31 0.00126 -0.00008 0.00285
Cl32 -0.00195 0.00100 0.00247
Cl33 -0.00028 0.00299 0.00157
Zn1 -0.00042 0.00186 -0.00377
Zn2 -0.00026 0.00001 -0.00234
Zn3 -0.00095 0.00087 -0.00307
Dy1 0.00137 0.00350 0.00010
Dy2 0.00727 0.02933 0.03242
Dy3 -0.00097 -0.00210 -0.00242
Bi1 0.00034 0.00376 0.01077
Bi2 0.00086 0.00017 -0.00104
Bi3 -0.00094 0.00600 0.00442
Bi4 0.00325 -0.00941 0.00369
Bi5 0.00214 -0.00065 0.00407
Bi6 -0.00034 0.00097 -0.00113

Cl5 moved by -0.00146 -0.00360 -0.01449
Cl1 0.00039 -0.00019 -0.00090
Cl2 -0.00247 0.00022 -0.00140
Cl3 0.00043 -0.00007 -0.00375
Cl4 -0.00389 0.00628 -0.00669
Cl5 0.01357 0.04392 0.08677
Cl6 0.00053 -0.00032 -0.00261
Cl7 0.00585 -0.00279 -0.00119
Cl8 -0.00236 -0.00033 -0.01803
Cl9 -0.00102 0.00163 -0.00349
Cl10 -0.00173 -0.00067 -0.00159
Cl11 0.00116 0.00211 -0.00268
Cl12 0.00212 -0.00078 0.00118
Cl13 -0.00244 -0.00831 0.00163
Cl14 0.00116 -0.00263 -0.00242
Cl15 -0.00041 -0.00033 0.00059
Cl16 0.00091 -0.00186 0.00278
Cl17 -0.00021 0.00028 -0.00260
Cl18 0.00287 0.00423 0.00308
Cl19 -0.00067 -0.00147 -0.00127
Cl20 0.00117 -0.00238 -0.00211
Cl21 -0.00054 0.00019 -0.00237
Cl22 0.00095 -0.00034 -0.00059
Cl23 0.00038 0.00041 -0.00257
Cl24 -0.00252 0.00412 0.00134
Cl25 0.00160 0.00254 0.00116
Cl26 0.00064 -0.00929 -0.01026
Cl27 0.00039 -0.00084 0.00315
Cl28 -0.00093 0.00051 -0.00209
Cl29 0.00078 0.00048 0.00276
Cl30 -0.00038 0.00375 -0.00053
Cl31 0.00108 0.00021 0.00217
Cl32 -0.00170 0.00092 -0.00088
Cl33 0.00184 -0.00102 -0.00112
Zn1 -0.00122 -0.00193 -0.00053
Zn2 -0.00074 0.00022 0.00175
Zn3 -0.00081 0.00136 0.00048
Dy1 -0.00099 -0.00095 -0.00017
Dy2 -0.00846 -0.02873 -0.03529
Dy3 -0.00131 -0.00153 0.00458
Bi1 0.00199 -0.00754 -0.01193
Bi2 0.00040 0.00023 0.00527
Bi3 -0.00172 -0.00174 0.00027
Bi4 -0.00162 0.00169 0.00157
Bi5 -0.00206 0.00138 -0.00812
Bi6 -0.00004 -0.00064 0.00659

Cl6 moved by 0.01500 -0.00002 -0.00001
Cl1 0.00564 0.00081 -0.00125
Cl2 0.00086 0.00077 0.00036
Cl3 -0.00059 -0.00034 -0.00116
Cl4 -0.00175 0.00029 -0.00151
Cl5 -0.00197 -0.00091 0.00088
Cl6 -0.07568 0.01401 -0.00713
Cl7 -0.00012 0.00130 -0.00011
Cl8 0.00015 0.00051 0.00223
Cl9 0.00014 0.00064 -0.00008
Cl10 -0.00304 -0.00011 0.00208
Cl11 0.01430 -0.00384 0.00235
Cl12 0.00190 -0.00085 0.00185
Cl13 -0.00024 -0.00111 0.00066
Cl14 0.00097 -0.00300 -0.00188
Cl15 0.00078 -0.00465 -0.00613
Cl16 -0.00059 -0.00099 0.00009
Cl17 -0.00057 -0.00109 -0.00089
Cl18 0.00158 -0.00137 -0.00069
Cl19 -0.00141 -0.00003 -0.00021
Cl20 0.00138 -0.00209 -0.00157
Cl21 0.00004 -0.00016 -0.00138
Cl22 0.00185 0.00478 0.00251
Cl23 0.00708 -0.00347 -0.00098
Cl24 -0.00020 0.00056 0.00033
Cl25 0.00142 0.00241 0.00176
Cl26 -0.00112 0.00077 -0.00039
Cl27 -0.00107 0.00039 -0.00055
Cl28 -0.00106 0.00016 0.00087
Cl29 0.00084 0.00180 0.00023
Cl30 -0.00029 0.00187 -0.00060
Cl31 0.00117 0.00024 0.00246
Cl32 -0.00153 -0.00191 -0.00091
Cl33 0.00066 0.00027 0.00074
Zn1 -0.00102 -0.00032 -0.00183
Zn2 -0.00091 -0.00008 0.00077
Zn3 -0.00082 0.00092 -0.00086
Dy1 0.00179 0.00181 -0.00115
Dy2 -0.00037 0.00171 -0.00088
Dy3 -0.00056 0.00130 -0.00069
Bi1 0.00150 -0.00196 0.00012
Bi2 0.00256 0.00329 -0.00090
Bi3 0.01832 0.00497 0.02966
Bi4 0.00240 -0.00124 0.00303
Bi5 0.00043 0.00005 -0.00185
Bi6 0.02714 -0.01612 -0.01739

Cl6 moved by -0.01500 0.00002 0.00001
Cl1 -0.00460 -0.00262 0.00060
Cl2 0.00088 0.00098 0.00035
Cl3 0.00016 -0.00012 -0.00272
Cl4 0.00129 -0.00294 0.00177
Cl5 -0.00170 -0.00090 0.00142
Cl6 0.07723 -0.01609 0.00361
Cl7 -0.00019 0.00186 0.00026
Cl8 0.00009 0.00069 0.00234
Cl9 0.00022 0.00045 0.00026
Cl10 0.00075 -0.00191 -0.00318
Cl11 -0.01158 0.00362 -0.00462
Cl12 0.00166 -0.00093 0.00236
Cl13 -0.00013 -0.00125 0.00074
Cl14 0.00106 -0.00100 -0.00164
Cl15 -0.00119 0.00485 0.00649
Cl16 -0.00021 -0.00080 -0.00075
Cl17 -0.00049 0.00212 -0.00153
Cl18 0.00099 -0.00027 -0.00176
Cl19 -0.00145 -0.00003 0.00014
Cl20 0.00162 -0.00193 -0.00085
Cl21 -0.00084 0.00105 -0.00158
Cl22 -0.00064 -0.00495 -0.00337
Cl23 -0.00652 0.00425 -0.00305
Cl24 -0.00012 0.00044 0.00029
Cl25 0.00094 0.00170 0.00245
Cl26 -0.00108 0.00102 -0.00042
Cl27 -0.00072 0.00072 0.00054
Cl28 -0.00056 0.00052 -0.00082
Cl29 0.00083 -0.00025 -0.00102
Cl30 -0.00028 0.00172 -0.00013
Cl31 0.00117 -0.00009 0.00256
Cl32 -0.00212 0.00387 0.00251
Cl33 0.00092 0.00166 -0.00031
Zn1 -0.00062 0.00023 -0.00247
Zn2 -0.00008 0.00030 -0.00137
Zn3 -0.00094 0.00131 -0.00173
Dy1 -0.00108 0.00085 0.00020
Dy2 -0.00035 0.00103 -0.00106
Dy3 -0.00172 -0.00494 0.00289
Bi1 0.00124 -0.00210 -0.00084
Bi2 -0.00129 -0.00287 0.00518
Bi3 -0.02096 -0.00081 -0.02571
Bi4 -0.00079 -0.00646 0.00219
Bi5 -0.00032 0.00063 -0.00224
Bi6 -0.02850 0.01739 0.02399

Cl6 moved by 0.00335 0.01462 -0.00001
Cl1 0.00207 -0.00442 -0.00218
Cl2 0.00091 0.00070 0.00050
Cl3 0.00054 -0.00021 -0.00354
Cl4 -0.00170 0.00208 -0.00724
Cl5 -0.00203 -0.00091 0.00086
Cl6 -0.00213 -0.03729 -0.01870
Cl7 -0.00022 0.00203 -0.00008
Cl8 0.00008 0.00060 0.00238
Cl9 0.00024 0.00038 0.00045
Cl10 -0.00085 -0.00274 0.00117
Cl11 0.00155 -0.00067 -0.00369
Cl12 0.00156 -0.00090 0.00261
Cl13 -0.00013 -0.00129 0.00091
Cl14 0.00086 -0.00091 -0.00162
Cl15 -0.00158 0.00215 0.00369
Cl16 -0.00049 -0.00110 0.00075
Cl17 -0.00083 0.00265 -0.00232
Cl18 0.00207 -0.00247 -0.00052
Cl19 -0.00136 0.00000 0.00064
Cl20 0.00168 -0.00183 -0.00073
Cl21 -0.00092 0.00130 -0.00143
Cl22 0.00607 0.01065 0.00648
Cl23 -0.00314 0.00682 -0.00152
Cl24 -0.00024 0.00080 0.00051
Cl25 0.00087 0.00175 0.00276
Cl26 -0.00130 0.00202 -0.00054
Cl27 -0.00089 0.00079 0.00043
Cl28 -0.00257 0.00215 0.00007
Cl29 0.00056 0.00193 0.00119
Cl30 -0.00037 0.00186 0.00024
Cl31 0.00119 0.00005 0.00281
Cl32 -0.00171 0.00259 0.00200
Cl33 0.00056 0.00177 -0.00070
Zn1 -0.00073 0.00038 -0.00315
Zn2 -0.00026 -0.00007 -0.00164
Zn3 -0.00099 0.00112 -0.00220
Dy1 0.00163 0.00054 0.00159
Dy2 -0.00033 0.00186 -0.00186
Dy3 -0.00130 -0.00635 0.00231
Bi1 0.00154 -0.00220 -0.00086
Bi2 0.00086 0.00159 0.00327
Bi3 0.00185 0.01103 0.00803
Bi4 0.00275 -0.00748 0.00258
Bi5 0.00043 0.00017 -0.00386
Bi6 -0.00376 0.00906 0.01014

Cl6 moved by -0.00335 -0.01462 0.00001
Cl1 -0.00105 0.00263 0.00142
Cl2 0.00083 0.00106 0.00021
Cl3 -0.00100 -0.00026 -0.00029
Cl4 0.00124 -0.00462 0.00731
Cl5 -0.00164 -0.00090 0.00144
Cl6 0.00282 0.03654 0.01564
Cl7 -0.00008 0.00112 0.00023
Cl8 0.00016 0.00060 0.00219
Cl9 0.00012 0.00071 -0.00027
Cl10 -0.00145 0.00073 -0.00224
Cl11 0.00138 0.00016 0.00169
Cl12 0.00200 -0.00088 0.00160
Cl13 -0.00024 -0.00106 0.00049
Cl14 0.00117 -0.00310 -0.00191
Cl15 0.00118 -0.00187 -0.00330
Cl16 -0.00031 -0.00068 -0.00142
Cl17 -0.00020 -0.00166 -0.00010
Cl18 0.00049 0.00083 -0.00192
Cl19 -0.00149 -0.00005 -0.00072
Cl20 0.00133 -0.00219 -0.00170
Cl21 0.00014 -0.00043 -0.00153
Cl22 -0.00510 -0.01112 -0.00754
Cl23 0.00377 -0.00604 -0.00248
Cl24 -0.00008 0.00020 0.00011
Cl25 0.00149 0.00237 0.00144
Cl26 -0.00090 -0.00025 -0.00027
Cl27 -0.00090 0.00032 -0.00044
Cl28 0.00089 -0.00138 0.00000
Cl29 0.00111 -0.00037 -0.00197
Cl30 -0.00020 0.00173 -0.00098
Cl31 0.00115 0.00009 0.00221
Cl32 -0.00194 -0.00069 -0.00042
Cl33 0.00102 0.00015 0.00113
Zn1 -0.00091 -0.00047 -0.00114
Zn2 -0.00074 0.00029 0.00106
Zn3 -0.00077 0.00110 -0.00038
Dy1 -0.00089 0.00217 -0.00257
Dy2 -0.00039 0.00088 -0.00009
Dy3 -0.00097 0.00274 -0.00013
Bi1 0.00120 -0.00186 0.00013
Bi2 0.00037 -0.00122 0.00104
Bi3 -0.00447 -0.00679 -0.00342
Bi4 -0.00118 -0.00021 0.00266
Bi5 -0.00032 0.00050 -0.00023
Bi6 0.00336 -0.00882 -0.00455

Cl6 moved by 0.00146 0.00360 0.01449
Cl1 0.00022 -0.00533 0.00031
Cl2 0.00100 0.00000 0.00103
Cl3 -0.00114 -0.00079 0.00016
Cl4 0.00140 -0.00763 0.00517
Cl5 -0.00146 -0.00176 0.00225
Cl6 -0.00771 -0.02486 -0.09187
Cl7 -0.00028 0.00118 -0.00040
Cl8 -0.00026 0.00046 0.00341
Cl9 0.00061 0.00006 0.00243
Cl10 -0.00275 -0.00128 0.01352
Cl11 0.00469 -0.00347 -0.00465
Cl12 0.00119 -0.00101 0.00367
Cl13 -0.00002 -0.00122 0.00153
Cl14 0.00074 -0.00272 -0.00278
Cl15 -0.00352 0.00650 0.00646
Cl16 -0.00063 -0.00109 0.00384
Cl17 -0.00094 0.00234 -0.00536
Cl18 0.00405 -0.00596 0.00201
Cl19 -0.00124 0.00024 0.00260
Cl20 0.00208 -0.00154 0.00020
Cl21 0.00026 -0.00041 -0.00187
Cl22 0.00426 0.00863 0.00097
Cl23 -0.00714 0.01143 -0.00221
Cl24 -0.00036 0.00169 0.00119
Cl25 0.00046 0.00150 0.00397
Cl26 -0.00120 0.00154 -0.00108
Cl27 -0.00093 0.00124 0.00092
Cl28 -0.00122 0.00185 -0.00343
Cl29 -0.00005 0.00649 0.00537
Cl30 -0.00055 0.00187 0.00187
Cl31 0.00128 0.00020 0.00372
Cl32 -0.00188 0.00422 0.00313
Cl33 0.00079 0.00199 -0.00308
Zn1 -0.00078 0.00091 -0.00590
Zn2 -0.00017 -0.00051 -0.00360
Zn3 -0.00133 0.00102 -0.00457
Dy1 -0.00061 0.00477 0.00484
Dy2 -0.00028 0.00269 -0.00597
Dy3 -0.00266 -0.00804 0.00701
Bi1 0.00139 -0.00171 -0.00444
Bi2 0.00054 0.00740 0.00221
Bi3 0.01151 0.00752 0.03481
Bi4 0.00282 -0.00968 0.00774
Bi5 0.00142 -0.00101 -0.00848
Bi6 -0.00159 0.00226 0.02333

Cl6 moved by -0.00146 -0.00360 -0.01449
Cl1 0.00083 0.00354 -0.00110
Cl2 0.00073 0.00177 -0.00033
Cl3 0.00071 0.00033 -0.00405
Cl4 -0.00188 0.00516 -0.00504
Cl5 -0.00221 -0.00004 0.00005
Cl6 0.01055 0.02383 0.09118
Cl7 -0.00002 0.00198 0.00057
Cl8 0.00050 0.00075 0.00115
Cl9 -0.00026 0.00103 -0.00227
Cl10 0.00040 -0.00069 -0.01402
Cl11 -0.00183 0.00299 0.00277
Cl12 0.00237 -0.00077 0.00053
Cl13 -0.00035 -0.00113 -0.00014
Cl14 0.00129 -0.00126 -0.00073
Cl15 0.00324 -0.00641 -0.00625
Cl16 -0.00015 -0.00068 -0.00460
Cl17 -0.00010 -0.00129 0.00299
Cl18 -0.00157 0.00446 -0.00453
Cl19 -0.00161 -0.00030 -0.00271
Cl20 0.00092 -0.00249 -0.00265
Cl21 -0.00107 0.00131 -0.00109
Cl22 -0.00313 -0.00886 -0.00177
Cl23 0.00769 -0.01062 -0.00181
Cl24 0.00004 -0.00072 -0.00058
Cl25 0.00190 0.00262 0.00022
Cl26 -0.00100 0.00024 0.00028
Cl27 -0.00085 -0.00014 -0.00093
Cl28 -0.00039 -0.00120 0.00349
Cl29 0.00173 -0.00509 -0.00628
Cl30 -0.00002 0.00171 -0.00263
Cl31 0.00106 -0.00006 0.00129
Cl32 -0.00176 -0.00231 -0.00157
Cl33 0.00079 -0.00007 0.00355
Zn1 -0.00086 -0.00100 0.00164
Zn2 -0.00083 0.00072 0.00305
Zn3 -0.00042 0.00120 0.00202
Dy1 0.00135 -0.00209 -0.00593
Dy2 -0.00045 0.00002 0.00409
Dy3 0.00036 0.00442 -0.00485
Bi1 0.00135 -0.00235 0.00375
Bi2 0.00071 -0.00709 0.00214
Bi3 -0.01560 -0.00380 -0.03345
Bi4 -0.00125 0.00203 -0.00263
Bi5 -0.00134 0.00171 0.00448
Bi6 0.00040 -0.00137 -0.01730

Cl7 moved by 0.01500 -0.00002 -0.00001
Cl1 0.00054 -0.00115 -0.00024
Cl2 0.00038 0.00166 0.00112
Cl3 -0.00025 -0.00026 -0.00180
Cl4 0.00517 -0.00081 -0.00158
Cl5 0.01413 -0.00628 -0.00549
Cl6 0.00029 -0.00064 -0.00172
Cl7 -0.06871 0.00931 -0.02358
Cl8 -0.00014 0.00091 0.00197
Cl9 0.00015 0.00054 0.00022
Cl10 -0.00099 -0.00114 -0.00037
Cl11 0.00126 -0.00195 0.00022
Cl12 0.00173 -0.00092 0.00220
Cl13 -0.00021 -0.00156 0.00062
Cl14 0.00105 -0.00191 -0.00171
Cl15 -0.00016 -0.00097 0.00022
Cl16 -0.00044 -0.00159 -0.00066
Cl17 -0.00074 0.00066 -0.00207
Cl18 0.00140 -0.00285 -0.00238
Cl19 -0.00136 -0.00015 -0.00006
Cl20 0.00155 -0.00199 -0.00111
Cl21 -0.00032 0.00035 -0.00154
Cl22 0.00054 0.00048 -0.00039
Cl23 0.00026 0.00055 -0.00200
Cl24 0.00011 -0.00155 0.00283
Cl25 0.00111 0.00199 0.00225
Cl26 0.00807 0.00547 0.00352
Cl27 0.00038 0.00544 -0.00226
Cl28 -0.00090 0.00067 0.00156
Cl29 0.00076 -0.00079 -0.00061
Cl30 -0.00030 0.00175 -0.00026
Cl31 0.00117 -0.00006 0.00264
Cl32 -0.00193 0.00105 0.00108
Cl33 -0.00202 0.00171 -0.00177
Zn1 -0.00075 0.00002 -0.00248
Zn2 -0.00044 0.00014 -0.00054
Zn3 -0.00085 0.00124 -0.00143
Dy1 0.02710 -0.01550 0.02157
Dy2 0.00065 0.00247 0.00052
Dy3 -0.00073 -0.00227 0.00126
Bi1 0.00531 -0.00245 -0.00334
Bi2 0.00046 0.00043 0.00192
Bi3 -0.00199 0.00353 0.00327
Bi4 0.00887 0.00348 0.01096
Bi5 0.00117 0.00239 -0.00222
Bi6 -0.00038 0.00057 0.00164

Cl7 moved by -0.01500 0.00002 0.00001
Cl1 0.00050 -0.00062 -0.00053
Cl2 0.00137 0.00012 -0.00040
Cl3 -0.00019 -0.00021 -0.00207
Cl4 -0.00566 -0.00185 0.00182
Cl5 -0.01753 0.00423 0.00749
Cl6 0.00022 -0.00048 -0.00148
Cl7 0.06713 -0.00507 0.02286
Cl8 0.00037 0.00031 0.00260
Cl9 0.00021 0.00055 -0.00003
Cl10 -0.00129 -0.00086 -0.00070
Cl11 0.00158 0.00146 -0.00219
Cl12 0.00183 -0.00086 0.00200
Cl13 -0.00016 -0.00080 0.00077
Cl14 0.00098 -0.00208 -0.00181
Cl15 -0.00026 0.00117 0.00022
Cl16 -0.00035 -0.00020 -0.00003
Cl17 -0.00032 0.00039 -0.00038
Cl18 0.00113 0.00125 -0.00010
Cl19 -0.00149 0.00010 -0.00003
Cl20 0.00146 -0.00204 -0.00132
Cl21 -0.00047 0.00054 -0.00142
Cl22 0.00069 -0.00064 -0.00045
Cl23 0.00031 0.00019 -0.00203
Cl24 -0.00042 0.00256 -0.00224
Cl25 0.00124 0.00213 0.00195
Cl26 -0.01018 -0.00356 -0.00416
Cl27 -0.00216 -0.00429 0.00223
Cl28 -0.00072 0.00002 -0.00148
Cl29 0.00091 0.00233 -0.00022
Cl30 -0.00027 0.00183 -0.00048
Cl31 0.00117 0.00020 0.00237
Cl32 -0.00172 0.00088 0.00051
Cl33 0.00360 0.00022 0.00210
Zn1 -0.00090 -0.00010 -0.00180
Zn2 -0.00055 0.00009 -0.00004
Zn3 -0.00090 0.00099 -0.00115
Dy1 -0.02532 0.01713 -0.02140
Dy2 -0.00136 0.00029 -0.00242
Dy3 -0.00155 -0.00137 0.00093
Bi1 -0.00256 -0.00163 0.00248
Bi2 0.00079 -0.00002 0.00233
Bi3 -0.00070 0.00075 0.00136
Bi4 -0.00737 -0.01108 -0.00566
Bi5 -0.00110 -0.00169 -0.00184
Bi6 0.00000 -0.00024 0.00382

Cl7 moved by 0.00335 0.01462 -0.00001
Cl1 0.00062 -0.00023 -0.00044
Cl2 -0.00011 0.00245 0.00395
Cl3 -0.00041 -0.00025 -0.00148
Cl4 0.00050 0.00631 -0.00133
Cl5 -0.00329 -0.00112 0.00439
Cl6 -0.00001 -0.00006 -0.00213
Cl7 -0.00868 -0.04676 -0.00159
Cl8 0.00019 0.00017 0.00271
Cl9 0.00027 0.00026 0.00052
Cl10 -0.00122 -0.00060 -0.00059
Cl11 0.00123 0.00163 -0.00222
Cl12 0.00173 -0.00093 0.00230
Cl13 -0.00046 0.00034 0.00075
Cl14 0.00108 -0.00219 -0.00170
Cl15 0.00049 0.00911 -0.00030
Cl16 -0.00100 0.00035 -0.00054
Cl17 0.00139 -0.00100 0.00673
Cl18 -0.00221 0.00610 -0.00111
Cl19 -0.00150 0.00047 0.00023
Cl20 0.00157 -0.00191 -0.00105
Cl21 -0.00063 0.00031 -0.00070
Cl22 -0.00245 0.00441 0.00036
Cl23 0.00017 -0.00001 -0.00201
Cl24 -0.00062 0.00035 -0.00145
Cl25 0.00114 0.00203 0.00219
Cl26 0.00268 -0.00199 0.00166
Cl27 0.00416 0.01127 -0.00638
Cl28 -0.00072 -0.00022 -0.00180
Cl29 0.00087 0.00245 -0.00081
Cl30 -0.00034 0.00119 -0.00055
Cl31 0.00116 0.00011 0.00254
Cl32 -0.00173 0.00083 0.00086
Cl33 0.00071 -0.00260 -0.00283
Zn1 -0.00066 0.00028 -0.00226
Zn2 -0.00058 0.00007 -0.00059
Zn3 -0.00088 0.00100 -0.00166
Dy1 -0.00208 0.01144 -0.00302
Dy2 0.00088 -0.00144 -0.00334
Dy3 -0.00051 0.00196 0.00065
Bi1 0.00162 0.00368 -0.00302
Bi2 0.00126 -0.00076 0.00090
Bi3 0.00152 -0.00835 0.00490
Bi4 0.00276 0.00452 0.00493
Bi5 0.00212 -0.00191 0.00038
Bi6 -0.00003 -0.00075 0.00394

Cl7 moved by -0.00335 -0.01462 0.00001
Cl1 0.00043 -0.00153 -0.00033
Cl2 0.00185 -0.00071 -0.00331
Cl3 -0.00004 -0.00022 -0.00238
Cl4 -0.00110 -0.00899 0.00161
Cl5 -0.00050 -0.00060 -0.00205
Cl6 0.00052 -0.00105 -0.00106
Cl7 0.00775 0.04878 0.00119
Cl8 0.00004 0.00106 0.00187
Cl9 0.00010 0.00082 -0.00031
Cl10 -0.00106 -0.00140 -0.00047
Cl11 0.00162 -0.00207 0.00023
Cl12 0.00183 -0.00085 0.00191
Cl13 0.00009 -0.00268 0.00064
Cl14 0.00095 -0.00181 -0.00182
Cl15 -0.00087 -0.00873 0.00072
Cl16 0.00021 -0.00213 -0.00017
Cl17 -0.00240 0.00201 -0.00899
Cl18 0.00485 -0.00785 -0.00136
Cl19 -0.00135 -0.00052 -0.00031
Cl20 0.00144 -0.00211 -0.00137
Cl21 -0.00017 0.00057 -0.00225
Cl22 0.00360 -0.00452 -0.00118
Cl23 0.00039 0.00074 -0.00203
Cl24 0.00030 0.00060 0.00207
Cl25 0.00121 0.00208 0.00202
Cl26 -0.00481 0.00373 -0.00246
Cl27 -0.00571 -0.00982 0.00615
Cl28 -0.00090 0.00090 0.00186
Cl29 0.00080 -0.00089 -0.00002
Cl30 -0.00023 0.00238 -0.00019
Cl31 0.00118 0.00003 0.00247
Cl32 -0.00192 0.00109 0.00073
Cl33 0.00086 0.00451 0.00311
Zn1 -0.00097 -0.00035 -0.00203
Zn2 -0.00042 0.00016 0.00000
Zn3 -0.00088 0.00122 -0.00093
Dy1 0.00300 -0.00881 0.00217
Dy2 -0.00162 0.00410 0.00143
Dy3 -0.00175 -0.00552 0.00153
Bi1 0.00116 -0.00773 0.00213
Bi2 0.00000 0.00116 0.00332
Bi3 -0.00418 0.01254 -0.00027
Bi4 -0.00096 -0.01130 0.00101
Bi5 -0.00199 0.00263 -0.00440
Bi6 -0.00034 0.00106 0.00153

Cl7 moved by 0.00146 0.00360 0.01449
Cl1 0.00062 -0.00099 -0.00010
Cl2 -0.00070 0.00505 0.00538
Cl3 -0.00075 -0.00029 -0.00037
Cl4 0.00281 -0.00328 -0.00083
Cl5 -0.00706 0.00341 0.00235
Cl6 0.00001 -0.00056 -0.00218
Cl7 -0.02807 -0.00632 -0.07345
Cl8 -0.00116 0.00248 0.00304
Cl9 0.00095 -0.00009 0.00288
Cl10 -0.00071 -0.00088 0.00025
Cl11 0.00152 -0.00076 -0.00071
Cl12 0.00144 -0.00111 0.00305
Cl13 -0.00021 -0.00064 0.00040
Cl14 0.00072 -0.00102 -0.00090
Cl15 0.00101 0.00732 -0.00075
Cl16 -0.00087 -0.00081 -0.00221
Cl17 0.00080 0.00031 0.00390
Cl18 -0.00021 0.00125 -0.00491
Cl19 -0.00145 0.00055 0.00056
Cl20 0.00185 -0.00176 -0.00037
Cl21 -0.00047 0.00107 -0.00017
Cl22 -0.00153 0.00250 -0.00018
Cl23 0.00040 -0.00061 -0.00120
Cl24 0.00113 -0.00382 0.00352
Cl25 0.00071 0.00147 0.00324
Cl26 0.00291 0.00209 0.00123
Cl27 -0.00226 -0.00322 -0.00161
Cl28 -0.00059 -0.00033 0.00043
Cl29 0.00083 0.00031 -0.00359
Cl30 -0.00002 -0.00037 0.00060
Cl31 0.00129 -0.00039 0.00311
Cl32 -0.00175 0.00061 0.00240
Cl33 0.00388 0.00347 0.02626
Zn1 -0.00061 0.00127 -0.00439
Zn2 -0.00034 0.00027 -0.00232
Zn3 -0.00083 0.00146 -0.00297
Dy1 0.01788 -0.00745 0.02917
Dy2 0.00060 -0.00367 0.00041
Dy3 -0.00230 -0.00105 -0.00391
Bi1 0.00501 0.00088 -0.01247
Bi2 0.00112 -0.00116 -0.00074
Bi3 0.00095 -0.00030 0.00708
Bi4 0.00463 0.00034 0.01903
Bi5 -0.00043 0.00365 0.00116
Bi6 -0.00077 0.00110 0.00084

Cl7 moved by -0.00146 -0.00360 -0.01449
Cl1 0.00042 -0.00077 -0.00068
Cl2 0.00247 -0.00348 -0.00488
Cl3 0.00031 -0.00016 -0.00352
Cl4 -0.00323 0.00074 0.00102
Cl5 0.00337 -0.00522 0.00005
Cl6 0.00050 -0.00056 -0.00104
Cl7 0.02667 0.00918 0.07171
Cl8 0.00144 -0.00135 0.00153
Cl9 -0.00062 0.00119 -0.00277
Cl10 -0.00158 -0.00111 -0.00133
Cl11 0.00133 0.00033 -0.00131
Cl12 0.00213 -0.00067 0.00115
Cl13 -0.00015 -0.00172 0.00101
Cl14 0.00131 -0.00298 -0.00263
Cl15 -0.00140 -0.00697 0.00118
Cl16 0.00008 -0.00097 0.00155
Cl17 -0.00183 0.00073 -0.00628
Cl18 0.00274 -0.00281 0.00249
Cl19 -0.00140 -0.00061 -0.00064
Cl20 0.00115 -0.00226 -0.00207
Cl21 -0.00033 -0.00018 -0.00280
Cl22 0.00272 -0.00263 -0.00066
Cl23 0.00017 0.00134 -0.00284
Cl24 -0.00150 0.00493 -0.00299
Cl25 0.00165 0.00265 0.00095
Cl26 -0.00504 -0.00032 -0.00204
Cl27 0.00046 0.00427 0.00170
Cl28 -0.00104 0.00100 -0.00041
Cl29 0.00084 0.00119 0.00282
Cl30 -0.00055 0.00401 -0.00135
Cl31 0.00105 0.00054 0.00190
Cl32 -0.00190 0.00131 -0.00083
Cl33 -0.00227 -0.00158 -0.02485
Zn1 -0.00104 -0.00139 0.00013
Zn2 -0.00066 -0.00005 0.00176
Zn3 -0.00093 0.00076 0.00040
Dy1 -0.01635 0.00946 -0.02981
Dy2 -0.00135 0.00644 -0.00242
Dy3 0.00000 -0.00259 0.00611
Bi1 -0.00234 -0.00496 0.01187
Bi2 0.00013 0.00155 0.00502
Bi3 -0.00361 0.00445 -0.00245
Bi4 -0.00273 -0.00693 -0.01314
Bi5 0.00051 -0.00300 -0.00532
Bi6 0.00039 -0.00078 0.00469

Cl8 moved by 0.01500 -0.00002 -0.00001
Cl1 0.00045 -0.00065 -0.00053
Cl2 0.01763 0.00310 -0.00606
Cl3 0.00036 -0.00010 -0.00286
Cl4 -0.00020 -0.00128 0.00005
Cl5 -0.00379 -0.00049 0.00371
Cl6 0.00029 -0.00061 -0.00199
Cl7 -0.00040 0.00171 -0.00128
Cl8 -0.06045 0.01784 0.03493
Cl9 0.00692 -0.00464 0.00408
Cl10 -0.00118 -0.00078 -0.00065
Cl11 0.00147 -0.00030 -0.00122
Cl12 0.00197 -0.00107 0.00194
Cl13 -0.00016 -0.00218 0.00072
Cl14 0.00107 -0.00216 -0.00194
Cl15 -0.00008 -0.00013 0.00001
Cl16 -0.00080 -0.00086 -0.00028
Cl17 -0.00059 0.00055 -0.00175
Cl18 0.00123 -0.00086 -0.00082
Cl19 -0.00088 -0.00745 0.00058
Cl20 0.00161 -0.00199 -0.00112
Cl21 -0.00038 0.00032 -0.00171
Cl22 0.00073 -0.00016 -0.00063
Cl23 0.00032 0.00033 -0.00213
Cl24 0.00740 -0.00306 0.00045
Cl25 0.00110 0.00180 0.00229
Cl26 -0.00112 0.00107 -0.00045
Cl27 -0.00034 -0.00206 -0.00160
Cl28 -0.00080 0.00038 -0.00019
Cl29 0.00074 0.00057 -0.00036
Cl30 -0.00072 0.00074 0.00098
Cl31 0.00126 -0.00092 0.00255
Cl32 -0.00182 0.00088 0.00060
Cl33 0.00071 0.00108 -0.00024
Zn1 -0.00043 0.00071 -0.00272
Zn2 -0.00079 0.00060 -0.00005
Zn3 -0.00009 0.00255 -0.00050
Dy1 0.00101 0.00098 -0.00058
Dy2 0.00815 0.01181 -0.01483
Dy3 -0.00119 -0.00173 0.00185
Bi1 0.02270 -0.01661 -0.01843
Bi2 0.00018 -0.00002 0.00329
Bi3 -0.00150 0.00246 0.00293
Bi4 0.00076 -0.00362 0.00424
Bi5 -0.00012 0.00416 -0.00358
Bi6 -0.00024 0.00006 0.00328

Cl8 moved by -0.01500 0.00002 0.00001
Cl1 0.00059 -0.00112 -0.00024
Cl2 -0.01611 -0.00146 0.00709
Cl3 -0.00080 -0.00036 -0.00102
Cl4 -0.00027 -0.00132 0.00015
Cl5 0.00014 -0.00134 -0.00155
Cl6 0.00023 -0.00051 -0.00122
Cl7 0.00010 0.00144 0.00144
Cl8 0.06184 -0.01780 -0.03132
Cl9 -0.00672 0.00593 -0.00404
Cl10 -0.00111 -0.00122 -0.00043
Cl11 0.00138 -0.00016 -0.00078
Cl12 0.00159 -0.00071 0.00227
Cl13 -0.00021 -0.00013 0.00068
Cl14 0.00096 -0.00184 -0.00158
Cl15 -0.00033 0.00040 0.00043
Cl16 0.00000 -0.00091 -0.00040
Cl17 -0.00046 0.00049 -0.00066
Cl18 0.00132 -0.00075 -0.00167
Cl19 -0.00202 0.00736 -0.00067
Cl20 0.00140 -0.00203 -0.00131
Cl21 -0.00041 0.00056 -0.00125
Cl22 0.00048 0.00003 -0.00021
Cl23 0.00025 0.00040 -0.00190
Cl24 -0.00773 0.00408 0.00017
Cl25 0.00126 0.00233 0.00191
Cl26 -0.00108 0.00070 -0.00036
Cl27 -0.00145 0.00320 0.00161
Cl28 -0.00082 0.00030 0.00025
Cl29 0.00093 0.00095 -0.00045
Cl30 0.00016 0.00286 -0.00174
Cl31 0.00108 0.00106 0.00246
Cl32 -0.00183 0.00105 0.00098
Cl33 0.00087 0.00085 0.00068
Zn1 -0.00122 -0.00081 -0.00156
Zn2 -0.00021 -0.00039 -0.00054
Zn3 -0.00166 -0.00034 -0.00208
Dy1 -0.00029 0.00170 -0.00039
Dy2 -0.00870 -0.00909 0.01295
Dy3 -0.00109 -0.00189 0.00034
Bi1 -0.02087 0.01364 0.01859
Bi2 0.00107 0.00042 0.00097
Bi3 -0.00116 0.00174 0.00171
Bi4 0.00082 -0.00406 0.00095
Bi5 0.00024 -0.00351 -0.00050
Bi6 -0.00013 0.00025 0.00220

Cl8 moved by 0.00335 0.01462 -0.00001
Cl1 0.00052 -0.00072 -0.00046
Cl2 0.00849 -0.00585 -0.00367
Cl3 -0.00002 -0.00012 -0.00255
Cl4 -0.00012 -0.00153 0.00012
Cl5 -0.00258 -0.00544 0.00375
Cl6 0.00018 -0.00055 -0.00183
Cl7 0.00009 0.00109 0.00181
Cl8 0.00405 -0.04922 0.01630
Cl9 -0.00354 0.00274 -0.00216
Cl10 -0.00127 -0.00082 -0.00071
Cl11 0.00128 -0.00027 -0.00151
Cl12 0.00171 -0.00076 0.00267
Cl13 0.00017 0.00343 0.00122
Cl14 0.00103 -0.00214 -0.00177
Cl15 -0.00036 0.00078 0.00028
Cl16 -0.00270 0.00336 -0.00119
Cl17 -0.00046 0.00049 -0.00101
Cl18 0.00264 -0.00182 -0.00582
Cl19 -0.00600 0.01374 0.00031
Cl20 0.00208 -0.00074 -0.00005
Cl21 -0.00035 0.00026 -0.00147
Cl22 0.00053 0.00035 -0.00041
Cl23 0.00027 0.00037 -0.00195
Cl24 -0.00661 0.01153 0.00204
Cl25 0.00145 0.00284 0.00183
Cl26 -0.00114 0.00066 -0.00039
Cl27 -0.00140 0.00335 0.00149
Cl28 -0.00078 0.00029 0.00008
Cl29 0.00088 0.00155 -0.00022
Cl30 -0.00068 0.00266 -0.00037
Cl31 0.00090 0.00172 0.00253
Cl32 -0.00182 0.00106 0.00120
Cl33 0.00088 0.00091 0.00055
Zn1 -0.00060 -0.00224 -0.00088
Zn2 -0.00075 -0.00117 -0.00146
Zn3 -0.00146 -0.00132 -0.00360
Dy1 0.00030 0.00344 -0.00041
Dy2 0.00471 0.02228 -0.01539
Dy3 -0.00124 -0.00149 0.00069
Bi1 0.00124 0.01316 0.00422
Bi2 0.00044 0.00016 0.00264
Bi3 -0.00085 0.00088 0.00362
Bi4 0.00086 -0.00459 0.00120
Bi5 0.00008 -0.01210 -0.00238
Bi6 -0.00002 -0.00018 0.00313

Cl8 moved by -0.00335 -0.01462 0.00001
Cl1 0.00052 -0.00105 -0.00031
Cl2 -0.00680 0.00762 0.00437
Cl3 -0.00043 -0.00034 -0.00131
Cl4 -0.00035 -0.00106 0.00008
Cl5 -0.00106 0.00362 -0.00158
Cl6 0.00034 -0.00056 -0.00137
Cl7 -0.00039 0.00206 -0.00165
Cl8 -0.00320 0.05171 -0.01342
Cl9 0.00388 -0.00170 0.00231
Cl10 -0.00101 -0.00119 -0.00036
Cl11 0.00157 -0.00019 -0.00048
Cl12 0.00185 -0.00101 0.00153
Cl13 -0.00053 -0.00580 0.00017
Cl14 0.00100 -0.00186 -0.00174
Cl15 -0.00005 -0.00051 0.00016
Cl16 0.00193 -0.00516 0.00052
Cl17 -0.00059 0.00054 -0.00139
Cl18 -0.00013 0.00024 0.00343
Cl19 0.00331 -0.01416 -0.00039
Cl20 0.00091 -0.00330 -0.00240
Cl21 -0.00044 0.00062 -0.00149
Cl22 0.00068 -0.00048 -0.00043
Cl23 0.00030 0.00036 -0.00208
Cl24 0.00634 -0.01046 -0.00139
Cl25 0.00090 0.00127 0.00237
Cl26 -0.00106 0.00112 -0.00042
Cl27 -0.00037 -0.00227 -0.00150
Cl28 -0.00084 0.00039 -0.00001
Cl29 0.00080 -0.00003 -0.00058
Cl30 0.00010 0.00091 -0.00036
Cl31 0.00144 -0.00158 0.00248
Cl32 -0.00183 0.00087 0.00038
Cl33 0.00070 0.00102 -0.00011
Zn1 -0.00103 0.00218 -0.00339
Zn2 -0.00024 0.00139 0.00089
Zn3 -0.00030 0.00353 0.00104
Dy1 0.00042 -0.00079 -0.00058
Dy2 -0.00575 -0.02077 0.01492
Dy3 -0.00105 -0.00214 0.00149
Bi1 0.00108 -0.01686 -0.00464
Bi2 0.00081 0.00024 0.00160
Bi3 -0.00182 0.00335 0.00099
Bi4 0.00072 -0.00308 0.00400
Bi5 0.00002 0.01282 -0.00171
Bi6 -0.00035 0.00051 0.00234

Cl8 moved by 0.00146 0.00360 0.01449
Cl1 0.00067 -0.00139 -0.00003
Cl2 -0.00130 -0.00108 0.00011
Cl3 -0.00105 -0.00051 0.00051
Cl4 -0.00003 -0.00204 0.00060
Cl5 -0.00554 0.00086 0.02186
Cl6 0.00018 -0.00045 -0.00057
Cl7 -0.00041 0.00195 0.00110
Cl8 0.03096 -0.00373 -0.07314
Cl9 0.00465 -0.00435 0.00001
Cl10 -0.00084 -0.00142 0.00003
Cl11 0.00147 -0.00050 0.00006
Cl12 0.00172 -0.00087 0.00227
Cl13 -0.00098 -0.00268 -0.00058
Cl14 0.00092 -0.00160 -0.00135
Cl15 -0.00025 0.00026 0.00040
Cl16 0.00027 -0.00115 -0.00019
Cl17 -0.00049 0.00048 -0.00011
Cl18 0.00118 -0.00089 -0.00053
Cl19 -0.00268 0.00527 -0.00291
Cl20 0.00202 -0.00108 -0.00036
Cl21 -0.00034 0.00068 -0.00094
Cl22 0.00039 -0.00008 0.00005
Cl23 0.00021 0.00042 -0.00171
Cl24 -0.00547 0.00575 0.00085
Cl25 0.00114 0.00206 0.00215
Cl26 -0.00137 0.00160 0.00013
Cl27 -0.00116 0.00169 0.00040
Cl28 -0.00083 0.00026 0.00090
Cl29 0.00106 0.00090 -0.00070
Cl30 0.00013 0.00197 -0.00238
Cl31 0.00122 0.00004 0.00221
Cl32 -0.00186 0.00108 0.00166
Cl33 0.00068 0.00114 0.00110
Zn1 -0.00015 0.00207 -0.00136
Zn2 -0.00054 -0.00042 -0.00151
Zn3 -0.00054 -0.00057 -0.00152
Dy1 0.00155 0.00205 -0.00416
Dy2 -0.00768 -0.01506 0.02921
Dy3 -0.00108 -0.00201 -0.00084
Bi1 -0.01545 0.01527 0.02732
Bi2 0.00111 0.00043 -0.00026
Bi3 -0.00132 0.00271 0.00073
Bi4 0.00109 -0.00480 0.00073
Bi5 -0.00103 -0.00267 0.00016
Bi6 -0.00023 0.00044 0.00061

Cl8 moved by -0.00146 -0.00360 -0.01449
Cl1 0.00037 -0.00037 -0.00075
Cl2 0.00308 0.00283 0.00054
Cl3 0.00063 0.00006 -0.00446
Cl4 -0.00043 -0.00057 -0.00039
Cl5 0.00181 -0.00264 -0.01879
Cl6 0.00033 -0.00067 -0.00264
Cl7 0.00010 0.00121 -0.00096
Cl8 -0.02956 0.00495 0.07638
Cl9 -0.00431 0.00546 0.00021
Cl10 -0.00144 -0.00057 -0.00111
Cl11 0.00139 0.00004 -0.00206
Cl12 0.00184 -0.00091 0.00194
Cl13 0.00061 0.00032 0.00197
Cl14 0.00111 -0.00240 -0.00217
Cl15 -0.00016 0.00001 0.00003
Cl16 -0.00108 -0.00062 -0.00051
Cl17 -0.00055 0.00056 -0.00231
Cl18 0.00138 -0.00071 -0.00197
Cl19 -0.00016 -0.00532 0.00289
Cl20 0.00097 -0.00297 -0.00208
Cl21 -0.00045 0.00020 -0.00202
Cl22 0.00082 -0.00005 -0.00089
Cl23 0.00036 0.00032 -0.00233
Cl24 0.00514 -0.00475 -0.00022
Cl25 0.00122 0.00205 0.00206
Cl26 -0.00083 0.00019 -0.00094
Cl27 -0.00062 -0.00060 -0.00043
Cl28 -0.00079 0.00043 -0.00084
Cl29 0.00061 0.00062 -0.00012
Cl30 -0.00069 0.00160 0.00165
Cl31 0.00112 0.00010 0.00280
Cl32 -0.00179 0.00084 -0.00008
Cl33 0.00090 0.00079 -0.00066
Zn1 -0.00150 -0.00216 -0.00294
Zn2 -0.00046 0.00066 0.00094
Zn3 -0.00122 0.00283 -0.00107
Dy1 -0.00078 0.00064 0.00317
Dy2 0.00669 0.01697 -0.03068
Dy3 -0.00121 -0.00161 0.00304
Bi1 0.01731 -0.01863 -0.02785
Bi2 0.00014 -0.00003 0.00453
Bi3 -0.00135 0.00152 0.00393
Bi4 0.00050 -0.00289 0.00450
Bi5 0.00113 0.00339 -0.00424
Bi6 -0.00015 -0.00012 0.00489

Cl9 moved by 0.01500 -0.00002 -0.00001
Cl1 0.00057 -0.00113 -0.00023
Cl2 0.00002 0.00083 -0.00118
Cl3 0.00057 -0.00027 -0.00194
Cl4 -0.00019 -0.00161 0.00034
Cl5 -0.00080 -0.00257 0.00269
Cl6 0.00022 -0.00049 -0.00117
Cl7 -0.00018 0.00168 0.00087
Cl8 0.00702 -0.00486 0.00766
Cl9 -0.03054 -0.01878 -0.01491
Cl10 -0.00079 -0.00118 -0.00010
Cl11 0.00144 -0.00028 -0.00055
Cl12 0.00160 -0.00096 0.00215
Cl13 -0.00022 -0.00106 0.00058
Cl14 0.00101 -0.00178 -0.00157
Cl15 -0.00029 0.00029 0.00036
Cl16 -0.00035 -0.00124 -0.00045
Cl17 -0.00047 0.00047 -0.00067
Cl18 0.00120 -0.00094 -0.00101
Cl19 -0.00158 -0.00065 -0.00075
Cl20 0.00184 -0.00235 -0.00119
Cl21 -0.00020 0.00063 -0.00107
Cl22 0.00049 -0.00002 -0.00021
Cl23 0.00029 0.00037 -0.00196
Cl24 0.00020 -0.00267 -0.00477
Cl25 0.00157 0.00385 0.00090
Cl26 -0.00115 0.00098 -0.00025
Cl27 -0.00134 0.00189 0.00109
Cl28 -0.00084 0.00027 0.00037
Cl29 0.00068 0.00055 -0.00037
Cl30 0.00122 0.00936 0.00525
Cl31 0.00307 -0.00562 0.00220
Cl32 -0.00175 0.00110 0.00092
Cl33 0.00081 0.00096 0.00067
Zn1 0.00378 0.01904 -0.00399
Zn2 -0.00064 -0.00032 -0.00063
Zn3 -0.00007 0.00269 -0.00077
Dy1 0.00045 0.00164 -0.00171
Dy2 0.00046 0.00281 -0.00084
Dy3 -0.00113 -0.00205 0.00021
Bi1 0.01187 0.00153 0.01205
Bi2 0.00045 0.00007 0.00085
Bi3 -0.00122 0.00225 0.00170
Bi4 0.00094 -0.00420 0.00139
Bi5 0.00239 0.00125 -0.00182
Bi6 -0.00040 0.00051 0.00183

Cl9 moved by -0.01500 0.00002 0.00001
Cl1 0.00047 -0.00063 -0.00054
Cl2 0.00172 0.00093 0.00189
Cl3 -0.00101 -0.00021 -0.00197
Cl4 -0.00027 -0.00099 -0.00014
Cl5 -0.00287 0.00079 -0.00040
Cl6 0.00029 -0.00063 -0.00203
Cl7 -0.00012 0.00148 -0.00071
Cl8 -0.00663 0.00588 -0.00292
Cl9 0.03120 0.02038 0.01457
Cl10 -0.00150 -0.00082 -0.00098
Cl11 0.00141 -0.00018 -0.00145
Cl12 0.00197 -0.00082 0.00205
Cl13 -0.00015 -0.00130 0.00082
Cl14 0.00102 -0.00222 -0.00194
Cl15 -0.00012 -0.00002 0.00007
Cl16 -0.00044 -0.00054 -0.00023
Cl17 -0.00058 0.00057 -0.00174
Cl18 0.00135 -0.00066 -0.00146
Cl19 -0.00127 0.00059 0.00066
Cl20 0.00117 -0.00168 -0.00124
Cl21 -0.00060 0.00025 -0.00190
Cl22 0.00072 -0.00012 -0.00063
Cl23 0.00028 0.00037 -0.00208
Cl24 -0.00051 0.00369 0.00543
Cl25 0.00079 0.00025 0.00329
Cl26 -0.00105 0.00080 -0.00056
Cl27 -0.00044 -0.00080 -0.00111
Cl28 -0.00079 0.00041 -0.00030
Cl29 0.00099 0.00097 -0.00044
Cl30 -0.00182 -0.00571 -0.00597
Cl31 -0.00071 0.00576 0.00281
Cl32 -0.00190 0.00082 0.00067
Cl33 0.00077 0.00097 -0.00023
Zn1 -0.00579 -0.01949 -0.00021
Zn2 -0.00035 0.00055 0.00005
Zn3 -0.00169 -0.00046 -0.00180
Dy1 0.00028 0.00103 0.00072
Dy2 -0.00118 -0.00008 -0.00110
Dy3 -0.00115 -0.00157 0.00197
Bi1 -0.00920 -0.00563 -0.01249
Bi2 0.00081 0.00032 0.00341
Bi3 -0.00145 0.00196 0.00294
Bi4 0.00064 -0.00349 0.00382
Bi5 -0.00230 -0.00056 -0.00224
Bi6 0.00003 -0.00019 0.00365

Cl9 moved by 0.00335 0.01462 -0.00001
Cl1 0.00060 -0.00121 -0.00040
Cl2 -0.00127 0.00341 -0.00507
Cl3 -0.00028 -0.00037 -0.00104
Cl4 -0.00025 -0.00111 -0.00002
Cl5 -0.00182 -0.00068 0.00026
Cl6 0.00034 -0.00073 -0.00196
Cl7 -0.00017 0.00132 -0.00033
Cl8 -0.00352 0.00283 -0.00181
Cl9 -0.02657 -0.13387 -0.00014
Cl10 -0.00127 -0.00148 -0.00093
Cl11 0.00139 -0.00019 -0.00141
Cl12 0.00173 -0.00027 0.00192
Cl13 0.00026 0.00037 0.00113
Cl14 0.00100 -0.00189 -0.00176
Cl15 -0.00022 0.00012 0.00016
Cl16 -0.00049 -0.00020 -0.00043
Cl17 -0.00052 0.00063 -0.00130
Cl18 0.00111 -0.00050 -0.00198
Cl19 -0.00147 0.00108 0.00104
Cl20 0.00101 -0.00073 -0.00100
Cl21 -0.00036 0.00074 -0.00136
Cl22 0.00067 0.00000 -0.00041
Cl23 0.00035 0.00048 -0.00229
Cl24 -0.00070 -0.00091 0.00234
Cl25 0.00229 0.00741 0.00100
Cl26 -0.00106 0.00070 -0.00047
Cl27 -0.00080 -0.00072 0.00023
Cl28 -0.00084 0.00040 -0.00027
Cl29 0.00063 0.00067 0.00044
Cl30 0.00798 0.01482 0.01369
Cl31 -0.00165 0.01042 0.00220
Cl32 -0.00162 0.00146 -0.00015
Cl33 0.00080 0.00092 0.00001
Zn1 0.01564 0.09341 -0.02321
Zn2 -0.00072 -0.00246 -0.00016
Zn3 -0.00175 -0.00248 -0.00169
Dy1 0.00035 0.00140 0.00059
Dy2 0.00080 -0.00325 0.00051
Dy3 -0.00101 -0.00262 0.00158
Bi1 0.00962 0.01341 0.01735
Bi2 0.00074 0.00100 0.00106
Bi3 -0.00127 0.00162 0.00285
Bi4 0.00069 -0.00344 0.00267
Bi5 0.00196 -0.00009 -0.00564
Bi6 -0.00032 0.00060 0.00417

Cl9 moved by -0.00335 -0.01462 0.00001
Cl1 0.00044 -0.00055 -0.00037
Cl2 0.00302 -0.00173 0.00592
Cl3 -0.00017 -0.00009 -0.00286
Cl4 -0.00021 -0.00148 0.00022
Cl5 -0.00187 -0.00107 0.00201
Cl6 0.00018 -0.00038 -0.00125
Cl7 -0.00014 0.00184 0.00047
Cl8 0.00375 -0.00158 0.00639
Cl9 0.02572 0.12756 0.00182
Cl10 -0.00102 -0.00051 -0.00015
Cl11 0.00146 -0.00027 -0.00059
Cl12 0.00183 -0.00151 0.00229
Cl13 -0.00063 -0.00273 0.00027
Cl14 0.00103 -0.00211 -0.00176
Cl15 -0.00018 0.00015 0.00027
Cl16 -0.00030 -0.00159 -0.00025
Cl17 -0.00053 0.00041 -0.00112
Cl18 0.00144 -0.00110 -0.00048
Cl19 -0.00138 -0.00113 -0.00112
Cl20 0.00200 -0.00330 -0.00144
Cl21 -0.00044 0.00014 -0.00162
Cl22 0.00053 -0.00014 -0.00044
Cl23 0.00021 0.00025 -0.00175
Cl24 0.00037 0.00186 -0.00175
Cl25 0.00007 -0.00321 0.00318
Cl26 -0.00113 0.00108 -0.00034
Cl27 -0.00097 0.00179 -0.00026
Cl28 -0.00079 0.00028 0.00033
Cl29 0.00104 0.00084 -0.00126
Cl30 -0.00829 -0.01087 -0.01416
Cl31 0.00391 -0.01012 0.00280
Cl32 -0.00203 0.00047 0.00173
Cl33 0.00077 0.00101 0.00043
Zn1 -0.01617 -0.08644 0.01713
Zn2 -0.00027 0.00270 -0.00041
Zn3 -0.00003 0.00472 -0.00089
Dy1 0.00038 0.00127 -0.00157
Dy2 -0.00156 0.00599 -0.00247
Dy3 -0.00128 -0.00099 0.00063
Bi1 -0.00691 -0.01774 -0.01807
Bi2 0.00052 -0.00061 0.00323
Bi3 -0.00140 0.00260 0.00180
Bi4 0.00089 -0.00424 0.00256
Bi5 -0.00186 0.00082 0.00157
Bi6 -0.00005 -0.00029 0.00132

Cl9 moved by 0.00146 0.00360 0.01449
Cl1 0.00071 -0.00176 0.00025
Cl2 0.00069 -0.00174 0.00099
Cl3 -0.00119 -0.00020 0.00179
Cl4 -0.00010 -0.00222 0.00105
Cl5 0.00141 -0.00696 0.00580
Cl6 0.00011 -0.00020 0.00061
Cl7 -0.00004 0.00191 0.00275
Cl8 0.00343 -0.00219 0.00175
Cl9 -0.02244 -0.03011 -0.06013
Cl10 -0.00010 -0.00166 0.00120
Cl11 0.00142 -0.00035 0.00099
Cl12 0.00207 -0.00130 0.00164
Cl13 -0.00045 -0.00089 0.00034
Cl14 0.00089 -0.00107 -0.00100
Cl15 -0.00049 0.00062 0.00077
Cl16 -0.00047 -0.00080 -0.00016
Cl17 -0.00033 0.00032 0.00099
Cl18 0.00121 -0.00144 -0.00022
Cl19 -0.00157 -0.00062 -0.00212
Cl20 0.00133 -0.00274 -0.00176
Cl21 -0.00033 0.00120 -0.00024
Cl22 0.00018 0.00003 0.00066
Cl23 0.00024 0.00017 -0.00151
Cl24 -0.00295 0.00533 0.00645
Cl25 -0.00153 -0.00357 0.00371
Cl26 -0.00129 0.00115 0.00018
Cl27 -0.00199 0.00479 0.00284
Cl28 -0.00089 0.00001 0.00151
Cl29 0.00090 0.00132 0.00061
Cl30 0.00416 0.00958 0.00151
Cl31 0.00145 -0.00285 0.00071
Cl32 -0.00200 0.00058 0.00201
Cl33 0.00079 0.00088 0.00202
Zn1 0.00459 0.02213 0.00242
Zn2 -0.00012 0.00282 0.00010
Zn3 0.00000 0.00279 0.00075
Dy1 0.00069 0.00229 -0.00519
Dy2 -0.00014 0.00450 0.00190
Dy3 -0.00114 -0.00214 -0.00231
Bi1 0.01195 0.00730 0.03538
Bi2 0.00056 -0.00007 -0.00330
Bi3 -0.00113 0.00212 -0.00125
Bi4 0.00101 -0.00486 -0.00243
Bi5 0.00135 -0.00343 -0.00007
Bi6 -0.00048 0.00133 -0.00199

Cl9 moved by -0.00146 -0.00360 -0.01449
Cl1 0.00033 0.00000 -0.00102
Cl2 0.00103 0.00348 -0.00028
Cl3 0.00075 -0.00027 -0.00569
Cl4 -0.00037 -0.00039 -0.00084
Cl5 -0.00500 0.00504 -0.00342
Cl6 0.00040 -0.00091 -0.00380
Cl7 -0.00027 0.00125 -0.00256
Cl8 -0.00319 0.00341 0.00276
Cl9 0.02165 0.03141 0.05722
Cl10 -0.00219 -0.00034 -0.00227
Cl11 0.00143 -0.00011 -0.00297
Cl12 0.00149 -0.00049 0.00258
Cl13 0.00007 -0.00147 0.00105
Cl14 0.00114 -0.00293 -0.00252
Cl15 0.00008 -0.00035 -0.00033
Cl16 -0.00033 -0.00099 -0.00053
Cl17 -0.00071 0.00071 -0.00340
Cl18 0.00133 -0.00017 -0.00225
Cl19 -0.00129 0.00057 0.00202
Cl20 0.00168 -0.00130 -0.00067
Cl21 -0.00046 -0.00033 -0.00273
Cl22 0.00102 -0.00016 -0.00149
Cl23 0.00032 0.00056 -0.00252
Cl24 0.00252 -0.00424 -0.00566
Cl25 0.00388 0.00764 0.00050
Cl26 -0.00091 0.00064 -0.00099
Cl27 0.00019 -0.00360 -0.00282
Cl28 -0.00074 0.00067 -0.00144
Cl29 0.00078 0.00020 -0.00144
Cl30 -0.00466 -0.00592 -0.00231
Cl31 0.00092 0.00286 0.00431
Cl32 -0.00165 0.00134 -0.00041
Cl33 0.00079 0.00106 -0.00156
Zn1 -0.00629 -0.02257 -0.00678
Zn2 -0.00087 -0.00257 -0.00069
Zn3 -0.00175 -0.00050 -0.00332
Dy1 0.00005 0.00041 0.00416
Dy2 -0.00058 -0.00173 -0.00376
Dy3 -0.00115 -0.00147 0.00447
Bi1 -0.00807 -0.01124 -0.03320
Bi2 0.00070 0.00046 0.00756
Bi3 -0.00154 0.00210 0.00589
Bi4 0.00058 -0.00284 0.00761
Bi5 -0.00124 0.00411 -0.00391
Bi6 0.00011 -0.00102 0.00745

Cl10 moved by 0.01500 -0.00002 -0.00001
Cl1 0.00786 0.00348 0.00196
Cl2 0.00091 0.00067 0.00055
Cl3 0.00001 0.00213 -0.00292
Cl4 -0.00027 -0.00109 0.00029
Cl5 -0.00176 -0.00107 0.00179
Cl6 -0.00162 0.00017 -0.00320
Cl7 -0.00001 0.00146 0.00054
Cl8 0.00009 0.00047 0.00263
Cl9 0.00054 0.00033 0.00119
Cl10 -0.04258 -0.01227 -0.02368
Cl11 0.00262 0.00033 0.00533
Cl12 0.00188 -0.00075 0.00190
Cl13 -0.00013 -0.00108 0.00093
Cl14 0.00140 -0.00340 -0.00227
Cl15 -0.00039 0.00046 0.00028
Cl16 -0.00037 -0.00074 0.00005
Cl17 -0.00037 0.00046 -0.00137
Cl18 0.00093 -0.00065 -0.00009
Cl19 -0.00139 0.00016 0.00042
Cl20 0.00145 -0.00179 -0.00126
Cl21 -0.00170 0.00068 -0.00287
Cl22 0.00057 0.00001 -0.00045
Cl23 0.00590 -0.00050 -0.00448
Cl24 -0.00013 0.00067 0.00054
Cl25 0.00843 0.00246 -0.00060
Cl26 -0.00100 0.00047 -0.00012
Cl27 -0.00082 0.00057 0.00055
Cl28 -0.00102 -0.00400 0.00154
Cl29 0.00080 0.00070 0.00012
Cl30 -0.00026 0.00182 0.00014
Cl31 0.00163 0.00092 0.00333
Cl32 -0.00172 0.00052 0.00004
Cl33 0.00090 0.00063 0.00025
Zn1 -0.00248 -0.00062 -0.00401
Zn2 -0.00050 -0.00072 0.00026
Zn3 -0.00113 0.00006 -0.00146
Dy1 0.00046 0.00264 -0.00262
Dy2 -0.00019 0.00144 -0.00213
Dy3 -0.00187 -0.00017 0.00317
Bi1 0.00106 -0.00177 -0.00224
Bi2 0.01047 0.01529 0.01080
Bi3 0.00035 0.00066 0.00186
Bi4 0.00055 -0.00358 0.00192
Bi5 0.00002 0.00005 -0.00340
Bi6 0.01290 -0.00551 0.01682

Cl10 moved by -0.01500 0.00002 0.00001
Cl1 -0.00688 -0.00536 -0.00290
Cl2 0.00083 0.00109 0.00015
Cl3 -0.00043 -0.00261 -0.00095
Cl4 -0.00019 -0.00152 -0.00008
Cl5 -0.00191 -0.00074 0.00051
Cl6 0.00217 -0.00130 0.00008
Cl7 -0.00030 0.00170 -0.00039
Cl8 0.00016 0.00073 0.00194
Cl9 -0.00017 0.00075 -0.00101
Cl10 0.04075 0.00984 0.02345
Cl11 0.00022 -0.00080 -0.00739
Cl12 0.00168 -0.00102 0.00230
Cl13 -0.00024 -0.00127 0.00047
Cl14 0.00064 -0.00046 -0.00121
Cl15 -0.00002 -0.00020 0.00016
Cl16 -0.00042 -0.00104 -0.00074
Cl17 -0.00069 0.00058 -0.00102
Cl18 0.00162 -0.00095 -0.00237
Cl19 -0.00146 -0.00022 -0.00050
Cl20 0.00156 -0.00222 -0.00117
Cl21 0.00089 0.00018 -0.00010
Cl22 0.00064 -0.00015 -0.00038
Cl23 -0.00531 0.00128 0.00043
Cl24 -0.00019 0.00032 0.00008
Cl25 -0.00615 0.00177 0.00498
Cl26 -0.00119 0.00132 -0.00069
Cl27 -0.00097 0.00054 -0.00056
Cl28 -0.00059 0.00475 -0.00150
Cl29 0.00087 0.00082 -0.00093
Cl30 -0.00030 0.00177 -0.00088
Cl31 0.00070 -0.00077 0.00168
Cl32 -0.00192 0.00142 0.00154
Cl33 0.00068 0.00130 0.00020
Zn1 0.00083 0.00054 -0.00030
Zn2 -0.00050 0.00092 -0.00082
Zn3 -0.00063 0.00216 -0.00111
Dy1 0.00027 0.00003 0.00164
Dy2 -0.00053 0.00129 0.00021
Dy3 -0.00036 -0.00349 -0.00101
Bi1 0.00167 -0.00229 0.00153
Bi2 -0.00908 -0.01504 -0.00660
Bi3 -0.00304 0.00358 0.00276
Bi4 0.00103 -0.00411 0.00327
Bi5 0.00009 0.00063 -0.00066
Bi6 -0.01380 0.00625 -0.01211

Cl10 moved by 0.00335 0.01462 -0.00001
Cl1 0.00459 -0.00784 0.00401
Cl2 0.00084 0.00099 0.00025
Cl3 0.00395 0.00493 -0.00741
Cl4 -0.00034 -0.00147 0.00002
Cl5 -0.00184 -0.00071 0.00091
Cl6 0.00072 -0.00232 -0.00184
Cl7 -0.00026 0.00198 0.00020
Cl8 0.00033 0.00071 0.00188
Cl9 0.00008 0.00006 -0.00021
Cl10 -0.02090 -0.05196 -0.01602
Cl11 0.00022 -0.00056 -0.00832
Cl12 0.00155 -0.00037 0.00195
Cl13 -0.00013 -0.00118 0.00071
Cl14 0.00303 0.01815 0.00328
Cl15 0.00019 -0.00076 0.00017
Cl16 -0.00038 -0.00093 -0.00051
Cl17 -0.00079 0.00141 0.00069
Cl18 0.00156 -0.00063 -0.00230
Cl19 -0.00137 0.00011 -0.00003
Cl20 0.00151 -0.00153 -0.00093
Cl21 -0.00360 0.00312 -0.00177
Cl22 0.00029 -0.00108 0.00076
Cl23 -0.00038 0.00896 -0.00282
Cl24 -0.00006 0.00023 0.00030
Cl25 0.00108 0.00186 0.00409
Cl26 -0.00119 0.00152 -0.00031
Cl27 -0.00088 0.00038 0.00018
Cl28 -0.00024 0.00393 -0.00009
Cl29 0.00083 0.00036 -0.00024
Cl30 -0.00026 0.00150 0.00001
Cl31 0.00132 0.00072 0.00428
Cl32 -0.00451 0.00585 -0.00059
Cl33 0.00043 0.00175 0.00101
Zn1 -0.00100 0.00184 -0.00349
Zn2 0.00042 -0.00166 -0.00155
Zn3 -0.00115 -0.00015 -0.00135
Dy1 0.00022 -0.00118 0.00051
Dy2 -0.00055 0.00078 -0.00027
Dy3 0.00388 -0.01222 -0.00038
Bi1 0.00129 -0.00155 0.00040
Bi2 0.00466 0.01927 0.01338
Bi3 -0.00241 0.00513 0.00368
Bi4 0.00075 -0.00391 0.00006
Bi5 0.00002 0.00065 -0.00245
Bi6 0.00844 0.00583 0.01010

Cl10 moved by -0.00335 -0.01462 0.00001
Cl1 -0.00363 0.00611 -0.00480
Cl2 0.00090 0.00077 0.00045
Cl3 -0.00452 -0.00557 0.00367
Cl4 -0.00012 -0.00113 0.00019
Cl5 -0.00183 -0.00110 0.00140
Cl6 -0.00018 0.00122 -0.00128
Cl7 -0.00005 0.00118 -0.00005
Cl8 -0.00009 0.00049 0.00269
Cl9 0.00027 0.00104 0.00038
Cl10 0.01942 0.05244 0.01589
Cl11 0.00264 0.00010 0.00638
Cl12 0.00201 -0.00142 0.00226
Cl13 -0.00024 -0.00118 0.00069
Cl14 -0.00106 -0.02253 -0.00690
Cl15 -0.00061 0.00104 0.00027
Cl16 -0.00042 -0.00085 -0.00017
Cl17 -0.00026 -0.00037 -0.00314
Cl18 0.00099 -0.00097 -0.00016
Cl19 -0.00148 -0.00017 -0.00006
Cl20 0.00150 -0.00250 -0.00149
Cl21 0.00283 -0.00224 -0.00118
Cl22 0.00092 0.00097 -0.00162
Cl23 0.00111 -0.00821 -0.00129
Cl24 -0.00026 0.00076 0.00032
Cl25 0.00132 0.00221 0.00008
Cl26 -0.00101 0.00026 -0.00050
Cl27 -0.00090 0.00073 -0.00020
Cl28 -0.00139 -0.00336 0.00018
Cl29 0.00084 0.00117 -0.00058
Cl30 -0.00031 0.00208 -0.00076
Cl31 0.00103 -0.00060 0.00074
Cl32 0.00077 -0.00378 0.00217
Cl33 0.00115 0.00017 -0.00059
Zn1 -0.00064 -0.00194 -0.00076
Zn2 -0.00140 0.00193 0.00094
Zn3 -0.00061 0.00239 -0.00125
Dy1 0.00051 0.00388 -0.00151
Dy2 -0.00017 0.00196 -0.00167
Dy3 -0.00624 0.00869 0.00263
Bi1 0.00145 -0.00252 -0.00111
Bi2 -0.00395 -0.02116 -0.01004
Bi3 -0.00027 -0.00096 0.00091
Bi4 0.00083 -0.00379 0.00518
Bi5 0.00008 0.00003 -0.00162
Bi6 -0.00894 -0.00528 -0.00474

Cl10 moved by 0.00146 0.00360 0.01449
Cl1 0.00371 0.00130 0.00045
Cl2 0.00092 0.00046 0.00072
Cl3 -0.00120 -0.00432 -0.00561
Cl4 -0.00007 -0.00175 0.00068
Cl5 -0.00166 -0.00117 0.00224
Cl6 0.00282 0.00015 0.01123
Cl7 -0.00001 0.00158 0.00093
Cl8 0.00006 0.00047 0.00282
Cl9 0.00060 -0.00007 0.00188
Cl10 -0.03009 -0.02479 -0.06095
Cl11 0.00224 0.00006 0.00272
Cl12 0.00175 -0.00022 0.00170
Cl13 -0.00005 -0.00104 0.00118
Cl14 0.00222 0.00453 -0.00026
Cl15 -0.00052 0.00082 0.00063
Cl16 -0.00036 -0.00070 0.00077
Cl17 -0.00049 0.00058 -0.00097
Cl18 0.00130 -0.00114 0.00041
Cl19 -0.00133 0.00037 0.00102
Cl20 0.00151 -0.00144 -0.00113
Cl21 -0.00284 0.00110 -0.00331
Cl22 0.00050 0.00020 0.00008
Cl23 0.00448 -0.00267 -0.00358
Cl24 -0.00011 0.00083 0.00078
Cl25 0.00024 0.00465 0.00510
Cl26 -0.00110 0.00074 -0.00011
Cl27 -0.00079 0.00057 0.00119
Cl28 -0.00101 -0.00190 0.00076
Cl29 0.00066 0.00116 0.00133
Cl30 -0.00031 0.00162 0.00123
Cl31 0.00134 0.00260 0.00652
Cl32 -0.00300 0.00306 -0.00177
Cl33 0.00070 0.00082 0.00051
Zn1 -0.00227 0.00109 -0.00650
Zn2 -0.00065 -0.00312 0.00049
Zn3 -0.00139 -0.00107 -0.00183
Dy1 0.00031 0.00243 -0.00254
Dy2 -0.00019 0.00140 -0.00321
Dy3 0.00096 -0.00240 0.00353
Bi1 0.00097 -0.00128 -0.00361
Bi2 0.00957 0.02540 0.02243
Bi3 -0.00194 0.00064 -0.00201
Bi4 0.00081 -0.00428 0.00070
Bi5 0.00022 -0.00018 -0.00542
Bi6 0.01347 -0.00505 0.02875

Cl10 moved by -0.00146 -0.00360 -0.01449
Cl1 -0.00275 -0.00309 -0.00124
Cl2 0.00082 0.00130 -0.00001
Cl3 0.00076 0.00390 0.00171
Cl4 -0.00040 -0.00084 -0.00048
Cl5 -0.00201 -0.00063 0.00007
Cl6 -0.00235 -0.00127 -0.01497
Cl7 -0.00030 0.00158 -0.00076
Cl8 0.00018 0.00073 0.00175
Cl9 -0.00023 0.00115 -0.00168
Cl10 0.02901 0.02307 0.06099
Cl11 0.00061 -0.00052 -0.00469
Cl12 0.00181 -0.00155 0.00249
Cl13 -0.00032 -0.00131 0.00023
Cl14 -0.00020 -0.00851 -0.00326
Cl15 0.00010 -0.00056 -0.00020
Cl16 -0.00043 -0.00108 -0.00145
Cl17 -0.00056 0.00046 -0.00142
Cl18 0.00124 -0.00045 -0.00286
Cl19 -0.00152 -0.00041 -0.00110
Cl20 0.00149 -0.00258 -0.00130
Cl21 0.00205 -0.00021 0.00035
Cl22 0.00071 -0.00034 -0.00091
Cl23 -0.00395 0.00338 -0.00044
Cl24 -0.00021 0.00016 -0.00016
Cl25 0.00214 -0.00049 -0.00088
Cl26 -0.00110 0.00104 -0.00069
Cl27 -0.00100 0.00054 -0.00119
Cl28 -0.00062 0.00257 -0.00069
Cl29 0.00101 0.00035 -0.00213
Cl30 -0.00026 0.00197 -0.00196
Cl31 0.00101 -0.00237 -0.00135
Cl32 -0.00065 -0.00112 0.00332
Cl33 0.00088 0.00111 -0.00005
Zn1 0.00059 -0.00117 0.00217
Zn2 -0.00035 0.00331 -0.00105
Zn3 -0.00037 0.00326 -0.00074
Dy1 0.00043 0.00025 0.00151
Dy2 -0.00053 0.00133 0.00127
Dy3 -0.00323 -0.00122 -0.00134
Bi1 0.00176 -0.00278 0.00287
Bi2 -0.00855 -0.02602 -0.01817
Bi3 -0.00068 0.00359 0.00663
Bi4 0.00077 -0.00340 0.00446
Bi5 -0.00012 0.00086 0.00133
Bi6 -0.01469 0.00601 -0.02398

Cl11 moved by 0.01500 -0.00002 -0.00001
Cl1 -0.00039 0.00001 -0.00193
Cl2 0.00090 0.00075 0.00047
Cl3 -0.00034 -0.00024 -0.00200
Cl4 0.00766 -0.00004 -0.00214
Cl5 -0.00194 -0.00110 0.00149
Cl6 0.01326 -0.00353 0.00132
Cl7 -0.00031 0.00141 0.00023
Cl8 0.00017 0.00044 0.00236
Cl9 0.00019 0.00051 0.00009
Cl10 0.00003 -0.00248 0.00055
Cl11 -0.06721 -0.00291 -0.00003
Cl12 0.00185 -0.00088 0.00184
Cl13 -0.00025 -0.00085 0.00077
Cl14 0.00110 -0.00237 -0.00185
Cl15 0.00731 -0.00229 0.00112
Cl16 -0.00038 -0.00053 -0.00175
Cl17 -0.00073 -0.00004 -0.00096
Cl18 -0.00074 -0.00085 0.00259
Cl19 -0.00155 0.00011 -0.00021
Cl20 0.00149 -0.00200 -0.00122
Cl21 -0.00050 0.00050 -0.00160
Cl22 0.00010 -0.00030 0.00033
Cl23 0.00032 -0.00238 -0.00623
Cl24 -0.00010 0.00019 0.00017
Cl25 0.00121 0.00212 0.00201
Cl26 -0.00116 0.00000 -0.00037
Cl27 -0.00091 0.00042 0.00004
Cl28 0.00136 0.00682 0.00339
Cl29 0.00090 -0.00076 -0.00183
Cl30 -0.00022 0.00168 -0.00047
Cl31 0.00117 0.00012 0.00248
Cl32 -0.00208 0.00184 0.00118
Cl33 0.00085 -0.00294 0.00063
Zn1 -0.00087 -0.00003 -0.00209
Zn2 -0.00023 0.00010 -0.00018
Zn3 -0.00092 0.00102 -0.00110
Dy1 0.00902 0.01329 -0.00956
Dy2 0.00062 0.00102 -0.00187
Dy3 0.00035 -0.00036 0.00152
Bi1 0.00119 -0.00155 -0.00042
Bi2 0.00170 0.00080 0.00233
Bi3 0.01363 -0.00642 -0.00878
Bi4 0.00166 -0.00053 0.00120
Bi5 -0.00011 0.00051 -0.00092
Bi6 0.01290 0.00176 0.01940

Cl11 moved by -0.01500 0.00002 0.00001
Cl1 0.00144 -0.00175 0.00114
Cl2 0.00083 0.00101 0.00023
Cl3 -0.00010 -0.00022 -0.00187
Cl4 -0.00810 -0.00247 0.00219
Cl5 -0.00173 -0.00070 0.00082
Cl6 -0.01262 0.00221 -0.00429
Cl7 0.00001 0.00174 -0.00008
Cl8 0.00007 0.00076 0.00221
Cl9 0.00016 0.00059 0.00008
Cl10 -0.00235 0.00053 -0.00164
Cl11 0.06928 0.00312 -0.00189
Cl12 0.00171 -0.00090 0.00236
Cl13 -0.00013 -0.00150 0.00063
Cl14 0.00092 -0.00162 -0.00167
Cl15 -0.00768 0.00247 -0.00070
Cl16 -0.00041 -0.00125 0.00105
Cl17 -0.00031 0.00107 -0.00144
Cl18 0.00330 -0.00074 -0.00495
Cl19 -0.00130 -0.00016 0.00012
Cl20 0.00152 -0.00202 -0.00121
Cl21 -0.00030 0.00038 -0.00136
Cl22 0.00109 0.00017 -0.00115
Cl23 0.00025 0.00315 0.00224
Cl24 -0.00022 0.00079 0.00044
Cl25 0.00115 0.00200 0.00218
Cl26 -0.00104 0.00175 -0.00044
Cl27 -0.00088 0.00069 -0.00005
Cl28 -0.00298 -0.00606 -0.00330
Cl29 0.00077 0.00226 0.00099
Cl30 -0.00035 0.00191 -0.00028
Cl31 0.00117 0.00002 0.00253
Cl32 -0.00156 0.00007 0.00039
Cl33 0.00074 0.00488 -0.00018
Zn1 -0.00077 -0.00006 -0.00218
Zn2 -0.00077 0.00012 -0.00039
Zn3 -0.00083 0.00120 -0.00147
Dy1 -0.00842 -0.01054 0.00847
Dy2 -0.00134 0.00171 -0.00005
Dy3 -0.00266 -0.00325 0.00066
Bi1 0.00155 -0.00251 -0.00028
Bi2 -0.00045 -0.00042 0.00189
Bi3 -0.01561 0.00997 0.01278
Bi4 -0.00008 -0.00710 0.00399
Bi5 0.00022 0.00018 -0.00312
Bi6 -0.01322 -0.00149 -0.01342

Cl11 moved by 0.00335 0.01462 -0.00001
Cl1 -0.00120 0.00140 -0.00546
Cl2 0.00092 0.00078 0.00030
Cl3 -0.00035 -0.00003 -0.00226
Cl4 0.00383 -0.00464 -0.00191
Cl5 -0.00156 -0.00129 -0.00114
Cl6 -0.00053 -0.00075 -0.00395
Cl7 -0.00186 0.00378 -0.00083
Cl8 0.00007 0.00054 0.00203
Cl9 0.00013 0.00059 -0.00005
Cl10 -0.00036 -0.00174 0.00003
Cl11 -0.01712 -0.05432 -0.00182
Cl12 0.00172 -0.00090 0.00228
Cl13 -0.00019 -0.00145 0.00070
Cl14 0.00095 -0.00105 -0.00144
Cl15 -0.00369 0.00929 0.00159
Cl16 -0.00043 -0.00138 0.00140
Cl17 -0.00060 0.00165 -0.00147
Cl18 0.00086 -0.00372 -0.00140
Cl19 -0.00132 -0.00010 0.00024
Cl20 0.00154 -0.00198 -0.00109
Cl21 -0.00059 0.00127 -0.00129
Cl22 -0.00096 0.00176 0.00051
Cl23 -0.00011 0.00075 0.00039
Cl24 -0.00022 0.00103 0.00043
Cl25 0.00114 0.00193 0.00217
Cl26 -0.00081 0.00497 0.00031
Cl27 -0.00093 0.00109 0.00020
Cl28 0.00650 0.01202 0.00848
Cl29 0.00089 0.00218 0.00105
Cl30 -0.00036 0.00203 -0.00025
Cl31 0.00118 0.00008 0.00255
Cl32 -0.00185 0.00071 0.00125
Cl33 -0.00054 0.00766 -0.00002
Zn1 -0.00086 -0.00010 -0.00223
Zn2 -0.00037 0.00018 -0.00064
Zn3 -0.00094 0.00113 -0.00153
Dy1 0.00667 0.01801 -0.01005
Dy2 -0.00074 0.00280 -0.00074
Dy3 0.00036 -0.00402 -0.00116
Bi1 0.00180 -0.00283 0.00050
Bi2 0.00204 -0.00168 0.00289
Bi3 0.00286 0.00730 0.00142
Bi4 0.00128 -0.01318 0.00308
Bi5 0.00029 -0.00027 -0.00353
Bi6 0.00346 0.01049 0.01046

Cl11 moved by -0.00335 -0.01462 0.00001
Cl1 0.00224 -0.00321 0.00480
Cl2 0.00081 0.00099 0.00040
Cl3 -0.00009 -0.00042 -0.00161
Cl4 -0.00425 0.00204 0.00212
Cl5 -0.00211 -0.00052 0.00339
Cl6 0.00097 -0.00031 0.00078
Cl7 0.00153 -0.00061 0.00097
Cl8 0.00018 0.00066 0.00252
Cl9 0.00022 0.00051 0.00021
Cl10 -0.00198 -0.00016 -0.00116
Cl11 0.01940 0.05247 0.00063
Cl12 0.00184 -0.00088 0.00192
Cl13 -0.00019 -0.00090 0.00069
Cl14 0.00108 -0.00292 -0.00207
Cl15 0.00319 -0.00914 -0.00122
Cl16 -0.00037 -0.00040 -0.00209
Cl17 -0.00044 -0.00061 -0.00091
Cl18 0.00169 0.00211 -0.00102
Cl19 -0.00153 0.00004 -0.00034
Cl20 0.00146 -0.00205 -0.00134
Cl21 -0.00021 -0.00038 -0.00166
Cl22 0.00222 -0.00195 -0.00137
Cl23 0.00067 -0.00005 -0.00440
Cl24 -0.00010 -0.00003 0.00019
Cl25 0.00122 0.00219 0.00202
Cl26 -0.00138 -0.00317 -0.00110
Cl27 -0.00086 0.00002 -0.00022
Cl28 -0.00784 -0.01098 -0.00818
Cl29 0.00078 -0.00064 -0.00185
Cl30 -0.00021 0.00156 -0.00051
Cl31 0.00116 0.00006 0.00245
Cl32 -0.00179 0.00117 0.00031
Cl33 0.00208 -0.00557 0.00048
Zn1 -0.00077 0.00000 -0.00203
Zn2 -0.00063 0.00005 0.00008
Zn3 -0.00081 0.00110 -0.00103
Dy1 -0.00555 -0.01418 0.00800
Dy2 0.00002 -0.00005 -0.00115
Dy3 -0.00262 0.00043 0.00328
Bi1 0.00095 -0.00125 -0.00117
Bi2 -0.00081 0.00201 0.00133
Bi3 -0.00550 -0.00315 0.00310
Bi4 0.00029 0.00546 0.00211
Bi5 -0.00018 0.00095 -0.00052
Bi6 -0.00377 -0.01027 -0.00485

Cl11 moved by 0.00146 0.00360 0.01449
Cl1 0.00113 -0.00436 0.00227
Cl2 0.00107 -0.00005 0.00105
Cl3 -0.00048 -0.00083 -0.00112
Cl4 -0.00055 -0.00260 0.00071
Cl5 -0.00172 -0.00159 0.00246
Cl6 0.00397 -0.00417 -0.00531
Cl7 0.00059 0.00062 0.00042
Cl8 -0.00010 0.00012 0.00343
Cl9 0.00061 0.00004 0.00213
Cl10 0.00533 -0.01005 0.00497
Cl11 -0.00589 -0.01512 -0.07960
Cl12 0.00126 -0.00093 0.00343
Cl13 -0.00018 -0.00055 0.00158
Cl14 0.00100 -0.00297 -0.00257
Cl15 -0.00566 0.00907 0.00059
Cl16 -0.00070 -0.00043 0.00190
Cl17 -0.00080 0.00161 -0.00455
Cl18 -0.00277 -0.00101 0.02149
Cl19 -0.00147 0.00049 0.00211
Cl20 0.00203 -0.00156 0.00014
Cl21 -0.00024 0.00005 -0.00198
Cl22 0.00120 0.00077 -0.00255
Cl23 -0.00138 0.00510 0.00231
Cl24 -0.00014 0.00108 0.00083
Cl25 0.00065 0.00166 0.00362
Cl26 -0.00191 -0.00145 -0.00158
Cl27 -0.00079 0.00083 0.00054
Cl28 0.00350 0.00911 0.00048
Cl29 0.00071 0.00211 0.00108
Cl30 -0.00039 0.00164 0.00140
Cl31 0.00124 0.00016 0.00345
Cl32 -0.00261 0.00542 0.00405
Cl33 0.00088 0.00259 -0.00337
Zn1 -0.00083 0.00077 -0.00545
Zn2 0.00017 -0.00028 -0.00326
Zn3 -0.00132 0.00102 -0.00408
Dy1 -0.00090 0.00358 0.01158
Dy2 0.00110 0.00213 -0.00628
Dy3 -0.00018 -0.00551 0.00562
Bi1 0.00105 -0.00093 -0.00411
Bi2 0.00079 0.00661 0.00425
Bi3 0.00039 0.00085 0.01813
Bi4 -0.00051 -0.00813 0.00749
Bi5 0.00047 -0.00117 -0.00555
Bi6 0.00237 0.00624 0.01783

Cl11 moved by -0.00146 -0.00360 -0.01449
Cl1 -0.00009 0.00253 -0.00300
Cl2 0.00067 0.00182 -0.00034
Cl3 0.00004 0.00036 -0.00275
Cl4 0.00005 0.00002 -0.00047
Cl5 -0.00195 -0.00022 -0.00011
Cl6 -0.00347 0.00305 0.00200
Cl7 -0.00088 0.00251 -0.00025
Cl8 0.00034 0.00109 0.00115
Cl9 -0.00024 0.00104 -0.00193
Cl10 -0.00744 0.00783 -0.00591
Cl11 0.00723 0.01438 0.07679
Cl12 0.00230 -0.00084 0.00079
Cl13 -0.00019 -0.00181 -0.00018
Cl14 0.00103 -0.00105 -0.00097
Cl15 0.00525 -0.00888 -0.00018
Cl16 -0.00008 -0.00135 -0.00257
Cl17 -0.00025 -0.00057 0.00211
Cl18 0.00540 -0.00052 -0.02480
Cl19 -0.00138 -0.00054 -0.00218
Cl20 0.00098 -0.00245 -0.00256
Cl21 -0.00056 0.00082 -0.00099
Cl22 0.00000 -0.00087 0.00171
Cl23 0.00188 -0.00425 -0.00618
Cl24 -0.00018 -0.00009 -0.00020
Cl25 0.00170 0.00246 0.00060
Cl26 -0.00029 0.00322 0.00077
Cl27 -0.00099 0.00027 -0.00053
Cl28 -0.00504 -0.00833 -0.00046
Cl29 0.00095 -0.00057 -0.00186
Cl30 -0.00018 0.00194 -0.00213
Cl31 0.00110 -0.00002 0.00157
Cl32 -0.00106 -0.00338 -0.00240
Cl33 0.00070 -0.00071 0.00379
Zn1 -0.00081 -0.00085 0.00113
Zn2 -0.00115 0.00049 0.00265
Zn3 -0.00045 0.00120 0.00148
Dy1 0.00175 -0.00054 -0.01281
Dy2 -0.00185 0.00060 0.00433
Dy3 -0.00211 0.00188 -0.00333
Bi1 0.00168 -0.00314 0.00334
Bi2 0.00048 -0.00611 0.00006
Bi3 -0.00258 0.00298 -0.01371
Bi4 0.00211 0.00046 -0.00229
Bi5 -0.00036 0.00185 0.00143
Bi6 -0.00205 -0.00571 -0.01063

Cl12 moved by 0.01500 -0.00002 -0.00001
Cl1 0.00054 -0.00107 -0.00042
Cl2 0.00084 0.00079 0.00035
Cl3 -0.00043 -0.00125 -0.00109
Cl4 -0.00022 -0.00132 -0.00006
Cl5 -0.00183 -0.00101 0.00082
Cl6 0.00038 -0.00081 -0.00216
Cl7 -0.00020 0.00153 -0.00026
Cl8 0.00032 0.00048 0.00224
Cl9 0.00000 0.00054 0.00041
Cl10 -0.00104 -0.00126 -0.00051
Cl11 0.00149 -0.00031 -0.00153
Cl12 -0.12508 0.03000 0.02635
Cl13 -0.00013 -0.00118 0.00060
Cl14 0.00084 -0.00181 -0.00132
Cl15 -0.00014 0.00013 0.00008
Cl16 -0.00035 -0.00084 -0.00110
Cl17 -0.00061 0.00068 -0.00167
Cl18 0.00129 -0.00082 -0.00172
Cl19 -0.00049 0.00030 -0.00339
Cl20 0.03071 -0.00160 0.00380
Cl21 0.00075 0.00279 -0.00294
Cl22 0.00065 -0.00004 -0.00068
Cl23 0.00087 -0.00039 -0.00330
Cl24 -0.00021 0.00065 0.00016
Cl25 0.00301 -0.00590 0.00360
Cl26 -0.00109 0.00092 -0.00054
Cl27 -0.00106 0.00071 -0.00037
Cl28 -0.00090 0.00035 -0.00048
Cl29 0.00089 0.00077 -0.00105
Cl30 -0.00038 0.00189 -0.00010
Cl31 0.00189 0.00519 -0.00059
Cl32 0.01139 -0.00002 0.00084
Cl33 0.00078 0.00108 -0.00017
Zn1 0.00210 -0.00035 -0.00453
Zn2 0.06386 -0.03963 0.00207
Zn3 0.01210 0.01278 -0.02675
Dy1 0.00039 0.00135 0.00043
Dy2 -0.00116 0.00205 0.00002
Dy3 -0.00135 -0.00262 0.00311
Bi1 0.00127 -0.00193 -0.00018
Bi2 0.00126 0.00007 0.00139
Bi3 -0.00140 0.00228 0.00354
Bi4 0.00086 -0.00397 0.00365
Bi5 0.00017 -0.00051 -0.00059
Bi6 -0.00062 0.00131 0.00406

Cl12 moved by -0.01500 0.00002 0.00001
Cl1 0.00050 -0.00070 -0.00035
Cl2 0.00089 0.00097 0.00035
Cl3 0.00000 0.00079 -0.00278
Cl4 -0.00024 -0.00128 0.00026
Cl5 -0.00183 -0.00080 0.00148
Cl6 0.00013 -0.00031 -0.00104
Cl7 -0.00011 0.00162 0.00041
Cl8 -0.00007 0.00072 0.00233
Cl9 0.00036 0.00055 -0.00024
Cl10 -0.00124 -0.00074 -0.00056
Cl11 0.00136 -0.00015 -0.00047
Cl12 0.12422 -0.02801 -0.02402
Cl13 -0.00025 -0.00117 0.00080
Cl14 0.00119 -0.00220 -0.00218
Cl15 -0.00027 0.00014 0.00035
Cl16 -0.00043 -0.00094 0.00040
Cl17 -0.00044 0.00037 -0.00074
Cl18 0.00125 -0.00078 -0.00075
Cl19 -0.00235 -0.00037 0.00320
Cl20 -0.02767 -0.00236 -0.00590
Cl21 -0.00151 -0.00184 -0.00006
Cl22 0.00056 -0.00009 -0.00017
Cl23 -0.00033 0.00111 -0.00074
Cl24 -0.00011 0.00034 0.00046
Cl25 -0.00065 0.00999 0.00060
Cl26 -0.00111 0.00086 -0.00027
Cl27 -0.00073 0.00041 0.00036
Cl28 -0.00073 0.00033 0.00054
Cl29 0.00078 0.00075 0.00022
Cl30 -0.00018 0.00169 -0.00065
Cl31 0.00048 -0.00507 0.00561
Cl32 -0.01510 0.00181 0.00045
Cl33 0.00080 0.00085 0.00061
Zn1 -0.00374 0.00024 0.00027
Zn2 -0.06013 0.03668 -0.00222
Zn3 -0.01421 -0.01105 0.02563
Dy1 0.00035 0.00133 -0.00141
Dy2 0.00041 0.00070 -0.00193
Dy3 -0.00093 -0.00103 -0.00089
Bi1 0.00146 -0.00214 -0.00053
Bi2 0.00000 0.00033 0.00286
Bi3 -0.00127 0.00194 0.00111
Bi4 0.00072 -0.00372 0.00157
Bi5 -0.00007 0.00117 -0.00345
Bi6 0.00025 -0.00096 0.00144

Cl12 moved by 0.00335 0.01462 -0.00001
Cl1 0.00028 -0.00060 -0.00034
Cl2 0.00089 0.00110 0.00030
Cl3 -0.00068 0.00190 -0.00216
Cl4 -0.00022 -0.00129 0.00001
Cl5 -0.00188 -0.00084 0.00094
Cl6 0.00033 -0.00064 -0.00184
Cl7 -0.00019 0.00153 -0.00021
Cl8 -0.00001 0.00074 0.00227
Cl9 0.00007 0.00118 -0.00039
Cl10 -0.00099 -0.00055 0.00001
Cl11 0.00145 -0.00026 -0.00116
Cl12 0.00226 -0.04601 0.04235
Cl13 -0.00021 -0.00140 0.00066
Cl14 0.00071 -0.00046 -0.00365
Cl15 -0.00018 0.00016 0.00013
Cl16 -0.00040 -0.00101 -0.00062
Cl17 -0.00059 0.00065 -0.00176
Cl18 0.00127 -0.00082 -0.00149
Cl19 -0.00061 -0.00134 -0.00070
Cl20 0.00495 -0.00363 -0.00001
Cl21 0.00117 0.00316 -0.00347
Cl22 0.00066 0.00004 -0.00067
Cl23 0.00004 0.00009 -0.00076
Cl24 -0.00038 0.00057 0.00003
Cl25 -0.00218 0.01067 0.00207
Cl26 -0.00109 0.00088 -0.00051
Cl27 -0.00090 0.00061 -0.00041
Cl28 -0.00079 0.00013 -0.00025
Cl29 0.00087 0.00078 -0.00088
Cl30 -0.00025 0.00206 -0.00124
Cl31 0.00372 0.00649 -0.00178
Cl32 0.00174 -0.00023 0.00146
Cl33 0.00079 0.00096 -0.00012
Zn1 -0.00018 -0.00226 -0.00077
Zn2 -0.02503 0.01502 -0.00578
Zn3 0.01593 0.01618 -0.03313
Dy1 0.00038 0.00141 0.00007
Dy2 -0.00052 0.00157 -0.00085
Dy3 -0.00214 -0.00164 0.00395
Bi1 0.00172 -0.00307 0.00035
Bi2 0.00108 -0.00208 0.00218
Bi3 -0.00136 0.00207 0.00295
Bi4 0.00085 -0.00389 0.00365
Bi5 -0.00001 0.00090 -0.00072
Bi6 -0.00036 0.00116 0.00231

Cl12 moved by -0.00335 -0.01462 0.00001
Cl1 0.00076 -0.00115 -0.00043
Cl2 0.00085 0.00065 0.00041
Cl3 0.00022 -0.00228 -0.00173
Cl4 -0.00024 -0.00131 0.00020
Cl5 -0.00179 -0.00097 0.00136
Cl6 0.00018 -0.00048 -0.00136
Cl7 -0.00011 0.00162 0.00037
Cl8 0.00025 0.00046 0.00230
Cl9 0.00029 -0.00009 0.00057
Cl10 -0.00130 -0.00143 -0.00108
Cl11 0.00140 -0.00020 -0.00083
Cl12 0.00153 0.04354 -0.03886
Cl13 -0.00016 -0.00095 0.00073
Cl14 0.00132 -0.00351 0.00009
Cl15 -0.00023 0.00011 0.00031
Cl16 -0.00039 -0.00077 -0.00007
Cl17 -0.00046 0.00039 -0.00066
Cl18 0.00128 -0.00078 -0.00098
Cl19 -0.00225 0.00129 0.00054
Cl20 -0.00197 -0.00042 -0.00246
Cl21 -0.00190 -0.00220 0.00044
Cl22 0.00055 -0.00017 -0.00017
Cl23 0.00053 0.00064 -0.00328
Cl24 0.00006 0.00042 0.00059
Cl25 0.00462 -0.00669 0.00213
Cl26 -0.00111 0.00090 -0.00030
Cl27 -0.00089 0.00050 0.00040
Cl28 -0.00084 0.00055 0.00031
Cl29 0.00080 0.00075 0.00006
Cl30 -0.00031 0.00152 0.00049
Cl31 -0.00144 -0.00648 0.00687
Cl32 -0.00543 0.00218 0.00014
Cl33 0.00079 0.00097 0.00056
Zn1 -0.00146 0.00217 -0.00351
Zn2 0.02420 -0.01438 0.00523
Zn3 -0.01802 -0.01361 0.03135
Dy1 0.00036 0.00127 -0.00107
Dy2 -0.00022 0.00118 -0.00106
Dy3 -0.00017 -0.00195 -0.00172
Bi1 0.00102 -0.00099 -0.00106
Bi2 0.00018 0.00245 0.00207
Bi3 -0.00131 0.00214 0.00169
Bi4 0.00073 -0.00380 0.00156
Bi5 0.00011 -0.00024 -0.00333
Bi6 -0.00001 -0.00087 0.00317

Cl12 moved by 0.00146 0.00360 0.01449
Cl1 0.00068 -0.00087 -0.00035
Cl2 0.00086 0.00130 0.00039
Cl3 -0.00009 -0.00008 -0.00256
Cl4 -0.00027 -0.00128 0.00049
Cl5 -0.00182 -0.00054 0.00192
Cl6 0.00003 -0.00004 -0.00023
Cl7 -0.00007 0.00173 0.00089
Cl8 -0.00006 0.00123 0.00230
Cl9 0.00019 0.00050 -0.00044
Cl10 -0.00129 -0.00101 -0.00074
Cl11 0.00119 -0.00001 0.00022
Cl12 0.02216 0.02445 -0.07972
Cl13 -0.00022 -0.00160 0.00126
Cl14 0.00182 -0.00416 0.00127
Cl15 -0.00036 0.00010 0.00056
Cl16 -0.00050 -0.00122 0.00180
Cl17 -0.00043 0.00010 0.00003
Cl18 0.00122 -0.00074 0.00002
Cl19 -0.00197 0.00015 0.01634
Cl20 0.00360 -0.00252 0.00223
Cl21 -0.00119 -0.00164 -0.00052
Cl22 0.00047 -0.00024 0.00029
Cl23 -0.00150 0.00358 0.00304
Cl24 -0.00026 0.00016 0.00035
Cl25 0.00102 0.00470 -0.00038
Cl26 -0.00113 0.00086 -0.00008
Cl27 -0.00050 0.00015 0.00094
Cl28 -0.00090 0.00039 0.00090
Cl29 0.00072 0.00068 0.00114
Cl30 -0.00031 0.00154 -0.00064
Cl31 0.00015 -0.00312 0.00351
Cl32 -0.00168 0.00272 0.00535
Cl33 0.00076 0.00074 0.00125
Zn1 -0.00249 0.00050 -0.00001
Zn2 0.00834 -0.00660 0.00568
Zn3 -0.03045 -0.01859 0.04706
Dy1 0.00039 0.00121 -0.00265
Dy2 0.00160 -0.00104 -0.00420
Dy3 -0.00016 0.00004 -0.00339
Bi1 0.00166 -0.00256 -0.00068
Bi2 0.00001 0.00158 0.00213
Bi3 -0.00113 0.00188 -0.00078
Bi4 0.00065 -0.00350 -0.00009
Bi5 0.00003 0.00335 -0.00494
Bi6 0.00124 -0.00229 0.00102

Cl12 moved by -0.00146 -0.00360 -0.01449
Cl1 0.00036 -0.00090 -0.00042
Cl2 0.00087 0.00046 0.00031
Cl3 -0.00035 -0.00038 -0.00131
Cl4 -0.00020 -0.00132 -0.00028
Cl5 -0.00185 -0.00127 0.00038
Cl6 0.00048 -0.00108 -0.00298
Cl7 -0.00024 0.00142 -0.00074
Cl8 0.00031 -0.00003 0.00226
Cl9 0.00017 0.00059 0.00062
Cl10 -0.00099 -0.00099 -0.00032
Cl11 0.00167 -0.00045 -0.00222
Cl12 -0.01616 -0.02515 0.08217
Cl13 -0.00016 -0.00075 0.00013
Cl14 0.00018 0.00025 -0.00490
Cl15 -0.00005 0.00017 -0.00012
Cl16 -0.00030 -0.00057 -0.00248
Cl17 -0.00062 0.00095 -0.00244
Cl18 0.00133 -0.00086 -0.00249
Cl19 -0.00086 -0.00021 -0.01606
Cl20 -0.00056 -0.00152 -0.00466
Cl21 0.00041 0.00255 -0.00244
Cl22 0.00074 0.00010 -0.00114
Cl23 0.00213 -0.00297 -0.00726
Cl24 -0.00006 0.00082 0.00026
Cl25 0.00131 -0.00052 0.00459
Cl26 -0.00107 0.00092 -0.00073
Cl27 -0.00128 0.00096 -0.00096
Cl28 -0.00072 0.00029 -0.00084
Cl29 0.00095 0.00084 -0.00197
Cl30 -0.00026 0.00205 -0.00012
Cl31 0.00217 0.00331 0.00148
Cl32 -0.00205 -0.00082 -0.00379
Cl33 0.00082 0.00119 -0.00081
Zn1 0.00087 -0.00062 -0.00426
Zn2 -0.00983 0.00704 -0.00648
Zn3 0.02683 0.01951 -0.04778
Dy1 0.00034 0.00147 0.00167
Dy2 -0.00231 0.00377 0.00229
Dy3 -0.00217 -0.00368 0.00566
Bi1 0.00107 -0.00151 -0.00001
Bi2 0.00125 -0.00121 0.00211
Bi3 -0.00154 0.00234 0.00543
Bi4 0.00093 -0.00419 0.00531
Bi5 0.00008 -0.00265 0.00090
Bi6 -0.00164 0.00263 0.00445

Cl13 moved by 0.01500 -0.00002 -0.00001
Cl1 0.00055 -0.00089 -0.00034
Cl2 -0.00014 -0.00337 0.00038
Cl3 -0.00025 -0.00024 -0.00183
Cl4 -0.00034 -0.00136 0.00012
Cl5 -0.00182 0.00115 0.00293
Cl6 0.00020 -0.00049 -0.00144
Cl7 -0.00018 0.00130 0.00012
Cl8 0.00015 0.00093 0.00139
Cl9 0.00014 0.00100 -0.00030
Cl10 -0.00109 -0.00095 -0.00041
Cl11 0.00137 -0.00022 -0.00099
Cl12 0.00184 -0.00093 0.00207
Cl13 -0.08515 -0.02360 -0.00791
Cl14 0.00101 -0.00195 -0.00168
Cl15 -0.00038 0.00041 0.00053
Cl16 0.00691 0.00006 0.00044
Cl17 -0.00049 0.00047 -0.00079
Cl18 0.00023 -0.00220 -0.00249
Cl19 0.00990 0.00344 -0.00645
Cl20 0.00185 -0.00206 0.00073
Cl21 -0.00035 0.00041 -0.00132
Cl22 0.00050 0.00028 -0.00024
Cl23 0.00028 0.00034 -0.00192
Cl24 -0.00205 -0.00042 -0.00035
Cl25 0.00117 0.00219 0.00218
Cl26 -0.00131 0.00033 0.00032
Cl27 0.00786 -0.00572 0.00597
Cl28 -0.00083 0.00023 0.00029
Cl29 0.00079 0.00010 0.00118
Cl30 0.00377 0.00299 -0.00087
Cl31 0.00097 0.00006 0.00215
Cl32 -0.00184 0.00103 0.00133
Cl33 0.00081 0.00075 0.00045
Zn1 -0.00060 -0.00027 -0.00229
Zn2 -0.00104 -0.00040 -0.00116
Zn3 0.00125 0.00137 -0.00138
Dy1 0.00085 0.00294 -0.00079
Dy2 0.02567 0.03533 0.00347
Dy3 -0.00119 -0.00160 0.00045
Bi1 0.00343 0.00045 0.00174
Bi2 0.00058 0.00013 0.00179
Bi3 -0.00072 0.00126 0.00243
Bi4 0.00181 -0.00398 0.00047
Bi5 0.02601 -0.00837 -0.00031
Bi6 -0.00013 0.00008 0.00230

Cl13 moved by -0.01500 0.00002 0.00001
Cl1 0.00050 -0.00087 -0.00043
Cl2 0.00190 0.00512 0.00033
Cl3 -0.00019 -0.00022 -0.00204
Cl4 -0.00013 -0.00124 0.00009
Cl5 -0.00184 -0.00300 -0.00065
Cl6 0.00031 -0.00063 -0.00176
Cl7 -0.00013 0.00185 0.00004
Cl8 0.00010 0.00024 0.00320
Cl9 0.00021 0.00007 0.00047
Cl10 -0.00119 -0.00105 -0.00066
Cl11 0.00148 -0.00024 -0.00100
Cl12 0.00172 -0.00085 0.00213
Cl13 0.08253 0.02123 0.00895
Cl14 0.00102 -0.00204 -0.00184
Cl15 -0.00004 -0.00014 -0.00009
Cl16 -0.00773 -0.00174 -0.00099
Cl17 -0.00055 0.00056 -0.00161
Cl18 0.00231 0.00054 -0.00006
Cl19 -0.01255 -0.00333 0.00612
Cl20 0.00117 -0.00196 -0.00313
Cl21 -0.00045 0.00047 -0.00164
Cl22 0.00070 -0.00041 -0.00060
Cl23 0.00029 0.00039 -0.00212
Cl24 0.00169 0.00140 0.00096
Cl25 0.00119 0.00193 0.00201
Cl26 -0.00089 0.00145 -0.00113
Cl27 -0.00954 0.00669 -0.00584
Cl28 -0.00080 0.00045 -0.00022
Cl29 0.00084 0.00144 -0.00201
Cl30 -0.00436 0.00049 0.00004
Cl31 0.00135 0.00010 0.00287
Cl32 -0.00181 0.00090 0.00026
Cl33 0.00077 0.00117 0.00000
Zn1 -0.00101 0.00017 -0.00196
Zn2 0.00004 0.00061 0.00057
Zn3 -0.00298 0.00087 -0.00124
Dy1 -0.00011 -0.00023 -0.00020
Dy2 -0.02623 -0.03144 -0.00521
Dy3 -0.00109 -0.00202 0.00173
Bi1 -0.00070 -0.00443 -0.00244
Bi2 0.00068 0.00027 0.00246
Bi3 -0.00193 0.00296 0.00220
Bi4 -0.00020 -0.00371 0.00469
Bi5 -0.02412 0.00795 -0.00343
Bi6 -0.00025 0.00024 0.00318

Cl13 moved by 0.00335 0.01462 -0.00001
Cl1 0.00049 -0.00094 -0.00038
Cl2 -0.00086 0.00977 -0.00025
Cl3 -0.00010 -0.00019 -0.00218
Cl4 -0.00013 -0.00195 0.00033
Cl5 -0.00264 0.00762 0.00687
Cl6 0.00031 -0.00068 -0.00159
Cl7 -0.00053 0.00312 0.00028
Cl8 -0.00088 0.00555 -0.00056
Cl9 0.00029 0.00218 -0.00010
Cl10 -0.00104 -0.00101 -0.00038
Cl11 0.00173 -0.00058 -0.00030
Cl12 0.00179 -0.00112 0.00172
Cl13 -0.04205 -0.08031 -0.00704
Cl14 0.00101 -0.00196 -0.00184
Cl15 0.00021 -0.00061 0.00010
Cl16 0.00442 -0.00660 0.00157
Cl17 -0.00072 0.00063 -0.00193
Cl18 0.00171 0.00262 0.00710
Cl19 0.00633 -0.00145 -0.00530
Cl20 0.00116 -0.00292 -0.00323
Cl21 -0.00042 0.00046 -0.00165
Cl22 0.00060 -0.00087 -0.00101
Cl23 0.00030 0.00039 -0.00206
Cl24 -0.00224 0.00281 0.00073
Cl25 0.00091 0.00161 0.00267
Cl26 -0.00145 0.00279 -0.00048
Cl27 -0.00515 0.00957 -0.00660
Cl28 -0.00081 0.00047 0.00010
Cl29 -0.00259 0.00245 -0.00600
Cl30 0.00217 0.00916 0.00400
Cl31 0.00053 -0.00022 0.00381
Cl32 -0.00183 0.00087 0.00051
Cl33 0.00069 0.00175 0.00008
Zn1 -0.00139 -0.00115 -0.00396
Zn2 -0.00032 0.00131 0.00024
Zn3 0.00006 0.00376 -0.00026
Dy1 0.00055 -0.00118 -0.00339
Dy2 0.03034 0.04931 0.00237
Dy3 -0.00112 -0.00218 0.00158
Bi1 0.00382 -0.01522 -0.00034
Bi2 0.00054 0.00011 0.00258
Bi3 -0.00200 0.00627 0.00171
Bi4 0.00148 -0.00601 0.00688
Bi5 0.00723 0.00219 0.00333
Bi6 -0.00041 0.00037 0.00226

Cl13 moved by -0.00335 -0.01462 0.00001
Cl1 0.00055 -0.00083 -0.00039
Cl2 0.00255 -0.00784 0.00095
Cl3 -0.00034 -0.00028 -0.00170
Cl4 -0.00034 -0.00066 -0.00012
Cl5 -0.00104 -0.00928 -0.00445
Cl6 0.00020 -0.00044 -0.00161
Cl7 0.00022 0.00005 -0.00011
Cl8 0.00111 -0.00429 0.00507
Cl9 0.00006 -0.00108 0.00026
Cl10 -0.00125 -0.00099 -0.00070
Cl11 0.00112 0.00011 -0.00168
Cl12 0.00178 -0.00066 0.00249
Cl13 0.03936 0.07439 0.00776
Cl14 0.00102 -0.00204 -0.00168
Cl15 -0.00062 0.00087 0.00033
Cl16 -0.00516 0.00476 -0.00223
Cl17 -0.00033 0.00041 -0.00048
Cl18 0.00084 -0.00421 -0.00945
Cl19 -0.00912 0.00133 0.00515
Cl20 0.00185 -0.00111 0.00082
Cl21 -0.00038 0.00042 -0.00131
Cl22 0.00060 0.00073 0.00018
Cl23 0.00027 0.00034 -0.00198
Cl24 0.00199 -0.00182 -0.00010
Cl25 0.00145 0.00251 0.00153
Cl26 -0.00075 -0.00099 -0.00033
Cl27 0.00322 -0.00844 0.00657
Cl28 -0.00081 0.00021 -0.00003
Cl29 0.00428 -0.00091 0.00522
Cl30 -0.00288 -0.00566 -0.00484
Cl31 0.00180 0.00037 0.00120
Cl32 -0.00182 0.00106 0.00108
Cl33 0.00089 0.00019 0.00036
Zn1 -0.00025 0.00104 -0.00031
Zn2 -0.00068 -0.00110 -0.00083
Zn3 -0.00179 -0.00153 -0.00235
Dy1 0.00019 0.00386 0.00235
Dy2 -0.02877 -0.04284 -0.00371
Dy3 -0.00117 -0.00144 0.00059
Bi1 -0.00107 0.01103 -0.00037
Bi2 0.00071 0.00029 0.00167
Bi3 -0.00068 -0.00202 0.00294
Bi4 0.00010 -0.00171 -0.00165
Bi5 -0.00696 -0.00177 -0.00733
Bi6 0.00003 -0.00005 0.00322

Cl13 moved by 0.00146 0.00360 0.01449
Cl1 0.00061 -0.00102 -0.00021
Cl2 0.00020 0.00218 -0.00021
Cl3 -0.00031 -0.00028 -0.00162
Cl4 -0.00009 -0.00137 0.00025
Cl5 -0.00215 0.00057 0.00184
Cl6 0.00023 -0.00037 -0.00081
Cl7 -0.00032 0.00202 -0.00019
Cl8 -0.00011 0.00235 0.00014
Cl9 0.00009 0.00141 -0.00042
Cl10 -0.00089 -0.00104 -0.00003
Cl11 0.00157 -0.00033 0.00005
Cl12 0.00169 -0.00096 0.00258
Cl13 -0.02192 -0.02687 -0.03145
Cl14 0.00100 -0.00191 -0.00155
Cl15 -0.00001 -0.00013 0.00015
Cl16 0.00357 -0.00150 0.00090
Cl17 -0.00049 0.00041 -0.00063
Cl18 0.00243 0.00669 0.00782
Cl19 -0.00641 -0.00306 0.00039
Cl20 0.00255 -0.00293 0.00381
Cl21 -0.00029 0.00035 -0.00117
Cl22 0.00056 -0.00031 -0.00010
Cl23 0.00021 0.00047 -0.00175
Cl24 -0.00120 0.00052 0.00015
Cl25 0.00101 0.00219 0.00247
Cl26 -0.00087 0.00134 -0.00044
Cl27 -0.00184 0.00151 -0.00115
Cl28 -0.00082 0.00035 0.00063
Cl29 0.00474 -0.00306 0.00286
Cl30 0.00268 0.00549 0.00059
Cl31 -0.00012 0.00145 0.00418
Cl32 -0.00187 0.00114 0.00184
Cl33 0.00069 0.00104 0.00062
Zn1 -0.00010 -0.00105 -0.00243
Zn2 -0.00085 -0.00070 -0.00178
Zn3 0.00054 0.00156 -0.00329
Dy1 -0.00003 -0.00064 -0.00174
Dy2 0.01203 0.02144 0.00788
Dy3 -0.00117 -0.00162 -0.00019
Bi1 0.00241 -0.00506 0.00123
Bi2 0.00049 0.00027 0.00130
Bi3 -0.00209 0.00305 0.00039
Bi4 -0.00007 -0.00347 0.00243
Bi5 0.00504 0.00001 0.00574
Bi6 -0.00028 -0.00014 0.00090

Cl13 moved by -0.00146 -0.00360 -0.01449
Cl1 0.00043 -0.00075 -0.00057
Cl2 0.00154 -0.00044 0.00091
Cl3 -0.00012 -0.00019 -0.00226
Cl4 -0.00038 -0.00123 -0.00004
Cl5 -0.00152 -0.00242 0.00043
Cl6 0.00029 -0.00075 -0.00240
Cl7 0.00001 0.00115 0.00034
Cl8 0.00034 -0.00113 0.00442
Cl9 0.00027 -0.00033 0.00061
Cl10 -0.00139 -0.00096 -0.00105
Cl11 0.00128 -0.00014 -0.00204
Cl12 0.00187 -0.00082 0.00162
Cl13 0.02150 0.02404 0.03300
Cl14 0.00103 -0.00209 -0.00197
Cl15 -0.00039 0.00040 0.00028
Cl16 -0.00428 -0.00026 -0.00155
Cl17 -0.00055 0.00063 -0.00178
Cl18 0.00014 -0.00803 -0.01001
Cl19 0.00356 0.00303 -0.00042
Cl20 0.00042 -0.00103 -0.00640
Cl21 -0.00051 0.00054 -0.00179
Cl22 0.00065 0.00018 -0.00075
Cl23 0.00036 0.00026 -0.00229
Cl24 0.00089 0.00047 0.00047
Cl25 0.00135 0.00193 0.00172
Cl26 -0.00132 0.00045 -0.00037
Cl27 0.00001 -0.00034 0.00108
Cl28 -0.00081 0.00033 -0.00057
Cl29 -0.00301 0.00448 -0.00357
Cl30 -0.00334 -0.00200 -0.00134
Cl31 0.00250 -0.00136 0.00076
Cl32 -0.00178 0.00079 -0.00026
Cl33 0.00089 0.00089 -0.00018
Zn1 -0.00156 0.00097 -0.00185
Zn2 -0.00014 0.00093 0.00121
Zn3 -0.00232 0.00065 0.00071
Dy1 0.00075 0.00330 0.00075
Dy2 -0.01260 -0.01835 -0.00998
Dy3 -0.00111 -0.00200 0.00238
Bi1 0.00033 0.00099 -0.00198
Bi2 0.00076 0.00013 0.00295
Bi3 -0.00058 0.00119 0.00426
Bi4 0.00164 -0.00422 0.00280
Bi5 -0.00504 0.00067 -0.00991
Bi6 -0.00010 0.00046 0.00459

Cl14 moved by 0.01500 -0.00002 -0.00001
Cl1 -0.00093 -0.00255 -0.00049
Cl2 0.00088 0.00089 0.00032
Cl3 -0.00137 -0.00260 -0.00295
Cl4 -0.00027 -0.00203 -0.00013
Cl5 -0.00184 -0.00091 0.00099
Cl6 0.00022 -0.00072 -0.00183
Cl7 -0.00012 0.00164 -0.00025
Cl8 0.00018 0.00060 0.00218
Cl9 0.00017 0.00053 -0.00004
Cl10 -0.00075 0.00086 0.00017
Cl11 0.00152 -0.00033 -0.00099
Cl12 0.00160 -0.00115 0.00303
Cl13 -0.00019 -0.00118 0.00068
Cl14 -0.09154 -0.01093 -0.00424
Cl15 -0.00030 0.00037 0.00012
Cl16 -0.00042 -0.00092 -0.00036
Cl17 0.00586 0.00306 -0.00378
Cl18 0.00131 -0.00090 -0.00132
Cl19 -0.00142 -0.00003 -0.00008
Cl20 0.00143 -0.00200 -0.00120
Cl21 0.01211 0.00503 0.00268
Cl22 0.00006 -0.00093 0.00061
Cl23 0.00002 -0.00271 -0.00179
Cl24 -0.00015 0.00048 0.00029
Cl25 0.00126 0.00227 0.00205
Cl26 -0.00114 0.00098 -0.00066
Cl27 -0.00091 0.00058 -0.00012
Cl28 0.00425 -0.00118 -0.00218
Cl29 0.00073 0.00078 -0.00036
Cl30 -0.00028 0.00180 -0.00042
Cl31 0.00119 0.00009 0.00254
Cl32 0.00118 0.00184 0.00118
Cl33 0.00126 -0.00027 -0.00334
Zn1 -0.00091 0.00006 -0.00212
Zn2 -0.00028 0.00019 -0.00032
Zn3 -0.00089 0.00101 -0.00123
Dy1 0.00016 0.00170 0.00016
Dy2 -0.00039 0.00137 -0.00078
Dy3 0.04656 -0.01752 -0.00116
Bi1 0.00132 -0.00200 0.00002
Bi2 0.01934 0.02377 0.00920
Bi3 -0.00078 0.00356 0.00215
Bi4 0.00180 -0.00493 0.00330
Bi5 0.00012 0.00034 -0.00196
Bi6 0.00032 0.00202 0.00243

Cl14 moved by -0.01500 0.00002 0.00001
Cl1 0.00196 0.00079 -0.00028
Cl2 0.00086 0.00088 0.00039
Cl3 0.00095 0.00212 -0.00097
Cl4 -0.00019 -0.00059 0.00034
Cl5 -0.00183 -0.00090 0.00130
Cl6 0.00030 -0.00041 -0.00135
Cl7 -0.00019 0.00152 0.00040
Cl8 0.00007 0.00060 0.00239
Cl9 0.00018 0.00056 0.00021
Cl10 -0.00151 -0.00309 -0.00126
Cl11 0.00134 -0.00015 -0.00099
Cl12 0.00195 -0.00061 0.00116
Cl13 -0.00018 -0.00118 0.00071
Cl14 0.08997 0.00797 0.00091
Cl15 -0.00012 -0.00009 0.00031
Cl16 -0.00037 -0.00086 -0.00033
Cl17 -0.00690 -0.00192 0.00120
Cl18 0.00124 -0.00070 -0.00115
Cl19 -0.00143 -0.00002 -0.00002
Cl20 0.00158 -0.00203 -0.00122
Cl21 -0.01284 -0.00392 -0.00540
Cl22 0.00113 0.00077 -0.00140
Cl23 0.00052 0.00341 -0.00224
Cl24 -0.00017 0.00051 0.00033
Cl25 0.00109 0.00184 0.00216
Cl26 -0.00106 0.00080 -0.00015
Cl27 -0.00088 0.00053 0.00010
Cl28 -0.00584 0.00168 0.00211
Cl29 0.00094 0.00075 -0.00046
Cl30 -0.00028 0.00179 -0.00033
Cl31 0.00115 0.00005 0.00247
Cl32 -0.00488 -0.00003 0.00052
Cl33 0.00028 0.00221 0.00377
Zn1 -0.00073 -0.00015 -0.00215
Zn2 -0.00068 0.00003 -0.00029
Zn3 -0.00088 0.00122 -0.00134
Dy1 0.00059 0.00099 -0.00112
Dy2 -0.00034 0.00137 -0.00114
Dy3 -0.04523 0.01236 0.00289
Bi1 0.00142 -0.00206 -0.00071
Bi2 -0.01815 -0.02272 -0.00467
Bi3 -0.00189 0.00068 0.00247
Bi4 -0.00019 -0.00276 0.00195
Bi5 -0.00001 0.00034 -0.00209
Bi6 -0.00075 -0.00156 0.00296

Cl14 moved by 0.00335 0.01462 -0.00001
Cl1 -0.00005 0.00091 -0.00152
Cl2 0.00086 0.00076 0.00051
Cl3 -0.00254 -0.00050 0.00320
Cl4 -0.00045 -0.00041 0.00011
Cl5 -0.00181 -0.00096 0.00177
Cl6 -0.00072 0.00072 -0.00264
Cl7 -0.00006 0.00138 0.00104
Cl8 -0.00002 0.00050 0.00271
Cl9 0.00039 0.00060 0.00097
Cl10 -0.00246 0.02031 0.00124
Cl11 0.00108 0.00077 -0.00220
Cl12 0.00193 0.00054 -0.00030
Cl13 -0.00014 -0.00115 0.00077
Cl14 -0.02916 -0.07144 -0.01879
Cl15 -0.00028 -0.00050 0.00024
Cl16 -0.00034 -0.00080 -0.00025
Cl17 0.00201 -0.00114 -0.00228
Cl18 0.00124 -0.00041 -0.00105
Cl19 -0.00139 -0.00001 -0.00031
Cl20 0.00138 -0.00203 -0.00157
Cl21 0.00471 -0.00561 -0.00166
Cl22 0.00114 0.00146 -0.00331
Cl23 -0.00471 0.00985 -0.00176
Cl24 -0.00017 0.00066 0.00049
Cl25 0.00158 0.00327 0.00205
Cl26 -0.00102 0.00050 -0.00034
Cl27 -0.00086 0.00052 0.00052
Cl28 0.00127 0.00749 0.00334
Cl29 0.00094 0.00055 -0.00025
Cl30 -0.00027 0.00185 0.00009
Cl31 0.00124 0.00075 0.00281
Cl32 -0.00007 0.00494 -0.00295
Cl33 -0.00232 0.00207 0.00556
Zn1 -0.00114 -0.00036 -0.00307
Zn2 -0.00041 -0.00116 0.00120
Zn3 -0.00163 0.00018 -0.00051
Dy1 0.00115 -0.00030 -0.00294
Dy2 -0.00040 0.00158 -0.00149
Dy3 0.00189 0.00176 0.00282
Bi1 0.00131 -0.00198 -0.00221
Bi2 0.02121 0.03528 0.00834
Bi3 -0.00125 0.00156 0.00347
Bi4 0.00098 -0.00065 0.00125
Bi5 -0.00004 0.00009 -0.00274
Bi6 0.00742 -0.01140 0.00965

Cl14 moved by -0.00335 -0.01462 0.00001
Cl1 0.00110 -0.00268 0.00074
Cl2 0.00088 0.00100 0.00020
Cl3 0.00204 0.00001 -0.00699
Cl4 -0.00001 -0.00219 0.00010
Cl5 -0.00186 -0.00085 0.00053
Cl6 0.00124 -0.00185 -0.00060
Cl7 -0.00024 0.00178 -0.00087
Cl8 0.00027 0.00071 0.00187
Cl9 -0.00003 0.00048 -0.00078
Cl10 0.00018 -0.02191 -0.00225
Cl11 0.00177 -0.00123 0.00017
Cl12 0.00163 -0.00230 0.00452
Cl13 -0.00023 -0.00120 0.00063
Cl14 0.03006 0.06478 0.01419
Cl15 -0.00012 0.00075 0.00020
Cl16 -0.00045 -0.00099 -0.00043
Cl17 -0.00303 0.00216 -0.00011
Cl18 0.00130 -0.00118 -0.00141
Cl19 -0.00146 -0.00004 0.00023
Cl20 0.00162 -0.00199 -0.00086
Cl21 -0.00546 0.00637 -0.00131
Cl22 0.00006 -0.00159 0.00241
Cl23 0.00540 -0.00926 -0.00229
Cl24 -0.00015 0.00034 0.00013
Cl25 0.00077 0.00085 0.00216
Cl26 -0.00118 0.00129 -0.00047
Cl27 -0.00093 0.00059 -0.00051
Cl28 -0.00303 -0.00684 -0.00334
Cl29 0.00074 0.00096 -0.00056
Cl30 -0.00030 0.00174 -0.00082
Cl31 0.00111 -0.00060 0.00221
Cl32 -0.00369 -0.00305 0.00458
Cl33 0.00390 -0.00011 -0.00510
Zn1 -0.00050 0.00028 -0.00124
Zn2 -0.00058 0.00136 -0.00179
Zn3 -0.00014 0.00203 -0.00206
Dy1 -0.00041 0.00295 0.00194
Dy2 -0.00033 0.00115 -0.00044
Dy3 -0.00426 -0.00547 -0.00064
Bi1 0.00143 -0.00208 0.00148
Bi2 -0.01870 -0.03210 -0.00310
Bi3 -0.00141 0.00270 0.00119
Bi4 0.00060 -0.00703 0.00388
Bi5 0.00014 0.00059 -0.00134
Bi6 -0.00776 0.01166 -0.00405

Cl14 moved by 0.00146 0.00360 0.01449
Cl1 -0.00043 0.00051 -0.00118
Cl2 0.00087 0.00078 0.00057
Cl3 0.00012 0.00398 0.00243
Cl4 -0.00054 -0.00137 0.00002
Cl5 -0.00177 -0.00094 0.00196
Cl6 -0.00010 -0.00008 -0.00291
Cl7 -0.00008 0.00159 0.00115
Cl8 -0.00009 0.00060 0.00280
Cl9 0.00041 0.00052 0.00105
Cl10 -0.00196 0.00946 0.00020
Cl11 0.00126 0.00034 -0.00216
Cl12 0.00224 -0.00253 0.00512
Cl13 -0.00009 -0.00126 0.00094
Cl14 -0.01273 -0.03535 -0.03575
Cl15 -0.00026 -0.00045 0.00027
Cl16 -0.00034 -0.00086 0.00016
Cl17 -0.00214 -0.00130 0.00039
Cl18 0.00131 -0.00057 -0.00082
Cl19 -0.00143 0.00005 0.00074
Cl20 0.00156 -0.00204 -0.00126
Cl21 0.00629 0.00016 -0.00072
Cl22 0.00011 -0.00328 0.00236
Cl23 -0.00139 0.00391 -0.00249
Cl24 -0.00021 0.00073 0.00057
Cl25 0.00139 0.00237 0.00214
Cl26 -0.00126 0.00088 -0.00036
Cl27 -0.00083 0.00050 0.00081
Cl28 0.00144 0.00442 0.00133
Cl29 0.00080 0.00051 0.00044
Cl30 -0.00032 0.00184 0.00030
Cl31 0.00118 0.00009 0.00288
Cl32 -0.00252 0.00165 -0.00124
Cl33 -0.00418 0.00476 0.00757
Zn1 -0.00107 -0.00012 -0.00307
Zn2 -0.00149 -0.00002 0.00059
Zn3 -0.00057 0.00098 -0.00214
Dy1 0.00143 -0.00025 -0.00213
Dy2 -0.00027 0.00141 -0.00221
Dy3 -0.00021 -0.00047 0.00804
Bi1 0.00137 -0.00209 -0.00261
Bi2 0.01055 0.01448 0.00977
Bi3 -0.00071 0.00383 0.00282
Bi4 0.00135 -0.00205 -0.00041
Bi5 0.00007 0.00038 -0.00366
Bi6 0.00322 -0.00567 0.00771

Cl14 moved by -0.00146 -0.00360 -0.01449
Cl1 0.00147 -0.00227 0.00041
Cl2 0.00087 0.00098 0.00014
Cl3 -0.00054 -0.00428 -0.00615
Cl4 0.00008 -0.00122 0.00019
Cl5 -0.00190 -0.00087 0.00034
Cl6 0.00061 -0.00103 -0.00028
Cl7 -0.00022 0.00158 -0.00100
Cl8 0.00033 0.00060 0.00177
Cl9 -0.00005 0.00058 -0.00087
Cl10 -0.00033 -0.01143 -0.00126
Cl11 0.00160 -0.00081 0.00017
Cl12 0.00135 0.00069 -0.00084
Cl13 -0.00028 -0.00109 0.00046
Cl14 0.01455 0.03053 0.03224
Cl15 -0.00015 0.00072 0.00017
Cl16 -0.00046 -0.00093 -0.00085
Cl17 0.00107 0.00234 -0.00277
Cl18 0.00123 -0.00103 -0.00165
Cl19 -0.00142 -0.00010 -0.00083
Cl20 0.00144 -0.00199 -0.00118
Cl21 -0.00696 0.00075 -0.00222
Cl22 0.00110 0.00321 -0.00325
Cl23 0.00195 -0.00314 -0.00153
Cl24 -0.00011 0.00026 0.00005
Cl25 0.00097 0.00175 0.00205
Cl26 -0.00094 0.00090 -0.00044
Cl27 -0.00095 0.00061 -0.00082
Cl28 -0.00316 -0.00378 -0.00126
Cl29 0.00088 0.00102 -0.00125
Cl30 -0.00025 0.00175 -0.00105
Cl31 0.00116 0.00005 0.00213
Cl32 -0.00112 0.00029 0.00280
Cl33 0.00592 -0.00296 -0.00733
Zn1 -0.00057 0.00003 -0.00120
Zn2 0.00049 0.00023 -0.00115
Zn3 -0.00119 0.00124 -0.00042
Dy1 -0.00072 0.00293 0.00113
Dy2 -0.00046 0.00133 0.00029
Dy3 -0.00231 -0.00310 -0.00592
Bi1 0.00137 -0.00198 0.00190
Bi2 -0.00905 -0.01337 -0.00550
Bi3 -0.00197 0.00038 0.00181
Bi4 0.00022 -0.00566 0.00561
Bi5 0.00003 0.00030 -0.00039
Bi6 -0.00358 0.00597 -0.00224

Cl15 moved by 0.01500 -0.00002 -0.00001
Cl1 0.00051 -0.00044 -0.00070
Cl2 0.00076 0.00042 0.00071
Cl3 -0.00020 -0.00019 -0.00202
Cl4 -0.00216 -0.00223 0.00056
Cl5 -0.00186 -0.00094 0.00137
Cl6 0.00127 -0.00220 -0.00479
Cl7 -0.00011 0.00230 0.00116
Cl8 0.00025 0.00042 0.00227
Cl9 0.00010 0.00054 -0.00020
Cl10 -0.00133 -0.00055 -0.00095
Cl11 0.00887 -0.00540 -0.00602
Cl12 0.00184 -0.00088 0.00193
Cl13 -0.00035 -0.00071 0.00080
Cl14 0.00093 -0.00206 -0.00179
Cl15 -0.09578 -0.00238 0.00764
Cl16 0.00020 -0.00223 0.00228
Cl17 -0.00148 -0.00147 0.00054
Cl18 0.00481 -0.00220 0.00134
Cl19 -0.00141 0.00012 -0.00017
Cl20 0.00145 -0.00204 -0.00135
Cl21 -0.00050 0.00045 -0.00130
Cl22 0.00768 0.00264 -0.00149
Cl23 0.00018 -0.00036 -0.00267
Cl24 -0.00024 0.00028 0.00030
Cl25 0.00125 0.00214 0.00187
Cl26 -0.00301 -0.00142 -0.00024
Cl27 -0.00208 -0.00050 -0.00208
Cl28 -0.00080 0.00004 -0.00004
Cl29 0.00529 0.00182 0.00043
Cl30 -0.00033 0.00165 -0.00078
Cl31 0.00115 0.00010 0.00239
Cl32 -0.00178 0.00073 0.00057
Cl33 0.00077 0.00177 -0.00080
Zn1 -0.00076 -0.00010 -0.00170
Zn2 -0.00051 0.00014 0.00005
Zn3 -0.00088 0.00105 -0.00099
Dy1 0.00208 0.00414 -0.00169
Dy2 0.00014 0.00097 -0.00180
Dy3 -0.00050 0.00034 0.00112
Bi1 0.00160 -0.00036 0.00005
Bi2 0.00097 -0.00056 0.00201
Bi3 0.04933 -0.01530 -0.00033
Bi4 0.02217 0.02289 0.00013
Bi5 0.00166 -0.00052 -0.00095
Bi6 0.00079 0.00009 0.00532

Cl15 moved by -0.01500 0.00002 0.00001
Cl1 0.00054 -0.00133 -0.00007
Cl2 0.00097 0.00136 -0.00001
Cl3 -0.00024 -0.00027 -0.00186
Cl4 0.00174 -0.00033 -0.00036
Cl5 -0.00180 -0.00085 0.00092
Cl6 -0.00072 0.00109 0.00162
Cl7 -0.00021 0.00094 -0.00097
Cl8 -0.00001 0.00079 0.00230
Cl9 0.00026 0.00055 0.00038
Cl10 -0.00095 -0.00146 -0.00012
Cl11 -0.00610 0.00513 0.00419
Cl12 0.00172 -0.00090 0.00227
Cl13 -0.00001 -0.00165 0.00060
Cl14 0.00111 -0.00194 -0.00173
Cl15 0.09885 0.00151 -0.00770
Cl16 -0.00096 0.00045 -0.00297
Cl17 0.00045 0.00258 -0.00301
Cl18 -0.00226 0.00071 -0.00390
Cl19 -0.00144 -0.00017 0.00008
Cl20 0.00155 -0.00198 -0.00108
Cl21 -0.00030 0.00043 -0.00167
Cl22 -0.00641 -0.00295 0.00078
Cl23 0.00039 0.00112 -0.00137
Cl24 -0.00008 0.00070 0.00032
Cl25 0.00110 0.00198 0.00234
Cl26 0.00083 0.00315 -0.00056
Cl27 0.00031 0.00167 0.00216
Cl28 -0.00083 0.00066 0.00011
Cl29 -0.00360 -0.00039 -0.00140
Cl30 -0.00024 0.00193 0.00004
Cl31 0.00119 0.00004 0.00262
Cl32 -0.00187 0.00121 0.00102
Cl33 0.00079 0.00027 0.00119
Zn1 -0.00088 0.00001 -0.00258
Zn2 -0.00048 0.00008 -0.00063
Zn3 -0.00088 0.00117 -0.00158
Dy1 -0.00131 -0.00157 0.00071
Dy2 -0.00089 0.00176 -0.00008
Dy3 -0.00178 -0.00399 0.00109
Bi1 0.00114 -0.00372 -0.00078
Bi2 0.00027 0.00098 0.00224
Bi3 -0.05547 0.02127 0.00531
Bi4 -0.02070 -0.03147 0.00515
Bi5 -0.00160 0.00120 -0.00310
Bi6 -0.00121 0.00023 0.00009

Cl15 moved by 0.00335 0.01462 -0.00001
Cl1 0.00075 -0.00154 -0.00016
Cl2 0.00047 0.00195 0.00048
Cl3 -0.00023 -0.00038 -0.00187
Cl4 -0.00319 0.00125 -0.00014
Cl5 -0.00196 0.00043 0.00134
Cl6 -0.00414 0.00212 0.00389
Cl7 -0.00116 0.01081 0.00530
Cl8 -0.00010 0.00126 0.00226
Cl9 0.00031 0.00050 0.00051
Cl10 -0.00086 -0.00187 0.00028
Cl11 0.00088 0.00834 0.00473
Cl12 0.00179 -0.00086 0.00202
Cl13 0.00004 -0.00187 0.00063
Cl14 0.00122 -0.00268 -0.00221
Cl15 -0.02326 -0.06436 0.00340
Cl16 -0.00355 0.00030 -0.00567
Cl17 0.00021 0.00496 -0.00721
Cl18 0.00209 0.00502 -0.00471
Cl19 -0.00150 -0.00029 -0.00056
Cl20 0.00149 -0.00200 -0.00121
Cl21 -0.00012 -0.00014 -0.00214
Cl22 0.00475 -0.00645 -0.00149
Cl23 -0.00068 0.00286 -0.00254
Cl24 -0.00030 -0.00023 0.00038
Cl25 0.00112 0.00204 0.00226
Cl26 -0.00217 0.00202 -0.00015
Cl27 0.00014 0.00330 0.00585
Cl28 -0.00127 0.00208 -0.00014
Cl29 0.00268 -0.00090 0.00082
Cl30 -0.00013 0.00163 0.00010
Cl31 0.00121 -0.00004 0.00257
Cl32 -0.00200 0.00180 0.00088
Cl33 0.00017 0.01222 -0.00710
Zn1 -0.00094 0.00015 -0.00255
Zn2 -0.00047 0.00007 -0.00036
Zn3 -0.00075 0.00123 -0.00111
Dy1 0.00468 -0.00801 -0.00009
Dy2 0.00020 -0.00061 0.00140
Dy3 -0.00019 -0.00339 0.00534
Bi1 0.00182 -0.00321 -0.00283
Bi2 0.00011 0.00298 0.00222
Bi3 0.00485 0.00752 -0.00055
Bi4 0.01715 0.02071 0.00210
Bi5 -0.00049 0.00436 -0.00233
Bi6 0.00134 -0.00305 -0.00166

Cl15 moved by -0.00335 -0.01462 0.00001
Cl1 0.00028 -0.00022 -0.00062
Cl2 0.00127 -0.00020 0.00023
Cl3 -0.00021 -0.00008 -0.00200
Cl4 0.00263 -0.00378 0.00035
Cl5 -0.00170 -0.00225 0.00095
Cl6 0.00465 -0.00328 -0.00710
Cl7 0.00087 -0.00782 -0.00526
Cl8 0.00035 -0.00006 0.00231
Cl9 0.00005 0.00060 -0.00034
Cl10 -0.00142 -0.00012 -0.00135
Cl11 0.00215 -0.00881 -0.00673
Cl12 0.00177 -0.00091 0.00218
Cl13 -0.00042 -0.00048 0.00077
Cl14 0.00081 -0.00130 -0.00130
Cl15 0.02424 0.06736 -0.00320
Cl16 0.00276 -0.00211 0.00497
Cl17 -0.00126 -0.00399 0.00496
Cl18 0.00057 -0.00661 0.00222
Cl19 -0.00135 0.00023 0.00048
Cl20 0.00152 -0.00202 -0.00122
Cl21 -0.00068 0.00103 -0.00081
Cl22 -0.00361 0.00639 0.00069
Cl23 0.00126 -0.00216 -0.00149
Cl24 -0.00002 0.00123 0.00024
Cl25 0.00124 0.00208 0.00193
Cl26 -0.00002 -0.00027 -0.00066
Cl27 -0.00192 -0.00224 -0.00599
Cl28 -0.00035 -0.00141 0.00022
Cl29 -0.00104 0.00245 -0.00165
Cl30 -0.00044 0.00196 -0.00085
Cl31 0.00113 0.00018 0.00244
Cl32 -0.00165 0.00012 0.00071
Cl33 0.00142 -0.01054 0.00771
Zn1 -0.00069 -0.00024 -0.00172
Zn2 -0.00052 0.00015 -0.00022
Zn3 -0.00101 0.00100 -0.00147
Dy1 -0.00399 0.01081 -0.00091
Dy2 -0.00093 0.00338 -0.00335
Dy3 -0.00211 -0.00024 -0.00323
Bi1 0.00092 -0.00085 0.00215
Bi2 0.00115 -0.00261 0.00203
Bi3 -0.00762 -0.00310 0.00524
Bi4 -0.01694 -0.03098 0.00324
Bi5 0.00059 -0.00371 -0.00177
Bi6 -0.00172 0.00342 0.00719

Cl15 moved by 0.00146 0.00360 0.01449
Cl1 0.00049 -0.00127 -0.00040
Cl2 0.00102 0.00123 0.00022
Cl3 -0.00038 -0.00032 -0.00150
Cl4 -0.00087 -0.00060 -0.00005
Cl5 -0.00180 -0.00066 0.00085
Cl6 -0.00697 0.00499 0.00549
Cl7 -0.00040 0.00342 0.00059
Cl8 -0.00013 0.00086 0.00245
Cl9 0.00035 0.00045 0.00074
Cl10 -0.00103 -0.00126 0.00007
Cl11 0.00251 0.00286 0.00019
Cl12 0.00166 -0.00094 0.00244
Cl13 0.00016 -0.00151 0.00064
Cl14 0.00097 -0.00213 -0.00182
Cl15 -0.00286 -0.01460 -0.03086
Cl16 0.00313 -0.00502 0.00479
Cl17 -0.00173 -0.00546 0.00261
Cl18 0.00074 0.00008 -0.00258
Cl19 -0.00133 -0.00003 0.00044
Cl20 0.00163 -0.00193 -0.00093
Cl21 -0.00034 0.00033 -0.00136
Cl22 0.00005 -0.00278 -0.00033
Cl23 -0.00068 0.00136 -0.00226
Cl24 -0.00009 0.00069 0.00045
Cl25 0.00102 0.00191 0.00252
Cl26 -0.00129 0.00121 -0.00045
Cl27 0.00016 0.00676 0.00750
Cl28 -0.00092 0.00078 -0.00032
Cl29 0.00280 0.00131 0.00078
Cl30 -0.00021 0.00179 0.00030
Cl31 0.00122 0.00003 0.00274
Cl32 -0.00184 0.00131 0.00129
Cl33 0.00063 0.00437 -0.00249
Zn1 -0.00087 0.00014 -0.00298
Zn2 -0.00041 0.00009 -0.00096
Zn3 -0.00097 0.00117 -0.00196
Dy1 0.00139 -0.00103 0.00036
Dy2 -0.00125 0.00164 -0.00016
Dy3 -0.00050 -0.00124 0.00228
Bi1 0.00127 -0.00357 -0.00178
Bi2 0.00073 0.00103 0.00134
Bi3 -0.00073 0.00387 0.00667
Bi4 0.00446 0.00153 0.00781
Bi5 -0.00107 0.00103 -0.00364
Bi6 0.00231 -0.00187 0.00124

Cl15 moved by -0.00146 -0.00360 -0.01449
Cl1 0.00055 -0.00050 -0.00038
Cl2 0.00071 0.00052 0.00049
Cl3 -0.00006 -0.00014 -0.00237
Cl4 0.00038 -0.00199 0.00026
Cl5 -0.00187 -0.00115 0.00146
Cl6 0.00728 -0.00594 -0.00846
Cl7 0.00009 -0.00022 -0.00041
Cl8 0.00037 0.00034 0.00212
Cl9 0.00001 0.00064 -0.00057
Cl10 -0.00126 -0.00074 -0.00114
Cl11 0.00043 -0.00330 -0.00221
Cl12 0.00190 -0.00084 0.00176
Cl13 -0.00054 -0.00084 0.00076
Cl14 0.00106 -0.00187 -0.00170
Cl15 0.00224 0.01489 0.03138
Cl16 -0.00400 0.00336 -0.00559
Cl17 0.00068 0.00639 -0.00493
Cl18 0.00182 -0.00170 0.00014
Cl19 -0.00152 -0.00002 -0.00053
Cl20 0.00138 -0.00209 -0.00150
Cl21 -0.00046 0.00055 -0.00161
Cl22 0.00117 0.00266 -0.00052
Cl23 0.00123 -0.00061 -0.00179
Cl24 -0.00023 0.00030 0.00017
Cl25 0.00134 0.00220 0.00168
Cl26 -0.00092 0.00055 -0.00036
Cl27 -0.00196 -0.00590 -0.00779
Cl28 -0.00071 -0.00010 0.00038
Cl29 -0.00117 0.00019 -0.00162
Cl30 -0.00035 0.00179 -0.00105
Cl31 0.00112 0.00011 0.00227
Cl32 -0.00181 0.00063 0.00029
Cl33 0.00095 -0.00243 0.00292
Zn1 -0.00077 -0.00023 -0.00130
Zn2 -0.00058 0.00013 0.00038
Zn3 -0.00079 0.00106 -0.00062
Dy1 -0.00063 0.00372 -0.00135
Dy2 0.00054 0.00109 -0.00178
Dy3 -0.00178 -0.00239 -0.00009
Bi1 0.00148 -0.00046 0.00107
Bi2 0.00053 -0.00062 0.00291
Bi3 -0.00164 0.00026 -0.00208
Bi4 -0.00277 -0.00911 -0.00256
Bi5 0.00117 -0.00037 -0.00043
Bi6 -0.00263 0.00217 0.00426

Cl16 moved by 0.01500 -0.00002 -0.00001
Cl1 0.00053 -0.00090 -0.00037
Cl2 0.00533 0.00066 -0.00034
Cl3 -0.00029 -0.00024 -0.00176
Cl4 -0.00119 -0.00034 0.00104
Cl5 -0.00199 -0.00229 0.00016
Cl6 0.00006 -0.00061 -0.00183
Cl7 -0.00020 0.00097 -0.00025
Cl8 -0.00027 -0.00166 0.00358
Cl9 0.00022 0.00044 0.00004
Cl10 -0.00112 -0.00099 -0.00051
Cl11 0.00145 -0.00027 -0.00132
Cl12 0.00182 -0.00091 0.00200
Cl13 0.00713 0.00201 0.00315
Cl14 0.00099 -0.00194 -0.00171
Cl15 0.00036 -0.00324 0.00471
Cl16 -0.07270 0.00269 -0.02941
Cl17 -0.00058 0.00026 -0.00094
Cl18 0.01464 -0.00397 -0.00545
Cl19 -0.00336 0.00059 0.00014
Cl20 0.00139 -0.00197 -0.00113
Cl21 -0.00040 0.00048 -0.00139
Cl22 0.00066 0.00026 -0.00053
Cl23 0.00027 0.00031 -0.00199
Cl24 0.00012 -0.00043 0.00009
Cl25 0.00115 0.00201 0.00217
Cl26 -0.00106 0.00063 -0.00046
Cl27 -0.00129 -0.00139 -0.00094
Cl28 -0.00088 0.00033 0.00014
Cl29 0.00218 0.00524 -0.00180
Cl30 -0.00046 0.00218 -0.00010
Cl31 0.00115 -0.00007 0.00245
Cl32 -0.00182 0.00094 0.00092
Cl33 0.00083 0.00071 0.00030
Zn1 -0.00087 0.00014 -0.00229
Zn2 -0.00056 0.00012 -0.00046
Zn3 -0.00055 0.00131 -0.00109
Dy1 0.00145 0.00219 0.00073
Dy2 0.03093 -0.01709 0.02094
Dy3 -0.00110 -0.00170 0.00082
Bi1 0.00058 -0.00008 0.00058
Bi2 0.00069 0.00012 0.00181
Bi3 0.00418 0.00223 -0.00271
Bi4 0.00176 -0.00204 0.00258
Bi5 0.01097 0.01506 0.00774
Bi6 -0.00014 0.00026 0.00266

Cl16 moved by -0.01500 0.00002 0.00001
Cl1 0.00051 -0.00086 -0.00040
Cl2 -0.00358 0.00114 0.00104
Cl3 -0.00014 -0.00022 -0.00212
Cl4 0.00072 -0.00230 -0.00087
Cl5 -0.00167 0.00050 0.00214
Cl6 0.00044 -0.00051 -0.00139
Cl7 -0.00011 0.00220 0.00041
Cl8 0.00053 0.00292 0.00096
Cl9 0.00013 0.00066 0.00014
Cl10 -0.00117 -0.00102 -0.00057
Cl11 0.00141 -0.00020 -0.00068
Cl12 0.00174 -0.00087 0.00221
Cl13 -0.00752 -0.00448 -0.00190
Cl14 0.00104 -0.00206 -0.00181
Cl15 -0.00080 0.00348 -0.00423
Cl16 0.07297 -0.00559 0.02965
Cl17 -0.00047 0.00078 -0.00147
Cl18 -0.01221 0.00260 0.00322
Cl19 0.00054 -0.00064 -0.00014
Cl20 0.00162 -0.00205 -0.00131
Cl21 -0.00040 0.00040 -0.00158
Cl22 0.00055 -0.00038 -0.00031
Cl23 0.00030 0.00042 -0.00205
Cl24 -0.00042 0.00154 0.00054
Cl25 0.00120 0.00211 0.00203
Cl26 -0.00113 0.00116 -0.00035
Cl27 -0.00050 0.00246 0.00094
Cl28 -0.00075 0.00035 -0.00008
Cl29 -0.00051 -0.00377 0.00100
Cl30 -0.00013 0.00142 -0.00063
Cl31 0.00119 0.00021 0.00256
Cl32 -0.00183 0.00098 0.00067
Cl33 0.00075 0.00123 0.00015
Zn1 -0.00076 -0.00023 -0.00199
Zn2 -0.00043 0.00010 -0.00011
Zn3 -0.00122 0.00092 -0.00148
Dy1 -0.00072 0.00047 -0.00175
Dy2 -0.03281 0.02099 -0.02405
Dy3 -0.00118 -0.00193 0.00136
Bi1 0.00220 -0.00406 -0.00129
Bi2 0.00056 0.00028 0.00244
Bi3 -0.00684 0.00199 0.00753
Bi4 -0.00015 -0.00565 0.00262
Bi5 -0.01071 -0.01454 -0.01190
Bi6 -0.00024 0.00007 0.00283

Cl16 moved by 0.00335 0.01462 -0.00001
Cl1 0.00050 -0.00103 -0.00033
Cl2 -0.00008 0.00859 -0.00123
Cl3 -0.00022 -0.00022 -0.00188
Cl4 -0.00188 0.00238 0.00686
Cl5 -0.00428 0.00480 0.00069
Cl6 0.00012 -0.00077 -0.00182
Cl7 -0.00084 0.00283 -0.00018
Cl8 0.00007 0.00432 0.00125
Cl9 -0.00015 0.00129 0.00000
Cl10 -0.00100 -0.00107 -0.00034
Cl11 0.00179 -0.00082 -0.00051
Cl12 0.00184 -0.00102 0.00178
Cl13 0.00230 -0.00631 0.00202
Cl14 0.00098 -0.00188 -0.00174
Cl15 -0.00137 0.00091 -0.00324
Cl16 -0.01225 -0.06266 -0.00915
Cl17 -0.00061 0.00070 -0.00160
Cl18 0.00090 -0.00014 0.00254
Cl19 -0.00216 -0.00278 -0.00288
Cl20 0.00145 -0.00229 -0.00130
Cl21 -0.00039 0.00050 -0.00149
Cl22 0.00048 -0.00046 -0.00071
Cl23 0.00030 0.00036 -0.00198
Cl24 0.00224 0.01733 0.00245
Cl25 0.00102 0.00175 0.00253
Cl26 -0.00111 0.00216 -0.00042
Cl27 -0.00188 0.00235 -0.00064
Cl28 -0.00104 0.00054 0.00055
Cl29 0.00569 0.00857 -0.00535
Cl30 -0.00234 0.00441 0.00149
Cl31 0.00114 -0.00080 0.00299
Cl32 -0.00185 0.00093 0.00093
Cl33 0.00072 0.00159 0.00024
Zn1 -0.00104 -0.00053 -0.00367
Zn2 -0.00052 0.00067 -0.00029
Zn3 0.00000 0.00248 -0.00046
Dy1 0.00187 -0.00199 -0.00252
Dy2 -0.00226 0.00837 -0.00347
Dy3 -0.00106 -0.00222 0.00098
Bi1 0.00654 -0.01392 0.00038
Bi2 0.00058 0.00014 0.00209
Bi3 0.00020 0.00960 -0.00100
Bi4 0.00186 -0.00569 0.00501
Bi5 0.00614 0.01848 0.01149
Bi6 -0.00039 0.00057 0.00192

Cl16 moved by -0.00335 -0.01462 0.00001
Cl1 0.00054 -0.00073 -0.00045
Cl2 0.00191 -0.00677 0.00190
Cl3 -0.00022 -0.00024 -0.00201
Cl4 0.00140 -0.00493 -0.00652
Cl5 0.00054 -0.00652 0.00162
Cl6 0.00039 -0.00036 -0.00142
Cl7 0.00053 0.00032 0.00036
Cl8 0.00018 -0.00316 0.00332
Cl9 0.00051 -0.00020 0.00016
Cl10 -0.00129 -0.00093 -0.00074
Cl11 0.00108 0.00034 -0.00151
Cl12 0.00172 -0.00075 0.00243
Cl13 -0.00271 0.00400 -0.00061
Cl14 0.00105 -0.00211 -0.00178
Cl15 0.00098 -0.00059 0.00370
Cl16 0.01238 0.06299 0.00938
Cl17 -0.00043 0.00034 -0.00081
Cl18 0.00176 -0.00154 -0.00502
Cl19 -0.00067 0.00273 0.00290
Cl20 0.00155 -0.00173 -0.00114
Cl21 -0.00041 0.00038 -0.00148
Cl22 0.00073 0.00038 -0.00014
Cl23 0.00027 0.00037 -0.00206
Cl24 -0.00263 -0.01661 -0.00186
Cl25 0.00134 0.00238 0.00166
Cl26 -0.00110 -0.00038 -0.00038
Cl27 0.00010 -0.00127 0.00064
Cl28 -0.00058 0.00014 -0.00049
Cl29 -0.00423 -0.00732 0.00468
Cl30 0.00181 -0.00083 -0.00227
Cl31 0.00120 0.00095 0.00201
Cl32 -0.00180 0.00100 0.00064
Cl33 0.00087 0.00034 0.00021
Zn1 -0.00060 0.00043 -0.00057
Zn2 -0.00047 -0.00046 -0.00027
Zn3 -0.00177 -0.00028 -0.00212
Dy1 -0.00112 0.00473 0.00150
Dy2 0.00138 -0.00558 0.00137
Dy3 -0.00123 -0.00140 0.00121
Bi1 -0.00384 0.00991 -0.00108
Bi2 0.00067 0.00026 0.00218
Bi3 -0.00293 -0.00542 0.00586
Bi4 -0.00028 -0.00204 0.00014
Bi5 -0.00658 -0.01958 -0.01678
Bi6 0.00000 -0.00024 0.00360

Cl16 moved by 0.00146 0.00360 0.01449
Cl1 0.00074 -0.00135 0.00006
Cl2 0.00306 -0.00100 0.00049
Cl3 -0.00067 -0.00041 -0.00065
Cl4 -0.00214 0.00588 0.00801
Cl5 -0.00278 0.00016 -0.00205
Cl6 0.00064 0.00039 0.00232
Cl7 -0.00063 0.00174 -0.00184
Cl8 0.00014 0.00055 0.00246
Cl9 0.00000 0.00065 0.00029
Cl10 -0.00072 -0.00127 0.00066
Cl11 0.00014 0.00170 0.00099
Cl12 0.00107 -0.00103 0.00425
Cl13 0.00141 -0.00058 0.00185
Cl14 0.00099 -0.00188 -0.00127
Cl15 0.00210 -0.00575 0.00601
Cl16 -0.03453 -0.01857 -0.07508
Cl17 -0.00068 -0.00003 -0.00074
Cl18 -0.00066 0.00271 -0.00103
Cl19 0.00309 0.00176 0.01851
Cl20 0.00209 -0.00169 -0.00027
Cl21 -0.00019 0.00033 -0.00086
Cl22 0.00083 -0.00423 0.00029
Cl23 0.00001 0.00087 -0.00146
Cl24 0.00210 0.01144 0.00146
Cl25 0.00081 0.00192 0.00307
Cl26 -0.00095 0.00096 -0.00077
Cl27 -0.00234 0.00050 -0.00331
Cl28 -0.00112 0.00069 0.00104
Cl29 -0.00010 -0.00215 -0.00431
Cl30 -0.00126 0.00254 0.00050
Cl31 0.00120 0.00054 0.00327
Cl32 -0.00194 0.00122 0.00240
Cl33 0.00081 0.00109 0.00029
Zn1 -0.00037 -0.00031 -0.00403
Zn2 0.00005 -0.00036 -0.00244
Zn3 -0.00283 0.00016 -0.00449
Dy1 0.00169 -0.00237 0.00131
Dy2 0.01756 -0.00866 0.02342
Dy3 -0.00101 -0.00182 -0.00102
Bi1 0.00430 -0.00374 0.00217
Bi2 0.00057 0.00091 -0.00045
Bi3 0.00047 0.00587 -0.00575
Bi4 0.00047 -0.00053 0.00622
Bi5 0.00808 0.01404 0.02193
Bi6 0.00050 -0.00087 -0.00146

Cl16 moved by -0.00146 -0.00360 -0.01449
Cl1 0.00030 -0.00042 -0.00083
Cl2 -0.00134 0.00270 0.00021
Cl3 0.00023 -0.00006 -0.00321
Cl4 0.00163 -0.00820 -0.00751
Cl5 -0.00089 -0.00199 0.00432
Cl6 -0.00010 -0.00148 -0.00543
Cl7 0.00032 0.00141 0.00197
Cl8 0.00009 0.00061 0.00213
Cl9 0.00037 0.00043 -0.00010
Cl10 -0.00156 -0.00073 -0.00172
Cl11 0.00267 -0.00210 -0.00296
Cl12 0.00249 -0.00075 -0.00006
Cl13 -0.00183 -0.00176 -0.00046
Cl14 0.00104 -0.00212 -0.00225
Cl15 -0.00244 0.00586 -0.00543
Cl16 0.03485 0.01738 0.07511
Cl17 -0.00037 0.00107 -0.00168
Cl18 0.00327 -0.00432 -0.00152
Cl19 -0.00606 -0.00178 -0.01930
Cl20 0.00092 -0.00233 -0.00214
Cl21 -0.00060 0.00055 -0.00209
Cl22 0.00039 0.00398 -0.00111
Cl23 0.00056 -0.00013 -0.00257
Cl24 -0.00245 -0.01057 -0.00087
Cl25 0.00155 0.00219 0.00114
Cl26 -0.00124 0.00082 -0.00004
Cl27 0.00056 0.00064 0.00328
Cl28 -0.00051 0.00000 -0.00097
Cl29 0.00181 0.00375 0.00342
Cl30 0.00070 0.00105 -0.00123
Cl31 0.00114 -0.00040 0.00174
Cl32 -0.00171 0.00071 -0.00080
Cl33 0.00077 0.00084 0.00015
Zn1 -0.00128 0.00023 -0.00028
Zn2 -0.00106 0.00058 0.00184
Zn3 0.00109 0.00208 0.00189
Dy1 -0.00093 0.00504 -0.00223
Dy2 -0.01890 0.01198 -0.02548
Dy3 -0.00127 -0.00181 0.00319
Bi1 -0.00158 -0.00025 -0.00288
Bi2 0.00068 -0.00049 0.00467
Bi3 -0.00319 -0.00163 0.01050
Bi4 0.00111 -0.00711 -0.00093
Bi5 -0.00836 -0.01465 -0.02641
Bi6 -0.00086 0.00118 0.00690

Cl17 moved by 0.01500 -0.00002 -0.00001
Cl1 0.00144 0.00017 0.00006
Cl2 0.00082 0.00097 0.00040
Cl3 -0.00002 -0.00011 -0.00243
Cl4 -0.00016 -0.00133 0.00000
Cl5 -0.00195 -0.00106 0.00087
Cl6 0.00022 -0.00087 -0.00195
Cl7 -0.00036 0.00358 0.00096
Cl8 0.00006 0.00068 0.00230
Cl9 0.00024 0.00054 0.00028
Cl10 -0.00098 -0.00131 -0.00044
Cl11 0.00122 -0.00026 -0.00125
Cl12 0.00170 -0.00093 0.00222
Cl13 -0.00016 -0.00138 0.00078
Cl14 0.00738 -0.00092 -0.00428
Cl15 -0.00117 0.00109 -0.00116
Cl16 -0.00045 -0.00097 -0.00048
Cl17 -0.04678 -0.02175 -0.00778
Cl18 0.00119 -0.00070 -0.00147
Cl19 -0.00142 -0.00007 0.00008
Cl20 0.00155 -0.00202 -0.00113
Cl21 -0.00178 -0.00001 0.00067
Cl22 0.01340 -0.00327 0.00255
Cl23 0.00041 0.00009 -0.00197
Cl24 -0.00020 0.00054 0.00040
Cl25 0.00113 0.00205 0.00225
Cl26 -0.00038 -0.00310 -0.00588
Cl27 -0.00110 0.00038 0.00128
Cl28 -0.00092 -0.00216 0.00016
Cl29 0.00148 -0.00023 0.00053
Cl30 -0.00025 0.00184 -0.00008
Cl31 0.00118 0.00004 0.00259
Cl32 -0.00239 0.00136 0.00039
Cl33 0.00271 0.00825 0.00370
Zn1 -0.00086 -0.00002 -0.00245
Zn2 -0.00053 0.00017 -0.00038
Zn3 -0.00090 0.00116 -0.00151
Dy1 0.00255 0.00194 0.00002
Dy2 -0.00027 0.00147 -0.00089
Dy3 0.00710 0.01525 -0.00764
Bi1 0.00154 -0.00240 -0.00090
Bi2 0.00262 0.00035 0.00173
Bi3 0.00017 0.00268 0.00304
Bi4 0.01298 -0.00065 0.01705
Bi5 -0.00002 0.00085 -0.00272
Bi6 -0.00003 0.00006 0.00247

Cl17 moved by -0.01500 0.00002 0.00001
Cl1 -0.00038 -0.00189 -0.00082
Cl2 0.00091 0.00079 0.00031
Cl3 -0.00042 -0.00035 -0.00144
Cl4 -0.00031 -0.00126 0.00021
Cl5 -0.00172 -0.00075 0.00143
Cl6 0.00030 -0.00024 -0.00125
Cl7 0.00005 -0.00039 -0.00080
Cl8 0.00018 0.00052 0.00227
Cl9 0.00012 0.00055 -0.00010
Cl10 -0.00130 -0.00069 -0.00063
Cl11 0.00164 -0.00020 -0.00074
Cl12 0.00187 -0.00084 0.00198
Cl13 -0.00022 -0.00097 0.00062
Cl14 -0.00539 -0.00317 0.00088
Cl15 0.00075 -0.00085 0.00162
Cl16 -0.00034 -0.00081 -0.00021
Cl17 0.04571 0.02270 0.00594
Cl18 0.00135 -0.00090 -0.00099
Cl19 -0.00143 0.00002 -0.00017
Cl20 0.00145 -0.00200 -0.00130
Cl21 0.00095 0.00089 -0.00368
Cl22 -0.01233 0.00336 -0.00365
Cl23 0.00018 0.00070 -0.00206
Cl24 -0.00012 0.00045 0.00022
Cl25 0.00122 0.00207 0.00195
Cl26 -0.00182 0.00484 0.00503
Cl27 -0.00069 0.00072 -0.00129
Cl28 -0.00072 0.00282 -0.00009
Cl29 0.00020 0.00174 -0.00133
Cl30 -0.00031 0.00175 -0.00066
Cl31 0.00116 0.00010 0.00242
Cl32 -0.00126 0.00057 0.00120
Cl33 -0.00113 -0.00643 -0.00329
Zn1 -0.00078 -0.00007 -0.00183
Zn2 -0.00046 0.00005 -0.00020
Zn3 -0.00086 0.00107 -0.00107
Dy1 -0.00180 0.00072 -0.00101
Dy2 -0.00046 0.00126 -0.00103
Dy3 -0.00915 -0.01881 0.00976
Bi1 0.00120 -0.00167 0.00018
Bi2 -0.00143 0.00009 0.00259
Bi3 -0.00286 0.00151 0.00161
Bi4 -0.01137 -0.00706 -0.01226
Bi5 0.00013 -0.00016 -0.00135
Bi6 -0.00034 0.00023 0.00302

Cl17 moved by 0.00335 0.01462 -0.00001
Cl1 0.00224 0.00252 0.00028
Cl2 0.00083 0.00094 0.00030
Cl3 -0.00094 -0.00070 -0.00012
Cl4 -0.00010 0.00025 0.00023
Cl5 -0.00184 -0.00078 0.00130
Cl6 -0.00133 0.00191 -0.00033
Cl7 -0.00008 0.00053 0.00044
Cl8 0.00014 0.00059 0.00226
Cl9 0.00014 0.00066 -0.00008
Cl10 -0.00116 -0.00017 -0.00068
Cl11 0.00084 0.00102 -0.00022
Cl12 0.00191 -0.00081 0.00167
Cl13 -0.00022 -0.00111 0.00058
Cl14 0.00484 -0.00394 -0.00388
Cl15 -0.00240 0.00532 -0.00720
Cl16 -0.00067 -0.00067 -0.00096
Cl17 -0.03217 -0.08134 0.01483
Cl18 0.00124 -0.00017 -0.00122
Cl19 -0.00146 -0.00004 -0.00053
Cl20 0.00137 -0.00214 -0.00163
Cl21 -0.00059 -0.00299 -0.00228
Cl22 0.00027 0.00133 -0.00399
Cl23 0.00167 0.00651 -0.00130
Cl24 -0.00015 0.00032 0.00023
Cl25 0.00141 0.00251 0.00173
Cl26 -0.00213 0.00071 0.00272
Cl27 -0.00095 0.00040 -0.00011
Cl28 -0.00234 0.00573 0.00055
Cl29 0.00108 0.00061 -0.00077
Cl30 -0.00023 0.00176 -0.00067
Cl31 0.00113 0.00020 0.00234
Cl32 -0.00330 0.00275 -0.00121
Cl33 0.00767 0.01224 0.00889
Zn1 -0.00086 -0.00033 -0.00167
Zn2 -0.00088 -0.00014 0.00106
Zn3 -0.00084 0.00097 -0.00052
Dy1 0.00181 -0.00013 -0.00360
Dy2 -0.00027 0.00114 -0.00050
Dy3 0.01130 0.04248 -0.02666
Bi1 0.00136 -0.00198 -0.00017
Bi2 0.00251 0.00221 -0.00187
Bi3 0.00079 -0.00312 0.00302
Bi4 0.00888 0.01108 0.01856
Bi5 -0.00002 0.00054 -0.00103
Bi6 0.00150 -0.00665 0.00218

Cl17 moved by -0.00335 -0.01462 0.00001
Cl1 -0.00115 -0.00421 -0.00102
Cl2 0.00090 0.00082 0.00041
Cl3 0.00049 0.00024 -0.00373
Cl4 -0.00037 -0.00285 -0.00003
Cl5 -0.00183 -0.00101 0.00101
Cl6 0.00181 -0.00298 -0.00290
Cl7 -0.00024 0.00272 -0.00025
Cl8 0.00010 0.00062 0.00232
Cl9 0.00022 0.00043 0.00028
Cl10 -0.00112 -0.00183 -0.00040
Cl11 0.00201 -0.00148 -0.00180
Cl12 0.00165 -0.00097 0.00255
Cl13 -0.00015 -0.00125 0.00082
Cl14 -0.00285 -0.00004 0.00035
Cl15 0.00198 -0.00496 0.00745
Cl16 -0.00013 -0.00111 0.00027
Cl17 0.03200 0.08495 -0.01883
Cl18 0.00130 -0.00142 -0.00126
Cl19 -0.00139 -0.00001 0.00046
Cl20 0.00164 -0.00188 -0.00078
Cl21 -0.00023 0.00389 -0.00068
Cl22 0.00105 -0.00155 0.00315
Cl23 -0.00112 -0.00582 -0.00276
Cl24 -0.00017 0.00067 0.00039
Cl25 0.00094 0.00160 0.00248
Cl26 -0.00005 0.00114 -0.00351
Cl27 -0.00084 0.00070 0.00015
Cl28 0.00075 -0.00514 -0.00051
Cl29 0.00062 0.00087 0.00000
Cl30 -0.00034 0.00182 -0.00006
Cl31 0.00121 -0.00006 0.00268
Cl32 -0.00032 -0.00085 0.00283
Cl33 -0.00635 -0.01067 -0.00867
Zn1 -0.00078 0.00024 -0.00264
Zn2 -0.00011 0.00036 -0.00167
Zn3 -0.00092 0.00127 -0.00209
Dy1 -0.00108 0.00274 0.00267
Dy2 -0.00046 0.00159 -0.00144
Dy3 -0.01429 -0.04856 0.03099
Bi1 0.00138 -0.00209 -0.00059
Bi2 -0.00122 -0.00180 0.00611
Bi3 -0.00342 0.00738 0.00166
Bi4 -0.00739 -0.01862 -0.01368
Bi5 0.00012 0.00017 -0.00308
Bi6 -0.00188 0.00699 0.00334

Cl17 moved by 0.00146 0.00360 0.01449
Cl1 0.00092 0.00317 -0.00077
Cl2 0.00079 0.00104 0.00087
Cl3 -0.00152 -0.00029 0.00103
Cl4 -0.00025 -0.00077 -0.00049
Cl5 -0.00170 -0.00035 0.00243
Cl6 0.00017 -0.00114 -0.00520
Cl7 -0.00094 0.00929 0.00336
Cl8 -0.00040 0.00091 0.00335
Cl9 0.00069 0.00037 0.00224
Cl10 -0.00131 0.00113 -0.00081
Cl11 0.00150 -0.00025 -0.00407
Cl12 0.00136 -0.00131 0.00339
Cl13 0.00020 -0.00197 0.00140
Cl14 -0.00015 -0.00297 -0.00045
Cl15 0.00092 -0.00493 0.00352
Cl16 -0.00021 -0.00129 0.00006
Cl17 -0.01643 -0.00233 -0.07933
Cl18 0.00099 -0.00024 -0.00164
Cl19 -0.00141 -0.00006 0.00173
Cl20 0.00200 -0.00194 -0.00020
Cl21 -0.00261 -0.00083 0.01489
Cl22 0.00409 -0.00323 -0.00101
Cl23 -0.00136 -0.00506 -0.00258
Cl24 -0.00037 0.00092 0.00090
Cl25 0.00074 0.00145 0.00327
Cl26 -0.00402 0.00735 0.00705
Cl27 -0.00108 0.00006 0.00465
Cl28 -0.00018 0.00011 -0.00374
Cl29 0.00305 -0.00326 0.00336
Cl30 -0.00025 0.00187 0.00162
Cl31 0.00129 -0.00024 0.00330
Cl32 -0.00150 -0.00032 0.00202
Cl33 0.00480 0.00937 -0.00075
Zn1 -0.00095 0.00023 -0.00471
Zn2 -0.00047 0.00077 -0.00230
Zn3 -0.00108 0.00162 -0.00399
Dy1 0.00232 -0.00340 0.00408
Dy2 -0.00013 0.00111 -0.00287
Dy3 -0.00130 -0.00133 0.01793
Bi1 0.00157 -0.00292 -0.00577
Bi2 0.00612 -0.00741 -0.00048
Bi3 -0.00196 0.00516 0.00813
Bi4 0.00994 0.00046 0.02556
Bi5 -0.00026 0.00206 -0.00692
Bi6 -0.00163 -0.00060 0.00795

Cl17 moved by -0.00146 -0.00360 -0.01449
Cl1 0.00015 -0.00487 0.00001
Cl2 0.00095 0.00072 -0.00016
Cl3 0.00106 -0.00018 -0.00487
Cl4 -0.00022 -0.00184 0.00071
Cl5 -0.00197 -0.00146 -0.00012
Cl6 0.00035 0.00002 0.00202
Cl7 0.00065 -0.00630 -0.00326
Cl8 0.00065 0.00029 0.00121
Cl9 -0.00033 0.00072 -0.00208
Cl10 -0.00098 -0.00313 -0.00028
Cl11 0.00135 -0.00020 0.00210
Cl12 0.00220 -0.00046 0.00081
Cl13 -0.00058 -0.00037 -0.00001
Cl14 0.00222 -0.00106 -0.00310
Cl15 -0.00134 0.00529 -0.00315
Cl16 -0.00058 -0.00049 -0.00074
Cl17 0.01665 0.00424 0.07922
Cl18 0.00156 -0.00137 -0.00081
Cl19 -0.00144 0.00001 -0.00183
Cl20 0.00100 -0.00209 -0.00224
Cl21 0.00178 0.00160 -0.01729
Cl22 -0.00290 0.00308 0.00027
Cl23 0.00193 0.00583 -0.00144
Cl24 0.00005 0.00007 -0.00029
Cl25 0.00162 0.00267 0.00091
Cl26 0.00196 -0.00576 -0.00810
Cl27 -0.00069 0.00106 -0.00474
Cl28 -0.00146 0.00065 0.00381
Cl29 -0.00144 0.00487 -0.00424
Cl30 -0.00032 0.00172 -0.00238
Cl31 0.00105 0.00038 0.00171
Cl32 -0.00217 0.00227 -0.00047
Cl33 -0.00330 -0.00755 0.00125
Zn1 -0.00069 -0.00032 0.00046
Zn2 -0.00053 -0.00055 0.00176
Zn3 -0.00068 0.00061 0.00143
Dy1 -0.00160 0.00610 -0.00519
Dy2 -0.00060 0.00163 0.00095
Dy3 -0.00107 -0.00264 -0.01569
Bi1 0.00117 -0.00113 0.00510
Bi2 -0.00487 0.00786 0.00481
Bi3 -0.00070 -0.00093 -0.00359
Bi4 -0.00951 -0.00845 -0.02292
Bi5 0.00036 -0.00141 0.00290
Bi6 0.00125 0.00087 -0.00245

Cl18 moved by 0.01500 -0.00002 -0.00001
Cl1 0.00049 -0.00075 -0.00045
Cl2 0.00085 -0.00202 0.00423
Cl3 -0.00024 -0.00022 -0.00190
Cl4 0.00847 0.00023 0.00345
Cl5 0.00076 0.00804 -0.00296
Cl6 0.00056 0.00019 0.00111
Cl7 -0.00001 -0.00207 -0.00055
Cl8 0.00008 0.00203 0.00184
Cl9 0.00011 0.00039 0.00007
Cl10 -0.00149 -0.00063 -0.00057
Cl11 -0.00059 -0.00019 -0.00512
Cl12 0.00180 -0.00090 0.00205
Cl13 -0.00121 -0.00049 0.00182
Cl14 0.00105 -0.00204 -0.00171
Cl15 0.00333 0.00007 -0.00068
Cl16 0.01309 -0.00453 -0.00298
Cl17 -0.00060 0.00050 -0.00149
Cl18 -0.05589 -0.01689 0.00153
Cl19 -0.00112 -0.00054 -0.00033
Cl20 0.00149 -0.00203 -0.00124
Cl21 -0.00036 0.00041 -0.00150
Cl22 0.00042 -0.00216 0.00022
Cl23 0.00025 0.00038 -0.00210
Cl24 -0.00022 0.00050 0.00034
Cl25 0.00117 0.00204 0.00210
Cl26 -0.00106 0.00022 -0.00044
Cl27 -0.00105 0.00034 -0.00003
Cl28 -0.00085 0.00022 -0.00010
Cl29 0.00072 0.00088 -0.00034
Cl30 -0.00027 0.00167 -0.00028
Cl31 0.00115 0.00004 0.00252
Cl32 -0.00179 0.00081 0.00069
Cl33 0.00050 0.00116 0.00027
Zn1 -0.00083 -0.00001 -0.00212
Zn2 -0.00056 0.00014 -0.00023
Zn3 -0.00071 0.00123 -0.00115
Dy1 0.00892 0.01551 0.00879
Dy2 0.01208 0.00305 -0.01721
Dy3 -0.00125 -0.00169 0.00107
Bi1 0.00333 -0.00116 -0.00023
Bi2 0.00063 0.00022 0.00185
Bi3 0.00528 0.00022 0.00575
Bi4 0.00086 -0.00269 0.00400
Bi5 0.00119 0.00099 -0.00192
Bi6 0.00154 -0.00049 0.00393

Cl18 moved by -0.01500 0.00002 0.00001
Cl1 0.00055 -0.00101 -0.00033
Cl2 0.00090 0.00381 -0.00355
Cl3 -0.00021 -0.00024 -0.00197
Cl4 -0.00887 -0.00273 -0.00308
Cl5 -0.00445 -0.00975 0.00522
Cl6 -0.00004 -0.00130 -0.00428
Cl7 -0.00028 0.00525 0.00071
Cl8 0.00017 -0.00084 0.00275
Cl9 0.00025 0.00070 0.00010
Cl10 -0.00080 -0.00137 -0.00050
Cl11 0.00346 -0.00027 0.00301
Cl12 0.00176 -0.00088 0.00216
Cl13 0.00085 -0.00183 -0.00039
Cl14 0.00098 -0.00196 -0.00181
Cl15 -0.00374 0.00014 0.00113
Cl16 -0.01376 0.00252 0.00204
Cl17 -0.00044 0.00053 -0.00091
Cl18 0.05814 0.01552 -0.00362
Cl19 -0.00174 0.00050 0.00026
Cl20 0.00152 -0.00199 -0.00119
Cl21 -0.00044 0.00047 -0.00146
Cl22 0.00078 0.00199 -0.00104
Cl23 0.00032 0.00035 -0.00194
Cl24 -0.00010 0.00047 0.00028
Cl25 0.00118 0.00207 0.00210
Cl26 -0.00115 0.00152 -0.00036
Cl27 -0.00073 0.00076 0.00002
Cl28 -0.00078 0.00047 0.00015
Cl29 0.00095 0.00065 -0.00047
Cl30 -0.00030 0.00191 -0.00046
Cl31 0.00119 0.00010 0.00249
Cl32 -0.00186 0.00112 0.00089
Cl33 0.00109 0.00076 0.00018
Zn1 -0.00081 -0.00007 -0.00216
Zn2 -0.00043 0.00008 -0.00035
Zn3 -0.00106 0.00099 -0.00143
Dy1 -0.00836 -0.01279 -0.00976
Dy2 -0.01277 -0.00033 0.01476
Dy3 -0.00103 -0.00193 0.00111
Bi1 -0.00061 -0.00289 -0.00049
Bi2 0.00063 0.00019 0.00240
Bi3 -0.00770 0.00375 -0.00082
Bi4 0.00071 -0.00495 0.00120
Bi5 -0.00107 -0.00027 -0.00214
Bi6 -0.00190 0.00080 0.00155

Cl18 moved by 0.00335 0.01462 -0.00001
Cl1 0.00039 -0.00100 -0.00041
Cl2 -0.00003 0.00121 -0.00226
Cl3 -0.00015 -0.00016 -0.00210
Cl4 0.00468 -0.00413 0.00273
Cl5 0.00726 0.01272 -0.00860
Cl6 -0.00022 -0.00192 -0.00581
Cl7 -0.00213 0.00826 0.00033
Cl8 0.00006 -0.00012 0.00236
Cl9 0.00002 0.00084 -0.00062
Cl10 -0.00107 -0.00078 -0.00094
Cl11 0.00092 -0.00313 -0.00147
Cl12 0.00176 -0.00090 0.00216
Cl13 -0.00173 0.00268 0.00750
Cl14 0.00093 -0.00160 -0.00160
Cl15 -0.00086 0.00622 -0.00045
Cl16 -0.00065 -0.00020 0.00260
Cl17 -0.00045 0.00112 -0.00085
Cl18 -0.02773 -0.07058 -0.01418
Cl19 -0.00100 -0.00072 -0.00031
Cl20 0.00156 -0.00203 -0.00106
Cl21 -0.00047 0.00065 -0.00138
Cl22 0.00083 0.00258 -0.00086
Cl23 0.00050 -0.00019 -0.00198
Cl24 -0.00006 0.00203 0.00046
Cl25 0.00118 0.00208 0.00208
Cl26 -0.00021 0.00605 -0.00111
Cl27 -0.00152 0.00166 -0.00034
Cl28 -0.00057 -0.00015 0.00229
Cl29 -0.00051 0.00262 -0.00051
Cl30 -0.00035 0.00248 -0.00033
Cl31 0.00105 0.00023 0.00260
Cl32 -0.00188 0.00072 0.00101
Cl33 -0.00046 0.00292 0.00148
Zn1 -0.00081 -0.00051 -0.00205
Zn2 -0.00046 0.00011 -0.00041
Zn3 -0.00075 0.00120 -0.00156
Dy1 0.00920 0.03373 0.01945
Dy2 0.00469 0.01317 -0.01040
Dy3 -0.00092 -0.00222 -0.00025
Bi1 0.00312 -0.00419 0.00271
Bi2 0.00060 -0.00076 0.00249
Bi3 0.00354 0.00378 0.00817
Bi4 0.00200 -0.01237 0.00149
Bi5 0.00183 -0.00363 -0.00340
Bi6 -0.00111 0.00223 0.00330

Cl18 moved by -0.00335 -0.01462 0.00001
Cl1 0.00066 -0.00077 -0.00037
Cl2 0.00176 0.00049 0.00298
Cl3 -0.00029 -0.00030 -0.00177
Cl4 -0.00510 0.00153 -0.00253
Cl5 -0.01063 -0.01417 0.01064
Cl6 0.00073 0.00081 0.00264
Cl7 0.00178 -0.00497 -0.00019
Cl8 0.00019 0.00127 0.00223
Cl9 0.00034 0.00024 0.00080
Cl10 -0.00121 -0.00122 -0.00013
Cl11 0.00194 0.00266 -0.00059
Cl12 0.00179 -0.00088 0.00206
Cl13 0.00137 -0.00506 -0.00625
Cl14 0.00110 -0.00239 -0.00191
Cl15 0.00038 -0.00605 0.00093
Cl16 -0.00025 -0.00149 -0.00329
Cl17 -0.00060 -0.00008 -0.00155
Cl18 0.02954 0.06686 0.01048
Cl19 -0.00186 0.00069 0.00025
Cl20 0.00145 -0.00199 -0.00136
Cl21 -0.00033 0.00024 -0.00157
Cl22 0.00037 -0.00269 0.00001
Cl23 0.00007 0.00093 -0.00205
Cl24 -0.00025 -0.00104 0.00015
Cl25 0.00117 0.00204 0.00212
Cl26 -0.00197 -0.00424 0.00028
Cl27 -0.00026 -0.00055 0.00031
Cl28 -0.00105 0.00082 -0.00219
Cl29 0.00223 -0.00116 -0.00033
Cl30 -0.00021 0.00110 -0.00041
Cl31 0.00129 -0.00009 0.00242
Cl32 -0.00177 0.00121 0.00059
Cl33 0.00201 -0.00098 -0.00102
Zn1 -0.00083 0.00043 -0.00224
Zn2 -0.00053 0.00011 -0.00019
Zn3 -0.00102 0.00102 -0.00103
Dy1 -0.00791 -0.02912 -0.01877
Dy2 -0.00538 -0.01052 0.00832
Dy3 -0.00136 -0.00141 0.00241
Bi1 -0.00037 0.00019 -0.00340
Bi2 0.00066 0.00116 0.00174
Bi3 -0.00623 0.00037 -0.00350
Bi4 -0.00041 0.00467 0.00372
Bi5 -0.00174 0.00425 -0.00063
Bi6 0.00074 -0.00189 0.00216

Cl18 moved by 0.00146 0.00360 0.01449
Cl1 0.00084 -0.00198 0.00037
Cl2 0.00360 -0.00576 0.00636
Cl3 -0.00073 -0.00047 -0.00045
Cl4 0.00414 -0.00112 0.00227
Cl5 -0.00330 -0.00576 -0.00322
Cl6 0.00068 -0.00029 0.00052
Cl7 -0.00173 0.00341 -0.00357
Cl8 0.00050 -0.00415 0.00411
Cl9 0.00035 -0.00018 0.00110
Cl10 -0.00003 -0.00225 0.00122
Cl11 0.00490 -0.00197 0.02216
Cl12 0.00131 -0.00103 0.00344
Cl13 -0.00175 0.00814 0.00921
Cl14 0.00091 -0.00171 -0.00135
Cl15 0.00232 -0.00235 -0.00061
Cl16 -0.00409 0.00383 -0.00018
Cl17 -0.00074 0.00074 -0.00155
Cl18 -0.00656 -0.03210 -0.09062
Cl19 -0.00275 0.00271 0.00278
Cl20 0.00198 -0.00158 0.00007
Cl21 -0.00016 0.00041 -0.00090
Cl22 0.00035 -0.00166 -0.00049
Cl23 0.00008 0.00116 -0.00129
Cl24 0.00018 0.00059 0.00003
Cl25 0.00072 0.00173 0.00329
Cl26 0.00078 0.00661 -0.00189
Cl27 -0.00173 0.00153 -0.00285
Cl28 -0.00081 0.00058 0.00167
Cl29 0.00048 0.00169 -0.00398
Cl30 -0.00012 0.00147 0.00023
Cl31 0.00110 0.00044 0.00328
Cl32 -0.00204 0.00159 0.00284
Cl33 -0.00016 0.00256 0.00076
Zn1 -0.00046 0.00050 -0.00419
Zn2 -0.00023 -0.00029 -0.00290
Zn3 -0.00124 0.00091 -0.00434
Dy1 0.00767 0.02275 0.02906
Dy2 -0.00554 0.00338 0.01261
Dy3 -0.00102 -0.00297 -0.00102
Bi1 0.00104 0.00311 0.00152
Bi2 0.00049 0.00150 -0.00019
Bi3 -0.00137 0.00737 0.01235
Bi4 0.00223 -0.00538 0.00738
Bi5 0.00229 -0.00569 0.00138
Bi6 -0.00239 0.00000 -0.00444

Cl18 moved by -0.00146 -0.00360 -0.01449
Cl1 0.00020 0.00020 -0.00114
Cl2 -0.00194 0.00768 -0.00581
Cl3 0.00029 0.00001 -0.00343
Cl4 -0.00453 -0.00148 -0.00205
Cl5 -0.00041 0.00386 0.00563
Cl6 -0.00016 -0.00084 -0.00378
Cl7 0.00143 -0.00030 0.00372
Cl8 -0.00027 0.00543 0.00043
Cl9 0.00000 0.00127 -0.00092
Cl10 -0.00224 0.00023 -0.00229
Cl11 -0.00200 0.00148 -0.02335
Cl12 0.00225 -0.00074 0.00076
Cl13 0.00142 -0.01077 -0.00812
Cl14 0.00112 -0.00229 -0.00218
Cl15 -0.00272 0.00267 0.00104
Cl16 0.00325 -0.00560 -0.00041
Cl17 -0.00031 0.00030 -0.00087
Cl18 0.00756 0.02877 0.08788
Cl19 -0.00009 -0.00280 -0.00288
Cl20 0.00102 -0.00244 -0.00250
Cl21 -0.00064 0.00048 -0.00206
Cl22 0.00086 0.00156 -0.00036
Cl23 0.00049 -0.00042 -0.00274
Cl24 -0.00050 0.00042 0.00059
Cl25 0.00164 0.00239 0.00091
Cl26 -0.00295 -0.00474 0.00107
Cl27 -0.00005 -0.00043 0.00287
Cl28 -0.00082 0.00010 -0.00162
Cl29 0.00117 -0.00016 0.00319
Cl30 -0.00045 0.00211 -0.00097
Cl31 0.00125 -0.00030 0.00173
Cl32 -0.00161 0.00035 -0.00126
Cl33 0.00174 -0.00062 -0.00032
Zn1 -0.00118 -0.00059 -0.00009
Zn2 -0.00077 0.00051 0.00233
Zn3 -0.00052 0.00132 0.00178
Dy1 -0.00642 -0.01819 -0.02889
Dy2 0.00562 -0.00042 -0.01604
Dy3 -0.00126 -0.00067 0.00323
Bi1 0.00169 -0.00722 -0.00230
Bi2 0.00076 -0.00109 0.00446
Bi3 -0.00101 -0.00337 -0.00743
Bi4 -0.00062 -0.00238 -0.00217
Bi5 -0.00222 0.00638 -0.00552
Bi6 0.00194 0.00034 0.00990

Cl19 moved by 0.01500 -0.00002 -0.00001
Cl1 0.00053 -0.00086 -0.00039
Cl2 0.00318 0.00225 0.00116
Cl3 -0.00021 -0.00022 -0.00194
Cl4 -0.00034 -0.00108 0.00018
Cl5 -0.00218 -0.00238 0.00077
Cl6 0.00028 -0.00050 -0.00143
Cl7 -0.00009 0.00149 0.00007
Cl8 0.00071 -0.00433 0.00214
Cl9 0.00002 0.00053 -0.00004
Cl10 -0.00111 -0.00095 -0.00045
Cl11 0.00130 -0.00010 -0.00106
Cl12 0.00269 -0.00026 0.00131
Cl13 0.01093 0.00410 -0.00680
Cl14 0.00102 -0.00197 -0.00177
Cl15 -0.00019 0.00005 0.00033
Cl16 -0.00237 -0.00120 0.00462
Cl17 -0.00052 0.00049 -0.00118
Cl18 0.00158 -0.00043 -0.00274
Cl19 -0.08021 -0.01111 -0.02249
Cl20 0.01469 -0.00108 0.00052
Cl21 -0.00036 0.00044 -0.00147
Cl22 0.00066 -0.00022 -0.00029
Cl23 0.00029 0.00036 -0.00201
Cl24 -0.00027 -0.00051 0.00010
Cl25 0.00122 0.00211 0.00207
Cl26 -0.00108 0.00075 -0.00046
Cl27 -0.00070 0.00075 0.00000
Cl28 -0.00082 0.00034 0.00006
Cl29 0.00041 0.00078 0.00035
Cl30 -0.00016 -0.00026 -0.00024
Cl31 0.00149 0.00382 0.00472
Cl32 -0.00182 0.00100 0.00101
Cl33 0.00081 0.00092 0.00022
Zn1 0.00014 0.00016 -0.00141
Zn2 -0.00154 -0.00062 -0.00064
Zn3 0.03001 0.01299 0.03778
Dy1 0.00044 0.00159 -0.00002
Dy2 0.01741 -0.00753 -0.01354
Dy3 -0.00123 -0.00175 0.00107
Bi1 0.00059 -0.00115 -0.00046
Bi2 0.00058 0.00012 0.00208
Bi3 -0.00076 0.00189 0.00135
Bi4 0.00064 -0.00355 0.00261
Bi5 0.00448 0.00506 -0.00635
Bi6 -0.00017 0.00006 0.00265

Cl19 moved by -0.01500 0.00002 0.00001
Cl1 0.00051 -0.00091 -0.00039
Cl2 -0.00139 -0.00042 -0.00043
Cl3 -0.00023 -0.00025 -0.00193
Cl4 -0.00013 -0.00152 0.00003
Cl5 -0.00148 0.00059 0.00153
Cl6 0.00024 -0.00062 -0.00177
Cl7 -0.00022 0.00167 0.00009
Cl8 -0.00043 0.00553 0.00242
Cl9 0.00033 0.00056 0.00021
Cl10 -0.00118 -0.00105 -0.00062
Cl11 0.00155 -0.00037 -0.00092
Cl12 0.00082 -0.00152 0.00299
Cl13 -0.01152 -0.00661 0.00844
Cl14 0.00101 -0.00203 -0.00174
Cl15 -0.00022 0.00021 0.00010
Cl16 0.00153 -0.00058 -0.00535
Cl17 -0.00053 0.00055 -0.00122
Cl18 0.00096 -0.00117 0.00028
Cl19 0.07821 0.01121 0.02345
Cl20 -0.01161 -0.00293 -0.00319
Cl21 -0.00044 0.00044 -0.00149
Cl22 0.00055 0.00008 -0.00054
Cl23 0.00027 0.00038 -0.00202
Cl24 -0.00005 0.00152 0.00052
Cl25 0.00113 0.00200 0.00213
Cl26 -0.00112 0.00104 -0.00035
Cl27 -0.00111 0.00037 -0.00002
Cl28 -0.00081 0.00034 0.00001
Cl29 0.00127 0.00074 -0.00119
Cl30 -0.00041 0.00382 -0.00051
Cl31 0.00087 -0.00367 0.00028
Cl32 -0.00183 0.00093 0.00057
Cl33 0.00077 0.00101 0.00023
Zn1 -0.00176 -0.00026 -0.00286
Zn2 0.00057 0.00085 0.00010
Zn3 -0.03223 -0.01133 -0.04219
Dy1 0.00029 0.00108 -0.00099
Dy2 -0.01850 0.01075 0.01231
Dy3 -0.00105 -0.00188 0.00110
Bi1 0.00215 -0.00294 -0.00023
Bi2 0.00067 0.00029 0.00217
Bi3 -0.00191 0.00234 0.00327
Bi4 0.00094 -0.00414 0.00259
Bi5 -0.00431 -0.00437 0.00230
Bi6 -0.00020 0.00026 0.00283

Cl19 moved by 0.00335 0.01462 -0.00001
Cl1 0.00052 -0.00088 -0.00035
Cl2 0.00236 0.00471 0.00090
Cl3 -0.00010 -0.00021 -0.00211
Cl4 -0.00028 -0.00158 0.00032
Cl5 -0.00176 0.00046 0.00208
Cl6 0.00026 -0.00052 -0.00129
Cl7 -0.00026 0.00208 0.00055
Cl8 -0.00706 0.01528 0.00446
Cl9 -0.00046 0.00179 -0.00080
Cl10 -0.00095 -0.00089 -0.00017
Cl11 0.00153 -0.00030 -0.00048
Cl12 0.00230 -0.00213 0.00246
Cl13 0.00559 -0.00211 -0.00386
Cl14 0.00101 -0.00197 -0.00169
Cl15 -0.00006 -0.00017 0.00030
Cl16 -0.00024 -0.00385 0.00315
Cl17 -0.00057 0.00051 -0.00122
Cl18 0.00084 -0.00131 0.00141
Cl19 -0.02972 -0.04636 -0.02847
Cl20 0.00323 -0.00316 -0.00126
Cl21 -0.00041 0.00038 -0.00148
Cl22 0.00041 -0.00048 -0.00077
Cl23 0.00027 0.00036 -0.00195
Cl24 -0.00108 0.00444 0.00113
Cl25 0.00100 0.00193 0.00235
Cl26 -0.00116 0.00144 -0.00038
Cl27 -0.00306 0.00276 -0.00107
Cl28 -0.00082 0.00036 0.00023
Cl29 0.00221 0.00072 -0.00511
Cl30 -0.00076 0.00486 -0.00149
Cl31 0.00460 0.00997 0.00722
Cl32 -0.00182 0.00092 0.00096
Cl33 0.00077 0.00119 0.00039
Zn1 0.00117 -0.00255 -0.00211
Zn2 -0.00033 0.00073 -0.00044
Zn3 0.01693 0.01205 0.02447
Dy1 0.00037 0.00050 -0.00190
Dy2 -0.00149 0.00841 -0.00082
Dy3 -0.00112 -0.00178 0.00082
Bi1 0.00575 -0.00940 -0.00151
Bi2 0.00050 -0.00004 0.00230
Bi3 -0.00108 0.00421 0.00122
Bi4 0.00133 -0.00476 0.00333
Bi5 0.00198 0.00422 -0.00125
Bi6 -0.00033 0.00019 0.00189

Cl19 moved by -0.00335 -0.01462 0.00001
Cl1 0.00053 -0.00088 -0.00042
Cl2 -0.00054 -0.00288 -0.00015
Cl3 -0.00034 -0.00025 -0.00176
Cl4 -0.00018 -0.00102 -0.00011
Cl5 -0.00192 -0.00229 0.00022
Cl6 0.00025 -0.00059 -0.00190
Cl7 -0.00004 0.00107 -0.00038
Cl8 0.00710 -0.01373 0.00015
Cl9 0.00081 -0.00069 0.00095
Cl10 -0.00134 -0.00111 -0.00091
Cl11 0.00133 -0.00016 -0.00150
Cl12 0.00123 0.00036 0.00187
Cl13 -0.00601 -0.00020 0.00528
Cl14 0.00102 -0.00203 -0.00182
Cl15 -0.00035 0.00045 0.00014
Cl16 -0.00057 0.00206 -0.00394
Cl17 -0.00048 0.00053 -0.00117
Cl18 0.00171 -0.00030 -0.00387
Cl19 0.02756 0.04623 0.02848
Cl20 -0.00017 -0.00084 -0.00112
Cl21 -0.00038 0.00050 -0.00147
Cl22 0.00080 0.00035 -0.00006
Cl23 0.00029 0.00038 -0.00208
Cl24 0.00073 -0.00347 -0.00053
Cl25 0.00136 0.00220 0.00184
Cl26 -0.00104 0.00033 -0.00043
Cl27 0.00132 -0.00167 0.00110
Cl28 -0.00081 0.00032 -0.00016
Cl29 -0.00057 0.00080 0.00440
Cl30 0.00021 -0.00132 0.00074
Cl31 -0.00236 -0.01000 -0.00233
Cl32 -0.00183 0.00101 0.00065
Cl33 0.00081 0.00074 0.00007
Zn1 -0.00281 0.00244 -0.00215
Zn2 -0.00065 -0.00056 -0.00016
Zn3 -0.01901 -0.00961 -0.02772
Dy1 0.00037 0.00218 0.00089
Dy2 0.00069 -0.00557 -0.00095
Dy3 -0.00116 -0.00183 0.00133
Bi1 -0.00297 0.00534 0.00079
Bi2 0.00076 0.00045 0.00194
Bi3 -0.00159 -0.00002 0.00340
Bi4 0.00024 -0.00291 0.00183
Bi5 -0.00195 -0.00393 -0.00252
Bi6 -0.00004 0.00012 0.00356

Cl19 moved by 0.00146 0.00360 0.01449
Cl1 0.00078 -0.00117 0.00005
Cl2 0.00128 0.00537 -0.00020
Cl3 -0.00042 -0.00044 -0.00132
Cl4 -0.00045 -0.00096 0.00084
Cl5 -0.00162 0.00175 0.00198
Cl6 0.00009 0.00017 0.00098
Cl7 -0.00019 0.00197 0.00073
Cl8 -0.00098 0.00413 -0.00023
Cl9 -0.00066 0.00208 -0.00244
Cl10 -0.00065 -0.00106 0.00060
Cl11 0.00128 0.00009 0.00121
Cl12 -0.00119 -0.00102 0.01842
Cl13 -0.00435 -0.00498 0.00117
Cl14 0.00098 -0.00225 -0.00089
Cl15 -0.00029 -0.00044 0.00086
Cl16 -0.00028 -0.00455 0.02073
Cl17 -0.00041 0.00000 0.00069
Cl18 0.00090 -0.00112 0.00227
Cl19 -0.03203 -0.03462 -0.11563
Cl20 0.00329 -0.00086 0.00388
Cl21 -0.00022 -0.00017 -0.00059
Cl22 0.00045 -0.00077 0.00077
Cl23 -0.00023 0.00103 -0.00091
Cl24 -0.00083 -0.00154 -0.00071
Cl25 0.00114 0.00355 0.00205
Cl26 -0.00115 0.00098 0.00005
Cl27 0.00003 -0.00035 0.00042
Cl28 -0.00091 0.00035 0.00160
Cl29 0.00039 0.00032 0.00190
Cl30 -0.00056 0.00386 -0.00342
Cl31 0.00446 0.01206 0.00614
Cl32 -0.00210 0.00144 0.00307
Cl33 0.00072 0.00078 0.00162
Zn1 0.00231 -0.00404 0.00006
Zn2 0.00264 -0.00325 -0.00304
Zn3 0.03628 0.01670 0.05012
Dy1 0.00055 0.00026 -0.00366
Dy2 -0.00900 0.00820 0.01445
Dy3 -0.00067 -0.00081 -0.00359
Bi1 0.00179 -0.00631 0.00385
Bi2 0.00026 0.00096 0.00008
Bi3 -0.00066 0.00262 -0.00435
Bi4 0.00042 -0.00297 -0.00053
Bi5 -0.00051 0.00624 0.00282
Bi6 0.00028 -0.00126 -0.00189

Cl19 moved by -0.00146 -0.00360 -0.01449
Cl1 0.00026 -0.00059 -0.00082
Cl2 0.00047 -0.00353 0.00090
Cl3 -0.00002 -0.00002 -0.00255
Cl4 -0.00001 -0.00163 -0.00062
Cl5 -0.00204 -0.00354 0.00032
Cl6 0.00042 -0.00129 -0.00417
Cl7 -0.00012 0.00119 -0.00058
Cl8 0.00126 -0.00301 0.00475
Cl9 0.00102 -0.00098 0.00261
Cl10 -0.00164 -0.00094 -0.00166
Cl11 0.00157 -0.00054 -0.00320
Cl12 0.00480 -0.00071 -0.01464
Cl13 0.00400 0.00261 0.00015
Cl14 0.00104 -0.00174 -0.00263
Cl15 -0.00012 0.00070 -0.00042
Cl16 -0.00050 0.00270 -0.02066
Cl17 -0.00064 0.00104 -0.00309
Cl18 0.00165 -0.00049 -0.00472
Cl19 0.03345 0.03556 0.11850
Cl20 -0.00028 -0.00315 -0.00634
Cl21 -0.00057 0.00105 -0.00237
Cl22 0.00076 0.00062 -0.00161
Cl23 0.00079 -0.00030 -0.00313
Cl24 0.00051 0.00254 0.00133
Cl25 0.00122 0.00057 0.00216
Cl26 -0.00105 0.00080 -0.00086
Cl27 -0.00183 0.00148 -0.00045
Cl28 -0.00072 0.00033 -0.00153
Cl29 0.00128 0.00120 -0.00275
Cl30 0.00000 -0.00024 0.00267
Cl31 -0.00221 -0.01208 -0.00116
Cl32 -0.00155 0.00049 -0.00147
Cl33 0.00085 0.00115 -0.00118
Zn1 -0.00395 0.00394 -0.00435
Zn2 -0.00366 0.00347 0.00243
Zn3 -0.04152 -0.01587 -0.05676
Dy1 0.00019 0.00240 0.00266
Dy2 0.00744 -0.00482 -0.01550
Dy3 -0.00163 -0.00282 0.00578
Bi1 0.00093 0.00221 -0.00453
Bi2 0.00100 -0.00056 0.00417
Bi3 -0.00199 0.00162 0.00893
Bi4 0.00116 -0.00471 0.00576
Bi5 0.00060 -0.00566 -0.00675
Bi6 -0.00065 0.00158 0.00736

Cl20 moved by 0.01500 -0.00002 -0.00001
Cl1 0.00059 -0.00080 -0.00028
Cl2 0.00095 0.00119 0.00043
Cl3 -0.00020 -0.00029 -0.00209
Cl4 -0.00024 -0.00128 0.00027
Cl5 -0.00186 -0.00081 0.00148
Cl6 0.00014 -0.00035 -0.00104
Cl7 -0.00011 0.00164 0.00042
Cl8 0.00023 0.00119 0.00268
Cl9 0.00051 -0.00004 0.00002
Cl10 -0.00120 -0.00098 -0.00052
Cl11 0.00141 -0.00019 -0.00046
Cl12 0.03092 -0.00403 0.00194
Cl13 0.00014 -0.00161 0.00187
Cl14 0.00094 -0.00210 -0.00166
Cl15 -0.00026 0.00013 0.00035
Cl16 -0.00051 -0.00092 0.00029
Cl17 -0.00047 0.00037 -0.00065
Cl18 0.00126 -0.00074 -0.00074
Cl19 0.01171 -0.00132 0.00094
Cl20 -0.13164 0.02493 -0.02599
Cl21 -0.00001 0.00031 -0.00117
Cl22 0.00055 -0.00011 -0.00013
Cl23 0.00028 0.00039 -0.00188
Cl24 -0.00012 0.00038 0.00041
Cl25 0.00287 0.00474 0.00321
Cl26 -0.00110 0.00086 -0.00026
Cl27 -0.00071 0.00037 0.00038
Cl28 -0.00077 0.00038 0.00065
Cl29 0.00083 0.00072 0.00026
Cl30 0.00001 0.00191 -0.00066
Cl31 0.00758 -0.00932 0.00235
Cl32 -0.00147 0.00175 0.00302
Cl33 0.00079 0.00089 0.00063
Zn1 -0.00426 0.00005 -0.00027
Zn2 0.00893 0.01745 0.01470
Zn3 0.07481 -0.03222 0.00329
Dy1 0.00033 0.00130 -0.00142
Dy2 -0.00013 0.00072 -0.00248
Dy3 -0.00163 -0.00140 0.00007
Bi1 0.00142 -0.00248 -0.00054
Bi2 0.00038 0.00054 0.00203
Bi3 -0.00130 0.00197 0.00107
Bi4 0.00069 -0.00372 0.00146
Bi5 -0.00027 0.00135 -0.00342
Bi6 -0.00001 -0.00079 0.00145

Cl20 moved by -0.01500 0.00002 0.00001
Cl1 0.00045 -0.00096 -0.00049
Cl2 0.00078 0.00057 0.00028
Cl3 -0.00023 -0.00017 -0.00179
Cl4 -0.00022 -0.00132 -0.00006
Cl5 -0.00181 -0.00099 0.00083
Cl6 0.00038 -0.00076 -0.00216
Cl7 -0.00020 0.00152 -0.00026
Cl8 0.00002 0.00004 0.00190
Cl9 -0.00015 0.00113 0.00016
Cl10 -0.00109 -0.00101 -0.00055
Cl11 0.00144 -0.00027 -0.00153
Cl12 -0.02745 0.00225 0.00194
Cl13 -0.00054 -0.00075 -0.00048
Cl14 0.00109 -0.00189 -0.00186
Cl15 -0.00015 0.00014 0.00008
Cl16 -0.00028 -0.00087 -0.00096
Cl17 -0.00057 0.00067 -0.00175
Cl18 0.00129 -0.00086 -0.00171
Cl19 -0.01459 0.00122 -0.00073
Cl20 0.12907 -0.02522 0.02426
Cl21 -0.00078 0.00057 -0.00180
Cl22 0.00066 -0.00003 -0.00071
Cl23 0.00029 0.00034 -0.00216
Cl24 -0.00020 0.00061 0.00020
Cl25 -0.00050 -0.00063 0.00099
Cl26 -0.00109 0.00092 -0.00055
Cl27 -0.00107 0.00074 -0.00039
Cl28 -0.00085 0.00031 -0.00057
Cl29 0.00084 0.00080 -0.00107
Cl30 -0.00058 0.00168 -0.00009
Cl31 -0.00522 0.00938 0.00267
Cl32 -0.00218 0.00019 -0.00132
Cl33 0.00079 0.00104 -0.00018
Zn1 0.00263 -0.00016 -0.00400
Zn2 -0.01010 -0.01789 -0.01620
Zn3 -0.07072 0.03154 -0.00568
Dy1 0.00040 0.00138 0.00041
Dy2 -0.00060 0.00200 0.00052
Dy3 -0.00068 -0.00221 0.00211
Bi1 0.00133 -0.00159 -0.00017
Bi2 0.00087 -0.00014 0.00222
Bi3 -0.00137 0.00224 0.00355
Bi4 0.00089 -0.00396 0.00373
Bi5 0.00038 -0.00064 -0.00065
Bi6 -0.00037 0.00109 0.00401

Cl20 moved by 0.00335 0.01462 -0.00001
Cl1 0.00037 -0.00044 -0.00030
Cl2 0.00093 0.00227 0.00103
Cl3 -0.00013 -0.00019 -0.00229
Cl4 -0.00024 -0.00129 0.00026
Cl5 -0.00191 -0.00061 0.00154
Cl6 0.00015 -0.00031 -0.00103
Cl7 -0.00012 0.00168 0.00038
Cl8 0.00017 0.00202 0.00302
Cl9 -0.00007 0.00178 -0.00096
Cl10 -0.00095 -0.00056 -0.00009
Cl11 0.00143 -0.00019 -0.00043
Cl12 0.00865 -0.00328 0.00199
Cl13 -0.00016 -0.00216 0.00022
Cl14 0.00101 -0.00205 -0.00176
Cl15 -0.00025 0.00015 0.00032
Cl16 -0.00038 -0.00119 0.00019
Cl17 -0.00052 0.00035 -0.00097
Cl18 0.00125 -0.00080 -0.00069
Cl19 0.00240 -0.00168 0.00153
Cl20 -0.00264 -0.05636 -0.04368
Cl21 -0.00078 0.00056 -0.00200
Cl22 0.00055 -0.00008 -0.00023
Cl23 0.00029 0.00023 -0.00182
Cl24 -0.00045 0.00060 0.00011
Cl25 0.00358 0.00633 0.00445
Cl26 -0.00109 0.00086 -0.00028
Cl27 -0.00068 0.00040 0.00019
Cl28 -0.00071 0.00031 0.00079
Cl29 0.00088 0.00073 -0.00005
Cl30 -0.00040 0.00236 -0.00168
Cl31 -0.00502 0.00867 0.00165
Cl32 -0.00123 0.00075 0.00640
Cl33 0.00079 0.00088 0.00054
Zn1 0.00024 -0.00230 -0.00024
Zn2 0.01862 0.03319 0.03226
Zn3 -0.02273 0.01366 0.00223
Dy1 0.00031 0.00131 -0.00146
Dy2 -0.00099 0.00067 -0.00441
Dy3 -0.00182 -0.00041 0.00058
Bi1 0.00200 -0.00469 0.00019
Bi2 0.00090 -0.00093 0.00250
Bi3 -0.00132 0.00201 0.00118
Bi4 0.00075 -0.00379 0.00190
Bi5 -0.00052 0.00224 -0.00204
Bi6 -0.00017 -0.00071 0.00096

Cl20 moved by -0.00335 -0.01462 0.00001
Cl1 0.00067 -0.00132 -0.00048
Cl2 0.00080 -0.00049 -0.00029
Cl3 -0.00031 -0.00028 -0.00160
Cl4 -0.00022 -0.00131 -0.00005
Cl5 -0.00176 -0.00120 0.00077
Cl6 0.00036 -0.00080 -0.00216
Cl7 -0.00019 0.00148 -0.00022
Cl8 0.00009 -0.00078 0.00158
Cl9 0.00044 -0.00068 0.00114
Cl10 -0.00134 -0.00144 -0.00099
Cl11 0.00142 -0.00027 -0.00155
Cl12 -0.00511 0.00151 0.00224
Cl13 -0.00022 -0.00018 0.00116
Cl14 0.00101 -0.00195 -0.00176
Cl15 -0.00016 0.00012 0.00011
Cl16 -0.00041 -0.00059 -0.00088
Cl17 -0.00053 0.00068 -0.00143
Cl18 0.00129 -0.00080 -0.00177
Cl19 -0.00527 0.00162 -0.00165
Cl20 0.00696 0.05281 0.04332
Cl21 -0.00002 0.00031 -0.00097
Cl22 0.00066 -0.00005 -0.00061
Cl23 0.00028 0.00051 -0.00221
Cl24 0.00012 0.00040 0.00051
Cl25 -0.00127 -0.00233 -0.00031
Cl26 -0.00110 0.00092 -0.00053
Cl27 -0.00111 0.00072 -0.00020
Cl28 -0.00091 0.00037 -0.00072
Cl29 0.00079 0.00079 -0.00077
Cl30 -0.00016 0.00123 0.00094
Cl31 0.00746 -0.00864 0.00337
Cl32 -0.00243 0.00121 -0.00477
Cl33 0.00078 0.00104 -0.00009
Zn1 -0.00187 0.00219 -0.00404
Zn2 -0.02072 -0.03373 -0.03485
Zn3 0.02078 -0.01098 -0.00482
Dy1 0.00043 0.00137 0.00045
Dy2 0.00023 0.00210 0.00244
Dy3 -0.00047 -0.00319 0.00158
Bi1 0.00074 0.00059 -0.00092
Bi2 0.00035 0.00133 0.00177
Bi3 -0.00135 0.00221 0.00344
Bi4 0.00083 -0.00390 0.00329
Bi5 0.00063 -0.00157 -0.00201
Bi6 -0.00021 0.00100 0.00451

Cl20 moved by 0.00146 0.00360 0.01449
Cl1 0.00075 -0.00022 -0.00040
Cl2 0.00076 0.00228 0.00138
Cl3 0.00001 -0.00021 -0.00263
Cl4 -0.00025 -0.00124 0.00053
Cl5 -0.00186 -0.00050 0.00207
Cl6 -0.00012 0.00007 -0.00011
Cl7 -0.00004 0.00175 0.00097
Cl8 0.00024 0.00214 0.00305
Cl9 0.00015 0.00104 -0.00078
Cl10 -0.00114 -0.00060 -0.00040
Cl11 0.00142 -0.00009 0.00049
Cl12 0.00931 -0.00145 0.00500
Cl13 0.00172 -0.00392 0.00624
Cl14 0.00102 -0.00237 -0.00170
Cl15 -0.00035 0.00017 0.00054
Cl16 -0.00031 -0.00107 0.00077
Cl17 -0.00044 0.00003 0.00000
Cl18 0.00125 -0.00064 0.00017
Cl19 0.00188 -0.00097 0.00544
Cl20 -0.02797 -0.05062 -0.08060
Cl21 -0.00014 -0.00034 -0.00122
Cl22 0.00046 -0.00012 0.00024
Cl23 0.00034 0.00070 -0.00146
Cl24 -0.00038 0.00049 0.00025
Cl25 0.00354 0.00482 0.00267
Cl26 -0.00108 0.00077 -0.00002
Cl27 -0.00046 0.00008 0.00098
Cl28 -0.00059 0.00053 0.00216
Cl29 0.00100 0.00058 0.00111
Cl30 -0.00036 0.00188 -0.00129
Cl31 0.00095 0.00032 0.00056
Cl32 -0.00206 0.00469 0.01816
Cl33 0.00082 0.00074 0.00127
Zn1 -0.00187 -0.00120 0.00072
Zn2 0.02619 0.04012 0.04563
Zn3 -0.00849 0.00715 0.00438
Dy1 0.00018 0.00123 -0.00312
Dy2 -0.00101 -0.00087 -0.00559
Dy3 -0.00292 0.00084 -0.00201
Bi1 0.00195 -0.00386 -0.00059
Bi2 0.00030 0.00027 0.00253
Bi3 -0.00132 0.00169 -0.00076
Bi4 0.00054 -0.00351 -0.00015
Bi5 -0.00144 0.00329 -0.00396
Bi6 -0.00022 -0.00387 -0.00053

Cl20 moved by -0.00146 -0.00360 -0.01449
Cl1 0.00029 -0.00156 -0.00036
Cl2 0.00096 -0.00047 -0.00063
Cl3 -0.00045 -0.00026 -0.00125
Cl4 -0.00022 -0.00136 -0.00032
Cl5 -0.00181 -0.00130 0.00023
Cl6 0.00063 -0.00119 -0.00308
Cl7 -0.00027 0.00142 -0.00081
Cl8 0.00002 -0.00089 0.00153
Cl9 0.00020 0.00007 0.00094
Cl10 -0.00114 -0.00140 -0.00066
Cl11 0.00143 -0.00037 -0.00247
Cl12 -0.00590 -0.00030 -0.00081
Cl13 -0.00205 0.00146 -0.00467
Cl14 0.00101 -0.00163 -0.00181
Cl15 -0.00006 0.00009 -0.00010
Cl16 -0.00048 -0.00072 -0.00145
Cl17 -0.00061 0.00100 -0.00239
Cl18 0.00130 -0.00096 -0.00263
Cl19 -0.00470 0.00090 -0.00551
Cl20 0.03416 0.04938 0.08136
Cl21 -0.00066 0.00122 -0.00174
Cl22 0.00074 -0.00001 -0.00108
Cl23 0.00022 0.00003 -0.00257
Cl24 0.00005 0.00050 0.00037
Cl25 -0.00120 -0.00070 0.00150
Cl26 -0.00112 0.00101 -0.00079
Cl27 -0.00132 0.00102 -0.00098
Cl28 -0.00104 0.00015 -0.00210
Cl29 0.00068 0.00093 -0.00192
Cl30 -0.00021 0.00171 0.00052
Cl31 0.00133 -0.00009 0.00445
Cl32 -0.00153 -0.00287 -0.01701
Cl33 0.00076 0.00119 -0.00081
Zn1 0.00025 0.00107 -0.00497
Zn2 -0.02975 -0.04286 -0.04921
Zn3 0.00622 -0.00470 -0.00685
Dy1 0.00055 0.00145 0.00211
Dy2 0.00024 0.00359 0.00359
Dy3 0.00065 -0.00448 0.00416
Bi1 0.00079 -0.00024 -0.00011
Bi2 0.00094 0.00014 0.00171
Bi3 -0.00135 0.00253 0.00537
Bi4 0.00103 -0.00417 0.00533
Bi5 0.00152 -0.00258 -0.00009
Bi6 -0.00015 0.00421 0.00599

Cl21 moved by 0.01500 -0.00002 -0.00001
Cl1 0.00873 -0.00751 0.00167
Cl2 0.00090 0.00087 0.00040
Cl3 0.00764 -0.00132 -0.00556
Cl4 -0.00020 -0.00150 0.00026
Cl5 -0.00180 -0.00096 0.00131
Cl6 0.00070 -0.00120 -0.00080
Cl7 -0.00008 0.00133 0.00006
Cl8 0.00014 0.00064 0.00233
Cl9 0.00038 0.00054 0.00014
Cl10 -0.00243 -0.00398 -0.00218
Cl11 0.00132 -0.00040 -0.00078
Cl12 0.00290 0.00041 0.00084
Cl13 -0.00013 -0.00121 0.00081
Cl14 0.01342 0.00032 0.00314
Cl15 -0.00031 0.00044 0.00022
Cl16 -0.00039 -0.00088 -0.00013
Cl17 -0.00189 0.00064 -0.00333
Cl18 0.00131 -0.00088 -0.00097
Cl19 -0.00139 -0.00005 0.00014
Cl20 0.00189 -0.00249 -0.00087
Cl21 -0.06450 0.01481 -0.03159
Cl22 0.00030 0.00013 0.00016
Cl23 0.00020 -0.00088 -0.00198
Cl24 -0.00018 0.00056 0.00035
Cl25 0.00097 0.00150 0.00208
Cl26 -0.00109 0.00082 -0.00041
Cl27 -0.00086 0.00059 0.00001
Cl28 -0.00117 0.00008 0.00017
Cl29 0.00069 0.00098 -0.00020
Cl30 -0.00028 0.00184 -0.00032
Cl31 0.00129 -0.00009 0.00242
Cl32 -0.00130 -0.00663 -0.00027
Cl33 0.00078 0.00078 -0.00025
Zn1 -0.00091 -0.00017 -0.00197
Zn2 0.00059 0.00181 -0.00109
Zn3 -0.00158 0.00160 -0.00136
Dy1 0.00017 0.00177 -0.00094
Dy2 -0.00039 0.00132 -0.00141
Dy3 0.00824 0.01019 0.01610
Bi1 0.00125 -0.00203 -0.00070
Bi2 0.02595 -0.01617 0.01906
Bi3 -0.00128 0.00195 0.00095
Bi4 0.00151 -0.00392 0.00347
Bi5 0.00007 0.00035 -0.00236
Bi6 0.00078 0.00600 0.00337

Cl21 moved by -0.01500 0.00002 0.00001
Cl1 -0.00776 0.00583 -0.00247
Cl2 0.00083 0.00089 0.00030
Cl3 -0.00812 0.00100 0.00178
Cl4 -0.00027 -0.00109 -0.00005
Cl5 -0.00187 -0.00085 0.00100
Cl6 -0.00018 0.00009 -0.00241
Cl7 -0.00023 0.00183 0.00010
Cl8 0.00010 0.00056 0.00224
Cl9 -0.00002 0.00055 0.00005
Cl10 0.00016 0.00203 0.00113
Cl11 0.00153 -0.00006 -0.00122
Cl12 0.00064 -0.00222 0.00338
Cl13 -0.00024 -0.00115 0.00058
Cl14 -0.01152 -0.00443 -0.00690
Cl15 -0.00010 -0.00018 0.00022
Cl16 -0.00040 -0.00090 -0.00055
Cl17 0.00085 0.00038 0.00104
Cl18 0.00123 -0.00072 -0.00150
Cl19 -0.00146 0.00000 -0.00023
Cl20 0.00112 -0.00154 -0.00156
Cl21 0.06517 -0.01532 0.02940
Cl22 0.00092 -0.00027 -0.00100
Cl23 0.00037 0.00166 -0.00207
Cl24 -0.00014 0.00043 0.00026
Cl25 0.00139 0.00263 0.00212
Cl26 -0.00110 0.00096 -0.00040
Cl27 -0.00093 0.00052 -0.00001
Cl28 -0.00048 0.00061 -0.00011
Cl29 0.00098 0.00054 -0.00062
Cl30 -0.00029 0.00175 -0.00042
Cl31 0.00105 0.00024 0.00259
Cl32 -0.00240 0.00854 0.00186
Cl33 0.00081 0.00115 0.00073
Zn1 -0.00073 0.00007 -0.00231
Zn2 -0.00157 -0.00162 0.00052
Zn3 -0.00019 0.00062 -0.00120
Dy1 0.00057 0.00090 -0.00005
Dy2 -0.00034 0.00142 -0.00051
Dy3 -0.01034 -0.01384 -0.01399
Bi1 0.00149 -0.00203 -0.00002
Bi2 -0.02606 0.01793 -0.01552
Bi3 -0.00139 0.00227 0.00371
Bi4 0.00006 -0.00376 0.00171
Bi5 0.00003 0.00033 -0.00171
Bi6 -0.00115 -0.00574 0.00214

Cl21 moved by 0.00335 0.01462 -0.00001
Cl1 -0.00541 0.01176 -0.00398
Cl2 0.00086 0.00077 0.00044
Cl3 -0.00136 -0.00041 0.00180
Cl4 -0.00030 -0.00077 0.00010
Cl5 -0.00181 -0.00099 0.00146
Cl6 -0.00023 0.00029 -0.00248
Cl7 -0.00023 0.00142 0.00074
Cl8 0.00001 0.00045 0.00258
Cl9 0.00041 0.00080 0.00079
Cl10 -0.00120 0.00093 -0.00094
Cl11 0.00147 0.00054 -0.00155
Cl12 0.00425 0.00154 -0.00102
Cl13 -0.00021 -0.00115 0.00062
Cl14 0.00813 -0.00846 0.00036
Cl15 -0.00021 -0.00039 0.00025
Cl16 -0.00036 -0.00084 -0.00042
Cl17 -0.00126 -0.00278 -0.00199
Cl18 0.00125 -0.00061 -0.00126
Cl19 -0.00142 -0.00010 -0.00060
Cl20 0.00146 -0.00196 -0.00195
Cl21 0.00002 -0.04896 -0.01920
Cl22 0.00091 -0.00044 -0.00102
Cl23 0.00059 0.00488 -0.00252
Cl24 -0.00020 0.00068 0.00042
Cl25 0.00150 0.00321 0.00188
Cl26 -0.00097 0.00066 -0.00040
Cl27 -0.00092 0.00061 0.00021
Cl28 -0.00295 0.00412 0.00067
Cl29 0.00091 0.00064 -0.00048
Cl30 -0.00026 0.00198 -0.00023
Cl31 0.00112 0.00086 0.00232
Cl32 -0.00587 0.01423 0.00121
Cl33 0.00197 0.00064 0.00487
Zn1 -0.00078 -0.00105 -0.00240
Zn2 -0.00081 -0.00199 0.00201
Zn3 -0.00135 0.00052 0.00047
Dy1 0.00088 0.00019 -0.00178
Dy2 -0.00044 0.00182 -0.00095
Dy3 0.00373 0.02007 0.01762
Bi1 0.00126 -0.00212 -0.00175
Bi2 -0.00043 0.01229 -0.00115
Bi3 -0.00137 0.00199 0.00375
Bi4 0.00083 -0.00171 0.00179
Bi5 0.00004 -0.00001 -0.00201
Bi6 -0.00125 -0.01312 0.00369

Cl21 moved by -0.00335 -0.01462 0.00001
Cl1 0.00650 -0.01346 0.00318
Cl2 0.00088 0.00100 0.00026
Cl3 0.00095 -0.00009 -0.00563
Cl4 -0.00017 -0.00183 0.00011
Cl5 -0.00186 -0.00082 0.00084
Cl6 0.00075 -0.00142 -0.00072
Cl7 -0.00008 0.00175 -0.00059
Cl8 0.00023 0.00075 0.00198
Cl9 -0.00005 0.00029 -0.00061
Cl10 -0.00112 -0.00298 -0.00017
Cl11 0.00139 -0.00101 -0.00045
Cl12 -0.00077 -0.00337 0.00530
Cl13 -0.00016 -0.00120 0.00077
Cl14 -0.00615 0.00447 -0.00388
Cl15 -0.00019 0.00065 0.00019
Cl16 -0.00044 -0.00094 -0.00026
Cl17 0.00024 0.00383 -0.00030
Cl18 0.00130 -0.00100 -0.00121
Cl19 -0.00144 0.00004 0.00052
Cl20 0.00154 -0.00206 -0.00048
Cl21 -0.00025 0.05123 0.01780
Cl22 0.00030 0.00030 0.00018
Cl23 -0.00002 -0.00416 -0.00152
Cl24 -0.00011 0.00030 0.00020
Cl25 0.00086 0.00090 0.00232
Cl26 -0.00123 0.00113 -0.00041
Cl27 -0.00087 0.00050 -0.00021
Cl28 0.00134 -0.00345 -0.00061
Cl29 0.00076 0.00088 -0.00033
Cl30 -0.00030 0.00160 -0.00051
Cl31 0.00122 -0.00072 0.00269
Cl32 0.00237 -0.01265 0.00035
Cl33 -0.00042 0.00130 -0.00450
Zn1 -0.00086 0.00096 -0.00188
Zn2 -0.00018 0.00219 -0.00260
Zn3 -0.00040 0.00170 -0.00306
Dy1 -0.00015 0.00249 0.00080
Dy2 -0.00028 0.00092 -0.00097
Dy3 -0.00632 -0.02492 -0.01694
Bi1 0.00148 -0.00194 0.00105
Bi2 0.00134 -0.01159 0.00527
Bi3 -0.00130 0.00224 0.00089
Bi4 0.00073 -0.00601 0.00339
Bi5 0.00007 0.00070 -0.00206
Bi6 0.00087 0.01349 0.00181

Cl21 moved by 0.00146 0.00360 0.01449
Cl1 0.00101 0.00098 -0.00071
Cl2 0.00090 0.00077 0.00065
Cl3 -0.00352 0.00353 -0.00352
Cl4 -0.00029 -0.00105 0.00025
Cl5 -0.00171 -0.00097 0.00212
Cl6 0.00025 -0.00036 -0.00218
Cl7 -0.00022 0.00231 0.00137
Cl8 -0.00012 0.00062 0.00291
Cl9 0.00065 0.00065 0.00146
Cl10 -0.00255 -0.00065 -0.00241
Cl11 0.00131 0.00016 -0.00165
Cl12 0.00106 -0.00185 0.00277
Cl13 -0.00004 -0.00138 0.00103
Cl14 0.00716 -0.00454 -0.00040
Cl15 -0.00004 -0.00067 0.00051
Cl16 -0.00029 -0.00090 0.00026
Cl17 0.00134 -0.00153 0.01445
Cl18 0.00125 -0.00066 -0.00067
Cl19 -0.00141 -0.00005 0.00072
Cl20 0.00182 -0.00260 -0.00101
Cl21 -0.03220 -0.02185 -0.07064
Cl22 0.00087 -0.00061 -0.00030
Cl23 0.00099 0.00428 -0.00349
Cl24 -0.00027 0.00089 0.00067
Cl25 0.00137 0.00225 0.00185
Cl26 -0.00119 0.00134 0.00008
Cl27 -0.00084 0.00054 0.00129
Cl28 -0.00270 0.00282 0.00048
Cl29 0.00104 0.00027 0.00082
Cl30 -0.00027 0.00201 0.00037
Cl31 0.00122 -0.00013 0.00271
Cl32 -0.00296 0.00302 -0.00205
Cl33 0.00146 0.00081 0.00350
Zn1 -0.00112 -0.00089 -0.00270
Zn2 -0.00122 0.00142 0.00091
Zn3 -0.00120 0.00147 -0.00226
Dy1 0.00083 -0.00008 -0.00205
Dy2 -0.00029 0.00157 -0.00256
Dy3 0.00911 0.02575 0.03779
Bi1 0.00117 -0.00232 -0.00362
Bi2 0.02128 -0.01002 0.02209
Bi3 -0.00156 0.00283 0.00221
Bi4 -0.00095 -0.00337 -0.00267
Bi5 0.00000 0.00046 -0.00412
Bi6 0.00088 -0.00427 0.00573

Cl21 moved by -0.00146 -0.00360 -0.01449
Cl1 0.00014 -0.00290 -0.00002
Cl2 0.00083 0.00099 0.00006
Cl3 0.00307 -0.00397 -0.00040
Cl4 -0.00018 -0.00155 -0.00004
Cl5 -0.00196 -0.00084 0.00018
Cl6 0.00027 -0.00077 -0.00100
Cl7 -0.00008 0.00084 -0.00122
Cl8 0.00037 0.00058 0.00166
Cl9 -0.00029 0.00045 -0.00127
Cl10 0.00025 -0.00139 0.00132
Cl11 0.00154 -0.00063 -0.00033
Cl12 0.00251 0.00007 0.00143
Cl13 -0.00033 -0.00098 0.00036
Cl14 -0.00522 0.00058 -0.00311
Cl15 -0.00038 0.00095 -0.00007
Cl16 -0.00050 -0.00088 -0.00094
Cl17 -0.00240 0.00262 -0.01733
Cl18 0.00130 -0.00095 -0.00179
Cl19 -0.00144 0.00000 -0.00080
Cl20 0.00120 -0.00143 -0.00141
Cl21 0.03225 0.02482 0.06988
Cl22 0.00033 0.00048 -0.00053
Cl23 -0.00044 -0.00362 -0.00052
Cl24 -0.00005 0.00010 -0.00005
Cl25 0.00099 0.00186 0.00234
Cl26 -0.00101 0.00043 -0.00090
Cl27 -0.00094 0.00057 -0.00130
Cl28 0.00111 -0.00218 -0.00042
Cl29 0.00063 0.00126 -0.00164
Cl30 -0.00029 0.00158 -0.00112
Cl31 0.00112 0.00027 0.00230
Cl32 -0.00069 -0.00109 0.00365
Cl33 0.00012 0.00114 -0.00309
Zn1 -0.00053 0.00079 -0.00157
Zn2 0.00023 -0.00119 -0.00148
Zn3 -0.00057 0.00076 -0.00031
Dy1 -0.00011 0.00278 0.00105
Dy2 -0.00043 0.00117 0.00063
Dy3 -0.01206 -0.03165 -0.03764
Bi1 0.00156 -0.00175 0.00290
Bi2 -0.02023 0.01064 -0.01754
Bi3 -0.00110 0.00139 0.00239
Bi4 0.00255 -0.00433 0.00789
Bi5 0.00010 0.00022 0.00006
Bi6 -0.00124 0.00474 -0.00027

Cl22 moved by 0.01500 -0.00002 -0.00001
Cl1 0.00063 -0.00288 -0.00255
Cl2 0.00092 0.00079 0.00017
Cl3 -0.00009 -0.00017 -0.00236
Cl4 0.00022 -0.00203 0.00027
Cl5 -0.00186 -0.00109 0.00084
Cl6 0.00150 0.00489 0.00075
Cl7 -0.00024 -0.00154 -0.00136
Cl8 0.00024 0.00050 0.00208
Cl9 0.00007 0.00064 -0.00036
Cl10 -0.00117 -0.00132 -0.00057
Cl11 0.00093 -0.00173 0.00006
Cl12 0.00183 -0.00084 0.00194
Cl13 -0.00029 -0.00115 0.00065
Cl14 0.00049 -0.00131 -0.00239
Cl15 0.00683 0.00288 -0.00181
Cl16 -0.00035 -0.00103 -0.00007
Cl17 0.01241 -0.00295 0.00208
Cl18 0.00111 -0.00054 -0.00154
Cl19 -0.00137 -0.00024 -0.00016
Cl20 0.00145 -0.00205 -0.00135
Cl21 -0.00071 0.00083 -0.00126
Cl22 -0.05692 -0.00996 0.02340
Cl23 0.00027 0.00016 -0.00192
Cl24 -0.00018 0.00074 0.00030
Cl25 0.00125 0.00208 0.00185
Cl26 0.00759 -0.00190 0.00074
Cl27 -0.00094 0.00114 -0.00255
Cl28 -0.00095 -0.00027 0.00063
Cl29 -0.00075 0.00077 0.00137
Cl30 -0.00056 0.00210 -0.00066
Cl31 0.00115 0.00012 0.00240
Cl32 -0.00177 0.00087 0.00072
Cl33 0.00041 0.00084 0.00123
Zn1 -0.00081 -0.00020 -0.00169
Zn2 -0.00045 0.00015 -0.00006
Zn3 -0.00091 0.00107 -0.00098
Dy1 0.00066 0.00408 -0.00232
Dy2 -0.00065 0.00194 -0.00049
Dy3 0.00007 -0.00157 -0.00014
Bi1 0.00140 -0.00201 0.00117
Bi2 0.00231 0.00007 0.00469
Bi3 0.01000 0.01892 -0.01044
Bi4 0.01461 -0.01074 -0.01036
Bi5 0.00162 -0.00043 -0.00252
Bi6 0.00102 0.00240 0.00256

Cl22 moved by -0.01500 0.00002 0.00001
Cl1 0.00042 0.00114 0.00180
Cl2 0.00082 0.00097 0.00054
Cl3 -0.00034 -0.00029 -0.00152
Cl4 -0.00070 -0.00070 -0.00006
Cl5 -0.00181 -0.00073 0.00146
Cl6 -0.00099 -0.00596 -0.00393
Cl7 -0.00008 0.00464 0.00149
Cl8 0.00000 0.00071 0.00249
Cl9 0.00029 0.00045 0.00054
Cl10 -0.00111 -0.00069 -0.00051
Cl11 0.00192 0.00131 -0.00204
Cl12 0.00173 -0.00093 0.00226
Cl13 -0.00009 -0.00120 0.00075
Cl14 0.00155 -0.00266 -0.00114
Cl15 -0.00725 -0.00249 0.00210
Cl16 -0.00045 -0.00075 -0.00059
Cl17 -0.01332 0.00375 -0.00425
Cl18 0.00146 -0.00108 -0.00092
Cl19 -0.00148 0.00018 0.00008
Cl20 0.00156 -0.00197 -0.00108
Cl21 -0.00009 0.00006 -0.00170
Cl22 0.05739 0.01047 -0.02362
Cl23 0.00030 0.00057 -0.00211
Cl24 -0.00014 0.00026 0.00032
Cl25 0.00110 0.00204 0.00235
Cl26 -0.00974 0.00357 -0.00156
Cl27 -0.00084 -0.00003 0.00251
Cl28 -0.00067 0.00095 -0.00056
Cl29 0.00240 0.00075 -0.00206
Cl30 0.00000 0.00149 -0.00008
Cl31 0.00119 0.00003 0.00261
Cl32 -0.00188 0.00106 0.00087
Cl33 0.00117 0.00108 -0.00078
Zn1 -0.00083 0.00012 -0.00259
Zn2 -0.00054 0.00007 -0.00052
Zn3 -0.00085 0.00115 -0.00160
Dy1 0.00005 -0.00134 0.00132
Dy2 -0.00008 0.00080 -0.00145
Dy3 -0.00235 -0.00203 0.00230
Bi1 0.00133 -0.00205 -0.00187
Bi2 -0.00106 0.00032 -0.00040
Bi3 -0.01279 -0.01447 0.01492
Bi4 -0.01229 0.00243 0.01485
Bi5 -0.00149 0.00109 -0.00155
Bi6 -0.00142 -0.00206 0.00293

Cl22 moved by 0.00335 0.01462 -0.00001
Cl1 0.00008 -0.00120 0.00122
Cl2 0.00075 0.00170 0.00012
Cl3 -0.00010 -0.00037 -0.00220
Cl4 0.00224 0.01602 -0.00006
Cl5 -0.00204 0.00018 0.00110
Cl6 0.00542 0.01063 0.00494
Cl7 0.00038 0.00526 0.00122
Cl8 0.00006 0.00102 0.00212
Cl9 0.00020 0.00063 0.00006
Cl10 -0.00107 -0.00212 -0.00002
Cl11 0.00109 0.00136 -0.00038
Cl12 0.00182 -0.00078 0.00187
Cl13 0.00013 -0.00205 0.00062
Cl14 0.00007 -0.00015 -0.00547
Cl15 0.00413 -0.00633 -0.00149
Cl16 -0.00007 -0.00142 -0.00437
Cl17 -0.00093 0.00199 -0.00389
Cl18 -0.00080 0.00237 -0.00351
Cl19 -0.00156 -0.00046 -0.00067
Cl20 0.00145 -0.00203 -0.00130
Cl21 -0.00028 0.00012 -0.00190
Cl22 -0.02269 -0.06104 0.02075
Cl23 -0.00002 0.00202 -0.00197
Cl24 -0.00037 0.00007 0.00028
Cl25 0.00116 0.00210 0.00219
Cl26 -0.00480 0.01276 0.00131
Cl27 -0.00079 -0.00029 0.00347
Cl28 -0.00148 0.00181 0.00028
Cl29 0.00031 -0.00152 0.00051
Cl30 -0.00022 0.00203 0.00007
Cl31 0.00119 0.00002 0.00250
Cl32 -0.00189 0.00162 0.00078
Cl33 -0.00074 0.00311 0.00120
Zn1 -0.00096 -0.00005 -0.00231
Zn2 -0.00045 0.00001 -0.00021
Zn3 -0.00079 0.00118 -0.00089
Dy1 0.00353 -0.00981 -0.00099
Dy2 0.00007 0.00017 0.00186
Dy3 -0.00025 -0.00564 0.00315
Bi1 0.00151 -0.00360 -0.00095
Bi2 0.00074 0.00442 0.00417
Bi3 0.00365 0.02690 -0.01620
Bi4 0.01061 -0.00230 -0.00335
Bi5 -0.00040 0.00392 -0.00267
Bi6 0.00212 -0.00226 -0.00102

Cl22 moved by -0.00335 -0.01462 0.00001
Cl1 0.00096 -0.00060 -0.00198
Cl2 0.00098 0.00007 0.00058
Cl3 -0.00033 -0.00009 -0.00169
Cl4 -0.00266 -0.01839 0.00028
Cl5 -0.00164 -0.00198 0.00120
Cl6 -0.00466 -0.01140 -0.00793
Cl7 -0.00069 -0.00204 -0.00105
Cl8 0.00019 0.00019 0.00244
Cl9 0.00016 0.00046 0.00011
Cl10 -0.00121 0.00010 -0.00105
Cl11 0.00176 -0.00178 -0.00161
Cl12 0.00175 -0.00100 0.00234
Cl13 -0.00050 -0.00031 0.00077
Cl14 0.00197 -0.00388 0.00204
Cl15 -0.00446 0.00656 0.00192
Cl16 -0.00072 -0.00037 0.00362
Cl17 -0.00021 -0.00087 0.00149
Cl18 0.00332 -0.00394 0.00102
Cl19 -0.00129 0.00040 0.00058
Cl20 0.00156 -0.00200 -0.00113
Cl21 -0.00052 0.00078 -0.00106
Cl22 0.02293 0.05856 -0.02027
Cl23 0.00059 -0.00128 -0.00207
Cl24 0.00004 0.00091 0.00034
Cl25 0.00120 0.00201 0.00201
Cl26 0.00243 -0.01108 -0.00219
Cl27 -0.00099 0.00139 -0.00347
Cl28 -0.00015 -0.00112 -0.00020
Cl29 0.00134 0.00302 -0.00121
Cl30 -0.00035 0.00156 -0.00081
Cl31 0.00115 0.00012 0.00251
Cl32 -0.00177 0.00031 0.00080
Cl33 0.00238 -0.00124 -0.00076
Zn1 -0.00068 -0.00003 -0.00197
Zn2 -0.00055 0.00022 -0.00037
Zn3 -0.00097 0.00104 -0.00168
Dy1 -0.00276 0.01243 0.00001
Dy2 -0.00079 0.00255 -0.00374
Dy3 -0.00205 0.00196 -0.00097
Bi1 0.00124 -0.00048 0.00024
Bi2 0.00053 -0.00402 0.00016
Bi3 -0.00565 -0.02059 0.01929
Bi4 -0.00893 -0.00560 0.00842
Bi5 0.00053 -0.00320 -0.00141
Bi6 -0.00247 0.00260 0.00646

Cl22 moved by 0.00146 0.00360 0.01449
Cl1 -0.00045 0.00196 0.00285
Cl2 0.00088 0.00098 0.00046
Cl3 -0.00097 -0.00047 -0.00018
Cl4 -0.00116 -0.00381 -0.00032
Cl5 -0.00170 -0.00077 0.00131
Cl6 0.00445 0.00874 -0.00041
Cl7 0.00000 0.00311 0.00035
Cl8 -0.00009 0.00075 0.00272
Cl9 0.00039 0.00054 0.00113
Cl10 -0.00116 -0.00008 -0.00021
Cl11 0.00204 0.00087 -0.00321
Cl12 0.00155 -0.00105 0.00283
Cl13 0.00006 -0.00201 0.00114
Cl14 0.00174 -0.00460 0.00079
Cl15 0.00005 -0.00215 0.00013
Cl16 -0.00042 -0.00128 -0.00052
Cl17 0.00292 -0.00350 -0.00166
Cl18 0.00137 -0.00059 -0.00178
Cl19 -0.00133 -0.00051 0.00108
Cl20 0.00177 -0.00189 -0.00064
Cl21 0.00019 -0.00036 -0.00134
Cl22 0.01490 -0.00013 -0.05865
Cl23 0.00015 0.00075 -0.00216
Cl24 -0.00047 0.00117 0.00079
Cl25 0.00090 0.00185 0.00293
Cl26 -0.00546 0.00811 0.00005
Cl27 -0.00116 0.00046 0.00157
Cl28 -0.00074 0.00075 -0.00127
Cl29 -0.00341 -0.00098 0.01823
Cl30 -0.00070 0.00247 0.00117
Cl31 0.00122 -0.00001 0.00303
Cl32 -0.00185 0.00098 0.00144
Cl33 0.00111 0.00092 -0.00174
Zn1 -0.00091 0.00008 -0.00389
Zn2 -0.00049 0.00008 -0.00145
Zn3 -0.00100 0.00130 -0.00280
Dy1 -0.00105 -0.00146 0.00248
Dy2 -0.00036 0.00176 -0.00128
Dy3 -0.00151 0.00046 0.00191
Bi1 0.00156 -0.00311 -0.00219
Bi2 -0.00018 0.00046 -0.00301
Bi3 -0.00724 -0.01057 0.02232
Bi4 -0.00663 0.00274 0.02107
Bi5 0.00224 0.00153 -0.00578
Bi6 0.00097 -0.00347 0.00271

Cl22 moved by -0.00146 -0.00360 -0.01449
Cl1 0.00143 -0.00362 -0.00351
Cl2 0.00086 0.00077 0.00026
Cl3 0.00051 0.00000 -0.00365
Cl4 0.00068 0.00110 0.00052
Cl5 -0.00197 -0.00104 0.00101
Cl6 -0.00383 -0.00972 -0.00282
Cl7 -0.00031 0.00006 -0.00018
Cl8 0.00033 0.00045 0.00186
Cl9 -0.00003 0.00055 -0.00094
Cl10 -0.00113 -0.00188 -0.00087
Cl11 0.00082 -0.00132 0.00119
Cl12 0.00202 -0.00072 0.00138
Cl13 -0.00043 -0.00033 0.00025
Cl14 0.00031 0.00053 -0.00425
Cl15 -0.00047 0.00245 0.00032
Cl16 -0.00037 -0.00049 -0.00013
Cl17 -0.00396 0.00452 -0.00081
Cl18 0.00119 -0.00103 -0.00066
Cl19 -0.00152 0.00047 -0.00116
Cl20 0.00124 -0.00213 -0.00179
Cl21 -0.00097 0.00122 -0.00163
Cl22 -0.01441 0.00004 0.05847
Cl23 0.00042 -0.00002 -0.00189
Cl24 0.00015 -0.00019 -0.00017
Cl25 0.00145 0.00227 0.00127
Cl26 0.00328 -0.00643 -0.00088
Cl27 -0.00062 0.00064 -0.00157
Cl28 -0.00089 -0.00006 0.00131
Cl29 0.00517 0.00255 -0.01981
Cl30 0.00015 0.00110 -0.00192
Cl31 0.00112 0.00015 0.00198
Cl32 -0.00180 0.00094 0.00014
Cl33 0.00046 0.00101 0.00216
Zn1 -0.00073 -0.00016 -0.00040
Zn2 -0.00051 0.00014 0.00087
Zn3 -0.00076 0.00093 0.00022
Dy1 0.00176 0.00416 -0.00346
Dy2 -0.00036 0.00097 -0.00069
Dy3 -0.00079 -0.00407 0.00031
Bi1 0.00117 -0.00094 0.00144
Bi2 0.00143 -0.00005 0.00721
Bi3 0.00467 0.01513 -0.01749
Bi4 0.00877 -0.01083 -0.01605
Bi5 -0.00220 -0.00087 0.00171
Bi6 -0.00135 0.00375 0.00284

Cl23 moved by 0.01500 -0.00002 -0.00001
Cl1 -0.00149 -0.00115 0.00010
Cl2 0.00086 0.00093 0.00032
Cl3 -0.00035 -0.00029 -0.00184
Cl4 -0.00034 -0.00104 -0.00025
Cl5 -0.00186 -0.00087 0.00105
Cl6 0.00708 -0.00574 -0.00879
Cl7 -0.00018 0.00147 0.00023
Cl8 0.00016 0.00058 0.00221
Cl9 0.00019 0.00061 0.00003
Cl10 0.00447 -0.00312 0.00383
Cl11 0.00145 -0.00064 -0.00259
Cl12 0.00239 -0.00128 0.00023
Cl13 -0.00019 -0.00116 0.00062
Cl14 0.00077 -0.00714 -0.00219
Cl15 -0.00031 -0.00085 -0.00053
Cl16 -0.00042 -0.00088 -0.00063
Cl17 -0.00040 0.00189 -0.00324
Cl18 0.00124 -0.00057 -0.00151
Cl19 -0.00142 -0.00004 -0.00057
Cl20 0.00149 -0.00200 -0.00115
Cl21 -0.00047 0.00075 -0.00083
Cl22 0.00059 -0.00038 -0.00048
Cl23 -0.08440 -0.01518 0.00435
Cl24 -0.00015 0.00043 0.00026
Cl25 0.00118 0.00201 0.00253
Cl26 -0.00119 0.00081 -0.00048
Cl27 -0.00094 0.00048 -0.00007
Cl28 0.00542 0.00165 -0.00130
Cl29 0.00092 0.00056 -0.00073
Cl30 -0.00025 0.00182 -0.00055
Cl31 0.00120 0.00030 0.00242
Cl32 0.01053 0.00510 0.00760
Cl33 -0.00037 -0.00049 0.00135
Zn1 -0.00101 -0.00038 -0.00193
Zn2 0.00175 0.00036 -0.00007
Zn3 -0.00151 0.00071 -0.00047
Dy1 0.00105 0.00059 -0.00068
Dy2 -0.00045 0.00138 -0.00049
Dy3 0.02151 0.02719 -0.00265
Bi1 0.00135 -0.00205 -0.00017
Bi2 0.00236 0.00331 0.00244
Bi3 0.00034 0.00233 0.00517
Bi4 0.00150 -0.00142 0.00283
Bi5 -0.00002 0.00033 -0.00148
Bi6 0.02793 -0.00891 -0.00191

Cl23 moved by -0.01500 0.00002 0.00001
Cl1 0.00249 -0.00061 -0.00086
Cl2 0.00088 0.00084 0.00039
Cl3 -0.00009 -0.00018 -0.00203
Cl4 -0.00013 -0.00155 0.00045
Cl5 -0.00181 -0.00093 0.00125
Cl6 -0.00650 0.00450 0.00541
Cl7 -0.00013 0.00169 -0.00007
Cl8 0.00008 0.00062 0.00236
Cl9 0.00017 0.00048 0.00015
Cl10 -0.00676 0.00099 -0.00480
Cl11 0.00137 0.00019 0.00060
Cl12 0.00119 -0.00050 0.00394
Cl13 -0.00018 -0.00119 0.00078
Cl14 0.00128 0.00314 -0.00133
Cl15 -0.00011 0.00110 0.00095
Cl16 -0.00038 -0.00091 -0.00006
Cl17 -0.00064 -0.00090 0.00087
Cl18 0.00130 -0.00103 -0.00096
Cl19 -0.00143 -0.00001 0.00048
Cl20 0.00151 -0.00202 -0.00128
Cl21 -0.00031 0.00010 -0.00216
Cl22 0.00062 0.00023 -0.00036
Cl23 0.08244 0.01612 -0.00816
Cl24 -0.00017 0.00055 0.00035
Cl25 0.00118 0.00212 0.00166
Cl26 -0.00101 0.00097 -0.00033
Cl27 -0.00084 0.00062 0.00007
Cl28 -0.00706 -0.00087 0.00123
Cl29 0.00076 0.00095 -0.00009
Cl30 -0.00031 0.00177 -0.00019
Cl31 0.00114 -0.00015 0.00259
Cl32 -0.01395 -0.00298 -0.00575
Cl33 0.00192 0.00236 -0.00082
Zn1 -0.00064 0.00028 -0.00235
Zn2 -0.00271 -0.00012 -0.00047
Zn3 -0.00025 0.00151 -0.00210
Dy1 -0.00029 0.00208 -0.00031
Dy2 -0.00028 0.00135 -0.00142
Dy3 -0.02366 -0.02982 0.00467
Bi1 0.00139 -0.00201 -0.00054
Bi2 -0.00110 -0.00283 0.00181
Bi3 -0.00297 0.00190 -0.00047
Bi4 0.00009 -0.00623 0.00235
Bi5 0.00012 0.00035 -0.00257
Bi6 -0.02624 0.00804 0.00711

Cl23 moved by 0.00335 0.01462 -0.00001
Cl1 -0.00268 0.00266 -0.00097
Cl2 0.00092 0.00083 0.00036
Cl3 -0.00012 0.00065 -0.00207
Cl4 0.00000 -0.00203 0.00031
Cl5 -0.00181 -0.00106 0.00112
Cl6 -0.00203 0.00561 0.00653
Cl7 0.00002 0.00113 -0.00079
Cl8 0.00010 0.00061 0.00232
Cl9 0.00018 0.00067 -0.00015
Cl10 -0.00081 0.00732 -0.00472
Cl11 -0.00125 0.00071 0.00337
Cl12 0.00119 -0.00109 0.00510
Cl13 -0.00022 -0.00114 0.00078
Cl14 -0.00205 0.00718 -0.00053
Cl15 -0.00095 0.00260 0.00045
Cl16 -0.00045 -0.00088 0.00010
Cl17 -0.00080 0.00713 -0.00876
Cl18 0.00128 -0.00131 -0.00036
Cl19 -0.00143 -0.00003 0.00051
Cl20 0.00153 -0.00216 -0.00083
Cl21 -0.00165 0.00535 0.00162
Cl22 0.00040 0.00157 -0.00045
Cl23 -0.03471 -0.07138 0.00408
Cl24 -0.00018 0.00058 0.00029
Cl25 0.00097 0.00183 -0.00027
Cl26 -0.00109 0.00057 -0.00060
Cl27 -0.00084 0.00073 -0.00049
Cl28 0.00373 -0.00434 -0.00162
Cl29 0.00058 0.00161 -0.00030
Cl30 -0.00028 0.00186 -0.00085
Cl31 0.00128 -0.00049 0.00242
Cl32 0.00686 -0.00031 0.00600
Cl33 0.00179 0.00437 -0.00761
Zn1 -0.00132 -0.00039 -0.00108
Zn2 0.00012 0.00270 -0.00163
Zn3 -0.00055 0.00216 -0.00237
Dy1 -0.00040 0.00486 -0.00002
Dy2 -0.00021 0.00148 -0.00165
Dy3 0.02402 0.03831 -0.00156
Bi1 0.00136 -0.00217 0.00014
Bi2 0.00274 -0.01202 0.00129
Bi3 -0.00113 -0.00073 -0.00307
Bi4 0.00142 -0.00697 0.00673
Bi5 0.00013 0.00019 -0.00206
Bi6 0.00634 0.00324 0.00130

Cl23 moved by -0.00335 -0.01462 0.00001
Cl1 0.00382 -0.00451 0.00019
Cl2 0.00082 0.00093 0.00034
Cl3 -0.00033 -0.00111 -0.00180
Cl4 -0.00046 -0.00057 -0.00010
Cl5 -0.00186 -0.00074 0.00118
Cl6 0.00243 -0.00671 -0.00968
Cl7 -0.00032 0.00202 0.00094
Cl8 0.00014 0.00059 0.00225
Cl9 0.00018 0.00042 0.00032
Cl10 -0.00160 -0.00932 0.00365
Cl11 0.00411 -0.00115 -0.00538
Cl12 0.00237 -0.00070 -0.00087
Cl13 -0.00016 -0.00121 0.00062
Cl14 0.00400 -0.01099 -0.00297
Cl15 0.00053 -0.00231 -0.00002
Cl16 -0.00034 -0.00091 -0.00079
Cl17 -0.00026 -0.00596 0.00620
Cl18 0.00126 -0.00029 -0.00210
Cl19 -0.00142 -0.00002 -0.00060
Cl20 0.00148 -0.00186 -0.00160
Cl21 0.00084 -0.00441 -0.00452
Cl22 0.00080 -0.00169 -0.00040
Cl23 0.03329 0.06891 -0.00750
Cl24 -0.00014 0.00041 0.00033
Cl25 0.00139 0.00229 0.00446
Cl26 -0.00110 0.00120 -0.00021
Cl27 -0.00095 0.00038 0.00048
Cl28 -0.00531 0.00496 0.00166
Cl29 0.00109 -0.00008 -0.00052
Cl30 -0.00029 0.00173 0.00010
Cl31 0.00106 0.00063 0.00259
Cl32 -0.01043 0.00218 -0.00435
Cl33 -0.00021 -0.00243 0.00795
Zn1 -0.00032 0.00029 -0.00318
Zn2 -0.00109 -0.00246 0.00109
Zn3 -0.00121 0.00006 -0.00020
Dy1 0.00113 -0.00216 -0.00099
Dy2 -0.00051 0.00125 -0.00027
Dy3 -0.02438 -0.03861 0.00321
Bi1 0.00137 -0.00189 -0.00084
Bi2 -0.00149 0.01230 0.00293
Bi3 -0.00155 0.00491 0.00766
Bi4 0.00018 -0.00071 -0.00146
Bi5 -0.00002 0.00049 -0.00200
Bi6 -0.00656 -0.00314 0.00418

Cl23 moved by 0.00146 0.00360 0.01449
Cl1 0.00003 -0.00011 -0.00066
Cl2 0.00089 0.00080 0.00053
Cl3 -0.00005 0.00000 -0.00233
Cl4 -0.00028 -0.00137 0.00015
Cl5 -0.00179 -0.00096 0.00169
Cl6 0.00096 0.00099 -0.00024
Cl7 -0.00010 0.00147 0.00069
Cl8 0.00001 0.00069 0.00259
Cl9 0.00024 0.00030 0.00059
Cl10 -0.00319 0.00075 -0.00268
Cl11 -0.00324 0.00323 0.00375
Cl12 0.00040 0.00062 0.00775
Cl13 -0.00010 -0.00123 0.00099
Cl14 0.00048 0.00023 -0.00204
Cl15 -0.00101 0.00032 0.00017
Cl16 -0.00038 -0.00086 0.00030
Cl17 -0.00054 0.00290 -0.00386
Cl18 0.00120 -0.00086 -0.00031
Cl19 -0.00142 0.00003 0.00117
Cl20 0.00165 -0.00188 -0.00061
Cl21 -0.00067 0.00114 -0.00207
Cl22 0.00065 0.00035 -0.00058
Cl23 -0.00556 -0.01320 -0.03088
Cl24 -0.00018 0.00061 0.00049
Cl25 0.00129 -0.00003 0.00530
Cl26 -0.00123 0.00075 -0.00034
Cl27 -0.00083 0.00050 0.00070
Cl28 -0.00207 -0.00122 0.00024
Cl29 0.00084 0.00086 0.00039
Cl30 -0.00035 0.00169 0.00042
Cl31 0.00120 -0.00034 0.00277
Cl32 0.00898 0.00385 0.00429
Cl33 -0.00055 -0.00527 0.00584
Zn1 -0.00029 0.00063 -0.00309
Zn2 -0.00131 0.00044 -0.00286
Zn3 -0.00043 0.00205 -0.00325
Dy1 0.00081 0.00195 -0.00185
Dy2 -0.00014 0.00115 -0.00241
Dy3 0.00258 0.00265 0.00825
Bi1 0.00140 -0.00190 -0.00167
Bi2 0.00083 -0.00277 0.00266
Bi3 0.00007 0.00053 0.00079
Bi4 0.00179 -0.00196 0.00270
Bi5 0.00008 0.00051 -0.00363
Bi6 -0.00066 0.00194 0.01013

Cl23 moved by -0.00146 -0.00360 -0.01449
Cl1 0.00103 -0.00166 -0.00012
Cl2 0.00085 0.00096 0.00018
Cl3 -0.00039 -0.00046 -0.00155
Cl4 -0.00018 -0.00122 0.00007
Cl5 -0.00188 -0.00085 0.00061
Cl6 -0.00051 -0.00210 -0.00292
Cl7 -0.00021 0.00168 -0.00053
Cl8 0.00024 0.00051 0.00198
Cl9 0.00012 0.00079 -0.00042
Cl10 0.00088 -0.00274 0.00158
Cl11 0.00624 -0.00383 -0.00594
Cl12 0.00311 -0.00231 -0.00336
Cl13 -0.00027 -0.00112 0.00041
Cl14 0.00156 -0.00424 -0.00149
Cl15 0.00062 -0.00005 0.00028
Cl16 -0.00041 -0.00093 -0.00098
Cl17 -0.00051 -0.00187 0.00149
Cl18 0.00135 -0.00074 -0.00216
Cl19 -0.00143 -0.00009 -0.00125
Cl20 0.00136 -0.00214 -0.00181
Cl21 -0.00013 -0.00027 -0.00091
Cl22 0.00056 -0.00048 -0.00026
Cl23 0.00615 0.01400 0.02685
Cl24 -0.00014 0.00038 0.00013
Cl25 0.00108 0.00409 -0.00101
Cl26 -0.00097 0.00103 -0.00047
Cl27 -0.00096 0.00061 -0.00070
Cl28 0.00043 0.00191 -0.00017
Cl29 0.00084 0.00066 -0.00120
Cl30 -0.00022 0.00190 -0.00116
Cl31 0.00114 0.00048 0.00224
Cl32 -0.01241 -0.00186 -0.00269
Cl33 0.00215 0.00735 -0.00551
Zn1 -0.00134 -0.00071 -0.00119
Zn2 0.00031 -0.00022 0.00229
Zn3 -0.00132 0.00019 0.00066
Dy1 -0.00007 0.00071 0.00083
Dy2 -0.00058 0.00158 0.00048
Dy3 -0.00501 -0.00647 -0.00611
Bi1 0.00134 -0.00216 0.00095
Bi2 0.00042 0.00317 0.00160
Bi3 -0.00279 0.00371 0.00381
Bi4 -0.00023 -0.00574 0.00248
Bi5 0.00002 0.00018 -0.00044
Bi6 0.00017 -0.00160 -0.00458

Cl24 moved by 0.01500 -0.00002 -0.00001
Cl1 0.00049 -0.00082 -0.00043
Cl2 -0.00065 0.00103 0.00063
Cl3 -0.00008 -0.00020 -0.00224
Cl4 -0.00036 -0.00172 0.00057
Cl5 0.00133 -0.00125 0.00339
Cl6 0.00021 -0.00063 -0.00180
Cl7 0.00010 0.00105 0.00155
Cl8 0.00773 -0.00792 -0.00193
Cl9 0.00052 -0.00009 -0.00264
Cl10 -0.00112 -0.00090 -0.00051
Cl11 0.00149 -0.00031 -0.00096
Cl12 0.00173 -0.00111 0.00206
Cl13 -0.00206 -0.00291 0.00024
Cl14 0.00102 -0.00201 -0.00181
Cl15 -0.00029 0.00002 0.00033
Cl16 -0.00011 0.00144 0.00134
Cl17 -0.00056 0.00054 -0.00142
Cl18 0.00121 -0.00070 -0.00090
Cl19 -0.00153 -0.00096 -0.00048
Cl20 0.00154 -0.00231 -0.00137
Cl21 -0.00042 0.00040 -0.00159
Cl22 0.00058 -0.00027 -0.00069
Cl23 0.00029 0.00034 -0.00203
Cl24 -0.07645 -0.01491 -0.00172
Cl25 0.00107 0.00198 0.00223
Cl26 -0.00114 0.00115 -0.00030
Cl27 0.00440 0.00237 0.00192
Cl28 -0.00083 0.00037 0.00002
Cl29 -0.00050 -0.00154 -0.00220
Cl30 0.00580 0.00369 -0.00112
Cl31 0.00100 -0.00098 0.00322
Cl32 -0.00181 0.00092 0.00074
Cl33 0.00081 0.00112 0.00022
Zn1 0.00014 -0.00106 -0.00272
Zn2 -0.00053 0.00045 -0.00012
Zn3 -0.00048 0.00271 -0.00073
Dy1 0.00077 0.00093 -0.00103
Dy2 0.00185 0.00397 -0.00286
Dy3 -0.00116 -0.00181 0.00128
Bi1 0.03221 -0.00983 -0.00050
Bi2 0.00054 0.00004 0.00257
Bi3 -0.00070 0.00393 0.00235
Bi4 0.00142 -0.00417 0.00338
Bi5 0.02277 0.02975 0.00333
Bi6 -0.00026 0.00020 0.00273

Cl24 moved by -0.01500 0.00002 0.00001
Cl1 0.00055 -0.00094 -0.00035
Cl2 0.00234 0.00069 0.00009
Cl3 -0.00036 -0.00027 -0.00165
Cl4 -0.00009 -0.00090 -0.00036
Cl5 -0.00500 -0.00066 -0.00099
Cl6 0.00030 -0.00049 -0.00142
Cl7 -0.00043 0.00211 -0.00139
Cl8 -0.00739 0.00888 0.00641
Cl9 -0.00020 0.00119 0.00280
Cl10 -0.00117 -0.00110 -0.00056
Cl11 0.00137 -0.00016 -0.00103
Cl12 0.00183 -0.00067 0.00215
Cl13 0.00168 0.00058 0.00116
Cl14 0.00101 -0.00198 -0.00171
Cl15 -0.00013 0.00026 0.00011
Cl16 -0.00066 -0.00339 -0.00208
Cl17 -0.00049 0.00050 -0.00099
Cl18 0.00133 -0.00092 -0.00156
Cl19 -0.00131 0.00086 0.00043
Cl20 0.00146 -0.00171 -0.00107
Cl21 -0.00038 0.00048 -0.00138
Cl22 0.00063 0.00014 -0.00015
Cl23 0.00028 0.00039 -0.00200
Cl24 0.07377 0.01626 0.00242
Cl25 0.00129 0.00214 0.00196
Cl26 -0.00106 0.00064 -0.00050
Cl27 -0.00618 -0.00111 -0.00181
Cl28 -0.00080 0.00031 0.00004
Cl29 0.00216 0.00300 0.00133
Cl30 -0.00641 0.00004 0.00025
Cl31 0.00134 0.00110 0.00183
Cl32 -0.00184 0.00101 0.00084
Cl33 0.00077 0.00082 0.00022
Zn1 -0.00174 0.00099 -0.00156
Zn2 -0.00047 -0.00023 -0.00045
Zn3 -0.00128 -0.00048 -0.00185
Dy1 -0.00002 0.00175 0.00000
Dy2 -0.00260 -0.00110 0.00085
Dy3 -0.00113 -0.00181 0.00091
Bi1 -0.02720 0.00471 -0.00041
Bi2 0.00072 0.00036 0.00170
Bi3 -0.00197 0.00031 0.00233
Bi4 0.00018 -0.00353 0.00183
Bi5 -0.02258 -0.02815 -0.00715
Bi6 -0.00012 0.00013 0.00276

Cl24 moved by 0.00335 0.01462 -0.00001
Cl1 0.00061 -0.00115 -0.00017
Cl2 -0.00252 0.00444 -0.00032
Cl3 -0.00060 -0.00033 -0.00090
Cl4 -0.00102 0.00041 0.00072
Cl5 -0.00107 0.00518 -0.00357
Cl6 0.00030 -0.00029 -0.00050
Cl7 -0.00210 0.00180 -0.00390
Cl8 -0.00172 0.01056 0.00408
Cl9 -0.00284 -0.00025 0.00478
Cl10 -0.00097 -0.00128 -0.00014
Cl11 0.00115 0.00035 -0.00051
Cl12 0.00192 -0.00090 0.00174
Cl13 -0.00149 0.00096 0.00008
Cl14 0.00100 -0.00184 -0.00157
Cl15 -0.00043 -0.00058 0.00063
Cl16 -0.00127 0.01702 0.00705
Cl17 -0.00049 0.00034 -0.00078
Cl18 0.00127 0.00076 -0.00145
Cl19 -0.00245 0.00397 -0.00317
Cl20 0.00140 -0.00195 -0.00128
Cl21 -0.00034 0.00061 -0.00115
Cl22 0.00084 -0.00059 0.00031
Cl23 0.00023 0.00046 -0.00192
Cl24 -0.03309 -0.06832 -0.01220
Cl25 0.00099 0.00151 0.00228
Cl26 -0.00095 0.00003 -0.00036
Cl27 0.00366 -0.00472 0.00230
Cl28 -0.00094 0.00038 0.00025
Cl29 0.00083 0.00286 0.00525
Cl30 0.00282 -0.00162 -0.00259
Cl31 0.00149 0.00034 0.00008
Cl32 -0.00185 0.00100 0.00106
Cl33 0.00076 0.00047 -0.00005
Zn1 -0.00040 0.00364 -0.00241
Zn2 -0.00055 0.00045 -0.00042
Zn3 -0.00006 0.00131 -0.00005
Dy1 0.00118 -0.00051 0.00199
Dy2 0.00404 -0.01067 0.00468
Dy3 -0.00105 -0.00192 0.00055
Bi1 0.01137 -0.00413 -0.00019
Bi2 0.00079 0.00049 0.00040
Bi3 -0.00054 0.00084 -0.00236
Bi4 0.00033 0.00003 0.00166
Bi5 0.02180 0.04071 0.00052
Bi6 -0.00003 0.00012 0.00152

Cl24 moved by -0.00335 -0.01462 0.00001
Cl1 0.00043 -0.00062 -0.00060
Cl2 0.00436 -0.00278 0.00102
Cl3 0.00015 -0.00013 -0.00296
Cl4 0.00055 -0.00299 -0.00051
Cl5 -0.00270 -0.00700 0.00589
Cl6 0.00021 -0.00083 -0.00269
Cl7 0.00179 0.00138 0.00404
Cl8 0.00182 -0.00928 0.00051
Cl9 0.00318 0.00138 -0.00461
Cl10 -0.00132 -0.00072 -0.00093
Cl11 0.00170 -0.00081 -0.00147
Cl12 0.00164 -0.00088 0.00247
Cl13 0.00112 -0.00329 0.00131
Cl14 0.00103 -0.00216 -0.00194
Cl15 0.00002 0.00084 -0.00020
Cl16 0.00048 -0.01845 -0.00757
Cl17 -0.00056 0.00070 -0.00162
Cl18 0.00127 -0.00236 -0.00100
Cl19 -0.00042 -0.00398 0.00303
Cl20 0.00161 -0.00207 -0.00116
Cl21 -0.00046 0.00028 -0.00181
Cl22 0.00038 0.00045 -0.00114
Cl23 0.00034 0.00027 -0.00211
Cl24 0.03109 0.06619 0.01189
Cl25 0.00136 0.00260 0.00193
Cl26 -0.00124 0.00174 -0.00045
Cl27 -0.00538 0.00573 -0.00228
Cl28 -0.00069 0.00030 -0.00019
Cl29 0.00083 -0.00132 -0.00595
Cl30 -0.00332 0.00518 0.00181
Cl31 0.00085 -0.00021 0.00488
Cl32 -0.00180 0.00093 0.00053
Cl33 0.00082 0.00146 0.00050
Zn1 -0.00121 -0.00370 -0.00191
Zn2 -0.00044 -0.00022 -0.00016
Zn3 -0.00168 0.00094 -0.00250
Dy1 -0.00044 0.00316 -0.00297
Dy2 -0.00474 0.01328 -0.00653
Dy3 -0.00123 -0.00170 0.00162
Bi1 -0.00854 -0.00023 -0.00053
Bi2 0.00047 -0.00009 0.00383
Bi3 -0.00212 0.00338 0.00693
Bi4 0.00125 -0.00769 0.00355
Bi5 -0.02009 -0.03686 -0.00389
Bi6 -0.00035 0.00020 0.00394

Cl24 moved by 0.00146 0.00360 0.01449
Cl1 0.00060 -0.00111 -0.00016
Cl2 -0.00022 0.00261 -0.00002
Cl3 -0.00052 -0.00032 -0.00106
Cl4 -0.00036 -0.00043 0.00021
Cl5 -0.00276 0.00061 -0.00084
Cl6 0.00029 -0.00030 -0.00050
Cl7 0.00185 -0.00073 0.00278
Cl8 0.00010 0.00438 0.00267
Cl9 -0.00538 0.00342 0.00678
Cl10 -0.00088 -0.00113 0.00003
Cl11 0.00123 0.00006 -0.00039
Cl12 0.00167 -0.00115 0.00213
Cl13 -0.00122 -0.00016 0.00029
Cl14 0.00099 -0.00177 -0.00150
Cl15 -0.00027 0.00002 0.00045
Cl16 -0.00082 0.00575 0.00217
Cl17 -0.00043 0.00038 -0.00050
Cl18 0.00130 -0.00026 -0.00160
Cl19 -0.00188 0.00179 -0.00204
Cl20 0.00158 -0.00223 -0.00125
Cl21 -0.00034 0.00058 -0.00107
Cl22 0.00065 -0.00023 0.00023
Cl23 0.00023 0.00038 -0.00181
Cl24 -0.01337 -0.02850 -0.02929
Cl25 0.00089 0.00157 0.00250
Cl26 -0.00087 0.00051 -0.00045
Cl27 0.00299 0.00045 0.00147
Cl28 -0.00086 0.00029 0.00047
Cl29 0.00219 0.00719 0.00578
Cl30 -0.00057 -0.00092 -0.00095
Cl31 0.00105 -0.00289 0.00486
Cl32 -0.00184 0.00095 0.00133
Cl33 0.00082 0.00075 0.00069
Zn1 0.00042 0.00195 -0.00350
Zn2 -0.00046 0.00062 -0.00073
Zn3 -0.00014 0.00263 -0.00029
Dy1 -0.00021 0.00127 0.00039
Dy2 0.00134 -0.00364 0.00182
Dy3 -0.00115 -0.00178 -0.00008
Bi1 0.00613 -0.00384 0.00473
Bi2 0.00067 0.00022 0.00048
Bi3 -0.00146 0.00026 -0.00053
Bi4 0.00007 -0.00262 0.00084
Bi5 0.00905 0.01519 0.00435
Bi6 -0.00010 0.00019 0.00110

Cl24 moved by -0.00146 -0.00360 -0.01449
Cl1 0.00044 -0.00065 -0.00062
Cl2 0.00197 -0.00086 0.00073
Cl3 0.00008 -0.00014 -0.00282
Cl4 -0.00010 -0.00216 -0.00001
Cl5 -0.00091 -0.00239 0.00312
Cl6 0.00023 -0.00082 -0.00270
Cl7 -0.00211 0.00382 -0.00255
Cl8 0.00007 -0.00314 0.00193
Cl9 0.00591 -0.00245 -0.00684
Cl10 -0.00141 -0.00087 -0.00110
Cl11 0.00162 -0.00052 -0.00161
Cl12 0.00190 -0.00063 0.00207
Cl13 0.00085 -0.00218 0.00111
Cl14 0.00104 -0.00222 -0.00202
Cl15 -0.00014 0.00024 -0.00001
Cl16 0.00002 -0.00755 -0.00286
Cl17 -0.00062 0.00066 -0.00191
Cl18 0.00125 -0.00134 -0.00087
Cl19 -0.00097 -0.00183 0.00196
Cl20 0.00143 -0.00179 -0.00118
Cl21 -0.00046 0.00030 -0.00189
Cl22 0.00056 0.00009 -0.00107
Cl23 0.00034 0.00035 -0.00223
Cl24 0.01283 0.02889 0.03002
Cl25 0.00146 0.00255 0.00170
Cl26 -0.00133 0.00127 -0.00036
Cl27 -0.00471 0.00070 -0.00146
Cl28 -0.00077 0.00039 -0.00041
Cl29 -0.00050 -0.00543 -0.00636
Cl30 0.00000 0.00450 0.00023
Cl31 0.00129 0.00310 0.00009
Cl32 -0.00181 0.00098 0.00026
Cl33 0.00076 0.00118 -0.00025
Zn1 -0.00206 -0.00205 -0.00078
Zn2 -0.00054 -0.00040 0.00015
Zn3 -0.00163 -0.00042 -0.00229
Dy1 0.00094 0.00140 -0.00137
Dy2 -0.00209 0.00635 -0.00374
Dy3 -0.00114 -0.00184 0.00226
Bi1 -0.00354 -0.00021 -0.00552
Bi2 0.00059 0.00018 0.00377
Bi3 -0.00122 0.00392 0.00516
Bi4 0.00150 -0.00505 0.00437
Bi5 -0.00877 -0.01406 -0.00851
Bi6 -0.00027 0.00013 0.00438

Cl25 moved by 0.01500 -0.00002 -0.00001
Cl1 0.00068 -0.00136 -0.00037
Cl2 0.00084 0.00134 0.00016
Cl3 -0.00042 -0.00033 -0.00125
Cl4 -0.00023 -0.00129 -0.00009
Cl5 -0.00194 -0.00070 0.00067
Cl6 0.00050 -0.00093 -0.00228
Cl7 -0.00022 0.00155 -0.00040
Cl8 0.00005 0.00090 0.00217
Cl9 0.00057 0.00158 -0.00298
Cl10 0.00620 -0.00285 -0.00190
Cl11 0.00145 -0.00028 -0.00154
Cl12 0.00364 -0.00482 0.00274
Cl13 -0.00020 -0.00145 0.00059
Cl14 0.00110 -0.00161 -0.00164
Cl15 -0.00013 0.00006 0.00006
Cl16 -0.00042 -0.00105 -0.00069
Cl17 -0.00057 0.00077 -0.00172
Cl18 0.00127 -0.00079 -0.00172
Cl19 -0.00138 -0.00022 -0.00004
Cl20 0.00319 0.00009 0.00055
Cl21 -0.00061 0.00081 -0.00135
Cl22 0.00068 -0.00010 -0.00071
Cl23 0.00028 0.00015 -0.00185
Cl24 -0.00027 0.00033 0.00007
Cl25 -0.05027 -0.02209 0.04739
Cl26 -0.00109 0.00095 -0.00058
Cl27 -0.00083 0.00053 -0.00072
Cl28 -0.00092 0.00028 -0.00074
Cl29 0.00090 0.00071 -0.00110
Cl30 -0.00023 0.00228 -0.00280
Cl31 0.01530 -0.00437 -0.00130
Cl32 0.00099 0.00726 -0.00625
Cl33 0.00077 0.00109 -0.00028
Zn1 0.02153 0.01710 -0.03528
Zn2 0.00096 0.00443 -0.00114
Zn3 -0.00202 0.00385 -0.00170
Dy1 0.00044 0.00125 0.00066
Dy2 -0.00036 0.00120 -0.00062
Dy3 0.00010 -0.00328 0.00250
Bi1 0.00194 -0.00296 0.00162
Bi2 0.00104 0.00020 0.00125
Bi3 -0.00133 0.00237 0.00358
Bi4 0.00081 -0.00393 0.00394
Bi5 -0.00024 0.00109 -0.00054
Bi6 -0.00153 0.00225 0.00560

Cl25 moved by -0.01500 0.00002 0.00001
Cl1 0.00037 -0.00041 -0.00041
Cl2 0.00089 0.00043 0.00055
Cl3 -0.00002 -0.00014 -0.00262
Cl4 -0.00023 -0.00131 0.00030
Cl5 -0.00172 -0.00110 0.00163
Cl6 0.00002 -0.00018 -0.00093
Cl7 -0.00009 0.00160 0.00055
Cl8 0.00020 0.00030 0.00239
Cl9 -0.00021 -0.00050 0.00319
Cl10 -0.00838 0.00074 0.00066
Cl11 0.00140 -0.00018 -0.00046
Cl12 -0.00002 0.00302 0.00146
Cl13 -0.00017 -0.00090 0.00081
Cl14 0.00093 -0.00239 -0.00187
Cl15 -0.00028 0.00021 0.00037
Cl16 -0.00037 -0.00073 0.00000
Cl17 -0.00048 0.00027 -0.00069
Cl18 0.00128 -0.00081 -0.00075
Cl19 -0.00147 0.00017 -0.00005
Cl20 -0.00018 -0.00410 -0.00296
Cl21 -0.00019 0.00006 -0.00161
Cl22 0.00053 -0.00003 -0.00013
Cl23 0.00029 0.00058 -0.00217
Cl24 -0.00005 0.00066 0.00055
Cl25 0.05300 0.02733 -0.04471
Cl26 -0.00110 0.00083 -0.00023
Cl27 -0.00095 0.00058 0.00070
Cl28 -0.00070 0.00041 0.00080
Cl29 0.00078 0.00081 0.00028
Cl30 -0.00033 0.00131 0.00198
Cl31 -0.01303 0.00460 0.00653
Cl32 -0.00463 -0.00524 0.00776
Cl33 0.00081 0.00084 0.00073
Zn1 -0.02351 -0.01799 0.03256
Zn2 -0.00208 -0.00453 0.00049
Zn3 0.00024 -0.00165 -0.00085
Dy1 0.00030 0.00142 -0.00165
Dy2 -0.00037 0.00154 -0.00130
Dy3 -0.00237 -0.00034 -0.00032
Bi1 0.00079 -0.00112 -0.00234
Bi2 0.00022 0.00022 0.00300
Bi3 -0.00134 0.00185 0.00107
Bi4 0.00076 -0.00376 0.00126
Bi5 0.00033 -0.00041 -0.00352
Bi6 0.00115 -0.00195 -0.00007

Cl25 moved by 0.00335 0.01462 -0.00001
Cl1 -0.00018 -0.00059 0.00124
Cl2 0.00077 0.00194 -0.00008
Cl3 -0.00094 0.00095 -0.00077
Cl4 -0.00023 -0.00131 -0.00012
Cl5 -0.00207 -0.00035 0.00045
Cl6 0.00066 -0.00103 -0.00226
Cl7 -0.00024 0.00156 -0.00061
Cl8 -0.00015 0.00151 0.00208
Cl9 0.00200 0.00561 -0.00759
Cl10 0.00080 -0.00164 0.00181
Cl11 0.00149 -0.00038 -0.00149
Cl12 -0.00561 0.00878 0.00306
Cl13 -0.00007 -0.00172 0.00091
Cl14 0.00124 -0.00075 -0.00173
Cl15 -0.00011 0.00008 0.00004
Cl16 -0.00045 -0.00123 -0.00048
Cl17 -0.00054 0.00103 -0.00204
Cl18 0.00126 -0.00078 -0.00168
Cl19 -0.00136 -0.00022 0.00149
Cl20 0.00452 0.00224 0.00079
Cl21 -0.00099 0.00180 -0.00152
Cl22 0.00064 -0.00004 -0.00071
Cl23 0.00022 0.00010 -0.00400
Cl24 -0.00026 -0.00007 -0.00010
Cl25 -0.03477 -0.11611 0.02792
Cl26 -0.00110 0.00099 -0.00063
Cl27 -0.00062 0.00028 -0.00107
Cl28 -0.00095 -0.00026 -0.00111
Cl29 0.00093 0.00070 -0.00124
Cl30 0.00056 0.00040 -0.00566
Cl31 0.00632 -0.00505 0.00122
Cl32 0.00368 0.00995 -0.01085
Cl33 0.00079 0.00116 -0.00061
Zn1 0.01304 0.01490 -0.01930
Zn2 0.01006 0.07430 0.00999
Zn3 -0.00110 0.00563 -0.00583
Dy1 0.00045 0.00130 0.00107
Dy2 -0.00002 0.00013 -0.00147
Dy3 0.00043 -0.00434 0.00454
Bi1 0.00296 -0.00367 0.00446
Bi2 0.00173 -0.00269 0.00064
Bi3 -0.00134 0.00242 0.00340
Bi4 0.00085 -0.00410 0.00448
Bi5 -0.00111 0.00269 -0.00054
Bi6 -0.00116 0.00587 0.00393

Cl25 moved by -0.00335 -0.01462 0.00001
Cl1 0.00123 -0.00117 -0.00204
Cl2 0.00097 -0.00018 0.00079
Cl3 0.00052 -0.00145 -0.00312
Cl4 -0.00023 -0.00128 0.00033
Cl5 -0.00159 -0.00146 0.00185
Cl6 -0.00014 -0.00009 -0.00094
Cl7 -0.00007 0.00159 0.00077
Cl8 0.00040 -0.00031 0.00249
Cl9 -0.00168 -0.00466 0.00790
Cl10 -0.00314 -0.00033 -0.00287
Cl11 0.00136 -0.00008 -0.00050
Cl12 0.00903 -0.01037 0.00114
Cl13 -0.00031 -0.00064 0.00049
Cl14 0.00078 -0.00325 -0.00179
Cl15 -0.00030 0.00019 0.00040
Cl16 -0.00034 -0.00055 -0.00021
Cl17 -0.00050 0.00001 -0.00037
Cl18 0.00129 -0.00083 -0.00079
Cl19 -0.00149 0.00016 -0.00158
Cl20 -0.00148 -0.00616 -0.00319
Cl21 0.00020 -0.00092 -0.00144
Cl22 0.00057 -0.00010 -0.00013
Cl23 0.00034 0.00063 -0.00003
Cl24 -0.00006 0.00106 0.00072
Cl25 0.03680 0.11345 -0.02493
Cl26 -0.00109 0.00080 -0.00018
Cl27 -0.00117 0.00084 0.00105
Cl28 -0.00067 0.00094 0.00117
Cl29 0.00074 0.00082 0.00042
Cl30 -0.00113 0.00322 0.00482
Cl31 -0.00391 0.00518 0.00375
Cl32 -0.00716 -0.00780 0.01221
Cl33 0.00079 0.00077 0.00106
Zn1 -0.01534 -0.01505 0.01606
Zn2 -0.01010 -0.06764 -0.01014
Zn3 -0.00067 -0.00336 0.00325
Dy1 0.00029 0.00138 -0.00206
Dy2 -0.00071 0.00262 -0.00045
Dy3 -0.00270 0.00072 -0.00235
Bi1 -0.00024 -0.00043 -0.00521
Bi2 -0.00048 0.00308 0.00363
Bi3 -0.00133 0.00180 0.00124
Bi4 0.00073 -0.00359 0.00073
Bi5 0.00121 -0.00201 -0.00349
Bi6 0.00080 -0.00555 0.00155

Cl25 moved by 0.00146 0.00360 0.01449
Cl1 0.00006 0.00091 0.00173
Cl2 0.00068 0.00011 0.00054
Cl3 -0.00013 0.00026 -0.00252
Cl4 -0.00020 -0.00137 0.00048
Cl5 -0.00172 -0.00101 0.00194
Cl6 0.00004 0.00003 -0.00008
Cl7 -0.00003 0.00163 0.00100
Cl8 0.00024 0.00053 0.00233
Cl9 -0.00051 0.00107 -0.00005
Cl10 -0.00302 0.00135 0.00258
Cl11 0.00136 -0.00017 0.00035
Cl12 0.00151 0.00091 -0.00018
Cl13 -0.00007 -0.00077 0.00097
Cl14 0.00102 -0.00172 -0.00169
Cl15 -0.00040 0.00033 0.00056
Cl16 -0.00034 -0.00057 0.00046
Cl17 -0.00039 0.00025 -0.00017
Cl18 0.00127 -0.00081 -0.00018
Cl19 -0.00144 0.00018 0.00021
Cl20 0.00341 0.00124 -0.00069
Cl21 -0.00057 0.00058 -0.00167
Cl22 0.00038 0.00009 0.00031
Cl23 0.00068 -0.00210 0.00117
Cl24 -0.00006 0.00049 0.00054
Cl25 0.03541 -0.01075 -0.07528
Cl26 -0.00113 0.00076 -0.00005
Cl27 -0.00111 0.00032 0.00206
Cl28 -0.00077 -0.00011 0.00091
Cl29 0.00065 0.00080 0.00133
Cl30 -0.00083 -0.00067 0.01560
Cl31 -0.00196 0.00126 0.00571
Cl32 -0.00430 -0.00285 0.00346
Cl33 0.00073 0.00055 0.00126
Zn1 -0.03239 -0.01750 0.04261
Zn2 0.00172 0.02809 0.00807
Zn3 -0.00167 -0.00040 -0.00013
Dy1 0.00033 0.00163 -0.00263
Dy2 -0.00046 0.00095 -0.00235
Dy3 -0.00128 0.00016 0.00003
Bi1 0.00190 0.00145 -0.00158
Bi2 0.00086 -0.00248 0.00229
Bi3 -0.00131 0.00146 -0.00065
Bi4 0.00086 -0.00362 -0.00048
Bi5 0.00170 -0.00091 -0.00554
Bi6 0.00127 0.00046 -0.00258

Cl25 moved by -0.00146 -0.00360 -0.01449
Cl1 0.00100 -0.00275 -0.00259
Cl2 0.00105 0.00166 0.00016
Cl3 -0.00031 -0.00074 -0.00134
Cl4 -0.00026 -0.00122 -0.00027
Cl5 -0.00195 -0.00079 0.00034
Cl6 0.00048 -0.00116 -0.00315
Cl7 -0.00028 0.00153 -0.00086
Cl8 0.00001 0.00068 0.00223
Cl9 0.00086 0.00007 0.00017
Cl10 0.00078 -0.00339 -0.00369
Cl11 0.00149 -0.00029 -0.00236
Cl12 0.00208 -0.00275 0.00438
Cl13 -0.00030 -0.00158 0.00042
Cl14 0.00100 -0.00229 -0.00183
Cl15 -0.00001 -0.00007 -0.00013
Cl16 -0.00045 -0.00122 -0.00115
Cl17 -0.00067 0.00079 -0.00225
Cl18 0.00127 -0.00079 -0.00230
Cl19 -0.00141 -0.00024 -0.00031
Cl20 -0.00037 -0.00523 -0.00172
Cl21 -0.00022 0.00030 -0.00128
Cl22 0.00083 -0.00022 -0.00116
Cl23 -0.00014 0.00293 -0.00530
Cl24 -0.00026 0.00049 0.00007
Cl25 -0.03148 0.01592 0.07841
Cl26 -0.00107 0.00102 -0.00076
Cl27 -0.00068 0.00079 -0.00207
Cl28 -0.00085 0.00080 -0.00085
Cl29 0.00102 0.00072 -0.00216
Cl30 0.00028 0.00421 -0.01600
Cl31 0.00432 -0.00114 -0.00070
Cl32 0.00064 0.00479 -0.00180
Cl33 0.00085 0.00139 -0.00082
Zn1 0.02910 0.01620 -0.04560
Zn2 -0.00273 -0.02766 -0.00914
Zn3 -0.00009 0.00265 -0.00243
Dy1 0.00041 0.00105 0.00167
Dy2 -0.00027 0.00179 0.00046
Dy3 -0.00102 -0.00380 0.00214
Bi1 0.00086 -0.00550 0.00093
Bi2 0.00039 0.00294 0.00195
Bi3 -0.00135 0.00276 0.00533
Bi4 0.00072 -0.00406 0.00571
Bi5 -0.00159 0.00159 0.00152
Bi6 -0.00168 -0.00017 0.00815

Cl26 moved by 0.01500 -0.00002 -0.00001
Cl1 0.00023 -0.00170 -0.00069
Cl2 0.00072 0.00080 0.00040
Cl3 -0.00016 -0.00020 -0.00210
Cl4 -0.00094 -0.00534 0.00031
Cl5 -0.00330 -0.00213 -0.00018
Cl6 0.00023 -0.00075 -0.00165
Cl7 0.00895 0.00326 0.00276
Cl8 0.00010 0.00056 0.00202
Cl9 0.00013 0.00059 -0.00011
Cl10 -0.00105 -0.00111 -0.00052
Cl11 0.00136 0.00009 -0.00191
Cl12 0.00179 -0.00088 0.00207
Cl13 -0.00039 -0.00149 0.00103
Cl14 0.00098 -0.00190 -0.00194
Cl15 -0.00210 -0.00053 0.00038
Cl16 -0.00036 -0.00090 -0.00020
Cl17 0.00022 -0.00071 -0.00409
Cl18 0.00131 0.00011 0.00048
Cl19 -0.00141 -0.00009 -0.00008
Cl20 0.00150 -0.00200 -0.00120
Cl21 -0.00039 0.00058 -0.00161
Cl22 0.00922 -0.00567 -0.00434
Cl23 0.00020 0.00039 -0.00215
Cl24 -0.00019 0.00065 0.00051
Cl25 0.00118 0.00205 0.00207
Cl26 -0.10023 -0.00995 0.00171
Cl27 -0.00005 -0.00068 0.00245
Cl28 -0.00207 -0.00072 0.00106
Cl29 0.00441 -0.00039 0.00156
Cl30 -0.00027 0.00192 -0.00032
Cl31 0.00116 0.00009 0.00249
Cl32 -0.00191 0.00091 0.00091
Cl33 0.00718 0.00233 -0.00177
Zn1 -0.00085 -0.00014 -0.00206
Zn2 -0.00044 0.00012 -0.00029
Zn3 -0.00087 0.00111 -0.00124
Dy1 0.02501 0.03347 -0.00087
Dy2 0.00019 0.00282 -0.00112
Dy3 -0.00019 -0.00271 0.00107
Bi1 0.00223 -0.00250 0.00014
Bi2 0.00071 0.00015 0.00276
Bi3 0.00097 0.00682 0.00084
Bi4 0.04603 -0.01871 0.00333
Bi5 0.00081 0.00016 -0.00271
Bi6 0.00033 0.00225 0.00280

Cl26 moved by -0.01500 0.00002 0.00001
Cl1 0.00082 -0.00004 -0.00008
Cl2 0.00102 0.00096 0.00031
Cl3 -0.00028 -0.00026 -0.00177
Cl4 0.00045 0.00275 -0.00010
Cl5 -0.00035 0.00040 0.00259
Cl6 0.00028 -0.00035 -0.00154
Cl7 -0.00928 -0.00025 -0.00276
Cl8 0.00014 0.00064 0.00256
Cl9 0.00023 0.00050 0.00029
Cl10 -0.00124 -0.00088 -0.00055
Cl11 0.00148 -0.00051 -0.00011
Cl12 0.00177 -0.00090 0.00214
Cl13 0.00002 -0.00086 0.00037
Cl14 0.00106 -0.00209 -0.00157
Cl15 0.00173 0.00080 0.00005
Cl16 -0.00043 -0.00087 -0.00050
Cl17 -0.00123 0.00175 0.00167
Cl18 0.00122 -0.00167 -0.00292
Cl19 -0.00145 0.00004 0.00000
Cl20 0.00151 -0.00202 -0.00123
Cl21 -0.00040 0.00031 -0.00135
Cl22 -0.00809 0.00575 0.00362
Cl23 0.00037 0.00034 -0.00188
Cl24 -0.00012 0.00034 0.00010
Cl25 0.00117 0.00206 0.00213
Cl26 0.10155 0.01094 -0.00273
Cl27 -0.00169 0.00179 -0.00247
Cl28 0.00047 0.00148 -0.00111
Cl29 -0.00273 0.00200 -0.00249
Cl30 -0.00029 0.00166 -0.00043
Cl31 0.00118 0.00005 0.00252
Cl32 -0.00174 0.00102 0.00067
Cl33 -0.00560 -0.00050 0.00235
Zn1 -0.00079 0.00005 -0.00222
Zn2 -0.00056 0.00010 -0.00029
Zn3 -0.00089 0.00111 -0.00133
Dy1 -0.02444 -0.03188 -0.00015
Dy2 -0.00092 -0.00012 -0.00081
Dy3 -0.00213 -0.00092 0.00111
Bi1 0.00049 -0.00155 -0.00086
Bi2 0.00053 0.00025 0.00147
Bi3 -0.00365 -0.00271 0.00382
Bi4 -0.04772 0.01273 0.00208
Bi5 -0.00076 0.00053 -0.00130
Bi6 -0.00071 -0.00197 0.00269

Cl26 moved by 0.00335 0.01462 -0.00001
Cl1 0.00075 0.00067 -0.00053
Cl2 0.00091 0.00053 0.00061
Cl3 -0.00040 -0.00024 -0.00157
Cl4 -0.00228 0.00552 -0.00028
Cl5 -0.00105 0.00354 0.00991
Cl6 0.00013 0.00056 -0.00123
Cl7 0.00624 -0.00186 0.00241
Cl8 0.00030 0.00032 0.00298
Cl9 0.00025 0.00035 0.00034
Cl10 -0.00154 -0.00030 -0.00082
Cl11 0.00056 0.00406 -0.00448
Cl12 0.00182 -0.00090 0.00206
Cl13 -0.00077 0.00076 0.00077
Cl14 0.00110 -0.00239 -0.00172
Cl15 -0.00290 0.00167 0.00040
Cl16 -0.00064 0.00043 -0.00055
Cl17 -0.00422 0.00090 0.00499
Cl18 0.00067 0.00464 0.00357
Cl19 -0.00156 0.00054 -0.00009
Cl20 0.00147 -0.00203 -0.00133
Cl21 -0.00046 0.00025 -0.00099
Cl22 -0.00001 0.01118 0.00319
Cl23 0.00019 0.00008 -0.00210
Cl24 0.00008 -0.00038 0.00017
Cl25 0.00124 0.00214 0.00193
Cl26 -0.03289 -0.07988 -0.00311
Cl27 -0.00432 0.00239 -0.00467
Cl28 0.00020 0.00488 -0.00903
Cl29 0.00191 0.00541 -0.00479
Cl30 -0.00021 0.00114 -0.00103
Cl31 0.00115 0.00008 0.00242
Cl32 -0.00157 0.00083 0.00023
Cl33 0.00530 -0.00242 -0.00187
Zn1 -0.00066 0.00019 -0.00183
Zn2 -0.00069 0.00008 -0.00003
Zn3 -0.00083 0.00101 -0.00118
Dy1 0.02729 0.04490 -0.00140
Dy2 -0.00003 -0.00112 -0.00321
Dy3 -0.00151 0.00240 0.00128
Bi1 0.00027 0.00112 -0.00153
Bi2 0.00129 -0.00089 0.00057
Bi3 -0.00040 -0.00970 0.00419
Bi4 0.00459 0.00409 0.00111
Bi5 0.00098 -0.00154 0.00132
Bi6 0.00023 -0.00297 0.00490

Cl26 moved by -0.00335 -0.01462 0.00001
Cl1 0.00029 -0.00245 -0.00024
Cl2 0.00082 0.00124 0.00009
Cl3 -0.00004 -0.00022 -0.00231
Cl4 0.00186 -0.00826 0.00050
Cl5 -0.00262 -0.00538 -0.00776
Cl6 0.00038 -0.00168 -0.00196
Cl7 -0.00663 0.00509 -0.00230
Cl8 -0.00006 0.00089 0.00158
Cl9 0.00010 0.00074 -0.00017
Cl10 -0.00075 -0.00171 -0.00025
Cl11 0.00230 -0.00460 0.00258
Cl12 0.00175 -0.00088 0.00214
Cl13 0.00041 -0.00313 0.00062
Cl14 0.00093 -0.00160 -0.00180
Cl15 0.00241 -0.00136 0.00004
Cl16 -0.00015 -0.00222 -0.00014
Cl17 0.00317 0.00011 -0.00738
Cl18 0.00189 -0.00635 -0.00614
Cl19 -0.00129 -0.00060 0.00000
Cl20 0.00153 -0.00199 -0.00110
Cl21 -0.00033 0.00063 -0.00197
Cl22 0.00142 -0.01133 -0.00401
Cl23 0.00038 0.00067 -0.00193
Cl24 -0.00040 0.00137 0.00045
Cl25 0.00112 0.00198 0.00227
Cl26 0.03283 0.08534 0.00236
Cl27 0.00253 -0.00130 0.00465
Cl28 -0.00183 -0.00424 0.00926
Cl29 -0.00013 -0.00386 0.00395
Cl30 -0.00036 0.00245 0.00029
Cl31 0.00119 0.00006 0.00259
Cl32 -0.00209 0.00110 0.00136
Cl33 -0.00378 0.00439 0.00235
Zn1 -0.00098 -0.00027 -0.00245
Zn2 -0.00031 0.00014 -0.00054
Zn3 -0.00093 0.00121 -0.00140
Dy1 -0.02871 -0.04592 0.00034
Dy2 -0.00070 0.00386 0.00132
Dy3 -0.00077 -0.00606 0.00093
Bi1 0.00247 -0.00521 0.00082
Bi2 -0.00004 0.00131 0.00369
Bi3 -0.00225 0.01409 0.00041
Bi4 -0.00317 -0.01162 0.00414
Bi5 -0.00088 0.00226 -0.00542
Bi6 -0.00062 0.00330 0.00053

Cl26 moved by 0.00146 0.00360 0.01449
Cl1 0.00024 -0.00128 -0.00046
Cl2 0.00096 0.00082 0.00049
Cl3 -0.00047 -0.00029 -0.00128
Cl4 -0.00084 0.00059 -0.00024
Cl5 -0.00051 0.00753 0.01114
Cl6 0.00024 -0.00043 -0.00216
Cl7 0.00549 0.00197 0.00173
Cl8 0.00012 0.00055 0.00298
Cl9 0.00035 0.00040 0.00074
Cl10 -0.00096 -0.00080 -0.00036
Cl11 0.00125 0.00153 -0.00325
Cl12 0.00166 -0.00096 0.00245
Cl13 0.00036 -0.00095 0.00069
Cl14 0.00078 -0.00198 -0.00172
Cl15 -0.00079 0.00069 0.00015
Cl16 -0.00051 -0.00057 -0.00074
Cl17 -0.00675 0.00495 0.00738
Cl18 0.00108 -0.00008 -0.00125
Cl19 -0.00151 0.00015 0.00040
Cl20 0.00164 -0.00192 -0.00089
Cl21 -0.00042 0.00041 -0.00087
Cl22 0.00196 0.00395 0.00028
Cl23 0.00019 0.00012 -0.00193
Cl24 -0.00001 0.00031 0.00023
Cl25 0.00103 0.00190 0.00248
Cl26 -0.01136 -0.02298 -0.03932
Cl27 0.00290 -0.00293 0.00386
Cl28 -0.00180 -0.00628 0.00622
Cl29 0.00005 0.00095 -0.00182
Cl30 -0.00018 0.00153 0.00006
Cl31 0.00119 0.00002 0.00272
Cl32 -0.00188 0.00079 0.00136
Cl33 -0.00039 -0.00086 0.00045
Zn1 -0.00079 0.00019 -0.00287
Zn2 -0.00041 0.00015 -0.00098
Zn3 -0.00093 0.00118 -0.00201
Dy1 0.00822 0.01383 0.00484
Dy2 -0.00065 -0.00062 -0.00145
Dy3 -0.00068 -0.00016 0.00002
Bi1 0.00053 -0.00096 -0.00219
Bi2 0.00130 -0.00052 0.00073
Bi3 -0.00093 -0.00102 0.00434
Bi4 0.00230 -0.00172 0.00792
Bi5 -0.00153 0.00094 -0.00104
Bi6 0.00048 0.00184 0.00317

Cl26 moved by -0.00146 -0.00360 -0.01449
Cl1 0.00080 -0.00050 -0.00032
Cl2 0.00077 0.00094 0.00022
Cl3 0.00002 -0.00017 -0.00259
Cl4 0.00036 -0.00319 0.00045
Cl5 -0.00318 -0.00965 -0.00918
Cl6 0.00027 -0.00069 -0.00105
Cl7 -0.00587 0.00115 -0.00160
Cl8 0.00012 0.00065 0.00159
Cl9 0.00001 0.00069 -0.00056
Cl10 -0.00132 -0.00120 -0.00072
Cl11 0.00161 -0.00200 0.00126
Cl12 0.00191 -0.00082 0.00176
Cl13 -0.00074 -0.00141 0.00072
Cl14 0.00124 -0.00203 -0.00180
Cl15 0.00036 -0.00043 0.00028
Cl16 -0.00028 -0.00121 0.00006
Cl17 0.00552 -0.00374 -0.00950
Cl18 0.00146 -0.00150 -0.00118
Cl19 -0.00134 -0.00020 -0.00048
Cl20 0.00137 -0.00210 -0.00154
Cl21 -0.00038 0.00047 -0.00208
Cl22 -0.00065 -0.00407 -0.00114
Cl23 0.00038 0.00061 -0.00211
Cl24 -0.00032 0.00068 0.00039
Cl25 0.00133 0.00222 0.00172
Cl26 0.00909 0.02502 0.03844
Cl27 -0.00476 0.00413 -0.00397
Cl28 0.00017 0.00682 -0.00605
Cl29 0.00163 0.00055 0.00103
Cl30 -0.00039 0.00206 -0.00080
Cl31 0.00115 0.00013 0.00229
Cl32 -0.00177 0.00113 0.00023
Cl33 0.00198 0.00279 -0.00002
Zn1 -0.00085 -0.00028 -0.00141
Zn2 -0.00058 0.00007 0.00040
Zn3 -0.00083 0.00105 -0.00057
Dy1 -0.00744 -0.01116 -0.00572
Dy2 -0.00006 0.00337 -0.00049
Dy3 -0.00161 -0.00344 0.00218
Bi1 0.00221 -0.00312 0.00147
Bi2 -0.00003 0.00091 0.00351
Bi3 -0.00172 0.00526 0.00029
Bi4 -0.00045 -0.00604 -0.00272
Bi5 0.00165 -0.00025 -0.00304
Bi6 -0.00085 -0.00150 0.00231

Cl27 moved by 0.01500 -0.00002 -0.00001
Cl1 0.00052 -0.00101 -0.00035
Cl2 0.00049 -0.00119 0.00059
Cl3 -0.00025 -0.00025 -0.00186
Cl4 -0.00015 -0.00171 0.00005
Cl5 -0.00188 -0.00339 0.00046
Cl6 0.00008 -0.00052 -0.00163
Cl7 0.00112 0.00633 -0.00263
Cl8 0.00067 -0.00005 0.00211
Cl9 -0.00026 0.00073 -0.00104
Cl10 -0.00107 -0.00101 -0.00043
Cl11 0.00141 -0.00027 -0.00088
Cl12 0.00162 -0.00086 0.00251
Cl13 0.00849 -0.00743 0.00043
Cl14 0.00100 -0.00196 -0.00171
Cl15 -0.00140 0.00143 0.00107
Cl16 -0.00079 -0.00181 -0.00156
Cl17 -0.00074 0.00051 -0.00140
Cl18 0.00111 -0.00141 -0.00193
Cl19 -0.00122 -0.00230 0.00146
Cl20 0.00168 -0.00183 -0.00084
Cl21 -0.00036 0.00041 -0.00143
Cl22 0.00057 0.00003 -0.00073
Cl23 0.00024 0.00043 -0.00197
Cl24 0.00511 0.00389 0.00285
Cl25 0.00124 0.00233 0.00181
Cl26 -0.00029 -0.00283 0.00443
Cl27 -0.07734 0.01910 -0.02227
Cl28 -0.00089 0.00010 0.00045
Cl29 0.01669 -0.00251 -0.00354
Cl30 -0.00238 0.00202 -0.00323
Cl31 0.00086 0.00058 0.00290
Cl32 -0.00185 0.00103 0.00111
Cl33 0.00077 0.00136 0.00009
Zn1 0.00019 -0.00044 -0.00164
Zn2 -0.00047 -0.00036 -0.00080
Zn3 -0.00119 0.00082 -0.00262
Dy1 0.00152 0.00346 -0.00067
Dy2 0.00057 0.00619 0.00069
Dy3 -0.00105 -0.00191 0.00067
Bi1 0.00621 0.00496 0.00658
Bi2 0.00057 0.00026 0.00196
Bi3 0.00009 0.00223 0.00366
Bi4 0.00852 -0.00385 -0.00583
Bi5 0.03238 -0.01961 0.02272
Bi6 -0.00013 0.00030 0.00237

Cl27 moved by -0.01500 0.00002 0.00001
Cl1 0.00052 -0.00076 -0.00043
Cl2 0.00125 0.00298 0.00011
Cl3 -0.00019 -0.00021 -0.00201
Cl4 -0.00031 -0.00089 0.00016
Cl5 -0.00179 0.00156 0.00186
Cl6 0.00044 -0.00060 -0.00156
Cl7 -0.00142 -0.00320 0.00279
Cl8 -0.00045 0.00127 0.00246
Cl9 0.00063 0.00035 0.00124
Cl10 -0.00122 -0.00099 -0.00064
Cl11 0.00144 -0.00019 -0.00111
Cl12 0.00195 -0.00092 0.00169
Cl13 -0.00891 0.00515 0.00096
Cl14 0.00103 -0.00204 -0.00181
Cl15 0.00098 -0.00121 -0.00067
Cl16 0.00000 0.00005 0.00089
Cl17 -0.00032 0.00053 -0.00103
Cl18 0.00144 -0.00019 -0.00053
Cl19 -0.00163 0.00228 -0.00157
Cl20 0.00132 -0.00219 -0.00160
Cl21 -0.00044 0.00048 -0.00154
Cl22 0.00066 -0.00019 -0.00011
Cl23 0.00033 0.00030 -0.00207
Cl24 -0.00548 -0.00297 -0.00235
Cl25 0.00112 0.00179 0.00239
Cl26 -0.00192 0.00456 -0.00517
Cl27 0.07721 -0.01948 0.02317
Cl28 -0.00074 0.00058 -0.00039
Cl29 -0.01516 0.00430 0.00299
Cl30 0.00181 0.00155 0.00255
Cl31 0.00148 -0.00044 0.00210
Cl32 -0.00180 0.00090 0.00047
Cl33 0.00080 0.00060 0.00033
Zn1 -0.00184 0.00037 -0.00263
Zn2 -0.00052 0.00059 0.00023
Zn3 -0.00056 0.00141 0.00006
Dy1 -0.00074 -0.00080 -0.00033
Dy2 -0.00129 -0.00350 -0.00261
Dy3 -0.00123 -0.00173 0.00153
Bi1 -0.00341 -0.00907 -0.00736
Bi2 0.00068 0.00015 0.00230
Bi3 -0.00278 0.00197 0.00092
Bi4 -0.00695 -0.00383 0.01134
Bi5 -0.03377 0.02167 -0.02813
Bi6 -0.00024 0.00002 0.00311

Cl27 moved by 0.00335 0.01462 -0.00001
Cl1 0.00056 -0.00098 -0.00035
Cl2 0.00181 0.00577 -0.00063
Cl3 -0.00028 -0.00026 -0.00168
Cl4 -0.00033 -0.00031 0.00012
Cl5 -0.00199 0.00168 0.00163
Cl6 0.00005 -0.00028 -0.00096
Cl7 0.00477 0.01193 -0.00701
Cl8 -0.00228 0.00382 0.00280
Cl9 0.00138 -0.00095 0.00427
Cl10 -0.00112 -0.00118 -0.00046
Cl11 0.00129 0.00032 -0.00082
Cl12 0.00189 -0.00086 0.00177
Cl13 -0.00423 0.00782 -0.00042
Cl14 0.00103 -0.00203 -0.00180
Cl15 -0.00152 0.00347 0.00621
Cl16 -0.00239 0.00118 -0.00106
Cl17 -0.00074 0.00041 -0.00172
Cl18 0.00103 0.00021 -0.00066
Cl19 -0.00119 0.00162 -0.00118
Cl20 0.00137 -0.00209 -0.00156
Cl21 -0.00036 0.00048 -0.00151
Cl22 0.00117 -0.00103 -0.00040
Cl23 0.00021 0.00057 -0.00210
Cl24 0.00269 -0.00436 0.00198
Cl25 0.00117 0.00185 0.00186
Cl26 -0.00212 0.00219 -0.00328
Cl27 0.00080 -0.03835 0.00971
Cl28 -0.00084 0.00058 -0.00020
Cl29 0.00121 0.00027 0.00265
Cl30 -0.00065 -0.00025 -0.00282
Cl31 0.00133 -0.00050 0.00204
Cl32 -0.00182 0.00103 0.00058
Cl33 0.00071 0.00121 -0.00056
Zn1 -0.00045 0.00225 -0.00168
Zn2 -0.00050 0.00033 0.00012
Zn3 -0.00071 0.00110 -0.00007
Dy1 0.00199 -0.00115 0.00062
Dy2 -0.00044 -0.00603 -0.00049
Dy3 -0.00107 -0.00208 0.00170
Bi1 0.00114 -0.00362 -0.00258
Bi2 0.00063 0.00055 0.00174
Bi3 0.00008 0.00045 0.00030
Bi4 0.00116 0.00239 0.00254
Bi5 -0.00444 0.01301 -0.00920
Bi6 0.00001 -0.00015 0.00253

Cl27 moved by -0.00335 -0.01462 0.00001
Cl1 0.00048 -0.00078 -0.00042
Cl2 -0.00009 -0.00409 0.00136
Cl3 -0.00016 -0.00020 -0.00221
Cl4 -0.00013 -0.00230 0.00010
Cl5 -0.00167 -0.00356 0.00068
Cl6 0.00046 -0.00084 -0.00224
Cl7 -0.00530 -0.00912 0.00742
Cl8 0.00258 -0.00268 0.00175
Cl9 -0.00105 0.00207 -0.00419
Cl10 -0.00117 -0.00082 -0.00062
Cl11 0.00156 -0.00079 -0.00118
Cl12 0.00167 -0.00092 0.00244
Cl13 0.00396 -0.01016 0.00178
Cl14 0.00100 -0.00197 -0.00172
Cl15 0.00111 -0.00315 -0.00565
Cl16 0.00153 -0.00288 0.00037
Cl17 -0.00032 0.00064 -0.00072
Cl18 0.00151 -0.00182 -0.00180
Cl19 -0.00165 -0.00171 0.00111
Cl20 0.00164 -0.00193 -0.00087
Cl21 -0.00044 0.00040 -0.00146
Cl22 0.00006 0.00086 -0.00045
Cl23 0.00036 0.00017 -0.00193
Cl24 -0.00305 0.00534 -0.00138
Cl25 0.00119 0.00227 0.00233
Cl26 -0.00007 -0.00039 0.00251
Cl27 -0.00221 0.04011 -0.00978
Cl28 -0.00078 0.00011 0.00026
Cl29 0.00055 0.00119 -0.00345
Cl30 0.00008 0.00383 0.00214
Cl31 0.00101 0.00065 0.00297
Cl32 -0.00183 0.00090 0.00100
Cl33 0.00087 0.00076 0.00099
Zn1 -0.00119 -0.00238 -0.00259
Zn2 -0.00049 -0.00011 -0.00069
Zn3 -0.00105 0.00112 -0.00251
Dy1 -0.00127 0.00382 -0.00165
Dy2 -0.00028 0.00883 -0.00144
Dy3 -0.00122 -0.00156 0.00050
Bi1 0.00155 -0.00062 0.00165
Bi2 0.00062 -0.00015 0.00253
Bi3 -0.00274 0.00383 0.00433
Bi4 0.00040 -0.01012 0.00281
Bi5 0.00435 -0.01231 0.00498
Bi6 -0.00038 0.00047 0.00296

Cl27 moved by 0.00146 0.00360 0.01449
Cl1 0.00069 -0.00108 0.00007
Cl2 0.00189 0.00483 -0.00107
Cl3 -0.00080 -0.00036 -0.00019
Cl4 -0.00025 -0.00082 -0.00041
Cl5 -0.00203 -0.00117 -0.00172
Cl6 -0.00033 0.00007 -0.00061
Cl7 -0.00103 -0.00131 -0.00188
Cl8 -0.00199 0.00319 0.00252
Cl9 0.00151 0.00019 0.00378
Cl10 -0.00060 -0.00098 0.00061
Cl11 0.00144 0.00010 -0.00047
Cl12 0.00145 -0.00120 0.00311
Cl13 0.00488 -0.00712 0.00068
Cl14 0.00091 -0.00147 -0.00107
Cl15 -0.00264 0.00748 0.00813
Cl16 -0.00180 -0.00087 -0.00367
Cl17 0.00068 0.00008 0.00338
Cl18 0.00118 -0.00090 -0.00392
Cl19 -0.00135 -0.00081 0.00045
Cl20 0.00185 -0.00191 -0.00036
Cl21 -0.00038 0.00066 -0.00023
Cl22 -0.00173 0.00375 0.00040
Cl23 0.00019 -0.00005 -0.00121
Cl24 0.00252 0.00132 0.00165
Cl25 0.00049 0.00113 0.00438
Cl26 0.00109 -0.00416 0.00410
Cl27 -0.02533 0.00622 -0.06296
Cl28 -0.00072 -0.00030 0.00099
Cl29 -0.00170 0.00417 -0.00284
Cl30 0.00297 0.00136 0.01684
Cl31 0.00152 -0.00045 0.00321
Cl32 -0.00187 0.00084 0.00259
Cl33 0.00100 -0.00331 0.00258
Zn1 -0.00227 0.00044 -0.00547
Zn2 -0.00023 0.00072 -0.00251
Zn3 -0.00080 0.00189 -0.00317
Dy1 -0.00022 0.00436 0.00269
Dy2 0.00157 0.00253 0.00441
Dy3 -0.00122 -0.00030 -0.00324
Bi1 0.00277 -0.00692 0.00588
Bi2 0.00095 -0.00051 -0.00138
Bi3 0.00085 -0.00278 0.00488
Bi4 0.00254 -0.00070 -0.00439
Bi5 0.01442 -0.00615 0.02594
Bi6 -0.00011 0.00030 -0.00048

Cl27 moved by -0.00146 -0.00360 -0.01449
Cl1 0.00035 -0.00068 -0.00084
Cl2 -0.00018 -0.00315 0.00179
Cl3 0.00036 -0.00011 -0.00367
Cl4 -0.00021 -0.00177 0.00060
Cl5 -0.00164 -0.00062 0.00400
Cl6 0.00083 -0.00118 -0.00260
Cl7 0.00074 0.00453 0.00194
Cl8 0.00227 -0.00203 0.00205
Cl9 -0.00118 0.00091 -0.00365
Cl10 -0.00169 -0.00102 -0.00168
Cl11 0.00142 -0.00056 -0.00153
Cl12 0.00211 -0.00058 0.00111
Cl13 -0.00522 0.00465 0.00072
Cl14 0.00112 -0.00253 -0.00244
Cl15 0.00218 -0.00694 -0.00741
Cl16 0.00102 -0.00093 0.00298
Cl17 -0.00169 0.00096 -0.00570
Cl18 0.00137 -0.00071 0.00142
Cl19 -0.00150 0.00073 -0.00051
Cl20 0.00116 -0.00210 -0.00206
Cl21 -0.00042 0.00023 -0.00271
Cl22 0.00288 -0.00379 -0.00123
Cl23 0.00038 0.00077 -0.00282
Cl24 -0.00294 -0.00029 -0.00104
Cl25 0.00186 0.00299 -0.00019
Cl26 -0.00322 0.00583 -0.00479
Cl27 0.02438 -0.00536 0.06345
Cl28 -0.00090 0.00097 -0.00093
Cl29 0.00344 -0.00267 0.00193
Cl30 -0.00356 0.00230 -0.01828
Cl31 0.00082 0.00060 0.00182
Cl32 -0.00178 0.00109 -0.00099
Cl33 0.00058 0.00513 -0.00209
Zn1 0.00066 -0.00053 0.00117
Zn2 -0.00077 -0.00051 0.00191
Zn3 -0.00096 0.00033 0.00056
Dy1 0.00096 -0.00165 -0.00361
Dy2 -0.00229 0.00029 -0.00633
Dy3 -0.00107 -0.00330 0.00537
Bi1 -0.00012 0.00245 -0.00697
Bi2 0.00031 0.00090 0.00561
Bi3 -0.00348 0.00697 -0.00013
Bi4 -0.00108 -0.00703 0.00992
Bi5 -0.01504 0.00738 -0.03011
Bi6 -0.00027 0.00002 0.00596

Cl28 moved by 0.01500 -0.00002 -0.00001
Cl1 0.00041 -0.00248 -0.00014
Cl2 0.00085 0.00093 0.00036
Cl3 -0.00021 -0.00032 -0.00187
Cl4 0.00087 -0.00531 -0.00520
Cl5 -0.00205 -0.00086 0.00128
Cl6 0.00001 -0.00230 -0.00158
Cl7 -0.00024 0.00169 0.00029
Cl8 0.00013 0.00063 0.00225
Cl9 0.00015 0.00052 0.00002
Cl10 -0.00137 -0.00035 -0.00088
Cl11 0.00359 0.00657 0.00148
Cl12 0.00170 -0.00084 0.00201
Cl13 -0.00020 -0.00117 0.00069
Cl14 0.00608 -0.00093 -0.00014
Cl15 -0.00020 -0.00033 0.00023
Cl16 -0.00046 -0.00111 -0.00060
Cl17 -0.00062 -0.00105 -0.00014
Cl18 0.00124 -0.00054 -0.00128
Cl19 -0.00143 -0.00003 -0.00014
Cl20 0.00155 -0.00192 -0.00102
Cl21 -0.00074 -0.00166 -0.00288
Cl22 0.00046 -0.00072 -0.00016
Cl23 0.00651 0.00353 -0.00467
Cl24 -0.00017 0.00037 0.00029
Cl25 0.00107 0.00194 0.00218
Cl26 -0.00237 0.00220 -0.00160
Cl27 -0.00097 0.00054 0.00010
Cl28 -0.07356 0.00442 0.02181
Cl29 0.00091 0.00057 -0.00044
Cl30 -0.00027 0.00177 -0.00039
Cl31 0.00117 0.00007 0.00248
Cl32 -0.00379 0.00166 0.00133
Cl33 0.01971 -0.00483 0.00645
Zn1 -0.00077 0.00001 -0.00212
Zn2 -0.00001 0.00018 -0.00062
Zn3 -0.00097 0.00111 -0.00116
Dy1 0.00718 0.00121 0.00405
Dy2 -0.00028 0.00122 -0.00080
Dy3 0.02493 -0.01755 -0.01686
Bi1 0.00142 -0.00204 -0.00032
Bi2 -0.00034 0.00133 0.00144
Bi3 0.00002 0.00405 0.00266
Bi4 0.00223 -0.00241 0.00085
Bi5 0.00009 0.00061 -0.00194
Bi6 0.00874 0.01164 -0.00530

Cl28 moved by -0.01500 0.00002 0.00001
Cl1 0.00066 0.00081 -0.00064
Cl2 0.00088 0.00083 0.00035
Cl3 -0.00024 -0.00014 -0.00201
Cl4 -0.00136 0.00267 0.00536
Cl5 -0.00162 -0.00095 0.00102
Cl6 0.00051 0.00114 -0.00163
Cl7 -0.00006 0.00146 -0.00013
Cl8 0.00011 0.00057 0.00232
Cl9 0.00021 0.00057 0.00016
Cl10 -0.00095 -0.00162 -0.00021
Cl11 -0.00075 -0.00710 -0.00351
Cl12 0.00186 -0.00094 0.00220
Cl13 -0.00017 -0.00118 0.00071
Cl14 -0.00402 -0.00301 -0.00336
Cl15 -0.00022 0.00061 0.00021
Cl16 -0.00033 -0.00067 -0.00009
Cl17 -0.00042 0.00209 -0.00228
Cl18 0.00131 -0.00105 -0.00117
Cl19 -0.00142 -0.00002 0.00006
Cl20 0.00146 -0.00210 -0.00142
Cl21 -0.00004 0.00259 -0.00006
Cl22 0.00075 0.00058 -0.00067
Cl23 -0.00598 -0.00289 0.00077
Cl24 -0.00015 0.00062 0.00033
Cl25 0.00129 0.00218 0.00202
Cl26 0.00016 -0.00047 0.00084
Cl27 -0.00081 0.00057 -0.00011
Cl28 0.07309 -0.00477 -0.02231
Cl29 0.00076 0.00095 -0.00038
Cl30 -0.00030 0.00182 -0.00035
Cl31 0.00117 0.00007 0.00253
Cl32 0.00016 0.00027 0.00017
Cl33 -0.01844 0.00704 -0.00632
Zn1 -0.00087 -0.00010 -0.00216
Zn2 -0.00100 0.00005 0.00003
Zn3 -0.00078 0.00112 -0.00141
Dy1 -0.00648 0.00148 -0.00529
Dy2 -0.00044 0.00151 -0.00112
Dy3 -0.02820 0.01494 0.02006
Bi1 0.00132 -0.00202 -0.00039
Bi2 0.00162 -0.00101 0.00281
Bi3 -0.00266 0.00016 0.00196
Bi4 -0.00066 -0.00530 0.00437
Bi5 0.00001 0.00007 -0.00212
Bi6 -0.00896 -0.01142 0.01085

Cl28 moved by 0.00335 0.01462 -0.00001
Cl1 0.00396 0.01216 -0.00157
Cl2 0.00089 0.00082 0.00033
Cl3 -0.00040 0.00034 -0.00199
Cl4 -0.00204 -0.00014 0.00423
Cl5 -0.00192 -0.00116 0.00108
Cl6 0.00003 0.00084 -0.00049
Cl7 0.00015 0.00096 -0.00041
Cl8 0.00016 0.00055 0.00220
Cl9 0.00011 0.00061 -0.00027
Cl10 -0.00541 0.00375 -0.00356
Cl11 0.00806 0.01118 0.00512
Cl12 0.00177 -0.00108 0.00219
Cl13 -0.00029 -0.00102 0.00068
Cl14 0.00082 0.00576 0.00105
Cl15 -0.00051 0.00184 0.00024
Cl16 -0.00042 -0.00074 -0.00010
Cl17 -0.00301 0.00623 -0.00250
Cl18 0.00114 -0.00119 -0.00087
Cl19 -0.00142 -0.00001 -0.00006
Cl20 0.00155 -0.00203 -0.00097
Cl21 -0.00072 0.00379 -0.00021
Cl22 -0.00002 0.00138 -0.00030
Cl23 0.00288 -0.00383 -0.00311
Cl24 -0.00013 0.00050 0.00024
Cl25 0.00109 0.00145 0.00181
Cl26 -0.00246 0.00601 -0.00845
Cl27 -0.00115 0.00084 -0.00067
Cl28 -0.01245 -0.05984 0.00430
Cl29 0.00072 0.00142 -0.00057
Cl30 -0.00029 0.00181 -0.00076
Cl31 0.00122 -0.00017 0.00236
Cl32 -0.00247 -0.00141 0.00346
Cl33 -0.00065 0.00030 -0.00301
Zn1 -0.00084 -0.00021 -0.00132
Zn2 0.00022 0.00110 -0.00093
Zn3 -0.00089 0.00145 -0.00140
Dy1 0.00183 0.00977 0.00255
Dy2 -0.00032 0.00151 -0.00122
Dy3 -0.00272 0.00544 0.00346
Bi1 0.00137 -0.00191 0.00044
Bi2 0.00369 -0.01076 0.00141
Bi3 0.00020 -0.00098 -0.00057
Bi4 0.00319 -0.00758 0.00557
Bi5 0.00025 -0.00013 -0.00154
Bi6 0.00522 0.01238 -0.00589

Cl28 moved by -0.00335 -0.01462 0.00001
Cl1 -0.00299 -0.01412 0.00079
Cl2 0.00085 0.00094 0.00038
Cl3 -0.00004 -0.00080 -0.00187
Cl4 0.00158 -0.00241 -0.00405
Cl5 -0.00175 -0.00065 0.00124
Cl6 0.00049 -0.00201 -0.00272
Cl7 -0.00044 0.00217 0.00058
Cl8 0.00008 0.00065 0.00237
Cl9 0.00025 0.00047 0.00045
Cl10 0.00321 -0.00578 0.00255
Cl11 -0.00550 -0.01200 -0.00733
Cl12 0.00179 -0.00069 0.00202
Cl13 -0.00008 -0.00133 0.00072
Cl14 0.00132 -0.00967 -0.00450
Cl15 0.00009 -0.00159 0.00019
Cl16 -0.00038 -0.00104 -0.00058
Cl17 0.00188 -0.00506 0.00006
Cl18 0.00140 -0.00039 -0.00158
Cl19 -0.00143 -0.00004 -0.00002
Cl20 0.00146 -0.00199 -0.00146
Cl21 -0.00007 -0.00294 -0.00277
Cl22 0.00123 -0.00152 -0.00056
Cl23 -0.00236 0.00460 -0.00094
Cl24 -0.00019 0.00049 0.00038
Cl25 0.00127 0.00268 0.00239
Cl26 0.00025 -0.00420 0.00749
Cl27 -0.00064 0.00027 0.00066
Cl28 0.01156 0.06205 -0.00485
Cl29 0.00095 0.00010 -0.00024
Cl30 -0.00028 0.00177 0.00003
Cl31 0.00112 0.00032 0.00266
Cl32 -0.00117 0.00334 -0.00196
Cl33 0.00239 0.00153 0.00349
Zn1 -0.00080 0.00013 -0.00298
Zn2 -0.00123 -0.00089 0.00036
Zn3 -0.00087 0.00078 -0.00118
Dy1 -0.00117 -0.00713 -0.00377
Dy2 -0.00041 0.00122 -0.00072
Dy3 0.00028 -0.00902 -0.00110
Bi1 0.00137 -0.00214 -0.00118
Bi2 -0.00247 0.01121 0.00282
Bi3 -0.00289 0.00516 0.00524
Bi4 -0.00160 -0.00003 -0.00034
Bi5 -0.00015 0.00081 -0.00253
Bi6 -0.00595 -0.01323 0.01235

Cl28 moved by 0.00146 0.00360 0.01449
Cl1 -0.00130 -0.00463 -0.00042
Cl2 0.00092 0.00070 0.00073
Cl3 -0.00031 -0.00012 -0.00158
Cl4 -0.00500 0.00653 0.00822
Cl5 -0.00193 -0.00108 0.00329
Cl6 0.00100 -0.00042 -0.00481
Cl7 0.00136 -0.00069 0.00077
Cl8 -0.00008 0.00068 0.00313
Cl9 0.00048 0.00019 0.00152
Cl10 -0.00077 -0.00025 -0.00063
Cl11 0.00638 0.01035 -0.00106
Cl12 0.00128 -0.00110 0.00308
Cl13 0.00003 -0.00113 0.00126
Cl14 -0.00090 0.00378 -0.00042
Cl15 -0.00036 0.00037 -0.00007
Cl16 -0.00030 -0.00037 0.00058
Cl17 -0.00100 0.00233 -0.00537
Cl18 0.00113 0.00133 -0.00005
Cl19 -0.00140 0.00017 0.00146
Cl20 0.00211 -0.00139 0.00078
Cl21 -0.00036 0.00179 -0.00094
Cl22 0.00101 0.00037 -0.00174
Cl23 -0.00002 -0.00189 -0.00174
Cl24 -0.00016 0.00071 0.00067
Cl25 0.00041 0.00093 0.00322
Cl26 -0.00044 -0.00701 0.00586
Cl27 -0.00055 0.00031 0.00083
Cl28 0.01503 -0.01496 -0.06724
Cl29 0.00067 0.00077 0.00025
Cl30 -0.00034 0.00160 0.00086
Cl31 0.00131 -0.00025 0.00310
Cl32 -0.00680 -0.00164 0.01965
Cl33 0.00768 -0.00430 -0.00047
Zn1 -0.00071 0.00064 -0.00412
Zn2 0.00200 0.00095 -0.00368
Zn3 -0.00146 0.00153 -0.00355
Dy1 -0.00161 0.00212 -0.00502
Dy2 -0.00018 0.00071 -0.00393
Dy3 -0.01471 0.00864 0.02512
Bi1 0.00104 -0.00148 -0.00372
Bi2 0.00037 -0.00275 0.00238
Bi3 -0.00044 -0.00249 0.00446
Bi4 -0.00001 0.00014 0.00564
Bi5 -0.00013 0.00024 -0.00435
Bi6 -0.00294 0.00008 0.01804

Cl28 moved by -0.00146 -0.00360 -0.01449
Cl1 0.00237 0.00297 -0.00036
Cl2 0.00082 0.00107 -0.00003
Cl3 -0.00013 -0.00034 -0.00230
Cl4 0.00470 -0.00935 -0.00827
Cl5 -0.00174 -0.00072 -0.00101
Cl6 -0.00049 -0.00068 0.00165
Cl7 -0.00171 0.00390 -0.00062
Cl8 0.00032 0.00052 0.00143
Cl9 -0.00013 0.00090 -0.00136
Cl10 -0.00156 -0.00171 -0.00048
Cl11 -0.00362 -0.01095 -0.00089
Cl12 0.00228 -0.00068 0.00112
Cl13 -0.00040 -0.00123 0.00013
Cl14 0.00293 -0.00767 -0.00305
Cl15 -0.00006 -0.00011 0.00052
Cl16 -0.00050 -0.00142 -0.00126
Cl17 -0.00003 -0.00131 0.00299
Cl18 0.00143 -0.00299 -0.00242
Cl19 -0.00145 -0.00022 -0.00155
Cl20 0.00090 -0.00262 -0.00319
Cl21 -0.00045 -0.00090 -0.00203
Cl22 0.00019 -0.00051 0.00092
Cl23 0.00061 0.00260 -0.00231
Cl24 -0.00016 0.00028 -0.00006
Cl25 0.00194 0.00317 0.00097
Cl26 -0.00176 0.00896 -0.00679
Cl27 -0.00123 0.00080 -0.00084
Cl28 -0.01538 0.01548 0.06736
Cl29 0.00100 0.00076 -0.00105
Cl30 -0.00023 0.00199 -0.00161
Cl31 0.00103 0.00039 0.00190
Cl32 0.00300 0.00353 -0.01738
Cl33 -0.00610 0.00623 0.00100
Zn1 -0.00092 -0.00073 -0.00014
Zn2 -0.00295 -0.00071 0.00310
Zn3 -0.00031 0.00070 0.00099
Dy1 0.00202 0.00042 0.00320
Dy2 -0.00055 0.00203 0.00203
Dy3 0.01156 -0.01164 -0.02253
Bi1 0.00170 -0.00259 0.00304
Bi2 0.00090 0.00310 0.00188
Bi3 -0.00223 0.00675 0.00009
Bi4 0.00161 -0.00785 -0.00051
Bi5 0.00024 0.00045 0.00029
Bi6 0.00250 -0.00007 -0.01258

Cl29 moved by 0.01500 -0.00002 -0.00001
Cl1 0.00049 -0.00087 -0.00053
Cl2 0.00083 0.00040 0.00046
Cl3 -0.00017 -0.00020 -0.00208
Cl4 -0.00037 -0.00214 0.00017
Cl5 -0.00195 -0.00129 0.00131
Cl6 0.00026 -0.00085 -0.00248
Cl7 -0.00023 0.00163 0.00007
Cl8 0.00003 0.00066 0.00251
Cl9 0.00003 0.00037 0.00020
Cl10 -0.00118 -0.00099 -0.00072
Cl11 0.00150 -0.00020 -0.00114
Cl12 0.00184 -0.00087 0.00198
Cl13 -0.00021 -0.00466 0.00556
Cl14 0.00091 -0.00187 -0.00182
Cl15 0.00424 0.00106 0.00166
Cl16 0.00095 0.00392 -0.00266
Cl17 0.00012 0.00061 0.00105
Cl18 0.00116 -0.00217 -0.00124
Cl19 -0.00185 0.00149 -0.00083
Cl20 0.00150 -0.00196 -0.00106
Cl21 -0.00054 0.00055 -0.00128
Cl22 -0.00095 -0.00023 -0.00470
Cl23 0.00037 0.00009 -0.00196
Cl24 -0.00148 0.00081 0.00176
Cl25 0.00124 0.00214 0.00188
Cl26 0.00246 0.00109 -0.00163
Cl27 0.01510 -0.00287 -0.00359
Cl28 -0.00074 0.00020 -0.00011
Cl29 -0.06580 -0.00745 0.02980
Cl30 0.00104 0.00006 -0.00200
Cl31 0.00107 0.00010 0.00235
Cl32 -0.00178 0.00090 0.00071
Cl33 0.00073 -0.00060 0.00093
Zn1 -0.00047 0.00028 -0.00152
Zn2 -0.00062 -0.00002 -0.00020
Zn3 -0.00049 0.00103 -0.00104
Dy1 0.00045 0.00230 0.00022
Dy2 0.00145 0.00257 -0.00168
Dy3 -0.00105 -0.00126 0.00058
Bi1 0.00253 -0.00075 -0.00068
Bi2 0.00095 -0.00015 0.00271
Bi3 0.00401 0.01052 0.00831
Bi4 0.00978 -0.00805 0.00703
Bi5 0.02536 0.00606 -0.03962
Bi6 -0.00050 0.00065 0.00332

Cl29 moved by -0.01500 0.00002 0.00001
Cl1 0.00055 -0.00089 -0.00024
Cl2 0.00090 0.00136 0.00025
Cl3 -0.00028 -0.00026 -0.00179
Cl4 -0.00009 -0.00048 0.00004
Cl5 -0.00172 -0.00052 0.00098
Cl6 0.00025 -0.00027 -0.00075
Cl7 -0.00008 0.00153 0.00008
Cl8 0.00022 0.00054 0.00206
Cl9 0.00033 0.00072 -0.00003
Cl10 -0.00111 -0.00101 -0.00035
Cl11 0.00137 -0.00027 -0.00085
Cl12 0.00172 -0.00091 0.00223
Cl13 -0.00016 0.00235 -0.00420
Cl14 0.00111 -0.00213 -0.00170
Cl15 -0.00465 -0.00072 -0.00111
Cl16 -0.00173 -0.00563 0.00194
Cl17 -0.00116 0.00043 -0.00343
Cl18 0.00139 0.00059 -0.00124
Cl19 -0.00099 -0.00156 0.00076
Cl20 0.00151 -0.00206 -0.00137
Cl21 -0.00025 0.00033 -0.00168
Cl22 0.00220 0.00010 0.00381
Cl23 0.00020 0.00064 -0.00208
Cl24 0.00117 0.00021 -0.00112
Cl25 0.00112 0.00197 0.00232
Cl26 -0.00467 0.00063 0.00084
Cl27 -0.01675 0.00376 0.00328
Cl28 -0.00089 0.00048 0.00018
Cl29 0.06703 0.00922 -0.02983
Cl30 -0.00164 0.00356 0.00128
Cl31 0.00128 0.00004 0.00266
Cl32 -0.00187 0.00103 0.00088
Cl33 0.00085 0.00251 -0.00047
Zn1 -0.00118 -0.00037 -0.00277
Zn2 -0.00037 0.00025 -0.00038
Zn3 -0.00127 0.00119 -0.00154
Dy1 0.00028 0.00040 -0.00121
Dy2 -0.00220 0.00017 -0.00023
Dy3 -0.00123 -0.00235 0.00158
Bi1 0.00021 -0.00331 0.00000
Bi2 0.00030 0.00054 0.00153
Bi3 -0.00676 -0.00627 -0.00359
Bi4 -0.00789 0.00009 -0.00146
Bi5 -0.02517 -0.00531 0.03455
Bi6 0.00012 -0.00031 0.00216

Cl29 moved by 0.00335 0.01462 -0.00001
Cl1 0.00061 -0.00128 -0.00027
Cl2 0.00081 0.00167 0.00028
Cl3 -0.00022 -0.00030 -0.00190
Cl4 0.00025 0.00306 -0.00055
Cl5 -0.00209 -0.00010 0.00127
Cl6 0.00127 0.00031 0.00377
Cl7 -0.00167 0.00357 -0.00072
Cl8 -0.00008 0.00145 0.00228
Cl9 -0.00006 0.00047 0.00071
Cl10 -0.00121 -0.00139 -0.00006
Cl11 -0.00004 0.00154 0.00005
Cl12 0.00180 -0.00087 0.00199
Cl13 -0.00086 -0.00014 -0.00242
Cl14 0.00101 -0.00218 -0.00198
Cl15 0.00188 -0.00158 0.00146
Cl16 0.00440 0.00725 -0.00609
Cl17 -0.00135 0.00063 -0.00472
Cl18 0.00136 0.00078 -0.00078
Cl19 -0.00150 0.00025 -0.00064
Cl20 0.00146 -0.00202 -0.00134
Cl21 -0.00021 0.00029 -0.00192
Cl22 0.00027 -0.00237 -0.00261
Cl23 0.00011 0.00120 -0.00210
Cl24 -0.00265 0.00314 0.00651
Cl25 0.00115 0.00203 0.00212
Cl26 -0.00150 0.00580 -0.00155
Cl27 -0.00070 0.00015 0.00293
Cl28 -0.00098 0.00101 -0.00015
Cl29 -0.02229 -0.03941 0.01482
Cl30 0.00077 0.00050 -0.00124
Cl31 0.00119 -0.00012 0.00249
Cl32 -0.00186 0.00127 0.00075
Cl33 0.00108 0.00263 -0.00074
Zn1 -0.00060 0.00045 -0.00221
Zn2 -0.00050 0.00011 -0.00021
Zn3 -0.00076 0.00123 -0.00093
Dy1 0.00151 -0.00325 0.00000
Dy2 0.00097 -0.00086 0.00029
Dy3 -0.00125 -0.00352 0.00258
Bi1 0.00317 -0.00404 -0.00177
Bi2 0.00040 0.00180 0.00233
Bi3 0.00066 0.01043 0.00396
Bi4 0.00476 -0.00271 0.00752
Bi5 0.01042 0.01443 -0.02237
Bi6 0.00106 -0.00129 0.00118

Cl29 moved by -0.00335 -0.01462 0.00001
Cl1 0.00043 -0.00049 -0.00050
Cl2 0.00093 0.00011 0.00043
Cl3 -0.00022 -0.00016 -0.00196
Cl4 -0.00069 -0.00559 0.00074
Cl5 -0.00158 -0.00171 0.00101
Cl6 -0.00074 -0.00141 -0.00687
Cl7 0.00141 -0.00049 0.00087
Cl8 0.00033 -0.00025 0.00228
Cl9 0.00042 0.00063 -0.00053
Cl10 -0.00108 -0.00061 -0.00100
Cl11 0.00286 -0.00197 -0.00202
Cl12 0.00176 -0.00091 0.00223
Cl13 0.00047 -0.00224 0.00378
Cl14 0.00102 -0.00182 -0.00154
Cl15 -0.00226 0.00186 -0.00103
Cl16 -0.00499 -0.00876 0.00522
Cl17 0.00030 0.00041 0.00233
Cl18 0.00118 -0.00234 -0.00170
Cl19 -0.00135 -0.00035 0.00059
Cl20 0.00155 -0.00200 -0.00108
Cl21 -0.00058 0.00059 -0.00104
Cl22 0.00096 0.00226 0.00174
Cl23 0.00046 -0.00046 -0.00193
Cl24 0.00234 -0.00220 -0.00602
Cl25 0.00121 0.00209 0.00210
Cl26 -0.00077 -0.00411 0.00080
Cl27 -0.00119 0.00103 -0.00295
Cl28 -0.00065 -0.00033 0.00022
Cl29 0.02375 0.04045 -0.01590
Cl30 -0.00138 0.00315 0.00055
Cl31 0.00115 0.00026 0.00253
Cl32 -0.00179 0.00066 0.00086
Cl33 0.00050 -0.00069 0.00118
Zn1 -0.00105 -0.00055 -0.00211
Zn2 -0.00049 0.00011 -0.00039
Zn3 -0.00101 0.00100 -0.00167
Dy1 -0.00077 0.00592 -0.00097
Dy2 -0.00168 0.00363 -0.00216
Dy3 -0.00103 -0.00011 -0.00042
Bi1 -0.00044 -0.00008 0.00108
Bi2 0.00086 -0.00138 0.00189
Bi3 -0.00318 -0.00580 0.00115
Bi4 -0.00325 -0.00499 -0.00229
Bi5 -0.01029 -0.01397 0.01823
Bi6 -0.00142 0.00159 0.00426

Cl29 moved by 0.00146 0.00360 0.01449
Cl1 0.00080 -0.00111 0.00030
Cl2 0.00091 0.00169 -0.00027
Cl3 -0.00097 -0.00046 0.00014
Cl4 0.00071 0.00443 -0.00152
Cl5 -0.00210 -0.00075 -0.00196
Cl6 0.00113 0.00108 0.00514
Cl7 -0.00073 0.00174 -0.00322
Cl8 0.00011 0.00098 0.00196
Cl9 0.00015 0.00135 0.00106
Cl10 -0.00065 -0.00104 0.00124
Cl11 -0.00030 0.00197 0.00043
Cl12 0.00118 -0.00120 0.00376
Cl13 0.00117 -0.00692 0.00462
Cl14 0.00106 -0.00189 -0.00101
Cl15 0.00141 0.00077 0.00145
Cl16 -0.00056 -0.00341 -0.00436
Cl17 0.00020 -0.00003 0.00187
Cl18 0.00135 -0.00059 -0.00469
Cl19 -0.00073 -0.00474 0.00322
Cl20 0.00213 -0.00180 0.00016
Cl21 -0.00015 0.00029 -0.00034
Cl22 0.00213 -0.00018 0.01797
Cl23 -0.00007 0.00075 -0.00126
Cl24 -0.00250 0.00701 0.00655
Cl25 0.00051 0.00139 0.00407
Cl26 0.00092 -0.00264 -0.00119
Cl27 -0.00335 0.00405 -0.00236
Cl28 -0.00088 0.00035 0.00067
Cl29 0.02008 -0.00130 -0.09641
Cl30 -0.00447 0.00783 0.00508
Cl31 0.00131 -0.00009 0.00384
Cl32 -0.00193 0.00113 0.00301
Cl33 0.00067 -0.00061 0.00071
Zn1 -0.00146 -0.00059 -0.00659
Zn2 -0.00013 0.00022 -0.00329
Zn3 -0.00147 0.00166 -0.00491
Dy1 0.00202 0.00133 0.00443
Dy2 -0.00062 0.00473 0.00449
Dy3 -0.00115 -0.00061 -0.00224
Bi1 0.00341 -0.00830 0.00284
Bi2 0.00067 0.00067 -0.00245
Bi3 -0.00197 -0.00309 0.00666
Bi4 -0.00246 0.00163 0.01001
Bi5 -0.01663 -0.00392 0.04458
Bi6 0.00124 -0.00175 -0.00216

Cl29 moved by -0.00146 -0.00360 -0.01449
Cl1 0.00024 -0.00066 -0.00107
Cl2 0.00083 0.00006 0.00098
Cl3 0.00053 0.00000 -0.00401
Cl4 -0.00116 -0.00694 0.00170
Cl5 -0.00157 -0.00105 0.00428
Cl6 -0.00059 -0.00218 -0.00822
Cl7 0.00041 0.00144 0.00337
Cl8 0.00013 0.00022 0.00261
Cl9 0.00021 -0.00027 -0.00088
Cl10 -0.00163 -0.00096 -0.00231
Cl11 0.00312 -0.00240 -0.00242
Cl12 0.00239 -0.00057 0.00044
Cl13 -0.00158 0.00469 -0.00333
Cl14 0.00098 -0.00211 -0.00251
Cl15 -0.00176 -0.00050 -0.00100
Cl16 -0.00027 0.00157 0.00377
Cl17 -0.00125 0.00107 -0.00430
Cl18 0.00119 -0.00103 0.00222
Cl19 -0.00213 0.00474 -0.00333
Cl20 0.00087 -0.00222 -0.00259
Cl21 -0.00064 0.00059 -0.00262
Cl22 -0.00093 0.00001 -0.01808
Cl23 0.00064 -0.00001 -0.00278
Cl24 0.00223 -0.00622 -0.00618
Cl25 0.00185 0.00273 0.00013
Cl26 -0.00310 0.00446 0.00036
Cl27 0.00150 -0.00294 0.00248
Cl28 -0.00075 0.00035 -0.00061
Cl29 -0.02046 0.00193 0.09733
Cl30 0.00397 -0.00431 -0.00588
Cl31 0.00103 0.00023 0.00116
Cl32 -0.00172 0.00080 -0.00143
Cl33 0.00091 0.00255 -0.00028
Zn1 -0.00018 0.00052 0.00232
Zn2 -0.00087 -0.00001 0.00272
Zn3 -0.00028 0.00056 0.00235
Dy1 -0.00126 0.00129 -0.00540
Dy2 -0.00012 -0.00200 -0.00648
Dy3 -0.00114 -0.00304 0.00445
Bi1 -0.00070 0.00425 -0.00363
Bi2 0.00058 -0.00025 0.00670
Bi3 -0.00056 0.00780 -0.00163
Bi4 0.00428 -0.00948 -0.00453
Bi5 0.01836 0.00524 -0.05152
Bi6 -0.00159 0.00205 0.00765

Cl30 moved by 0.01500 -0.00002 -0.00001
Cl1 0.00053 -0.00089 -0.00044
Cl2 0.00062 -0.00064 0.00051
Cl3 -0.00012 -0.00020 -0.00207
Cl4 -0.00021 -0.00152 0.00005
Cl5 -0.00188 -0.00052 0.00116
Cl6 0.00025 -0.00064 -0.00185
Cl7 -0.00017 0.00153 0.00036
Cl8 -0.00032 0.00029 0.00283
Cl9 0.00172 0.00849 0.00248
Cl10 -0.00112 -0.00098 -0.00057
Cl11 0.00149 -0.00032 -0.00108
Cl12 0.00168 -0.00083 0.00207
Cl13 0.00389 0.00052 0.00301
Cl14 0.00102 -0.00198 -0.00180
Cl15 -0.00025 0.00030 0.00025
Cl16 -0.00056 -0.00297 -0.00081
Cl17 -0.00049 0.00057 -0.00118
Cl18 0.00129 -0.00087 -0.00104
Cl19 -0.00129 -0.00056 -0.00021
Cl20 0.00180 -0.00220 -0.00128
Cl21 -0.00039 0.00046 -0.00148
Cl22 0.00032 0.00007 -0.00086
Cl23 0.00032 0.00037 -0.00208
Cl24 0.00595 0.00220 -0.00097
Cl25 0.00121 0.00289 0.00134
Cl26 -0.00109 0.00097 -0.00032
Cl27 -0.00298 0.00067 0.00349
Cl28 -0.00080 0.00033 -0.00002
Cl29 0.00217 0.00155 -0.00509
Cl30 -0.06842 -0.02374 -0.03186
Cl31 0.01442 -0.00284 0.00528
Cl32 -0.00176 0.00100 0.00065
Cl33 0.00081 0.00087 0.00030
Zn1 0.02708 0.01004 0.03482
Zn2 -0.00076 -0.00038 0.00012
Zn3 -0.00051 0.00224 -0.00113
Dy1 0.00017 0.00152 -0.00059
Dy2 -0.00087 0.00185 -0.00209
Dy3 -0.00116 -0.00190 0.00116
Bi1 0.00890 0.00928 -0.00467
Bi2 0.00053 0.00015 0.00237
Bi3 -0.00110 0.00298 0.00309
Bi4 0.00193 -0.00450 0.00167
Bi5 0.00851 -0.00291 -0.00662
Bi6 -0.00035 0.00029 0.00309

Cl30 moved by -0.01500 0.00002 0.00001
Cl1 0.00052 -0.00087 -0.00033
Cl2 0.00113 0.00247 0.00019
Cl3 -0.00032 -0.00026 -0.00180
Cl4 -0.00026 -0.00107 0.00016
Cl5 -0.00181 -0.00127 0.00113
Cl6 0.00026 -0.00047 -0.00134
Cl7 -0.00014 0.00163 -0.00021
Cl8 0.00056 0.00089 0.00174
Cl9 -0.00132 -0.00743 -0.00237
Cl10 -0.00116 -0.00102 -0.00050
Cl11 0.00136 -0.00014 -0.00090
Cl12 0.00189 -0.00094 0.00213
Cl13 -0.00424 -0.00277 -0.00158
Cl14 0.00101 -0.00201 -0.00172
Cl15 -0.00016 -0.00003 0.00018
Cl16 -0.00022 0.00123 0.00014
Cl17 -0.00055 0.00047 -0.00122
Cl18 0.00126 -0.00072 -0.00142
Cl19 -0.00155 0.00051 0.00012
Cl20 0.00121 -0.00182 -0.00116
Cl21 -0.00041 0.00042 -0.00148
Cl22 0.00089 -0.00020 0.00003
Cl23 0.00025 0.00037 -0.00195
Cl24 -0.00626 -0.00132 0.00171
Cl25 0.00111 0.00117 0.00296
Cl26 -0.00111 0.00081 -0.00049
Cl27 0.00119 0.00044 -0.00360
Cl28 -0.00083 0.00035 0.00009
Cl29 -0.00051 -0.00004 0.00434
Cl30 0.06855 0.02753 0.03241
Cl31 -0.01211 0.00310 -0.00049
Cl32 -0.00189 0.00092 0.00094
Cl33 0.00077 0.00106 0.00014
Zn1 -0.02918 -0.01058 -0.04079
Zn2 -0.00023 0.00063 -0.00068
Zn3 -0.00126 -0.00003 -0.00144
Dy1 0.00057 0.00116 -0.00040
Dy2 0.00016 0.00084 0.00018
Dy3 -0.00112 -0.00172 0.00101
Bi1 -0.00605 -0.01340 0.00403
Bi2 0.00073 0.00025 0.00187
Bi3 -0.00158 0.00122 0.00152
Bi4 -0.00036 -0.00318 0.00352
Bi5 -0.00877 0.00381 0.00294
Bi6 -0.00002 0.00003 0.00237

Cl30 moved by 0.00335 0.01462 -0.00001
Cl1 0.00059 -0.00107 -0.00039
Cl2 0.00379 0.01316 -0.00026
Cl3 -0.00036 -0.00035 -0.00129
Cl4 -0.00032 -0.00053 -0.00021
Cl5 -0.00365 0.00166 -0.00125
Cl6 0.00033 -0.00053 -0.00159
Cl7 -0.00020 0.00098 -0.00190
Cl8 -0.00101 0.00165 0.00241
Cl9 0.00778 0.01333 0.00485
Cl10 -0.00111 -0.00129 -0.00064
Cl11 0.00133 0.00000 -0.00121
Cl12 0.00186 -0.00063 0.00176
Cl13 0.00203 0.00637 0.00315
Cl14 0.00102 -0.00194 -0.00174
Cl15 -0.00035 0.00004 0.00027
Cl16 -0.00006 0.00115 -0.00037
Cl17 -0.00047 0.00049 -0.00111
Cl18 0.00116 -0.00010 -0.00167
Cl19 -0.00342 0.00344 0.00130
Cl20 0.00169 -0.00152 -0.00130
Cl21 -0.00035 0.00062 -0.00131
Cl22 0.00084 0.00012 0.00010
Cl23 0.00032 0.00043 -0.00215
Cl24 0.00295 -0.00292 -0.00195
Cl25 0.00165 0.00071 -0.00016
Cl26 -0.00097 0.00023 -0.00049
Cl27 -0.00112 -0.00151 0.00075
Cl28 -0.00084 0.00036 -0.00018
Cl29 -0.00056 0.00001 0.00506
Cl30 -0.04029 -0.04556 -0.02113
Cl31 0.00183 -0.00093 0.00143
Cl32 -0.00181 0.00102 0.00045
Cl33 0.00075 0.00058 -0.00015
Zn1 0.01675 0.01218 0.02334
Zn2 -0.00080 -0.00092 0.00116
Zn3 -0.00036 -0.00021 -0.00038
Dy1 0.00049 0.00098 0.00161
Dy2 0.00222 -0.00635 -0.00101
Dy3 -0.00109 -0.00211 0.00135
Bi1 0.00459 0.00689 -0.00361
Bi2 0.00070 0.00062 0.00121
Bi3 -0.00152 0.00008 0.00190
Bi4 0.00022 -0.00159 0.00182
Bi5 0.00606 0.00266 -0.00989
Bi6 -0.00029 0.00028 0.00342

Cl30 moved by -0.00335 -0.01462 0.00001
Cl1 0.00045 -0.00069 -0.00038
Cl2 -0.00213 -0.01164 0.00097
Cl3 -0.00008 -0.00011 -0.00258
Cl4 -0.00015 -0.00208 0.00042
Cl5 0.00002 -0.00349 0.00360
Cl6 0.00018 -0.00058 -0.00160
Cl7 -0.00011 0.00218 0.00209
Cl8 0.00126 -0.00043 0.00214
Cl9 -0.00763 -0.01253 -0.00487
Cl10 -0.00117 -0.00071 -0.00042
Cl11 0.00152 -0.00047 -0.00076
Cl12 0.00171 -0.00116 0.00244
Cl13 -0.00225 -0.00861 -0.00164
Cl14 0.00101 -0.00205 -0.00178
Cl15 -0.00006 0.00023 0.00016
Cl16 -0.00073 -0.00299 -0.00032
Cl17 -0.00057 0.00055 -0.00129
Cl18 0.00139 -0.00150 -0.00078
Cl19 0.00050 -0.00341 -0.00140
Cl20 0.00133 -0.00251 -0.00115
Cl21 -0.00044 0.00026 -0.00165
Cl22 0.00037 -0.00026 -0.00094
Cl23 0.00025 0.00030 -0.00188
Cl24 -0.00333 0.00392 0.00257
Cl25 0.00068 0.00335 0.00449
Cl26 -0.00123 0.00156 -0.00031
Cl27 -0.00065 0.00261 -0.00085
Cl28 -0.00079 0.00032 0.00025
Cl29 0.00224 0.00151 -0.00588
Cl30 0.04040 0.05038 0.02021
Cl31 0.00063 0.00099 0.00361
Cl32 -0.00184 0.00090 0.00114
Cl33 0.00084 0.00135 0.00060
Zn1 -0.01866 -0.01203 -0.02815
Zn2 -0.00019 0.00119 -0.00171
Zn3 -0.00139 0.00250 -0.00216
Dy1 0.00024 0.00170 -0.00265
Dy2 -0.00298 0.00913 -0.00094
Dy3 -0.00120 -0.00150 0.00081
Bi1 -0.00215 -0.01213 0.00360
Bi2 0.00055 -0.00023 0.00303
Bi3 -0.00115 0.00415 0.00271
Bi4 0.00136 -0.00613 0.00338
Bi5 -0.00595 -0.00186 0.00584
Bi6 -0.00009 0.00004 0.00202

Cl30 moved by 0.00146 0.00360 0.01449
Cl1 0.00052 -0.00100 0.00023
Cl2 -0.00039 -0.00182 0.00007
Cl3 -0.00058 -0.00027 -0.00078
Cl4 -0.00021 -0.00101 0.00040
Cl5 -0.00198 -0.00053 0.00074
Cl6 0.00005 0.00010 0.00050
Cl7 -0.00006 0.00122 0.00061
Cl8 0.00113 0.00054 0.00027
Cl9 0.00751 0.01651 -0.00038
Cl10 -0.00064 -0.00080 0.00092
Cl11 0.00132 -0.00002 0.00068
Cl12 0.00205 -0.00174 0.00197
Cl13 0.00010 0.00529 0.00129
Cl14 0.00098 -0.00152 -0.00119
Cl15 -0.00065 0.00068 0.00081
Cl16 -0.00006 0.00134 0.00002
Cl17 -0.00023 0.00015 0.00089
Cl18 0.00133 -0.00061 -0.00076
Cl19 -0.00177 -0.00034 -0.00250
Cl20 0.00128 -0.00314 -0.00180
Cl21 -0.00034 0.00062 -0.00073
Cl22 0.00037 0.00049 0.00115
Cl23 0.00012 -0.00005 -0.00114
Cl24 0.00022 -0.00232 -0.00034
Cl25 -0.00097 -0.00284 0.01847
Cl26 -0.00101 0.00006 0.00017
Cl27 -0.00387 -0.00179 0.01900
Cl28 -0.00084 -0.00004 0.00131
Cl29 -0.00105 0.00008 0.00656
Cl30 -0.04251 -0.02400 -0.10353
Cl31 0.00671 -0.00417 0.00548
Cl32 -0.00203 0.00040 0.00239
Cl33 0.00078 0.00017 0.00164
Zn1 0.03204 0.01276 0.04571
Zn2 0.00028 0.00472 -0.00074
Zn3 -0.00001 0.00462 0.00091
Dy1 0.00024 0.00204 -0.00203
Dy2 -0.00125 -0.00078 0.00116
Dy3 -0.00119 -0.00083 -0.00200
Bi1 0.00220 0.00124 0.01255
Bi2 0.00073 -0.00081 -0.00069
Bi3 -0.00141 -0.00042 -0.00137
Bi4 0.00083 -0.00226 -0.00379
Bi5 0.00183 -0.00019 0.00050
Bi6 0.00042 0.00029 -0.00262

Cl30 moved by -0.00146 -0.00360 -0.01449
Cl1 0.00052 -0.00077 -0.00100
Cl2 0.00214 0.00367 0.00063
Cl3 0.00013 -0.00019 -0.00308
Cl4 -0.00025 -0.00159 -0.00020
Cl5 -0.00170 -0.00125 0.00153
Cl6 0.00046 -0.00122 -0.00370
Cl7 -0.00025 0.00193 -0.00047
Cl8 -0.00089 0.00067 0.00430
Cl9 -0.00729 -0.01564 0.00053
Cl10 -0.00164 -0.00120 -0.00199
Cl11 0.00154 -0.00043 -0.00267
Cl12 0.00150 -0.00004 0.00225
Cl13 -0.00043 -0.00750 0.00013
Cl14 0.00105 -0.00247 -0.00233
Cl15 0.00023 -0.00041 -0.00037
Cl16 -0.00072 -0.00311 -0.00072
Cl17 -0.00082 0.00089 -0.00328
Cl18 0.00121 -0.00099 -0.00172
Cl19 -0.00107 0.00028 0.00241
Cl20 0.00173 -0.00089 -0.00062
Cl21 -0.00046 0.00027 -0.00223
Cl22 0.00084 -0.00061 -0.00197
Cl23 0.00045 0.00078 -0.00290
Cl24 -0.00052 0.00327 0.00092
Cl25 0.00338 0.00706 -0.01470
Cl26 -0.00118 0.00171 -0.00097
Cl27 0.00199 0.00282 -0.01827
Cl28 -0.00079 0.00072 -0.00124
Cl29 0.00269 0.00143 -0.00728
Cl30 0.04549 0.02867 0.10603
Cl31 -0.00442 0.00431 -0.00047
Cl32 -0.00162 0.00153 -0.00080
Cl33 0.00080 0.00175 -0.00120
Zn1 -0.03684 -0.01395 -0.05375
Zn2 -0.00128 -0.00451 0.00015
Zn3 -0.00175 -0.00237 -0.00349
Dy1 0.00050 0.00065 0.00106
Dy2 0.00053 0.00346 -0.00306
Dy3 -0.00110 -0.00279 0.00417
Bi1 0.00052 -0.00539 -0.01323
Bi2 0.00053 0.00121 0.00492
Bi3 -0.00125 0.00461 0.00601
Bi4 0.00077 -0.00540 0.00892
Bi5 -0.00191 0.00101 -0.00435
Bi6 -0.00080 0.00003 0.00811

Cl31 moved by 0.01500 -0.00002 -0.00001
Cl1 0.00063 -0.00091 -0.00046
Cl2 0.00078 0.00023 0.00041
Cl3 -0.00019 -0.00027 -0.00201
Cl4 -0.00023 -0.00132 0.00013
Cl5 -0.00175 -0.00111 0.00129
Cl6 0.00026 -0.00054 -0.00150
Cl7 -0.00015 0.00157 0.00021
Cl8 0.00022 0.00030 0.00240
Cl9 0.00208 -0.00274 0.00098
Cl10 -0.00068 -0.00096 -0.00043
Cl11 0.00143 -0.00022 -0.00093
Cl12 0.00247 0.00159 0.00038
Cl13 -0.00038 -0.00178 -0.00049
Cl14 0.00103 -0.00194 -0.00177
Cl15 -0.00022 0.00018 0.00026
Cl16 -0.00042 -0.00092 -0.00030
Cl17 -0.00051 0.00048 -0.00107
Cl18 0.00125 -0.00092 -0.00128
Cl19 -0.00113 0.00345 0.00248
Cl20 0.00792 -0.00984 -0.00009
Cl21 -0.00028 0.00036 -0.00142
Cl22 0.00059 -0.00004 -0.00037
Cl23 0.00032 0.00048 -0.00202
Cl24 -0.00033 0.00087 0.00010
Cl25 0.01536 0.00404 -0.00321
Cl26 -0.00111 0.00087 -0.00037
Cl27 -0.00121 0.00079 0.00033
Cl28 -0.00081 0.00040 0.00016
Cl29 0.00073 0.00080 -0.00027
Cl30 0.01301 -0.00069 0.00481
Cl31 -0.10749 0.02372 0.00984
Cl32 -0.00153 0.00133 0.00125
Cl33 0.00080 0.00094 0.00032
Zn1 0.06391 -0.03757 -0.00719
Zn2 -0.00355 -0.00261 -0.00246
Zn3 0.00642 0.02264 -0.00284
Dy1 0.00037 0.00144 -0.00068
Dy2 0.00030 0.00239 -0.00084
Dy3 -0.00132 -0.00170 0.00075
Bi1 0.00185 -0.00039 -0.00201
Bi2 0.00040 0.00022 0.00213
Bi3 -0.00131 0.00203 0.00223
Bi4 0.00083 -0.00386 0.00225
Bi5 0.00219 -0.00059 -0.00178
Bi6 -0.00057 -0.00020 0.00308

Cl31 moved by -0.01500 0.00002 0.00001
Cl1 0.00041 -0.00086 -0.00032
Cl2 0.00095 0.00152 0.00030
Cl3 -0.00025 -0.00019 -0.00186
Cl4 -0.00023 -0.00128 0.00007
Cl5 -0.00192 -0.00069 0.00101
Cl6 0.00025 -0.00058 -0.00171
Cl7 -0.00015 0.00159 -0.00005
Cl8 0.00003 0.00090 0.00217
Cl9 -0.00171 0.00385 -0.00084
Cl10 -0.00161 -0.00104 -0.00064
Cl11 0.00142 -0.00024 -0.00106
Cl12 0.00106 -0.00337 0.00383
Cl13 0.00001 -0.00057 0.00189
Cl14 0.00100 -0.00206 -0.00175
Cl15 -0.00019 0.00009 0.00018
Cl16 -0.00038 -0.00086 -0.00039
Cl17 -0.00053 0.00056 -0.00134
Cl18 0.00130 -0.00068 -0.00119
Cl19 -0.00174 -0.00352 -0.00259
Cl20 -0.00489 0.00591 -0.00233
Cl21 -0.00052 0.00052 -0.00154
Cl22 0.00062 -0.00009 -0.00047
Cl23 0.00025 0.00026 -0.00202
Cl24 0.00001 0.00013 0.00050
Cl25 -0.01298 0.00003 0.00714
Cl26 -0.00109 0.00091 -0.00043
Cl27 -0.00058 0.00032 -0.00034
Cl28 -0.00082 0.00028 -0.00010
Cl29 0.00094 0.00072 -0.00055
Cl30 -0.01352 0.00415 -0.00526
Cl31 0.10618 -0.02023 -0.00442
Cl32 -0.00212 0.00060 0.00033
Cl33 0.00078 0.00099 0.00012
Zn1 -0.06167 0.03440 0.00246
Zn2 0.00261 0.00277 0.00189
Zn3 -0.00853 -0.02057 0.00027
Dy1 0.00037 0.00123 -0.00032
Dy2 -0.00105 0.00035 -0.00106
Dy3 -0.00096 -0.00193 0.00143
Bi1 0.00090 -0.00363 0.00132
Bi2 0.00085 0.00020 0.00212
Bi3 -0.00136 0.00218 0.00241
Bi4 0.00076 -0.00383 0.00295
Bi5 -0.00208 0.00124 -0.00226
Bi6 0.00020 0.00052 0.00242

Cl31 moved by 0.00335 0.01462 -0.00001
Cl1 0.00038 -0.00087 -0.00031
Cl2 0.00096 0.00243 -0.00004
Cl3 -0.00030 -0.00003 -0.00164
Cl4 -0.00026 -0.00122 0.00007
Cl5 -0.00205 0.00005 0.00081
Cl6 0.00042 -0.00061 -0.00145
Cl7 -0.00028 0.00164 -0.00036
Cl8 -0.00082 0.00240 0.00192
Cl9 -0.00489 0.01125 -0.00487
Cl10 -0.00022 -0.00052 0.00178
Cl11 0.00148 -0.00023 -0.00089
Cl12 0.00699 0.00508 -0.00342
Cl13 -0.00025 -0.00160 0.00193
Cl14 0.00104 -0.00131 -0.00191
Cl15 -0.00018 0.00003 0.00021
Cl16 -0.00054 -0.00174 0.00037
Cl17 -0.00055 0.00065 -0.00152
Cl18 0.00124 -0.00066 -0.00091
Cl19 0.00237 0.01001 0.01015
Cl20 -0.00625 0.00709 -0.00252
Cl21 -0.00053 0.00125 -0.00186
Cl22 0.00065 -0.00012 -0.00048
Cl23 0.00051 -0.00022 -0.00231
Cl24 -0.00121 0.00108 -0.00276
Cl25 -0.00006 -0.00160 0.00364
Cl26 -0.00108 0.00089 -0.00046
Cl27 -0.00046 -0.00007 -0.00034
Cl28 -0.00081 0.00011 -0.00021
Cl29 0.00084 0.00057 -0.00049
Cl30 -0.00026 0.00098 -0.00319
Cl31 -0.00217 -0.12710 0.00694
Cl32 -0.00171 0.00026 -0.00018
Cl33 0.00078 0.00097 -0.00004
Zn1 -0.01100 0.00931 -0.00069
Zn2 -0.00196 0.00561 0.00217
Zn3 0.01662 0.07913 -0.00791
Dy1 0.00041 0.00108 -0.00010
Dy2 0.00170 -0.00191 -0.00390
Dy3 -0.00126 -0.00208 0.00269
Bi1 0.00387 -0.00494 0.00465
Bi2 0.00089 -0.00194 0.00158
Bi3 -0.00133 0.00220 0.00194
Bi4 0.00077 -0.00367 0.00332
Bi5 -0.00042 0.00642 -0.00152
Bi6 -0.00104 0.00193 0.00209

Cl31 moved by -0.00335 -0.01462 0.00001
Cl1 0.00066 -0.00089 -0.00046
Cl2 0.00078 -0.00067 0.00075
Cl3 -0.00014 -0.00043 -0.00224
Cl4 -0.00021 -0.00138 0.00014
Cl5 -0.00162 -0.00186 0.00149
Cl6 0.00009 -0.00051 -0.00175
Cl7 -0.00003 0.00151 0.00052
Cl8 0.00107 -0.00121 0.00266
Cl9 0.00534 -0.01035 0.00511
Cl10 -0.00208 -0.00147 -0.00287
Cl11 0.00138 -0.00023 -0.00110
Cl12 -0.00334 -0.00671 0.00751
Cl13 -0.00013 -0.00075 -0.00053
Cl14 0.00099 -0.00269 -0.00161
Cl15 -0.00023 0.00024 0.00023
Cl16 -0.00026 -0.00005 -0.00105
Cl17 -0.00050 0.00039 -0.00089
Cl18 0.00131 -0.00094 -0.00156
Cl19 -0.00510 -0.00985 -0.01006
Cl20 0.00910 -0.01089 0.00008
Cl21 -0.00026 -0.00037 -0.00111
Cl22 0.00056 -0.00002 -0.00036
Cl23 0.00006 0.00095 -0.00173
Cl24 0.00090 -0.00010 0.00343
Cl25 0.00235 0.00573 0.00061
Cl26 -0.00112 0.00089 -0.00035
Cl27 -0.00132 0.00119 0.00033
Cl28 -0.00081 0.00057 0.00027
Cl29 0.00083 0.00095 -0.00032
Cl30 -0.00038 0.00266 0.00240
Cl31 0.00311 0.12018 -0.00158
Cl32 -0.00194 0.00166 0.00177
Cl33 0.00080 0.00096 0.00049
Zn1 0.00973 -0.00933 -0.00364
Zn2 0.00097 -0.00536 -0.00275
Zn3 -0.01734 -0.07033 0.00486
Dy1 0.00032 0.00160 -0.00090
Dy2 -0.00241 0.00465 0.00197
Dy3 -0.00102 -0.00154 -0.00051
Bi1 -0.00116 0.00084 -0.00539
Bi2 0.00037 0.00233 0.00268
Bi3 -0.00134 0.00201 0.00269
Bi4 0.00081 -0.00402 0.00188
Bi5 0.00053 -0.00575 -0.00250
Bi6 0.00068 -0.00162 0.00338

Cl31 moved by 0.00146 0.00360 0.01449
Cl1 0.00055 -0.00089 -0.00018
Cl2 0.00088 0.00117 0.00020
Cl3 -0.00019 -0.00022 -0.00205
Cl4 -0.00023 -0.00129 0.00035
Cl5 -0.00193 -0.00061 0.00140
Cl6 0.00025 -0.00026 -0.00041
Cl7 -0.00005 0.00160 0.00057
Cl8 -0.00007 0.00105 0.00189
Cl9 -0.00131 0.00285 -0.00282
Cl10 -0.00010 0.00066 0.00344
Cl11 0.00142 -0.00017 -0.00004
Cl12 0.00007 -0.00295 0.00291
Cl13 -0.00056 0.00009 0.00238
Cl14 0.00106 -0.00154 -0.00149
Cl15 -0.00031 0.00020 0.00044
Cl16 -0.00048 -0.00060 0.00048
Cl17 -0.00045 0.00036 -0.00044
Cl18 0.00128 -0.00068 -0.00040
Cl19 0.00169 0.00686 0.00495
Cl20 -0.00027 -0.00096 -0.00322
Cl21 -0.00051 0.00047 -0.00131
Cl22 0.00051 -0.00006 0.00010
Cl23 0.00026 0.00016 -0.00179
Cl24 0.00025 -0.00190 0.00251
Cl25 -0.00232 0.00086 0.00593
Cl26 -0.00111 0.00081 -0.00018
Cl27 -0.00041 -0.00015 0.00073
Cl28 -0.00084 0.00014 0.00062
Cl29 0.00068 0.00073 0.00094
Cl30 0.00307 -0.00024 0.00226
Cl31 0.00317 -0.02679 -0.01292
Cl32 -0.00177 0.00065 0.00119
Cl33 0.00077 0.00082 0.00082
Zn1 -0.00522 0.00336 0.00021
Zn2 0.00020 0.00254 0.00107
Zn3 0.00262 0.01659 -0.00099
Dy1 0.00032 0.00138 -0.00175
Dy2 0.00057 -0.00062 -0.00232
Dy3 -0.00111 -0.00134 -0.00013
Bi1 0.00166 -0.00092 0.00154
Bi2 0.00037 -0.00139 0.00154
Bi3 -0.00137 0.00169 0.00010
Bi4 0.00066 -0.00365 0.00073
Bi5 -0.00103 0.00145 -0.00692
Bi6 -0.00069 0.00073 0.00006

Cl31 moved by -0.00146 -0.00360 -0.01449
Cl1 0.00049 -0.00087 -0.00059
Cl2 0.00086 0.00059 0.00051
Cl3 -0.00025 -0.00025 -0.00182
Cl4 -0.00024 -0.00130 -0.00014
Cl5 -0.00174 -0.00120 0.00090
Cl6 0.00026 -0.00085 -0.00279
Cl7 -0.00026 0.00156 -0.00041
Cl8 0.00031 0.00015 0.00267
Cl9 0.00165 -0.00173 0.00299
Cl10 -0.00220 -0.00273 -0.00464
Cl11 0.00144 -0.00029 -0.00195
Cl12 0.00346 0.00114 0.00133
Cl13 0.00017 -0.00240 -0.00093
Cl14 0.00097 -0.00246 -0.00202
Cl15 -0.00010 0.00007 -0.00001
Cl16 -0.00031 -0.00117 -0.00116
Cl17 -0.00060 0.00067 -0.00196
Cl18 0.00127 -0.00092 -0.00206
Cl19 -0.00448 -0.00682 -0.00500
Cl20 0.00329 -0.00308 0.00078
Cl21 -0.00029 0.00041 -0.00165
Cl22 0.00070 -0.00007 -0.00093
Cl23 0.00031 0.00057 -0.00224
Cl24 -0.00056 0.00283 -0.00184
Cl25 0.00464 0.00327 -0.00175
Cl26 -0.00109 0.00097 -0.00063
Cl27 -0.00136 0.00124 -0.00073
Cl28 -0.00079 0.00054 -0.00055
Cl29 0.00099 0.00079 -0.00174
Cl30 -0.00364 0.00381 -0.00304
Cl31 -0.00030 0.02698 0.01798
Cl32 -0.00189 0.00128 0.00040
Cl33 0.00081 0.00111 -0.00037
Zn1 0.00319 -0.00324 -0.00431
Zn2 -0.00119 -0.00231 -0.00165
Zn3 -0.00449 -0.01462 -0.00179
Dy1 0.00042 0.00129 0.00075
Dy2 -0.00130 0.00334 0.00040
Dy3 -0.00118 -0.00228 0.00229
Bi1 0.00108 -0.00315 -0.00223
Bi2 0.00088 0.00180 0.00269
Bi3 -0.00130 0.00253 0.00452
Bi4 0.00092 -0.00404 0.00446
Bi5 0.00113 -0.00075 0.00283
Bi6 0.00032 -0.00042 0.00540

Cl32 moved by 0.01500 -0.00002 -0.00001
Cl1 0.00006 -0.00241 -0.00001
Cl2 0.00086 0.00093 0.00032
Cl3 -0.00041 -0.00039 -0.00161
Cl4 -0.00014 -0.00143 -0.00003
Cl5 -0.00185 -0.00088 0.00102
Cl6 0.00054 -0.00051 -0.00170
Cl7 -0.00026 0.00170 0.00013
Cl8 0.00013 0.00060 0.00225
Cl9 0.00025 0.00074 -0.00015
Cl10 -0.00105 -0.00375 -0.00108
Cl11 0.00116 -0.00020 -0.00178
Cl12 0.01508 -0.00020 0.00092
Cl13 -0.00020 -0.00118 0.00065
Cl14 0.00408 -0.00081 -0.00309
Cl15 -0.00016 -0.00005 0.00024
Cl16 -0.00039 -0.00092 -0.00045
Cl17 -0.00108 -0.00087 -0.00046
Cl18 0.00131 -0.00087 -0.00145
Cl19 -0.00142 -0.00002 -0.00033
Cl20 0.00184 -0.00150 -0.00171
Cl21 0.00017 -0.00393 -0.00162
Cl22 0.00066 -0.00014 -0.00043
Cl23 0.01240 0.00635 0.00618
Cl24 -0.00015 0.00047 0.00030
Cl25 0.00401 0.00695 -0.00195
Cl26 -0.00118 0.00118 -0.00053
Cl27 -0.00091 0.00056 -0.00006
Cl28 -0.00282 0.00013 -0.00477
Cl29 0.00088 0.00071 -0.00052
Cl30 -0.00022 0.00179 -0.00059
Cl31 0.00147 0.00012 0.00253
Cl32 -0.08482 -0.00710 0.02056
Cl33 0.00081 0.00142 0.00123
Zn1 -0.00172 0.00000 -0.00130
Zn2 0.03147 0.00468 -0.03690
Zn3 -0.00183 0.00018 -0.00083
Dy1 0.00103 0.00111 0.00052
Dy2 -0.00043 0.00143 -0.00070
Dy3 0.01633 -0.01069 0.01370
Bi1 0.00141 -0.00213 -0.00013
Bi2 0.00023 0.00189 0.00192
Bi3 -0.00148 0.00251 0.00261
Bi4 0.00082 -0.00372 0.00216
Bi5 -0.00002 0.00033 -0.00183
Bi6 0.00554 0.00792 0.00877

Cl32 moved by -0.01500 0.00002 0.00001
Cl1 0.00099 0.00067 -0.00077
Cl2 0.00087 0.00083 0.00038
Cl3 -0.00004 -0.00007 -0.00226
Cl4 -0.00032 -0.00116 0.00024
Cl5 -0.00182 -0.00093 0.00128
Cl6 -0.00005 -0.00059 -0.00148
Cl7 -0.00005 0.00145 0.00002
Cl8 0.00012 0.00060 0.00232
Cl9 0.00011 0.00036 0.00033
Cl10 -0.00124 0.00172 0.00001
Cl11 0.00169 -0.00026 -0.00019
Cl12 -0.01141 -0.00149 0.00354
Cl13 -0.00018 -0.00117 0.00075
Cl14 -0.00198 -0.00313 -0.00047
Cl15 -0.00025 0.00033 0.00020
Cl16 -0.00040 -0.00086 -0.00023
Cl17 0.00005 0.00193 -0.00196
Cl18 0.00124 -0.00073 -0.00102
Cl19 -0.00143 -0.00003 0.00025
Cl20 0.00114 -0.00256 -0.00079
Cl21 -0.00094 0.00481 -0.00134
Cl22 0.00055 0.00001 -0.00041
Cl23 -0.01210 -0.00578 -0.01048
Cl24 -0.00017 0.00052 0.00032
Cl25 -0.00163 -0.00286 0.00617
Cl26 -0.00101 0.00060 -0.00028
Cl27 -0.00087 0.00055 0.00005
Cl28 0.00115 0.00056 0.00489
Cl29 0.00079 0.00081 -0.00030
Cl30 -0.00035 0.00179 -0.00016
Cl31 0.00088 0.00001 0.00249
Cl32 0.08225 0.00883 -0.02020
Cl33 0.00076 0.00050 -0.00079
Zn1 0.00007 -0.00010 -0.00296
Zn2 -0.03317 -0.00471 0.03827
Zn3 0.00009 0.00205 -0.00179
Dy1 -0.00029 0.00158 -0.00151
Dy2 -0.00029 0.00130 -0.00122
Dy3 -0.01901 0.00757 -0.01220
Bi1 0.00132 -0.00193 -0.00058
Bi2 0.00103 -0.00150 0.00233
Bi3 -0.00118 0.00170 0.00202
Bi4 0.00076 -0.00397 0.00306
Bi5 0.00013 0.00035 -0.00223
Bi6 -0.00580 -0.00759 -0.00329

Cl32 moved by 0.00335 0.01462 -0.00001
Cl1 0.00072 0.00519 -0.00243
Cl2 0.00090 0.00100 0.00037
Cl3 -0.00062 0.00015 -0.00175
Cl4 -0.00007 -0.00169 0.00016
Cl5 -0.00184 -0.00094 0.00117
Cl6 -0.00246 0.00172 0.00136
Cl7 -0.00009 0.00146 -0.00024
Cl8 0.00004 0.00071 0.00237
Cl9 0.00033 0.00105 -0.00048
Cl10 -0.00154 0.00326 0.00027
Cl11 0.00222 -0.00064 0.00324
Cl12 0.00389 -0.00175 0.00392
Cl13 -0.00013 -0.00129 0.00088
Cl14 0.00266 0.00208 -0.00243
Cl15 -0.00043 0.00098 0.00036
Cl16 -0.00041 -0.00093 -0.00011
Cl17 -0.00026 0.00191 -0.00280
Cl18 0.00114 -0.00103 -0.00059
Cl19 -0.00139 -0.00008 0.00037
Cl20 0.00233 -0.00232 0.00246
Cl21 -0.00775 0.01476 -0.00246
Cl22 0.00052 0.00059 -0.00056
Cl23 0.00693 -0.00040 0.00285
Cl24 -0.00020 0.00053 0.00028
Cl25 0.00784 0.01056 -0.00506
Cl26 -0.00117 0.00083 -0.00057
Cl27 -0.00084 0.00061 -0.00017
Cl28 -0.00059 -0.00224 -0.00306
Cl29 0.00078 0.00106 -0.00035
Cl30 -0.00023 0.00185 -0.00101
Cl31 0.00159 -0.00069 0.00235
Cl32 -0.02811 -0.04625 0.01319
Cl33 0.00059 0.00040 -0.00183
Zn1 -0.00238 -0.00041 0.00044
Zn2 0.01229 0.00571 -0.01824
Zn3 -0.00136 0.00250 -0.00220
Dy1 0.00057 0.00334 -0.00005
Dy2 -0.00027 0.00131 -0.00166
Dy3 -0.00246 0.00440 0.00094
Bi1 0.00150 -0.00246 -0.00001
Bi2 0.00539 -0.00759 0.00305
Bi3 -0.00106 0.00072 0.00016
Bi4 0.00110 -0.00496 0.00421
Bi5 -0.00011 0.00059 -0.00203
Bi6 0.00245 0.00639 0.00568

Cl32 moved by -0.00335 -0.01462 0.00001
Cl1 0.00027 -0.00700 0.00169
Cl2 0.00083 0.00076 0.00034
Cl3 0.00017 -0.00062 -0.00210
Cl4 -0.00040 -0.00091 0.00004
Cl5 -0.00183 -0.00087 0.00113
Cl6 0.00304 -0.00288 -0.00462
Cl7 -0.00022 0.00170 0.00039
Cl8 0.00020 0.00049 0.00219
Cl9 0.00003 0.00004 0.00066
Cl10 -0.00072 -0.00534 -0.00135
Cl11 0.00061 0.00019 -0.00532
Cl12 -0.00025 -0.00004 0.00025
Cl13 -0.00025 -0.00106 0.00051
Cl14 -0.00053 -0.00601 -0.00115
Cl15 0.00002 -0.00073 0.00007
Cl16 -0.00038 -0.00086 -0.00058
Cl17 -0.00079 -0.00089 0.00040
Cl18 0.00141 -0.00057 -0.00189
Cl19 -0.00146 0.00002 -0.00048
Cl20 0.00065 -0.00175 -0.00499
Cl21 0.00676 -0.01354 -0.00051
Cl22 0.00069 -0.00073 -0.00028
Cl23 -0.00642 0.00118 -0.00691
Cl24 -0.00012 0.00045 0.00033
Cl25 -0.00561 -0.00659 0.00941
Cl26 -0.00102 0.00095 -0.00024
Cl27 -0.00095 0.00050 0.00015
Cl28 -0.00104 0.00293 0.00320
Cl29 0.00089 0.00046 -0.00048
Cl30 -0.00033 0.00174 0.00026
Cl31 0.00074 0.00085 0.00266
Cl32 0.02487 0.04842 -0.01103
Cl33 0.00099 0.00153 0.00227
Zn1 0.00075 0.00030 -0.00473
Zn2 -0.01331 -0.00524 0.01783
Zn3 -0.00037 -0.00031 -0.00034
Dy1 0.00016 -0.00069 -0.00093
Dy2 -0.00045 0.00143 -0.00022
Dy3 0.00009 -0.00793 0.00106
Bi1 0.00124 -0.00160 -0.00069
Bi2 -0.00409 0.00800 0.00118
Bi3 -0.00161 0.00351 0.00453
Bi4 0.00048 -0.00271 0.00101
Bi5 0.00022 0.00008 -0.00200
Bi6 -0.00294 -0.00668 -0.00071

Cl32 moved by 0.00146 0.00360 0.01449
Cl1 0.00158 0.00534 -0.00270
Cl2 0.00098 0.00100 0.00093
Cl3 0.00036 0.00000 -0.00393
Cl4 -0.00029 -0.00094 0.00086
Cl5 -0.00170 -0.00090 0.00281
Cl6 -0.00203 0.00158 0.00124
Cl7 0.00013 0.00156 0.00159
Cl8 -0.00008 0.00108 0.00308
Cl9 0.00034 -0.00027 0.00137
Cl10 -0.00197 -0.00123 -0.00252
Cl11 0.00199 0.00005 0.00309
Cl12 0.00310 -0.00045 0.00691
Cl13 0.00035 -0.00161 0.00184
Cl14 0.00183 -0.00476 -0.00307
Cl15 -0.00048 0.00046 0.00074
Cl16 -0.00027 -0.00078 0.00127
Cl17 -0.00087 -0.00111 0.00020
Cl18 0.00114 -0.00063 0.00092
Cl19 -0.00120 0.00007 0.00227
Cl20 0.00385 0.00308 0.01602
Cl21 -0.00317 0.00435 -0.00464
Cl22 0.00051 0.00010 0.00021
Cl23 0.00882 0.00407 0.00148
Cl24 -0.00021 0.00078 0.00077
Cl25 -0.00382 -0.00549 0.00589
Cl26 -0.00100 0.00030 0.00025
Cl27 -0.00057 0.00029 0.00178
Cl28 -0.00025 0.00226 0.01657
Cl29 0.00074 0.00080 0.00184
Cl30 -0.00041 0.00150 0.00114
Cl31 0.00174 -0.00119 0.00308
Cl32 0.00909 -0.00325 -0.10129
Cl33 0.00089 0.00082 0.00176
Zn1 -0.00040 0.00146 -0.00473
Zn2 -0.02747 -0.00335 0.03364
Zn3 -0.00432 0.00331 -0.00430
Dy1 -0.00033 0.00183 -0.00538
Dy2 -0.00035 0.00038 -0.00539
Dy3 0.00761 -0.00501 0.01861
Bi1 0.00133 -0.00205 -0.00368
Bi2 0.00329 -0.00053 0.00667
Bi3 -0.00109 0.00054 -0.00204
Bi4 0.00039 -0.00327 -0.00108
Bi5 -0.00018 0.00115 -0.00640
Bi6 0.00238 -0.00132 0.01232

Cl32 moved by -0.00146 -0.00360 -0.01449
Cl1 -0.00057 -0.00721 0.00196
Cl2 0.00075 0.00076 -0.00022
Cl3 -0.00080 -0.00047 0.00006
Cl4 -0.00017 -0.00166 -0.00065
Cl5 -0.00197 -0.00091 -0.00051
Cl6 0.00259 -0.00271 -0.00446
Cl7 -0.00044 0.00161 -0.00144
Cl8 0.00032 0.00013 0.00149
Cl9 0.00002 0.00137 -0.00120
Cl10 -0.00032 -0.00071 0.00146
Cl11 0.00084 -0.00051 -0.00514
Cl12 0.00059 -0.00131 -0.00268
Cl13 -0.00072 -0.00075 -0.00044
Cl14 0.00016 0.00076 -0.00043
Cl15 0.00007 -0.00020 -0.00031
Cl16 -0.00052 -0.00100 -0.00195
Cl17 -0.00017 0.00215 -0.00260
Cl18 0.00140 -0.00097 -0.00339
Cl19 -0.00165 -0.00012 -0.00236
Cl20 -0.00083 -0.00695 -0.01801
Cl21 0.00242 -0.00356 0.00167
Cl22 0.00069 -0.00023 -0.00104
Cl23 -0.00839 -0.00336 -0.00551
Cl24 -0.00011 0.00021 -0.00016
Cl25 0.00618 0.00961 -0.00174
Cl26 -0.00120 0.00149 -0.00106
Cl27 -0.00121 0.00082 -0.00179
Cl28 -0.00136 -0.00158 -0.01713
Cl29 0.00093 0.00072 -0.00265
Cl30 -0.00016 0.00209 -0.00190
Cl31 0.00061 0.00132 0.00193
Cl32 -0.01005 0.00586 0.10221
Cl33 0.00070 0.00111 -0.00129
Zn1 -0.00126 -0.00156 0.00048
Zn2 0.02449 0.00297 -0.03231
Zn3 0.00252 -0.00108 0.00177
Dy1 0.00108 0.00084 0.00440
Dy2 -0.00038 0.00235 0.00347
Dy3 -0.01044 0.00186 -0.01704
Bi1 0.00140 -0.00202 0.00298
Bi2 -0.00209 0.00096 -0.00245
Bi3 -0.00159 0.00369 0.00668
Bi4 0.00119 -0.00442 0.00627
Bi5 0.00028 -0.00046 0.00234
Bi6 -0.00286 0.00108 -0.00730

Cl33 moved by 0.01500 -0.00002 -0.00001
Cl1 0.00043 -0.00127 -0.00032
Cl2 0.00081 0.00103 0.00039
Cl3 -0.00024 -0.00043 -0.00211
Cl4 0.00311 -0.00028 0.00155
Cl5 -0.00188 -0.00060 -0.00003
Cl6 0.00012 -0.00077 -0.00153
Cl7 -0.00295 0.00216 0.00343
Cl8 0.00004 0.00072 0.00215
Cl9 0.00019 0.00056 0.00009
Cl10 -0.00103 -0.00140 -0.00054
Cl11 0.00148 -0.00159 -0.00057
Cl12 0.00177 -0.00088 0.00207
Cl13 -0.00017 -0.00129 0.00061
Cl14 0.00151 -0.00529 -0.00620
Cl15 -0.00022 -0.00055 0.00022
Cl16 -0.00035 -0.00098 -0.00031
Cl17 0.00139 0.00728 0.00114
Cl18 0.00097 -0.00201 -0.00190
Cl19 -0.00140 -0.00005 -0.00011
Cl20 0.00150 -0.00201 -0.00119
Cl21 -0.00040 0.00166 -0.00110
Cl22 0.00022 -0.00157 0.00034
Cl23 -0.00085 0.00168 -0.00363
Cl24 -0.00014 0.00046 0.00034
Cl25 0.00116 0.00206 0.00204
Cl26 0.00532 0.00414 -0.00313
Cl27 -0.00091 0.00047 0.00025
Cl28 0.01842 -0.00572 0.00689
Cl29 0.00079 0.00106 -0.00060
Cl30 -0.00026 0.00174 -0.00037
Cl31 0.00118 0.00006 0.00249
Cl32 -0.00181 0.00077 0.00093
Cl33 -0.06806 -0.00820 0.00156
Zn1 -0.00085 -0.00005 -0.00210
Zn2 -0.00030 0.00021 -0.00036
Zn3 -0.00092 0.00112 -0.00122
Dy1 0.01813 -0.00698 -0.01276
Dy2 -0.00042 0.00152 -0.00046
Dy3 0.01125 0.00030 0.01700
Bi1 0.00184 -0.00225 -0.00083
Bi2 0.00160 0.00167 0.00242
Bi3 -0.00129 0.00326 0.00184
Bi4 0.01013 0.00817 -0.00617
Bi5 -0.00013 0.00056 -0.00195
Bi6 0.00124 0.00152 0.00170

Cl33 moved by -0.01500 0.00002 0.00001
Cl1 0.00062 -0.00050 -0.00045
Cl2 0.00093 0.00074 0.00031
Cl3 -0.00020 -0.00003 -0.00176
Cl4 -0.00361 -0.00238 -0.00137
Cl5 -0.00179 -0.00120 0.00231
Cl6 0.00039 -0.00035 -0.00167
Cl7 0.00266 0.00100 -0.00316
Cl8 0.00020 0.00049 0.00242
Cl9 0.00016 0.00053 0.00009
Cl10 -0.00125 -0.00060 -0.00053
Cl11 0.00136 0.00113 -0.00142
Cl12 0.00179 -0.00089 0.00213
Cl13 -0.00020 -0.00107 0.00078
Cl14 0.00054 0.00133 0.00273
Cl15 -0.00020 0.00074 0.00022
Cl16 -0.00044 -0.00081 -0.00038
Cl17 -0.00245 -0.00618 -0.00350
Cl18 0.00157 0.00039 -0.00058
Cl19 -0.00145 0.00000 0.00002
Cl20 0.00150 -0.00201 -0.00124
Cl21 -0.00038 -0.00079 -0.00187
Cl22 0.00098 0.00146 -0.00117
Cl23 0.00144 -0.00091 -0.00044
Cl24 -0.00018 0.00053 0.00028
Cl25 0.00119 0.00206 0.00216
Cl26 -0.00747 -0.00226 0.00219
Cl27 -0.00088 0.00064 -0.00023
Cl28 -0.01973 0.00613 -0.00650
Cl29 0.00090 0.00044 -0.00021
Cl30 -0.00031 0.00184 -0.00037
Cl31 0.00116 0.00008 0.00252
Cl32 -0.00185 0.00118 0.00064
Cl33 0.06890 0.01072 -0.00102
Zn1 -0.00079 -0.00004 -0.00218
Zn2 -0.00070 0.00001 -0.00022
Zn3 -0.00084 0.00110 -0.00136
Dy1 -0.01677 0.00907 0.01099
Dy2 -0.00031 0.00122 -0.00146
Dy3 -0.01357 -0.00388 -0.01439
Bi1 0.00091 -0.00182 0.00012
Bi2 -0.00036 -0.00127 0.00183
Bi3 -0.00140 0.00100 0.00279
Bi4 -0.00871 -0.01578 0.01128
Bi5 0.00023 0.00013 -0.00212
Bi6 -0.00160 -0.00118 0.00378

Cl33 moved by 0.00335 0.01462 -0.00001
Cl1 0.00074 0.00037 -0.00058
Cl2 0.00078 0.00076 0.00050
Cl3 -0.00027 -0.00015 -0.00178
Cl4 0.00137 0.00482 0.00125
Cl5 -0.00199 -0.00109 0.00299
Cl6 -0.00045 0.00037 -0.00071
Cl7 -0.00005 -0.00200 0.00427
Cl8 0.00022 0.00054 0.00244
Cl9 0.00018 0.00050 0.00000
Cl10 -0.00144 -0.00023 -0.00087
Cl11 -0.00231 0.00687 -0.00070
Cl12 0.00189 -0.00092 0.00186
Cl13 -0.00039 -0.00037 0.00057
Cl14 -0.00008 -0.00140 0.00092
Cl15 0.00056 0.01128 0.00080
Cl16 -0.00064 -0.00023 -0.00035
Cl17 0.00722 0.01202 0.00481
Cl18 0.00140 0.00085 -0.00027
Cl19 -0.00146 0.00020 -0.00030
Cl20 0.00143 -0.00208 -0.00142
Cl21 -0.00058 0.00039 -0.00149
Cl22 0.00040 0.00180 -0.00082
Cl23 -0.00136 0.00436 -0.00946
Cl24 -0.00001 -0.00004 0.00022
Cl25 0.00130 0.00223 0.00160
Cl26 0.00173 -0.00213 -0.00205
Cl27 -0.00052 0.00068 -0.00432
Cl28 -0.00242 -0.00022 -0.00340
Cl29 -0.00071 0.00285 -0.00241
Cl30 -0.00037 0.00141 -0.00108
Cl31 0.00115 0.00008 0.00235
Cl32 -0.00138 0.00026 0.00079
Cl33 -0.02420 -0.06529 0.00533
Zn1 -0.00077 -0.00005 -0.00151
Zn2 -0.00043 0.00028 0.00028
Zn3 -0.00086 0.00104 -0.00087
Dy1 0.00301 0.00537 -0.00355
Dy2 -0.00025 0.00022 -0.00169
Dy3 0.00454 0.01025 0.01217
Bi1 0.00133 -0.00015 -0.00093
Bi2 0.00124 -0.00111 0.00125
Bi3 0.00319 -0.00695 0.00052
Bi4 0.00653 0.01899 -0.00937
Bi5 0.00080 -0.00085 0.00033
Bi6 0.00192 -0.00355 0.00466

Cl33 moved by -0.00335 -0.01462 0.00001
Cl1 0.00031 -0.00213 -0.00019
Cl2 0.00095 0.00100 0.00021
Cl3 -0.00017 -0.00031 -0.00210
Cl4 -0.00196 -0.00752 -0.00111
Cl5 -0.00168 -0.00072 -0.00069
Cl6 0.00096 -0.00147 -0.00247
Cl7 -0.00026 0.00518 -0.00397
Cl8 0.00002 0.00066 0.00213
Cl9 0.00018 0.00059 0.00016
Cl10 -0.00084 -0.00178 -0.00021
Cl11 0.00527 -0.00750 -0.00128
Cl12 0.00167 -0.00085 0.00234
Cl13 0.00001 -0.00198 0.00083
Cl14 0.00211 -0.00265 -0.00443
Cl15 -0.00093 -0.01086 -0.00035
Cl16 -0.00015 -0.00155 -0.00034
Cl17 -0.00799 -0.01061 -0.00699
Cl18 0.00115 -0.00243 -0.00219
Cl19 -0.00139 -0.00025 0.00021
Cl20 0.00157 -0.00195 -0.00102
Cl21 -0.00021 0.00043 -0.00150
Cl22 0.00081 -0.00193 -0.00001
Cl23 0.00194 -0.00365 0.00557
Cl24 -0.00031 0.00102 0.00040
Cl25 0.00106 0.00189 0.00259
Cl26 -0.00388 0.00388 0.00125
Cl27 -0.00125 0.00043 0.00424
Cl28 0.00064 0.00100 0.00343
Cl29 0.00235 -0.00131 0.00156
Cl30 -0.00020 0.00217 0.00032
Cl31 0.00119 0.00006 0.00266
Cl32 -0.00228 0.00169 0.00077
Cl33 0.02502 0.06540 -0.00406
Zn1 -0.00087 -0.00004 -0.00276
Zn2 -0.00057 -0.00007 -0.00085
Zn3 -0.00089 0.00118 -0.00169
Dy1 -0.00224 -0.00278 0.00248
Dy2 -0.00047 0.00250 -0.00022
Dy3 -0.00677 -0.01387 -0.00976
Bi1 0.00142 -0.00389 0.00022
Bi2 0.00001 0.00157 0.00300
Bi3 -0.00585 0.01116 0.00409
Bi4 -0.00449 -0.02506 0.01330
Bi5 -0.00068 0.00152 -0.00436
Bi6 -0.00231 0.00381 0.00079

Cl33 moved by 0.00146 0.00360 0.01449
Cl1 0.00019 -0.00038 -0.00083
Cl2 0.00068 0.00118 0.00095
Cl3 -0.00053 0.00013 -0.00086
Cl4 -0.00046 0.00377 -0.00030
Cl5 -0.00192 -0.00081 0.00289
Cl6 0.00059 -0.00137 -0.00451
Cl7 -0.00206 -0.00175 0.02709
Cl8 -0.00030 0.00102 0.00314
Cl9 0.00062 0.00022 0.00190
Cl10 -0.00119 -0.00003 -0.00054
Cl11 0.00087 0.00115 -0.00445
Cl12 0.00143 -0.00115 0.00318
Cl13 -0.00002 -0.00117 0.00109
Cl14 -0.00272 0.00418 0.00511
Cl15 -0.00100 -0.00434 -0.00049
Cl16 -0.00038 -0.00074 -0.00027
Cl17 0.00485 0.01158 -0.00300
Cl18 0.00134 0.00078 -0.00079
Cl19 -0.00143 0.00019 0.00126
Cl20 0.00188 -0.00180 -0.00031
Cl21 -0.00092 0.00529 0.00072
Cl22 0.00151 0.00107 -0.00273
Cl23 0.00088 -0.00662 0.00368
Cl24 -0.00013 0.00010 0.00083
Cl25 0.00071 0.00138 0.00325
Cl26 -0.00215 -0.00134 -0.00007
Cl27 -0.00092 -0.00015 0.00151
Cl28 0.00578 -0.00470 -0.00079
Cl29 0.00114 0.00017 -0.00018
Cl30 -0.00023 0.00132 0.00097
Cl31 0.00126 -0.00021 0.00312
Cl32 -0.00072 -0.00151 0.00280
Cl33 -0.00792 -0.01139 -0.09323
Zn1 -0.00075 0.00057 -0.00421
Zn2 -0.00024 0.00042 -0.00252
Zn3 -0.00098 0.00145 -0.00342
Dy1 -0.00497 0.00415 0.01610
Dy2 0.00004 0.00014 -0.00285
Dy3 0.00897 0.00246 0.02191
Bi1 0.00210 -0.00149 -0.00623
Bi2 0.00155 -0.00483 0.00155
Bi3 -0.00255 0.00022 0.00734
Bi4 -0.00017 -0.00225 0.01946
Bi5 -0.00037 0.00135 -0.00369
Bi6 -0.00136 0.00377 0.00641

Cl33 moved by -0.00146 -0.00360 -0.01449
Cl1 0.00085 -0.00137 0.00005
Cl2 0.00106 0.00057 -0.00025
Cl3 0.00009 -0.00058 -0.00301
Cl4 -0.00002 -0.00645 0.00050
Cl5 -0.00175 -0.00099 -0.00056
Cl6 -0.00007 0.00024 0.00127
Cl7 0.00183 0.00497 -0.02795
Cl8 0.00054 0.00018 0.00144
Cl9 -0.00026 0.00086 -0.00171
Cl10 -0.00110 -0.00196 -0.00054
Cl11 0.00196 -0.00159 0.00244
Cl12 0.00213 -0.00063 0.00104
Cl13 -0.00035 -0.00119 0.00032
Cl14 0.00463 -0.00800 -0.00841
Cl15 0.00058 0.00450 0.00091
Cl16 -0.00041 -0.00105 -0.00040
Cl17 -0.00582 -0.01041 0.00052
Cl18 0.00121 -0.00238 -0.00167
Cl19 -0.00142 -0.00024 -0.00133
Cl20 0.00113 -0.00222 -0.00211
Cl21 0.00010 -0.00430 -0.00364
Cl22 -0.00030 -0.00123 0.00188
Cl23 -0.00030 0.00719 -0.00758
Cl24 -0.00020 0.00091 -0.00021
Cl25 0.00164 0.00273 0.00096
Cl26 -0.00008 0.00314 -0.00072
Cl27 -0.00086 0.00127 -0.00146
Cl28 -0.00738 0.00536 0.00074
Cl29 0.00055 0.00133 -0.00060
Cl30 -0.00034 0.00228 -0.00170
Cl31 0.00108 0.00035 0.00189
Cl32 -0.00290 0.00337 -0.00118
Cl33 0.00765 0.01300 0.09284
Zn1 -0.00088 -0.00066 -0.00009
Zn2 -0.00075 -0.00019 0.00192
Zn3 -0.00078 0.00078 0.00082
Dy1 0.00645 -0.00196 -0.01770
Dy2 -0.00077 0.00261 0.00090
Dy3 -0.01022 -0.00570 -0.01762
Bi1 0.00061 -0.00259 0.00554
Bi2 -0.00029 0.00515 0.00272
Bi3 -0.00014 0.00405 -0.00268
Bi4 0.00188 -0.00506 -0.01430
Bi5 0.00047 -0.00067 -0.00044
Bi6 0.00096 -0.00342 -0.00084

Zn1 moved by 0.01500 -0.00002 -0.00001
Cl1 0.00012 -0.00058 -0.00015
Cl2 0.00165 0.00291 0.00056
Cl3 -0.00077 -0.00012 -0.00169
Cl4 -0.00024 -0.00134 0.00018
Cl5 -0.00180 -0.00100 0.00158
Cl6 0.00006 -0.00042 -0.00157
Cl7 -0.00008 0.00172 0.00026
Cl8 0.00052 0.00073 0.00290
Cl9 0.00515 0.01594 0.00139
Cl10 -0.00279 -0.00081 -0.00188
Cl11 0.00137 -0.00026 -0.00099
Cl12 0.00470 -0.00091 0.00007
Cl13 0.00002 -0.00180 0.00159
Cl14 0.00092 -0.00230 -0.00193
Cl15 -0.00014 -0.00001 0.00019
Cl16 -0.00045 -0.00111 0.00019
Cl17 -0.00056 0.00049 -0.00132
Cl18 0.00126 -0.00079 -0.00086
Cl19 -0.00047 0.00180 0.00264
Cl20 -0.00194 -0.00014 -0.00243
Cl21 -0.00049 0.00051 -0.00179
Cl22 0.00061 -0.00021 -0.00048
Cl23 0.00010 -0.00011 -0.00134
Cl24 0.00078 0.00069 0.00144
Cl25 0.02390 0.01178 -0.03511
Cl26 -0.00113 0.00106 -0.00041
Cl27 0.00012 0.00070 -0.00165
Cl28 -0.00077 0.00031 0.00014
Cl29 0.00119 0.00091 -0.00114
Cl30 0.02807 0.01367 0.03018
Cl31 0.06204 -0.02355 -0.00174
Cl32 -0.00272 -0.00043 0.00167
Cl33 0.00076 0.00102 0.00028
Zn1 -0.10885 -0.00571 0.00701
Zn2 0.00202 0.01044 0.00194
Zn3 -0.00443 -0.01418 0.00001
Dy1 0.00040 0.00113 -0.00098
Dy2 0.00044 0.00095 -0.00248
Dy3 -0.00135 -0.00104 0.00137
Bi1 -0.00355 -0.01097 -0.00152
Bi2 0.00158 0.00076 0.00254
Bi3 -0.00132 0.00252 0.00196
Bi4 0.00066 -0.00406 0.00322
Bi5 -0.00685 0.00246 -0.00276
Bi6 0.00224 -0.00066 0.00087

Zn1 moved by -0.01500 0.00002 0.00001
Cl1 0.00092 -0.00119 -0.00062
Cl2 0.00008 -0.00116 0.00015
Cl3 0.00032 -0.00034 -0.00216
Cl4 -0.00022 -0.00126 0.00003
Cl5 -0.00187 -0.00081 0.00072
Cl6 0.00045 -0.00070 -0.00163
Cl7 -0.00023 0.00144 -0.00010
Cl8 -0.00027 0.00047 0.00166
Cl9 -0.00442 -0.01429 -0.00133
Cl10 0.00052 -0.00120 0.00083
Cl11 0.00148 -0.00020 -0.00100
Cl12 -0.00115 -0.00088 0.00413
Cl13 -0.00039 -0.00055 -0.00020
Cl14 0.00111 -0.00169 -0.00159
Cl15 -0.00027 0.00028 0.00024
Cl16 -0.00034 -0.00068 -0.00087
Cl17 -0.00049 0.00055 -0.00108
Cl18 0.00129 -0.00082 -0.00160
Cl19 -0.00238 -0.00186 -0.00274
Cl20 0.00495 -0.00388 0.00001
Cl21 -0.00031 0.00038 -0.00117
Cl22 0.00060 0.00008 -0.00036
Cl23 0.00047 0.00084 -0.00269
Cl24 -0.00111 0.00030 -0.00083
Cl25 -0.02111 -0.00696 0.03778
Cl26 -0.00107 0.00072 -0.00040
Cl27 -0.00191 0.00041 0.00165
Cl28 -0.00086 0.00037 -0.00008
Cl29 0.00048 0.00062 0.00032
Cl30 -0.02817 -0.00974 -0.02946
Cl31 -0.06358 0.02660 0.00715
Cl32 -0.00093 0.00237 -0.00010
Cl33 0.00082 0.00091 0.00017
Zn1 0.10982 0.00103 -0.01149
Zn2 -0.00300 -0.01024 -0.00252
Zn3 0.00267 0.01647 -0.00259
Dy1 0.00033 0.00155 -0.00002
Dy2 -0.00117 0.00179 0.00056
Dy3 -0.00093 -0.00259 0.00081
Bi1 0.00626 0.00694 0.00076
Bi2 -0.00031 -0.00036 0.00168
Bi3 -0.00135 0.00169 0.00267
Bi4 0.00093 -0.00363 0.00197
Bi5 0.00695 -0.00178 -0.00130
Bi6 -0.00263 0.00099 0.00463

Zn1 moved by 0.00335 0.01462 -0.00001
Cl1 0.00023 0.00023 -0.00021
Cl2 0.00223 0.00047 0.00211
Cl3 0.00048 0.00007 -0.00488
Cl4 -0.00015 -0.00176 0.00049
Cl5 -0.00081 -0.00310 0.00360
Cl6 -0.00005 -0.00004 -0.00072
Cl7 -0.00007 0.00191 0.00138
Cl8 0.00095 -0.00175 0.00507
Cl9 0.01961 0.08599 0.00060
Cl10 -0.00207 0.00106 -0.00014
Cl11 0.00143 -0.00029 -0.00016
Cl12 0.00215 -0.00304 0.00278
Cl13 -0.00035 -0.00236 0.00016
Cl14 0.00109 -0.00241 -0.00179
Cl15 -0.00024 0.00031 0.00036
Cl16 -0.00023 -0.00146 -0.00039
Cl17 -0.00050 0.00022 -0.00088
Cl18 0.00130 -0.00128 -0.00048
Cl19 -0.00101 -0.00217 -0.00286
Cl20 0.00082 -0.00385 -0.00208
Cl21 -0.00054 -0.00052 -0.00214
Cl22 0.00045 -0.00007 -0.00030
Cl23 -0.00008 0.00000 -0.00109
Cl24 -0.00094 0.00443 0.00171
Cl25 0.02359 0.01518 -0.02798
Cl26 -0.00120 0.00118 -0.00022
Cl27 -0.00106 0.00299 -0.00044
Cl28 -0.00075 0.00015 0.00079
Cl29 0.00123 0.00122 -0.00126
Cl30 0.01609 0.01411 0.01640
Cl31 -0.01990 0.01173 0.00406
Cl32 -0.00198 0.00029 0.00260
Cl33 0.00078 0.00098 0.00086
Zn1 -0.02839 -0.12789 0.02719
Zn2 0.00264 0.00891 -0.00336
Zn3 -0.00277 0.00866 0.00035
Dy1 0.00046 0.00170 -0.00296
Dy2 -0.00127 0.00774 -0.00129
Dy3 -0.00132 0.00055 -0.00025
Bi1 -0.00873 -0.01115 -0.02555
Bi2 0.00044 -0.00187 0.00563
Bi3 -0.00134 0.00253 0.00117
Bi4 0.00091 -0.00470 0.00183
Bi5 -0.00246 -0.00165 0.00407
Bi6 0.00137 -0.00125 -0.00177

Zn1 moved by -0.00335 -0.01462 0.00001
Cl1 0.00081 -0.00199 -0.00056
Cl2 -0.00049 0.00128 -0.00138
Cl3 -0.00093 -0.00054 0.00103
Cl4 -0.00031 -0.00083 -0.00028
Cl5 -0.00286 0.00129 -0.00130
Cl6 0.00057 -0.00108 -0.00248
Cl7 -0.00023 0.00125 -0.00122
Cl8 -0.00070 0.00295 -0.00051
Cl9 -0.02035 -0.09202 0.00123
Cl10 -0.00022 -0.00307 -0.00093
Cl11 0.00143 -0.00017 -0.00183
Cl12 0.00141 0.00126 0.00143
Cl13 -0.00001 0.00001 0.00124
Cl14 0.00093 -0.00158 -0.00172
Cl15 -0.00017 -0.00004 0.00008
Cl16 -0.00056 -0.00032 -0.00030
Cl17 -0.00054 0.00082 -0.00152
Cl18 0.00125 -0.00032 -0.00198
Cl19 -0.00183 0.00211 0.00276
Cl20 0.00217 -0.00016 -0.00035
Cl21 -0.00026 0.00141 -0.00081
Cl22 0.00076 -0.00006 -0.00054
Cl23 0.00065 0.00074 -0.00294
Cl24 0.00062 -0.00346 -0.00110
Cl25 -0.02070 -0.01110 0.03128
Cl26 -0.00100 0.00060 -0.00059
Cl27 -0.00073 -0.00188 0.00044
Cl28 -0.00088 0.00053 -0.00073
Cl29 0.00044 0.00030 0.00046
Cl30 -0.01658 -0.01072 -0.01690
Cl31 0.02210 -0.01179 0.00097
Cl32 -0.00167 0.00165 -0.00102
Cl33 0.00080 0.00095 -0.00041
Zn1 0.02738 0.13532 -0.03248
Zn2 -0.00358 -0.00866 0.00272
Zn3 0.00095 -0.00642 -0.00292
Dy1 0.00027 0.00098 0.00196
Dy2 0.00053 -0.00501 -0.00063
Dy3 -0.00096 -0.00418 0.00242
Bi1 0.01148 0.00710 0.02491
Bi2 0.00081 0.00228 -0.00140
Bi3 -0.00133 0.00168 0.00345
Bi4 0.00067 -0.00299 0.00336
Bi5 0.00258 0.00231 -0.00816
Bi6 -0.00174 0.00158 0.00726

Zn1 moved by 0.00146 0.00360 0.01449
Cl1 0.00072 -0.00082 -0.00127
Cl2 0.00219 0.00405 0.00086
Cl3 0.00018 -0.00081 -0.00266
Cl4 -0.00029 -0.00122 -0.00067
Cl5 -0.00194 -0.00068 0.00000
Cl6 0.00048 -0.00149 -0.00492
Cl7 -0.00046 0.00163 -0.00181
Cl8 -0.00022 0.00140 0.00351
Cl9 0.00348 0.00390 0.00963
Cl10 -0.00321 -0.00143 -0.00439
Cl11 0.00146 -0.00036 -0.00405
Cl12 -0.00032 0.00047 0.00407
Cl13 -0.00038 -0.00327 0.00077
Cl14 0.00104 -0.00302 -0.00248
Cl15 0.00021 -0.00034 -0.00050
Cl16 -0.00051 -0.00255 -0.00182
Cl17 -0.00082 0.00100 -0.00382
Cl18 0.00130 -0.00083 -0.00310
Cl19 -0.00058 -0.00061 0.00155
Cl20 0.00300 -0.00091 0.00082
Cl21 -0.00028 -0.00008 -0.00217
Cl22 0.00100 -0.00034 -0.00211
Cl23 0.00039 0.00125 -0.00298
Cl24 -0.00088 0.00136 -0.00057
Cl25 -0.02444 -0.00379 0.04249
Cl26 -0.00105 0.00126 -0.00116
Cl27 -0.00042 0.00150 -0.00362
Cl28 -0.00078 0.00110 -0.00197
Cl29 0.00155 0.00069 -0.00512
Cl30 0.04304 0.02308 0.04864
Cl31 -0.00579 0.00428 0.00469
Cl32 -0.00110 0.00312 -0.00201
Cl33 0.00082 0.00158 -0.00183
Zn1 -0.00593 -0.00636 -0.10627
Zn2 -0.00194 -0.01263 -0.00387
Zn3 -0.00162 0.00344 -0.00598
Dy1 0.00054 0.00060 0.00364
Dy2 -0.00008 0.00267 -0.00032
Dy3 -0.00089 -0.00345 0.00488
Bi1 -0.00175 -0.02300 0.00098
Bi2 0.00077 0.00409 0.00531
Bi3 -0.00134 0.00383 0.00852
Bi4 0.00096 -0.00432 0.00955
Bi5 -0.00633 0.00734 0.00985
Bi6 0.00021 -0.00132 0.01171

Zn1 moved by -0.00146 -0.00360 -0.01449
Cl1 0.00032 -0.00095 0.00050
Cl2 -0.00046 -0.00229 -0.00015
Cl3 -0.00062 0.00035 -0.00122
Cl4 -0.00018 -0.00138 0.00087
Cl5 -0.00174 -0.00113 0.00230
Cl6 0.00004 0.00037 0.00172
Cl7 0.00016 0.00153 0.00197
Cl8 0.00046 -0.00020 0.00107
Cl9 -0.00308 -0.00210 -0.00961
Cl10 0.00098 -0.00058 0.00338
Cl11 0.00139 -0.00010 0.00207
Cl12 0.00388 -0.00224 0.00013
Cl13 0.00001 0.00092 0.00063
Cl14 0.00099 -0.00097 -0.00103
Cl15 -0.00062 0.00061 0.00094
Cl16 -0.00029 0.00076 0.00114
Cl17 -0.00022 0.00004 0.00142
Cl18 0.00125 -0.00078 0.00064
Cl19 -0.00227 0.00056 -0.00163
Cl20 0.00000 -0.00310 -0.00325
Cl21 -0.00052 0.00097 -0.00079
Cl22 0.00021 0.00021 0.00128
Cl23 0.00018 -0.00052 -0.00106
Cl24 0.00055 -0.00036 0.00119
Cl25 0.02824 0.00892 -0.03961
Cl26 -0.00115 0.00052 0.00036
Cl27 -0.00138 -0.00039 0.00365
Cl28 -0.00085 -0.00043 0.00203
Cl29 0.00012 0.00083 0.00431
Cl30 -0.04059 -0.01839 -0.04567
Cl31 0.00858 -0.00448 0.00011
Cl32 -0.00255 -0.00118 0.00357
Cl33 0.00076 0.00035 0.00228
Zn1 -0.00069 0.00386 0.09984
Zn2 0.00093 0.01285 0.00330
Zn3 -0.00015 -0.00128 0.00340
Dy1 0.00019 0.00209 -0.00464
Dy2 -0.00065 0.00006 -0.00162
Dy3 -0.00139 -0.00018 -0.00269
Bi1 0.00452 0.01885 -0.00169
Bi2 0.00048 -0.00374 -0.00107
Bi3 -0.00133 0.00038 -0.00390
Bi4 0.00063 -0.00336 -0.00437
Bi5 0.00644 -0.00662 -0.01387
Bi6 -0.00063 0.00169 -0.00622

Zn2 moved by 0.01500 -0.00002 -0.00001
Cl1 0.00112 0.00042 -0.00106
Cl2 0.00074 0.00036 0.00016
Cl3 0.00031 0.00040 -0.00331
Cl4 -0.00028 -0.00109 0.00027
Cl5 -0.00180 -0.00094 0.00141
Cl6 -0.00016 -0.00022 -0.00130
Cl7 -0.00010 0.00149 0.00026
Cl8 -0.00017 0.00041 0.00232
Cl9 0.00004 0.00035 0.00054
Cl10 -0.00114 -0.00006 -0.00091
Cl11 0.00170 -0.00016 -0.00035
Cl12 0.06143 -0.03884 0.01488
Cl13 -0.00073 -0.00087 0.00031
Cl14 0.00122 -0.00196 -0.00281
Cl15 -0.00022 0.00016 0.00030
Cl16 -0.00046 -0.00090 0.00024
Cl17 -0.00056 0.00013 -0.00107
Cl18 0.00121 -0.00075 -0.00096
Cl19 -0.00247 0.00037 0.00322
Cl20 0.01108 0.01620 0.02262
Cl21 0.00068 -0.00013 -0.00220
Cl22 0.00065 -0.00002 -0.00042
Cl23 0.00251 0.00048 -0.00310
Cl24 -0.00019 0.00045 0.00036
Cl25 0.00283 0.01217 0.00178
Cl26 -0.00104 0.00068 -0.00027
Cl27 -0.00087 0.00054 0.00028
Cl28 -0.00032 0.00097 0.00238
Cl29 0.00071 0.00079 -0.00001
Cl30 -0.00055 0.00155 0.00052
Cl31 -0.00192 -0.00073 0.00372
Cl32 0.03088 0.00677 -0.03168
Cl33 0.00099 0.00099 0.00046
Zn1 0.00171 0.00255 -0.00452
Zn2 -0.11940 0.00053 0.00745
Zn3 0.02138 0.00401 -0.01202
Dy1 0.00008 0.00134 -0.00154
Dy2 0.00118 0.00113 -0.00098
Dy3 -0.00833 0.00114 0.00054
Bi1 0.00156 -0.00121 -0.00113
Bi2 -0.00047 -0.00068 0.00427
Bi3 -0.00129 0.00171 0.00177
Bi4 0.00064 -0.00359 0.00220
Bi5 0.00075 0.00061 -0.00306
Bi6 -0.00291 -0.00654 0.00044

Zn2 moved by -0.01500 0.00002 0.00001
Cl1 -0.00008 -0.00219 0.00029
Cl2 0.00099 0.00141 0.00055
Cl3 -0.00075 -0.00086 -0.00057
Cl4 -0.00018 -0.00151 -0.00006
Cl5 -0.00187 -0.00087 0.00089
Cl6 0.00068 -0.00090 -0.00190
Cl7 -0.00021 0.00167 -0.00011
Cl8 0.00042 0.00079 0.00225
Cl9 0.00032 0.00074 -0.00036
Cl10 -0.00114 -0.00193 -0.00015
Cl11 0.00116 -0.00030 -0.00164
Cl12 -0.06258 0.04015 -0.01111
Cl13 0.00036 -0.00149 0.00109
Cl14 0.00081 -0.00204 -0.00070
Cl15 -0.00019 0.00011 0.00013
Cl16 -0.00033 -0.00088 -0.00093
Cl17 -0.00049 0.00091 -0.00133
Cl18 0.00134 -0.00085 -0.00151
Cl19 -0.00037 -0.00044 -0.00332
Cl20 -0.00796 -0.01966 -0.02422
Cl21 -0.00148 0.00102 -0.00076
Cl22 0.00056 -0.00011 -0.00041
Cl23 -0.00195 0.00026 -0.00093
Cl24 -0.00013 0.00055 0.00025
Cl25 -0.00023 -0.00758 0.00247
Cl26 -0.00116 0.00110 -0.00054
Cl27 -0.00092 0.00057 -0.00029
Cl28 -0.00132 -0.00029 -0.00232
Cl29 0.00096 0.00073 -0.00080
Cl30 -0.00002 0.00204 -0.00126
Cl31 0.00423 0.00089 0.00127
Cl32 -0.03378 -0.00465 0.03150
Cl33 0.00059 0.00094 -0.00002
Zn1 -0.00328 -0.00267 0.00021
Zn2 0.12204 -0.00473 -0.00685
Zn3 -0.02320 -0.00168 0.00959
Dy1 0.00066 0.00133 0.00054
Dy2 -0.00192 0.00161 -0.00095
Dy3 0.00606 -0.00476 0.00165
Bi1 0.00118 -0.00286 0.00042
Bi2 0.00172 0.00107 -0.00002
Bi3 -0.00138 0.00251 0.00287
Bi4 0.00094 -0.00409 0.00300
Bi5 -0.00065 0.00007 -0.00099
Bi6 0.00253 0.00687 0.00506

Zn2 moved by 0.00335 0.01462 -0.00001
Cl1 0.00202 -0.00118 -0.00139
Cl2 0.00065 -0.00090 0.00038
Cl3 0.00026 -0.00123 -0.00253
Cl4 -0.00027 -0.00119 0.00011
Cl5 -0.00164 -0.00156 0.00124
Cl6 -0.00002 -0.00062 -0.00210
Cl7 -0.00012 0.00151 0.00029
Cl8 0.00054 -0.00083 0.00205
Cl9 -0.00028 -0.00199 0.00357
Cl10 -0.00195 -0.00240 -0.00338
Cl11 0.00147 -0.00015 -0.00126
Cl12 -0.02149 0.01331 -0.00394
Cl13 -0.00080 0.00021 -0.00049
Cl14 0.00114 -0.00326 -0.00181
Cl15 -0.00018 0.00009 0.00022
Cl16 -0.00040 -0.00034 -0.00083
Cl17 -0.00047 0.00017 -0.00044
Cl18 0.00128 -0.00080 -0.00158
Cl19 -0.00237 0.00087 -0.00282
Cl20 0.02145 0.03190 0.03774
Cl21 0.00153 -0.00217 0.00014
Cl22 0.00066 -0.00017 -0.00042
Cl23 0.00102 0.00291 -0.00258
Cl24 0.00017 0.00074 0.00073
Cl25 0.00553 0.07100 0.01218
Cl26 -0.00108 0.00081 -0.00032
Cl27 -0.00135 0.00088 0.00064
Cl28 -0.00064 0.00146 0.00114
Cl29 0.00068 0.00080 -0.00020
Cl30 -0.00083 0.00080 0.00476
Cl31 -0.00212 0.00597 0.00397
Cl32 0.00991 0.00656 -0.01098
Cl33 0.00094 0.00113 0.00053
Zn1 0.00979 0.00697 -0.01813
Zn2 -0.02516 -0.11768 -0.02299
Zn3 0.00807 -0.01167 0.00279
Dy1 0.00024 0.00126 -0.00081
Dy2 -0.00028 0.00324 0.00211
Dy3 -0.00310 -0.00201 -0.00485
Bi1 0.00043 0.00232 -0.00344
Bi2 -0.00211 0.00724 0.00306
Bi3 -0.00128 0.00209 0.00312
Bi4 0.00064 -0.00373 0.00173
Bi5 0.00195 -0.00357 -0.00325
Bi6 -0.00240 -0.00681 0.00800

Zn2 moved by -0.00335 -0.01462 0.00001
Cl1 -0.00098 -0.00060 0.00063
Cl2 0.00109 0.00266 0.00033
Cl3 -0.00070 0.00077 -0.00134
Cl4 -0.00020 -0.00141 0.00010
Cl5 -0.00203 -0.00025 0.00106
Cl6 0.00054 -0.00050 -0.00110
Cl7 -0.00019 0.00165 -0.00014
Cl8 -0.00030 0.00204 0.00252
Cl9 0.00063 0.00306 -0.00339
Cl10 -0.00034 0.00040 0.00232
Cl11 0.00138 -0.00031 -0.00073
Cl12 0.02512 -0.01549 0.00812
Cl13 0.00042 -0.00257 0.00188
Cl14 0.00089 -0.00072 -0.00171
Cl15 -0.00023 0.00017 0.00021
Cl16 -0.00039 -0.00145 0.00014
Cl17 -0.00057 0.00087 -0.00196
Cl18 0.00126 -0.00081 -0.00089
Cl19 -0.00048 -0.00093 0.00275
Cl20 -0.01739 -0.03514 -0.03826
Cl21 -0.00230 0.00303 -0.00306
Cl22 0.00055 0.00004 -0.00042
Cl23 -0.00045 -0.00219 -0.00146
Cl24 -0.00049 0.00025 -0.00012
Cl25 -0.00410 -0.07336 -0.00831
Cl26 -0.00112 0.00097 -0.00049
Cl27 -0.00044 0.00023 -0.00065
Cl28 -0.00099 -0.00079 -0.00109
Cl29 0.00100 0.00072 -0.00062
Cl30 0.00027 0.00279 -0.00552
Cl31 0.00447 -0.00584 0.00103
Cl32 -0.01373 -0.00485 0.01265
Cl33 0.00065 0.00081 -0.00009
Zn1 -0.01147 -0.00714 0.01388
Zn2 0.02410 0.12433 0.02077
Zn3 -0.00978 0.01391 -0.00540
Dy1 0.00050 0.00142 -0.00019
Dy2 -0.00044 -0.00051 -0.00405
Dy3 0.00084 -0.00168 0.00703
Bi1 0.00231 -0.00639 0.00273
Bi2 0.00333 -0.00683 0.00117
Bi3 -0.00139 0.00213 0.00151
Bi4 0.00094 -0.00396 0.00347
Bi5 -0.00184 0.00426 -0.00081
Bi6 0.00202 0.00718 -0.00252

Zn2 moved by 0.00146 0.00360 0.01449
Cl1 0.00013 -0.00262 0.00016
Cl2 0.00071 -0.00001 -0.00026
Cl3 -0.00095 -0.00057 0.00016
Cl4 -0.00024 -0.00136 -0.00072
Cl5 -0.00191 -0.00135 -0.00077
Cl6 0.00120 -0.00213 -0.00474
Cl7 -0.00039 0.00132 -0.00182
Cl8 0.00044 -0.00098 0.00128
Cl9 -0.00027 0.00011 0.00135
Cl10 -0.00082 -0.00266 -0.00020
Cl11 0.00155 -0.00059 -0.00391
Cl12 0.00102 -0.00512 0.00857
Cl13 -0.00120 -0.00011 -0.00120
Cl14 0.00104 -0.00083 -0.00131
Cl15 0.00013 -0.00002 -0.00044
Cl16 -0.00057 -0.00073 -0.00257
Cl17 -0.00060 0.00179 -0.00338
Cl18 0.00133 -0.00092 -0.00389
Cl19 -0.00205 0.00016 -0.00327
Cl20 0.02295 0.03827 0.04918
Cl21 -0.00066 0.00224 -0.00046
Cl22 0.00084 -0.00006 -0.00161
Cl23 0.00074 -0.00040 -0.00443
Cl24 0.00007 0.00039 0.00000
Cl25 0.00165 0.03039 0.01095
Cl26 -0.00109 0.00111 -0.00113
Cl27 -0.00150 0.00115 -0.00212
Cl28 -0.00107 0.00007 -0.00283
Cl29 0.00088 0.00084 -0.00337
Cl30 -0.00004 0.00288 0.00012
Cl31 -0.00187 0.00441 0.00377
Cl32 -0.03293 -0.00665 0.03464
Cl33 0.00076 0.00158 -0.00204
Zn1 0.00405 -0.00170 -0.00913
Zn2 -0.00737 -0.05437 -0.10113
Zn3 0.01291 -0.00516 -0.00550
Dy1 0.00055 0.00130 0.00460
Dy2 -0.00030 0.00392 0.00618
Dy3 0.00252 -0.01074 0.00938
Bi1 0.00049 -0.00073 0.00158
Bi2 0.00125 0.00101 -0.00011
Bi3 -0.00141 0.00313 0.00826
Bi4 0.00106 -0.00452 0.00791
Bi5 0.00104 -0.00278 0.00333
Bi6 -0.00208 0.01104 0.01092

Zn2 moved by -0.00146 -0.00360 -0.01449
Cl1 0.00091 0.00086 -0.00094
Cl2 0.00102 0.00177 0.00097
Cl3 0.00051 0.00011 -0.00404
Cl4 -0.00022 -0.00124 0.00093
Cl5 -0.00176 -0.00045 0.00308
Cl6 -0.00069 0.00102 0.00155
Cl7 0.00008 0.00184 0.00198
Cl8 -0.00020 0.00218 0.00329
Cl9 0.00063 0.00097 -0.00116
Cl10 -0.00147 0.00067 -0.00088
Cl11 0.00130 0.00013 0.00192
Cl12 0.00317 0.00294 -0.00424
Cl13 0.00082 -0.00225 0.00260
Cl14 0.00099 -0.00317 -0.00221
Cl15 -0.00054 0.00029 0.00088
Cl16 -0.00022 -0.00106 0.00189
Cl17 -0.00045 -0.00075 0.00097
Cl18 0.00122 -0.00068 0.00143
Cl19 -0.00077 -0.00021 0.00320
Cl20 -0.01746 -0.03950 -0.04852
Cl21 -0.00014 -0.00136 -0.00251
Cl22 0.00037 -0.00007 0.00077
Cl23 -0.00019 0.00113 0.00043
Cl24 -0.00039 0.00060 0.00062
Cl25 0.00069 -0.02626 -0.00639
Cl26 -0.00111 0.00067 0.00032
Cl27 -0.00029 -0.00004 0.00212
Cl28 -0.00056 0.00060 0.00286
Cl29 0.00080 0.00069 0.00256
Cl30 -0.00052 0.00072 -0.00086
Cl31 0.00420 -0.00427 0.00126
Cl32 0.03111 0.00914 -0.03488
Cl33 0.00082 0.00035 0.00249
Zn1 -0.00569 0.00162 0.00481
Zn2 0.00134 0.05162 0.09895
Zn3 -0.01464 0.00738 0.00286
Dy1 0.00019 0.00138 -0.00560
Dy2 -0.00044 -0.00118 -0.00812
Dy3 -0.00476 0.00718 -0.00722
Bi1 0.00224 -0.00335 -0.00230
Bi2 0.00001 -0.00063 0.00438
Bi3 -0.00126 0.00108 -0.00364
Bi4 0.00052 -0.00317 -0.00271
Bi5 -0.00094 0.00345 -0.00739
Bi6 0.00178 -0.01075 -0.00547

Zn3 moved by 0.01500 -0.00002 -0.00001
Cl1 0.00037 -0.00100 -0.00043
Cl2 0.00112 0.00075 0.00096
Cl3 -0.00014 -0.00051 -0.00215
Cl4 -0.00016 -0.00146 -0.00002
Cl5 -0.00178 -0.00143 0.00120
Cl6 0.00031 -0.00069 -0.00204
Cl7 -0.00013 0.00158 0.00013
Cl8 0.00090 -0.00017 0.00275
Cl9 0.00099 -0.00052 0.00117
Cl10 -0.00139 -0.00122 -0.00098
Cl11 0.00138 -0.00029 -0.00142
Cl12 0.01506 0.01370 -0.03312
Cl13 0.00193 -0.00072 0.00185
Cl14 0.00101 -0.00276 -0.00125
Cl15 -0.00021 0.00027 0.00009
Cl16 -0.00007 -0.00006 -0.00260
Cl17 -0.00055 0.00056 -0.00142
Cl18 0.00145 -0.00071 -0.00164
Cl19 0.02993 0.01149 0.03499
Cl20 0.07130 -0.03960 -0.00653
Cl21 -0.00109 0.00011 -0.00166
Cl22 0.00058 0.00003 -0.00057
Cl23 -0.00035 0.00085 -0.00161
Cl24 0.00024 0.00123 0.00085
Cl25 0.00006 0.00210 0.00139
Cl26 -0.00109 0.00094 -0.00047
Cl27 -0.00120 0.00080 0.00005
Cl28 -0.00091 0.00035 -0.00056
Cl29 0.00123 0.00080 -0.00107
Cl30 0.00010 0.00225 0.00037
Cl31 0.00882 0.01588 0.00153
Cl32 -0.00278 0.00067 -0.00257
Cl33 0.00075 0.00099 0.00012
Zn1 -0.00438 -0.00116 -0.00227
Zn2 0.02178 0.00417 0.01065
Zn3 -0.13642 -0.00452 -0.00568
Dy1 0.00035 0.00149 -0.00015
Dy2 -0.00702 0.00362 0.00076
Dy3 0.00084 -0.00207 0.00055
Bi1 0.00042 -0.00162 -0.00202
Bi2 0.00109 0.00116 0.00259
Bi3 -0.00153 0.00216 0.00354
Bi4 0.00091 -0.00411 0.00280
Bi5 -0.00219 -0.00421 -0.00024
Bi6 0.00047 0.00085 0.00412

Zn3 moved by -0.01500 0.00002 0.00001
Cl1 0.00067 -0.00076 -0.00035
Cl2 0.00062 0.00102 -0.00026
Cl3 -0.00030 0.00005 -0.00172
Cl4 -0.00030 -0.00114 0.00023
Cl5 -0.00189 -0.00038 0.00110
Cl6 0.00020 -0.00043 -0.00116
Cl7 -0.00018 0.00158 0.00002
Cl8 -0.00066 0.00137 0.00182
Cl9 -0.00063 0.00161 -0.00100
Cl10 -0.00090 -0.00078 -0.00009
Cl11 0.00147 -0.00018 -0.00057
Cl12 -0.01124 -0.01506 0.03601
Cl13 -0.00231 -0.00163 -0.00046
Cl14 0.00102 -0.00124 -0.00227
Cl15 -0.00021 0.00000 0.00034
Cl16 -0.00073 -0.00172 0.00193
Cl17 -0.00050 0.00048 -0.00099
Cl18 0.00110 -0.00090 -0.00083
Cl19 -0.03230 -0.01110 -0.03348
Cl20 -0.07419 0.03849 0.00394
Cl21 0.00030 0.00078 -0.00130
Cl22 0.00063 -0.00017 -0.00027
Cl23 0.00092 -0.00012 -0.00242
Cl24 -0.00056 -0.00025 -0.00023
Cl25 0.00232 0.00202 0.00281
Cl26 -0.00111 0.00084 -0.00034
Cl27 -0.00058 0.00031 -0.00006
Cl28 -0.00072 0.00033 0.00062
Cl29 0.00044 0.00073 0.00026
Cl30 -0.00065 0.00135 -0.00112
Cl31 -0.00612 -0.01532 0.00346
Cl32 -0.00086 0.00125 0.00417
Cl33 0.00083 0.00094 0.00032
Zn1 0.00270 0.00106 -0.00200
Zn2 -0.02284 -0.00395 -0.01139
Zn3 0.13952 0.00254 0.00317
Dy1 0.00038 0.00119 -0.00085
Dy2 0.00630 -0.00088 -0.00269
Dy3 -0.00313 -0.00155 0.00164
Bi1 0.00232 -0.00246 0.00131
Bi2 0.00017 -0.00076 0.00167
Bi3 -0.00114 0.00205 0.00109
Bi4 0.00067 -0.00358 0.00240
Bi5 0.00229 0.00490 -0.00384
Bi6 -0.00084 -0.00053 0.00136

Zn3 moved by 0.00335 0.01462 -0.00001
Cl1 0.00077 -0.00113 -0.00051
Cl2 0.00090 -0.00093 0.00057
Cl3 -0.00053 -0.00087 -0.00145
Cl4 -0.00019 -0.00136 0.00009
Cl5 -0.00157 -0.00191 0.00111
Cl6 0.00008 -0.00053 -0.00178
Cl7 -0.00002 0.00144 0.00047
Cl8 0.00171 -0.00232 0.00120
Cl9 0.00190 -0.00365 0.00282
Cl10 -0.00222 -0.00209 -0.00245
Cl11 0.00133 -0.00021 -0.00118
Cl12 0.01647 0.01445 -0.02940
Cl13 0.00053 0.00151 0.00075
Cl14 0.00091 -0.00307 -0.00155
Cl15 -0.00027 0.00029 0.00022
Cl16 -0.00014 0.00063 -0.00216
Cl17 -0.00049 0.00037 -0.00071
Cl18 0.00143 -0.00071 -0.00155
Cl19 0.01746 0.01052 0.02100
Cl20 -0.01304 0.00853 0.00189
Cl21 -0.00008 -0.00032 -0.00104
Cl22 0.00056 0.00003 -0.00028
Cl23 -0.00024 0.00161 -0.00123
Cl24 0.00149 0.00048 0.00185
Cl25 0.00360 0.00594 -0.00083
Cl26 -0.00110 0.00080 -0.00032
Cl27 -0.00125 0.00066 0.00081
Cl28 -0.00084 0.00068 0.00023
Cl29 0.00085 0.00090 -0.00002
Cl30 0.00091 0.00029 0.00361
Cl31 0.02349 0.07018 -0.00122
Cl32 -0.00295 0.00251 0.00194
Cl33 0.00079 0.00090 0.00056
Zn1 -0.01652 0.01063 -0.00101
Zn2 0.00725 -0.01238 -0.00108
Zn3 -0.03525 -0.10245 0.00731
Dy1 0.00026 0.00156 -0.00076
Dy2 -0.00365 0.00384 0.00523
Dy3 -0.00037 -0.00157 -0.00144
Bi1 -0.00175 0.00488 -0.00369
Bi2 0.00070 0.00379 0.00196
Bi3 -0.00145 0.00178 0.00285
Bi4 0.00080 -0.00385 0.00138
Bi5 -0.00134 -0.00771 -0.00665
Bi6 0.00107 -0.00216 0.00444

Zn3 moved by -0.00335 -0.01462 0.00001
Cl1 0.00027 -0.00064 -0.00026
Cl2 0.00084 0.00270 0.00013
Cl3 0.00008 0.00040 -0.00240
Cl4 -0.00028 -0.00124 0.00012
Cl5 -0.00210 0.00011 0.00118
Cl6 0.00043 -0.00059 -0.00142
Cl7 -0.00028 0.00172 -0.00031
Cl8 -0.00145 0.00351 0.00333
Cl9 -0.00153 0.00472 -0.00264
Cl10 -0.00006 0.00009 0.00139
Cl11 0.00153 -0.00026 -0.00081
Cl12 -0.01265 -0.01645 0.03295
Cl13 -0.00090 -0.00387 0.00065
Cl14 0.00112 -0.00092 -0.00197
Cl15 -0.00015 -0.00002 0.00022
Cl16 -0.00066 -0.00242 0.00149
Cl17 -0.00056 0.00067 -0.00170
Cl18 0.00112 -0.00089 -0.00091
Cl19 -0.02015 -0.01076 -0.02065
Cl20 0.01652 -0.01291 -0.00429
Cl21 -0.00072 0.00122 -0.00193
Cl22 0.00065 -0.00017 -0.00056
Cl23 0.00081 -0.00088 -0.00280
Cl24 -0.00180 0.00050 -0.00124
Cl25 -0.00126 -0.00184 0.00504
Cl26 -0.00110 0.00098 -0.00048
Cl27 -0.00053 0.00044 -0.00082
Cl28 -0.00079 0.00000 -0.00017
Cl29 0.00083 0.00062 -0.00079
Cl30 -0.00148 0.00330 -0.00436
Cl31 -0.02217 -0.07659 0.00666
Cl32 -0.00070 -0.00059 -0.00037
Cl33 0.00079 0.00103 -0.00012
Zn1 0.01491 -0.01079 -0.00327
Zn2 -0.00824 0.01266 0.00053
Zn3 0.03358 0.11206 -0.01015
Dy1 0.00048 0.00111 -0.00023
Dy2 0.00295 -0.00116 -0.00715
Dy3 -0.00192 -0.00206 0.00364
Bi1 0.00446 -0.00893 0.00300
Bi2 0.00057 -0.00341 0.00227
Bi3 -0.00122 0.00244 0.00177
Bi4 0.00078 -0.00384 0.00382
Bi5 0.00144 0.00843 0.00259
Bi6 -0.00145 0.00250 0.00104

Zn3 moved by 0.00146 0.00360 0.01449
Cl1 0.00012 -0.00072 -0.00083
Cl2 0.00081 -0.00114 0.00066
Cl3 -0.00023 0.00022 -0.00201
Cl4 -0.00017 -0.00140 -0.00073
Cl5 -0.00174 -0.00250 -0.00031
Cl6 0.00063 -0.00155 -0.00475
Cl7 -0.00026 0.00121 -0.00141
Cl8 0.00131 -0.00263 0.00235
Cl9 0.00113 -0.00105 0.00292
Cl10 -0.00159 -0.00128 -0.00155
Cl11 0.00158 -0.00052 -0.00378
Cl12 -0.01852 -0.02202 0.04850
Cl13 0.00001 0.00056 -0.00150
Cl14 0.00104 -0.00154 -0.00274
Cl15 0.00007 0.00029 -0.00051
Cl16 -0.00014 0.00029 -0.00427
Cl17 -0.00073 0.00131 -0.00398
Cl18 0.00145 -0.00107 -0.00433
Cl19 0.04490 0.02083 0.05387
Cl20 0.00563 0.00131 0.00388
Cl21 -0.00042 0.00200 -0.00279
Cl22 0.00089 0.00029 -0.00201
Cl23 0.00091 -0.00057 -0.00353
Cl24 0.00081 0.00162 0.00139
Cl25 0.00131 -0.00139 0.00362
Cl26 -0.00106 0.00097 -0.00114
Cl27 -0.00229 0.00210 -0.00191
Cl28 -0.00071 0.00029 -0.00219
Cl29 0.00109 0.00111 -0.00407
Cl30 0.00018 0.00229 0.00262
Cl31 0.00562 0.01302 0.00361
Cl32 -0.00167 0.00030 -0.00190
Cl33 0.00086 0.00133 -0.00192
Zn1 -0.00360 0.00389 -0.00701
Zn2 -0.00811 0.00365 -0.00472
Zn3 -0.02245 -0.01722 -0.11332
Dy1 0.00036 0.00186 0.00400
Dy2 -0.00626 0.01063 0.01057
Dy3 -0.00154 -0.00392 0.00838
Bi1 -0.00065 0.00150 -0.00262
Bi2 0.00147 -0.00111 0.00401
Bi3 -0.00152 0.00258 0.00935
Bi4 0.00125 -0.00466 0.00831
Bi5 0.00113 -0.01227 0.00507
Bi6 -0.00091 0.00314 0.00870

Zn3 moved by -0.00146 -0.00360 -0.01449
Cl1 0.00093 -0.00104 0.00005
Cl2 0.00093 0.00290 0.00004
Cl3 -0.00020 -0.00068 -0.00187
Cl4 -0.00030 -0.00119 0.00094
Cl5 -0.00193 0.00068 0.00261
Cl6 -0.00012 0.00044 0.00155
Cl7 -0.00005 0.00195 0.00157
Cl8 -0.00106 0.00382 0.00222
Cl9 -0.00077 0.00212 -0.00274
Cl10 -0.00069 -0.00071 0.00048
Cl11 0.00127 0.00006 0.00179
Cl12 0.02379 0.02142 -0.04616
Cl13 -0.00039 -0.00291 0.00288
Cl14 0.00098 -0.00245 -0.00078
Cl15 -0.00048 -0.00002 0.00095
Cl16 -0.00066 -0.00208 0.00362
Cl17 -0.00032 -0.00027 0.00158
Cl18 0.00110 -0.00053 0.00186
Cl19 -0.04444 -0.01946 -0.04993
Cl20 -0.00188 -0.00571 -0.00632
Cl21 -0.00037 -0.00112 -0.00018
Cl22 0.00032 -0.00042 0.00117
Cl23 -0.00034 0.00130 -0.00051
Cl24 -0.00113 -0.00062 -0.00077
Cl25 0.00104 0.00550 0.00056
Cl26 -0.00114 0.00081 0.00033
Cl27 0.00050 -0.00098 0.00190
Cl28 -0.00092 0.00039 0.00226
Cl29 0.00058 0.00041 0.00326
Cl30 -0.00074 0.00130 -0.00336
Cl31 -0.00323 -0.01244 0.00155
Cl32 -0.00195 0.00162 0.00347
Cl33 0.00073 0.00060 0.00237
Zn1 0.00193 -0.00396 0.00274
Zn2 0.00707 -0.00342 0.00421
Zn3 0.01487 0.01677 0.10831
Dy1 0.00037 0.00081 -0.00500
Dy2 0.00558 -0.00785 -0.01244
Dy3 -0.00077 0.00031 -0.00619
Bi1 0.00338 -0.00556 0.00189
Bi2 -0.00022 0.00150 0.00025
Bi3 -0.00114 0.00164 -0.00473
Bi4 0.00033 -0.00302 -0.00311
Bi5 -0.00098 0.01293 -0.00911
Bi6 0.00053 -0.00283 -0.00323

Dy1 moved by 0.01500 -0.00002 -0.00001
Cl1 0.00110 0.00014 -0.00026
Cl2 0.00164 0.00076 -0.00026
Cl3 -0.00018 -0.00015 -0.00195
Cl4 0.04902 -0.01228 0.00035
Cl5 0.00710 0.00004 0.00113
Cl6 0.00170 0.00041 -0.00303
Cl7 0.02544 -0.00652 0.01671
Cl8 0.00077 0.00039 0.00347
Cl9 0.00027 0.00051 0.00042
Cl10 -0.00104 -0.00117 -0.00056
Cl11 0.01018 0.00395 -0.00425
Cl12 0.00180 -0.00088 0.00213
Cl13 0.00029 -0.00111 0.00023
Cl14 0.00080 -0.00114 -0.00083
Cl15 0.00149 0.00419 0.00008
Cl16 0.00070 0.00041 0.00060
Cl17 0.00165 0.00151 0.00035
Cl18 0.00995 0.00590 0.00345
Cl19 -0.00135 -0.00004 0.00015
Cl20 0.00147 -0.00207 -0.00138
Cl21 -0.00059 0.00102 -0.00112
Cl22 0.00092 0.00314 -0.00272
Cl23 0.00096 -0.00057 -0.00139
Cl24 0.00023 0.00125 -0.00051
Cl25 0.00125 0.00212 0.00204
Cl26 0.02364 0.02426 -0.00050
Cl27 0.00024 0.00196 -0.00107
Cl28 0.00606 0.00031 -0.00243
Cl29 0.00092 0.00193 0.00101
Cl30 -0.00049 0.00196 -0.00053
Cl31 0.00117 0.00012 0.00244
Cl32 -0.00117 0.00102 -0.00001
Cl33 0.01787 -0.00006 -0.00676
Zn1 -0.00078 0.00005 -0.00199
Zn2 -0.00078 0.00005 -0.00006
Zn3 -0.00090 0.00100 -0.00127
Dy1 -0.11495 0.01812 -0.00705
Dy2 -0.00400 -0.00312 -0.00041
Dy3 -0.00787 -0.00027 -0.00437
Bi1 -0.00503 0.00016 0.00288
Bi2 0.00072 -0.00096 0.00258
Bi3 -0.01209 -0.01741 0.00461
Bi4 -0.01374 -0.02366 0.00002
Bi5 0.00013 -0.00164 -0.00222
Bi6 -0.00450 -0.00361 0.00231

Dy1 moved by -0.01500 0.00002 0.00001
Cl1 -0.00005 -0.00193 -0.00051
Cl2 0.00009 0.00102 0.00096
Cl3 -0.00026 -0.00032 -0.00193
Cl4 -0.04609 0.00821 -0.00005
Cl5 -0.01066 -0.00182 0.00093
Cl6 -0.00117 -0.00151 -0.00021
Cl7 -0.02698 0.01072 -0.01772
Cl8 -0.00054 0.00081 0.00109
Cl9 0.00009 0.00058 -0.00024
Cl10 -0.00123 -0.00084 -0.00051
Cl11 -0.00725 -0.00457 0.00239
Cl12 0.00176 -0.00089 0.00208
Cl13 -0.00066 -0.00127 0.00116
Cl14 0.00123 -0.00285 -0.00268
Cl15 -0.00190 -0.00395 0.00035
Cl16 -0.00147 -0.00218 -0.00125
Cl17 -0.00270 -0.00047 -0.00277
Cl18 -0.00730 -0.00758 -0.00594
Cl19 -0.00150 -0.00001 -0.00023
Cl20 0.00154 -0.00196 -0.00104
Cl21 -0.00020 -0.00014 -0.00185
Cl22 0.00031 -0.00319 0.00183
Cl23 -0.00039 0.00132 -0.00264
Cl24 -0.00055 -0.00024 0.00113
Cl25 0.00111 0.00199 0.00216
Cl26 -0.02579 -0.02171 -0.00029
Cl27 -0.00202 -0.00087 0.00109
Cl28 -0.00758 0.00039 0.00268
Cl29 0.00075 -0.00039 -0.00179
Cl30 -0.00008 0.00162 -0.00021
Cl31 0.00117 0.00002 0.00257
Cl32 -0.00249 0.00091 0.00160
Cl33 -0.01706 0.00258 0.00798
Zn1 -0.00086 -0.00013 -0.00229
Zn2 -0.00021 0.00018 -0.00052
Zn3 -0.00086 0.00122 -0.00131
Dy1 0.11407 -0.01595 0.00629
Dy2 0.00323 0.00588 -0.00145
Dy3 0.00560 -0.00338 0.00656
Bi1 0.00779 -0.00425 -0.00361
Bi2 0.00052 0.00136 0.00169
Bi3 0.00916 0.02131 0.00009
Bi4 0.01541 0.01597 0.00518
Bi5 -0.00004 0.00232 -0.00188
Bi6 0.00407 0.00397 0.00311

Dy1 moved by 0.00335 0.01462 -0.00001
Cl1 0.00182 -0.00175 0.00096
Cl2 0.00039 0.00392 -0.00017
Cl3 -0.00015 -0.00057 -0.00193
Cl4 -0.00816 0.00308 0.00004
Cl5 0.00141 0.00926 0.00074
Cl6 0.00105 -0.00127 0.00171
Cl7 -0.01031 0.01344 -0.00650
Cl8 -0.00008 0.00274 0.00274
Cl9 0.00049 0.00054 0.00108
Cl10 0.00015 -0.00385 0.00112
Cl11 0.01479 0.01352 -0.00367
Cl12 0.00179 -0.00082 0.00197
Cl13 0.00146 -0.00404 -0.00084
Cl14 0.00130 -0.00350 -0.00276
Cl15 0.00296 -0.00898 0.00001
Cl16 0.00067 -0.00416 -0.00307
Cl17 0.00056 -0.00082 -0.00533
Cl18 0.01673 0.02794 0.01126
Cl19 -0.00116 -0.00093 -0.00088
Cl20 0.00146 -0.00204 -0.00135
Cl21 -0.00002 -0.00067 -0.00258
Cl22 0.00330 -0.01111 -0.00112
Cl23 -0.00029 0.00382 -0.00209
Cl24 -0.00048 -0.00107 0.00053
Cl25 0.00111 0.00205 0.00239
Cl26 0.03747 0.04601 -0.00045
Cl27 0.00145 -0.00209 0.00333
Cl28 0.00059 0.00883 -0.00170
Cl29 0.00177 -0.00379 0.00104
Cl30 -0.00015 0.00144 0.00038
Cl31 0.00127 -0.00020 0.00260
Cl32 -0.00191 0.00304 0.00063
Cl33 -0.00316 0.00658 0.00102
Zn1 -0.00102 0.00038 -0.00294
Zn2 -0.00055 0.00001 -0.00026
Zn3 -0.00073 0.00128 -0.00082
Dy1 -0.00918 -0.16446 -0.00295
Dy2 -0.00650 -0.00742 0.01272
Dy3 -0.00106 -0.00380 0.00970
Bi1 0.00107 -0.00387 -0.00694
Bi2 -0.00043 0.00587 0.00313
Bi3 -0.01820 0.03811 -0.00206
Bi4 -0.02276 0.03805 0.00732
Bi5 -0.00242 0.00925 -0.00369
Bi6 -0.00635 -0.00798 -0.01231

Dy1 moved by -0.00335 -0.01462 0.00001
Cl1 -0.00078 -0.00004 -0.00172
Cl2 0.00135 -0.00219 0.00089
Cl3 -0.00029 0.00011 -0.00194
Cl4 0.00752 -0.00559 0.00017
Cl5 -0.00507 -0.01107 0.00139
Cl6 -0.00054 0.00014 -0.00493
Cl7 0.00979 -0.01025 0.00656
Cl8 0.00032 -0.00155 0.00181
Cl9 -0.00014 0.00055 -0.00091
Cl10 -0.00244 0.00187 -0.00221
Cl11 -0.01239 -0.01525 0.00270
Cl12 0.00177 -0.00096 0.00224
Cl13 -0.00183 0.00167 0.00223
Cl14 0.00072 -0.00047 -0.00075
Cl15 -0.00334 0.00929 0.00042
Cl16 -0.00147 0.00238 0.00240
Cl17 -0.00158 0.00188 0.00289
Cl18 -0.01481 -0.03159 -0.01531
Cl19 -0.00169 0.00087 0.00080
Cl20 0.00155 -0.00198 -0.00108
Cl21 -0.00078 0.00156 -0.00038
Cl22 -0.00209 0.01092 0.00028
Cl23 0.00086 -0.00311 -0.00195
Cl24 0.00015 0.00208 0.00009
Cl25 0.00125 0.00206 0.00181
Cl26 -0.03743 -0.04048 -0.00028
Cl27 -0.00321 0.00320 -0.00330
Cl28 -0.00221 -0.00812 0.00192
Cl29 -0.00011 0.00529 -0.00183
Cl30 -0.00041 0.00216 -0.00111
Cl31 0.00107 0.00034 0.00242
Cl32 -0.00175 -0.00112 0.00097
Cl33 0.00464 -0.00457 -0.00048
Zn1 -0.00062 -0.00048 -0.00134
Zn2 -0.00044 0.00021 -0.00032
Zn3 -0.00103 0.00095 -0.00176
Dy1 0.00927 0.16631 0.00237
Dy2 0.00583 0.01026 -0.01470
Dy3 -0.00121 0.00010 -0.00757
Bi1 0.00171 -0.00024 0.00629
Bi2 0.00168 -0.00550 0.00113
Bi3 0.01575 -0.03404 0.00672
Bi4 0.02390 -0.04541 -0.00206
Bi5 0.00251 -0.00858 -0.00042
Bi6 0.00601 0.00838 0.01786

Dy1 moved by 0.00146 0.00360 0.01449
Cl1 0.00145 0.00297 -0.00104
Cl2 0.00053 0.00222 -0.00119
Cl3 0.00063 -0.00009 -0.00460
Cl4 -0.00141 -0.00005 0.00581
Cl5 -0.00814 -0.00152 0.00230
Cl6 -0.00014 0.00153 0.00408
Cl7 0.01893 -0.00289 0.02828
Cl8 0.00000 0.00121 -0.00124
Cl9 -0.00091 0.00187 -0.00453
Cl10 -0.00288 -0.00024 -0.00231
Cl11 -0.00358 -0.00360 0.01300
Cl12 0.00267 -0.00051 -0.00026
Cl13 -0.00005 -0.00464 -0.00023
Cl14 0.00169 -0.00490 -0.00302
Cl15 -0.00051 -0.00127 0.00096
Cl16 0.00110 -0.00389 0.00123
Cl17 0.00033 -0.00300 0.00325
Cl18 0.01427 0.02279 0.02556
Cl19 -0.00090 -0.00173 -0.00308
Cl20 0.00060 -0.00276 -0.00359
Cl21 -0.00075 -0.00099 -0.00295
Cl22 -0.00047 -0.00274 0.00250
Cl23 -0.00001 0.00171 -0.00346
Cl24 -0.00071 0.00270 0.00061
Cl25 0.00228 0.00335 -0.00041
Cl26 0.00884 0.01184 0.00504
Cl27 -0.00043 0.00113 0.00364
Cl28 0.00452 0.00462 -0.00518
Cl29 0.00177 0.00002 0.00475
Cl30 -0.00035 0.00384 -0.00226
Cl31 0.00102 0.00044 0.00119
Cl32 -0.00084 0.00169 -0.00432
Cl33 -0.01126 0.00218 0.01858
Zn1 -0.00133 -0.00226 0.00243
Zn2 -0.00152 0.00001 0.00495
Zn3 -0.00050 0.00081 0.00338
Dy1 -0.01266 -0.03962 -0.09547
Dy2 -0.00294 0.01232 0.01329
Dy3 -0.00580 0.00758 0.01282
Bi1 0.00755 -0.01193 0.01117
Bi2 0.00094 0.00176 0.00575
Bi3 -0.00415 0.00656 -0.01985
Bi4 -0.00659 0.00691 -0.02203
Bi5 -0.00061 0.00218 -0.00460
Bi6 0.00032 -0.01561 0.01109

Dy1 moved by -0.00146 -0.00360 -0.01449
Cl1 -0.00038 -0.00472 0.00028
Cl2 0.00121 -0.00047 0.00191
Cl3 -0.00107 -0.00037 0.00074
Cl4 0.00081 -0.00255 -0.00553
Cl5 0.00488 -0.00017 -0.00096
Cl6 0.00065 -0.00264 -0.00724
Cl7 -0.01987 0.00662 -0.02841
Cl8 0.00024 -0.00003 0.00580
Cl9 0.00127 -0.00079 0.00472
Cl10 0.00059 -0.00176 0.00124
Cl11 0.00641 0.00282 -0.01474
Cl12 0.00089 -0.00127 0.00447
Cl13 -0.00032 0.00231 0.00162
Cl14 0.00034 0.00090 -0.00049
Cl15 0.00011 0.00154 -0.00053
Cl16 -0.00191 0.00213 -0.00193
Cl17 -0.00137 0.00402 -0.00562
Cl18 -0.01224 -0.02623 -0.02913
Cl19 -0.00196 0.00169 0.00300
Cl20 0.00240 -0.00126 0.00117
Cl21 -0.00005 0.00187 -0.00001
Cl22 0.00168 0.00261 -0.00331
Cl23 0.00057 -0.00096 -0.00058
Cl24 0.00039 -0.00173 -0.00001
Cl25 0.00008 0.00076 0.00461
Cl26 -0.01097 -0.00981 -0.00593
Cl27 -0.00135 -0.00002 -0.00366
Cl28 -0.00577 -0.00374 0.00609
Cl29 -0.00009 0.00151 -0.00561
Cl30 -0.00021 -0.00027 0.00152
Cl31 0.00132 -0.00030 0.00383
Cl32 -0.00281 0.00025 0.00592
Cl33 0.01212 0.00024 -0.01745
Zn1 -0.00031 0.00218 -0.00671
Zn2 0.00053 0.00021 -0.00553
Zn3 -0.00126 0.00141 -0.00596
Dy1 0.01456 0.04282 0.09516
Dy2 0.00225 -0.00968 -0.01533
Dy3 0.00344 -0.01112 -0.01059
Bi1 -0.00484 0.00794 -0.01193
Bi2 0.00031 -0.00135 -0.00153
Bi3 0.00151 -0.00215 0.02454
Bi4 0.00827 -0.01468 0.02715
Bi5 0.00071 -0.00151 0.00060
Bi6 -0.00073 0.01575 -0.00565

Dy2 moved by 0.01500 -0.00002 -0.00001
Cl1 0.00058 -0.00105 -0.00028
Cl2 0.03814 -0.00288 0.00458
Cl3 -0.00030 -0.00029 -0.00180
Cl4 0.00091 -0.00163 -0.00013
Cl5 0.00620 0.00796 0.00619
Cl6 0.00025 -0.00052 -0.00152
Cl7 0.00085 0.00263 0.00072
Cl8 0.00849 0.00410 -0.00688
Cl9 0.00099 0.00156 -0.00003
Cl10 -0.00097 -0.00123 -0.00031
Cl11 0.00241 -0.00085 0.00059
Cl12 0.00100 -0.00086 0.00420
Cl13 0.02573 0.02271 0.00471
Cl14 0.00099 -0.00203 -0.00165
Cl15 0.00031 0.00059 -0.00087
Cl16 0.03219 -0.01066 0.01819
Cl17 -0.00043 0.00060 -0.00098
Cl18 0.01367 0.00148 -0.00866
Cl19 0.01677 -0.00554 -0.00944
Cl20 0.00174 -0.00268 -0.00170
Cl21 -0.00042 0.00036 -0.00138
Cl22 0.00032 0.00044 -0.00052
Cl23 0.00020 0.00054 -0.00182
Cl24 0.00207 0.00452 0.00087
Cl25 0.00118 0.00242 0.00192
Cl26 -0.00055 0.00112 -0.00081
Cl27 0.00003 0.00027 0.00195
Cl28 -0.00074 0.00037 0.00021
Cl29 0.00266 0.00171 -0.00110
Cl30 -0.00079 0.00456 -0.00191
Cl31 0.00185 0.00203 0.00293
Cl32 -0.00189 0.00107 0.00080
Cl33 0.00073 0.00110 0.00061
Zn1 -0.00002 -0.00116 -0.00166
Zn2 0.00105 -0.00017 -0.00031
Zn3 -0.00755 -0.00075 -0.00631
Dy1 -0.00323 -0.00415 -0.00151
Dy2 -0.11109 0.00996 -0.00426
Dy3 -0.00100 -0.00191 0.00051
Bi1 -0.01138 -0.01954 0.00216
Bi2 0.00066 0.00049 0.00193
Bi3 -0.00815 0.00423 0.00672
Bi4 0.00056 -0.00512 0.00166
Bi5 -0.01336 -0.01393 -0.00728
Bi6 -0.00065 0.00014 0.00170

Dy2 moved by -0.01500 0.00002 0.00001
Cl1 0.00046 -0.00072 -0.00050
Cl2 -0.03924 0.00564 -0.00435
Cl3 -0.00014 -0.00017 -0.00208
Cl4 -0.00137 -0.00098 0.00034
Cl5 -0.01000 -0.00971 -0.00393
Cl6 0.00026 -0.00060 -0.00169
Cl7 -0.00117 0.00052 -0.00058
Cl8 -0.00835 -0.00272 0.01140
Cl9 -0.00065 -0.00049 0.00020
Cl10 -0.00131 -0.00077 -0.00076
Cl11 0.00045 0.00038 -0.00257
Cl12 0.00257 -0.00092 0.00001
Cl13 -0.02615 -0.02588 -0.00344
Cl14 0.00104 -0.00197 -0.00187
Cl15 -0.00072 -0.00033 0.00132
Cl16 -0.03157 0.00768 -0.01770
Cl17 -0.00062 0.00044 -0.00143
Cl18 -0.01120 -0.00313 0.00655
Cl19 -0.01916 0.00497 0.00862
Cl20 0.00128 -0.00133 -0.00071
Cl21 -0.00037 0.00052 -0.00158
Cl22 0.00089 -0.00057 -0.00032
Cl23 0.00037 0.00019 -0.00221
Cl24 -0.00240 -0.00349 -0.00025
Cl25 0.00117 0.00170 0.00229
Cl26 -0.00166 0.00068 0.00001
Cl27 -0.00182 0.00083 -0.00198
Cl28 -0.00089 0.00031 -0.00014
Cl29 -0.00099 -0.00017 0.00027
Cl30 0.00023 -0.00103 0.00121
Cl31 0.00049 -0.00189 0.00209
Cl32 -0.00176 0.00086 0.00079
Cl33 0.00084 0.00084 -0.00017
Zn1 -0.00163 0.00107 -0.00263
Zn2 -0.00205 0.00039 -0.00027
Zn3 0.00580 0.00299 0.00373
Dy1 0.00400 0.00684 0.00046
Dy2 0.11131 -0.00608 0.00226
Dy3 -0.00128 -0.00171 0.00166
Bi1 0.01452 0.01571 -0.00291
Bi2 0.00059 -0.00009 0.00233
Bi3 0.00547 -0.00001 -0.00205
Bi4 0.00104 -0.00257 0.00356
Bi5 0.01342 0.01458 0.00321
Bi6 0.00028 0.00018 0.00378

Dy2 moved by 0.00335 0.01462 -0.00001
Cl1 0.00062 -0.00130 -0.00016
Cl2 -0.00186 0.00495 -0.00067
Cl3 -0.00091 -0.00036 -0.00037
Cl4 -0.00094 0.00254 -0.00038
Cl5 0.01684 0.04050 0.02140
Cl6 0.00059 -0.00013 -0.00036
Cl7 0.00113 -0.00120 -0.00425
Cl8 0.01237 0.02117 -0.02252
Cl9 0.00177 -0.00417 0.00430
Cl10 -0.00103 -0.00166 -0.00031
Cl11 0.00132 0.00114 -0.00019
Cl12 0.00226 -0.00084 0.00007
Cl13 0.03707 0.04095 0.00851
Cl14 0.00101 -0.00179 -0.00174
Cl15 -0.00047 -0.00168 0.00076
Cl16 -0.01175 0.00827 -0.00763
Cl17 -0.00040 0.00029 -0.00137
Cl18 0.00572 0.01120 -0.00395
Cl19 -0.00621 0.00776 0.00304
Cl20 0.00093 -0.00273 -0.00336
Cl21 -0.00045 0.00089 -0.00137
Cl22 0.00110 -0.00128 0.00023
Cl23 0.00028 0.00052 -0.00222
Cl24 0.00278 -0.01119 -0.00174
Cl25 0.00101 0.00093 0.00196
Cl26 0.00045 -0.00187 -0.00196
Cl27 0.00403 -0.00802 0.00319
Cl28 -0.00094 0.00053 -0.00063
Cl29 0.00240 -0.00155 0.00333
Cl30 0.00009 -0.00542 -0.00095
Cl31 0.00231 -0.00300 0.00138
Cl32 -0.00178 0.00091 -0.00019
Cl33 0.00092 -0.00018 -0.00066
Zn1 -0.00104 0.00618 -0.00229
Zn2 -0.00039 0.00198 0.00182
Zn3 -0.00013 0.00271 0.00620
Dy1 -0.00485 -0.00779 0.01280
Dy2 -0.01728 -0.18341 0.00267
Dy3 -0.00102 -0.00247 0.00221
Bi1 -0.02381 0.04035 -0.00650
Bi2 0.00125 0.00079 0.00008
Bi3 -0.00176 0.00042 -0.00612
Bi4 -0.00132 0.00480 0.00210
Bi5 -0.01965 0.04195 -0.00650
Bi6 -0.00027 0.00032 0.00236

Dy2 moved by -0.00335 -0.01462 0.00001
Cl1 0.00042 -0.00047 -0.00061
Cl2 0.00378 -0.00322 0.00139
Cl3 0.00047 -0.00010 -0.00349
Cl4 0.00047 -0.00511 0.00057
Cl5 -0.01975 -0.03951 -0.01723
Cl6 -0.00007 -0.00098 -0.00283
Cl7 -0.00142 0.00435 0.00438
Cl8 -0.01179 -0.01872 0.02553
Cl9 -0.00141 0.00526 -0.00411
Cl10 -0.00125 -0.00035 -0.00076
Cl11 0.00155 -0.00160 -0.00177
Cl12 0.00131 -0.00094 0.00412
Cl13 -0.03978 -0.04714 -0.00774
Cl14 0.00102 -0.00221 -0.00177
Cl15 0.00007 0.00192 -0.00033
Cl16 0.01114 -0.01009 0.00706
Cl17 -0.00065 0.00075 -0.00104
Cl18 -0.00318 -0.01276 0.00166
Cl19 0.00354 -0.00794 -0.00334
Cl20 0.00208 -0.00129 0.00095
Cl21 -0.00034 0.00000 -0.00159
Cl22 0.00011 0.00113 -0.00107
Cl23 0.00029 0.00022 -0.00182
Cl24 -0.00313 0.01213 0.00235
Cl25 0.00135 0.00318 0.00225
Cl26 -0.00265 0.00366 0.00114
Cl27 -0.00581 0.00913 -0.00322
Cl28 -0.00069 0.00016 0.00069
Cl29 -0.00075 0.00306 -0.00416
Cl30 -0.00065 0.00903 0.00022
Cl31 0.00002 0.00313 0.00365
Cl32 -0.00187 0.00102 0.00178
Cl33 0.00066 0.00211 0.00110
Zn1 -0.00060 -0.00626 -0.00201
Zn2 -0.00062 -0.00176 -0.00239
Zn3 -0.00156 -0.00044 -0.00875
Dy1 0.00554 0.01034 -0.01373
Dy2 0.01730 0.18611 -0.00431
Dy3 -0.00127 -0.00116 -0.00002
Bi1 0.02626 -0.04415 0.00566
Bi2 0.00000 -0.00039 0.00417
Bi3 -0.00095 0.00387 0.01070
Bi4 0.00290 -0.01246 0.00316
Bi5 0.02007 -0.04152 0.00248
Bi6 -0.00012 0.00000 0.00310

Dy2 moved by 0.00146 0.00360 0.01449
Cl1 0.00005 0.00025 -0.00139
Cl2 0.00491 0.00242 0.00584
Cl3 0.00078 0.00017 -0.00457
Cl4 -0.00045 0.00021 -0.00124
Cl5 0.01238 0.03259 0.03396
Cl6 0.00042 -0.00136 -0.00612
Cl7 0.00163 -0.00177 0.00099
Cl8 -0.00985 -0.00584 0.02993
Cl9 0.00073 0.00089 0.00357
Cl10 -0.00224 -0.00022 -0.00284
Cl11 0.00055 0.00049 -0.00605
Cl12 0.00281 -0.00098 -0.00162
Cl13 0.01445 0.01243 0.01089
Cl14 0.00119 -0.00251 -0.00288
Cl15 -0.00108 0.00226 0.00057
Cl16 0.02009 -0.00659 0.02273
Cl17 -0.00042 0.00092 -0.00326
Cl18 -0.01299 -0.00359 0.01581
Cl19 -0.01390 0.00426 0.01538
Cl20 -0.00007 -0.00525 -0.00542
Cl21 -0.00085 0.00065 -0.00303
Cl22 0.00118 0.00233 -0.00127
Cl23 0.00073 -0.00038 -0.00335
Cl24 -0.00112 0.00376 0.00131
Cl25 0.00147 0.00123 0.00075
Cl26 -0.00085 -0.00200 -0.00071
Cl27 0.00197 -0.00147 0.00608
Cl28 -0.00069 0.00010 -0.00305
Cl29 0.00060 0.00161 0.00573
Cl30 -0.00131 0.00036 0.00157
Cl31 0.00157 -0.00352 0.00160
Cl32 -0.00157 0.00018 -0.00371
Cl33 0.00130 -0.00016 -0.00169
Zn1 -0.00230 0.00143 -0.00134
Zn2 -0.00042 0.00360 0.00661
Zn3 0.00072 0.00714 0.01023
Dy1 -0.00055 0.01240 0.01371
Dy2 -0.01299 -0.04005 -0.12492
Dy3 -0.00124 -0.00182 0.00729
Bi1 0.00151 -0.00676 -0.02488
Bi2 0.00069 -0.00103 0.00724
Bi3 0.00352 -0.00908 0.01245
Bi4 0.00011 -0.00215 0.00155
Bi5 -0.01034 0.00357 -0.02434
Bi6 -0.00010 0.00130 0.01193

Dy2 moved by -0.00146 -0.00360 -0.01449
Cl1 0.00099 -0.00201 0.00061
Cl2 -0.00308 -0.00061 -0.00512
Cl3 -0.00122 -0.00063 0.00069
Cl4 -0.00002 -0.00278 0.00145
Cl5 -0.01557 -0.03244 -0.03079
Cl6 0.00010 0.00024 0.00290
Cl7 -0.00192 0.00489 -0.00082
Cl8 0.01029 0.00788 -0.02599
Cl9 -0.00039 0.00023 -0.00341
Cl10 -0.00005 -0.00178 0.00176
Cl11 0.00230 -0.00094 0.00406
Cl12 0.00076 -0.00078 0.00582
Cl13 -0.01506 -0.01539 -0.00946
Cl14 0.00084 -0.00149 -0.00064
Cl15 0.00066 -0.00198 -0.00012
Cl16 -0.02044 0.00439 -0.02335
Cl17 -0.00062 0.00012 0.00086
Cl18 0.01466 0.00177 -0.01677
Cl19 0.01194 -0.00505 -0.01644
Cl20 0.00311 0.00129 0.00306
Cl21 0.00005 0.00022 0.00007
Cl22 0.00003 -0.00245 0.00043
Cl23 -0.00016 0.00111 -0.00068
Cl24 0.00080 -0.00277 -0.00069
Cl25 0.00090 0.00291 0.00343
Cl26 -0.00135 0.00376 -0.00009
Cl27 -0.00374 0.00256 -0.00603
Cl28 -0.00094 0.00058 0.00310
Cl29 0.00106 -0.00009 -0.00649
Cl30 0.00073 0.00325 -0.00234
Cl31 0.00076 0.00369 0.00340
Cl32 -0.00208 0.00175 0.00530
Cl33 0.00028 0.00207 0.00213
Zn1 0.00067 -0.00155 -0.00290
Zn2 -0.00060 -0.00342 -0.00721
Zn3 -0.00243 -0.00500 -0.01284
Dy1 0.00125 -0.00962 -0.01457
Dy2 0.01134 0.04204 0.12205
Dy3 -0.00104 -0.00179 -0.00510
Bi1 0.00120 0.00247 0.02409
Bi2 0.00056 0.00144 -0.00296
Bi3 -0.00615 0.01318 -0.00777
Bi4 0.00146 -0.00552 0.00360
Bi5 0.01035 -0.00277 0.02021
Bi6 -0.00029 -0.00099 -0.00642

Dy3 moved by 0.01500 -0.00002 -0.00001
Cl1 0.00286 0.00241 -0.00083
Cl2 0.00088 0.00078 0.00031
Cl3 0.00018 0.00069 -0.00063
Cl4 -0.00055 0.00003 0.00123
Cl5 -0.00180 -0.00092 0.00133
Cl6 0.00083 -0.00086 -0.00314
Cl7 0.00026 0.00211 -0.00129
Cl8 0.00007 0.00051 0.00238
Cl9 0.00019 0.00068 0.00006
Cl10 -0.00190 0.00432 0.00036
Cl11 0.00293 0.00097 -0.00044
Cl12 0.00158 -0.00184 0.00339
Cl13 -0.00024 -0.00114 0.00066
Cl14 0.04511 -0.00874 -0.00328
Cl15 0.00043 0.00098 0.00060
Cl16 -0.00035 -0.00081 -0.00023
Cl17 0.00753 0.01178 -0.00497
Cl18 0.00117 -0.00055 -0.00115
Cl19 -0.00152 0.00001 0.00045
Cl20 0.00102 -0.00260 -0.00287
Cl21 0.00881 0.00351 0.00775
Cl22 0.00181 0.00058 -0.00107
Cl23 0.02284 0.01964 -0.00518
Cl24 -0.00017 0.00059 0.00028
Cl25 0.00241 0.00338 0.00151
Cl26 -0.00012 0.00027 0.00013
Cl27 -0.00080 0.00061 -0.00011
Cl28 0.02639 -0.00785 -0.01489
Cl29 0.00092 0.00063 -0.00039
Cl30 -0.00030 0.00185 -0.00043
Cl31 0.00099 -0.00001 0.00258
Cl32 0.01610 -0.00468 0.01006
Cl33 0.01318 0.00387 0.00801
Zn1 -0.00103 -0.00018 -0.00182
Zn2 -0.00768 -0.00024 0.00429
Zn3 0.00110 0.00145 -0.00197
Dy1 -0.00637 0.00296 -0.00504
Dy2 -0.00022 0.00146 -0.00111
Dy3 -0.11167 0.00834 0.00164
Bi1 0.00128 -0.00204 -0.00021
Bi2 -0.00872 -0.01782 -0.00569
Bi3 -0.00160 0.00034 0.00280
Bi4 -0.00454 -0.01051 0.00125
Bi5 0.00008 0.00020 -0.00209
Bi6 -0.01136 -0.01416 0.00776

Dy3 moved by -0.01500 0.00002 0.00001
Cl1 -0.00182 -0.00415 0.00005
Cl2 0.00086 0.00098 0.00039
Cl3 -0.00062 -0.00117 -0.00327
Cl4 0.00008 -0.00264 -0.00103
Cl5 -0.00187 -0.00089 0.00097
Cl6 -0.00032 -0.00026 -0.00004
Cl7 -0.00056 0.00103 0.00143
Cl8 0.00017 0.00069 0.00219
Cl9 0.00017 0.00041 0.00011
Cl10 -0.00039 -0.00644 -0.00146
Cl11 -0.00007 -0.00141 -0.00154
Cl12 0.00200 0.00008 0.00079
Cl13 -0.00014 -0.00121 0.00073
Cl14 -0.04670 0.00602 0.00013
Cl15 -0.00085 -0.00069 -0.00017
Cl16 -0.00044 -0.00097 -0.00046
Cl17 -0.00872 -0.01068 0.00251
Cl18 0.00138 -0.00105 -0.00131
Cl19 -0.00134 -0.00007 -0.00055
Cl20 0.00198 -0.00142 0.00044
Cl21 -0.00974 -0.00248 -0.01066
Cl22 -0.00062 -0.00072 0.00025
Cl23 -0.02230 -0.01953 0.00125
Cl24 -0.00015 0.00040 0.00033
Cl25 -0.00005 0.00074 0.00268
Cl26 -0.00207 0.00149 -0.00094
Cl27 -0.00099 0.00050 0.00009
Cl28 -0.02678 0.00748 0.01393
Cl29 0.00074 0.00090 -0.00043
Cl30 -0.00027 0.00173 -0.00032
Cl31 0.00135 0.00015 0.00243
Cl32 -0.01924 0.00604 -0.00772
Cl33 -0.01163 -0.00201 -0.00783
Zn1 -0.00060 0.00009 -0.00245
Zn2 0.00670 0.00048 -0.00488
Zn3 -0.00287 0.00077 -0.00060
Dy1 0.00710 -0.00027 0.00401
Dy2 -0.00051 0.00127 -0.00081
Dy3 0.11131 -0.01140 0.00048
Bi1 0.00146 -0.00202 -0.00048
Bi2 0.01025 0.01854 0.01012
Bi3 -0.00105 0.00388 0.00181
Bi4 0.00618 0.00284 0.00407
Bi5 0.00003 0.00048 -0.00195
Bi6 0.01094 0.01449 -0.00231

Dy3 moved by 0.00335 0.01462 -0.00001
Cl1 0.00243 -0.01204 0.00206
Cl2 0.00084 0.00108 0.00033
Cl3 0.00122 -0.00186 -0.00411
Cl4 -0.00034 -0.00329 -0.00062
Cl5 -0.00178 -0.00043 0.00078
Cl6 0.00342 -0.00587 -0.00722
Cl7 -0.00049 0.00555 -0.00037
Cl8 0.00019 0.00089 0.00202
Cl9 -0.00005 -0.00019 -0.00004
Cl10 0.00030 -0.01060 0.00159
Cl11 0.00316 -0.00252 -0.00410
Cl12 0.00097 -0.00077 0.00426
Cl13 0.00001 -0.00159 0.00097
Cl14 -0.00317 0.00329 -0.00109
Cl15 0.00205 -0.00173 0.00119
Cl16 -0.00028 -0.00131 -0.00022
Cl17 0.01834 0.04608 -0.01441
Cl18 0.00136 -0.00118 -0.00228
Cl19 -0.00138 0.00000 0.00108
Cl20 0.00180 -0.00084 0.00074
Cl21 0.01361 0.02155 0.02422
Cl22 0.00110 -0.00377 0.00267
Cl23 0.03218 0.03514 -0.00862
Cl24 -0.00016 0.00041 0.00036
Cl25 0.00002 0.00015 0.00465
Cl26 -0.00175 0.00520 0.00037
Cl27 -0.00096 0.00033 0.00156
Cl28 -0.01057 0.00947 0.00586
Cl29 0.00139 -0.00110 0.00123
Cl30 -0.00037 0.00153 0.00069
Cl31 0.00124 -0.00024 0.00306
Cl32 -0.00668 0.00789 -0.00174
Cl33 0.00560 0.01319 0.00290
Zn1 -0.00011 0.00212 -0.00434
Zn2 0.00078 -0.00077 -0.00841
Zn3 -0.00069 0.00149 -0.00364
Dy1 0.00037 -0.00057 0.00836
Dy2 -0.00043 0.00076 -0.00085
Dy3 -0.01657 -0.17146 0.00049
Bi1 0.00154 -0.00213 0.00002
Bi2 -0.01785 0.03321 0.00572
Bi3 -0.00248 0.01216 0.00527
Bi4 -0.00869 -0.01756 -0.01971
Bi5 0.00014 0.00147 -0.00424
Bi6 -0.01923 0.03893 0.00353

Dy3 moved by -0.00335 -0.01462 0.00001
Cl1 -0.00143 0.01024 -0.00283
Cl2 0.00089 0.00068 0.00038
Cl3 -0.00166 0.00140 0.00023
Cl4 -0.00012 0.00067 0.00083
Cl5 -0.00189 -0.00138 0.00152
Cl6 -0.00290 0.00476 0.00405
Cl7 0.00019 -0.00237 0.00050
Cl8 0.00005 0.00031 0.00254
Cl9 0.00041 0.00128 0.00022
Cl10 -0.00258 0.00865 -0.00268
Cl11 -0.00032 0.00205 0.00213
Cl12 0.00260 -0.00101 -0.00007
Cl13 -0.00038 -0.00077 0.00043
Cl14 0.00542 -0.00731 -0.00243
Cl15 -0.00246 0.00203 -0.00076
Cl16 -0.00052 -0.00047 -0.00046
Cl17 -0.01861 -0.04240 0.01006
Cl18 0.00119 -0.00043 -0.00018
Cl19 -0.00147 -0.00005 -0.00116
Cl20 0.00121 -0.00317 -0.00316
Cl21 -0.01405 -0.01941 -0.02557
Cl22 0.00012 0.00364 -0.00348
Cl23 -0.03361 -0.03779 0.00515
Cl24 -0.00016 0.00059 0.00026
Cl25 0.00233 0.00396 -0.00047
Cl26 -0.00045 -0.00339 -0.00116
Cl27 -0.00083 0.00079 -0.00156
Cl28 0.00914 -0.00883 -0.00591
Cl29 0.00029 0.00262 -0.00203
Cl30 -0.00019 0.00206 -0.00143
Cl31 0.00110 0.00038 0.00195
Cl32 0.00322 -0.00611 0.00353
Cl33 -0.00403 -0.01130 -0.00267
Zn1 -0.00153 -0.00221 0.00007
Zn2 -0.00173 0.00103 0.00781
Zn3 -0.00107 0.00074 0.00105
Dy1 0.00033 0.00330 -0.00931
Dy2 -0.00030 0.00198 -0.00108
Dy3 0.01451 0.16776 0.00163
Bi1 0.00120 -0.00194 -0.00073
Bi2 0.01894 -0.03275 -0.00142
Bi3 -0.00018 -0.00793 -0.00069
Bi4 0.01020 0.00975 0.02479
Bi5 -0.00003 -0.00078 0.00016
Bi6 0.01918 -0.03885 0.00195

Dy3 moved by 0.00146 0.00360 0.01449
Cl1 0.00368 -0.00977 0.00224
Cl2 0.00081 0.00095 -0.00057
Cl3 0.00024 -0.00189 -0.00103
Cl4 -0.00010 -0.00385 0.00006
Cl5 -0.00204 -0.00102 -0.00235
Cl6 -0.00066 -0.00029 0.00263
Cl7 -0.00006 0.00210 -0.00501
Cl8 0.00086 0.00010 0.00035
Cl9 -0.00073 0.00103 -0.00341
Cl10 0.00119 -0.00510 0.00275
Cl11 0.00233 -0.00303 0.00324
Cl12 0.00352 0.00148 -0.00265
Cl13 -0.00076 -0.00065 -0.00062
Cl14 0.00000 0.00120 0.00499
Cl15 0.00039 0.00393 0.00059
Cl16 -0.00063 -0.00105 -0.00238
Cl17 -0.00403 -0.01458 0.01994
Cl18 0.00127 -0.00219 -0.00329
Cl19 -0.00143 -0.00027 -0.00438
Cl20 0.00057 -0.00201 -0.00372
Cl21 0.01835 0.02056 0.03895
Cl22 -0.00040 0.00135 0.00065
Cl23 0.00584 0.00861 0.00414
Cl24 0.00001 -0.00010 -0.00073
Cl25 0.00230 0.00475 0.00076
Cl26 -0.00124 0.00209 -0.00132
Cl27 -0.00132 0.00119 -0.00405
Cl28 -0.01947 0.00833 0.02470
Cl29 0.00049 0.00189 -0.00370
Cl30 -0.00023 0.00198 -0.00327
Cl31 0.00085 0.00166 0.00106
Cl32 0.01050 -0.00073 0.01813
Cl33 0.01714 0.01124 0.01657
Zn1 -0.00038 -0.00090 0.00142
Zn2 -0.00100 -0.00593 0.00769
Zn3 -0.00128 -0.00118 0.00605
Dy1 -0.00514 0.01066 0.01126
Dy2 -0.00092 0.00245 0.00501
Dy3 -0.00987 -0.04448 -0.13048
Bi1 0.00143 -0.00187 0.00865
Bi2 -0.01716 0.02258 -0.00982
Bi3 -0.00104 0.00276 0.00078
Bi4 -0.00127 -0.02366 0.01466
Bi5 0.00054 -0.00104 0.00506
Bi6 -0.00119 0.01269 -0.01957

Dy3 moved by -0.00146 -0.00360 -0.01449
Cl1 -0.00260 0.00795 -0.00301
Cl2 0.00092 0.00081 0.00128
Cl3 -0.00070 0.00142 -0.00280
Cl4 -0.00036 0.00127 0.00013
Cl5 -0.00163 -0.00079 0.00466
Cl6 0.00119 -0.00086 -0.00588
Cl7 -0.00023 0.00105 0.00514
Cl8 -0.00062 0.00109 0.00422
Cl9 0.00109 0.00005 0.00360
Cl10 -0.00349 0.00310 -0.00381
Cl11 0.00051 0.00258 -0.00527
Cl12 0.00008 -0.00322 0.00679
Cl13 0.00039 -0.00171 0.00201
Cl14 0.00214 -0.00512 -0.00848
Cl15 -0.00081 -0.00370 -0.00018
Cl16 -0.00016 -0.00073 0.00169
Cl17 0.00303 0.01590 -0.02227
Cl18 0.00127 0.00060 0.00082
Cl19 -0.00142 0.00022 0.00428
Cl20 0.00244 -0.00200 0.00130
Cl21 -0.01843 -0.01742 -0.03974
Cl22 0.00161 -0.00149 -0.00150
Cl23 -0.00519 -0.00788 -0.00804
Cl24 -0.00033 0.00109 0.00135
Cl25 0.00005 -0.00063 0.00347
Cl26 -0.00095 -0.00033 0.00051
Cl27 -0.00046 -0.00008 0.00406
Cl28 0.01875 -0.00825 -0.02507
Cl29 0.00119 -0.00038 0.00289
Cl30 -0.00033 0.00161 0.00253
Cl31 0.00149 -0.00150 0.00396
Cl32 -0.01358 0.00210 -0.01591
Cl33 -0.01668 -0.00986 -0.01828
Zn1 -0.00125 0.00082 -0.00572
Zn2 0.00005 0.00606 -0.00827
Zn3 -0.00050 0.00338 -0.00860
Dy1 0.00593 -0.00807 -0.01233
Dy2 0.00019 0.00028 -0.00693
Dy3 0.00632 0.03982 0.13246
Bi1 0.00130 -0.00220 -0.00937
Bi2 0.01824 -0.02217 0.01390
Bi3 -0.00162 0.00145 0.00391
Bi4 0.00289 0.01622 -0.00949
Bi5 -0.00044 0.00172 -0.00913
Bi6 0.00071 -0.01222 0.02515

Bi1 moved by 0.01500 -0.00002 -0.00001
Cl1 0.00055 -0.00080 -0.00041
Cl2 0.03047 0.02665 -0.00071
Cl3 -0.00064 -0.00026 -0.00179
Cl4 -0.00056 0.00076 -0.00138
Cl5 0.00575 0.00347 -0.00144
Cl6 0.00038 -0.00042 -0.00163
Cl7 0.00377 0.00091 0.00368
Cl8 0.02247 -0.00490 -0.01608
Cl9 0.01067 0.00659 0.00768
Cl10 -0.00145 -0.00102 -0.00091
Cl11 0.00125 0.00025 -0.00142
Cl12 0.00169 -0.00051 0.00232
Cl13 0.00188 0.00088 0.00106
Cl14 0.00097 -0.00205 -0.00174
Cl15 0.00001 0.00055 -0.00001
Cl16 -0.00120 0.00458 0.00139
Cl17 -0.00036 0.00047 -0.00100
Cl18 0.00325 0.00055 -0.00212
Cl19 -0.00221 0.00462 -0.00066
Cl20 0.00155 -0.00137 -0.00078
Cl21 -0.00052 0.00036 -0.00165
Cl22 0.00064 0.00007 -0.00026
Cl23 0.00026 0.00037 -0.00199
Cl24 0.02842 0.00423 0.00154
Cl25 0.00176 0.00358 0.00219
Cl26 -0.00023 -0.00045 -0.00103
Cl27 0.00387 -0.00070 0.00136
Cl28 -0.00076 0.00033 -0.00032
Cl29 0.00199 0.00234 0.00120
Cl30 0.00717 0.00361 -0.00072
Cl31 0.00164 0.00254 0.00215
Cl32 -0.00178 0.00109 0.00072
Cl33 0.00126 0.00081 0.00098
Zn1 -0.00570 -0.00929 -0.00256
Zn2 -0.00031 -0.00091 -0.00096
Zn3 -0.00183 -0.00186 -0.00254
Dy1 -0.00605 0.00250 0.00630
Dy2 -0.01336 -0.02138 0.00614
Dy3 -0.00123 -0.00161 0.00112
Bi1 -0.07821 0.00295 0.00262
Bi2 0.00132 0.00036 0.00225
Bi3 -0.00176 -0.00052 0.00146
Bi4 -0.00159 -0.00536 0.00150
Bi5 -0.01322 -0.02184 -0.00708
Bi6 0.00000 -0.00016 0.00354

Bi1 moved by -0.01500 0.00002 0.00001
Cl1 0.00050 -0.00096 -0.00036
Cl2 -0.02893 -0.02578 0.00150
Cl3 0.00020 -0.00020 -0.00210
Cl4 0.00009 -0.00336 0.00158
Cl5 -0.00910 -0.00545 0.00400
Cl6 0.00013 -0.00070 -0.00158
Cl7 -0.00411 0.00225 -0.00350
Cl8 -0.02113 0.00501 0.01986
Cl9 -0.01039 -0.00548 -0.00781
Cl10 -0.00084 -0.00098 -0.00017
Cl11 0.00161 -0.00071 -0.00058
Cl12 0.00187 -0.00127 0.00188
Cl13 -0.00225 -0.00322 0.00034
Cl14 0.00106 -0.00195 -0.00178
Cl15 -0.00043 -0.00028 0.00045
Cl16 0.00040 -0.00646 -0.00211
Cl17 -0.00069 0.00057 -0.00142
Cl18 -0.00069 -0.00213 -0.00036
Cl19 -0.00065 -0.00470 0.00060
Cl20 0.00146 -0.00264 -0.00165
Cl21 -0.00028 0.00052 -0.00132
Cl22 0.00057 -0.00019 -0.00059
Cl23 0.00031 0.00037 -0.00205
Cl24 -0.03103 -0.00256 -0.00080
Cl25 0.00060 0.00055 0.00199
Cl26 -0.00196 0.00222 0.00022
Cl27 -0.00571 0.00190 -0.00131
Cl28 -0.00086 0.00035 0.00037
Cl29 -0.00033 -0.00084 -0.00204
Cl30 -0.00777 0.00013 -0.00006
Cl31 0.00068 -0.00240 0.00287
Cl32 -0.00187 0.00084 0.00085
Cl33 0.00033 0.00112 -0.00055
Zn1 0.00411 0.00912 -0.00167
Zn2 -0.00069 0.00112 0.00039
Zn3 0.00007 0.00409 -0.00004
Dy1 0.00676 0.00019 -0.00725
Dy2 0.01255 0.02413 -0.00814
Dy3 -0.00105 -0.00201 0.00108
Bi1 0.08203 -0.00596 -0.00279
Bi2 -0.00006 0.00004 0.00203
Bi3 -0.00090 0.00473 0.00322
Bi4 0.00319 -0.00232 0.00369
Bi5 0.01359 0.02286 0.00310
Bi6 -0.00038 0.00048 0.00198

Bi1 moved by 0.00335 0.01462 -0.00001
Cl1 0.00037 -0.00071 -0.00033
Cl2 0.03876 0.05333 -0.00117
Cl3 0.00032 -0.00005 -0.00290
Cl4 -0.00005 -0.00330 0.00087
Cl5 -0.00272 0.00496 0.00532
Cl6 0.00035 -0.00071 -0.00124
Cl7 0.00034 0.00722 0.00246
Cl8 -0.00948 0.01770 0.01213
Cl9 0.00604 0.01674 0.00711
Cl10 -0.00096 -0.00058 0.00001
Cl11 0.00185 -0.00102 0.00020
Cl12 0.00186 -0.00187 0.00188
Cl13 0.00264 -0.01441 0.00088
Cl14 0.00103 -0.00197 -0.00182
Cl15 0.00149 -0.00133 -0.00119
Cl16 0.00135 -0.01202 0.00116
Cl17 -0.00084 0.00064 -0.00206
Cl18 0.00255 -0.00289 0.00427
Cl19 -0.00073 -0.00657 -0.00268
Cl20 0.00107 -0.00441 -0.00226
Cl21 -0.00043 0.00033 -0.00178
Cl22 0.00063 -0.00160 -0.00109
Cl23 0.00026 0.00023 -0.00184
Cl24 -0.00058 0.00100 -0.00046
Cl25 0.00041 0.00098 0.00609
Cl26 -0.00137 0.00388 -0.00022
Cl27 0.00707 -0.00271 -0.00431
Cl28 -0.00081 0.00045 0.00049
Cl29 0.00234 -0.00115 -0.00595
Cl30 0.01264 0.00976 -0.00019
Cl31 0.00286 -0.00263 0.00421
Cl32 -0.00191 0.00058 0.00088
Cl33 0.00069 0.00286 0.00050
Zn1 -0.01074 -0.00932 -0.02079
Zn2 0.00036 0.00406 -0.00025
Zn3 -0.00067 0.00727 0.00025
Dy1 0.00107 -0.00069 -0.00869
Dy2 -0.02028 0.04238 -0.01373
Dy3 -0.00117 -0.00186 0.00128
Bi1 -0.01164 -0.13919 0.00024
Bi2 0.00021 -0.00058 0.00342
Bi3 -0.00299 0.00977 0.00100
Bi4 -0.00136 -0.01109 0.01215
Bi5 -0.01960 0.03813 0.00740
Bi6 -0.00026 0.00037 0.00074

Bi1 moved by -0.00335 -0.01462 0.00001
Cl1 0.00067 -0.00105 -0.00045
Cl2 -0.03943 -0.05629 0.00238
Cl3 -0.00075 -0.00041 -0.00100
Cl4 -0.00041 0.00068 -0.00065
Cl5 -0.00091 -0.00688 -0.00293
Cl6 0.00016 -0.00041 -0.00196
Cl7 -0.00064 -0.00407 -0.00225
Cl8 0.01018 -0.01688 -0.00784
Cl9 -0.00567 -0.01550 -0.00698
Cl10 -0.00133 -0.00141 -0.00108
Cl11 0.00100 0.00056 -0.00220
Cl12 0.00170 0.00009 0.00233
Cl13 -0.00300 0.01202 0.00051
Cl14 0.00100 -0.00203 -0.00170
Cl15 -0.00188 0.00160 0.00161
Cl16 -0.00214 0.01023 -0.00186
Cl17 -0.00021 0.00040 -0.00035
Cl18 -0.00003 0.00128 -0.00677
Cl19 -0.00211 0.00648 0.00261
Cl20 0.00193 0.00040 -0.00015
Cl21 -0.00037 0.00055 -0.00118
Cl22 0.00058 0.00147 0.00025
Cl23 0.00031 0.00050 -0.00219
Cl24 0.00030 0.00013 0.00111
Cl25 0.00195 0.00314 -0.00185
Cl26 -0.00083 -0.00207 -0.00059
Cl27 -0.00873 0.00401 0.00442
Cl28 -0.00082 0.00023 -0.00043
Cl29 -0.00065 0.00268 0.00511
Cl30 -0.01284 -0.00497 -0.00102
Cl31 -0.00051 0.00278 0.00082
Cl32 -0.00174 0.00134 0.00071
Cl33 0.00090 -0.00091 -0.00005
Zn1 0.00897 0.00902 0.01635
Zn2 -0.00136 -0.00383 -0.00035
Zn3 -0.00109 -0.00503 -0.00284
Dy1 -0.00034 0.00340 0.00763
Dy2 0.01980 -0.03982 0.01188
Dy3 -0.00111 -0.00176 0.00090
Bi1 0.01590 0.13892 -0.00091
Bi2 0.00104 0.00097 0.00087
Bi3 0.00031 -0.00552 0.00366
Bi4 0.00291 0.00331 -0.00687
Bi5 0.01939 -0.03726 -0.01143
Bi6 -0.00012 -0.00006 0.00474

Bi1 moved by 0.00146 0.00360 0.01449
Cl1 0.00008 0.00091 -0.00179
Cl2 0.00971 0.01149 0.00711
Cl3 0.00155 0.00030 -0.00816
Cl4 -0.00079 0.00151 -0.00138
Cl5 0.00358 0.00678 0.01157
Cl6 0.00075 -0.00119 -0.00550
Cl7 -0.00271 0.00104 -0.01064
Cl8 -0.01884 0.01282 0.03112
Cl9 0.01338 0.01951 0.03004
Cl10 -0.00293 0.00026 -0.00376
Cl11 0.00145 0.00044 -0.00465
Cl12 0.00197 -0.00046 0.00153
Cl13 0.00263 -0.00482 0.00228
Cl14 0.00136 -0.00390 -0.00359
Cl15 0.00062 -0.00279 -0.00097
Cl16 0.00091 -0.00287 0.00244
Cl17 -0.00113 0.00087 -0.00688
Cl18 0.00180 0.00176 0.00127
Cl19 -0.00140 -0.00256 0.00375
Cl20 0.00122 -0.00199 -0.00183
Cl21 -0.00074 -0.00090 -0.00447
Cl22 0.00208 -0.00138 -0.00231
Cl23 0.00045 0.00078 -0.00341
Cl24 0.00098 0.00099 0.00526
Cl25 0.00293 0.00620 0.00055
Cl26 -0.00065 0.00029 -0.00195
Cl27 0.00808 -0.00386 0.00581
Cl28 -0.00078 0.00117 -0.00346
Cl29 0.00093 -0.00099 0.00193
Cl30 -0.00104 0.00111 0.01368
Cl31 0.00000 0.00484 0.00362
Cl32 -0.00163 0.00116 -0.00262
Cl33 0.00032 0.00095 -0.00542
Zn1 -0.00457 -0.02732 0.00088
Zn2 -0.00103 -0.00184 0.00245
Zn3 -0.00248 -0.00044 -0.00230
Dy1 0.00346 -0.00644 0.01083
Dy2 -0.00348 0.00402 -0.02697
Dy3 -0.00101 -0.00147 0.01007
Bi1 -0.00288 -0.03594 -0.07377
Bi2 -0.00001 0.00034 0.01305
Bi3 -0.00277 0.00274 0.00608
Bi4 -0.00032 0.00455 0.01778
Bi5 -0.00925 0.01618 -0.01944
Bi6 0.00016 -0.00181 0.01218

Bi1 moved by -0.00146 -0.00360 -0.01449
Cl1 0.00097 -0.00267 0.00102
Cl2 -0.00786 -0.00969 -0.00629
Cl3 -0.00200 -0.00076 0.00430
Cl4 0.00032 -0.00410 0.00160
Cl5 -0.00694 -0.00879 -0.00885
Cl6 -0.00023 0.00007 0.00231
Cl7 0.00237 0.00214 0.01071
Cl8 0.01986 -0.01229 -0.02683
Cl9 -0.01423 -0.01864 -0.03291
Cl10 0.00065 -0.00226 0.00269
Cl11 0.00140 -0.00089 0.00266
Cl12 0.00159 -0.00132 0.00266
Cl13 -0.00297 0.00241 -0.00087
Cl14 0.00067 -0.00010 0.00007
Cl15 -0.00102 0.00302 0.00140
Cl16 -0.00169 0.00110 -0.00306
Cl17 0.00007 0.00017 0.00445
Cl18 0.00074 -0.00334 -0.00368
Cl19 -0.00146 0.00248 -0.00385
Cl20 0.00178 -0.00203 -0.00061
Cl21 -0.00005 0.00178 0.00150
Cl22 -0.00086 0.00122 0.00148
Cl23 0.00012 -0.00004 -0.00063
Cl24 -0.00123 0.00012 -0.00462
Cl25 -0.00057 -0.00210 0.00363
Cl26 -0.00155 0.00149 0.00113
Cl27 -0.00968 0.00518 -0.00546
Cl28 -0.00085 -0.00048 0.00351
Cl29 0.00074 0.00249 -0.00268
Cl30 0.00044 0.00252 -0.01441
Cl31 0.00234 -0.00472 0.00138
Cl32 -0.00202 0.00076 0.00419
Cl33 0.00125 0.00097 0.00582
Zn1 0.00295 0.02746 -0.00513
Zn2 0.00003 0.00207 -0.00299
Zn3 0.00073 0.00267 -0.00023
Dy1 -0.00262 0.00900 -0.01180
Dy2 0.00265 -0.00112 0.02493
Dy3 -0.00127 -0.00216 -0.00785
Bi1 0.00558 0.03232 0.07568
Bi2 0.00126 0.00007 -0.00880
Bi3 0.00009 0.00149 -0.00150
Bi4 0.00189 -0.01211 -0.01247
Bi5 0.00916 -0.01554 0.01508
Bi6 -0.00054 0.00213 -0.00668

Bi2 moved by 0.01500 -0.00002 -0.00001
Cl1 0.02881 0.00285 0.00104
Cl2 0.00078 0.00084 0.00041
Cl3 0.03429 0.00766 -0.05875
Cl4 -0.00003 -0.00109 0.00024
Cl5 -0.00186 -0.00081 0.00138
Cl6 0.00217 -0.00074 -0.00185
Cl7 -0.00032 0.00227 0.00045
Cl8 -0.00033 0.00051 0.00286
Cl9 0.00000 0.00070 0.00001
Cl10 0.00858 0.00119 0.00727
Cl11 0.00250 0.00098 -0.00126
Cl12 0.00242 -0.00057 0.00131
Cl13 -0.00023 -0.00126 0.00059
Cl14 0.01978 0.01394 0.00242
Cl15 0.00014 -0.00049 0.00044
Cl16 -0.00033 -0.00095 -0.00039
Cl17 0.00154 0.00198 0.00395
Cl18 0.00127 -0.00083 -0.00136
Cl19 -0.00147 -0.00015 -0.00039
Cl20 0.00126 -0.00167 -0.00161
Cl21 0.02640 -0.00707 0.01946
Cl22 0.00229 -0.00035 -0.00135
Cl23 0.00201 0.00216 -0.00242
Cl24 -0.00025 0.00068 0.00032
Cl25 0.00159 0.00310 0.00204
Cl26 -0.00101 0.00156 0.00012
Cl27 -0.00094 0.00057 0.00034
Cl28 -0.00179 0.00371 -0.00098
Cl29 0.00116 0.00045 -0.00030
Cl30 -0.00038 0.00189 -0.00028
Cl31 0.00095 0.00039 0.00219
Cl32 -0.00222 0.00592 0.00236
Cl33 0.00177 0.00138 0.00098
Zn1 0.00012 -0.00045 -0.00199
Zn2 -0.00160 -0.00244 0.00110
Zn3 -0.00042 0.00107 -0.00045
Dy1 0.00047 0.00022 0.00008
Dy2 -0.00033 0.00201 -0.00107
Dy3 -0.01069 -0.01859 -0.01213
Bi1 0.00206 -0.00262 -0.00096
Bi2 -0.09595 0.00361 0.03648
Bi3 -0.00298 0.00152 0.00301
Bi4 -0.00271 -0.00373 -0.00177
Bi5 0.00004 0.00021 -0.00210
Bi6 -0.01657 -0.01956 0.00056

Bi2 moved by -0.01500 0.00002 0.00001
Cl1 -0.02950 -0.00390 -0.00220
Cl2 0.00096 0.00092 0.00030
Cl3 -0.03472 -0.00831 0.05625
Cl4 -0.00044 -0.00150 -0.00003
Cl5 -0.00181 -0.00099 0.00093
Cl6 -0.00168 -0.00036 -0.00136
Cl7 0.00001 0.00090 -0.00028
Cl8 0.00056 0.00069 0.00172
Cl9 0.00036 0.00039 0.00018
Cl10 -0.01093 -0.00310 -0.00836
Cl11 0.00034 -0.00145 -0.00074
Cl12 0.00116 -0.00120 0.00289
Cl13 -0.00014 -0.00110 0.00081
Cl14 -0.01769 -0.01830 -0.00604
Cl15 -0.00055 0.00075 0.00000
Cl16 -0.00046 -0.00083 -0.00029
Cl17 -0.00253 -0.00092 -0.00632
Cl18 0.00127 -0.00077 -0.00109
Cl19 -0.00138 0.00010 0.00030
Cl20 0.00175 -0.00235 -0.00083
Cl21 -0.02564 0.00668 -0.02170
Cl22 -0.00108 0.00022 0.00050
Cl23 -0.00144 -0.00142 -0.00162
Cl24 -0.00007 0.00031 0.00030
Cl25 0.00077 0.00101 0.00215
Cl26 -0.00119 0.00023 -0.00092
Cl27 -0.00084 0.00054 -0.00034
Cl28 0.00016 -0.00308 0.00106
Cl29 0.00052 0.00107 -0.00050
Cl30 -0.00018 0.00170 -0.00046
Cl31 0.00140 -0.00025 0.00283
Cl32 -0.00144 -0.00400 -0.00081
Cl33 -0.00018 0.00056 -0.00053
Zn1 -0.00177 0.00036 -0.00228
Zn2 0.00060 0.00265 -0.00167
Zn3 -0.00134 0.00115 -0.00213
Dy1 0.00027 0.00245 -0.00110
Dy2 -0.00040 0.00074 -0.00087
Dy3 0.00828 0.01492 0.01431
Bi1 0.00069 -0.00146 0.00022
Bi2 0.09725 -0.00229 -0.03383
Bi3 0.00032 0.00269 0.00162
Bi4 0.00426 -0.00396 0.00691
Bi5 0.00006 0.00048 -0.00198
Bi6 0.01641 0.02006 0.00498

Bi2 moved by 0.00335 0.01462 -0.00001
Cl1 -0.00156 -0.00018 0.00077
Cl2 0.00094 0.00086 0.00042
Cl3 0.01669 0.01686 -0.03422
Cl4 0.00063 -0.00225 0.00109
Cl5 -0.00179 -0.00121 0.00125
Cl6 0.00373 0.00014 0.00519
Cl7 0.00003 0.00072 -0.00097
Cl8 -0.00020 0.00059 0.00268
Cl9 0.00002 0.00142 -0.00038
Cl10 0.01618 0.01754 0.02198
Cl11 0.00227 -0.00193 0.00581
Cl12 0.00179 -0.00305 0.00389
Cl13 -0.00026 -0.00127 0.00077
Cl14 0.02729 0.02852 0.00340
Cl15 -0.00088 0.00297 0.00045
Cl16 -0.00046 -0.00094 0.00038
Cl17 0.00005 0.00280 -0.00827
Cl18 0.00129 -0.00177 0.00029
Cl19 -0.00152 -0.00028 0.00071
Cl20 0.00178 -0.00315 -0.00097
Cl21 -0.01099 0.01448 -0.00952
Cl22 0.00087 0.00411 -0.00141
Cl23 0.00366 -0.01209 -0.00221
Cl24 -0.00033 0.00087 0.00027
Cl25 0.00126 -0.00059 0.00005
Cl26 -0.00112 -0.00006 -0.00073
Cl27 -0.00085 0.00090 -0.00073
Cl28 0.00010 -0.01015 -0.00046
Cl29 0.00057 0.00236 -0.00030
Cl30 -0.00035 0.00225 -0.00148
Cl31 0.00112 -0.00199 0.00135
Cl32 -0.00026 -0.00611 0.00225
Cl33 0.00243 -0.00062 -0.00436
Zn1 -0.00006 -0.00236 0.00235
Zn2 -0.00158 0.00678 -0.00086
Zn3 0.00015 0.00450 -0.00335
Dy1 -0.00073 0.00704 -0.00018
Dy2 -0.00007 0.00204 -0.00240
Dy3 -0.02084 0.03145 0.01328
Bi1 0.00168 -0.00298 -0.00019
Bi2 -0.01820 -0.12531 0.02360
Bi3 -0.00335 -0.00489 -0.00768
Bi4 0.00195 -0.00671 0.01060
Bi5 0.00014 0.00016 -0.00155
Bi6 -0.02120 0.04054 -0.02062

Bi2 moved by -0.00335 -0.01462 0.00001
Cl1 0.00260 -0.00143 -0.00158
Cl2 0.00080 0.00090 0.00029
Cl3 -0.01704 -0.01697 0.03029
Cl4 -0.00109 -0.00034 -0.00087
Cl5 -0.00188 -0.00060 0.00106
Cl6 -0.00316 -0.00121 -0.00836
Cl7 -0.00033 0.00243 0.00113
Cl8 0.00043 0.00061 0.00191
Cl9 0.00034 -0.00031 0.00057
Cl10 -0.01784 -0.01708 -0.02207
Cl11 0.00059 0.00148 -0.00778
Cl12 0.00177 0.00128 0.00028
Cl13 -0.00011 -0.00108 0.00063
Cl14 -0.02649 -0.03568 -0.00791
Cl15 0.00046 -0.00269 0.00000
Cl16 -0.00033 -0.00084 -0.00105
Cl17 -0.00110 -0.00180 0.00586
Cl18 0.00126 0.00017 -0.00274
Cl19 -0.00133 0.00023 -0.00080
Cl20 0.00123 -0.00088 -0.00147
Cl21 0.01062 -0.01393 0.00666
Cl22 0.00035 -0.00425 0.00057
Cl23 -0.00307 0.01281 -0.00182
Cl24 0.00001 0.00013 0.00035
Cl25 0.00111 0.00471 0.00412
Cl26 -0.00107 0.00182 -0.00007
Cl27 -0.00094 0.00022 0.00072
Cl28 -0.00173 0.01083 0.00054
Cl29 0.00110 -0.00083 -0.00051
Cl30 -0.00021 0.00134 0.00073
Cl31 0.00122 0.00213 0.00365
Cl32 -0.00338 0.00802 -0.00068
Cl33 -0.00086 0.00255 0.00483
Zn1 -0.00158 0.00223 -0.00660
Zn2 0.00060 -0.00654 0.00029
Zn3 -0.00192 -0.00226 0.00079
Dy1 0.00147 -0.00435 -0.00085
Dy2 -0.00065 0.00071 0.00046
Dy3 0.01873 -0.03516 -0.01113
Bi1 0.00106 -0.00110 -0.00056
Bi2 0.01960 0.12614 -0.01914
Bi3 0.00066 0.00905 0.01224
Bi4 -0.00036 -0.00095 -0.00538
Bi5 -0.00004 0.00052 -0.00252
Bi6 0.02053 -0.04000 0.02592

Bi2 moved by 0.00146 0.00360 0.01449
Cl1 0.00602 0.00307 0.00372
Cl2 0.00079 0.00161 -0.00064
Cl3 -0.05293 -0.01488 0.12664
Cl4 -0.00012 0.00042 -0.00074
Cl5 -0.00230 -0.00044 -0.00206
Cl6 -0.00174 0.00138 -0.00010
Cl7 -0.00032 0.00025 -0.00274
Cl8 0.00114 0.00086 -0.00017
Cl9 -0.00112 -0.00003 -0.00515
Cl10 0.01198 0.01347 0.02236
Cl11 0.00190 0.00012 0.00253
Cl12 0.00109 -0.00119 0.00255
Cl13 -0.00053 -0.00068 -0.00021
Cl14 0.01500 0.01035 0.00570
Cl15 -0.00046 0.00092 -0.00052
Cl16 -0.00072 -0.00088 -0.00270
Cl17 -0.00071 -0.00270 -0.00441
Cl18 0.00101 -0.00061 -0.00327
Cl19 -0.00149 0.00009 -0.00195
Cl20 0.00147 -0.00189 -0.00084
Cl21 0.01478 -0.00343 0.01721
Cl22 0.00317 0.00235 -0.00637
Cl23 0.00149 -0.00350 -0.00136
Cl24 0.00021 -0.00120 -0.00094
Cl25 0.00036 0.00015 0.00218
Cl26 -0.00049 -0.00099 -0.00150
Cl27 -0.00105 0.00028 -0.00355
Cl28 -0.00129 -0.00263 0.00030
Cl29 0.00135 0.00122 -0.00502
Cl30 -0.00007 0.00095 -0.00322
Cl31 0.00115 -0.00098 0.00178
Cl32 -0.00165 0.00040 0.00556
Cl33 0.00152 -0.00033 -0.00127
Zn1 -0.00017 0.00278 0.00126
Zn2 0.00126 0.00211 -0.00296
Zn3 -0.00016 0.00170 0.00012
Dy1 0.00054 0.00358 0.00300
Dy2 -0.00048 -0.00042 0.00429
Dy3 -0.01405 0.01097 -0.00876
Bi1 0.00159 -0.00104 0.01028
Bi2 0.02745 -0.01662 -0.16177
Bi3 -0.00132 -0.00489 0.00893
Bi4 -0.00033 -0.00048 0.01531
Bi5 -0.00049 0.00113 0.00524
Bi6 -0.01129 -0.00031 -0.01674

Bi2 moved by -0.00146 -0.00360 -0.01449
Cl1 -0.00489 -0.00483 -0.00444
Cl2 0.00095 0.00015 0.00135
Cl3 0.04903 0.01311 -0.12439
Cl4 -0.00035 -0.00304 0.00094
Cl5 -0.00137 -0.00136 0.00436
Cl6 0.00227 -0.00250 -0.00319
Cl7 0.00001 0.00292 0.00290
Cl8 -0.00090 0.00035 0.00474
Cl9 0.00147 0.00111 0.00531
Cl10 -0.01409 -0.01458 -0.02325
Cl11 0.00096 -0.00059 -0.00457
Cl12 0.00246 -0.00058 0.00167
Cl13 0.00016 -0.00168 0.00161
Cl14 -0.01324 -0.01506 -0.00931
Cl15 0.00006 -0.00066 0.00096
Cl16 -0.00007 -0.00090 0.00203
Cl17 -0.00032 0.00377 0.00193
Cl18 0.00154 -0.00099 0.00080
Cl19 -0.00136 -0.00015 0.00188
Cl20 0.00154 -0.00213 -0.00158
Cl21 -0.01550 0.00414 -0.02030
Cl22 -0.00201 -0.00253 0.00562
Cl23 -0.00092 0.00424 -0.00268
Cl24 -0.00053 0.00219 0.00156
Cl25 0.00199 0.00394 0.00204
Cl26 -0.00172 0.00280 0.00069
Cl27 -0.00073 0.00083 0.00356
Cl28 -0.00033 0.00333 -0.00027
Cl29 0.00031 0.00029 0.00424
Cl30 -0.00050 0.00264 0.00249
Cl31 0.00119 0.00111 0.00325
Cl32 -0.00201 0.00151 -0.00397
Cl33 0.00006 0.00228 0.00169
Zn1 -0.00147 -0.00283 -0.00556
Zn2 -0.00225 -0.00187 0.00234
Zn3 -0.00160 0.00054 -0.00273
Dy1 0.00019 -0.00092 -0.00396
Dy2 -0.00024 0.00315 -0.00622
Dy3 0.01178 -0.01459 0.01115
Bi1 0.00115 -0.00302 -0.01098
Bi2 -0.02286 0.01840 0.15975
Bi3 -0.00132 0.00925 -0.00429
Bi4 0.00196 -0.00728 -0.01018
Bi5 0.00060 -0.00044 -0.00933
Bi6 0.01092 0.00049 0.02237

Bi3 moved by 0.01500 -0.00002 -0.00001
Cl1 0.00145 -0.00086 0.00054
Cl2 0.00090 0.00205 -0.00069
Cl3 0.00000 -0.00024 -0.00226
Cl4 0.02068 0.01512 -0.00092
Cl5 -0.00041 0.00006 0.00117
Cl6 0.01991 -0.00178 0.01098
Cl7 -0.00079 0.00468 0.00174
Cl8 -0.00005 0.00113 0.00219
Cl9 0.00030 0.00058 0.00028
Cl10 0.00054 -0.00249 -0.00098
Cl11 0.01568 0.00094 -0.00096
Cl12 0.00171 -0.00090 0.00233
Cl13 0.00042 -0.00199 0.00006
Cl14 0.00157 -0.00205 -0.00115
Cl15 0.05403 -0.00627 -0.00336
Cl16 0.00514 -0.00055 0.00087
Cl17 0.00099 0.00235 -0.00248
Cl18 0.00762 0.00278 -0.00303
Cl19 -0.00085 0.00010 0.00056
Cl20 0.00154 -0.00200 -0.00120
Cl21 -0.00034 0.00039 -0.00172
Cl22 0.01202 0.00197 -0.00823
Cl23 0.00194 0.00022 -0.00067
Cl24 0.00047 0.00116 -0.00004
Cl25 0.00118 0.00205 0.00213
Cl26 0.00121 0.00130 -0.00033
Cl27 0.00055 0.00168 0.00183
Cl28 0.00052 0.00162 0.00050
Cl29 0.00622 0.00146 -0.00189
Cl30 -0.00004 0.00155 -0.00041
Cl31 0.00119 0.00007 0.00247
Cl32 -0.00197 0.00128 0.00099
Cl33 0.00085 0.00562 -0.00220
Zn1 -0.00081 -0.00005 -0.00215
Zn2 -0.00045 0.00015 -0.00039
Zn3 -0.00108 0.00104 -0.00146
Dy1 -0.01019 -0.01364 0.00138
Dy2 -0.00714 0.00252 0.00442
Dy3 -0.00142 -0.00294 0.00171
Bi1 0.00094 -0.00363 -0.00141
Bi2 -0.00103 -0.00145 0.00269
Bi3 -0.09248 0.01158 0.00056
Bi4 -0.01728 -0.02671 0.00695
Bi5 -0.00556 -0.00367 -0.00080
Bi6 -0.01767 0.00575 -0.00760

Bi3 moved by -0.01500 0.00002 0.00001
Cl1 -0.00041 -0.00089 -0.00131
Cl2 0.00084 -0.00030 0.00140
Cl3 -0.00045 -0.00022 -0.00161
Cl4 -0.02109 -0.01725 0.00108
Cl5 -0.00327 -0.00189 0.00115
Cl6 -0.01934 0.00075 -0.01365
Cl7 0.00049 -0.00149 -0.00157
Cl8 0.00029 0.00006 0.00239
Cl9 0.00006 0.00051 -0.00010
Cl10 -0.00285 0.00050 -0.00009
Cl11 -0.01360 -0.00090 -0.00060
Cl12 0.00185 -0.00088 0.00188
Cl13 -0.00079 -0.00035 0.00134
Cl14 0.00046 -0.00196 -0.00236
Cl15 -0.05081 0.00501 0.00345
Cl16 -0.00590 -0.00122 -0.00165
Cl17 -0.00204 -0.00129 0.00006
Cl18 -0.00536 -0.00425 0.00042
Cl19 -0.00201 -0.00015 -0.00065
Cl20 0.00147 -0.00202 -0.00123
Cl21 -0.00045 0.00049 -0.00125
Cl22 -0.01075 -0.00230 0.00746
Cl23 -0.00137 0.00053 -0.00338
Cl24 -0.00079 -0.00019 0.00065
Cl25 0.00117 0.00207 0.00207
Cl26 -0.00340 0.00044 -0.00048
Cl27 -0.00232 -0.00056 -0.00181
Cl28 -0.00216 -0.00095 -0.00046
Cl29 -0.00452 0.00001 0.00099
Cl30 -0.00052 0.00203 -0.00033
Cl31 0.00115 0.00007 0.00254
Cl32 -0.00167 0.00064 0.00059
Cl33 0.00074 -0.00366 0.00261
Zn1 -0.00083 -0.00003 -0.00213
Zn2 -0.00055 0.00007 -0.00019
Zn3 -0.00068 0.00118 -0.00112
Dy1 0.01105 0.01639 -0.00238
Dy2 0.00648 0.00019 -0.00639
Dy3 -0.00087 -0.00068 0.00050
Bi1 0.00179 -0.00042 0.00068
Bi2 0.00228 0.00187 0.00152
Bi3 0.08699 -0.00668 0.00371
Bi4 0.01863 0.01884 -0.00170
Bi5 0.00562 0.00437 -0.00320
Bi6 0.01743 -0.00550 0.01316

Bi3 moved by 0.00335 0.01462 -0.00001
Cl1 0.00076 0.00289 -0.00079
Cl2 0.00097 -0.00099 0.00123
Cl3 -0.00047 -0.00004 -0.00151
Cl4 0.03060 0.03330 -0.00135
Cl5 -0.00009 -0.00352 0.00565
Cl6 0.00743 0.00743 0.00458
Cl7 0.00105 -0.00849 0.00060
Cl8 0.00043 -0.00059 0.00316
Cl9 0.00035 0.00003 0.00026
Cl10 -0.00219 0.00203 -0.00280
Cl11 -0.00334 0.00711 -0.00303
Cl12 0.00193 -0.00096 0.00192
Cl13 -0.00087 0.00296 0.00051
Cl14 0.00254 -0.00290 0.00019
Cl15 -0.00629 0.00825 0.00073
Cl16 0.00096 0.00668 0.00183
Cl17 0.00038 -0.00445 0.00285
Cl18 0.00099 0.00214 0.00342
Cl19 -0.00151 0.00216 0.00009
Cl20 0.00138 -0.00208 -0.00160
Cl21 -0.00053 0.00033 -0.00077
Cl22 0.01909 0.01928 -0.02105
Cl23 0.00085 -0.00251 -0.00263
Cl24 0.00174 -0.00103 -0.00138
Cl25 0.00143 0.00230 0.00137
Cl26 0.00405 -0.01198 -0.00081
Cl27 -0.00046 -0.00092 -0.00410
Cl28 0.00139 -0.00288 -0.00387
Cl29 0.01011 0.00693 -0.00871
Cl30 0.00062 -0.00048 -0.00244
Cl31 0.00110 0.00018 0.00206
Cl32 -0.00147 -0.00044 -0.00042
Cl33 0.00190 -0.00731 -0.00006
Zn1 -0.00041 0.00029 -0.00054
Zn2 -0.00087 0.00019 0.00073
Zn3 -0.00087 0.00076 -0.00078
Dy1 -0.02096 0.03849 -0.00382
Dy2 0.00017 -0.00060 -0.01064
Dy3 -0.00293 0.00836 -0.00051
Bi1 -0.00128 0.00583 -0.00177
Bi2 -0.00032 -0.00696 -0.00313
Bi3 -0.01297 -0.12844 0.00187
Bi4 -0.02476 0.04069 0.01181
Bi5 -0.00830 -0.01099 0.01607
Bi6 -0.00130 -0.00004 0.01756

Bi3 moved by -0.00335 -0.01462 0.00001
Cl1 0.00029 -0.00468 0.00001
Cl2 0.00076 0.00277 -0.00053
Cl3 0.00002 -0.00043 -0.00235
Cl4 -0.02952 -0.03247 0.00122
Cl5 -0.00356 0.00172 -0.00329
Cl6 -0.00697 -0.00855 -0.00762
Cl7 -0.00135 0.01164 -0.00042
Cl8 -0.00019 0.00180 0.00142
Cl9 0.00001 0.00106 -0.00008
Cl10 -0.00010 -0.00405 0.00176
Cl11 0.00606 -0.00741 0.00112
Cl12 0.00163 -0.00081 0.00229
Cl13 0.00050 -0.00534 0.00090
Cl14 -0.00051 -0.00111 -0.00372
Cl15 0.00589 -0.00802 -0.00029
Cl16 -0.00176 -0.00844 -0.00257
Cl17 -0.00144 0.00550 -0.00528
Cl18 0.00152 -0.00363 -0.00594
Cl19 -0.00134 -0.00223 -0.00017
Cl20 0.00163 -0.00194 -0.00082
Cl21 -0.00026 0.00054 -0.00220
Cl22 -0.01860 -0.02170 0.02166
Cl23 -0.00030 0.00329 -0.00141
Cl24 -0.00207 0.00201 0.00200
Cl25 0.00092 0.00181 0.00284
Cl26 -0.00625 0.01375 0.00000
Cl27 -0.00133 0.00202 0.00410
Cl28 -0.00299 0.00356 0.00387
Cl29 -0.00865 -0.00587 0.00768
Cl30 -0.00119 0.00408 0.00172
Cl31 0.00124 -0.00004 0.00296
Cl32 -0.00218 0.00238 0.00201
Cl33 -0.00031 0.00923 0.00048
Zn1 -0.00123 -0.00037 -0.00376
Zn2 -0.00012 0.00003 -0.00132
Zn3 -0.00089 0.00147 -0.00180
Dy1 0.02145 -0.03561 0.00281
Dy2 -0.00089 0.00329 0.00874
Dy3 0.00063 -0.01202 0.00274
Bi1 0.00401 -0.00991 0.00102
Bi2 0.00159 0.00745 0.00737
Bi3 0.00972 0.13180 0.00188
Bi4 0.02661 -0.04859 -0.00660
Bi5 0.00850 0.01178 -0.02028
Bi6 0.00102 0.00023 -0.01215

Bi3 moved by 0.00146 0.00360 0.01449
Cl1 -0.00033 0.00210 -0.00250
Cl2 0.00043 0.00333 -0.00039
Cl3 0.00133 0.00068 -0.00631
Cl4 0.00710 0.01075 0.00498
Cl5 -0.00149 0.00145 0.00358
Cl6 0.03046 0.00118 0.03375
Cl7 0.00104 0.00158 0.00433
Cl8 0.00078 0.00149 0.00055
Cl9 -0.00038 0.00108 -0.00354
Cl10 -0.00177 0.00116 -0.00574
Cl11 -0.00975 0.00334 0.01520
Cl12 0.00299 -0.00055 -0.00124
Cl13 -0.00023 -0.00083 -0.00116
Cl14 0.00126 -0.00105 -0.00101
Cl15 -0.00231 -0.00035 0.00542
Cl16 -0.00472 -0.00128 -0.00690
Cl17 0.00046 -0.00012 0.00542
Cl18 0.00460 0.00517 0.00805
Cl19 -0.00235 -0.00035 -0.00630
Cl20 0.00027 -0.00287 -0.00404
Cl21 -0.00176 0.00214 -0.00169
Cl22 -0.00653 -0.00976 0.01873
Cl23 0.00322 -0.00631 -0.00241
Cl24 0.00034 -0.00443 -0.00182
Cl25 0.00245 0.00291 -0.00138
Cl26 -0.00117 -0.00005 0.00112
Cl27 0.00059 -0.00204 0.00198
Cl28 0.00012 -0.00336 0.00199
Cl29 0.00902 0.00222 0.00088
Cl30 0.00070 0.00065 -0.00450
Cl31 0.00107 -0.00025 0.00028
Cl32 -0.00146 -0.00161 -0.00333
Cl33 0.00061 -0.00254 0.00554
Zn1 -0.00105 -0.00101 0.00475
Zn2 -0.00111 0.00105 0.00573
Zn3 0.00030 0.00129 0.00567
Dy1 -0.00309 0.00492 -0.02241
Dy2 0.00367 -0.00829 0.00886
Dy3 -0.00112 0.00351 -0.00164
Bi1 -0.00014 -0.00129 0.00343
Bi2 0.00099 -0.01168 0.00987
Bi3 -0.00985 -0.02955 -0.09084
Bi4 -0.00038 0.00693 -0.02197
Bi5 -0.00512 0.01119 0.01687
Bi6 -0.01772 0.01950 0.02415

Bi3 moved by -0.00146 -0.00360 -0.01449
Cl1 0.00138 -0.00386 0.00172
Cl2 0.00130 -0.00159 0.00109
Cl3 -0.00178 -0.00114 0.00246
Cl4 -0.00765 -0.01334 -0.00490
Cl5 -0.00218 -0.00327 -0.00132
Cl6 -0.02832 -0.00179 -0.03341
Cl7 -0.00135 0.00157 -0.00424
Cl8 -0.00054 -0.00030 0.00402
Cl9 0.00073 0.00002 0.00371
Cl10 -0.00052 -0.00315 0.00471
Cl11 0.01213 -0.00344 -0.01693
Cl12 0.00057 -0.00123 0.00546
Cl13 -0.00015 -0.00153 0.00257
Cl14 0.00077 -0.00294 -0.00249
Cl15 0.00173 0.00059 -0.00495
Cl16 0.00406 -0.00048 0.00605
Cl17 -0.00151 0.00114 -0.00780
Cl18 -0.00220 -0.00667 -0.01075
Cl19 -0.00049 0.00030 0.00625
Cl20 0.00274 -0.00115 0.00162
Cl21 0.00097 -0.00125 -0.00125
Cl22 0.00773 0.00946 -0.01971
Cl23 -0.00264 0.00702 -0.00161
Cl24 -0.00066 0.00547 0.00245
Cl25 -0.00010 0.00121 0.00559
Cl26 -0.00102 0.00183 -0.00193
Cl27 -0.00240 0.00318 -0.00203
Cl28 -0.00174 0.00403 -0.00191
Cl29 -0.00755 -0.00114 -0.00207
Cl30 -0.00128 0.00295 0.00377
Cl31 0.00127 0.00040 0.00474
Cl32 -0.00219 0.00352 0.00493
Cl33 0.00098 0.00446 -0.00507
Zn1 -0.00058 0.00092 -0.00905
Zn2 0.00012 -0.00084 -0.00632
Zn3 -0.00207 0.00094 -0.00828
Dy1 0.00393 -0.00234 0.02148
Dy2 -0.00449 0.01116 -0.01081
Dy3 -0.00117 -0.00710 0.00375
Bi1 0.00289 -0.00280 -0.00410
Bi2 0.00027 0.01204 -0.00566
Bi3 0.00653 0.03323 0.09253
Bi4 0.00198 -0.01439 0.02736
Bi5 0.00528 -0.01069 -0.02113
Bi6 0.01721 -0.01902 -0.01853

Bi4 moved by 0.01500 -0.00002 -0.00001
Cl1 0.00097 0.00011 0.00074
Cl2 0.00132 0.00118 -0.00007
Cl3 -0.00016 -0.00025 -0.00207
Cl4 0.00075 0.00578 -0.00015
Cl5 -0.00038 0.00057 0.00318
Cl6 0.00185 0.00108 -0.00007
Cl7 0.00798 0.00155 0.00300
Cl8 0.00009 0.00068 0.00258
Cl9 0.00033 0.00041 0.00033
Cl10 -0.00138 -0.00098 -0.00050
Cl11 0.00230 0.00009 -0.00253
Cl12 0.00185 -0.00084 0.00194
Cl13 0.00083 -0.00071 -0.00040
Cl14 0.00201 -0.00203 -0.00126
Cl15 0.02128 0.01290 -0.00133
Cl16 0.00055 -0.00002 -0.00099
Cl17 0.01169 0.00607 0.00643
Cl18 0.00136 0.00043 -0.00007
Cl19 -0.00158 0.00057 -0.00055
Cl20 0.00140 -0.00203 -0.00145
Cl21 0.00032 0.00033 -0.00332
Cl22 0.01363 0.00711 -0.01118
Cl23 0.00099 0.00082 -0.00115
Cl24 0.00046 -0.00011 -0.00033
Cl25 0.00120 0.00211 0.00216
Cl26 0.04747 -0.00665 -0.00213
Cl27 0.00687 -0.00082 0.00137
Cl28 0.00064 0.00248 -0.00151
Cl29 0.00951 0.00290 -0.00536
Cl30 0.00086 0.00095 -0.00024
Cl31 0.00121 0.00004 0.00238
Cl32 -0.00180 0.00128 0.00031
Cl33 0.01024 0.00438 -0.00263
Zn1 -0.00095 0.00011 -0.00200
Zn2 -0.00065 -0.00001 0.00003
Zn3 -0.00076 0.00109 -0.00083
Dy1 -0.01433 -0.01936 -0.00159
Dy2 -0.00061 -0.00074 -0.00112
Dy3 -0.00651 -0.01020 0.00153
Bi1 -0.00103 -0.00367 -0.00086
Bi2 -0.00284 0.00217 0.00079
Bi3 -0.01924 -0.02013 0.00846
Bi4 -0.08456 0.01103 0.00089
Bi5 -0.01267 0.00329 0.00708
Bi6 -0.00050 -0.00295 0.00251

Bi4 moved by -0.01500 0.00002 0.00001
Cl1 0.00008 -0.00186 -0.00152
Cl2 0.00042 0.00057 0.00077
Cl3 -0.00028 -0.00022 -0.00179
Cl4 -0.00124 -0.00840 0.00035
Cl5 -0.00327 -0.00236 -0.00085
Cl6 -0.00134 -0.00223 -0.00316
Cl7 -0.00823 0.00147 -0.00293
Cl8 0.00015 0.00052 0.00200
Cl9 0.00003 0.00068 -0.00016
Cl10 -0.00090 -0.00102 -0.00058
Cl11 0.00057 -0.00055 0.00052
Cl12 0.00171 -0.00094 0.00227
Cl13 -0.00119 -0.00165 0.00181
Cl14 0.00002 -0.00196 -0.00226
Cl15 -0.02157 -0.01216 0.00173
Cl16 -0.00135 -0.00178 0.00032
Cl17 -0.01265 -0.00499 -0.00843
Cl18 0.00120 -0.00203 -0.00238
Cl19 -0.00127 -0.00063 0.00048
Cl20 0.00160 -0.00199 -0.00098
Cl21 -0.00113 0.00056 0.00038
Cl22 -0.01331 -0.00673 0.01097
Cl23 -0.00042 -0.00012 -0.00286
Cl24 -0.00078 0.00112 0.00096
Cl25 0.00115 0.00201 0.00204
Cl26 -0.04630 0.00693 0.00109
Cl27 -0.00861 0.00195 -0.00152
Cl28 -0.00225 -0.00178 0.00153
Cl29 -0.00816 -0.00124 0.00444
Cl30 -0.00144 0.00265 -0.00050
Cl31 0.00113 0.00010 0.00264
Cl32 -0.00185 0.00065 0.00128
Cl33 -0.00859 -0.00256 0.00315
Zn1 -0.00068 -0.00020 -0.00228
Zn2 -0.00034 0.00023 -0.00062
Zn3 -0.00100 0.00113 -0.00176
Dy1 0.01481 0.02194 0.00059
Dy2 -0.00013 0.00349 -0.00082
Dy3 0.00421 0.00664 0.00055
Bi1 0.00375 -0.00039 0.00019
Bi2 0.00412 -0.00179 0.00347
Bi3 0.01667 0.02447 -0.00382
Bi4 0.08371 -0.01814 0.00393
Bi5 0.01288 -0.00264 -0.01125
Bi6 0.00009 0.00327 0.00300

Bi4 moved by 0.00335 0.01462 -0.00001
Cl1 -0.00037 -0.00274 -0.00081
Cl2 0.00221 -0.00024 -0.00123
Cl3 0.00019 0.00012 -0.00278
Cl4 0.00161 -0.01270 0.00082
Cl5 -0.00087 -0.00412 -0.00317
Cl6 0.00317 -0.00442 -0.00639
Cl7 0.00864 0.00738 0.00179
Cl8 0.00033 -0.00019 0.00157
Cl9 -0.00013 0.00099 -0.00096
Cl10 -0.00094 -0.00111 -0.00097
Cl11 0.00482 -0.01022 -0.00353
Cl12 0.00167 -0.00089 0.00243
Cl13 -0.00010 -0.00317 0.00137
Cl14 0.00019 0.00141 -0.00058
Cl15 0.03185 0.02410 -0.00241
Cl16 0.00159 -0.00292 0.00323
Cl17 0.00533 0.01584 0.00119
Cl18 0.00238 -0.00930 -0.00040
Cl19 -0.00117 -0.00088 0.00094
Cl20 0.00160 -0.00198 -0.00095
Cl21 -0.00032 0.00258 -0.00192
Cl22 -0.00286 0.00471 0.00384
Cl23 0.00278 -0.00320 0.00075
Cl24 -0.00033 0.00428 0.00045
Cl25 0.00110 0.00183 0.00240
Cl26 -0.00595 0.01072 0.00012
Cl27 0.00083 0.00651 0.00193
Cl28 0.00091 -0.00328 0.00458
Cl29 -0.00117 0.00331 0.00396
Cl30 -0.00067 0.00402 0.00070
Cl31 0.00117 0.00025 0.00263
Cl32 -0.00170 -0.00012 0.00154
Cl33 0.01436 0.02023 -0.00447
Zn1 -0.00106 -0.00081 -0.00237
Zn2 -0.00029 0.00015 -0.00094
Zn3 -0.00111 0.00116 -0.00200
Dy1 -0.02199 0.04273 0.00063
Dy2 -0.00165 0.00980 -0.00141
Dy3 -0.00885 -0.01575 -0.01524
Bi1 -0.00063 -0.00922 0.00976
Bi2 -0.00002 -0.00229 0.00594
Bi3 -0.02768 0.04699 0.00437
Bi4 -0.00426 -0.12895 0.00378
Bi5 0.00094 -0.00189 -0.01326
Bi6 -0.00354 0.01129 0.00510

Bi4 moved by -0.00335 -0.01462 0.00001
Cl1 0.00141 0.00100 0.00004
Cl2 -0.00048 0.00198 0.00195
Cl3 -0.00064 -0.00058 -0.00108
Cl4 -0.00207 0.01014 -0.00062
Cl5 -0.00282 0.00231 0.00550
Cl6 -0.00262 0.00329 0.00316
Cl7 -0.00919 -0.00521 -0.00231
Cl8 -0.00008 0.00138 0.00301
Cl9 0.00049 0.00009 0.00113
Cl10 -0.00135 -0.00087 -0.00011
Cl11 -0.00195 0.00975 0.00148
Cl12 0.00189 -0.00088 0.00178
Cl13 -0.00028 0.00086 0.00002
Cl14 0.00184 -0.00544 -0.00295
Cl15 -0.03080 -0.02104 0.00269
Cl16 -0.00236 0.00114 -0.00388
Cl17 -0.00637 -0.01489 -0.00343
Cl18 0.00016 0.00770 -0.00202
Cl19 -0.00168 0.00084 -0.00102
Cl20 0.00141 -0.00204 -0.00148
Cl21 -0.00049 -0.00171 -0.00101
Cl22 0.00392 -0.00465 -0.00460
Cl23 -0.00222 0.00392 -0.00480
Cl24 0.00001 -0.00331 0.00017
Cl25 0.00126 0.00229 0.00179
Cl26 0.00371 -0.00897 -0.00094
Cl27 -0.00264 -0.00538 -0.00202
Cl28 -0.00256 0.00396 -0.00456
Cl29 0.00280 -0.00171 -0.00483
Cl30 0.00010 -0.00044 -0.00147
Cl31 0.00117 -0.00010 0.00238
Cl32 -0.00195 0.00204 0.00004
Cl33 -0.01325 -0.02004 0.00599
Zn1 -0.00057 0.00073 -0.00190
Zn2 -0.00071 0.00007 0.00037
Zn3 -0.00065 0.00106 -0.00057
Dy1 0.02304 -0.04035 -0.00164
Dy2 0.00092 -0.00709 -0.00057
Dy3 0.00662 0.01233 0.01745
Bi1 0.00339 0.00523 -0.01051
Bi2 0.00131 0.00264 -0.00172
Bi3 0.02464 -0.04249 0.00033
Bi4 0.00527 0.12093 0.00105
Bi5 -0.00081 0.00250 0.00924
Bi6 0.00316 -0.01099 0.00046

Bi4 moved by 0.00146 0.00360 0.01449
Cl1 -0.00011 -0.00367 -0.00032
Cl2 0.00135 -0.00124 -0.00032
Cl3 0.00166 -0.00004 -0.00706
Cl4 0.00039 -0.00755 0.00199
Cl5 -0.00112 -0.00306 0.00152
Cl6 0.00145 -0.00157 0.00248
Cl7 0.01029 0.00281 0.01560
Cl8 0.00175 -0.00133 0.00051
Cl9 -0.00107 0.00097 -0.00514
Cl10 -0.00175 -0.00343 -0.00185
Cl11 0.00095 -0.00187 0.00317
Cl12 0.00276 -0.00008 -0.00082
Cl13 -0.00215 0.00302 -0.00033
Cl14 0.00150 -0.00260 -0.00417
Cl15 0.00597 0.00627 0.00493
Cl16 0.00012 0.00105 0.00347
Cl17 0.01624 0.01752 0.02068
Cl18 0.00290 -0.00425 0.00398
Cl19 -0.00136 0.00053 -0.00315
Cl20 0.00043 -0.00244 -0.00368
Cl21 0.00050 -0.00003 -0.00678
Cl22 -0.01210 -0.00146 0.02084
Cl23 0.00117 0.00352 -0.00219
Cl24 0.00057 0.00029 -0.00124
Cl25 0.00245 0.00356 -0.00142
Cl26 0.00020 0.00139 0.00534
Cl27 -0.00833 0.00372 -0.00640
Cl28 -0.00202 0.00286 0.00353
Cl29 0.00475 0.00545 0.00625
Cl30 -0.00122 0.00173 -0.00621
Cl31 0.00083 0.00090 0.00051
Cl32 -0.00223 0.00240 -0.00309
Cl33 -0.00384 -0.00331 0.01888
Zn1 -0.00027 -0.00112 0.00491
Zn2 -0.00083 -0.00065 0.00510
Zn3 -0.00073 -0.00012 0.00455
Dy1 -0.00826 0.01598 -0.02580
Dy2 -0.00161 0.00304 -0.00190
Dy3 -0.00466 -0.02746 0.01471
Bi1 -0.00025 0.00575 0.01491
Bi2 -0.00386 0.00859 0.01397
Bi3 -0.00431 0.02028 -0.02406
Bi4 -0.00558 -0.03237 -0.07854
Bi5 0.00918 -0.01422 0.01018
Bi6 0.00029 0.00227 0.00247

Bi4 moved by -0.00146 -0.00360 -0.01449
Cl1 0.00115 0.00188 -0.00044
Cl2 0.00038 0.00302 0.00102
Cl3 -0.00211 -0.00043 0.00320
Cl4 -0.00084 0.00496 -0.00179
Cl5 -0.00256 0.00127 0.00075
Cl6 -0.00093 0.00045 -0.00565
Cl7 -0.01088 -0.00052 -0.01616
Cl8 -0.00152 0.00255 0.00406
Cl9 0.00143 0.00012 0.00532
Cl10 -0.00052 0.00141 0.00080
Cl11 0.00190 0.00143 -0.00513
Cl12 0.00080 -0.00169 0.00503
Cl13 0.00179 -0.00541 0.00172
Cl14 0.00053 -0.00138 0.00064
Cl15 -0.00641 -0.00587 -0.00455
Cl16 -0.00091 -0.00286 -0.00418
Cl17 -0.01609 -0.01601 -0.02040
Cl18 -0.00036 0.00266 -0.00650
Cl19 -0.00149 -0.00059 0.00307
Cl20 0.00258 -0.00157 0.00126
Cl21 -0.00130 0.00091 0.00384
Cl22 0.01276 0.00171 -0.02138
Cl23 -0.00059 -0.00278 -0.00181
Cl24 -0.00089 0.00070 0.00187
Cl25 -0.00010 0.00055 0.00564
Cl26 -0.00258 0.00038 -0.00612
Cl27 0.00677 -0.00263 0.00604
Cl28 0.00039 -0.00217 -0.00343
Cl29 -0.00323 -0.00382 -0.00727
Cl30 0.00067 0.00185 0.00549
Cl31 0.00151 -0.00077 0.00451
Cl32 -0.00142 -0.00046 0.00469
Cl33 0.00541 0.00504 -0.01838
Zn1 -0.00137 0.00103 -0.00922
Zn2 -0.00016 0.00088 -0.00570
Zn3 -0.00103 0.00236 -0.00714
Dy1 0.00907 -0.01315 0.02500
Dy2 0.00089 -0.00031 0.00003
Dy3 0.00234 0.02362 -0.01251
Bi1 0.00301 -0.00991 -0.01569
Bi2 0.00510 -0.00814 -0.00972
Bi3 0.00176 -0.01618 0.02865
Bi4 0.00695 0.02468 0.08191
Bi5 -0.00924 0.01509 -0.01432
Bi6 -0.00068 -0.00192 0.00293

Bi5 moved by 0.01500 -0.00002 -0.00001
Cl1 0.00052 -0.00080 -0.00025
Cl2 0.00268 0.00696 -0.00021
Cl3 -0.00029 -0.00024 -0.00171
Cl4 0.00048 -0.00003 -0.00070
Cl5 -0.00150 0.00105 0.00279
Cl6 0.00063 -0.00025 -0.00026
Cl7 0.00099 0.00343 -0.00100
Cl8 -0.00007 0.00069 0.00117
Cl9 0.00253 0.00199 0.00084
Cl10 -0.00117 -0.00103 -0.00035
Cl11 0.00126 0.00006 -0.00061
Cl12 0.00190 -0.00098 0.00208
Cl13 0.02397 0.00073 0.00288
Cl14 0.00108 -0.00211 -0.00171
Cl15 0.00143 -0.00080 -0.00087
Cl16 0.01039 0.00320 0.00607
Cl17 -0.00060 0.00046 -0.00149
Cl18 0.00241 0.00077 0.00058
Cl19 0.00293 0.00101 -0.00134
Cl20 0.00118 -0.00253 -0.00258
Cl21 -0.00038 0.00042 -0.00152
Cl22 0.00217 -0.00091 0.00195
Cl23 0.00021 0.00046 -0.00200
Cl24 0.02245 0.01645 0.00313
Cl25 0.00089 0.00092 0.00414
Cl26 -0.00031 0.00165 -0.00232
Cl27 0.03303 -0.01220 0.01552
Cl28 -0.00078 0.00054 -0.00021
Cl29 0.02602 0.00552 -0.02182
Cl30 0.00856 0.00592 -0.00046
Cl31 0.00330 -0.00092 0.00141
Cl32 -0.00190 0.00081 0.00060
Cl33 0.00061 0.00176 -0.00039
Zn1 -0.00777 -0.00106 -0.00786
Zn2 0.00020 0.00191 0.00021
Zn3 -0.00309 0.00023 0.00027
Dy1 0.00046 -0.00121 -0.00055
Dy2 -0.01364 -0.01592 -0.00596
Dy3 -0.00112 -0.00173 0.00156
Bi1 -0.01206 -0.01906 -0.00429
Bi2 0.00062 0.00029 0.00152
Bi3 -0.00694 -0.00526 -0.00075
Bi4 -0.01201 0.00002 0.01248
Bi5 -0.08945 0.01009 0.00005
Bi6 0.00018 -0.00030 0.00196

Bi5 moved by -0.01500 0.00002 0.00001
Cl1 0.00053 -0.00097 -0.00052
Cl2 -0.00092 -0.00521 0.00091
Cl3 -0.00016 -0.00023 -0.00215
Cl4 -0.00095 -0.00255 0.00091
Cl5 -0.00218 -0.00287 -0.00051
Cl6 -0.00012 -0.00086 -0.00292
Cl7 -0.00128 -0.00026 0.00113
Cl8 0.00029 0.00051 0.00341
Cl9 -0.00216 -0.00087 -0.00067
Cl10 -0.00111 -0.00097 -0.00072
Cl11 0.00159 -0.00051 -0.00137
Cl12 0.00167 -0.00080 0.00212
Cl13 -0.02618 -0.00230 -0.00176
Cl14 0.00095 -0.00189 -0.00180
Cl15 -0.00183 0.00106 0.00131
Cl16 -0.01126 -0.00481 -0.00670
Cl17 -0.00045 0.00057 -0.00090
Cl18 0.00013 -0.00239 -0.00308
Cl19 -0.00585 -0.00100 0.00121
Cl20 0.00183 -0.00150 0.00017
Cl21 -0.00042 0.00046 -0.00143
Cl22 -0.00095 0.00077 -0.00276
Cl23 0.00035 0.00027 -0.00203
Cl24 -0.02287 -0.01601 -0.00265
Cl25 0.00146 0.00318 0.00009
Cl26 -0.00189 0.00010 0.00152
Cl27 -0.03312 0.01200 -0.01433
Cl28 -0.00085 0.00014 0.00028
Cl29 -0.02454 -0.00410 0.02193
Cl30 -0.00875 -0.00244 -0.00051
Cl31 -0.00097 0.00105 0.00359
Cl32 -0.00175 0.00112 0.00099
Cl33 0.00097 0.00017 0.00084
Zn1 0.00605 0.00096 0.00352
Zn2 -0.00120 -0.00167 -0.00080
Zn3 0.00138 0.00202 -0.00283
Dy1 0.00030 0.00390 -0.00043
Dy2 0.01314 0.01879 0.00411
Dy3 -0.00117 -0.00189 0.00060
Bi1 0.01474 0.01493 0.00364
Bi2 0.00063 0.00011 0.00271
Bi3 0.00427 0.00942 0.00531
Bi4 0.01354 -0.00768 -0.00726
Bi5 0.08965 -0.00837 -0.00567
Bi6 -0.00055 0.00062 0.00349

Bi5 moved by 0.00335 0.01462 -0.00001
Cl1 0.00054 -0.00049 -0.00056
Cl2 0.00248 -0.00921 0.00173
Cl3 -0.00004 -0.00025 -0.00259
Cl4 0.00185 -0.00269 -0.00231
Cl5 -0.00065 -0.00995 0.00272
Cl6 0.00006 -0.00058 -0.00261
Cl7 0.00208 -0.00074 0.00365
Cl8 0.00381 -0.01271 0.00191
Cl9 0.00157 0.00019 -0.00347
Cl10 -0.00143 -0.00064 -0.00108
Cl11 0.00154 -0.00081 -0.00229
Cl12 0.00099 -0.00015 0.00504
Cl13 -0.00254 0.00303 0.00072
Cl14 0.00103 -0.00227 -0.00165
Cl15 -0.00067 0.00417 -0.00029
Cl16 0.01677 0.01670 0.01075
Cl17 -0.00004 0.00058 0.00043
Cl18 0.00214 -0.00453 -0.00599
Cl19 0.00423 0.00339 0.00440
Cl20 0.00241 -0.00044 0.00093
Cl21 -0.00039 0.00008 -0.00128
Cl22 0.00023 0.00349 0.00049
Cl23 0.00026 0.00024 -0.00181
Cl24 0.03236 0.03469 0.00448
Cl25 0.00185 0.00399 0.00067
Cl26 -0.00110 -0.00082 0.00025
Cl27 -0.01348 0.01507 -0.00570
Cl28 -0.00054 -0.00014 -0.00002
Cl29 0.01209 0.01486 -0.01366
Cl30 -0.00160 0.00571 -0.00142
Cl31 0.00076 0.00615 0.00190
Cl32 -0.00185 0.00119 0.00151
Cl33 0.00096 -0.00010 0.00139
Zn1 -0.00027 -0.00271 0.00404
Zn2 -0.00008 -0.00348 -0.00238
Zn3 -0.00588 -0.00619 -0.01151
Dy1 -0.00153 0.01015 -0.00075
Dy2 -0.01733 0.04255 -0.00864
Dy3 -0.00127 -0.00063 -0.00049
Bi1 -0.02326 0.03681 0.00634
Bi2 0.00049 0.00007 0.00281
Bi3 -0.00652 -0.01010 0.01568
Bi4 0.00079 -0.00580 -0.00963
Bi5 -0.01077 -0.12728 0.00393
Bi6 -0.00002 -0.00037 0.00431

Bi5 moved by -0.00335 -0.01462 0.00001
Cl1 0.00051 -0.00128 -0.00021
Cl2 -0.00075 0.01091 -0.00102
Cl3 -0.00040 -0.00021 -0.00127
Cl4 -0.00231 0.00011 0.00250
Cl5 -0.00302 0.00813 -0.00045
Cl6 0.00046 -0.00053 -0.00058
Cl7 -0.00241 0.00388 -0.00354
Cl8 -0.00356 0.01388 0.00266
Cl9 -0.00124 0.00088 0.00365
Cl10 -0.00085 -0.00137 0.00001
Cl11 0.00130 0.00036 0.00030
Cl12 0.00256 -0.00162 -0.00080
Cl13 0.00215 -0.00525 0.00066
Cl14 0.00100 -0.00172 -0.00187
Cl15 0.00026 -0.00387 0.00072
Cl16 -0.01698 -0.01654 -0.01034
Cl17 -0.00100 0.00046 -0.00281
Cl18 0.00042 0.00293 0.00348
Cl19 -0.00696 -0.00310 -0.00461
Cl20 0.00060 -0.00357 -0.00334
Cl21 -0.00041 0.00080 -0.00167
Cl22 0.00099 -0.00360 -0.00129
Cl23 0.00031 0.00050 -0.00222
Cl24 -0.03434 -0.03721 -0.00462
Cl25 0.00051 0.00014 0.00352
Cl26 -0.00109 0.00255 -0.00105
Cl27 0.01197 -0.01407 0.00587
Cl28 -0.00108 0.00082 0.00009
Cl29 -0.01036 -0.01316 0.01294
Cl30 0.00107 -0.00219 0.00062
Cl31 0.00158 -0.00599 0.00311
Cl32 -0.00180 0.00074 0.00009
Cl33 0.00062 0.00201 -0.00094
Zn1 -0.00133 0.00266 -0.00829
Zn2 -0.00090 0.00367 0.00177
Zn3 0.00405 0.00833 0.00885
Dy1 0.00228 -0.00743 -0.00019
Dy2 0.01635 -0.03953 0.00672
Dy3 -0.00101 -0.00298 0.00264
Bi1 0.02619 -0.04097 -0.00707
Bi2 0.00076 0.00033 0.00141
Bi3 0.00381 0.01416 -0.01102
Bi4 0.00076 -0.00180 0.01471
Bi5 0.01163 0.12906 -0.00825
Bi6 -0.00035 0.00068 0.00115

Bi5 moved by 0.00146 0.00360 0.01449
Cl1 0.00008 -0.00019 -0.00159
Cl2 0.00182 -0.00382 0.00180
Cl3 0.00096 0.00007 -0.00534
Cl4 0.00022 -0.00485 0.00004
Cl5 -0.00040 -0.00389 0.00782
Cl6 0.00040 -0.00240 -0.00783
Cl7 0.00027 0.00350 0.00358
Cl8 -0.00046 -0.00266 0.00448
Cl9 0.00082 -0.00308 0.00201
Cl10 -0.00254 -0.00102 -0.00387
Cl11 0.00251 -0.00210 -0.00446
Cl12 0.00297 0.00025 -0.00048
Cl13 0.00185 0.00486 0.00726
Cl14 0.00108 -0.00278 -0.00319
Cl15 0.00079 0.00057 -0.00154
Cl16 0.01393 0.01580 0.02305
Cl17 -0.00108 0.00169 -0.00594
Cl18 0.00164 -0.00306 0.00148
Cl19 -0.00403 0.00245 0.00576
Cl20 0.00038 -0.00137 -0.00263
Cl21 -0.00071 0.00045 -0.00352
Cl22 0.00010 0.00026 -0.00364
Cl23 0.00080 0.00019 -0.00358
Cl24 0.01396 0.01073 0.00721
Cl25 0.00276 0.00361 -0.00211
Cl26 -0.00174 0.00401 -0.00012
Cl27 0.02217 -0.00921 0.02793
Cl28 -0.00066 0.00070 -0.00243
Cl29 -0.03205 -0.00778 0.05155
Cl30 -0.00473 -0.00385 0.00379
Cl31 0.00138 0.00194 -0.00266
Cl32 -0.00165 0.00095 -0.00341
Cl33 0.00091 0.00305 -0.00172
Zn1 -0.00163 0.00543 0.00949
Zn2 -0.00136 -0.00166 0.00492
Zn3 -0.00045 -0.00561 0.00443
Dy1 -0.00027 0.00182 -0.00278
Dy2 -0.01019 0.00737 -0.02405
Dy3 -0.00123 -0.00368 0.00836
Bi1 -0.01023 0.01728 -0.01816
Bi2 0.00054 0.00067 0.00944
Bi3 -0.00167 0.01659 0.01999
Bi4 0.00911 -0.01738 0.01466
Bi5 -0.00336 -0.02517 -0.12671
Bi6 -0.00101 0.00134 0.01272

Bi5 moved by -0.00146 -0.00360 -0.01449
Cl1 0.00096 -0.00157 0.00082
Cl2 -0.00009 0.00559 -0.00108
Cl3 -0.00140 -0.00053 0.00147
Cl4 -0.00069 0.00225 0.00018
Cl5 -0.00327 0.00209 -0.00549
Cl6 0.00011 0.00128 0.00464
Cl7 -0.00058 -0.00034 -0.00342
Cl8 0.00071 0.00385 0.00007
Cl9 -0.00047 0.00420 -0.00189
Cl10 0.00026 -0.00097 0.00281
Cl11 0.00035 0.00163 0.00248
Cl12 0.00059 -0.00205 0.00468
Cl13 -0.00214 -0.00719 -0.00584
Cl14 0.00095 -0.00121 -0.00032
Cl15 -0.00119 -0.00030 0.00196
Cl16 -0.01434 -0.01640 -0.02323
Cl17 0.00003 -0.00065 0.00354
Cl18 0.00091 0.00144 -0.00392
Cl19 0.00119 -0.00242 -0.00597
Cl20 0.00263 -0.00268 0.00018
Cl21 -0.00009 0.00044 0.00056
Cl22 0.00111 -0.00038 0.00286
Cl23 -0.00023 0.00054 -0.00046
Cl24 -0.01451 -0.01037 -0.00660
Cl25 -0.00041 0.00050 0.00632
Cl26 -0.00045 -0.00222 -0.00068
Cl27 -0.02347 0.00990 -0.02788
Cl28 -0.00096 -0.00002 0.00250
Cl29 0.03191 0.00869 -0.04927
Cl30 0.00444 0.00731 -0.00484
Cl31 0.00095 -0.00183 0.00774
Cl32 -0.00200 0.00097 0.00500
Cl33 0.00067 -0.00111 0.00217
Zn1 0.00007 -0.00563 -0.01384
Zn2 0.00037 0.00191 -0.00550
Zn3 -0.00130 0.00798 -0.00699
Dy1 0.00101 0.00087 0.00175
Dy2 0.00942 -0.00478 0.02205
Dy3 -0.00105 0.00006 -0.00619
Bi1 0.01292 -0.02134 0.01759
Bi2 0.00071 -0.00028 -0.00520
Bi3 -0.00105 -0.01233 -0.01528
Bi4 -0.00752 0.00962 -0.00944
Bi5 0.00432 0.02649 0.11919
Bi6 0.00062 -0.00101 -0.00726

Bi6 moved by 0.01500 -0.00002 -0.00001
Cl1 0.03064 0.02084 -0.00120
Cl2 0.00085 0.00091 0.00030
Cl3 0.00183 0.00084 -0.00234
Cl4 0.00114 -0.00266 0.00133
Cl5 -0.00166 -0.00087 0.00097
Cl6 0.02869 -0.01107 -0.00340
Cl7 -0.00034 0.00178 -0.00055
Cl8 0.00007 0.00078 0.00220
Cl9 -0.00004 0.00046 -0.00016
Cl10 0.01257 0.00462 0.01161
Cl11 0.01441 0.00046 -0.00035
Cl12 0.00135 -0.00097 0.00365
Cl13 -0.00013 -0.00142 0.00067
Cl14 0.00157 0.00566 -0.00020
Cl15 0.00079 0.00148 0.00233
Cl16 -0.00034 -0.00110 0.00042
Cl17 -0.00037 0.00222 -0.00313
Cl18 0.00299 -0.00215 -0.00330
Cl19 -0.00141 -0.00018 0.00048
Cl20 0.00169 -0.00203 -0.00125
Cl21 0.00055 -0.00085 -0.00017
Cl22 0.00183 0.00202 0.00016
Cl23 0.02634 0.00117 -0.00516
Cl24 -0.00023 0.00068 0.00036
Cl25 -0.00017 0.00135 0.00393
Cl26 -0.00058 0.00122 0.00014
Cl27 -0.00084 0.00075 0.00003
Cl28 0.00799 0.00413 -0.00465
Cl29 0.00053 0.00211 0.00077
Cl30 -0.00045 0.00173 0.00030
Cl31 0.00078 -0.00073 0.00222
Cl32 0.00378 0.00247 0.00259
Cl33 0.00220 0.00280 -0.00157
Zn1 0.00162 0.00100 -0.00222
Zn2 -0.00317 -0.00152 -0.00164
Zn3 -0.00023 0.00226 -0.00239
Dy1 -0.00390 -0.00399 0.00184
Dy2 -0.00083 0.00140 -0.00084
Dy3 -0.01217 -0.01893 0.00548
Bi1 0.00156 -0.00215 0.00001
Bi2 -0.01587 -0.01746 -0.00331
Bi3 -0.01891 0.00492 -0.01478
Bi4 0.00051 -0.00723 0.00396
Bi5 0.00041 0.00042 -0.00294
Bi6 -0.08507 0.00483 0.00980

Bi6 moved by -0.01500 0.00002 0.00001
Cl1 -0.02995 -0.02354 0.00055
Cl2 0.00088 0.00085 0.00041
Cl3 -0.00227 -0.00129 -0.00153
Cl4 -0.00160 0.00004 -0.00112
Cl5 -0.00201 -0.00094 0.00133
Cl6 -0.02701 0.00905 -0.00068
Cl7 0.00004 0.00138 0.00071
Cl8 0.00018 0.00042 0.00236
Cl9 0.00040 0.00063 0.00034
Cl10 -0.01416 -0.00708 -0.01192
Cl11 -0.01168 -0.00094 -0.00190
Cl12 0.00222 -0.00081 0.00053
Cl13 -0.00025 -0.00094 0.00073
Cl14 0.00048 -0.00968 -0.00332
Cl15 -0.00121 -0.00123 -0.00191
Cl16 -0.00045 -0.00068 -0.00110
Cl17 -0.00069 -0.00119 0.00074
Cl18 -0.00044 0.00054 0.00084
Cl19 -0.00144 0.00012 -0.00056
Cl20 0.00132 -0.00199 -0.00116
Cl21 -0.00137 0.00174 -0.00281
Cl22 -0.00061 -0.00214 -0.00098
Cl23 -0.02786 0.00040 0.00136
Cl24 -0.00009 0.00032 0.00026
Cl25 0.00252 0.00276 0.00024
Cl26 -0.00163 0.00058 -0.00096
Cl27 -0.00095 0.00036 -0.00003
Cl28 -0.00970 -0.00325 0.00462
Cl29 0.00115 -0.00058 -0.00157
Cl30 -0.00011 0.00186 -0.00104
Cl31 0.00155 0.00087 0.00279
Cl32 -0.00754 -0.00045 -0.00095
Cl33 -0.00064 -0.00089 0.00205
Zn1 -0.00326 -0.00109 -0.00206
Zn2 0.00225 0.00177 0.00103
Zn3 -0.00154 -0.00003 -0.00018
Dy1 0.00466 0.00668 -0.00278
Dy2 0.00010 0.00134 -0.00109
Dy3 0.01013 0.01546 -0.00336
Bi1 0.00118 -0.00192 -0.00072
Bi2 0.01712 0.01785 0.00756
Bi3 0.01620 -0.00070 0.01934
Bi4 0.00110 -0.00045 0.00123
Bi5 -0.00031 0.00026 -0.00112
Bi6 0.08528 -0.00347 -0.00414

Bi6 moved by 0.00335 0.01462 -0.00001
Cl1 0.04007 0.04236 -0.00182
Cl2 0.00079 0.00075 0.00036
Cl3 0.00010 -0.00248 0.00208
Cl4 -0.00112 0.00330 0.00017
Cl5 -0.00185 -0.00078 0.00190
Cl6 -0.00974 0.00983 -0.00171
Cl7 0.00020 0.00063 0.00109
Cl8 0.00002 0.00032 0.00263
Cl9 0.00047 0.00089 0.00110
Cl10 -0.00383 0.00710 -0.00457
Cl11 0.00595 0.00999 0.00251
Cl12 0.00279 -0.00014 -0.00034
Cl13 -0.00025 -0.00100 0.00034
Cl14 0.00286 -0.01225 -0.00450
Cl15 -0.00005 -0.00281 -0.00055
Cl16 -0.00029 -0.00056 -0.00132
Cl17 -0.00057 -0.00591 -0.00066
Cl18 0.00103 0.00111 -0.00237
Cl19 -0.00152 0.00000 -0.00137
Cl20 0.00062 -0.00266 -0.00507
Cl21 0.00552 -0.01448 -0.00268
Cl22 0.00304 -0.00254 -0.00341
Cl23 -0.00189 0.00559 -0.00140
Cl24 -0.00014 0.00049 0.00036
Cl25 0.00294 0.00715 0.00132
Cl26 0.00108 -0.00265 0.00210
Cl27 -0.00074 0.00026 0.00022
Cl28 0.01261 0.01205 -0.00501
Cl29 0.00123 -0.00050 -0.00173
Cl30 -0.00020 0.00187 -0.00012
Cl31 0.00073 0.00176 0.00260
Cl32 0.00709 0.00640 -0.00182
Cl33 0.00244 -0.00261 0.00432
Zn1 -0.00108 -0.00104 -0.00330
Zn2 -0.00768 -0.00579 0.01248
Zn3 -0.00005 -0.00113 0.00204
Dy1 -0.00434 -0.00726 -0.01366
Dy2 -0.00049 0.00154 0.00020
Dy3 -0.01767 0.03658 0.00559
Bi1 0.00110 -0.00177 -0.00230
Bi2 -0.02224 0.04092 -0.00859
Bi3 0.00025 0.00140 0.01780
Bi4 -0.00229 0.00726 0.00236
Bi5 -0.00032 -0.00006 -0.00089
Bi6 -0.01457 -0.13111 0.00563

Bi6 moved by -0.00335 -0.01462 0.00001
Cl1 -0.04139 -0.04817 0.00163
Cl2 0.00095 0.00101 0.00034
Cl3 -0.00056 0.00201 -0.00595
Cl4 0.00064 -0.00586 0.00005
Cl5 -0.00182 -0.00102 0.00040
Cl6 0.01043 -0.01103 -0.00172
Cl7 -0.00050 0.00253 -0.00093
Cl8 0.00023 0.00089 0.00193
Cl9 -0.00012 0.00020 -0.00093
Cl10 0.00167 -0.00924 0.00361
Cl11 -0.00306 -0.01036 -0.00459
Cl12 0.00078 -0.00162 0.00453
Cl13 -0.00012 -0.00135 0.00105
Cl14 -0.00084 0.00820 0.00097
Cl15 -0.00034 0.00302 0.00097
Cl16 -0.00050 -0.00122 0.00061
Cl17 -0.00047 0.00693 -0.00170
Cl18 0.00153 -0.00269 -0.00015
Cl19 -0.00133 -0.00005 0.00126
Cl20 0.00238 -0.00137 0.00260
Cl21 -0.00632 0.01533 -0.00029
Cl22 -0.00185 0.00239 0.00261
Cl23 0.00248 -0.00476 -0.00263
Cl24 -0.00018 0.00050 0.00026
Cl25 -0.00057 -0.00301 0.00286
Cl26 -0.00327 0.00442 -0.00289
Cl27 -0.00105 0.00085 -0.00023
Cl28 -0.01386 -0.01007 0.00429
Cl29 0.00044 0.00200 0.00090
Cl30 -0.00037 0.00172 -0.00062
Cl31 0.00160 -0.00160 0.00241
Cl32 -0.01055 -0.00386 0.00372
Cl33 -0.00083 0.00452 -0.00383
Zn1 -0.00056 0.00096 -0.00099
Zn2 0.00659 0.00593 -0.01295
Zn3 -0.00169 0.00333 -0.00458
Dy1 0.00502 0.00980 0.01258
Dy2 -0.00024 0.00119 -0.00208
Dy3 0.01514 -0.03992 -0.00343
Bi1 0.00164 -0.00229 0.00160
Bi2 0.02367 -0.04060 0.01296
Bi3 -0.00292 0.00293 -0.01302
Bi4 0.00387 -0.01489 0.00279
Bi5 0.00042 0.00075 -0.00315
Bi6 0.01581 0.13361 -0.00028

Bi6 moved by 0.00146 0.00360 0.01449
Cl1 0.00984 0.00767 0.00686
Cl2 0.00064 0.00216 -0.00092
Cl3 0.00012 0.00078 0.00016
Cl4 -0.00071 0.00008 -0.00192
Cl5 -0.00230 0.00018 -0.00275
Cl6 -0.02057 0.01316 0.01746
Cl7 -0.00113 0.00278 -0.00188
Cl8 0.00061 0.00081 0.00011
Cl9 -0.00064 0.00224 -0.00470
Cl10 0.01315 0.00516 0.02325
Cl11 0.01848 0.00618 0.01062
Cl12 0.00328 -0.00144 -0.00009
Cl13 -0.00063 -0.00152 -0.00110
Cl14 0.00124 0.00266 0.00093
Cl15 0.00239 -0.00548 -0.00042
Cl16 -0.00045 -0.00164 -0.00451
Cl17 -0.00080 -0.00149 0.00417
Cl18 0.00242 -0.00009 -0.00895
Cl19 -0.00154 -0.00084 -0.00476
Cl20 0.00005 -0.00365 -0.00493
Cl21 0.00171 -0.00253 0.00103
Cl22 0.00107 -0.00423 -0.00028
Cl23 -0.00347 0.00130 0.00587
Cl24 -0.00018 -0.00069 -0.00102
Cl25 0.00432 0.00384 -0.00382
Cl26 -0.00049 0.00218 0.00012
Cl27 -0.00121 0.00036 -0.00311
Cl28 -0.00497 -0.00397 0.01659
Cl29 0.00147 -0.00114 -0.00523
Cl30 0.00007 0.00242 -0.00585
Cl31 0.00137 -0.00027 -0.00001
Cl32 0.00651 0.00441 0.00919
Cl33 0.00025 0.00231 0.00432
Zn1 -0.00262 -0.00432 0.00775
Zn2 -0.00461 0.00437 0.00982
Zn3 0.00069 0.00201 0.00497
Dy1 -0.00135 -0.01576 0.00845
Dy2 -0.00141 0.00129 0.00863
Dy3 -0.00085 0.00647 -0.02040
Bi1 0.00207 -0.00413 0.00907
Bi2 -0.00796 -0.01300 -0.01454
Bi3 -0.01159 0.01898 0.02345
Bi4 -0.00021 0.00108 0.00185
Bi5 -0.00075 0.00198 0.00784
Bi6 -0.00133 -0.03068 -0.09132

Bi6 moved by -0.00146 -0.00360 -0.01449
Cl1 -0.00869 -0.00944 -0.00754
Cl2 0.00109 -0.00040 0.00163
Cl3 -0.00058 -0.00125 -0.00398
Cl4 0.00024 -0.00268 0.00214
Cl5 -0.00137 -0.00199 0.00505
Cl6 0.02197 -0.01487 -0.02117
Cl7 0.00082 0.00036 0.00202
Cl8 -0.00037 0.00039 0.00446
Cl9 0.00100 -0.00114 0.00488
Cl10 -0.01463 -0.00769 -0.02358
Cl11 -0.01660 -0.00681 -0.01451
Cl12 0.00029 -0.00036 0.00431
Cl13 0.00025 -0.00083 0.00249
Cl14 0.00077 -0.00664 -0.00445
Cl15 -0.00281 0.00577 0.00084
Cl16 -0.00034 -0.00014 0.00383
Cl17 -0.00026 0.00255 -0.00663
Cl18 0.00012 -0.00151 0.00649
Cl19 -0.00131 0.00078 0.00467
Cl20 0.00295 -0.00038 0.00250
Cl21 -0.00247 0.00333 -0.00398
Cl22 0.00013 0.00413 -0.00057
Cl23 0.00402 -0.00043 -0.00996
Cl24 -0.00014 0.00168 0.00164
Cl25 -0.00190 0.00030 0.00796
Cl26 -0.00172 -0.00041 -0.00094
Cl27 -0.00057 0.00076 0.00309
Cl28 0.00336 0.00473 -0.01651
Cl29 0.00020 0.00268 0.00442
Cl30 -0.00064 0.00117 0.00508
Cl31 0.00098 0.00040 0.00502
Cl32 -0.00999 -0.00191 -0.00713
Cl33 0.00133 -0.00039 -0.00392
Zn1 0.00093 0.00418 -0.01199
Zn2 0.00357 -0.00406 -0.01033
Zn3 -0.00244 0.00024 -0.00755
Dy1 0.00210 0.01859 -0.00948
Dy2 0.00068 0.00145 -0.01056
Dy3 -0.00152 -0.01024 0.02254
Bi1 0.00066 0.00005 -0.00978
Bi2 0.00909 0.01356 0.01868
Bi3 0.00908 -0.01494 -0.01894
Bi4 0.00180 -0.00880 0.00342
Bi5 0.00086 -0.00131 -0.01190
Bi6 0.00003 0.03151 0.09822
```

### The stretched cell

Its vectors, as rows in Å, are:

```
 6.3095   0.0043   0.0044
 2.5379  10.9038   0.0138
 1.7819   4.3158  17.3624
```

It returned this stress in GPa, positive in tension:

```
 0.1715  -0.0021  -0.0009
-0.0021   0.1719   0.0001
-0.0009   0.0001   0.1707
```

So its pressure is -0.1733 GPa from the relaxed cell's 0.0019, at a volume +1.20% from it. The largest force left on an atom is 4.7 meV/Å. Its displaced cells returned these forces in eV/Å, with the shifts in Å:

```
at rest
Cl1 0.00047 -0.00084 -0.00038
Cl2 0.00075 0.00081 0.00027
Cl3 -0.00025 -0.00026 -0.00161
Cl4 -0.00014 -0.00132 0.00011
Cl5 -0.00174 -0.00088 0.00112
Cl6 0.00032 -0.00054 -0.00160
Cl7 -0.00018 0.00159 0.00005
Cl8 0.00007 0.00054 0.00206
Cl9 -0.00002 0.00046 -0.00015
Cl10 -0.00095 -0.00089 -0.00032
Cl11 0.00136 -0.00022 -0.00104
Cl12 0.00170 -0.00076 0.00197
Cl13 -0.00024 -0.00116 0.00066
Cl14 0.00090 -0.00197 -0.00174
Cl15 -0.00010 0.00011 0.00020
Cl16 -0.00036 -0.00091 -0.00028
Cl17 -0.00045 0.00053 -0.00118
Cl18 0.00119 -0.00081 -0.00123
Cl19 -0.00123 0.00005 0.00002
Cl20 0.00140 -0.00176 -0.00119
Cl21 -0.00039 0.00043 -0.00137
Cl22 0.00057 -0.00004 -0.00036
Cl23 0.00023 0.00036 -0.00196
Cl24 -0.00025 0.00052 0.00031
Cl25 0.00095 0.00192 0.00193
Cl26 -0.00101 0.00087 -0.00040
Cl27 -0.00084 0.00053 -0.00002
Cl28 -0.00079 0.00032 0.00001
Cl29 0.00074 0.00074 -0.00039
Cl30 -0.00020 0.00183 -0.00042
Cl31 0.00114 0.00001 0.00239
Cl32 -0.00167 0.00100 0.00086
Cl33 0.00072 0.00095 0.00020
Zn1 -0.00089 -0.00015 -0.00220
Zn2 -0.00050 0.00009 -0.00025
Zn3 -0.00083 0.00105 -0.00128
Dy1 0.00024 0.00134 -0.00043
Dy2 -0.00026 0.00135 -0.00100
Dy3 -0.00100 -0.00182 0.00113
Bi1 0.00148 -0.00205 -0.00029
Bi2 0.00080 0.00025 0.00211
Bi3 -0.00146 0.00210 0.00230
Bi4 0.00065 -0.00386 0.00261
Bi5 0.00016 0.00037 -0.00206
Bi6 -0.00009 0.00013 0.00283

Cl1 moved by 0.01500 0.00001 0.00001
Cl1 -0.07772 -0.02513 -0.00695
Cl2 0.00077 0.00079 0.00033
Cl3 -0.00250 -0.00029 0.00035
Cl4 -0.00024 -0.00163 0.00004
Cl5 -0.00174 -0.00092 0.00126
Cl6 0.00505 0.00005 -0.00283
Cl7 -0.00016 0.00167 0.00012
Cl8 0.00000 0.00056 0.00220
Cl9 0.00003 0.00051 0.00001
Cl10 0.00624 0.00191 0.00198
Cl11 0.00039 -0.00179 0.00011
Cl12 0.00171 -0.00100 0.00219
Cl13 -0.00022 -0.00119 0.00076
Cl14 -0.00059 -0.00235 -0.00254
Cl15 -0.00012 0.00036 0.00011
Cl16 -0.00035 -0.00093 -0.00007
Cl17 0.00031 0.00182 -0.00141
Cl18 0.00115 -0.00094 -0.00086
Cl19 -0.00122 0.00006 0.00029
Cl20 0.00147 -0.00191 -0.00093
Cl21 0.00772 -0.00758 0.00019
Cl22 0.00060 -0.00047 -0.00112
Cl23 -0.00180 -0.00265 -0.00154
Cl24 -0.00028 0.00061 0.00037
Cl25 0.00108 0.00123 0.00166
Cl26 -0.00131 0.00117 -0.00073
Cl27 -0.00084 0.00057 0.00013
Cl28 -0.00091 0.00395 -0.00274
Cl29 0.00070 0.00083 -0.00013
Cl30 -0.00020 0.00189 -0.00043
Cl31 0.00125 -0.00015 0.00246
Cl32 -0.00214 0.00122 0.00187
Cl33 0.00061 0.00117 -0.00020
Zn1 -0.00126 -0.00033 -0.00193
Zn2 0.00007 0.00142 -0.00105
Zn3 -0.00098 0.00132 -0.00175
Dy1 0.00081 0.00256 0.00013
Dy2 -0.00019 0.00143 -0.00150
Dy3 0.00136 -0.00024 0.00373
Bi1 0.00150 -0.00219 -0.00069
Bi2 0.03026 -0.00879 0.00714
Bi3 -0.00047 0.00216 0.00141
Bi4 0.00114 -0.00488 0.00223
Bi5 0.00015 0.00038 -0.00250
Bi6 0.03086 0.03575 0.00083

Cl1 moved by -0.01500 -0.00001 -0.00001
Cl1 0.07671 0.02312 0.00574
Cl2 0.00073 0.00083 0.00022
Cl3 0.00194 -0.00020 -0.00356
Cl4 -0.00005 -0.00100 0.00019
Cl5 -0.00175 -0.00083 0.00098
Cl6 -0.00441 -0.00104 -0.00047
Cl7 -0.00021 0.00150 -0.00002
Cl8 0.00014 0.00053 0.00192
Cl9 -0.00007 0.00040 -0.00031
Cl10 -0.00809 -0.00353 -0.00251
Cl11 0.00232 0.00130 -0.00213
Cl12 0.00170 -0.00053 0.00175
Cl13 -0.00027 -0.00112 0.00056
Cl14 0.00237 -0.00162 -0.00096
Cl15 -0.00008 -0.00014 0.00030
Cl16 -0.00037 -0.00089 -0.00049
Cl17 -0.00123 -0.00079 -0.00100
Cl18 0.00122 -0.00069 -0.00159
Cl19 -0.00124 0.00005 -0.00025
Cl20 0.00133 -0.00160 -0.00145
Cl21 -0.00839 0.00825 -0.00290
Cl22 0.00052 0.00039 0.00040
Cl23 0.00223 0.00339 -0.00237
Cl24 -0.00023 0.00043 0.00025
Cl25 0.00083 0.00261 0.00219
Cl26 -0.00070 0.00057 -0.00006
Cl27 -0.00084 0.00049 -0.00018
Cl28 -0.00066 -0.00339 0.00279
Cl29 0.00077 0.00064 -0.00065
Cl30 -0.00021 0.00177 -0.00041
Cl31 0.00103 0.00017 0.00233
Cl32 -0.00120 0.00073 -0.00017
Cl33 0.00083 0.00072 0.00060
Zn1 -0.00052 0.00003 -0.00247
Zn2 -0.00107 -0.00123 0.00055
Zn3 -0.00069 0.00078 -0.00082
Dy1 -0.00032 0.00014 -0.00102
Dy2 -0.00032 0.00127 -0.00051
Dy3 -0.00337 -0.00333 -0.00141
Bi1 0.00145 -0.00191 0.00010
Bi2 -0.02707 0.00834 -0.00239
Bi3 -0.00241 0.00205 0.00320
Bi4 0.00019 -0.00283 0.00301
Bi5 0.00016 0.00035 -0.00162
Bi6 -0.03070 -0.03419 0.00466

Cl1 moved by 0.00340 0.01461 0.00002
Cl1 -0.04175 -0.07343 0.00776
Cl2 0.00072 0.00098 0.00010
Cl3 -0.00200 0.00118 -0.00586
Cl4 -0.00017 -0.00210 -0.00032
Cl5 -0.00180 -0.00070 0.00041
Cl6 0.00315 -0.00435 -0.00545
Cl7 -0.00043 0.00231 -0.00019
Cl8 0.00027 0.00065 0.00156
Cl9 -0.00025 0.00023 -0.00089
Cl10 0.00524 -0.00844 0.00400
Cl11 0.00200 0.00152 -0.00492
Cl12 0.00151 -0.00052 0.00199
Cl13 -0.00025 -0.00122 0.00056
Cl14 -0.00096 0.00006 -0.00084
Cl15 0.00034 -0.00060 -0.00006
Cl16 -0.00038 -0.00106 -0.00065
Cl17 0.00050 0.00364 0.00168
Cl18 0.00131 -0.00099 -0.00223
Cl19 -0.00120 0.00004 -0.00023
Cl20 0.00148 -0.00141 -0.00059
Cl21 -0.00539 0.01259 -0.00174
Cl22 -0.00136 -0.00002 0.00237
Cl23 -0.00049 0.00357 -0.00201
Cl24 -0.00020 0.00027 0.00016
Cl25 0.00057 0.00192 0.00328
Cl26 -0.00190 0.00268 -0.00119
Cl27 -0.00096 0.00047 -0.00017
Cl28 -0.00245 0.01501 -0.00768
Cl29 0.00073 0.00037 -0.00046
Cl30 -0.00021 0.00169 -0.00053
Cl31 0.00114 -0.00001 0.00238
Cl32 -0.00327 0.00721 0.00585
Cl33 0.00030 0.00233 0.00030
Zn1 -0.00070 0.00072 -0.00228
Zn2 0.00087 -0.00008 -0.00219
Zn3 -0.00097 0.00091 -0.00113
Dy1 0.00135 0.00053 0.00372
Dy2 -0.00040 0.00103 0.00013
Dy3 0.00282 -0.01347 -0.00480
Bi1 0.00156 -0.00197 0.00133
Bi2 0.01116 -0.00222 0.00699
Bi3 -0.00120 0.00593 0.00411
Bi4 0.00175 -0.00622 0.00019
Bi5 0.00024 0.00072 -0.00155
Bi6 0.02968 0.05025 -0.00093

Cl1 moved by -0.00340 -0.01461 -0.00002
Cl1 0.04024 0.06805 -0.00789
Cl2 0.00078 0.00064 0.00044
Cl3 0.00153 -0.00168 0.00265
Cl4 -0.00011 -0.00055 0.00054
Cl5 -0.00169 -0.00105 0.00182
Cl6 -0.00246 0.00318 0.00223
Cl7 0.00006 0.00087 0.00028
Cl8 -0.00013 0.00044 0.00255
Cl9 0.00020 0.00069 0.00057
Cl10 -0.00706 0.00661 -0.00458
Cl11 0.00073 -0.00194 0.00276
Cl12 0.00190 -0.00101 0.00195
Cl13 -0.00024 -0.00109 0.00076
Cl14 0.00282 -0.00402 -0.00261
Cl15 -0.00053 0.00081 0.00047
Cl16 -0.00034 -0.00076 0.00008
Cl17 -0.00145 -0.00261 -0.00408
Cl18 0.00107 -0.00064 -0.00024
Cl19 -0.00126 0.00007 0.00026
Cl20 0.00131 -0.00210 -0.00178
Cl21 0.00447 -0.01168 -0.00099
Cl22 0.00249 -0.00005 -0.00309
Cl23 0.00095 -0.00278 -0.00192
Cl24 -0.00031 0.00076 0.00046
Cl25 0.00133 0.00192 0.00061
Cl26 -0.00012 -0.00092 0.00039
Cl27 -0.00071 0.00058 0.00011
Cl28 0.00085 -0.01414 0.00756
Cl29 0.00074 0.00110 -0.00032
Cl30 -0.00019 0.00197 -0.00032
Cl31 0.00114 0.00003 0.00240
Cl32 -0.00010 -0.00514 -0.00405
Cl33 0.00114 -0.00042 0.00010
Zn1 -0.00108 -0.00101 -0.00210
Zn2 -0.00186 0.00028 0.00166
Zn3 -0.00070 0.00119 -0.00144
Dy1 -0.00086 0.00216 -0.00454
Dy2 -0.00011 0.00167 -0.00212
Dy3 -0.00479 0.00973 0.00700
Bi1 0.00140 -0.00213 -0.00189
Bi2 -0.00947 0.00243 -0.00272
Bi3 -0.00170 -0.00171 0.00049
Bi4 -0.00043 -0.00152 0.00502
Bi5 0.00008 0.00001 -0.00256
Bi6 -0.02752 -0.04625 0.00608

Cl1 moved by 0.00149 0.00360 0.01449
Cl1 -0.01901 -0.00997 -0.01990
Cl2 0.00076 0.00070 0.00039
Cl3 0.00242 -0.00277 0.00056
Cl4 -0.00020 -0.00167 0.00015
Cl5 -0.00171 -0.00095 0.00147
Cl6 0.00015 -0.00297 -0.00154
Cl7 -0.00011 0.00168 0.00027
Cl8 -0.00001 0.00052 0.00229
Cl9 0.00006 0.00035 0.00029
Cl10 0.00364 0.00123 0.00048
Cl11 0.00001 -0.00451 0.00195
Cl12 0.00164 -0.00068 0.00202
Cl13 -0.00020 -0.00118 0.00081
Cl14 0.00028 -0.00262 -0.00207
Cl15 -0.00029 0.00025 0.00008
Cl16 -0.00035 -0.00089 0.00004
Cl17 0.00013 0.00172 -0.00114
Cl18 0.00116 -0.00087 -0.00071
Cl19 -0.00122 0.00010 0.00039
Cl20 0.00152 -0.00162 -0.00107
Cl21 0.00078 -0.00077 -0.00100
Cl22 -0.00186 0.00188 0.00293
Cl23 0.00044 0.00036 -0.00212
Cl24 -0.00028 0.00067 0.00045
Cl25 0.00087 0.00312 0.00365
Cl26 -0.00151 0.00124 -0.00063
Cl27 -0.00083 0.00054 0.00037
Cl28 -0.00096 0.00284 -0.00172
Cl29 0.00060 0.00079 0.00024
Cl30 -0.00025 0.00181 0.00015
Cl31 0.00108 0.00008 0.00258
Cl32 -0.00172 0.00050 0.00036
Cl33 0.00068 0.00109 -0.00019
Zn1 -0.00065 0.00019 -0.00312
Zn2 -0.00075 -0.00067 0.00001
Zn3 -0.00091 0.00092 -0.00168
Dy1 0.00066 0.00248 -0.00036
Dy2 -0.00018 0.00145 -0.00177
Dy3 -0.00042 -0.00213 0.00182
Bi1 0.00147 -0.00197 -0.00126
Bi2 0.00591 0.00025 0.00721
Bi3 -0.00045 0.00246 0.00074
Bi4 0.00199 -0.00514 0.00215
Bi5 0.00030 0.00026 -0.00307
Bi6 0.00736 0.01185 0.00954

Cl1 moved by -0.00149 -0.00360 -0.01449
Cl1 0.02008 0.00857 0.01942
Cl2 0.00074 0.00093 0.00016
Cl3 -0.00286 0.00217 -0.00371
Cl4 -0.00008 -0.00097 0.00008
Cl5 -0.00178 -0.00080 0.00076
Cl6 0.00048 0.00190 -0.00164
Cl7 -0.00026 0.00150 -0.00016
Cl8 0.00015 0.00056 0.00182
Cl9 -0.00011 0.00056 -0.00060
Cl10 -0.00543 -0.00297 -0.00111
Cl11 0.00273 0.00417 -0.00411
Cl12 0.00177 -0.00085 0.00191
Cl13 -0.00029 -0.00114 0.00051
Cl14 0.00154 -0.00134 -0.00140
Cl15 0.00010 -0.00003 0.00033
Cl16 -0.00038 -0.00092 -0.00061
Cl17 -0.00105 -0.00071 -0.00123
Cl18 0.00122 -0.00076 -0.00175
Cl19 -0.00124 0.00001 -0.00036
Cl20 0.00128 -0.00189 -0.00131
Cl21 -0.00161 0.00167 -0.00174
Cl22 0.00308 -0.00204 -0.00376
Cl23 0.00002 0.00035 -0.00180
Cl24 -0.00023 0.00036 0.00017
Cl25 0.00104 0.00078 0.00028
Cl26 -0.00048 0.00049 -0.00016
Cl27 -0.00084 0.00052 -0.00042
Cl28 -0.00062 -0.00225 0.00179
Cl29 0.00088 0.00068 -0.00102
Cl30 -0.00015 0.00185 -0.00099
Cl31 0.00119 -0.00006 0.00220
Cl32 -0.00162 0.00147 0.00134
Cl33 0.00076 0.00081 0.00061
Zn1 -0.00112 -0.00048 -0.00126
Zn2 -0.00026 0.00084 -0.00049
Zn3 -0.00075 0.00118 -0.00088
Dy1 -0.00018 0.00018 -0.00051
Dy2 -0.00033 0.00124 -0.00022
Dy3 -0.00160 -0.00151 0.00041
Bi1 0.00149 -0.00214 0.00069
Bi2 -0.00438 0.00022 -0.00308
Bi3 -0.00247 0.00174 0.00388
Bi4 -0.00071 -0.00255 0.00306
Bi5 0.00001 0.00046 -0.00104
Bi6 -0.00772 -0.01184 -0.00403

Cl2 moved by 0.01500 0.00001 0.00001
Cl1 0.00049 -0.00088 -0.00036
Cl2 -0.09700 -0.02376 -0.00211
Cl3 -0.00023 -0.00027 -0.00157
Cl4 -0.00015 -0.00130 0.00029
Cl5 0.00413 0.00166 0.00367
Cl6 0.00032 -0.00050 -0.00146
Cl7 -0.00073 0.00069 -0.00135
Cl8 0.01652 0.00480 -0.00307
Cl9 -0.00094 -0.00160 0.00025
Cl10 -0.00091 -0.00093 -0.00027
Cl11 0.00140 -0.00018 -0.00084
Cl12 0.00170 -0.00074 0.00194
Cl13 -0.00134 -0.00262 0.00043
Cl14 0.00091 -0.00198 -0.00173
Cl15 -0.00020 -0.00028 0.00047
Cl16 0.00416 -0.00331 0.00227
Cl17 -0.00050 0.00050 -0.00125
Cl18 0.00108 -0.00167 0.00172
Cl19 0.00051 0.00040 -0.00042
Cl20 0.00148 -0.00167 -0.00123
Cl21 -0.00036 0.00042 -0.00133
Cl22 0.00062 -0.00017 -0.00032
Cl23 0.00022 0.00041 -0.00195
Cl24 -0.00179 -0.00273 0.00010
Cl25 0.00092 0.00181 0.00179
Cl26 -0.00117 0.00096 -0.00030
Cl27 -0.00121 0.00152 0.00077
Cl28 -0.00081 0.00035 0.00006
Cl29 0.00069 0.00067 -0.00033
Cl30 -0.00045 0.00474 -0.00241
Cl31 0.00105 0.00005 0.00236
Cl32 -0.00168 0.00103 0.00098
Cl33 0.00066 0.00088 0.00003
Zn1 -0.00014 0.00112 -0.00123
Zn2 -0.00064 -0.00008 -0.00036
Zn3 -0.00052 0.00103 -0.00127
Dy1 0.00107 0.00069 -0.00076
Dy2 0.03988 -0.01099 0.00234
Dy3 -0.00099 -0.00185 0.00108
Bi1 0.03166 0.03193 -0.00227
Bi2 0.00073 0.00034 0.00200
Bi3 -0.00140 0.00221 0.00180
Bi4 0.00111 -0.00258 0.00277
Bi5 0.00197 0.00182 -0.00152
Bi6 -0.00010 0.00006 0.00260

Cl2 moved by -0.01500 -0.00001 -0.00001
Cl1 0.00045 -0.00081 -0.00040
Cl2 0.09532 0.02550 0.00238
Cl3 -0.00027 -0.00025 -0.00165
Cl4 -0.00014 -0.00134 -0.00007
Cl5 -0.00759 -0.00330 -0.00132
Cl6 0.00033 -0.00059 -0.00172
Cl7 0.00035 0.00246 0.00140
Cl8 -0.01621 -0.00349 0.00692
Cl9 0.00088 0.00247 -0.00052
Cl10 -0.00098 -0.00085 -0.00037
Cl11 0.00133 -0.00026 -0.00123
Cl12 0.00171 -0.00079 0.00199
Cl13 0.00082 0.00031 0.00089
Cl14 0.00090 -0.00196 -0.00175
Cl15 0.00001 0.00049 -0.00005
Cl16 -0.00485 0.00134 -0.00272
Cl17 -0.00040 0.00055 -0.00111
Cl18 0.00126 0.00005 -0.00419
Cl19 -0.00301 -0.00036 0.00038
Cl20 0.00131 -0.00184 -0.00114
Cl21 -0.00042 0.00045 -0.00140
Cl22 0.00052 0.00008 -0.00040
Cl23 0.00024 0.00030 -0.00197
Cl24 0.00127 0.00378 0.00053
Cl25 0.00098 0.00203 0.00208
Cl26 -0.00084 0.00079 -0.00049
Cl27 -0.00045 -0.00051 -0.00085
Cl28 -0.00078 0.00030 -0.00004
Cl29 0.00078 0.00079 -0.00044
Cl30 0.00006 -0.00117 0.00160
Cl31 0.00124 -0.00005 0.00242
Cl32 -0.00167 0.00097 0.00075
Cl33 0.00078 0.00102 0.00038
Zn1 -0.00165 -0.00140 -0.00318
Zn2 -0.00036 0.00028 -0.00015
Zn3 -0.00112 0.00108 -0.00127
Dy1 -0.00056 0.00199 -0.00011
Dy2 -0.03757 0.01235 -0.00384
Dy3 -0.00100 -0.00180 0.00118
Bi1 -0.02848 -0.03485 0.00158
Bi2 0.00088 0.00015 0.00221
Bi3 -0.00150 0.00201 0.00278
Bi4 0.00020 -0.00512 0.00246
Bi5 -0.00168 -0.00099 -0.00257
Bi6 -0.00007 0.00021 0.00304

Cl2 moved by 0.00340 0.01461 0.00002
Cl1 0.00046 -0.00068 -0.00053
Cl2 -0.04625 -0.08616 0.01086
Cl3 -0.00012 -0.00024 -0.00202
Cl4 -0.00008 -0.00160 0.00010
Cl5 0.00130 -0.00414 0.00310
Cl6 0.00022 -0.00069 -0.00241
Cl7 0.00040 0.00264 0.00340
Cl8 0.00608 -0.00593 0.00057
Cl9 -0.00026 0.00266 -0.00347
Cl10 -0.00113 -0.00075 -0.00074
Cl11 0.00124 -0.00028 -0.00191
Cl12 0.00162 -0.00050 0.00230
Cl13 -0.00453 0.00808 -0.00009
Cl14 0.00091 -0.00209 -0.00181
Cl15 -0.00057 0.00117 0.00038
Cl16 0.00010 0.00621 -0.00333
Cl17 -0.00037 0.00056 -0.00106
Cl18 -0.00162 -0.00003 -0.00723
Cl19 -0.00012 0.00294 0.00300
Cl20 0.00173 -0.00061 -0.00038
Cl21 -0.00039 0.00033 -0.00144
Cl22 0.00050 0.00074 -0.00044
Cl23 0.00027 0.00030 -0.00203
Cl24 -0.00050 0.00343 0.00114
Cl25 0.00138 0.00287 0.00083
Cl26 -0.00112 0.00054 -0.00034
Cl27 -0.00297 0.00606 0.00302
Cl28 -0.00075 0.00025 -0.00016
Cl29 0.00022 0.00159 0.00030
Cl30 -0.00176 0.01508 -0.00662
Cl31 0.00046 0.00164 0.00230
Cl32 -0.00163 0.00111 0.00092
Cl33 0.00084 0.00078 0.00048
Zn1 0.00125 -0.00070 0.00127
Zn2 -0.00101 -0.00156 -0.00063
Zn3 -0.00090 -0.00079 -0.00279
Dy1 0.00034 0.00427 0.00014
Dy2 0.00492 0.00365 0.00062
Dy3 -0.00109 -0.00163 0.00118
Bi1 0.03498 0.05656 -0.00463
Bi2 0.00075 0.00024 0.00280
Bi3 -0.00029 0.00000 0.00501
Bi4 0.00105 -0.00467 0.00079
Bi5 0.00649 -0.01070 -0.00451
Bi6 -0.00005 0.00001 0.00409

Cl2 moved by -0.00340 -0.01461 -0.00002
Cl1 0.00048 -0.00101 -0.00023
Cl2 0.04529 0.08357 -0.00980
Cl3 -0.00037 -0.00028 -0.00121
Cl4 -0.00020 -0.00104 0.00012
Cl5 -0.00476 0.00234 -0.00084
Cl6 0.00043 -0.00039 -0.00079
Cl7 -0.00078 0.00053 -0.00325
Cl8 -0.00592 0.00690 0.00353
Cl9 0.00020 -0.00171 0.00308
Cl10 -0.00076 -0.00103 0.00009
Cl11 0.00148 -0.00016 -0.00018
Cl12 0.00179 -0.00103 0.00164
Cl13 0.00415 -0.01053 0.00143
Cl14 0.00090 -0.00186 -0.00167
Cl15 0.00037 -0.00096 0.00003
Cl16 -0.00094 -0.00804 0.00279
Cl17 -0.00053 0.00049 -0.00130
Cl18 0.00398 -0.00156 0.00474
Cl19 -0.00242 -0.00287 -0.00299
Cl20 0.00106 -0.00290 -0.00200
Cl21 -0.00039 0.00053 -0.00130
Cl22 0.00064 -0.00082 -0.00028
Cl23 0.00018 0.00041 -0.00189
Cl24 0.00000 -0.00235 -0.00051
Cl25 0.00053 0.00099 0.00303
Cl26 -0.00089 0.00119 -0.00045
Cl27 0.00130 -0.00497 -0.00300
Cl28 -0.00084 0.00039 0.00018
Cl29 0.00124 -0.00013 -0.00105
Cl30 0.00135 -0.01120 0.00566
Cl31 0.00181 -0.00162 0.00248
Cl32 -0.00172 0.00089 0.00080
Cl33 0.00060 0.00112 -0.00007
Zn1 -0.00301 0.00043 -0.00562
Zn2 0.00001 0.00173 0.00014
Zn3 -0.00077 0.00288 0.00023
Dy1 0.00016 -0.00158 -0.00096
Dy2 -0.00541 -0.00108 -0.00258
Dy3 -0.00091 -0.00202 0.00108
Bi1 -0.02958 -0.05630 0.00359
Bi2 0.00086 0.00026 0.00143
Bi3 -0.00261 0.00418 -0.00039
Bi4 0.00026 -0.00302 0.00440
Bi5 -0.00617 0.01138 0.00032
Bi6 -0.00012 0.00026 0.00158

Cl2 moved by 0.00149 0.00360 0.01449
Cl1 0.00053 -0.00099 -0.00026
Cl2 -0.01671 -0.01033 -0.02256
Cl3 -0.00041 -0.00031 -0.00119
Cl4 0.00007 -0.00150 0.00016
Cl5 0.00224 0.00065 0.00265
Cl6 0.00030 -0.00044 -0.00117
Cl7 0.00064 0.00510 0.00488
Cl8 -0.00414 -0.00335 0.00234
Cl9 -0.00168 -0.00428 0.00109
Cl10 -0.00081 -0.00100 -0.00006
Cl11 0.00145 -0.00031 -0.00056
Cl12 0.00167 -0.00075 0.00211
Cl13 -0.00136 0.00051 0.00004
Cl14 0.00087 -0.00184 -0.00159
Cl15 0.00012 0.00040 0.00009
Cl16 -0.00060 -0.00050 -0.00043
Cl17 -0.00039 0.00047 -0.00065
Cl18 0.00412 -0.00404 0.00380
Cl19 -0.00038 0.00086 -0.00004
Cl20 0.00159 -0.00107 -0.00041
Cl21 -0.00034 0.00048 -0.00113
Cl22 0.00038 -0.00004 -0.00023
Cl23 0.00020 0.00036 -0.00181
Cl24 -0.00010 0.00036 0.00028
Cl25 0.00086 0.00175 0.00196
Cl26 -0.00100 0.00105 -0.00031
Cl27 -0.00116 0.00094 -0.00041
Cl28 -0.00078 0.00028 0.00034
Cl29 0.00072 0.00085 -0.00084
Cl30 -0.00045 0.00462 -0.00220
Cl31 0.00104 -0.00001 0.00231
Cl32 -0.00169 0.00104 0.00143
Cl33 0.00078 0.00104 0.00082
Zn1 -0.00013 0.00149 -0.00124
Zn2 -0.00077 -0.00022 -0.00095
Zn3 -0.00030 0.00070 -0.00147
Dy1 -0.00027 0.00165 -0.00168
Dy2 0.00694 -0.00055 0.00502
Dy3 -0.00105 -0.00179 0.00025
Bi1 0.00975 0.01194 0.00593
Bi2 0.00084 0.00031 0.00131
Bi3 -0.00214 0.00268 0.00208
Bi4 0.00038 -0.00546 0.00193
Bi5 0.00128 -0.00087 -0.00152
Bi6 -0.00012 0.00013 0.00190

Cl2 moved by -0.00149 -0.00360 -0.01449
Cl1 0.00042 -0.00070 -0.00049
Cl2 0.01846 0.01208 0.02313
Cl3 -0.00009 -0.00021 -0.00204
Cl4 -0.00035 -0.00114 0.00006
Cl5 -0.00564 -0.00238 -0.00038
Cl6 0.00035 -0.00065 -0.00203
Cl7 -0.00100 -0.00179 -0.00460
Cl8 0.00424 0.00447 0.00182
Cl9 0.00164 0.00528 -0.00145
Cl10 -0.00108 -0.00078 -0.00058
Cl11 0.00128 -0.00013 -0.00151
Cl12 0.00173 -0.00077 0.00183
Cl13 0.00089 -0.00283 0.00129
Cl14 0.00094 -0.00210 -0.00189
Cl15 -0.00031 -0.00017 0.00032
Cl16 -0.00015 -0.00129 -0.00016
Cl17 -0.00051 0.00058 -0.00171
Cl18 -0.00168 0.00232 -0.00614
Cl19 -0.00212 -0.00078 0.00006
Cl20 0.00121 -0.00247 -0.00199
Cl21 -0.00044 0.00038 -0.00161
Cl22 0.00076 -0.00004 -0.00049
Cl23 0.00025 0.00035 -0.00211
Cl24 -0.00040 0.00068 0.00034
Cl25 0.00104 0.00210 0.00191
Cl26 -0.00101 0.00070 -0.00049
Cl27 -0.00051 0.00009 0.00035
Cl28 -0.00080 0.00036 -0.00032
Cl29 0.00076 0.00062 0.00006
Cl30 0.00005 -0.00100 0.00139
Cl31 0.00124 0.00003 0.00248
Cl32 -0.00166 0.00096 0.00029
Cl33 0.00066 0.00086 -0.00041
Zn1 -0.00166 -0.00180 -0.00318
Zn2 -0.00022 0.00040 0.00045
Zn3 -0.00137 0.00141 -0.00110
Dy1 0.00076 0.00105 0.00084
Dy2 -0.00763 0.00326 -0.00714
Dy3 -0.00094 -0.00186 0.00201
Bi1 -0.00696 -0.01626 -0.00669
Bi2 0.00076 0.00018 0.00292
Bi3 -0.00077 0.00153 0.00254
Bi4 0.00092 -0.00227 0.00329
Bi5 -0.00100 0.00162 -0.00261
Bi6 -0.00005 0.00014 0.00376

Cl3 moved by 0.01500 0.00001 0.00001
Cl1 -0.00175 -0.00213 0.00290
Cl2 0.00076 0.00094 0.00007
Cl3 -0.04193 -0.00816 0.06048
Cl4 -0.00020 -0.00108 -0.00013
Cl5 -0.00178 -0.00082 0.00044
Cl6 -0.00004 0.00030 -0.00270
Cl7 -0.00022 0.00140 -0.00044
Cl8 0.00061 0.00060 0.00126
Cl9 0.00033 0.00023 -0.00118
Cl10 -0.00077 0.00329 -0.00234
Cl11 0.00124 -0.00032 -0.00126
Cl12 0.00148 -0.00110 0.00223
Cl13 -0.00028 -0.00103 0.00053
Cl14 -0.00032 -0.00408 -0.00075
Cl15 -0.00008 0.00009 0.00004
Cl16 -0.00044 -0.00089 -0.00072
Cl17 -0.00027 -0.00022 -0.00232
Cl18 0.00117 -0.00074 -0.00176
Cl19 -0.00122 0.00016 -0.00025
Cl20 0.00141 -0.00167 -0.00099
Cl21 0.00710 -0.00269 -0.00508
Cl22 0.00069 0.00005 -0.00117
Cl23 0.00009 0.00048 -0.00180
Cl24 -0.00012 0.00012 0.00009
Cl25 0.00075 0.00126 0.00221
Cl26 -0.00094 0.00067 -0.00060
Cl27 -0.00087 0.00048 -0.00061
Cl28 -0.00077 0.00013 -0.00003
Cl29 0.00080 0.00072 -0.00116
Cl30 -0.00011 0.00167 -0.00077
Cl31 0.00117 -0.00007 0.00242
Cl32 -0.00185 0.00064 0.00160
Cl33 0.00070 0.00090 -0.00010
Zn1 -0.00134 0.00064 -0.00190
Zn2 0.00004 0.00047 -0.00118
Zn3 -0.00075 0.00072 -0.00119
Dy1 0.00028 0.00140 0.00042
Dy2 -0.00034 0.00072 0.00018
Dy3 -0.00062 -0.00041 0.00126
Bi1 0.00112 -0.00148 0.00145
Bi2 0.03578 0.00993 -0.05765
Bi3 -0.00123 0.00179 0.00393
Bi4 0.00071 -0.00344 0.00443
Bi5 0.00009 0.00054 -0.00089
Bi6 0.00193 -0.00001 0.00302

Cl3 moved by -0.01500 -0.00001 -0.00001
Cl1 0.00269 0.00046 -0.00367
Cl2 0.00073 0.00068 0.00048
Cl3 0.04153 0.00752 -0.06229
Cl4 -0.00009 -0.00157 0.00036
Cl5 -0.00171 -0.00093 0.00180
Cl6 0.00070 -0.00139 -0.00049
Cl7 -0.00015 0.00177 0.00054
Cl8 -0.00047 0.00048 0.00287
Cl9 -0.00040 0.00068 0.00090
Cl10 -0.00113 -0.00506 0.00167
Cl11 0.00149 -0.00012 -0.00081
Cl12 0.00193 -0.00042 0.00171
Cl13 -0.00021 -0.00129 0.00080
Cl14 0.00212 0.00015 -0.00270
Cl15 -0.00012 0.00012 0.00037
Cl16 -0.00029 -0.00092 0.00017
Cl17 -0.00063 0.00129 -0.00004
Cl18 0.00120 -0.00089 -0.00069
Cl19 -0.00124 -0.00005 0.00028
Cl20 0.00138 -0.00184 -0.00139
Cl21 -0.00782 0.00344 0.00214
Cl22 0.00045 -0.00013 0.00045
Cl23 0.00037 0.00023 -0.00212
Cl24 -0.00039 0.00092 0.00053
Cl25 0.00115 0.00260 0.00165
Cl26 -0.00107 0.00108 -0.00019
Cl27 -0.00080 0.00058 0.00057
Cl28 -0.00081 0.00051 0.00005
Cl29 0.00067 0.00075 0.00039
Cl30 -0.00030 0.00199 -0.00007
Cl31 0.00111 0.00010 0.00237
Cl32 -0.00150 0.00136 0.00012
Cl33 0.00073 0.00100 0.00052
Zn1 -0.00043 -0.00095 -0.00250
Zn2 -0.00103 -0.00029 0.00068
Zn3 -0.00092 0.00139 -0.00138
Dy1 0.00021 0.00128 -0.00129
Dy2 -0.00017 0.00198 -0.00219
Dy3 -0.00136 -0.00324 0.00101
Bi1 0.00184 -0.00263 -0.00204
Bi2 -0.03430 -0.00928 0.06062
Bi3 -0.00168 0.00242 0.00067
Bi4 0.00060 -0.00427 0.00076
Bi5 0.00022 0.00018 -0.00324
Bi6 -0.00211 0.00029 0.00263

Cl3 moved by 0.00340 0.01461 0.00002
Cl1 -0.00007 0.00028 -0.00249
Cl2 0.00074 0.00086 0.00018
Cl3 -0.01722 -0.02268 0.03168
Cl4 -0.00019 -0.00116 -0.00003
Cl5 -0.00177 -0.00084 0.00079
Cl6 0.00013 -0.00030 -0.00242
Cl7 -0.00022 0.00154 -0.00012
Cl8 0.00030 0.00064 0.00166
Cl9 0.00001 0.00029 -0.00046
Cl10 0.00133 0.00472 -0.00621
Cl11 0.00132 -0.00005 -0.00174
Cl12 0.00078 0.00113 0.00171
Cl13 -0.00026 -0.00108 0.00057
Cl14 -0.00171 -0.00219 0.00287
Cl15 -0.00005 -0.00006 0.00011
Cl16 -0.00039 -0.00089 -0.00056
Cl17 -0.00030 -0.00012 -0.00138
Cl18 0.00119 -0.00073 -0.00161
Cl19 -0.00122 0.00009 -0.00025
Cl20 0.00135 -0.00168 -0.00112
Cl21 0.00008 -0.00024 0.00153
Cl22 0.00066 -0.00018 -0.00076
Cl23 0.00013 0.00126 -0.00190
Cl24 -0.00019 0.00031 0.00019
Cl25 0.00081 0.00289 0.00220
Cl26 -0.00096 0.00081 -0.00050
Cl27 -0.00087 0.00049 -0.00028
Cl28 -0.00087 0.00087 -0.00002
Cl29 0.00078 0.00066 -0.00079
Cl30 -0.00016 0.00168 -0.00052
Cl31 0.00111 0.00018 0.00237
Cl32 -0.00186 0.00132 0.00118
Cl33 0.00052 0.00106 0.00048
Zn1 -0.00087 0.00033 -0.00271
Zn2 0.00019 -0.00088 -0.00059
Zn3 -0.00106 0.00046 -0.00067
Dy1 0.00034 0.00099 -0.00001
Dy2 -0.00033 0.00108 -0.00030
Dy3 0.00001 -0.00331 -0.00010
Bi1 0.00138 -0.00174 0.00063
Bi2 0.01662 0.01736 -0.03023
Bi3 -0.00141 0.00223 0.00355
Bi4 0.00065 -0.00340 0.00314
Bi5 0.00013 0.00040 -0.00148
Bi6 0.00142 -0.00238 0.00439

Cl3 moved by -0.00340 -0.01461 -0.00002
Cl1 0.00101 -0.00201 0.00171
Cl2 0.00075 0.00076 0.00038
Cl3 0.01684 0.02247 -0.03496
Cl4 -0.00009 -0.00148 0.00026
Cl5 -0.00172 -0.00092 0.00146
Cl6 0.00052 -0.00080 -0.00076
Cl7 -0.00015 0.00164 0.00023
Cl8 -0.00018 0.00044 0.00247
Cl9 -0.00005 0.00064 0.00016
Cl10 -0.00311 -0.00633 0.00541
Cl11 0.00140 -0.00040 -0.00034
Cl12 0.00266 -0.00274 0.00223
Cl13 -0.00022 -0.00123 0.00075
Cl14 0.00353 -0.00177 -0.00642
Cl15 -0.00015 0.00028 0.00030
Cl16 -0.00033 -0.00092 0.00000
Cl17 -0.00061 0.00119 -0.00096
Cl18 0.00118 -0.00090 -0.00084
Cl19 -0.00125 0.00002 0.00029
Cl20 0.00145 -0.00184 -0.00126
Cl21 -0.00092 0.00116 -0.00427
Cl22 0.00048 0.00010 0.00005
Cl23 0.00034 -0.00055 -0.00202
Cl24 -0.00032 0.00073 0.00043
Cl25 0.00109 0.00098 0.00167
Cl26 -0.00105 0.00094 -0.00029
Cl27 -0.00081 0.00057 0.00024
Cl28 -0.00071 -0.00023 0.00005
Cl29 0.00069 0.00081 0.00002
Cl30 -0.00025 0.00198 -0.00033
Cl31 0.00117 -0.00016 0.00241
Cl32 -0.00148 0.00068 0.00053
Cl33 0.00092 0.00084 -0.00007
Zn1 -0.00091 -0.00063 -0.00167
Zn2 -0.00121 0.00107 0.00010
Zn3 -0.00060 0.00165 -0.00190
Dy1 0.00015 0.00169 -0.00087
Dy2 -0.00018 0.00162 -0.00172
Dy3 -0.00201 -0.00036 0.00236
Bi1 0.00159 -0.00237 -0.00123
Bi2 -0.01522 -0.01731 0.03471
Bi3 -0.00150 0.00198 0.00104
Bi4 0.00066 -0.00431 0.00204
Bi5 0.00018 0.00033 -0.00266
Bi6 -0.00158 0.00268 0.00128

Cl3 moved by 0.00149 0.00360 0.01449
Cl1 0.00212 -0.00525 0.00232
Cl2 0.00078 0.00041 0.00077
Cl3 0.05144 0.01261 -0.13060
Cl4 -0.00006 -0.00182 0.00069
Cl5 -0.00154 -0.00118 0.00283
Cl6 0.00099 -0.00215 0.00053
Cl7 -0.00007 0.00198 0.00138
Cl8 -0.00065 0.00030 0.00393
Cl9 0.00008 0.00115 0.00287
Cl10 -0.00127 -0.00454 -0.00405
Cl11 0.00129 -0.00049 -0.00034
Cl12 0.00227 -0.00071 0.00134
Cl13 -0.00014 -0.00139 0.00102
Cl14 -0.00081 0.00319 0.00250
Cl15 -0.00017 0.00015 0.00059
Cl16 -0.00020 -0.00088 0.00083
Cl17 -0.00085 0.00214 0.00114
Cl18 0.00122 -0.00095 0.00015
Cl19 -0.00123 -0.00008 0.00066
Cl20 0.00126 -0.00204 -0.00172
Cl21 -0.00363 0.00456 -0.00321
Cl22 0.00020 -0.00024 0.00129
Cl23 0.00029 0.00044 -0.00229
Cl24 -0.00051 0.00149 0.00090
Cl25 0.00154 0.00314 0.00117
Cl26 -0.00115 0.00125 0.00012
Cl27 -0.00076 0.00072 0.00152
Cl28 -0.00075 0.00037 0.00034
Cl29 0.00060 0.00077 0.00151
Cl30 -0.00031 0.00239 0.00055
Cl31 0.00107 0.00034 0.00227
Cl32 -0.00142 0.00119 -0.00111
Cl33 0.00050 0.00117 0.00128
Zn1 -0.00073 -0.00267 -0.00252
Zn2 -0.00166 -0.00048 0.00199
Zn3 -0.00109 0.00143 -0.00141
Dy1 0.00027 0.00126 -0.00289
Dy2 -0.00013 0.00264 -0.00376
Dy3 0.00062 -0.00453 0.00217
Bi1 0.00157 -0.00284 -0.00571
Bi2 -0.04813 -0.01419 0.12541
Bi3 -0.00175 0.00261 -0.00165
Bi4 0.00054 -0.00451 -0.00198
Bi5 0.00034 -0.00024 -0.00508
Bi6 0.00003 0.00349 0.00426

Cl3 moved by -0.00149 -0.00360 -0.01449
Cl1 -0.00120 0.00362 -0.00313
Cl2 0.00071 0.00120 -0.00022
Cl3 -0.05530 -0.01441 0.13328
Cl4 -0.00023 -0.00082 -0.00046
Cl5 -0.00195 -0.00058 -0.00058
Cl6 -0.00035 0.00108 -0.00373
Cl7 -0.00030 0.00120 -0.00128
Cl8 0.00078 0.00078 0.00022
Cl9 -0.00015 -0.00022 -0.00315
Cl10 -0.00064 0.00273 0.00348
Cl11 0.00144 0.00005 -0.00172
Cl12 0.00113 -0.00080 0.00258
Cl13 -0.00035 -0.00092 0.00030
Cl14 0.00266 -0.00725 -0.00614
Cl15 -0.00003 0.00006 -0.00018
Cl16 -0.00053 -0.00093 -0.00139
Cl17 -0.00004 -0.00110 -0.00350
Cl18 0.00115 -0.00068 -0.00261
Cl19 -0.00123 0.00019 -0.00064
Cl20 0.00153 -0.00148 -0.00066
Cl21 0.00287 -0.00372 0.00054
Cl22 0.00094 0.00015 -0.00202
Cl23 0.00017 0.00028 -0.00162
Cl24 0.00000 -0.00045 -0.00027
Cl25 0.00036 0.00073 0.00269
Cl26 -0.00086 0.00050 -0.00092
Cl27 -0.00091 0.00033 -0.00156
Cl28 -0.00084 0.00026 -0.00031
Cl29 0.00087 0.00070 -0.00228
Cl30 -0.00010 0.00127 -0.00139
Cl31 0.00120 -0.00031 0.00251
Cl32 -0.00192 0.00082 0.00284
Cl33 0.00094 0.00073 -0.00087
Zn1 -0.00104 0.00235 -0.00185
Zn2 0.00067 0.00065 -0.00248
Zn3 -0.00058 0.00067 -0.00113
Dy1 0.00022 0.00143 0.00202
Dy2 -0.00038 0.00008 0.00175
Dy3 -0.00263 0.00086 0.00003
Bi1 0.00139 -0.00127 0.00510
Bi2 0.05311 0.01606 -0.12700
Bi3 -0.00116 0.00160 0.00625
Bi4 0.00077 -0.00320 0.00717
Bi5 -0.00002 0.00096 0.00095
Bi6 -0.00020 -0.00322 0.00135

Cl4 moved by 0.01500 0.00001 0.00001
Cl1 0.00037 -0.00086 -0.00043
Cl2 0.00074 0.00087 0.00048
Cl3 -0.00030 -0.00030 -0.00151
Cl4 -0.09122 -0.00877 0.00010
Cl5 -0.00103 -0.00248 0.00525
Cl6 -0.00130 -0.00169 0.00051
Cl7 0.00514 0.00076 0.00292
Cl8 0.00011 0.00065 0.00224
Cl9 0.00002 0.00043 -0.00001
Cl10 -0.00100 -0.00098 -0.00013
Cl11 0.00882 0.00232 -0.00302
Cl12 0.00171 -0.00076 0.00194
Cl13 -0.00035 -0.00102 0.00079
Cl14 0.00086 -0.00218 -0.00199
Cl15 -0.00210 -0.00248 0.00039
Cl16 -0.00132 -0.00231 -0.00176
Cl17 -0.00039 0.00063 -0.00125
Cl18 0.00929 0.00228 0.00181
Cl19 -0.00134 0.00003 -0.00018
Cl20 0.00139 -0.00176 -0.00120
Cl21 -0.00036 0.00036 -0.00141
Cl22 0.00104 0.00233 -0.00193
Cl23 0.00012 0.00061 -0.00206
Cl24 -0.00038 -0.00025 0.00038
Cl25 0.00095 0.00192 0.00197
Cl26 -0.00170 -0.00109 -0.00047
Cl27 -0.00077 0.00039 -0.00002
Cl28 0.00020 -0.00163 -0.00431
Cl29 0.00060 0.00122 0.00043
Cl30 -0.00018 0.00174 -0.00038
Cl31 0.00114 -0.00002 0.00241
Cl32 -0.00158 0.00113 0.00076
Cl33 0.00382 0.00156 -0.00074
Zn1 -0.00089 -0.00006 -0.00227
Zn2 -0.00055 0.00007 -0.00025
Zn3 -0.00077 0.00109 -0.00123
Dy1 0.04608 -0.01633 -0.00162
Dy2 0.00091 0.00038 -0.00115
Dy3 -0.00128 -0.00189 0.00131
Bi1 0.00115 -0.00180 -0.00090
Bi2 0.00100 0.00107 0.00200
Bi3 0.01950 0.02765 0.00137
Bi4 0.00166 -0.00211 0.00277
Bi5 0.00087 0.00231 -0.00215
Bi6 0.00134 -0.00105 0.00257

Cl4 moved by -0.01500 -0.00001 -0.00001
Cl1 0.00057 -0.00084 -0.00033
Cl2 0.00076 0.00075 0.00007
Cl3 -0.00019 -0.00022 -0.00172
Cl4 0.09434 0.00500 0.00019
Cl5 -0.00241 0.00072 -0.00301
Cl6 0.00197 0.00067 -0.00379
Cl7 -0.00554 0.00258 -0.00294
Cl8 0.00003 0.00044 0.00187
Cl9 -0.00007 0.00049 -0.00030
Cl10 -0.00089 -0.00081 -0.00051
Cl11 -0.00611 -0.00291 0.00113
Cl12 0.00169 -0.00077 0.00200
Cl13 -0.00013 -0.00130 0.00053
Cl14 0.00094 -0.00176 -0.00148
Cl15 0.00191 0.00267 0.00002
Cl16 0.00061 0.00055 0.00127
Cl17 -0.00050 0.00044 -0.00110
Cl18 -0.00697 -0.00404 -0.00446
Cl19 -0.00112 0.00008 0.00022
Cl20 0.00141 -0.00175 -0.00117
Cl21 -0.00043 0.00051 -0.00133
Cl22 0.00009 -0.00225 0.00114
Cl23 0.00034 0.00010 -0.00186
Cl24 -0.00013 0.00130 0.00025
Cl25 0.00096 0.00193 0.00190
Cl26 -0.00030 0.00287 -0.00032
Cl27 -0.00091 0.00068 -0.00003
Cl28 -0.00175 0.00227 0.00434
Cl29 0.00087 0.00030 -0.00117
Cl30 -0.00023 0.00192 -0.00047
Cl31 0.00114 0.00004 0.00238
Cl32 -0.00176 0.00087 0.00097
Cl33 -0.00236 0.00046 0.00124
Zn1 -0.00088 -0.00023 -0.00212
Zn2 -0.00045 0.00011 -0.00025
Zn3 -0.00090 0.00101 -0.00133
Dy1 -0.04897 0.02077 0.00066
Dy2 -0.00145 0.00231 -0.00084
Dy3 -0.00073 -0.00177 0.00092
Bi1 0.00179 -0.00231 0.00034
Bi2 0.00060 -0.00058 0.00224
Bi3 -0.02243 -0.02427 0.00338
Bi4 -0.00031 -0.00573 0.00240
Bi5 -0.00055 -0.00160 -0.00200
Bi6 -0.00156 0.00133 0.00306

Cl4 moved by 0.00340 0.01461 0.00002
Cl1 0.00014 -0.00154 -0.00054
Cl2 0.00076 0.00054 0.00021
Cl3 -0.00002 -0.00016 -0.00214
Cl4 -0.02710 -0.07596 0.00363
Cl5 -0.00543 0.00060 -0.00579
Cl6 0.00151 0.00214 -0.00845
Cl7 0.00127 0.00866 -0.00297
Cl8 0.00009 0.00034 0.00141
Cl9 -0.00032 0.00070 -0.00109
Cl10 -0.00074 -0.00113 -0.00071
Cl11 0.00441 -0.00330 -0.00196
Cl12 0.00169 -0.00074 0.00197
Cl13 -0.00033 -0.00176 0.00079
Cl14 0.00020 -0.00099 -0.00205
Cl15 -0.00155 0.00227 0.00038
Cl16 0.00032 0.00178 0.00506
Cl17 -0.00050 0.00207 -0.00100
Cl18 0.00453 -0.00325 0.00025
Cl19 -0.00105 -0.00026 0.00033
Cl20 0.00141 -0.00175 -0.00114
Cl21 -0.00058 0.00098 -0.00125
Cl22 0.00007 0.01788 -0.00731
Cl23 0.00046 -0.00037 -0.00189
Cl24 -0.00069 0.00209 0.00079
Cl25 0.00097 0.00192 0.00186
Cl26 -0.00521 0.00823 -0.00002
Cl27 -0.00123 0.00155 0.00024
Cl28 -0.00428 0.00174 0.00664
Cl29 -0.00008 0.00511 0.00438
Cl30 -0.00041 0.00262 -0.00031
Cl31 0.00111 0.00010 0.00238
Cl32 -0.00178 0.00068 0.00129
Cl33 0.00218 0.00652 0.00328
Zn1 -0.00094 -0.00059 -0.00200
Zn2 -0.00031 0.00014 -0.00032
Zn3 -0.00096 0.00102 -0.00133
Dy1 0.00166 0.00369 -0.00008
Dy2 -0.00030 0.00501 -0.00048
Dy3 0.00027 -0.00406 -0.00093
Bi1 0.00342 -0.00444 0.00277
Bi2 0.00105 -0.00058 0.00404
Bi3 0.01799 0.03492 0.00557
Bi4 0.00784 -0.01636 -0.00128
Bi5 0.00154 -0.00080 -0.00530
Bi6 -0.00109 0.00474 0.00310

Cl4 moved by -0.00340 -0.01461 -0.00002
Cl1 0.00080 -0.00013 -0.00022
Cl2 0.00073 0.00108 0.00034
Cl3 -0.00047 -0.00036 -0.00108
Cl4 0.02834 0.07667 -0.00378
Cl5 0.00195 -0.00240 0.00805
Cl6 -0.00085 -0.00327 0.00540
Cl7 -0.00151 -0.00545 0.00304
Cl8 0.00005 0.00074 0.00271
Cl9 0.00027 0.00021 0.00079
Cl10 -0.00116 -0.00064 0.00007
Cl11 -0.00173 0.00292 -0.00012
Cl12 0.00172 -0.00078 0.00197
Cl13 -0.00016 -0.00054 0.00054
Cl14 0.00162 -0.00296 -0.00142
Cl15 0.00136 -0.00208 0.00002
Cl16 -0.00103 -0.00361 -0.00574
Cl17 -0.00040 -0.00103 -0.00135
Cl18 -0.00220 0.00167 -0.00272
Cl19 -0.00141 0.00038 -0.00030
Cl20 0.00138 -0.00176 -0.00123
Cl21 -0.00020 -0.00012 -0.00149
Cl22 0.00104 -0.01830 0.00677
Cl23 -0.00001 0.00108 -0.00203
Cl24 0.00019 -0.00106 -0.00017
Cl25 0.00093 0.00193 0.00201
Cl26 0.00310 -0.00640 -0.00077
Cl27 -0.00044 -0.00050 -0.00030
Cl28 0.00270 -0.00114 -0.00663
Cl29 0.00156 -0.00370 -0.00525
Cl30 0.00000 0.00104 -0.00054
Cl31 0.00116 -0.00008 0.00241
Cl32 -0.00156 0.00131 0.00044
Cl33 -0.00063 -0.00457 -0.00282
Zn1 -0.00084 0.00030 -0.00239
Zn2 -0.00069 0.00004 -0.00018
Zn3 -0.00071 0.00108 -0.00124
Dy1 -0.00116 -0.00094 -0.00080
Dy2 -0.00022 -0.00234 -0.00157
Dy3 -0.00228 0.00046 0.00318
Bi1 -0.00048 0.00037 -0.00337
Bi2 0.00056 0.00106 0.00015
Bi3 -0.02244 -0.03392 -0.00075
Bi4 -0.00658 0.00875 0.00655
Bi5 -0.00125 0.00149 0.00122
Bi6 0.00092 -0.00450 0.00259

Cl4 moved by 0.00149 0.00360 0.01449
Cl1 0.00031 -0.00143 -0.00028
Cl2 0.00093 0.00069 0.00031
Cl3 -0.00043 -0.00033 -0.00112
Cl4 -0.01108 -0.01671 -0.03498
Cl5 0.00217 -0.00516 0.00704
Cl6 -0.00105 -0.00686 0.00372
Cl7 -0.00110 0.00242 -0.00111
Cl8 0.00003 0.00052 0.00239
Cl9 0.00014 0.00034 0.00059
Cl10 -0.00073 -0.00108 0.00017
Cl11 0.00007 -0.00233 -0.00029
Cl12 0.00154 -0.00081 0.00238
Cl13 -0.00026 -0.00106 0.00079
Cl14 0.00050 -0.00169 -0.00191
Cl15 -0.00009 0.00018 0.00015
Cl16 0.00061 0.00546 0.00655
Cl17 -0.00057 0.00106 -0.00179
Cl18 0.00566 0.00052 0.00058
Cl19 -0.00112 0.00019 0.00075
Cl20 0.00156 -0.00165 -0.00080
Cl21 -0.00029 0.00053 -0.00122
Cl22 0.00063 0.00435 -0.00256
Cl23 -0.00005 0.00047 -0.00194
Cl24 0.00007 0.00132 0.00037
Cl25 0.00077 0.00174 0.00235
Cl26 -0.00187 0.00215 -0.00057
Cl27 -0.00098 0.00080 -0.00047
Cl28 -0.00647 0.00563 0.00866
Cl29 0.00059 0.00121 -0.00060
Cl30 -0.00030 0.00172 -0.00003
Cl31 0.00116 -0.00002 0.00263
Cl32 -0.00183 0.00101 0.00172
Cl33 0.00245 0.00299 0.00006
Zn1 -0.00082 0.00012 -0.00300
Zn2 -0.00030 0.00009 -0.00110
Zn3 -0.00098 0.00106 -0.00211
Dy1 0.00312 0.00085 0.00532
Dy2 -0.00046 0.00175 -0.00212
Dy3 0.00040 -0.00335 0.00075
Bi1 0.00052 -0.00150 -0.00117
Bi2 0.00101 0.00103 0.00154
Bi3 0.00358 0.01079 0.00846
Bi4 0.00224 -0.00611 0.00336
Bi5 -0.00020 -0.00193 -0.00228
Bi6 0.00092 0.00103 0.00083

Cl4 moved by -0.00149 -0.00360 -0.01449
Cl1 0.00063 -0.00027 -0.00048
Cl2 0.00057 0.00092 0.00024
Cl3 -0.00007 -0.00020 -0.00211
Cl4 0.01062 0.01405 0.03515
Cl5 -0.00574 0.00352 -0.00492
Cl6 0.00170 0.00564 -0.00681
Cl7 0.00076 0.00073 0.00124
Cl8 0.00011 0.00057 0.00173
Cl9 -0.00019 0.00058 -0.00089
Cl10 -0.00116 -0.00070 -0.00081
Cl11 0.00268 0.00188 -0.00180
Cl12 0.00187 -0.00072 0.00156
Cl13 -0.00023 -0.00125 0.00054
Cl14 0.00130 -0.00225 -0.00157
Cl15 -0.00012 0.00003 0.00026
Cl16 -0.00134 -0.00753 -0.00739
Cl17 -0.00033 0.00000 -0.00058
Cl18 -0.00339 -0.00217 -0.00307
Cl19 -0.00135 -0.00008 -0.00072
Cl20 0.00123 -0.00186 -0.00157
Cl21 -0.00049 0.00034 -0.00152
Cl22 0.00051 -0.00440 0.00181
Cl23 0.00051 0.00023 -0.00198
Cl24 -0.00058 -0.00031 0.00026
Cl25 0.00113 0.00211 0.00152
Cl26 -0.00015 -0.00041 -0.00022
Cl27 -0.00069 0.00026 0.00043
Cl28 0.00471 -0.00481 -0.00838
Cl29 0.00088 0.00028 -0.00015
Cl30 -0.00011 0.00194 -0.00081
Cl31 0.00112 0.00004 0.00216
Cl32 -0.00152 0.00099 0.00001
Cl33 -0.00096 -0.00103 0.00035
Zn1 -0.00096 -0.00041 -0.00139
Zn2 -0.00071 0.00010 0.00060
Zn3 -0.00069 0.00104 -0.00046
Dy1 -0.00233 0.00172 -0.00617
Dy2 -0.00006 0.00092 0.00009
Dy3 -0.00237 -0.00031 0.00151
Bi1 0.00244 -0.00259 0.00059
Bi2 0.00060 -0.00053 0.00268
Bi3 -0.00636 -0.00644 -0.00372
Bi4 -0.00092 -0.00161 0.00185
Bi5 0.00054 0.00270 -0.00187
Bi6 -0.00108 -0.00075 0.00483

Cl5 moved by 0.01500 0.00001 0.00001
Cl1 0.00047 -0.00090 -0.00033
Cl2 0.00657 0.00252 0.00326
Cl3 -0.00029 -0.00028 -0.00139
Cl4 0.00054 -0.00530 0.00515
Cl5 -0.05265 -0.01652 -0.00421
Cl6 0.00018 -0.00072 -0.00116
Cl7 0.01451 -0.00346 -0.00570
Cl8 -0.00203 0.00022 -0.00156
Cl9 0.00098 0.00026 0.00310
Cl10 -0.00088 -0.00091 -0.00016
Cl11 0.00125 0.00012 -0.00101
Cl12 0.00171 -0.00081 0.00200
Cl13 -0.00023 -0.00192 0.00054
Cl14 0.00090 -0.00195 -0.00169
Cl15 -0.00014 -0.00004 0.00027
Cl16 -0.00054 -0.00344 -0.00067
Cl17 -0.00057 0.00054 -0.00105
Cl18 0.00383 0.00785 -0.00513
Cl19 -0.00157 0.00019 0.00022
Cl20 0.00137 -0.00182 -0.00118
Cl21 -0.00035 0.00044 -0.00126
Cl22 0.00054 -0.00025 -0.00016
Cl23 0.00020 0.00039 -0.00192
Cl24 0.00265 0.00038 -0.00083
Cl25 0.00084 0.00170 0.00211
Cl26 -0.00254 0.00197 0.00079
Cl27 -0.00090 0.00041 -0.00017
Cl28 -0.00100 0.00028 -0.00006
Cl29 0.00062 0.00051 -0.00058
Cl30 -0.00024 0.00003 -0.00012
Cl31 0.00123 -0.00023 0.00235
Cl32 -0.00168 0.00100 0.00101
Cl33 0.00068 0.00078 0.00014
Zn1 -0.00085 0.00088 -0.00254
Zn2 -0.00047 0.00028 -0.00038
Zn3 -0.00077 0.00130 -0.00124
Dy1 0.00931 0.00264 -0.00839
Dy2 0.00814 0.01765 0.00819
Dy3 -0.00096 -0.00177 0.00092
Bi1 0.00858 -0.00439 0.00447
Bi2 0.00079 0.00030 0.00165
Bi3 0.00001 0.00357 0.00217
Bi4 0.00211 -0.00314 0.00306
Bi5 0.00054 0.00155 -0.00090
Bi6 0.00010 0.00007 0.00238

Cl5 moved by -0.01500 -0.00001 -0.00001
Cl1 0.00047 -0.00079 -0.00043
Cl2 -0.00515 -0.00097 -0.00284
Cl3 -0.00021 -0.00024 -0.00184
Cl4 -0.00085 0.00262 -0.00488
Cl5 0.04957 0.01446 0.00621
Cl6 0.00046 -0.00037 -0.00204
Cl7 -0.01516 0.00685 0.00610
Cl8 0.00214 0.00087 0.00577
Cl9 -0.00104 0.00065 -0.00344
Cl10 -0.00102 -0.00087 -0.00048
Cl11 0.00148 -0.00055 -0.00108
Cl12 0.00170 -0.00071 0.00194
Cl13 -0.00023 -0.00033 0.00078
Cl14 0.00091 -0.00200 -0.00179
Cl15 -0.00006 0.00026 0.00013
Cl16 -0.00019 0.00161 0.00010
Cl17 -0.00033 0.00051 -0.00131
Cl18 -0.00144 -0.00957 0.00271
Cl19 -0.00090 -0.00008 -0.00019
Cl20 0.00142 -0.00169 -0.00119
Cl21 -0.00043 0.00042 -0.00148
Cl22 0.00060 0.00017 -0.00056
Cl23 0.00026 0.00032 -0.00200
Cl24 -0.00314 0.00070 0.00144
Cl25 0.00106 0.00215 0.00175
Cl26 0.00052 -0.00027 -0.00164
Cl27 -0.00077 0.00064 0.00013
Cl28 -0.00058 0.00036 0.00008
Cl29 0.00085 0.00096 -0.00020
Cl30 -0.00016 0.00365 -0.00073
Cl31 0.00105 0.00026 0.00243
Cl32 -0.00166 0.00100 0.00072
Cl33 0.00077 0.00110 0.00026
Zn1 -0.00093 -0.00118 -0.00184
Zn2 -0.00053 -0.00010 -0.00012
Zn3 -0.00090 0.00079 -0.00132
Dy1 -0.00886 0.00005 0.00785
Dy2 -0.00843 -0.01490 -0.01014
Dy3 -0.00103 -0.00188 0.00134
Bi1 -0.00587 0.00053 -0.00542
Bi2 0.00082 0.00020 0.00257
Bi3 -0.00290 0.00063 0.00245
Bi4 -0.00082 -0.00459 0.00214
Bi5 -0.00022 -0.00085 -0.00323
Bi6 -0.00027 0.00020 0.00328

Cl5 moved by 0.00340 0.01461 0.00002
Cl1 0.00043 -0.00067 -0.00048
Cl2 0.00448 -0.00259 0.00320
Cl3 -0.00020 -0.00024 -0.00188
Cl4 -0.00154 -0.00033 -0.00342
Cl5 -0.02792 -0.07726 -0.02178
Cl6 0.00029 -0.00058 -0.00237
Cl7 -0.00192 0.00124 0.00319
Cl8 -0.00003 -0.00415 0.00403
Cl9 -0.00141 0.00097 -0.00549
Cl10 -0.00108 -0.00067 -0.00059
Cl11 0.00114 -0.00048 -0.00161
Cl12 0.00160 -0.00068 0.00232
Cl13 0.00170 0.00644 -0.00002
Cl14 0.00090 -0.00202 -0.00175
Cl15 -0.00018 0.00140 0.00015
Cl16 -0.00177 0.00451 -0.00058
Cl17 -0.00063 0.00068 -0.00060
Cl18 0.01040 0.01256 -0.01056
Cl19 -0.00267 0.00171 0.00247
Cl20 0.00149 -0.00150 -0.00088
Cl21 -0.00043 0.00037 -0.00137
Cl22 0.00039 0.00103 -0.00044
Cl23 0.00026 0.00019 -0.00197
Cl24 -0.00012 0.00625 0.00028
Cl25 0.00112 0.00239 0.00171
Cl26 -0.00263 0.00582 0.00742
Cl27 -0.00319 0.00354 -0.00086
Cl28 -0.00080 0.00004 -0.00013
Cl29 0.00034 0.00157 -0.00045
Cl30 0.00013 0.00381 -0.00061
Cl31 0.00095 0.00093 0.00245
Cl32 -0.00165 0.00096 0.00089
Cl33 0.00102 0.00063 0.00031
Zn1 -0.00098 -0.00208 -0.00152
Zn2 -0.00053 -0.00050 -0.00053
Zn3 -0.00134 0.00020 -0.00256
Dy1 0.00320 0.01176 -0.00547
Dy2 0.00940 0.03989 0.02141
Dy3 -0.00100 -0.00134 0.00086
Bi1 0.00752 0.00227 0.00712
Bi2 0.00088 -0.00007 0.00250
Bi3 -0.00016 -0.00041 0.00518
Bi4 0.00245 -0.00718 0.00127
Bi5 0.00213 -0.00866 -0.00263
Bi6 -0.00002 0.00024 0.00378

Cl5 moved by -0.00340 -0.01461 -0.00002
Cl1 0.00051 -0.00101 -0.00028
Cl2 -0.00302 0.00423 -0.00264
Cl3 -0.00029 -0.00029 -0.00135
Cl4 0.00125 -0.00225 0.00365
Cl5 0.02531 0.07827 0.02543
Cl6 0.00037 -0.00050 -0.00083
Cl7 0.00167 0.00183 -0.00313
Cl8 0.00017 0.00527 0.00013
Cl9 0.00137 -0.00005 0.00518
Cl10 -0.00082 -0.00111 -0.00006
Cl11 0.00159 0.00007 -0.00048
Cl12 0.00181 -0.00085 0.00161
Cl13 -0.00222 -0.00882 0.00136
Cl14 0.00091 -0.00193 -0.00174
Cl15 -0.00003 -0.00120 0.00026
Cl16 0.00107 -0.00640 0.00004
Cl17 -0.00027 0.00038 -0.00176
Cl18 -0.00834 -0.01455 0.00836
Cl19 0.00024 -0.00163 -0.00248
Cl20 0.00131 -0.00201 -0.00150
Cl21 -0.00035 0.00049 -0.00137
Cl22 0.00076 -0.00111 -0.00029
Cl23 0.00020 0.00052 -0.00196
Cl24 -0.00031 -0.00515 0.00029
Cl25 0.00078 0.00146 0.00216
Cl26 0.00061 -0.00403 -0.00805
Cl27 0.00147 -0.00241 0.00083
Cl28 -0.00079 0.00060 0.00014
Cl29 0.00113 -0.00010 -0.00030
Cl30 -0.00054 -0.00018 -0.00022
Cl31 0.00133 -0.00092 0.00233
Cl32 -0.00169 0.00104 0.00082
Cl33 0.00043 0.00125 0.00008
Zn1 -0.00080 0.00179 -0.00287
Zn2 -0.00048 0.00069 0.00005
Zn3 -0.00032 0.00191 0.00002
Dy1 -0.00278 -0.00907 0.00483
Dy2 -0.01055 -0.03974 -0.02536
Dy3 -0.00099 -0.00230 0.00142
Bi1 -0.00457 -0.00628 -0.00776
Bi2 0.00073 0.00057 0.00173
Bi3 -0.00276 0.00457 -0.00061
Bi4 -0.00113 -0.00047 0.00394
Bi5 -0.00181 0.00942 -0.00151
Bi6 -0.00015 0.00002 0.00190

Cl5 moved by 0.00149 0.00360 0.01449
Cl1 0.00060 -0.00154 0.00012
Cl2 0.00430 0.00143 0.00203
Cl3 -0.00090 -0.00044 0.00015
Cl4 0.00358 -0.00914 0.00705
Cl5 -0.01487 -0.04192 -0.08298
Cl6 0.00005 -0.00080 -0.00062
Cl7 -0.00640 0.00580 0.00099
Cl8 0.00240 0.00129 0.02197
Cl9 0.00118 -0.00065 0.00349
Cl10 -0.00038 -0.00122 0.00071
Cl11 0.00162 -0.00267 0.00067
Cl12 0.00135 -0.00088 0.00291
Cl13 0.00192 0.00587 -0.00031
Cl14 0.00074 -0.00134 -0.00109
Cl15 0.00012 0.00055 -0.00018
Cl16 -0.00171 0.00021 -0.00337
Cl17 -0.00078 0.00077 0.00018
Cl18 -0.00033 -0.00568 -0.00579
Cl19 -0.00196 0.00148 0.00130
Cl20 0.00174 -0.00142 -0.00029
Cl21 -0.00025 0.00068 -0.00050
Cl22 0.00022 0.00020 -0.00021
Cl23 0.00013 0.00032 -0.00142
Cl24 0.00216 -0.00298 -0.00077
Cl25 0.00052 0.00141 0.00289
Cl26 -0.00287 0.01123 0.00955
Cl27 -0.00210 0.00186 -0.00322
Cl28 -0.00071 0.00014 0.00209
Cl29 0.00082 0.00102 -0.00361
Cl30 -0.00011 -0.00014 -0.00029
Cl31 0.00124 -0.00017 0.00274
Cl32 -0.00180 0.00102 0.00257
Cl33 -0.00036 0.00298 0.00157
Zn1 -0.00047 0.00179 -0.00382
Zn2 -0.00024 0.00004 -0.00232
Zn3 -0.00093 0.00085 -0.00309
Dy1 0.00118 0.00352 0.00085
Dy2 0.00692 0.02751 0.03172
Dy3 -0.00083 -0.00208 -0.00235
Bi1 0.00005 0.00391 0.01038
Bi2 0.00104 0.00024 -0.00096
Bi3 -0.00103 0.00606 0.00443
Bi4 0.00315 -0.00938 0.00379
Bi5 0.00225 -0.00066 0.00402
Bi6 -0.00024 0.00092 -0.00098

Cl5 moved by -0.00149 -0.00360 -0.01449
Cl1 0.00035 -0.00015 -0.00088
Cl2 -0.00287 0.00018 -0.00151
Cl3 0.00040 -0.00009 -0.00337
Cl4 -0.00377 0.00632 -0.00666
Cl5 0.01259 0.04200 0.08608
Cl6 0.00060 -0.00029 -0.00258
Cl7 0.00605 -0.00263 -0.00099
Cl8 -0.00228 -0.00027 -0.01867
Cl9 -0.00122 0.00156 -0.00377
Cl10 -0.00151 -0.00056 -0.00134
Cl11 0.00111 0.00218 -0.00272
Cl12 0.00206 -0.00065 0.00103
Cl13 -0.00245 -0.00826 0.00162
Cl14 0.00106 -0.00260 -0.00238
Cl15 -0.00031 -0.00034 0.00058
Cl16 0.00099 -0.00198 0.00280
Cl17 -0.00013 0.00029 -0.00254
Cl18 0.00276 0.00415 0.00323
Cl19 -0.00051 -0.00137 -0.00126
Cl20 0.00105 -0.00209 -0.00207
Cl21 -0.00053 0.00018 -0.00223
Cl22 0.00092 -0.00028 -0.00051
Cl23 0.00033 0.00039 -0.00250
Cl24 -0.00269 0.00397 0.00140
Cl25 0.00138 0.00243 0.00098
Cl26 0.00082 -0.00915 -0.01000
Cl27 0.00043 -0.00082 0.00316
Cl28 -0.00087 0.00050 -0.00205
Cl29 0.00065 0.00045 0.00281
Cl30 -0.00030 0.00377 -0.00054
Cl31 0.00104 0.00019 0.00205
Cl32 -0.00155 0.00098 -0.00083
Cl33 0.00178 -0.00104 -0.00115
Zn1 -0.00130 -0.00207 -0.00060
Zn2 -0.00076 0.00014 0.00181
Zn3 -0.00073 0.00127 0.00052
Dy1 -0.00106 -0.00097 -0.00077
Dy2 -0.00789 -0.02690 -0.03468
Dy3 -0.00116 -0.00157 0.00458
Bi1 0.00251 -0.00775 -0.01139
Bi2 0.00057 0.00026 0.00517
Bi3 -0.00186 -0.00182 0.00023
Bi4 -0.00180 0.00165 0.00148
Bi5 -0.00196 0.00143 -0.00812
Bi6 0.00006 -0.00065 0.00660

Cl6 moved by 0.01500 0.00001 0.00001
Cl1 0.00520 0.00091 -0.00142
Cl2 0.00074 0.00070 0.00028
Cl3 -0.00062 -0.00038 -0.00086
Cl4 -0.00178 0.00025 -0.00151
Cl5 -0.00188 -0.00089 0.00085
Cl6 -0.07348 0.01381 -0.00826
Cl7 -0.00015 0.00130 -0.00014
Cl8 0.00010 0.00046 0.00200
Cl9 -0.00006 0.00055 -0.00032
Cl10 -0.00298 0.00005 0.00226
Cl11 0.01331 -0.00406 0.00266
Cl12 0.00183 -0.00072 0.00172
Cl13 -0.00030 -0.00109 0.00062
Cl14 0.00087 -0.00296 -0.00185
Cl15 0.00080 -0.00466 -0.00613
Cl16 -0.00054 -0.00100 0.00011
Cl17 -0.00050 -0.00103 -0.00089
Cl18 0.00149 -0.00140 -0.00066
Cl19 -0.00121 0.00005 -0.00015
Cl20 0.00128 -0.00182 -0.00152
Cl21 0.00001 -0.00014 -0.00128
Cl22 0.00174 0.00462 0.00249
Cl23 0.00680 -0.00361 -0.00105
Cl24 -0.00030 0.00058 0.00033
Cl25 0.00114 0.00225 0.00164
Cl26 -0.00104 0.00074 -0.00039
Cl27 -0.00103 0.00036 -0.00057
Cl28 -0.00108 0.00015 0.00086
Cl29 0.00073 0.00179 0.00030
Cl30 -0.00022 0.00190 -0.00063
Cl31 0.00114 0.00016 0.00234
Cl32 -0.00136 -0.00168 -0.00076
Cl33 0.00058 0.00025 0.00072
Zn1 -0.00105 -0.00039 -0.00189
Zn2 -0.00090 -0.00013 0.00079
Zn3 -0.00078 0.00087 -0.00088
Dy1 0.00170 0.00189 -0.00109
Dy2 -0.00025 0.00168 -0.00095
Dy3 -0.00039 0.00126 -0.00065
Bi1 0.00161 -0.00198 0.00018
Bi2 0.00279 0.00323 -0.00078
Bi3 0.01857 0.00499 0.03011
Bi4 0.00227 -0.00126 0.00304
Bi5 0.00057 0.00008 -0.00192
Bi6 0.02663 -0.01570 -0.01670

Cl6 moved by -0.01500 -0.00001 -0.00001
Cl1 -0.00426 -0.00264 0.00078
Cl2 0.00076 0.00091 0.00027
Cl3 0.00013 -0.00015 -0.00238
Cl4 0.00149 -0.00294 0.00179
Cl5 -0.00160 -0.00087 0.00139
Cl6 0.07518 -0.01581 0.00477
Cl7 -0.00022 0.00187 0.00023
Cl8 0.00004 0.00063 0.00212
Cl9 0.00001 0.00036 0.00002
Cl10 0.00107 -0.00186 -0.00292
Cl11 -0.01075 0.00384 -0.00499
Cl12 0.00157 -0.00081 0.00223
Cl13 -0.00019 -0.00123 0.00070
Cl14 0.00094 -0.00099 -0.00163
Cl15 -0.00099 0.00481 0.00646
Cl16 -0.00019 -0.00082 -0.00065
Cl17 -0.00040 0.00208 -0.00149
Cl18 0.00090 -0.00026 -0.00179
Cl19 -0.00125 0.00006 0.00020
Cl20 0.00152 -0.00168 -0.00084
Cl21 -0.00079 0.00100 -0.00146
Cl22 -0.00059 -0.00474 -0.00323
Cl23 -0.00635 0.00437 -0.00286
Cl24 -0.00021 0.00046 0.00029
Cl25 0.00075 0.00159 0.00224
Cl26 -0.00097 0.00101 -0.00041
Cl27 -0.00065 0.00069 0.00053
Cl28 -0.00049 0.00050 -0.00085
Cl29 0.00074 -0.00029 -0.00104
Cl30 -0.00019 0.00176 -0.00020
Cl31 0.00114 -0.00014 0.00245
Cl32 -0.00199 0.00371 0.00251
Cl33 0.00086 0.00166 -0.00032
Zn1 -0.00073 0.00010 -0.00251
Zn2 -0.00009 0.00031 -0.00130
Zn3 -0.00089 0.00124 -0.00170
Dy1 -0.00124 0.00078 0.00027
Dy2 -0.00026 0.00102 -0.00107
Dy3 -0.00160 -0.00493 0.00292
Bi1 0.00135 -0.00212 -0.00077
Bi2 -0.00118 -0.00272 0.00503
Bi3 -0.02144 -0.00084 -0.02619
Bi4 -0.00092 -0.00647 0.00219
Bi5 -0.00024 0.00064 -0.00223
Bi6 -0.02776 0.01689 0.02343

Cl6 moved by 0.00340 0.01461 0.00002
Cl1 0.00207 -0.00435 -0.00217
Cl2 0.00079 0.00062 0.00042
Cl3 0.00048 -0.00023 -0.00315
Cl4 -0.00166 0.00204 -0.00725
Cl5 -0.00194 -0.00089 0.00082
Cl6 -0.00199 -0.03626 -0.01871
Cl7 -0.00026 0.00203 -0.00012
Cl8 0.00002 0.00053 0.00216
Cl9 0.00003 0.00029 0.00022
Cl10 -0.00067 -0.00265 0.00136
Cl11 0.00115 -0.00074 -0.00357
Cl12 0.00148 -0.00078 0.00247
Cl13 -0.00019 -0.00128 0.00087
Cl14 0.00073 -0.00092 -0.00162
Cl15 -0.00150 0.00214 0.00365
Cl16 -0.00043 -0.00112 0.00075
Cl17 -0.00074 0.00257 -0.00230
Cl18 0.00199 -0.00250 -0.00051
Cl19 -0.00117 0.00009 0.00070
Cl20 0.00158 -0.00159 -0.00071
Cl21 -0.00088 0.00124 -0.00132
Cl22 0.00582 0.01035 0.00637
Cl23 -0.00341 0.00650 -0.00162
Cl24 -0.00034 0.00083 0.00052
Cl25 0.00067 0.00163 0.00256
Cl26 -0.00124 0.00198 -0.00053
Cl27 -0.00084 0.00077 0.00040
Cl28 -0.00251 0.00208 0.00006
Cl29 0.00046 0.00191 0.00123
Cl30 -0.00029 0.00190 0.00018
Cl31 0.00116 -0.00002 0.00268
Cl32 -0.00160 0.00256 0.00207
Cl33 0.00050 0.00176 -0.00073
Zn1 -0.00080 0.00025 -0.00318
Zn2 -0.00025 -0.00005 -0.00159
Zn3 -0.00095 0.00107 -0.00219
Dy1 0.00152 0.00056 0.00166
Dy2 -0.00021 0.00185 -0.00190
Dy3 -0.00115 -0.00631 0.00237
Bi1 0.00166 -0.00223 -0.00080
Bi2 0.00103 0.00163 0.00333
Bi3 0.00187 0.01120 0.00844
Bi4 0.00261 -0.00750 0.00263
Bi5 0.00055 0.00021 -0.00389
Bi6 -0.00314 0.00882 0.00994

Cl6 moved by -0.00340 -0.01461 -0.00002
Cl1 -0.00115 0.00263 0.00142
Cl2 0.00071 0.00099 0.00014
Cl3 -0.00100 -0.00030 -0.00004
Cl4 0.00137 -0.00462 0.00733
Cl5 -0.00155 -0.00087 0.00142
Cl6 0.00282 0.03554 0.01566
Cl7 -0.00011 0.00114 0.00021
Cl8 0.00012 0.00055 0.00196
Cl9 -0.00008 0.00062 -0.00051
Cl10 -0.00124 0.00086 -0.00201
Cl11 0.00164 0.00025 0.00149
Cl12 0.00193 -0.00075 0.00147
Cl13 -0.00030 -0.00103 0.00045
Cl14 0.00108 -0.00304 -0.00186
Cl15 0.00132 -0.00191 -0.00329
Cl16 -0.00029 -0.00070 -0.00129
Cl17 -0.00015 -0.00156 -0.00008
Cl18 0.00039 0.00084 -0.00193
Cl19 -0.00129 0.00002 -0.00066
Cl20 0.00122 -0.00192 -0.00166
Cl21 0.00011 -0.00040 -0.00142
Cl22 -0.00490 -0.01076 -0.00731
Cl23 0.00393 -0.00575 -0.00227
Cl24 -0.00017 0.00021 0.00011
Cl25 0.00123 0.00223 0.00131
Cl26 -0.00078 -0.00024 -0.00026
Cl27 -0.00084 0.00029 -0.00045
Cl28 0.00087 -0.00135 -0.00004
Cl29 0.00101 -0.00040 -0.00198
Cl30 -0.00012 0.00176 -0.00102
Cl31 0.00112 0.00004 0.00211
Cl32 -0.00174 -0.00059 -0.00036
Cl33 0.00094 0.00014 0.00113
Zn1 -0.00097 -0.00054 -0.00122
Zn2 -0.00075 0.00023 0.00109
Zn3 -0.00072 0.00104 -0.00038
Dy1 -0.00102 0.00216 -0.00250
Dy2 -0.00030 0.00085 -0.00012
Dy3 -0.00083 0.00267 -0.00011
Bi1 0.00130 -0.00187 0.00021
Bi2 0.00055 -0.00115 0.00095
Bi3 -0.00474 -0.00696 -0.00385
Bi4 -0.00132 -0.00021 0.00262
Bi5 -0.00023 0.00051 -0.00026
Bi6 0.00295 -0.00863 -0.00419

Cl6 moved by 0.00149 0.00360 0.01449
Cl1 -0.00006 -0.00518 0.00017
Cl2 0.00088 -0.00006 0.00093
Cl3 -0.00115 -0.00084 0.00041
Cl4 0.00148 -0.00772 0.00508
Cl5 -0.00138 -0.00174 0.00218
Cl6 -0.00855 -0.02417 -0.09172
Cl7 -0.00031 0.00118 -0.00047
Cl8 -0.00030 0.00039 0.00312
Cl9 0.00039 -0.00003 0.00215
Cl10 -0.00263 -0.00121 0.01359
Cl11 0.00482 -0.00337 -0.00482
Cl12 0.00110 -0.00088 0.00353
Cl13 -0.00008 -0.00121 0.00147
Cl14 0.00065 -0.00270 -0.00276
Cl15 -0.00348 0.00651 0.00635
Cl16 -0.00052 -0.00110 0.00358
Cl17 -0.00088 0.00232 -0.00535
Cl18 0.00396 -0.00596 0.00197
Cl19 -0.00105 0.00036 0.00263
Cl20 0.00200 -0.00132 0.00022
Cl21 0.00026 -0.00040 -0.00180
Cl22 0.00410 0.00849 0.00092
Cl23 -0.00738 0.01111 -0.00225
Cl24 -0.00047 0.00171 0.00118
Cl25 0.00027 0.00135 0.00377
Cl26 -0.00113 0.00149 -0.00108
Cl27 -0.00089 0.00122 0.00086
Cl28 -0.00118 0.00191 -0.00341
Cl29 -0.00013 0.00638 0.00538
Cl30 -0.00047 0.00191 0.00177
Cl31 0.00125 0.00007 0.00354
Cl32 -0.00179 0.00412 0.00321
Cl33 0.00072 0.00198 -0.00313
Zn1 -0.00081 0.00080 -0.00586
Zn2 -0.00015 -0.00043 -0.00355
Zn3 -0.00128 0.00098 -0.00455
Dy1 -0.00079 0.00474 0.00495
Dy2 -0.00012 0.00262 -0.00590
Dy3 -0.00254 -0.00804 0.00704
Bi1 0.00151 -0.00172 -0.00425
Bi2 0.00074 0.00752 0.00219
Bi3 0.01170 0.00775 0.03641
Bi4 0.00267 -0.00970 0.00782
Bi5 0.00158 -0.00090 -0.00838
Bi6 -0.00058 0.00175 0.02286

Cl6 moved by -0.00149 -0.00360 -0.01449
Cl1 0.00101 0.00347 -0.00095
Cl2 0.00061 0.00169 -0.00039
Cl3 0.00066 0.00031 -0.00366
Cl4 -0.00178 0.00521 -0.00493
Cl5 -0.00211 -0.00001 0.00006
Cl6 0.01154 0.02320 0.09114
Cl7 -0.00006 0.00200 0.00059
Cl8 0.00045 0.00070 0.00098
Cl9 -0.00044 0.00094 -0.00247
Cl10 0.00067 -0.00054 -0.01366
Cl11 -0.00209 0.00291 0.00285
Cl12 0.00231 -0.00065 0.00040
Cl13 -0.00041 -0.00110 -0.00016
Cl14 0.00116 -0.00123 -0.00071
Cl15 0.00341 -0.00647 -0.00617
Cl16 -0.00020 -0.00070 -0.00421
Cl17 -0.00001 -0.00125 0.00302
Cl18 -0.00165 0.00443 -0.00448
Cl19 -0.00141 -0.00025 -0.00262
Cl20 0.00079 -0.00220 -0.00260
Cl21 -0.00105 0.00127 -0.00094
Cl22 -0.00303 -0.00867 -0.00160
Cl23 0.00782 -0.01033 -0.00166
Cl24 -0.00003 -0.00069 -0.00057
Cl25 0.00164 0.00250 0.00009
Cl26 -0.00089 0.00025 0.00029
Cl27 -0.00078 -0.00017 -0.00090
Cl28 -0.00038 -0.00129 0.00343
Cl29 0.00160 -0.00502 -0.00626
Cl30 0.00006 0.00175 -0.00263
Cl31 0.00103 -0.00005 0.00124
Cl32 -0.00155 -0.00214 -0.00151
Cl33 0.00072 -0.00010 0.00357
Zn1 -0.00097 -0.00110 0.00150
Zn2 -0.00086 0.00061 0.00308
Zn3 -0.00039 0.00112 0.00201
Dy1 0.00128 -0.00205 -0.00591
Dy2 -0.00039 0.00005 0.00395
Dy3 0.00053 0.00440 -0.00480
Bi1 0.00144 -0.00238 0.00369
Bi2 0.00086 -0.00711 0.00212
Bi3 -0.01607 -0.00405 -0.03515
Bi4 -0.00138 0.00203 -0.00271
Bi5 -0.00128 0.00165 0.00431
Bi6 -0.00038 -0.00092 -0.01667

Cl7 moved by 0.01500 0.00001 0.00001
Cl1 0.00050 -0.00111 -0.00024
Cl2 0.00021 0.00156 0.00101
Cl3 -0.00028 -0.00029 -0.00148
Cl4 0.00519 -0.00116 -0.00144
Cl5 0.01323 -0.00628 -0.00567
Cl6 0.00036 -0.00063 -0.00171
Cl7 -0.06727 0.00977 -0.02408
Cl8 -0.00020 0.00086 0.00174
Cl9 -0.00006 0.00045 -0.00004
Cl10 -0.00080 -0.00104 -0.00015
Cl11 0.00118 -0.00195 0.00020
Cl12 0.00166 -0.00079 0.00207
Cl13 -0.00027 -0.00155 0.00059
Cl14 0.00094 -0.00190 -0.00169
Cl15 -0.00003 -0.00100 0.00021
Cl16 -0.00041 -0.00162 -0.00059
Cl17 -0.00068 0.00066 -0.00205
Cl18 0.00127 -0.00283 -0.00239
Cl19 -0.00117 -0.00007 0.00000
Cl20 0.00145 -0.00174 -0.00108
Cl21 -0.00031 0.00033 -0.00144
Cl22 0.00048 0.00049 -0.00031
Cl23 0.00020 0.00054 -0.00195
Cl24 -0.00006 -0.00149 0.00274
Cl25 0.00089 0.00185 0.00208
Cl26 0.00775 0.00561 0.00374
Cl27 0.00031 0.00514 -0.00215
Cl28 -0.00091 0.00063 0.00145
Cl29 0.00064 -0.00078 -0.00058
Cl30 -0.00022 0.00179 -0.00031
Cl31 0.00114 -0.00012 0.00253
Cl32 -0.00178 0.00109 0.00114
Cl33 -0.00215 0.00169 -0.00171
Zn1 -0.00081 -0.00009 -0.00253
Zn2 -0.00045 0.00012 -0.00050
Zn3 -0.00081 0.00118 -0.00142
Dy1 0.02717 -0.01545 0.02165
Dy2 0.00076 0.00248 0.00051
Dy3 -0.00060 -0.00226 0.00132
Bi1 0.00540 -0.00251 -0.00308
Bi2 0.00063 0.00049 0.00191
Bi3 -0.00210 0.00359 0.00326
Bi4 0.00903 0.00339 0.01098
Bi5 0.00126 0.00242 -0.00224
Bi6 -0.00028 0.00052 0.00173

Cl7 moved by -0.01500 -0.00001 -0.00001
Cl1 0.00045 -0.00059 -0.00052
Cl2 0.00129 0.00009 -0.00045
Cl3 -0.00022 -0.00024 -0.00175
Cl4 -0.00550 -0.00154 0.00168
Cl5 -0.01644 0.00430 0.00763
Cl6 0.00029 -0.00046 -0.00148
Cl7 0.06559 -0.00551 0.02328
Cl8 0.00033 0.00024 0.00237
Cl9 0.00002 0.00046 -0.00025
Cl10 -0.00109 -0.00075 -0.00048
Cl11 0.00153 0.00148 -0.00225
Cl12 0.00175 -0.00073 0.00187
Cl13 -0.00021 -0.00077 0.00073
Cl14 0.00087 -0.00205 -0.00179
Cl15 -0.00017 0.00116 0.00021
Cl16 -0.00031 -0.00020 0.00003
Cl17 -0.00024 0.00040 -0.00036
Cl18 0.00108 0.00120 -0.00007
Cl19 -0.00129 0.00017 0.00003
Cl20 0.00135 -0.00178 -0.00129
Cl21 -0.00046 0.00053 -0.00131
Cl22 0.00068 -0.00060 -0.00041
Cl23 0.00025 0.00017 -0.00197
Cl24 -0.00044 0.00255 -0.00214
Cl25 0.00101 0.00199 0.00179
Cl26 -0.00966 -0.00374 -0.00437
Cl27 -0.00199 -0.00406 0.00209
Cl28 -0.00067 0.00002 -0.00141
Cl29 0.00083 0.00227 -0.00021
Cl30 -0.00018 0.00186 -0.00053
Cl31 0.00114 0.00014 0.00225
Cl32 -0.00157 0.00091 0.00059
Cl33 0.00359 0.00021 0.00200
Zn1 -0.00096 -0.00020 -0.00186
Zn2 -0.00055 0.00006 0.00000
Zn3 -0.00086 0.00092 -0.00114
Dy1 -0.02562 0.01707 -0.02134
Dy2 -0.00126 0.00024 -0.00249
Dy3 -0.00139 -0.00141 0.00094
Bi1 -0.00243 -0.00161 0.00236
Bi2 0.00097 0.00002 0.00231
Bi3 -0.00083 0.00068 0.00135
Bi4 -0.00780 -0.01102 -0.00566
Bi5 -0.00098 -0.00168 -0.00188
Bi6 0.00011 -0.00024 0.00390

Cl7 moved by 0.00340 0.01461 0.00002
Cl1 0.00056 -0.00020 -0.00044
Cl2 -0.00024 0.00223 0.00366
Cl3 -0.00044 -0.00028 -0.00116
Cl4 0.00012 0.00594 -0.00108
Cl5 -0.00347 -0.00116 0.00418
Cl6 0.00005 -0.00005 -0.00213
Cl7 -0.00811 -0.04501 -0.00184
Cl8 0.00014 0.00011 0.00248
Cl9 0.00006 0.00017 0.00028
Cl10 -0.00103 -0.00049 -0.00038
Cl11 0.00115 0.00164 -0.00230
Cl12 0.00165 -0.00080 0.00217
Cl13 -0.00053 0.00035 0.00072
Cl14 0.00096 -0.00216 -0.00168
Cl15 0.00050 0.00908 -0.00030
Cl16 -0.00097 0.00034 -0.00046
Cl17 0.00150 -0.00104 0.00684
Cl18 -0.00229 0.00599 -0.00103
Cl19 -0.00130 0.00054 0.00030
Cl20 0.00147 -0.00167 -0.00102
Cl21 -0.00064 0.00030 -0.00057
Cl22 -0.00243 0.00437 0.00037
Cl23 0.00012 -0.00003 -0.00195
Cl24 -0.00069 0.00033 -0.00139
Cl25 0.00091 0.00189 0.00203
Cl26 0.00294 -0.00204 0.00166
Cl27 0.00390 0.01083 -0.00618
Cl28 -0.00068 -0.00024 -0.00171
Cl29 0.00076 0.00235 -0.00085
Cl30 -0.00026 0.00122 -0.00060
Cl31 0.00113 0.00004 0.00243
Cl32 -0.00158 0.00086 0.00094
Cl33 0.00060 -0.00269 -0.00287
Zn1 -0.00073 0.00019 -0.00233
Zn2 -0.00057 0.00006 -0.00056
Zn3 -0.00084 0.00095 -0.00167
Dy1 -0.00182 0.01131 -0.00279
Dy2 0.00100 -0.00142 -0.00340
Dy3 -0.00034 0.00195 0.00069
Bi1 0.00171 0.00357 -0.00284
Bi2 0.00146 -0.00072 0.00091
Bi3 0.00147 -0.00826 0.00487
Bi4 0.00249 0.00424 0.00460
Bi5 0.00223 -0.00186 0.00035
Bi6 0.00008 -0.00075 0.00404

Cl7 moved by -0.00340 -0.01461 -0.00002
Cl1 0.00039 -0.00149 -0.00032
Cl2 0.00174 -0.00062 -0.00318
Cl3 -0.00006 -0.00024 -0.00205
Cl4 -0.00053 -0.00866 0.00136
Cl5 -0.00013 -0.00051 -0.00190
Cl6 0.00060 -0.00103 -0.00105
Cl7 0.00713 0.04705 0.00140
Cl8 -0.00001 0.00100 0.00165
Cl9 -0.00011 0.00074 -0.00056
Cl10 -0.00086 -0.00129 -0.00025
Cl11 0.00158 -0.00206 0.00022
Cl12 0.00176 -0.00073 0.00178
Cl13 0.00005 -0.00265 0.00060
Cl14 0.00085 -0.00179 -0.00180
Cl15 -0.00066 -0.00876 0.00069
Cl16 0.00025 -0.00214 -0.00012
Cl17 -0.00236 0.00206 -0.00906
Cl18 0.00477 -0.00777 -0.00144
Cl19 -0.00116 -0.00043 -0.00027
Cl20 0.00133 -0.00184 -0.00135
Cl21 -0.00015 0.00056 -0.00216
Cl22 0.00351 -0.00442 -0.00107
Cl23 0.00033 0.00074 -0.00197
Cl24 0.00018 0.00066 0.00201
Cl25 0.00099 0.00196 0.00184
Cl26 -0.00489 0.00374 -0.00245
Cl27 -0.00535 -0.00944 0.00592
Cl28 -0.00090 0.00088 0.00173
Cl29 0.00070 -0.00085 0.00005
Cl30 -0.00015 0.00241 -0.00024
Cl31 0.00115 -0.00002 0.00235
Cl32 -0.00177 0.00113 0.00079
Cl33 0.00083 0.00458 0.00312
Zn1 -0.00104 -0.00047 -0.00208
Zn2 -0.00043 0.00012 0.00005
Zn3 -0.00083 0.00116 -0.00091
Dy1 0.00249 -0.00867 0.00207
Dy2 -0.00153 0.00404 0.00141
Dy3 -0.00163 -0.00554 0.00156
Bi1 0.00128 -0.00766 0.00209
Bi2 0.00016 0.00121 0.00328
Bi3 -0.00438 0.01243 -0.00026
Bi4 -0.00097 -0.01106 0.00134
Bi5 -0.00189 0.00263 -0.00443
Bi6 -0.00025 0.00100 0.00160

Cl7 moved by 0.00149 0.00360 0.01449
Cl1 0.00056 -0.00094 -0.00012
Cl2 -0.00083 0.00471 0.00503
Cl3 -0.00077 -0.00033 -0.00011
Cl4 0.00302 -0.00312 -0.00082
Cl5 -0.00722 0.00327 0.00209
Cl6 0.00008 -0.00055 -0.00222
Cl7 -0.02829 -0.00578 -0.07268
Cl8 -0.00116 0.00233 0.00274
Cl9 0.00072 -0.00017 0.00257
Cl10 -0.00055 -0.00076 0.00040
Cl11 0.00145 -0.00072 -0.00082
Cl12 0.00136 -0.00098 0.00291
Cl13 -0.00027 -0.00061 0.00036
Cl14 0.00059 -0.00101 -0.00090
Cl15 0.00102 0.00722 -0.00074
Cl16 -0.00084 -0.00081 -0.00205
Cl17 0.00089 0.00030 0.00389
Cl18 -0.00032 0.00123 -0.00484
Cl19 -0.00125 0.00062 0.00065
Cl20 0.00175 -0.00155 -0.00036
Cl21 -0.00048 0.00105 -0.00009
Cl22 -0.00150 0.00245 -0.00019
Cl23 0.00035 -0.00062 -0.00116
Cl24 0.00097 -0.00373 0.00341
Cl25 0.00049 0.00133 0.00305
Cl26 0.00324 0.00198 0.00119
Cl27 -0.00214 -0.00308 -0.00164
Cl28 -0.00056 -0.00035 0.00036
Cl29 0.00075 0.00028 -0.00350
Cl30 0.00003 -0.00022 0.00050
Cl31 0.00126 -0.00046 0.00298
Cl32 -0.00160 0.00064 0.00247
Cl33 0.00379 0.00332 0.02636
Zn1 -0.00066 0.00116 -0.00439
Zn2 -0.00032 0.00029 -0.00227
Zn3 -0.00080 0.00142 -0.00295
Dy1 0.01788 -0.00753 0.02911
Dy2 0.00072 -0.00357 0.00030
Dy3 -0.00216 -0.00105 -0.00380
Bi1 0.00511 0.00083 -0.01211
Bi2 0.00132 -0.00109 -0.00061
Bi3 0.00088 -0.00032 0.00699
Bi4 0.00443 0.00028 0.01886
Bi5 -0.00028 0.00360 0.00106
Bi6 -0.00067 0.00106 0.00109

Cl7 moved by -0.00149 -0.00360 -0.01449
Cl1 0.00038 -0.00074 -0.00064
Cl2 0.00236 -0.00326 -0.00468
Cl3 0.00028 -0.00019 -0.00313
Cl4 -0.00327 0.00054 0.00104
Cl5 0.00372 -0.00503 0.00023
Cl6 0.00057 -0.00054 -0.00099
Cl7 0.02683 0.00866 0.07090
Cl8 0.00133 -0.00130 0.00137
Cl9 -0.00079 0.00110 -0.00294
Cl10 -0.00135 -0.00101 -0.00105
Cl11 0.00128 0.00031 -0.00128
Cl12 0.00205 -0.00055 0.00102
Cl13 -0.00021 -0.00171 0.00097
Cl14 0.00121 -0.00294 -0.00258
Cl15 -0.00120 -0.00693 0.00114
Cl16 0.00012 -0.00099 0.00152
Cl17 -0.00177 0.00075 -0.00622
Cl18 0.00268 -0.00282 0.00243
Cl19 -0.00121 -0.00052 -0.00061
Cl20 0.00104 -0.00197 -0.00202
Cl21 -0.00030 -0.00019 -0.00265
Cl22 0.00262 -0.00253 -0.00053
Cl23 0.00011 0.00132 -0.00276
Cl24 -0.00152 0.00488 -0.00287
Cl25 0.00141 0.00252 0.00080
Cl26 -0.00518 -0.00025 -0.00198
Cl27 0.00044 0.00408 0.00169
Cl28 -0.00103 0.00099 -0.00038
Cl29 0.00072 0.00117 0.00276
Cl30 -0.00045 0.00393 -0.00135
Cl31 0.00101 0.00049 0.00180
Cl32 -0.00175 0.00136 -0.00076
Cl33 -0.00231 -0.00147 -0.02499
Zn1 -0.00112 -0.00148 0.00002
Zn2 -0.00068 -0.00011 0.00179
Zn3 -0.00087 0.00068 0.00039
Dy1 -0.01661 0.00954 -0.02964
Dy2 -0.00125 0.00631 -0.00239
Dy3 0.00015 -0.00261 0.00608
Bi1 -0.00223 -0.00495 0.01165
Bi2 0.00029 0.00158 0.00486
Bi3 -0.00378 0.00446 -0.00238
Bi4 -0.00281 -0.00691 -0.01296
Bi5 0.00058 -0.00290 -0.00528
Bi6 0.00049 -0.00079 0.00461

Cl8 moved by 0.01500 0.00001 0.00001
Cl1 0.00040 -0.00062 -0.00051
Cl2 0.01700 0.00310 -0.00618
Cl3 0.00029 -0.00014 -0.00244
Cl4 -0.00011 -0.00131 0.00006
Cl5 -0.00383 -0.00051 0.00361
Cl6 0.00036 -0.00060 -0.00197
Cl7 -0.00045 0.00173 -0.00124
Cl8 -0.06044 0.01774 0.03493
Cl9 0.00661 -0.00486 0.00398
Cl10 -0.00099 -0.00068 -0.00044
Cl11 0.00141 -0.00029 -0.00125
Cl12 0.00189 -0.00093 0.00179
Cl13 -0.00022 -0.00215 0.00070
Cl14 0.00096 -0.00213 -0.00191
Cl15 0.00003 -0.00015 0.00000
Cl16 -0.00077 -0.00093 -0.00020
Cl17 -0.00051 0.00056 -0.00171
Cl18 0.00115 -0.00089 -0.00087
Cl19 -0.00092 -0.00718 0.00038
Cl20 0.00140 -0.00188 -0.00121
Cl21 -0.00038 0.00032 -0.00159
Cl22 0.00069 -0.00013 -0.00056
Cl23 0.00027 0.00033 -0.00207
Cl24 0.00730 -0.00321 0.00040
Cl25 0.00087 0.00166 0.00213
Cl26 -0.00103 0.00106 -0.00044
Cl27 -0.00030 -0.00200 -0.00158
Cl28 -0.00078 0.00036 -0.00020
Cl29 0.00064 0.00054 -0.00036
Cl30 -0.00067 0.00078 0.00092
Cl31 0.00124 -0.00100 0.00243
Cl32 -0.00167 0.00092 0.00066
Cl33 0.00064 0.00107 -0.00024
Zn1 -0.00051 0.00064 -0.00279
Zn2 -0.00077 0.00058 0.00002
Zn3 -0.00003 0.00240 -0.00046
Dy1 0.00089 0.00101 -0.00055
Dy2 0.00868 0.01218 -0.01486
Dy3 -0.00104 -0.00176 0.00187
Bi1 0.02340 -0.01667 -0.01838
Bi2 0.00040 0.00003 0.00323
Bi3 -0.00162 0.00246 0.00290
Bi4 0.00063 -0.00366 0.00420
Bi5 0.00002 0.00418 -0.00353
Bi6 -0.00014 0.00005 0.00337

Cl8 moved by -0.01500 -0.00001 -0.00001
Cl1 0.00054 -0.00106 -0.00024
Cl2 -0.01574 -0.00160 0.00704
Cl3 -0.00079 -0.00038 -0.00080
Cl4 -0.00018 -0.00133 0.00016
Cl5 0.00035 -0.00127 -0.00151
Cl6 0.00029 -0.00048 -0.00122
Cl7 0.00008 0.00144 0.00135
Cl8 0.06179 -0.01784 -0.03179
Cl9 -0.00683 0.00597 -0.00441
Cl10 -0.00090 -0.00109 -0.00020
Cl11 0.00132 -0.00015 -0.00082
Cl12 0.00152 -0.00059 0.00215
Cl13 -0.00027 -0.00012 0.00063
Cl14 0.00085 -0.00182 -0.00157
Cl15 -0.00023 0.00037 0.00041
Cl16 0.00003 -0.00087 -0.00035
Cl17 -0.00039 0.00049 -0.00065
Cl18 0.00123 -0.00075 -0.00162
Cl19 -0.00159 0.00727 -0.00035
Cl20 0.00139 -0.00162 -0.00116
Cl21 -0.00040 0.00054 -0.00115
Cl22 0.00045 0.00005 -0.00016
Cl23 0.00019 0.00038 -0.00185
Cl24 -0.00782 0.00427 0.00023
Cl25 0.00103 0.00220 0.00174
Cl26 -0.00098 0.00068 -0.00036
Cl27 -0.00137 0.00308 0.00155
Cl28 -0.00080 0.00028 0.00022
Cl29 0.00083 0.00093 -0.00041
Cl30 0.00026 0.00290 -0.00178
Cl31 0.00103 0.00103 0.00236
Cl32 -0.00168 0.00108 0.00107
Cl33 0.00080 0.00083 0.00065
Zn1 -0.00128 -0.00094 -0.00161
Zn2 -0.00023 -0.00040 -0.00052
Zn3 -0.00162 -0.00031 -0.00211
Dy1 -0.00041 0.00168 -0.00029
Dy2 -0.00902 -0.00951 0.01291
Dy3 -0.00095 -0.00189 0.00039
Bi1 -0.02139 0.01368 0.01868
Bi2 0.00121 0.00046 0.00100
Bi3 -0.00129 0.00173 0.00171
Bi4 0.00067 -0.00404 0.00100
Bi5 0.00031 -0.00348 -0.00060
Bi6 -0.00003 0.00022 0.00229

Cl8 moved by 0.00340 0.01461 0.00002
Cl1 0.00047 -0.00070 -0.00045
Cl2 0.00847 -0.00601 -0.00375
Cl3 -0.00007 -0.00015 -0.00206
Cl4 -0.00003 -0.00154 0.00012
Cl5 -0.00252 -0.00543 0.00362
Cl6 0.00025 -0.00055 -0.00183
Cl7 0.00006 0.00110 0.00168
Cl8 0.00391 -0.04887 0.01575
Cl9 -0.00388 0.00261 -0.00237
Cl10 -0.00107 -0.00072 -0.00050
Cl11 0.00122 -0.00026 -0.00156
Cl12 0.00159 -0.00062 0.00252
Cl13 0.00015 0.00354 0.00124
Cl14 0.00092 -0.00210 -0.00175
Cl15 -0.00025 0.00073 0.00027
Cl16 -0.00268 0.00335 -0.00111
Cl17 -0.00039 0.00051 -0.00100
Cl18 0.00252 -0.00185 -0.00578
Cl19 -0.00569 0.01396 0.00083
Cl20 0.00178 -0.00083 -0.00029
Cl21 -0.00035 0.00027 -0.00137
Cl22 0.00050 0.00036 -0.00035
Cl23 0.00022 0.00035 -0.00191
Cl24 -0.00682 0.01138 0.00198
Cl25 0.00121 0.00269 0.00164
Cl26 -0.00104 0.00063 -0.00039
Cl27 -0.00133 0.00322 0.00140
Cl28 -0.00076 0.00027 0.00004
Cl29 0.00076 0.00152 -0.00018
Cl30 -0.00060 0.00270 -0.00039
Cl31 0.00088 0.00165 0.00243
Cl32 -0.00167 0.00108 0.00120
Cl33 0.00081 0.00089 0.00052
Zn1 -0.00067 -0.00234 -0.00096
Zn2 -0.00070 -0.00111 -0.00126
Zn3 -0.00152 -0.00132 -0.00363
Dy1 0.00019 0.00341 -0.00030
Dy2 0.00507 0.02214 -0.01509
Dy3 -0.00108 -0.00154 0.00078
Bi1 0.00145 0.01314 0.00413
Bi2 0.00064 0.00021 0.00260
Bi3 -0.00098 0.00089 0.00357
Bi4 0.00071 -0.00457 0.00125
Bi5 0.00023 -0.01194 -0.00252
Bi6 0.00007 -0.00017 0.00325

Cl8 moved by -0.00340 -0.01461 -0.00002
Cl1 0.00047 -0.00099 -0.00030
Cl2 -0.00702 0.00763 0.00429
Cl3 -0.00043 -0.00037 -0.00115
Cl4 -0.00025 -0.00109 0.00010
Cl5 -0.00094 0.00367 -0.00153
Cl6 0.00040 -0.00054 -0.00136
Cl7 -0.00042 0.00207 -0.00158
Cl8 -0.00315 0.05129 -0.01330
Cl9 0.00381 -0.00175 0.00205
Cl10 -0.00082 -0.00107 -0.00014
Cl11 0.00151 -0.00018 -0.00051
Cl12 0.00182 -0.00091 0.00142
Cl13 -0.00063 -0.00587 0.00008
Cl14 0.00089 -0.00185 -0.00172
Cl15 0.00006 -0.00052 0.00014
Cl16 0.00198 -0.00517 0.00056
Cl17 -0.00051 0.00054 -0.00136
Cl18 -0.00018 0.00023 0.00339
Cl19 0.00339 -0.01423 -0.00080
Cl20 0.00100 -0.00269 -0.00209
Cl21 -0.00043 0.00059 -0.00137
Cl22 0.00064 -0.00044 -0.00037
Cl23 0.00024 0.00036 -0.00201
Cl24 0.00636 -0.01028 -0.00133
Cl25 0.00069 0.00115 0.00223
Cl26 -0.00097 0.00111 -0.00040
Cl27 -0.00033 -0.00220 -0.00146
Cl28 -0.00082 0.00037 -0.00002
Cl29 0.00071 -0.00005 -0.00059
Cl30 0.00017 0.00095 -0.00043
Cl31 0.00140 -0.00164 0.00235
Cl32 -0.00168 0.00092 0.00052
Cl33 0.00063 0.00101 -0.00011
Zn1 -0.00110 0.00207 -0.00342
Zn2 -0.00030 0.00129 0.00077
Zn3 -0.00014 0.00342 0.00108
Dy1 0.00028 -0.00076 -0.00055
Dy2 -0.00593 -0.02070 0.01454
Dy3 -0.00091 -0.00212 0.00147
Bi1 0.00109 -0.01689 -0.00442
Bi2 0.00096 0.00029 0.00161
Bi3 -0.00194 0.00332 0.00101
Bi4 0.00059 -0.00313 0.00395
Bi5 0.00007 0.01270 -0.00163
Bi6 -0.00024 0.00044 0.00239

Cl8 moved by 0.00149 0.00360 0.01449
Cl1 0.00060 -0.00132 -0.00005
Cl2 -0.00143 -0.00112 -0.00019
Cl3 -0.00095 -0.00045 0.00021
Cl4 0.00006 -0.00207 0.00060
Cl5 -0.00562 0.00076 0.02226
Cl6 0.00025 -0.00043 -0.00063
Cl7 -0.00045 0.00196 0.00099
Cl8 0.03111 -0.00404 -0.07168
Cl9 0.00461 -0.00448 -0.00023
Cl10 -0.00066 -0.00127 0.00023
Cl11 0.00140 -0.00051 -0.00003
Cl12 0.00161 -0.00075 0.00215
Cl13 -0.00102 -0.00266 -0.00063
Cl14 0.00081 -0.00160 -0.00135
Cl15 -0.00014 0.00023 0.00037
Cl16 0.00026 -0.00111 -0.00019
Cl17 -0.00042 0.00048 -0.00015
Cl18 0.00112 -0.00092 -0.00064
Cl19 -0.00254 0.00561 -0.00264
Cl20 0.00175 -0.00112 -0.00053
Cl21 -0.00034 0.00065 -0.00084
Cl22 0.00037 -0.00006 0.00007
Cl23 0.00016 0.00040 -0.00167
Cl24 -0.00554 0.00561 0.00081
Cl25 0.00089 0.00188 0.00200
Cl26 -0.00128 0.00158 0.00012
Cl27 -0.00108 0.00158 0.00031
Cl28 -0.00082 0.00024 0.00083
Cl29 0.00096 0.00087 -0.00071
Cl30 0.00022 0.00198 -0.00237
Cl31 0.00121 -0.00006 0.00214
Cl32 -0.00171 0.00110 0.00170
Cl33 0.00061 0.00113 0.00104
Zn1 -0.00021 0.00196 -0.00147
Zn2 -0.00049 -0.00034 -0.00139
Zn3 -0.00058 -0.00046 -0.00160
Dy1 0.00147 0.00206 -0.00401
Dy2 -0.00751 -0.01467 0.02842
Dy3 -0.00093 -0.00199 -0.00072
Bi1 -0.01546 0.01513 0.02708
Bi2 0.00123 0.00049 -0.00016
Bi3 -0.00144 0.00270 0.00086
Bi4 0.00095 -0.00479 0.00088
Bi5 -0.00093 -0.00254 0.00008
Bi6 -0.00012 0.00039 0.00078

Cl8 moved by -0.00149 -0.00360 -0.01449
Cl1 0.00034 -0.00036 -0.00071
Cl2 0.00297 0.00273 0.00068
Cl3 0.00047 -0.00007 -0.00348
Cl4 -0.00035 -0.00058 -0.00037
Cl5 0.00206 -0.00249 -0.01923
Cl6 0.00040 -0.00065 -0.00258
Cl7 0.00007 0.00122 -0.00090
Cl8 -0.02985 0.00515 0.07450
Cl9 -0.00469 0.00542 -0.00004
Cl10 -0.00124 -0.00050 -0.00088
Cl11 0.00133 0.00006 -0.00205
Cl12 0.00180 -0.00078 0.00179
Cl13 0.00053 0.00035 0.00195
Cl14 0.00100 -0.00235 -0.00213
Cl15 -0.00005 -0.00002 0.00004
Cl16 -0.00099 -0.00068 -0.00038
Cl17 -0.00048 0.00058 -0.00222
Cl18 0.00127 -0.00071 -0.00186
Cl19 0.00008 -0.00550 0.00274
Cl20 0.00103 -0.00240 -0.00185
Cl21 -0.00045 0.00021 -0.00190
Cl22 0.00077 -0.00003 -0.00080
Cl23 0.00030 0.00031 -0.00225
Cl24 0.00502 -0.00456 -0.00018
Cl25 0.00101 0.00197 0.00188
Cl26 -0.00073 0.00018 -0.00091
Cl27 -0.00059 -0.00055 -0.00037
Cl28 -0.00077 0.00041 -0.00082
Cl29 0.00051 0.00060 -0.00008
Cl30 -0.00062 0.00167 0.00155
Cl31 0.00107 0.00008 0.00265
Cl32 -0.00164 0.00090 0.00002
Cl33 0.00083 0.00077 -0.00064
Zn1 -0.00157 -0.00226 -0.00293
Zn2 -0.00051 0.00054 0.00090
Zn3 -0.00109 0.00259 -0.00097
Dy1 -0.00096 0.00063 0.00315
Dy2 0.00674 0.01659 -0.03001
Dy3 -0.00106 -0.00165 0.00299
Bi1 0.01757 -0.01856 -0.02750
Bi2 0.00036 0.00001 0.00441
Bi3 -0.00147 0.00151 0.00378
Bi4 0.00036 -0.00292 0.00436
Bi5 0.00124 0.00331 -0.00422
Bi6 -0.00005 -0.00013 0.00489

Cl9 moved by 0.01500 0.00001 0.00001
Cl1 0.00052 -0.00109 -0.00023
Cl2 -0.00016 0.00078 -0.00134
Cl3 0.00012 -0.00032 -0.00152
Cl4 -0.00010 -0.00163 0.00035
Cl5 -0.00074 -0.00254 0.00267
Cl6 0.00029 -0.00047 -0.00118
Cl7 -0.00022 0.00168 0.00081
Cl8 0.00687 -0.00507 0.00764
Cl9 -0.03032 -0.01801 -0.01624
Cl10 -0.00064 -0.00106 0.00006
Cl11 0.00138 -0.00028 -0.00060
Cl12 0.00151 -0.00084 0.00204
Cl13 -0.00029 -0.00106 0.00054
Cl14 0.00089 -0.00176 -0.00156
Cl15 -0.00018 0.00026 0.00035
Cl16 -0.00032 -0.00128 -0.00040
Cl17 -0.00040 0.00048 -0.00067
Cl18 0.00111 -0.00096 -0.00102
Cl19 -0.00139 -0.00057 -0.00072
Cl20 0.00176 -0.00209 -0.00114
Cl21 -0.00023 0.00060 -0.00099
Cl22 0.00046 0.00000 -0.00016
Cl23 0.00023 0.00036 -0.00189
Cl24 0.00009 -0.00262 -0.00471
Cl25 0.00131 0.00371 0.00068
Cl26 -0.00106 0.00096 -0.00024
Cl27 -0.00129 0.00184 0.00105
Cl28 -0.00082 0.00025 0.00033
Cl29 0.00058 0.00052 -0.00037
Cl30 0.00121 0.00939 0.00515
Cl31 0.00312 -0.00578 0.00218
Cl32 -0.00161 0.00113 0.00099
Cl33 0.00073 0.00095 0.00065
Zn1 0.00369 0.01822 -0.00394
Zn2 -0.00062 -0.00034 -0.00061
Zn3 -0.00005 0.00268 -0.00078
Dy1 0.00034 0.00164 -0.00163
Dy2 0.00059 0.00282 -0.00088
Dy3 -0.00098 -0.00204 0.00028
Bi1 0.01229 0.00150 0.01295
Bi2 0.00066 0.00016 0.00086
Bi3 -0.00134 0.00226 0.00171
Bi4 0.00081 -0.00420 0.00143
Bi5 0.00248 0.00133 -0.00184
Bi6 -0.00027 0.00046 0.00195

Cl9 moved by -0.01500 -0.00001 -0.00001
Cl1 0.00042 -0.00060 -0.00053
Cl2 0.00166 0.00083 0.00190
Cl3 -0.00061 -0.00021 -0.00173
Cl4 -0.00018 -0.00101 -0.00013
Cl5 -0.00276 0.00081 -0.00044
Cl6 0.00036 -0.00061 -0.00202
Cl7 -0.00015 0.00149 -0.00071
Cl8 -0.00657 0.00597 -0.00336
Cl9 0.03058 0.01940 0.01543
Cl10 -0.00125 -0.00072 -0.00070
Cl11 0.00135 -0.00017 -0.00147
Cl12 0.00190 -0.00068 0.00190
Cl13 -0.00020 -0.00126 0.00078
Cl14 0.00091 -0.00218 -0.00192
Cl15 -0.00001 -0.00004 0.00006
Cl16 -0.00041 -0.00053 -0.00016
Cl17 -0.00051 0.00058 -0.00170
Cl18 0.00126 -0.00067 -0.00144
Cl19 -0.00107 0.00068 0.00076
Cl20 0.00104 -0.00142 -0.00123
Cl21 -0.00055 0.00026 -0.00175
Cl22 0.00068 -0.00009 -0.00057
Cl23 0.00023 0.00036 -0.00203
Cl24 -0.00059 0.00369 0.00538
Cl25 0.00060 0.00013 0.00317
Cl26 -0.00095 0.00078 -0.00055
Cl27 -0.00038 -0.00079 -0.00110
Cl28 -0.00077 0.00039 -0.00031
Cl29 0.00089 0.00095 -0.00041
Cl30 -0.00165 -0.00567 -0.00597
Cl31 -0.00082 0.00580 0.00260
Cl32 -0.00174 0.00086 0.00073
Cl33 0.00071 0.00095 -0.00024
Zn1 -0.00583 -0.01887 -0.00038
Zn2 -0.00038 0.00054 0.00011
Zn3 -0.00162 -0.00057 -0.00179
Dy1 0.00014 0.00104 0.00078
Dy2 -0.00110 -0.00013 -0.00115
Dy3 -0.00101 -0.00161 0.00198
Bi1 -0.00942 -0.00565 -0.01326
Bi2 0.00096 0.00034 0.00336
Bi3 -0.00157 0.00195 0.00290
Bi4 0.00050 -0.00351 0.00379
Bi5 -0.00218 -0.00059 -0.00229
Bi6 0.00010 -0.00020 0.00371

Cl9 moved by 0.00340 0.01461 0.00002
Cl1 0.00054 -0.00114 -0.00040
Cl2 -0.00143 0.00341 -0.00530
Cl3 -0.00039 -0.00040 -0.00085
Cl4 -0.00016 -0.00113 -0.00002
Cl5 -0.00171 -0.00068 0.00023
Cl6 0.00041 -0.00071 -0.00196
Cl7 -0.00020 0.00133 -0.00035
Cl8 -0.00368 0.00272 -0.00199
Cl9 -0.02567 -0.13049 -0.00108
Cl10 -0.00103 -0.00134 -0.00066
Cl11 0.00133 -0.00018 -0.00145
Cl12 0.00166 -0.00015 0.00178
Cl13 0.00018 0.00038 0.00108
Cl14 0.00089 -0.00187 -0.00175
Cl15 -0.00012 0.00009 0.00015
Cl16 -0.00047 -0.00022 -0.00038
Cl17 -0.00045 0.00063 -0.00130
Cl18 0.00101 -0.00051 -0.00198
Cl19 -0.00126 0.00118 0.00113
Cl20 0.00090 -0.00053 -0.00101
Cl21 -0.00038 0.00070 -0.00130
Cl22 0.00064 0.00003 -0.00035
Cl23 0.00030 0.00044 -0.00222
Cl24 -0.00077 -0.00093 0.00221
Cl25 0.00213 0.00739 0.00060
Cl26 -0.00097 0.00068 -0.00047
Cl27 -0.00075 -0.00071 0.00023
Cl28 -0.00081 0.00037 -0.00029
Cl29 0.00052 0.00065 0.00045
Cl30 0.00794 0.01500 0.01369
Cl31 -0.00198 0.01043 0.00197
Cl32 -0.00147 0.00149 -0.00011
Cl33 0.00073 0.00090 -0.00002
Zn1 0.01484 0.08954 -0.02241
Zn2 -0.00072 -0.00246 -0.00007
Zn3 -0.00171 -0.00253 -0.00171
Dy1 0.00022 0.00142 0.00067
Dy2 0.00097 -0.00329 0.00046
Dy3 -0.00085 -0.00259 0.00166
Bi1 0.00977 0.01342 0.01783
Bi2 0.00092 0.00095 0.00116
Bi3 -0.00139 0.00161 0.00284
Bi4 0.00056 -0.00345 0.00270
Bi5 0.00211 -0.00002 -0.00561
Bi6 -0.00023 0.00059 0.00418

Cl9 moved by -0.00340 -0.01461 -0.00002
Cl1 0.00040 -0.00054 -0.00036
Cl2 0.00294 -0.00187 0.00599
Cl3 -0.00011 -0.00013 -0.00239
Cl4 -0.00013 -0.00150 0.00023
Cl5 -0.00181 -0.00102 0.00198
Cl6 0.00025 -0.00038 -0.00125
Cl7 -0.00017 0.00185 0.00044
Cl8 0.00381 -0.00159 0.00611
Cl9 0.02447 0.12424 0.00225
Cl10 -0.00087 -0.00043 0.00001
Cl11 0.00140 -0.00026 -0.00063
Cl12 0.00175 -0.00138 0.00216
Cl13 -0.00066 -0.00270 0.00025
Cl14 0.00092 -0.00208 -0.00174
Cl15 -0.00008 0.00012 0.00026
Cl16 -0.00025 -0.00160 -0.00018
Cl17 -0.00045 0.00042 -0.00108
Cl18 0.00136 -0.00111 -0.00047
Cl19 -0.00120 -0.00107 -0.00110
Cl20 0.00189 -0.00299 -0.00137
Cl21 -0.00041 0.00016 -0.00145
Cl22 0.00050 -0.00012 -0.00037
Cl23 0.00016 0.00027 -0.00170
Cl24 0.00025 0.00193 -0.00161
Cl25 -0.00022 -0.00346 0.00325
Cl26 -0.00104 0.00106 -0.00033
Cl27 -0.00091 0.00173 -0.00030
Cl28 -0.00077 0.00027 0.00031
Cl29 0.00095 0.00082 -0.00123
Cl30 -0.00810 -0.01097 -0.01425
Cl31 0.00418 -0.01024 0.00279
Cl32 -0.00187 0.00051 0.00183
Cl33 0.00071 0.00100 0.00042
Zn1 -0.01557 -0.08301 0.01628
Zn2 -0.00027 0.00267 -0.00043
Zn3 0.00002 0.00465 -0.00086
Dy1 0.00026 0.00126 -0.00151
Dy2 -0.00151 0.00598 -0.00249
Dy3 -0.00114 -0.00105 0.00062
Bi1 -0.00685 -0.01779 -0.01842
Bi2 0.00069 -0.00047 0.00310
Bi3 -0.00152 0.00260 0.00178
Bi4 0.00075 -0.00425 0.00254
Bi5 -0.00180 0.00081 0.00146
Bi6 0.00006 -0.00032 0.00148

Cl9 moved by 0.00149 0.00360 0.01449
Cl1 0.00064 -0.00169 0.00025
Cl2 0.00054 -0.00189 0.00087
Cl3 -0.00127 -0.00038 0.00170
Cl4 0.00000 -0.00226 0.00106
Cl5 0.00151 -0.00700 0.00582
Cl6 0.00017 -0.00018 0.00057
Cl7 -0.00009 0.00192 0.00265
Cl8 0.00349 -0.00229 0.00153
Cl9 -0.02337 -0.02967 -0.06275
Cl10 -0.00002 -0.00148 0.00128
Cl11 0.00135 -0.00035 0.00090
Cl12 0.00200 -0.00121 0.00156
Cl13 -0.00052 -0.00089 0.00029
Cl14 0.00077 -0.00108 -0.00099
Cl15 -0.00039 0.00060 0.00075
Cl16 -0.00043 -0.00084 -0.00016
Cl17 -0.00026 0.00032 0.00098
Cl18 0.00112 -0.00146 -0.00025
Cl19 -0.00138 -0.00061 -0.00215
Cl20 0.00125 -0.00251 -0.00170
Cl21 -0.00034 0.00109 -0.00025
Cl22 0.00015 0.00005 0.00068
Cl23 0.00017 0.00018 -0.00145
Cl24 -0.00305 0.00518 0.00614
Cl25 -0.00178 -0.00385 0.00375
Cl26 -0.00120 0.00114 0.00018
Cl27 -0.00196 0.00475 0.00277
Cl28 -0.00087 0.00000 0.00146
Cl29 0.00078 0.00129 0.00056
Cl30 0.00419 0.00970 0.00136
Cl31 0.00154 -0.00318 0.00058
Cl32 -0.00185 0.00060 0.00218
Cl33 0.00072 0.00086 0.00198
Zn1 0.00444 0.02200 0.00246
Zn2 -0.00012 0.00292 -0.00002
Zn3 0.00008 0.00289 0.00073
Dy1 0.00061 0.00229 -0.00511
Dy2 -0.00006 0.00450 0.00197
Dy3 -0.00098 -0.00208 -0.00227
Bi1 0.01281 0.00738 0.03842
Bi2 0.00082 0.00003 -0.00301
Bi3 -0.00125 0.00215 -0.00115
Bi4 0.00088 -0.00486 -0.00232
Bi5 0.00148 -0.00330 -0.00002
Bi6 -0.00031 0.00121 -0.00180

Cl9 moved by -0.00149 -0.00360 -0.01449
Cl1 0.00030 0.00000 -0.00100
Cl2 0.00095 0.00348 -0.00032
Cl3 0.00078 -0.00015 -0.00495
Cl4 -0.00028 -0.00039 -0.00083
Cl5 -0.00492 0.00513 -0.00350
Cl6 0.00047 -0.00090 -0.00376
Cl7 -0.00028 0.00126 -0.00252
Cl8 -0.00335 0.00339 0.00252
Cl9 0.02212 0.03078 0.05920
Cl10 -0.00188 -0.00029 -0.00192
Cl11 0.00137 -0.00009 -0.00297
Cl12 0.00141 -0.00033 0.00239
Cl13 0.00002 -0.00143 0.00102
Cl14 0.00104 -0.00287 -0.00248
Cl15 0.00019 -0.00038 -0.00034
Cl16 -0.00029 -0.00098 -0.00041
Cl17 -0.00064 0.00073 -0.00333
Cl18 0.00125 -0.00018 -0.00221
Cl19 -0.00108 0.00072 0.00216
Cl20 0.00155 -0.00102 -0.00067
Cl21 -0.00044 -0.00023 -0.00249
Cl22 0.00098 -0.00013 -0.00140
Cl23 0.00029 0.00053 -0.00246
Cl24 0.00243 -0.00405 -0.00535
Cl25 0.00368 0.00765 0.00013
Cl26 -0.00081 0.00061 -0.00097
Cl27 0.00027 -0.00362 -0.00279
Cl28 -0.00071 0.00064 -0.00143
Cl29 0.00069 0.00019 -0.00135
Cl30 -0.00453 -0.00596 -0.00226
Cl31 0.00077 0.00306 0.00421
Cl32 -0.00150 0.00139 -0.00043
Cl33 0.00072 0.00104 -0.00157
Zn1 -0.00627 -0.02262 -0.00694
Zn2 -0.00087 -0.00271 -0.00049
Zn3 -0.00173 -0.00073 -0.00329
Dy1 -0.00012 0.00041 0.00422
Dy2 -0.00044 -0.00178 -0.00390
Dy3 -0.00101 -0.00156 0.00450
Bi1 -0.00868 -0.01136 -0.03595
Bi2 0.00080 0.00046 0.00724
Bi3 -0.00166 0.00206 0.00576
Bi4 0.00043 -0.00286 0.00751
Bi5 -0.00116 0.00403 -0.00402
Bi6 0.00014 -0.00096 0.00743

Cl10 moved by 0.01500 0.00001 0.00001
Cl1 0.00759 0.00374 0.00235
Cl2 0.00078 0.00061 0.00046
Cl3 -0.00006 0.00197 -0.00252
Cl4 -0.00020 -0.00110 0.00028
Cl5 -0.00168 -0.00103 0.00173
Cl6 -0.00168 0.00022 -0.00324
Cl7 -0.00004 0.00147 0.00049
Cl8 0.00003 0.00043 0.00239
Cl9 0.00028 0.00030 0.00082
Cl10 -0.04140 -0.01126 -0.02431
Cl11 0.00253 0.00032 0.00524
Cl12 0.00180 -0.00064 0.00180
Cl13 -0.00019 -0.00107 0.00088
Cl14 0.00129 -0.00347 -0.00227
Cl15 -0.00029 0.00043 0.00025
Cl16 -0.00033 -0.00077 0.00008
Cl17 -0.00029 0.00045 -0.00138
Cl18 0.00084 -0.00066 -0.00012
Cl19 -0.00120 0.00024 0.00047
Cl20 0.00135 -0.00157 -0.00123
Cl21 -0.00168 0.00063 -0.00276
Cl22 0.00053 0.00003 -0.00040
Cl23 0.00566 -0.00068 -0.00434
Cl24 -0.00023 0.00068 0.00053
Cl25 0.00664 0.00198 -0.00091
Cl26 -0.00091 0.00046 -0.00013
Cl27 -0.00076 0.00053 0.00050
Cl28 -0.00103 -0.00416 0.00150
Cl29 0.00070 0.00067 0.00009
Cl30 -0.00019 0.00185 0.00005
Cl31 0.00163 0.00072 0.00309
Cl32 -0.00161 0.00054 0.00012
Cl33 0.00083 0.00061 0.00022
Zn1 -0.00228 -0.00062 -0.00374
Zn2 -0.00056 -0.00063 0.00025
Zn3 -0.00104 0.00009 -0.00151
Dy1 0.00036 0.00264 -0.00251
Dy2 -0.00008 0.00142 -0.00214
Dy3 -0.00182 -0.00014 0.00326
Bi1 0.00122 -0.00180 -0.00206
Bi2 0.01081 0.01515 0.01070
Bi3 0.00026 0.00068 0.00196
Bi4 0.00042 -0.00358 0.00199
Bi5 0.00012 0.00010 -0.00333
Bi6 0.01386 -0.00576 0.01741

Cl10 moved by -0.01500 -0.00001 -0.00001
Cl1 -0.00673 -0.00555 -0.00327
Cl2 0.00071 0.00101 0.00009
Cl3 -0.00042 -0.00250 -0.00071
Cl4 -0.00008 -0.00155 -0.00006
Cl5 -0.00181 -0.00072 0.00050
Cl6 0.00236 -0.00131 0.00012
Cl7 -0.00033 0.00171 -0.00038
Cl8 0.00011 0.00066 0.00172
Cl9 -0.00033 0.00061 -0.00112
Cl10 0.04000 0.00906 0.02454
Cl11 0.00018 -0.00076 -0.00738
Cl12 0.00161 -0.00088 0.00213
Cl13 -0.00029 -0.00124 0.00044
Cl14 0.00053 -0.00034 -0.00117
Cl15 0.00009 -0.00021 0.00016
Cl16 -0.00039 -0.00105 -0.00064
Cl17 -0.00062 0.00061 -0.00097
Cl18 0.00154 -0.00097 -0.00234
Cl19 -0.00126 -0.00013 -0.00044
Cl20 0.00145 -0.00194 -0.00115
Cl21 0.00088 0.00022 0.00001
Cl22 0.00061 -0.00012 -0.00031
Cl23 -0.00518 0.00143 0.00041
Cl24 -0.00027 0.00035 0.00010
Cl25 -0.00483 0.00196 0.00493
Cl26 -0.00110 0.00129 -0.00066
Cl27 -0.00091 0.00052 -0.00054
Cl28 -0.00055 0.00487 -0.00149
Cl29 0.00077 0.00080 -0.00086
Cl30 -0.00022 0.00180 -0.00089
Cl31 0.00064 -0.00069 0.00170
Cl32 -0.00174 0.00147 0.00160
Cl33 0.00060 0.00129 0.00020
Zn1 0.00049 0.00033 -0.00068
Zn2 -0.00044 0.00080 -0.00074
Zn3 -0.00063 0.00200 -0.00106
Dy1 0.00013 0.00003 0.00166
Dy2 -0.00043 0.00128 0.00014
Dy3 -0.00013 -0.00355 -0.00102
Bi1 0.00174 -0.00230 0.00148
Bi2 -0.00907 -0.01482 -0.00652
Bi3 -0.00320 0.00355 0.00264
Bi4 0.00088 -0.00413 0.00320
Bi5 0.00019 0.00063 -0.00080
Bi6 -0.01457 0.00647 -0.01255

Cl10 moved by 0.00340 0.01461 0.00002
Cl1 0.00471 -0.00791 0.00412
Cl2 0.00072 0.00092 0.00018
Cl3 0.00380 0.00474 -0.00698
Cl4 -0.00023 -0.00150 0.00002
Cl5 -0.00174 -0.00069 0.00088
Cl6 0.00081 -0.00233 -0.00186
Cl7 -0.00029 0.00199 0.00018
Cl8 0.00026 0.00064 0.00169
Cl9 -0.00012 0.00001 -0.00042
Cl10 -0.01967 -0.04915 -0.01477
Cl11 0.00015 -0.00053 -0.00843
Cl12 0.00147 -0.00028 0.00185
Cl13 -0.00019 -0.00117 0.00066
Cl14 0.00258 0.01809 0.00322
Cl15 0.00032 -0.00080 0.00015
Cl16 -0.00034 -0.00096 -0.00045
Cl17 -0.00071 0.00137 0.00069
Cl18 0.00148 -0.00064 -0.00231
Cl19 -0.00118 0.00018 0.00001
Cl20 0.00141 -0.00131 -0.00090
Cl21 -0.00356 0.00307 -0.00161
Cl22 0.00025 -0.00108 0.00081
Cl23 -0.00086 0.00859 -0.00244
Cl24 -0.00016 0.00028 0.00029
Cl25 0.00048 0.00164 0.00365
Cl26 -0.00110 0.00150 -0.00029
Cl27 -0.00083 0.00037 0.00015
Cl28 -0.00023 0.00393 -0.00006
Cl29 0.00073 0.00034 -0.00024
Cl30 -0.00019 0.00158 -0.00007
Cl31 0.00126 0.00052 0.00365
Cl32 -0.00428 0.00584 -0.00034
Cl33 0.00035 0.00174 0.00101
Zn1 -0.00101 0.00150 -0.00345
Zn2 0.00043 -0.00153 -0.00155
Zn3 -0.00108 -0.00007 -0.00134
Dy1 0.00009 -0.00122 0.00058
Dy2 -0.00044 0.00081 -0.00029
Dy3 0.00424 -0.01219 -0.00040
Bi1 0.00141 -0.00165 0.00041
Bi2 0.00452 0.01744 0.01277
Bi3 -0.00256 0.00515 0.00370
Bi4 0.00062 -0.00391 0.00010
Bi5 0.00014 0.00066 -0.00238
Bi6 0.00856 0.00603 0.00982

Cl10 moved by -0.00340 -0.01461 -0.00002
Cl1 -0.00385 0.00627 -0.00490
Cl2 0.00078 0.00070 0.00037
Cl3 -0.00442 -0.00543 0.00389
Cl4 -0.00005 -0.00114 0.00020
Cl5 -0.00174 -0.00107 0.00136
Cl6 -0.00014 0.00126 -0.00125
Cl7 -0.00007 0.00118 -0.00008
Cl8 -0.00012 0.00044 0.00242
Cl9 0.00007 0.00091 0.00011
Cl10 0.01857 0.04975 0.01504
Cl11 0.00259 0.00009 0.00641
Cl12 0.00194 -0.00126 0.00210
Cl13 -0.00030 -0.00114 0.00066
Cl14 -0.00083 -0.02242 -0.00680
Cl15 -0.00052 0.00103 0.00026
Cl16 -0.00038 -0.00086 -0.00011
Cl17 -0.00018 -0.00032 -0.00309
Cl18 0.00089 -0.00099 -0.00013
Cl19 -0.00128 -0.00007 0.00002
Cl20 0.00138 -0.00221 -0.00147
Cl21 0.00281 -0.00221 -0.00112
Cl22 0.00089 0.00101 -0.00155
Cl23 0.00147 -0.00788 -0.00155
Cl24 -0.00035 0.00076 0.00033
Cl25 0.00146 0.00217 0.00019
Cl26 -0.00091 0.00024 -0.00050
Cl27 -0.00084 0.00069 -0.00021
Cl28 -0.00135 -0.00340 0.00011
Cl29 0.00074 0.00113 -0.00053
Cl30 -0.00022 0.00208 -0.00078
Cl31 0.00102 -0.00051 0.00114
Cl32 0.00084 -0.00370 0.00207
Cl33 0.00110 0.00015 -0.00062
Zn1 -0.00077 -0.00181 -0.00091
Zn2 -0.00142 0.00175 0.00102
Zn3 -0.00059 0.00219 -0.00125
Dy1 0.00039 0.00394 -0.00145
Dy2 -0.00007 0.00188 -0.00172
Dy3 -0.00631 0.00864 0.00272
Bi1 0.00155 -0.00246 -0.00099
Bi2 -0.00343 -0.01914 -0.00942
Bi3 -0.00036 -0.00099 0.00087
Bi4 0.00068 -0.00381 0.00515
Bi5 0.00018 0.00007 -0.00174
Bi6 -0.00886 -0.00553 -0.00429

Cl10 moved by 0.00149 0.00360 0.01449
Cl1 0.00396 0.00135 0.00049
Cl2 0.00079 0.00040 0.00062
Cl3 -0.00116 -0.00419 -0.00525
Cl4 0.00002 -0.00178 0.00067
Cl5 -0.00159 -0.00114 0.00217
Cl6 0.00282 0.00012 0.01108
Cl7 -0.00005 0.00158 0.00084
Cl8 0.00000 0.00041 0.00259
Cl9 0.00034 -0.00009 0.00150
Cl10 -0.03033 -0.02260 -0.06026
Cl11 0.00216 0.00005 0.00257
Cl12 0.00166 -0.00014 0.00164
Cl13 -0.00011 -0.00105 0.00110
Cl14 0.00198 0.00430 -0.00033
Cl15 -0.00042 0.00079 0.00060
Cl16 -0.00031 -0.00074 0.00075
Cl17 -0.00042 0.00057 -0.00101
Cl18 0.00121 -0.00115 0.00035
Cl19 -0.00115 0.00043 0.00106
Cl20 0.00144 -0.00122 -0.00107
Cl21 -0.00276 0.00099 -0.00316
Cl22 0.00047 0.00023 0.00010
Cl23 0.00453 -0.00260 -0.00360
Cl24 -0.00022 0.00085 0.00076
Cl25 -0.00065 0.00403 0.00482
Cl26 -0.00101 0.00073 -0.00013
Cl27 -0.00074 0.00054 0.00111
Cl28 -0.00101 -0.00199 0.00069
Cl29 0.00056 0.00113 0.00126
Cl30 -0.00024 0.00167 0.00113
Cl31 0.00126 0.00188 0.00526
Cl32 -0.00287 0.00310 -0.00159
Cl33 0.00063 0.00080 0.00046
Zn1 -0.00198 0.00098 -0.00618
Zn2 -0.00064 -0.00295 0.00044
Zn3 -0.00129 -0.00091 -0.00192
Dy1 0.00019 0.00242 -0.00237
Dy2 -0.00008 0.00139 -0.00318
Dy3 0.00111 -0.00232 0.00360
Bi1 0.00114 -0.00134 -0.00339
Bi2 0.00956 0.02476 0.02217
Bi3 -0.00208 0.00065 -0.00180
Bi4 0.00068 -0.00428 0.00085
Bi5 0.00034 -0.00012 -0.00522
Bi6 0.01426 -0.00555 0.02979

Cl10 moved by -0.00149 -0.00360 -0.01449
Cl1 -0.00311 -0.00306 -0.00125
Cl2 0.00070 0.00121 -0.00007
Cl3 0.00066 0.00371 0.00200
Cl4 -0.00030 -0.00086 -0.00045
Cl5 -0.00190 -0.00062 0.00007
Cl6 -0.00221 -0.00121 -0.01481
Cl7 -0.00032 0.00160 -0.00073
Cl8 0.00014 0.00067 0.00153
Cl9 -0.00038 0.00099 -0.00178
Cl10 0.02968 0.02107 0.06078
Cl11 0.00057 -0.00049 -0.00461
Cl12 0.00175 -0.00138 0.00229
Cl13 -0.00037 -0.00126 0.00022
Cl14 -0.00018 -0.00823 -0.00316
Cl15 0.00022 -0.00059 -0.00019
Cl16 -0.00041 -0.00107 -0.00131
Cl17 -0.00048 0.00049 -0.00134
Cl18 0.00116 -0.00047 -0.00280
Cl19 -0.00131 -0.00031 -0.00102
Cl20 0.00135 -0.00228 -0.00130
Cl21 0.00199 -0.00013 0.00042
Cl22 0.00067 -0.00032 -0.00081
Cl23 -0.00411 0.00330 -0.00031
Cl24 -0.00029 0.00018 -0.00014
Cl25 0.00255 -0.00014 -0.00094
Cl26 -0.00100 0.00102 -0.00066
Cl27 -0.00093 0.00051 -0.00115
Cl28 -0.00056 0.00262 -0.00066
Cl29 0.00091 0.00034 -0.00203
Cl30 -0.00017 0.00199 -0.00196
Cl31 0.00103 -0.00179 -0.00036
Cl32 -0.00048 -0.00109 0.00329
Cl33 0.00081 0.00110 -0.00004
Zn1 0.00017 -0.00127 0.00175
Zn2 -0.00037 0.00310 -0.00092
Zn3 -0.00038 0.00297 -0.00064
Dy1 0.00030 0.00027 0.00148
Dy2 -0.00043 0.00130 0.00117
Dy3 -0.00309 -0.00133 -0.00134
Bi1 0.00181 -0.00275 0.00279
Bi2 -0.00818 -0.02525 -0.01794
Bi3 -0.00079 0.00357 0.00640
Bi4 0.00062 -0.00342 0.00432
Bi5 -0.00003 0.00085 0.00107
Bi6 -0.01529 0.00648 -0.02485

Cl11 moved by 0.01500 0.00001 0.00001
Cl1 -0.00049 0.00004 -0.00191
Cl2 0.00078 0.00068 0.00039
Cl3 -0.00037 -0.00027 -0.00167
Cl4 0.00734 0.00013 -0.00244
Cl5 -0.00186 -0.00108 0.00145
Cl6 0.01243 -0.00369 0.00161
Cl7 -0.00035 0.00140 0.00020
Cl8 0.00012 0.00038 0.00213
Cl9 -0.00001 0.00042 -0.00015
Cl10 0.00022 -0.00240 0.00075
Cl11 -0.06499 -0.00253 0.00028
Cl12 0.00177 -0.00075 0.00174
Cl13 -0.00031 -0.00083 0.00073
Cl14 0.00099 -0.00236 -0.00184
Cl15 0.00725 -0.00273 0.00097
Cl16 -0.00039 -0.00055 -0.00155
Cl17 -0.00067 -0.00004 -0.00094
Cl18 -0.00087 -0.00086 0.00257
Cl19 -0.00135 0.00018 -0.00013
Cl20 0.00138 -0.00175 -0.00119
Cl21 -0.00050 0.00049 -0.00149
Cl22 0.00003 -0.00029 0.00039
Cl23 0.00016 -0.00224 -0.00602
Cl24 -0.00019 0.00022 0.00018
Cl25 0.00098 0.00198 0.00185
Cl26 -0.00108 0.00000 -0.00037
Cl27 -0.00086 0.00039 0.00001
Cl28 0.00123 0.00647 0.00330
Cl29 0.00078 -0.00074 -0.00180
Cl30 -0.00014 0.00172 -0.00052
Cl31 0.00114 0.00006 0.00237
Cl32 -0.00195 0.00182 0.00123
Cl33 0.00078 -0.00306 0.00061
Zn1 -0.00093 -0.00014 -0.00214
Zn2 -0.00025 0.00008 -0.00015
Zn3 -0.00088 0.00097 -0.00110
Dy1 0.00909 0.01318 -0.00949
Dy2 0.00071 0.00103 -0.00193
Dy3 0.00048 -0.00039 0.00157
Bi1 0.00130 -0.00157 -0.00034
Bi2 0.00189 0.00087 0.00231
Bi3 0.01317 -0.00593 -0.00848
Bi4 0.00158 -0.00044 0.00118
Bi5 -0.00001 0.00050 -0.00096
Bi6 0.01283 0.00165 0.01879

Cl11 moved by -0.01500 -0.00001 -0.00001
Cl1 0.00144 -0.00171 0.00114
Cl2 0.00071 0.00094 0.00016
Cl3 -0.00013 -0.00025 -0.00155
Cl4 -0.00759 -0.00269 0.00251
Cl5 -0.00163 -0.00067 0.00080
Cl6 -0.01163 0.00242 -0.00459
Cl7 -0.00001 0.00176 -0.00010
Cl8 0.00002 0.00071 0.00198
Cl9 -0.00004 0.00049 -0.00015
Cl10 -0.00214 0.00066 -0.00142
Cl11 0.06690 0.00274 -0.00228
Cl12 0.00164 -0.00077 0.00220
Cl13 -0.00018 -0.00148 0.00059
Cl14 0.00082 -0.00158 -0.00164
Cl15 -0.00741 0.00286 -0.00057
Cl16 -0.00033 -0.00126 0.00097
Cl17 -0.00023 0.00109 -0.00141
Cl18 0.00325 -0.00077 -0.00493
Cl19 -0.00111 -0.00007 0.00016
Cl20 0.00141 -0.00176 -0.00118
Cl21 -0.00028 0.00037 -0.00125
Cl22 0.00110 0.00021 -0.00110
Cl23 0.00030 0.00299 0.00214
Cl24 -0.00032 0.00081 0.00044
Cl25 0.00093 0.00187 0.00201
Cl26 -0.00094 0.00172 -0.00043
Cl27 -0.00082 0.00066 -0.00006
Cl28 -0.00281 -0.00575 -0.00325
Cl29 0.00069 0.00219 0.00100
Cl30 -0.00027 0.00194 -0.00033
Cl31 0.00114 -0.00004 0.00241
Cl32 -0.00139 0.00017 0.00048
Cl33 0.00068 0.00498 -0.00020
Zn1 -0.00084 -0.00016 -0.00224
Zn2 -0.00076 0.00010 -0.00034
Zn3 -0.00079 0.00114 -0.00146
Dy1 -0.00874 -0.01042 0.00853
Dy2 -0.00121 0.00166 -0.00007
Dy3 -0.00250 -0.00325 0.00068
Bi1 0.00165 -0.00252 -0.00022
Bi2 -0.00029 -0.00039 0.00189
Bi3 -0.01541 0.00948 0.01248
Bi4 -0.00028 -0.00722 0.00402
Bi5 0.00032 0.00024 -0.00313
Bi6 -0.01295 -0.00143 -0.01266

Cl11 moved by 0.00340 0.01461 0.00002
Cl1 -0.00125 0.00141 -0.00540
Cl2 0.00080 0.00071 0.00022
Cl3 -0.00037 -0.00006 -0.00194
Cl4 0.00412 -0.00470 -0.00191
Cl5 -0.00144 -0.00128 -0.00123
Cl6 -0.00083 -0.00081 -0.00376
Cl7 -0.00191 0.00380 -0.00083
Cl8 0.00001 0.00048 0.00180
Cl9 -0.00008 0.00050 -0.00030
Cl10 -0.00018 -0.00163 0.00023
Cl11 -0.01641 -0.05271 -0.00140
Cl12 0.00165 -0.00077 0.00213
Cl13 -0.00024 -0.00144 0.00066
Cl14 0.00082 -0.00105 -0.00143
Cl15 -0.00400 0.00887 0.00129
Cl16 -0.00035 -0.00138 0.00131
Cl17 -0.00051 0.00166 -0.00143
Cl18 0.00077 -0.00374 -0.00133
Cl19 -0.00113 -0.00001 0.00027
Cl20 0.00144 -0.00173 -0.00107
Cl21 -0.00059 0.00126 -0.00118
Cl22 -0.00098 0.00177 0.00057
Cl23 -0.00012 0.00065 0.00031
Cl24 -0.00032 0.00104 0.00043
Cl25 0.00092 0.00180 0.00200
Cl26 -0.00076 0.00492 0.00030
Cl27 -0.00088 0.00106 0.00018
Cl28 0.00612 0.01143 0.00835
Cl29 0.00079 0.00211 0.00106
Cl30 -0.00028 0.00206 -0.00030
Cl31 0.00115 0.00002 0.00243
Cl32 -0.00171 0.00076 0.00132
Cl33 -0.00063 0.00771 0.00001
Zn1 -0.00093 -0.00021 -0.00227
Zn2 -0.00038 0.00016 -0.00059
Zn3 -0.00089 0.00106 -0.00151
Dy1 0.00640 0.01778 -0.00973
Dy2 -0.00060 0.00278 -0.00078
Dy3 0.00052 -0.00400 -0.00111
Bi1 0.00192 -0.00286 0.00056
Bi2 0.00223 -0.00164 0.00288
Bi3 0.00308 0.00712 0.00139
Bi4 0.00114 -0.01315 0.00301
Bi5 0.00041 -0.00021 -0.00354
Bi6 0.00349 0.01046 0.01034

Cl11 moved by -0.00340 -0.01461 -0.00002
Cl1 0.00220 -0.00315 0.00476
Cl2 0.00070 0.00091 0.00033
Cl3 -0.00012 -0.00046 -0.00129
Cl4 -0.00436 0.00206 0.00214
Cl5 -0.00204 -0.00048 0.00341
Cl6 0.00140 -0.00022 0.00059
Cl7 0.00151 -0.00060 0.00092
Cl8 0.00013 0.00060 0.00231
Cl9 0.00002 0.00042 -0.00002
Cl10 -0.00178 -0.00005 -0.00092
Cl11 0.01857 0.05089 0.00011
Cl12 0.00177 -0.00076 0.00180
Cl13 -0.00025 -0.00088 0.00065
Cl14 0.00099 -0.00288 -0.00204
Cl15 0.00373 -0.00875 -0.00093
Cl16 -0.00037 -0.00043 -0.00187
Cl17 -0.00038 -0.00061 -0.00091
Cl18 0.00161 0.00210 -0.00109
Cl19 -0.00133 0.00012 -0.00026
Cl20 0.00136 -0.00179 -0.00131
Cl21 -0.00019 -0.00040 -0.00155
Cl22 0.00217 -0.00190 -0.00131
Cl23 0.00057 0.00003 -0.00421
Cl24 -0.00019 -0.00001 0.00019
Cl25 0.00099 0.00205 0.00186
Cl26 -0.00124 -0.00315 -0.00109
Cl27 -0.00080 0.00000 -0.00023
Cl28 -0.00744 -0.01045 -0.00809
Cl29 0.00068 -0.00062 -0.00183
Cl30 -0.00013 0.00160 -0.00055
Cl31 0.00113 0.00000 0.00234
Cl32 -0.00163 0.00120 0.00038
Cl33 0.00203 -0.00566 0.00042
Zn1 -0.00084 -0.00010 -0.00210
Zn2 -0.00063 0.00003 0.00011
Zn3 -0.00077 0.00104 -0.00104
Dy1 -0.00553 -0.01396 0.00782
Dy2 0.00009 -0.00006 -0.00120
Dy3 -0.00249 0.00039 0.00331
Bi1 0.00104 -0.00126 -0.00110
Bi2 -0.00064 0.00207 0.00132
Bi3 -0.00596 -0.00297 0.00311
Bi4 0.00015 0.00542 0.00219
Bi5 -0.00009 0.00094 -0.00057
Bi6 -0.00359 -0.01029 -0.00456

Cl11 moved by 0.00149 0.00360 0.01449
Cl1 0.00109 -0.00434 0.00226
Cl2 0.00095 -0.00012 0.00095
Cl3 -0.00050 -0.00086 -0.00083
Cl4 -0.00080 -0.00253 0.00059
Cl5 -0.00164 -0.00155 0.00242
Cl6 0.00426 -0.00411 -0.00542
Cl7 0.00058 0.00059 0.00034
Cl8 -0.00015 0.00005 0.00315
Cl9 0.00039 -0.00004 0.00184
Cl10 0.00548 -0.01004 0.00508
Cl11 -0.00525 -0.01420 -0.07709
Cl12 0.00117 -0.00081 0.00328
Cl13 -0.00025 -0.00053 0.00152
Cl14 0.00089 -0.00299 -0.00256
Cl15 -0.00584 0.00862 0.00039
Cl16 -0.00064 -0.00044 0.00178
Cl17 -0.00073 0.00162 -0.00454
Cl18 -0.00285 -0.00102 0.02122
Cl19 -0.00127 0.00059 0.00216
Cl20 0.00194 -0.00135 0.00014
Cl21 -0.00021 0.00002 -0.00189
Cl22 0.00119 0.00082 -0.00248
Cl23 -0.00138 0.00496 0.00212
Cl24 -0.00023 0.00109 0.00081
Cl25 0.00043 0.00149 0.00343
Cl26 -0.00177 -0.00147 -0.00158
Cl27 -0.00074 0.00080 0.00047
Cl28 0.00332 0.00884 0.00047
Cl29 0.00062 0.00202 0.00101
Cl30 -0.00031 0.00168 0.00130
Cl31 0.00121 0.00006 0.00330
Cl32 -0.00248 0.00515 0.00403
Cl33 0.00079 0.00259 -0.00341
Zn1 -0.00086 0.00067 -0.00537
Zn2 0.00016 -0.00021 -0.00320
Zn3 -0.00126 0.00097 -0.00405
Dy1 -0.00097 0.00373 0.01152
Dy2 0.00124 0.00207 -0.00626
Dy3 -0.00007 -0.00550 0.00564
Bi1 0.00117 -0.00092 -0.00393
Bi2 0.00094 0.00671 0.00428
Bi3 0.00060 0.00063 0.01813
Bi4 -0.00066 -0.00804 0.00751
Bi5 0.00058 -0.00110 -0.00541
Bi6 0.00189 0.00639 0.01689

Cl11 moved by -0.00149 -0.00360 -0.01449
Cl1 -0.00014 0.00259 -0.00297
Cl2 0.00055 0.00175 -0.00040
Cl3 0.00001 0.00033 -0.00240
Cl4 0.00048 -0.00009 -0.00034
Cl5 -0.00185 -0.00020 -0.00013
Cl6 -0.00362 0.00302 0.00213
Cl7 -0.00093 0.00257 -0.00021
Cl8 0.00029 0.00104 0.00097
Cl9 -0.00043 0.00095 -0.00212
Cl10 -0.00720 0.00804 -0.00559
Cl11 0.00651 0.01348 0.07425
Cl12 0.00224 -0.00071 0.00067
Cl13 -0.00024 -0.00180 -0.00020
Cl14 0.00092 -0.00099 -0.00094
Cl15 0.00565 -0.00848 0.00000
Cl16 -0.00007 -0.00137 -0.00233
Cl17 -0.00017 -0.00056 0.00214
Cl18 0.00530 -0.00054 -0.02451
Cl19 -0.00118 -0.00049 -0.00211
Cl20 0.00086 -0.00216 -0.00250
Cl21 -0.00057 0.00084 -0.00086
Cl22 -0.00006 -0.00088 0.00175
Cl23 0.00178 -0.00413 -0.00589
Cl24 -0.00027 -0.00005 -0.00018
Cl25 0.00147 0.00236 0.00046
Cl26 -0.00025 0.00320 0.00079
Cl27 -0.00093 0.00025 -0.00050
Cl28 -0.00482 -0.00810 -0.00050
Cl29 0.00084 -0.00053 -0.00176
Cl30 -0.00010 0.00198 -0.00212
Cl31 0.00107 -0.00004 0.00150
Cl32 -0.00088 -0.00305 -0.00225
Cl33 0.00065 -0.00075 0.00379
Zn1 -0.00092 -0.00095 0.00094
Zn2 -0.00115 0.00039 0.00267
Zn3 -0.00041 0.00113 0.00146
Dy1 0.00158 -0.00069 -0.01261
Dy2 -0.00178 0.00062 0.00423
Dy3 -0.00192 0.00184 -0.00328
Bi1 0.00178 -0.00318 0.00329
Bi2 0.00069 -0.00611 0.00001
Bi3 -0.00304 0.00320 -0.01373
Bi4 0.00198 0.00034 -0.00230
Bi5 -0.00027 0.00184 0.00124
Bi6 -0.00140 -0.00591 -0.00957

Cl12 moved by 0.01500 0.00001 0.00001
Cl1 0.00048 -0.00105 -0.00040
Cl2 0.00074 0.00072 0.00027
Cl3 -0.00047 -0.00117 -0.00078
Cl4 -0.00013 -0.00134 -0.00005
Cl5 -0.00174 -0.00098 0.00077
Cl6 0.00046 -0.00080 -0.00218
Cl7 -0.00023 0.00154 -0.00030
Cl8 0.00025 0.00039 0.00198
Cl9 -0.00022 0.00045 0.00017
Cl10 -0.00085 -0.00116 -0.00031
Cl11 0.00142 -0.00030 -0.00158
Cl12 -0.12152 0.02966 0.02658
Cl13 -0.00018 -0.00114 0.00054
Cl14 0.00075 -0.00175 -0.00143
Cl15 -0.00003 0.00010 0.00007
Cl16 -0.00033 -0.00085 -0.00103
Cl17 -0.00053 0.00070 -0.00166
Cl18 0.00121 -0.00084 -0.00173
Cl19 -0.00032 0.00032 -0.00337
Cl20 0.02991 -0.00138 0.00352
Cl21 0.00045 0.00236 -0.00259
Cl22 0.00062 -0.00002 -0.00062
Cl23 0.00076 -0.00030 -0.00313
Cl24 -0.00030 0.00066 0.00015
Cl25 0.00289 -0.00627 0.00362
Cl26 -0.00100 0.00091 -0.00054
Cl27 -0.00101 0.00068 -0.00040
Cl28 -0.00088 0.00032 -0.00053
Cl29 0.00080 0.00075 -0.00103
Cl30 -0.00032 0.00194 -0.00015
Cl31 0.00176 0.00530 -0.00082
Cl32 0.01006 -0.00031 -0.00014
Cl33 0.00071 0.00107 -0.00020
Zn1 0.00217 -0.00045 -0.00467
Zn2 0.06314 -0.03714 0.00141
Zn3 0.01153 0.01129 -0.02527
Dy1 0.00027 0.00135 0.00052
Dy2 -0.00104 0.00204 0.00008
Dy3 -0.00105 -0.00269 0.00311
Bi1 0.00137 -0.00194 -0.00009
Bi2 0.00143 0.00013 0.00141
Bi3 -0.00151 0.00228 0.00353
Bi4 0.00073 -0.00399 0.00367
Bi5 0.00029 -0.00046 -0.00061
Bi6 -0.00049 0.00140 0.00419

Cl12 moved by -0.01500 -0.00001 -0.00001
Cl1 0.00046 -0.00064 -0.00036
Cl2 0.00076 0.00090 0.00028
Cl3 -0.00002 0.00065 -0.00245
Cl4 -0.00015 -0.00130 0.00027
Cl5 -0.00175 -0.00077 0.00146
Cl6 0.00020 -0.00028 -0.00102
Cl7 -0.00014 0.00164 0.00039
Cl8 -0.00011 0.00070 0.00213
Cl9 0.00017 0.00046 -0.00048
Cl10 -0.00105 -0.00062 -0.00032
Cl11 0.00130 -0.00015 -0.00050
Cl12 0.12041 -0.02758 -0.02443
Cl13 -0.00030 -0.00117 0.00078
Cl14 0.00106 -0.00220 -0.00203
Cl15 -0.00016 0.00011 0.00034
Cl16 -0.00039 -0.00096 0.00045
Cl17 -0.00037 0.00036 -0.00071
Cl18 0.00116 -0.00079 -0.00073
Cl19 -0.00213 -0.00023 0.00330
Cl20 -0.02708 -0.00207 -0.00558
Cl21 -0.00120 -0.00145 -0.00018
Cl22 0.00052 -0.00007 -0.00011
Cl23 -0.00032 0.00100 -0.00079
Cl24 -0.00020 0.00038 0.00047
Cl25 -0.00098 0.01008 0.00025
Cl26 -0.00102 0.00084 -0.00025
Cl27 -0.00067 0.00038 0.00035
Cl28 -0.00071 0.00032 0.00055
Cl29 0.00068 0.00073 0.00025
Cl30 -0.00008 0.00173 -0.00070
Cl31 0.00054 -0.00530 0.00561
Cl32 -0.01342 0.00220 0.00160
Cl33 0.00073 0.00083 0.00061
Zn1 -0.00395 0.00014 0.00029
Zn2 -0.05934 0.03428 -0.00155
Zn3 -0.01356 -0.00964 0.02413
Dy1 0.00022 0.00133 -0.00138
Dy2 0.00051 0.00067 -0.00207
Dy3 -0.00094 -0.00098 -0.00082
Bi1 0.00158 -0.00217 -0.00048
Bi2 0.00019 0.00036 0.00281
Bi3 -0.00140 0.00193 0.00109
Bi4 0.00058 -0.00373 0.00155
Bi5 0.00002 0.00118 -0.00349
Bi6 0.00032 -0.00110 0.00148

Cl12 moved by 0.00340 0.01461 0.00002
Cl1 0.00024 -0.00059 -0.00035
Cl2 0.00077 0.00105 0.00022
Cl3 -0.00064 0.00158 -0.00186
Cl4 -0.00013 -0.00130 0.00002
Cl5 -0.00179 -0.00081 0.00091
Cl6 0.00040 -0.00062 -0.00184
Cl7 -0.00022 0.00155 -0.00023
Cl8 -0.00006 0.00069 0.00203
Cl9 -0.00015 0.00109 -0.00067
Cl10 -0.00080 -0.00048 0.00018
Cl11 0.00139 -0.00025 -0.00121
Cl12 0.00230 -0.04241 0.03980
Cl13 -0.00027 -0.00137 0.00063
Cl14 0.00069 -0.00068 -0.00322
Cl15 -0.00007 0.00012 0.00012
Cl16 -0.00038 -0.00104 -0.00051
Cl17 -0.00051 0.00065 -0.00172
Cl18 0.00118 -0.00083 -0.00148
Cl19 -0.00044 -0.00120 -0.00027
Cl20 0.00496 -0.00330 0.00006
Cl21 0.00077 0.00264 -0.00305
Cl22 0.00062 0.00005 -0.00060
Cl23 0.00004 0.00002 -0.00098
Cl24 -0.00047 0.00057 0.00003
Cl25 -0.00251 0.01036 0.00172
Cl26 -0.00099 0.00087 -0.00050
Cl27 -0.00084 0.00057 -0.00042
Cl28 -0.00077 0.00013 -0.00027
Cl29 0.00077 0.00075 -0.00084
Cl30 -0.00019 0.00208 -0.00129
Cl31 0.00367 0.00658 -0.00205
Cl32 0.00123 -0.00020 0.00105
Cl33 0.00072 0.00095 -0.00013
Zn1 -0.00015 -0.00230 -0.00074
Zn2 -0.02310 0.01370 -0.00527
Zn3 0.01458 0.01486 -0.03112
Dy1 0.00025 0.00140 0.00014
Dy2 -0.00036 0.00148 -0.00089
Dy3 -0.00185 -0.00167 0.00374
Bi1 0.00182 -0.00307 0.00046
Bi2 0.00122 -0.00190 0.00223
Bi3 -0.00147 0.00209 0.00291
Bi4 0.00071 -0.00390 0.00363
Bi5 0.00009 0.00099 -0.00081
Bi6 -0.00029 0.00112 0.00248

Cl12 moved by -0.00340 -0.01461 -0.00002
Cl1 0.00070 -0.00109 -0.00041
Cl2 0.00072 0.00057 0.00033
Cl3 0.00013 -0.00203 -0.00139
Cl4 -0.00015 -0.00134 0.00020
Cl5 -0.00170 -0.00095 0.00133
Cl6 0.00025 -0.00046 -0.00135
Cl7 -0.00015 0.00163 0.00033
Cl8 0.00019 0.00039 0.00209
Cl9 0.00010 -0.00018 0.00037
Cl10 -0.00109 -0.00128 -0.00082
Cl11 0.00134 -0.00020 -0.00087
Cl12 0.00137 0.04020 -0.03649
Cl13 -0.00022 -0.00094 0.00069
Cl14 0.00111 -0.00325 -0.00029
Cl15 -0.00012 0.00009 0.00029
Cl16 -0.00035 -0.00077 -0.00006
Cl17 -0.00039 0.00041 -0.00065
Cl18 0.00119 -0.00080 -0.00099
Cl19 -0.00203 0.00131 0.00022
Cl20 -0.00220 -0.00024 -0.00247
Cl21 -0.00150 -0.00171 0.00025
Cl22 0.00052 -0.00013 -0.00013
Cl23 0.00041 0.00070 -0.00294
Cl24 -0.00003 0.00047 0.00060
Cl25 0.00449 -0.00663 0.00214
Cl26 -0.00102 0.00088 -0.00029
Cl27 -0.00084 0.00049 0.00037
Cl28 -0.00081 0.00051 0.00029
Cl29 0.00070 0.00073 0.00006
Cl30 -0.00022 0.00158 0.00045
Cl31 -0.00145 -0.00668 0.00692
Cl32 -0.00462 0.00221 0.00070
Cl33 0.00072 0.00095 0.00054
Zn1 -0.00164 0.00200 -0.00366
Zn2 0.02216 -0.01309 0.00478
Zn3 -0.01652 -0.01240 0.02924
Dy1 0.00024 0.00128 -0.00099
Dy2 -0.00016 0.00123 -0.00109
Dy3 -0.00018 -0.00195 -0.00144
Bi1 0.00113 -0.00103 -0.00104
Bi2 0.00039 0.00236 0.00200
Bi3 -0.00144 0.00212 0.00171
Bi4 0.00059 -0.00381 0.00160
Bi5 0.00022 -0.00028 -0.00330
Bi6 0.00013 -0.00088 0.00317

Cl12 moved by 0.00149 0.00360 0.01449
Cl1 0.00063 -0.00082 -0.00033
Cl2 0.00072 0.00120 0.00032
Cl3 -0.00010 -0.00017 -0.00220
Cl4 -0.00017 -0.00131 0.00049
Cl5 -0.00173 -0.00052 0.00190
Cl6 0.00010 -0.00002 -0.00023
Cl7 -0.00010 0.00174 0.00086
Cl8 -0.00013 0.00116 0.00209
Cl9 0.00001 0.00042 -0.00065
Cl10 -0.00106 -0.00089 -0.00048
Cl11 0.00115 -0.00002 0.00017
Cl12 0.02247 0.02299 -0.07741
Cl13 -0.00029 -0.00158 0.00122
Cl14 0.00151 -0.00378 0.00072
Cl15 -0.00025 0.00008 0.00054
Cl16 -0.00043 -0.00123 0.00176
Cl17 -0.00035 0.00011 0.00005
Cl18 0.00113 -0.00076 0.00003
Cl19 -0.00188 0.00064 0.01604
Cl20 0.00334 -0.00231 0.00187
Cl21 -0.00102 -0.00141 -0.00047
Cl22 0.00043 -0.00020 0.00033
Cl23 -0.00146 0.00310 0.00250
Cl24 -0.00035 0.00022 0.00037
Cl25 0.00076 0.00455 -0.00068
Cl26 -0.00104 0.00085 -0.00007
Cl27 -0.00046 0.00013 0.00093
Cl28 -0.00087 0.00037 0.00090
Cl29 0.00062 0.00065 0.00114
Cl30 -0.00022 0.00157 -0.00066
Cl31 0.00007 -0.00349 0.00349
Cl32 -0.00257 0.00248 0.00510
Cl33 0.00069 0.00072 0.00123
Zn1 -0.00265 0.00043 -0.00006
Zn2 0.00848 -0.00634 0.00604
Zn3 -0.02943 -0.01708 0.04650
Dy1 0.00027 0.00122 -0.00258
Dy2 0.00171 -0.00103 -0.00427
Dy3 -0.00009 -0.00006 -0.00321
Bi1 0.00178 -0.00254 -0.00067
Bi2 0.00020 0.00159 0.00209
Bi3 -0.00128 0.00186 -0.00071
Bi4 0.00052 -0.00352 -0.00008
Bi5 0.00010 0.00324 -0.00494
Bi6 0.00127 -0.00225 0.00103

Cl12 moved by -0.00149 -0.00360 -0.01449
Cl1 0.00031 -0.00087 -0.00042
Cl2 0.00077 0.00042 0.00023
Cl3 -0.00040 -0.00035 -0.00102
Cl4 -0.00011 -0.00133 -0.00027
Cl5 -0.00176 -0.00123 0.00033
Cl6 0.00055 -0.00106 -0.00297
Cl7 -0.00027 0.00143 -0.00076
Cl8 0.00027 -0.00007 0.00201
Cl9 -0.00006 0.00050 0.00033
Cl10 -0.00083 -0.00088 -0.00015
Cl11 0.00158 -0.00042 -0.00225
Cl12 -0.01666 -0.02350 0.07952
Cl13 -0.00020 -0.00073 0.00009
Cl14 0.00027 -0.00010 -0.00429
Cl15 0.00006 0.00014 -0.00013
Cl16 -0.00030 -0.00059 -0.00231
Cl17 -0.00055 0.00095 -0.00242
Cl18 0.00124 -0.00087 -0.00249
Cl19 -0.00057 -0.00053 -0.01565
Cl20 -0.00052 -0.00121 -0.00424
Cl21 0.00025 0.00230 -0.00227
Cl22 0.00071 0.00012 -0.00106
Cl23 0.00198 -0.00250 -0.00659
Cl24 -0.00016 0.00081 0.00025
Cl25 0.00111 -0.00064 0.00456
Cl26 -0.00097 0.00090 -0.00072
Cl27 -0.00122 0.00092 -0.00098
Cl28 -0.00071 0.00026 -0.00087
Cl29 0.00085 0.00082 -0.00193
Cl30 -0.00019 0.00210 -0.00019
Cl31 0.00219 0.00355 0.00128
Cl32 -0.00083 -0.00050 -0.00340
Cl33 0.00075 0.00118 -0.00083
Zn1 0.00089 -0.00074 -0.00431
Zn2 -0.00997 0.00672 -0.00675
Zn3 0.02590 0.01794 -0.04718
Dy1 0.00021 0.00147 0.00173
Dy2 -0.00220 0.00371 0.00229
Dy3 -0.00195 -0.00360 0.00554
Bi1 0.00118 -0.00157 0.00012
Bi2 0.00141 -0.00112 0.00212
Bi3 -0.00163 0.00235 0.00534
Bi4 0.00079 -0.00419 0.00531
Bi5 0.00022 -0.00249 0.00084
Bi6 -0.00146 0.00254 0.00460

Cl13 moved by 0.01500 0.00001 0.00001
Cl1 0.00050 -0.00085 -0.00033
Cl2 -0.00032 -0.00339 0.00027
Cl3 -0.00028 -0.00027 -0.00150
Cl4 -0.00025 -0.00138 0.00012
Cl5 -0.00174 0.00112 0.00287
Cl6 0.00027 -0.00047 -0.00144
Cl7 -0.00022 0.00129 0.00009
Cl8 0.00010 0.00092 0.00116
Cl9 -0.00008 0.00090 -0.00054
Cl10 -0.00090 -0.00084 -0.00020
Cl11 0.00130 -0.00020 -0.00104
Cl12 0.00177 -0.00081 0.00192
Cl13 -0.08343 -0.02442 -0.00741
Cl14 0.00090 -0.00193 -0.00166
Cl15 -0.00028 0.00039 0.00051
Cl16 0.00668 0.00017 0.00065
Cl17 -0.00042 0.00048 -0.00077
Cl18 0.00010 -0.00220 -0.00249
Cl19 0.00972 0.00379 -0.00704
Cl20 0.00175 -0.00171 0.00064
Cl21 -0.00034 0.00040 -0.00122
Cl22 0.00047 0.00030 -0.00018
Cl23 0.00022 0.00033 -0.00186
Cl24 -0.00216 -0.00045 -0.00037
Cl25 0.00094 0.00205 0.00202
Cl26 -0.00122 0.00031 0.00031
Cl27 0.00773 -0.00578 0.00599
Cl28 -0.00081 0.00021 0.00026
Cl29 0.00064 0.00006 0.00120
Cl30 0.00364 0.00282 -0.00097
Cl31 0.00091 0.00001 0.00214
Cl32 -0.00168 0.00106 0.00141
Cl33 0.00074 0.00074 0.00043
Zn1 -0.00066 -0.00037 -0.00233
Zn2 -0.00106 -0.00041 -0.00111
Zn3 0.00133 0.00139 -0.00131
Dy1 0.00072 0.00295 -0.00070
Dy2 0.02585 0.03526 0.00359
Dy3 -0.00105 -0.00161 0.00049
Bi1 0.00353 0.00040 0.00177
Bi2 0.00076 0.00018 0.00178
Bi3 -0.00084 0.00127 0.00240
Bi4 0.00168 -0.00398 0.00047
Bi5 0.02552 -0.00777 -0.00041
Bi6 -0.00002 0.00005 0.00240

Cl13 moved by -0.01500 -0.00001 -0.00001
Cl1 0.00045 -0.00084 -0.00042
Cl2 0.00184 0.00500 0.00028
Cl3 -0.00021 -0.00025 -0.00173
Cl4 -0.00004 -0.00126 0.00010
Cl5 -0.00173 -0.00291 -0.00065
Cl6 0.00038 -0.00061 -0.00176
Cl7 -0.00015 0.00187 0.00001
Cl8 0.00005 0.00013 0.00297
Cl9 0.00002 0.00000 0.00023
Cl10 -0.00100 -0.00094 -0.00044
Cl11 0.00142 -0.00024 -0.00104
Cl12 0.00164 -0.00072 0.00202
Cl13 0.08073 0.02205 0.00839
Cl14 0.00091 -0.00202 -0.00182
Cl15 0.00007 -0.00017 -0.00009
Cl16 -0.00742 -0.00188 -0.00108
Cl17 -0.00048 0.00057 -0.00159
Cl18 0.00226 0.00052 -0.00005
Cl19 -0.01197 -0.00352 0.00683
Cl20 0.00106 -0.00180 -0.00298
Cl21 -0.00044 0.00046 -0.00152
Cl22 0.00067 -0.00038 -0.00054
Cl23 0.00024 0.00038 -0.00206
Cl24 0.00161 0.00148 0.00098
Cl25 0.00096 0.00180 0.00185
Cl26 -0.00080 0.00143 -0.00110
Cl27 -0.00930 0.00669 -0.00591
Cl28 -0.00078 0.00043 -0.00024
Cl29 0.00079 0.00143 -0.00199
Cl30 -0.00407 0.00074 0.00005
Cl31 0.00136 0.00002 0.00266
Cl32 -0.00166 0.00094 0.00032
Cl33 0.00070 0.00116 -0.00001
Zn1 -0.00109 0.00007 -0.00203
Zn2 0.00006 0.00058 0.00061
Zn3 -0.00297 0.00073 -0.00129
Dy1 -0.00023 -0.00024 -0.00015
Dy2 -0.02619 -0.03140 -0.00541
Dy3 -0.00094 -0.00204 0.00176
Bi1 -0.00058 -0.00443 -0.00234
Bi2 0.00084 0.00032 0.00244
Bi3 -0.00205 0.00294 0.00221
Bi4 -0.00034 -0.00373 0.00470
Bi5 -0.02346 0.00743 -0.00340
Bi6 -0.00015 0.00021 0.00326

Cl13 moved by 0.00340 0.01461 0.00002
Cl1 0.00044 -0.00090 -0.00037
Cl2 -0.00096 0.00957 -0.00029
Cl3 -0.00013 -0.00022 -0.00185
Cl4 -0.00003 -0.00198 0.00036
Cl5 -0.00254 0.00746 0.00684
Cl6 0.00038 -0.00067 -0.00159
Cl7 -0.00058 0.00312 0.00026
Cl8 -0.00092 0.00560 -0.00082
Cl9 0.00006 0.00208 -0.00037
Cl10 -0.00086 -0.00092 -0.00018
Cl11 0.00167 -0.00058 -0.00034
Cl12 0.00173 -0.00099 0.00159
Cl13 -0.04263 -0.07887 -0.00704
Cl14 0.00090 -0.00195 -0.00181
Cl15 0.00032 -0.00063 0.00007
Cl16 0.00455 -0.00671 0.00163
Cl17 -0.00065 0.00064 -0.00190
Cl18 0.00159 0.00253 0.00705
Cl19 0.00665 -0.00132 -0.00562
Cl20 0.00114 -0.00263 -0.00268
Cl21 -0.00040 0.00044 -0.00154
Cl22 0.00056 -0.00084 -0.00096
Cl23 0.00024 0.00039 -0.00200
Cl24 -0.00235 0.00288 0.00075
Cl25 0.00070 0.00151 0.00249
Cl26 -0.00136 0.00277 -0.00046
Cl27 -0.00526 0.00924 -0.00650
Cl28 -0.00080 0.00046 0.00008
Cl29 -0.00268 0.00241 -0.00601
Cl30 0.00197 0.00870 0.00366
Cl31 0.00057 -0.00032 0.00353
Cl32 -0.00168 0.00092 0.00062
Cl33 0.00062 0.00173 0.00008
Zn1 -0.00144 -0.00127 -0.00397
Zn2 -0.00037 0.00117 0.00022
Zn3 0.00020 0.00366 -0.00026
Dy1 0.00045 -0.00118 -0.00337
Dy2 0.03013 0.04932 0.00239
Dy3 -0.00098 -0.00219 0.00159
Bi1 0.00403 -0.01516 -0.00036
Bi2 0.00071 0.00019 0.00257
Bi3 -0.00213 0.00628 0.00174
Bi4 0.00134 -0.00605 0.00684
Bi5 0.00807 0.00196 0.00356
Bi6 -0.00031 0.00032 0.00236

Cl13 moved by -0.00340 -0.01461 -0.00002
Cl1 0.00050 -0.00079 -0.00038
Cl2 0.00240 -0.00779 0.00083
Cl3 -0.00036 -0.00030 -0.00138
Cl4 -0.00025 -0.00067 -0.00013
Cl5 -0.00097 -0.00906 -0.00449
Cl6 0.00027 -0.00042 -0.00160
Cl7 0.00020 0.00007 -0.00015
Cl8 0.00105 -0.00445 0.00488
Cl9 -0.00011 -0.00116 0.00005
Cl10 -0.00104 -0.00086 -0.00045
Cl11 0.00106 0.00013 -0.00173
Cl12 0.00168 -0.00053 0.00235
Cl13 0.03981 0.07296 0.00767
Cl14 0.00091 -0.00200 -0.00166
Cl15 -0.00051 0.00084 0.00033
Cl16 -0.00522 0.00484 -0.00216
Cl17 -0.00025 0.00042 -0.00047
Cl18 0.00078 -0.00415 -0.00940
Cl19 -0.00905 0.00136 0.00559
Cl20 0.00166 -0.00089 0.00033
Cl21 -0.00038 0.00042 -0.00120
Cl22 0.00057 0.00075 0.00024
Cl23 0.00022 0.00032 -0.00192
Cl24 0.00191 -0.00185 -0.00011
Cl25 0.00120 0.00235 0.00138
Cl26 -0.00066 -0.00101 -0.00033
Cl27 0.00345 -0.00816 0.00642
Cl28 -0.00079 0.00019 -0.00006
Cl29 0.00417 -0.00093 0.00526
Cl30 -0.00252 -0.00512 -0.00458
Cl31 0.00170 0.00035 0.00125
Cl32 -0.00166 0.00108 0.00111
Cl33 0.00082 0.00018 0.00034
Zn1 -0.00033 0.00095 -0.00041
Zn2 -0.00064 -0.00100 -0.00073
Zn3 -0.00185 -0.00156 -0.00235
Dy1 0.00005 0.00386 0.00246
Dy2 -0.02836 -0.04287 -0.00381
Dy3 -0.00102 -0.00145 0.00066
Bi1 -0.00106 0.01093 -0.00021
Bi2 0.00089 0.00031 0.00166
Bi3 -0.00079 -0.00205 0.00288
Bi4 -0.00004 -0.00168 -0.00160
Bi5 -0.00759 -0.00149 -0.00762
Bi6 0.00014 -0.00006 0.00329

Cl13 moved by 0.00149 0.00360 0.01449
Cl1 0.00056 -0.00098 -0.00020
Cl2 0.00007 0.00206 -0.00029
Cl3 -0.00035 -0.00031 -0.00128
Cl4 0.00000 -0.00139 0.00026
Cl5 -0.00205 0.00057 0.00179
Cl6 0.00030 -0.00036 -0.00083
Cl7 -0.00035 0.00203 -0.00021
Cl8 -0.00014 0.00238 -0.00012
Cl9 -0.00012 0.00131 -0.00068
Cl10 -0.00072 -0.00095 0.00015
Cl11 0.00151 -0.00032 -0.00001
Cl12 0.00160 -0.00082 0.00245
Cl13 -0.02158 -0.02657 -0.03060
Cl14 0.00088 -0.00189 -0.00154
Cl15 0.00009 -0.00015 0.00014
Cl16 0.00376 -0.00157 0.00084
Cl17 -0.00042 0.00042 -0.00063
Cl18 0.00230 0.00654 0.00768
Cl19 -0.00675 -0.00311 0.00058
Cl20 0.00238 -0.00232 0.00321
Cl21 -0.00029 0.00035 -0.00107
Cl22 0.00052 -0.00028 -0.00005
Cl23 0.00015 0.00046 -0.00170
Cl24 -0.00131 0.00052 0.00015
Cl25 0.00080 0.00207 0.00229
Cl26 -0.00079 0.00133 -0.00043
Cl27 -0.00172 0.00151 -0.00117
Cl28 -0.00080 0.00034 0.00059
Cl29 0.00462 -0.00307 0.00284
Cl30 0.00254 0.00519 0.00039
Cl31 0.00001 0.00122 0.00380
Cl32 -0.00172 0.00116 0.00192
Cl33 0.00062 0.00103 0.00059
Zn1 -0.00019 -0.00113 -0.00247
Zn2 -0.00084 -0.00069 -0.00174
Zn3 0.00054 0.00145 -0.00337
Dy1 -0.00014 -0.00065 -0.00166
Dy2 0.01219 0.02150 0.00821
Dy3 -0.00103 -0.00164 -0.00013
Bi1 0.00254 -0.00505 0.00125
Bi2 0.00069 0.00034 0.00130
Bi3 -0.00222 0.00303 0.00045
Bi4 -0.00019 -0.00350 0.00245
Bi5 0.00521 0.00014 0.00583
Bi6 -0.00016 -0.00016 0.00104

Cl13 moved by -0.00149 -0.00360 -0.01449
Cl1 0.00038 -0.00071 -0.00055
Cl2 0.00143 -0.00046 0.00084
Cl3 -0.00014 -0.00021 -0.00195
Cl4 -0.00029 -0.00125 -0.00004
Cl5 -0.00144 -0.00237 0.00042
Cl6 0.00035 -0.00073 -0.00238
Cl7 -0.00002 0.00115 0.00031
Cl8 0.00028 -0.00128 0.00422
Cl9 0.00007 -0.00040 0.00038
Cl10 -0.00118 -0.00084 -0.00079
Cl11 0.00122 -0.00012 -0.00207
Cl12 0.00181 -0.00070 0.00149
Cl13 0.02102 0.02378 0.03204
Cl14 0.00092 -0.00206 -0.00194
Cl15 -0.00028 0.00037 0.00027
Cl16 -0.00440 -0.00022 -0.00137
Cl17 -0.00048 0.00063 -0.00174
Cl18 0.00008 -0.00791 -0.00987
Cl19 0.00430 0.00325 -0.00050
Cl20 0.00038 -0.00114 -0.00572
Cl21 -0.00050 0.00052 -0.00167
Cl22 0.00062 0.00020 -0.00068
Cl23 0.00031 0.00025 -0.00222
Cl24 0.00081 0.00051 0.00048
Cl25 0.00111 0.00178 0.00158
Cl26 -0.00122 0.00043 -0.00037
Cl27 0.00000 -0.00040 0.00107
Cl28 -0.00078 0.00031 -0.00057
Cl29 -0.00309 0.00444 -0.00352
Cl30 -0.00304 -0.00161 -0.00124
Cl31 0.00231 -0.00124 0.00093
Cl32 -0.00162 0.00084 -0.00020
Cl33 0.00082 0.00087 -0.00018
Zn1 -0.00160 0.00085 -0.00193
Zn2 -0.00016 0.00089 0.00126
Zn3 -0.00223 0.00064 0.00081
Dy1 0.00062 0.00331 0.00081
Dy2 -0.01254 -0.01844 -0.01039
Dy3 -0.00096 -0.00202 0.00239
Bi1 0.00041 0.00095 -0.00187
Bi2 0.00092 0.00016 0.00293
Bi3 -0.00070 0.00119 0.00418
Bi4 0.00148 -0.00422 0.00278
Bi5 -0.00500 0.00058 -0.01006
Bi6 -0.00001 0.00043 0.00462

Cl14 moved by 0.01500 0.00001 0.00001
Cl1 -0.00101 -0.00243 -0.00048
Cl2 0.00076 0.00082 0.00024
Cl3 -0.00145 -0.00268 -0.00270
Cl4 -0.00018 -0.00205 -0.00012
Cl5 -0.00175 -0.00088 0.00095
Cl6 0.00029 -0.00072 -0.00181
Cl7 -0.00015 0.00163 -0.00029
Cl8 0.00013 0.00054 0.00195
Cl9 -0.00004 0.00044 -0.00029
Cl10 -0.00055 0.00068 0.00034
Cl11 0.00145 -0.00034 -0.00103
Cl12 0.00155 -0.00094 0.00267
Cl13 -0.00025 -0.00116 0.00064
Cl14 -0.09043 -0.01120 -0.00438
Cl15 -0.00020 0.00035 0.00011
Cl16 -0.00039 -0.00094 -0.00031
Cl17 0.00543 0.00316 -0.00399
Cl18 0.00122 -0.00092 -0.00132
Cl19 -0.00122 0.00005 -0.00004
Cl20 0.00134 -0.00173 -0.00116
Cl21 0.01175 0.00546 0.00317
Cl22 0.00000 -0.00091 0.00067
Cl23 -0.00004 -0.00274 -0.00173
Cl24 -0.00025 0.00050 0.00029
Cl25 0.00100 0.00209 0.00190
Cl26 -0.00105 0.00096 -0.00066
Cl27 -0.00085 0.00055 -0.00016
Cl28 0.00429 -0.00148 -0.00239
Cl29 0.00063 0.00076 -0.00036
Cl30 -0.00020 0.00183 -0.00048
Cl31 0.00116 0.00003 0.00241
Cl32 0.00103 0.00154 0.00151
Cl33 0.00115 -0.00023 -0.00327
Zn1 -0.00095 -0.00005 -0.00216
Zn2 -0.00022 0.00017 -0.00034
Zn3 -0.00086 0.00095 -0.00119
Dy1 0.00003 0.00171 0.00026
Dy2 -0.00029 0.00135 -0.00080
Dy3 0.04673 -0.01715 -0.00099
Bi1 0.00144 -0.00203 0.00010
Bi2 0.01959 0.02387 0.00922
Bi3 -0.00090 0.00355 0.00214
Bi4 0.00169 -0.00491 0.00340
Bi5 0.00023 0.00035 -0.00196
Bi6 0.00035 0.00212 0.00244

Cl14 moved by -0.01500 -0.00001 -0.00001
Cl1 0.00195 0.00075 -0.00027
Cl2 0.00074 0.00081 0.00031
Cl3 0.00098 0.00213 -0.00057
Cl4 -0.00010 -0.00061 0.00034
Cl5 -0.00174 -0.00087 0.00128
Cl6 0.00036 -0.00038 -0.00137
Cl7 -0.00022 0.00154 0.00038
Cl8 0.00001 0.00054 0.00216
Cl9 -0.00002 0.00047 -0.00002
Cl10 -0.00132 -0.00268 -0.00099
Cl11 0.00128 -0.00012 -0.00104
Cl12 0.00185 -0.00058 0.00126
Cl13 -0.00024 -0.00116 0.00068
Cl14 0.08865 0.00829 0.00111
Cl15 0.00000 -0.00013 0.00030
Cl16 -0.00034 -0.00088 -0.00026
Cl17 -0.00631 -0.00201 0.00147
Cl18 0.00115 -0.00072 -0.00114
Cl19 -0.00124 0.00006 0.00007
Cl20 0.00146 -0.00178 -0.00121
Cl21 -0.01244 -0.00438 -0.00568
Cl22 0.00112 0.00080 -0.00135
Cl23 0.00048 0.00342 -0.00219
Cl24 -0.00026 0.00053 0.00034
Cl25 0.00089 0.00175 0.00198
Cl26 -0.00097 0.00078 -0.00014
Cl27 -0.00082 0.00050 0.00010
Cl28 -0.00585 0.00194 0.00228
Cl29 0.00084 0.00071 -0.00043
Cl30 -0.00020 0.00182 -0.00037
Cl31 0.00112 -0.00001 0.00237
Cl32 -0.00441 0.00036 0.00031
Cl33 0.00025 0.00214 0.00367
Zn1 -0.00082 -0.00024 -0.00222
Zn2 -0.00075 0.00002 -0.00020
Zn3 -0.00081 0.00116 -0.00137
Dy1 0.00047 0.00099 -0.00108
Dy2 -0.00023 0.00134 -0.00119
Dy3 -0.04516 0.01197 0.00280
Bi1 0.00152 -0.00207 -0.00066
Bi2 -0.01806 -0.02273 -0.00473
Bi3 -0.00201 0.00068 0.00246
Bi4 -0.00035 -0.00280 0.00185
Bi5 0.00009 0.00037 -0.00215
Bi6 -0.00057 -0.00171 0.00312

Cl14 moved by 0.00340 0.01461 0.00002
Cl1 -0.00022 0.00092 -0.00154
Cl2 0.00074 0.00070 0.00043
Cl3 -0.00262 -0.00056 0.00360
Cl4 -0.00036 -0.00045 0.00011
Cl5 -0.00172 -0.00093 0.00173
Cl6 -0.00064 0.00070 -0.00263
Cl7 -0.00010 0.00140 0.00100
Cl8 -0.00007 0.00045 0.00245
Cl9 0.00018 0.00051 0.00069
Cl10 -0.00240 0.02030 0.00121
Cl11 0.00100 0.00076 -0.00227
Cl12 0.00189 0.00043 -0.00005
Cl13 -0.00020 -0.00114 0.00073
Cl14 -0.02941 -0.07001 -0.01928
Cl15 -0.00017 -0.00054 0.00022
Cl16 -0.00031 -0.00082 -0.00019
Cl17 0.00203 -0.00109 -0.00225
Cl18 0.00116 -0.00043 -0.00106
Cl19 -0.00120 0.00007 -0.00021
Cl20 0.00129 -0.00176 -0.00151
Cl21 0.00493 -0.00558 -0.00146
Cl22 0.00108 0.00132 -0.00301
Cl23 -0.00484 0.00979 -0.00166
Cl24 -0.00027 0.00067 0.00049
Cl25 0.00127 0.00303 0.00191
Cl26 -0.00093 0.00048 -0.00033
Cl27 -0.00080 0.00048 0.00049
Cl28 0.00107 0.00724 0.00311
Cl29 0.00083 0.00053 -0.00024
Cl30 -0.00019 0.00188 0.00003
Cl31 0.00120 0.00064 0.00264
Cl32 -0.00031 0.00449 -0.00254
Cl33 -0.00235 0.00199 0.00547
Zn1 -0.00113 -0.00044 -0.00305
Zn2 -0.00040 -0.00114 0.00121
Zn3 -0.00153 0.00021 -0.00056
Dy1 0.00105 -0.00033 -0.00283
Dy2 -0.00029 0.00154 -0.00152
Dy3 0.00294 0.00165 0.00268
Bi1 0.00142 -0.00200 -0.00207
Bi2 0.02117 0.03541 0.00825
Bi3 -0.00137 0.00161 0.00347
Bi4 0.00087 -0.00065 0.00130
Bi5 0.00007 0.00015 -0.00275
Bi6 0.00766 -0.01147 0.00982

Cl14 moved by -0.00340 -0.01461 -0.00002
Cl1 0.00117 -0.00261 0.00078
Cl2 0.00076 0.00092 0.00012
Cl3 0.00207 0.00000 -0.00674
Cl4 0.00007 -0.00219 0.00011
Cl5 -0.00177 -0.00083 0.00051
Cl6 0.00130 -0.00179 -0.00060
Cl7 -0.00027 0.00179 -0.00088
Cl8 0.00021 0.00064 0.00166
Cl9 -0.00023 0.00040 -0.00098
Cl10 0.00051 -0.02169 -0.00179
Cl11 0.00172 -0.00120 0.00017
Cl12 0.00152 -0.00195 0.00399
Cl13 -0.00029 -0.00117 0.00059
Cl14 0.03010 0.06337 0.01472
Cl15 -0.00002 0.00074 0.00019
Cl16 -0.00041 -0.00099 -0.00037
Cl17 -0.00290 0.00213 -0.00010
Cl18 0.00121 -0.00119 -0.00140
Cl19 -0.00126 0.00004 0.00024
Cl20 0.00150 -0.00175 -0.00086
Cl21 -0.00567 0.00631 -0.00128
Cl22 0.00005 -0.00139 0.00224
Cl23 0.00542 -0.00921 -0.00227
Cl24 -0.00024 0.00036 0.00014
Cl25 0.00063 0.00082 0.00197
Cl26 -0.00108 0.00127 -0.00046
Cl27 -0.00087 0.00057 -0.00052
Cl28 -0.00279 -0.00662 -0.00314
Cl29 0.00064 0.00093 -0.00053
Cl30 -0.00022 0.00178 -0.00087
Cl31 0.00108 -0.00061 0.00215
Cl32 -0.00314 -0.00251 0.00430
Cl33 0.00379 -0.00005 -0.00504
Zn1 -0.00065 0.00015 -0.00136
Zn2 -0.00059 0.00130 -0.00172
Zn3 -0.00015 0.00189 -0.00200
Dy1 -0.00055 0.00298 0.00196
Dy2 -0.00023 0.00116 -0.00049
Dy3 -0.00501 -0.00539 -0.00042
Bi1 0.00153 -0.00210 0.00147
Bi2 -0.01833 -0.03210 -0.00304
Bi3 -0.00154 0.00264 0.00116
Bi4 0.00045 -0.00705 0.00384
Bi5 0.00025 0.00058 -0.00139
Bi6 -0.00779 0.01167 -0.00405

Cl14 moved by 0.00149 0.00360 0.01449
Cl1 -0.00053 0.00058 -0.00119
Cl2 0.00075 0.00071 0.00048
Cl3 0.00006 0.00404 0.00282
Cl4 -0.00044 -0.00139 0.00002
Cl5 -0.00169 -0.00091 0.00190
Cl6 -0.00003 -0.00010 -0.00291
Cl7 -0.00012 0.00159 0.00109
Cl8 -0.00013 0.00054 0.00255
Cl9 0.00020 0.00043 0.00079
Cl10 -0.00182 0.00946 0.00029
Cl11 0.00119 0.00034 -0.00222
Cl12 0.00204 -0.00202 0.00438
Cl13 -0.00015 -0.00125 0.00089
Cl14 -0.01302 -0.03544 -0.03458
Cl15 -0.00014 -0.00049 0.00025
Cl16 -0.00030 -0.00087 0.00018
Cl17 -0.00223 -0.00120 0.00030
Cl18 0.00122 -0.00058 -0.00084
Cl19 -0.00123 0.00013 0.00076
Cl20 0.00146 -0.00178 -0.00122
Cl21 0.00671 0.00022 -0.00064
Cl22 0.00009 -0.00307 0.00220
Cl23 -0.00146 0.00385 -0.00243
Cl24 -0.00030 0.00074 0.00057
Cl25 0.00113 0.00222 0.00201
Cl26 -0.00116 0.00087 -0.00035
Cl27 -0.00078 0.00046 0.00077
Cl28 0.00130 0.00417 0.00117
Cl29 0.00069 0.00048 0.00042
Cl30 -0.00024 0.00187 0.00024
Cl31 0.00115 0.00002 0.00274
Cl32 -0.00230 0.00173 -0.00114
Cl33 -0.00414 0.00458 0.00734
Zn1 -0.00109 -0.00020 -0.00311
Zn2 -0.00142 -0.00004 0.00058
Zn3 -0.00058 0.00093 -0.00213
Dy1 0.00131 -0.00026 -0.00202
Dy2 -0.00016 0.00138 -0.00220
Dy3 0.00026 -0.00053 0.00811
Bi1 0.00148 -0.00209 -0.00246
Bi2 0.01055 0.01439 0.00988
Bi3 -0.00085 0.00380 0.00287
Bi4 0.00122 -0.00204 -0.00034
Bi5 0.00017 0.00040 -0.00362
Bi6 0.00334 -0.00571 0.00779

Cl14 moved by -0.00149 -0.00360 -0.01449
Cl1 0.00147 -0.00226 0.00043
Cl2 0.00074 0.00091 0.00007
Cl3 -0.00054 -0.00439 -0.00590
Cl4 0.00016 -0.00125 0.00021
Cl5 -0.00180 -0.00085 0.00033
Cl6 0.00067 -0.00098 -0.00028
Cl7 -0.00025 0.00159 -0.00099
Cl8 0.00027 0.00054 0.00156
Cl9 -0.00025 0.00049 -0.00109
Cl10 -0.00007 -0.01121 -0.00092
Cl11 0.00154 -0.00079 0.00015
Cl12 0.00139 0.00045 -0.00038
Cl13 -0.00033 -0.00107 0.00043
Cl14 0.01463 0.03065 0.03110
Cl15 -0.00005 0.00070 0.00016
Cl16 -0.00042 -0.00094 -0.00075
Cl17 0.00131 0.00225 -0.00264
Cl18 0.00115 -0.00105 -0.00162
Cl19 -0.00123 -0.00003 -0.00073
Cl20 0.00134 -0.00173 -0.00116
Cl21 -0.00736 0.00067 -0.00207
Cl22 0.00105 0.00305 -0.00297
Cl23 0.00191 -0.00311 -0.00148
Cl24 -0.00021 0.00029 0.00006
Cl25 0.00078 0.00164 0.00186
Cl26 -0.00084 0.00088 -0.00044
Cl27 -0.00090 0.00059 -0.00082
Cl28 -0.00297 -0.00357 -0.00114
Cl29 0.00078 0.00099 -0.00120
Cl30 -0.00017 0.00179 -0.00109
Cl31 0.00113 0.00000 0.00204
Cl32 -0.00104 0.00029 0.00285
Cl33 0.00573 -0.00282 -0.00713
Zn1 -0.00068 -0.00010 -0.00128
Zn2 0.00042 0.00021 -0.00106
Zn3 -0.00109 0.00117 -0.00043
Dy1 -0.00084 0.00295 0.00116
Dy2 -0.00035 0.00131 0.00020
Dy3 -0.00249 -0.00307 -0.00591
Bi1 0.00147 -0.00201 0.00189
Bi2 -0.00870 -0.01318 -0.00565
Bi3 -0.00207 0.00039 0.00173
Bi4 0.00007 -0.00569 0.00555
Bi5 0.00014 0.00032 -0.00050
Bi6 -0.00351 0.00595 -0.00215

Cl15 moved by 0.01500 0.00001 0.00001
Cl1 0.00045 -0.00040 -0.00069
Cl2 0.00064 0.00035 0.00062
Cl3 -0.00023 -0.00022 -0.00170
Cl4 -0.00213 -0.00233 0.00058
Cl5 -0.00179 -0.00094 0.00136
Cl6 0.00124 -0.00219 -0.00482
Cl7 -0.00013 0.00222 0.00107
Cl8 0.00020 0.00036 0.00204
Cl9 -0.00011 0.00046 -0.00044
Cl10 -0.00114 -0.00042 -0.00074
Cl11 0.00866 -0.00579 -0.00625
Cl12 0.00177 -0.00075 0.00180
Cl13 -0.00041 -0.00069 0.00076
Cl14 0.00080 -0.00203 -0.00176
Cl15 -0.09413 -0.00193 0.00811
Cl16 0.00006 -0.00206 0.00207
Cl17 -0.00147 -0.00153 0.00059
Cl18 0.00451 -0.00238 0.00144
Cl19 -0.00122 0.00018 -0.00012
Cl20 0.00134 -0.00179 -0.00132
Cl21 -0.00050 0.00045 -0.00118
Cl22 0.00707 0.00306 -0.00169
Cl23 0.00013 -0.00039 -0.00259
Cl24 -0.00035 0.00030 0.00030
Cl25 0.00103 0.00201 0.00170
Cl26 -0.00296 -0.00140 -0.00024
Cl27 -0.00211 -0.00052 -0.00215
Cl28 -0.00079 -0.00003 -0.00007
Cl29 0.00476 0.00194 0.00078
Cl30 -0.00025 0.00170 -0.00083
Cl31 0.00112 0.00004 0.00228
Cl32 -0.00163 0.00076 0.00063
Cl33 0.00071 0.00158 -0.00071
Zn1 -0.00083 -0.00020 -0.00176
Zn2 -0.00052 0.00011 0.00010
Zn3 -0.00083 0.00099 -0.00098
Dy1 0.00191 0.00426 -0.00168
Dy2 0.00027 0.00094 -0.00187
Dy3 -0.00037 0.00035 0.00111
Bi1 0.00168 -0.00040 0.00014
Bi2 0.00116 -0.00054 0.00201
Bi3 0.04972 -0.01532 -0.00044
Bi4 0.02188 0.02258 0.00013
Bi5 0.00185 -0.00046 -0.00107
Bi6 0.00091 0.00005 0.00548

Cl15 moved by -0.01500 -0.00001 -0.00001
Cl1 0.00049 -0.00130 -0.00006
Cl2 0.00085 0.00128 -0.00008
Cl3 -0.00027 -0.00031 -0.00153
Cl4 0.00188 -0.00027 -0.00037
Cl5 -0.00170 -0.00081 0.00087
Cl6 -0.00054 0.00111 0.00166
Cl7 -0.00026 0.00105 -0.00093
Cl8 -0.00006 0.00073 0.00207
Cl9 0.00006 0.00046 0.00014
Cl10 -0.00075 -0.00137 0.00011
Cl11 -0.00602 0.00553 0.00433
Cl12 0.00164 -0.00078 0.00214
Cl13 -0.00007 -0.00163 0.00056
Cl14 0.00101 -0.00192 -0.00172
Cl15 0.09743 0.00098 -0.00822
Cl16 -0.00075 0.00025 -0.00264
Cl17 0.00059 0.00266 -0.00302
Cl18 -0.00213 0.00085 -0.00398
Cl19 -0.00124 -0.00007 0.00015
Cl20 0.00145 -0.00172 -0.00105
Cl21 -0.00028 0.00040 -0.00157
Cl22 -0.00590 -0.00331 0.00108
Cl23 0.00033 0.00112 -0.00133
Cl24 -0.00016 0.00073 0.00032
Cl25 0.00088 0.00184 0.00217
Cl26 0.00096 0.00310 -0.00055
Cl27 0.00046 0.00163 0.00219
Cl28 -0.00080 0.00069 0.00010
Cl29 -0.00328 -0.00055 -0.00170
Cl30 -0.00015 0.00196 -0.00001
Cl31 0.00116 -0.00002 0.00251
Cl32 -0.00172 0.00124 0.00110
Cl33 0.00072 0.00043 0.00107
Zn1 -0.00095 -0.00009 -0.00263
Zn2 -0.00048 0.00007 -0.00060
Zn3 -0.00084 0.00111 -0.00159
Dy1 -0.00138 -0.00168 0.00083
Dy2 -0.00081 0.00176 -0.00010
Dy3 -0.00162 -0.00403 0.00118
Bi1 0.00127 -0.00372 -0.00074
Bi2 0.00044 0.00106 0.00221
Bi3 -0.05608 0.02129 0.00541
Bi4 -0.02067 -0.03116 0.00515
Bi5 -0.00159 0.00119 -0.00305
Bi6 -0.00112 0.00022 0.00010

Cl15 moved by 0.00340 0.01461 0.00002
Cl1 0.00070 -0.00150 -0.00014
Cl2 0.00035 0.00185 0.00039
Cl3 -0.00026 -0.00042 -0.00155
Cl4 -0.00316 0.00123 -0.00013
Cl5 -0.00190 0.00043 0.00130
Cl6 -0.00410 0.00216 0.00393
Cl7 -0.00122 0.01080 0.00519
Cl8 -0.00015 0.00118 0.00203
Cl9 0.00010 0.00041 0.00027
Cl10 -0.00068 -0.00176 0.00049
Cl11 0.00038 0.00792 0.00431
Cl12 0.00171 -0.00074 0.00190
Cl13 -0.00001 -0.00185 0.00059
Cl14 0.00112 -0.00267 -0.00219
Cl15 -0.02253 -0.06182 0.00290
Cl16 -0.00328 0.00015 -0.00531
Cl17 0.00024 0.00487 -0.00705
Cl18 0.00177 0.00457 -0.00443
Cl19 -0.00131 -0.00019 -0.00048
Cl20 0.00139 -0.00175 -0.00118
Cl21 -0.00010 -0.00016 -0.00203
Cl22 0.00483 -0.00648 -0.00138
Cl23 -0.00075 0.00284 -0.00246
Cl24 -0.00039 -0.00021 0.00038
Cl25 0.00090 0.00190 0.00210
Cl26 -0.00214 0.00200 -0.00013
Cl27 0.00016 0.00324 0.00587
Cl28 -0.00127 0.00204 -0.00017
Cl29 0.00261 -0.00084 0.00078
Cl30 -0.00006 0.00168 0.00005
Cl31 0.00118 -0.00010 0.00245
Cl32 -0.00185 0.00181 0.00094
Cl33 0.00011 0.01208 -0.00703
Zn1 -0.00100 0.00004 -0.00260
Zn2 -0.00048 0.00006 -0.00033
Zn3 -0.00071 0.00118 -0.00112
Dy1 0.00466 -0.00799 0.00006
Dy2 0.00033 -0.00060 0.00130
Dy3 -0.00007 -0.00342 0.00540
Bi1 0.00192 -0.00321 -0.00271
Bi2 0.00027 0.00305 0.00220
Bi3 0.00519 0.00751 -0.00065
Bi4 0.01639 0.01948 0.00212
Bi5 -0.00040 0.00435 -0.00235
Bi6 0.00152 -0.00310 -0.00151

Cl15 moved by -0.00340 -0.01461 -0.00002
Cl1 0.00023 -0.00018 -0.00062
Cl2 0.00115 -0.00024 0.00016
Cl3 -0.00024 -0.00010 -0.00168
Cl4 0.00278 -0.00381 0.00036
Cl5 -0.00159 -0.00220 0.00092
Cl6 0.00475 -0.00328 -0.00713
Cl7 0.00086 -0.00779 -0.00520
Cl8 0.00029 -0.00010 0.00208
Cl9 -0.00015 0.00050 -0.00058
Cl10 -0.00122 -0.00001 -0.00113
Cl11 0.00252 -0.00839 -0.00641
Cl12 0.00170 -0.00078 0.00204
Cl13 -0.00048 -0.00046 0.00073
Cl14 0.00069 -0.00127 -0.00128
Cl15 0.02369 0.06474 -0.00272
Cl16 0.00256 -0.00199 0.00475
Cl17 -0.00114 -0.00388 0.00483
Cl18 0.00070 -0.00620 0.00196
Cl19 -0.00115 0.00030 0.00052
Cl20 0.00141 -0.00176 -0.00119
Cl21 -0.00068 0.00103 -0.00070
Cl22 -0.00374 0.00647 0.00069
Cl23 0.00122 -0.00216 -0.00145
Cl24 -0.00012 0.00125 0.00024
Cl25 0.00101 0.00195 0.00177
Cl26 0.00014 -0.00028 -0.00067
Cl27 -0.00183 -0.00222 -0.00604
Cl28 -0.00030 -0.00141 0.00021
Cl29 -0.00117 0.00234 -0.00156
Cl30 -0.00035 0.00198 -0.00090
Cl31 0.00110 0.00012 0.00233
Cl32 -0.00149 0.00018 0.00078
Cl33 0.00134 -0.01043 0.00761
Zn1 -0.00077 -0.00033 -0.00179
Zn2 -0.00052 0.00012 -0.00017
Zn3 -0.00096 0.00093 -0.00145
Dy1 -0.00421 0.01080 -0.00092
Dy2 -0.00085 0.00333 -0.00332
Dy3 -0.00194 -0.00023 -0.00321
Bi1 0.00103 -0.00089 0.00216
Bi2 0.00134 -0.00258 0.00203
Bi3 -0.00820 -0.00311 0.00532
Bi4 -0.01640 -0.02972 0.00323
Bi5 0.00071 -0.00365 -0.00180
Bi6 -0.00170 0.00341 0.00721

Cl15 moved by 0.00149 0.00360 0.01449
Cl1 0.00044 -0.00123 -0.00039
Cl2 0.00089 0.00116 0.00015
Cl3 -0.00041 -0.00036 -0.00119
Cl4 -0.00079 -0.00060 -0.00004
Cl5 -0.00172 -0.00062 0.00081
Cl6 -0.00691 0.00499 0.00541
Cl7 -0.00044 0.00343 0.00057
Cl8 -0.00017 0.00080 0.00221
Cl9 0.00014 0.00036 0.00049
Cl10 -0.00084 -0.00115 0.00027
Cl11 0.00220 0.00247 -0.00007
Cl12 0.00158 -0.00081 0.00230
Cl13 0.00009 -0.00150 0.00060
Cl14 0.00086 -0.00211 -0.00181
Cl15 -0.00214 -0.01454 -0.03013
Cl16 0.00282 -0.00469 0.00445
Cl17 -0.00164 -0.00530 0.00242
Cl18 0.00070 0.00013 -0.00258
Cl19 -0.00113 0.00005 0.00050
Cl20 0.00153 -0.00169 -0.00091
Cl21 -0.00033 0.00032 -0.00126
Cl22 -0.00018 -0.00264 -0.00035
Cl23 -0.00074 0.00134 -0.00219
Cl24 -0.00019 0.00072 0.00045
Cl25 0.00080 0.00178 0.00235
Cl26 -0.00122 0.00119 -0.00044
Cl27 0.00017 0.00669 0.00749
Cl28 -0.00090 0.00075 -0.00034
Cl29 0.00290 0.00123 0.00075
Cl30 -0.00014 0.00183 0.00024
Cl31 0.00119 -0.00004 0.00262
Cl32 -0.00170 0.00133 0.00137
Cl33 0.00057 0.00432 -0.00249
Zn1 -0.00093 0.00004 -0.00302
Zn2 -0.00041 0.00008 -0.00092
Zn3 -0.00092 0.00111 -0.00195
Dy1 0.00129 -0.00103 0.00042
Dy2 -0.00111 0.00162 -0.00020
Dy3 -0.00037 -0.00127 0.00233
Bi1 0.00140 -0.00357 -0.00168
Bi2 0.00090 0.00110 0.00136
Bi3 -0.00084 0.00386 0.00677
Bi4 0.00425 0.00129 0.00791
Bi5 -0.00096 0.00106 -0.00366
Bi6 0.00244 -0.00191 0.00137

Cl15 moved by -0.00149 -0.00360 -0.01449
Cl1 0.00050 -0.00047 -0.00037
Cl2 0.00060 0.00045 0.00041
Cl3 -0.00009 -0.00017 -0.00204
Cl4 0.00048 -0.00203 0.00026
Cl5 -0.00177 -0.00113 0.00143
Cl6 0.00737 -0.00591 -0.00838
Cl7 0.00007 -0.00022 -0.00044
Cl8 0.00032 0.00028 0.00191
Cl9 -0.00019 0.00055 -0.00079
Cl10 -0.00105 -0.00063 -0.00091
Cl11 0.00061 -0.00291 -0.00203
Cl12 0.00183 -0.00071 0.00163
Cl13 -0.00059 -0.00081 0.00072
Cl14 0.00095 -0.00183 -0.00167
Cl15 0.00173 0.01480 0.03062
Cl16 -0.00361 0.00299 -0.00513
Cl17 0.00074 0.00625 -0.00470
Cl18 0.00168 -0.00178 0.00015
Cl19 -0.00133 0.00006 -0.00046
Cl20 0.00127 -0.00182 -0.00147
Cl21 -0.00045 0.00055 -0.00148
Cl22 0.00132 0.00257 -0.00039
Cl23 0.00118 -0.00062 -0.00173
Cl24 -0.00032 0.00032 0.00017
Cl25 0.00110 0.00208 0.00152
Cl26 -0.00080 0.00055 -0.00035
Cl27 -0.00185 -0.00589 -0.00782
Cl28 -0.00068 -0.00011 0.00036
Cl29 -0.00148 0.00021 -0.00156
Cl30 -0.00027 0.00183 -0.00109
Cl31 0.00109 0.00006 0.00217
Cl32 -0.00165 0.00068 0.00036
Cl33 0.00087 -0.00242 0.00289
Zn1 -0.00084 -0.00033 -0.00137
Zn2 -0.00059 0.00010 0.00042
Zn3 -0.00075 0.00099 -0.00062
Dy1 -0.00078 0.00372 -0.00129
Dy2 0.00061 0.00108 -0.00182
Dy3 -0.00161 -0.00239 -0.00006
Bi1 0.00157 -0.00050 0.00111
Bi2 0.00071 -0.00060 0.00287
Bi3 -0.00178 0.00026 -0.00219
Bi4 -0.00283 -0.00891 -0.00265
Bi5 0.00127 -0.00035 -0.00046
Bi6 -0.00255 0.00216 0.00430

Cl16 moved by 0.01500 0.00001 0.00001
Cl1 0.00048 -0.00087 -0.00036
Cl2 0.00526 0.00032 -0.00030
Cl3 -0.00032 -0.00028 -0.00143
Cl4 -0.00111 -0.00041 0.00099
Cl5 -0.00192 -0.00228 0.00009
Cl6 0.00015 -0.00057 -0.00174
Cl7 -0.00023 0.00097 -0.00029
Cl8 -0.00032 -0.00173 0.00330
Cl9 0.00002 0.00034 -0.00020
Cl10 -0.00092 -0.00088 -0.00028
Cl11 0.00134 -0.00021 -0.00133
Cl12 0.00173 -0.00078 0.00191
Cl13 0.00679 0.00216 0.00325
Cl14 0.00088 -0.00192 -0.00169
Cl15 0.00030 -0.00301 0.00429
Cl16 -0.07155 0.00292 -0.03009
Cl17 -0.00051 0.00027 -0.00093
Cl18 0.01332 -0.00404 -0.00565
Cl19 -0.00298 0.00069 0.00047
Cl20 0.00130 -0.00172 -0.00109
Cl21 -0.00039 0.00047 -0.00127
Cl22 0.00061 0.00019 -0.00044
Cl23 0.00021 0.00031 -0.00192
Cl24 0.00006 -0.00034 0.00009
Cl25 0.00092 0.00187 0.00202
Cl26 -0.00097 0.00060 -0.00045
Cl27 -0.00127 -0.00141 -0.00098
Cl28 -0.00086 0.00032 0.00012
Cl29 0.00197 0.00495 -0.00167
Cl30 -0.00040 0.00220 -0.00015
Cl31 0.00112 -0.00012 0.00236
Cl32 -0.00167 0.00098 0.00100
Cl33 0.00076 0.00069 0.00028
Zn1 -0.00093 0.00004 -0.00236
Zn2 -0.00055 0.00010 -0.00044
Zn3 -0.00057 0.00124 -0.00114
Dy1 0.00131 0.00220 0.00086
Dy2 0.03162 -0.01716 0.02107
Dy3 -0.00095 -0.00171 0.00084
Bi1 0.00071 -0.00004 0.00066
Bi2 0.00086 0.00018 0.00178
Bi3 0.00377 0.00216 -0.00216
Bi4 0.00155 -0.00206 0.00261
Bi5 0.01139 0.01519 0.00769
Bi6 -0.00001 0.00020 0.00270

Cl16 moved by -0.01500 -0.00001 -0.00001
Cl1 0.00046 -0.00082 -0.00040
Cl2 -0.00376 0.00135 0.00084
Cl3 -0.00017 -0.00025 -0.00180
Cl4 0.00082 -0.00226 -0.00080
Cl5 -0.00157 0.00054 0.00215
Cl6 0.00050 -0.00052 -0.00147
Cl7 -0.00014 0.00221 0.00039
Cl8 0.00048 0.00287 0.00079
Cl9 -0.00007 0.00058 -0.00011
Cl10 -0.00098 -0.00090 -0.00036
Cl11 0.00140 -0.00024 -0.00075
Cl12 0.00168 -0.00074 0.00203
Cl13 -0.00730 -0.00458 -0.00208
Cl14 0.00093 -0.00203 -0.00179
Cl15 -0.00052 0.00319 -0.00384
Cl16 0.07197 -0.00584 0.03051
Cl17 -0.00039 0.00079 -0.00143
Cl18 -0.01108 0.00262 0.00341
Cl19 0.00055 -0.00058 -0.00036
Cl20 0.00150 -0.00179 -0.00128
Cl21 -0.00040 0.00039 -0.00147
Cl22 0.00053 -0.00026 -0.00029
Cl23 0.00025 0.00040 -0.00200
Cl24 -0.00055 0.00151 0.00055
Cl25 0.00098 0.00198 0.00185
Cl26 -0.00104 0.00116 -0.00034
Cl27 -0.00041 0.00243 0.00094
Cl28 -0.00073 0.00032 -0.00010
Cl29 -0.00050 -0.00352 0.00091
Cl30 -0.00003 0.00148 -0.00068
Cl31 0.00115 0.00014 0.00243
Cl32 -0.00168 0.00102 0.00072
Cl33 0.00068 0.00121 0.00014
Zn1 -0.00085 -0.00034 -0.00204
Zn2 -0.00045 0.00008 -0.00005
Zn3 -0.00111 0.00086 -0.00142
Dy1 -0.00083 0.00046 -0.00174
Dy2 -0.03334 0.02105 -0.02427
Dy3 -0.00104 -0.00194 0.00141
Bi1 0.00229 -0.00414 -0.00125
Bi2 0.00074 0.00031 0.00245
Bi3 -0.00667 0.00205 0.00694
Bi4 -0.00023 -0.00566 0.00260
Bi5 -0.01093 -0.01464 -0.01191
Bi6 -0.00016 0.00007 0.00295

Cl16 moved by 0.00340 0.01461 0.00002
Cl1 0.00045 -0.00099 -0.00032
Cl2 -0.00045 0.00837 -0.00114
Cl3 -0.00025 -0.00025 -0.00155
Cl4 -0.00177 0.00193 0.00632
Cl5 -0.00428 0.00487 0.00074
Cl6 0.00019 -0.00074 -0.00179
Cl7 -0.00089 0.00285 -0.00020
Cl8 -0.00005 0.00427 0.00107
Cl9 -0.00038 0.00120 -0.00025
Cl10 -0.00081 -0.00097 -0.00014
Cl11 0.00171 -0.00078 -0.00054
Cl12 0.00176 -0.00091 0.00167
Cl13 0.00233 -0.00638 0.00198
Cl14 0.00087 -0.00187 -0.00172
Cl15 -0.00112 0.00075 -0.00295
Cl16 -0.01190 -0.06111 -0.00968
Cl17 -0.00054 0.00070 -0.00157
Cl18 0.00051 -0.00031 0.00229
Cl19 -0.00194 -0.00263 -0.00267
Cl20 0.00134 -0.00203 -0.00127
Cl21 -0.00038 0.00048 -0.00138
Cl22 0.00044 -0.00049 -0.00064
Cl23 0.00024 0.00036 -0.00192
Cl24 0.00201 0.01775 0.00255
Cl25 0.00080 0.00162 0.00236
Cl26 -0.00104 0.00211 -0.00040
Cl27 -0.00189 0.00232 -0.00074
Cl28 -0.00101 0.00051 0.00051
Cl29 0.00534 0.00805 -0.00524
Cl30 -0.00221 0.00433 0.00138
Cl31 0.00111 -0.00083 0.00285
Cl32 -0.00170 0.00097 0.00101
Cl33 0.00064 0.00155 0.00022
Zn1 -0.00110 -0.00063 -0.00372
Zn2 -0.00052 0.00063 -0.00027
Zn3 0.00002 0.00243 -0.00046
Dy1 0.00175 -0.00191 -0.00247
Dy2 -0.00162 0.00825 -0.00315
Dy3 -0.00091 -0.00223 0.00102
Bi1 0.00690 -0.01394 0.00043
Bi2 0.00076 0.00021 0.00207
Bi3 -0.00006 0.00940 -0.00058
Bi4 0.00170 -0.00566 0.00502
Bi5 0.00623 0.01820 0.01128
Bi6 -0.00028 0.00052 0.00201

Cl16 moved by -0.00340 -0.01461 -0.00002
Cl1 0.00049 -0.00069 -0.00044
Cl2 0.00204 -0.00670 0.00166
Cl3 -0.00024 -0.00027 -0.00169
Cl4 0.00148 -0.00453 -0.00598
Cl5 0.00072 -0.00654 0.00150
Cl6 0.00045 -0.00035 -0.00144
Cl7 0.00052 0.00032 0.00033
Cl8 0.00019 -0.00322 0.00305
Cl9 0.00033 -0.00029 -0.00007
Cl10 -0.00109 -0.00081 -0.00051
Cl11 0.00103 0.00032 -0.00156
Cl12 0.00165 -0.00061 0.00227
Cl13 -0.00286 0.00411 -0.00064
Cl14 0.00094 -0.00208 -0.00176
Cl15 0.00094 -0.00050 0.00338
Cl16 0.01211 0.06143 0.01003
Cl17 -0.00036 0.00036 -0.00079
Cl18 0.00197 -0.00140 -0.00477
Cl19 -0.00050 0.00274 0.00280
Cl20 0.00146 -0.00148 -0.00110
Cl21 -0.00041 0.00038 -0.00137
Cl22 0.00070 0.00046 -0.00008
Cl23 0.00022 0.00034 -0.00200
Cl24 -0.00259 -0.01699 -0.00195
Cl25 0.00111 0.00224 0.00149
Cl26 -0.00098 -0.00037 -0.00039
Cl27 0.00023 -0.00130 0.00071
Cl28 -0.00057 0.00013 -0.00049
Cl29 -0.00406 -0.00683 0.00461
Cl30 0.00184 -0.00068 -0.00226
Cl31 0.00117 0.00086 0.00192
Cl32 -0.00165 0.00103 0.00071
Cl33 0.00080 0.00035 0.00020
Zn1 -0.00068 0.00033 -0.00064
Zn2 -0.00048 -0.00046 -0.00022
Zn3 -0.00170 -0.00035 -0.00211
Dy1 -0.00125 0.00465 0.00159
Dy2 0.00096 -0.00550 0.00099
Dy3 -0.00108 -0.00142 0.00125
Bi1 -0.00399 0.00989 -0.00099
Bi2 0.00084 0.00028 0.00217
Bi3 -0.00290 -0.00523 0.00540
Bi4 -0.00040 -0.00209 0.00014
Bi5 -0.00647 -0.01927 -0.01661
Bi6 0.00010 -0.00024 0.00367

Cl16 moved by 0.00149 0.00360 0.01449
Cl1 0.00068 -0.00130 0.00004
Cl2 0.00304 -0.00098 0.00041
Cl3 -0.00069 -0.00044 -0.00039
Cl4 -0.00208 0.00534 0.00751
Cl5 -0.00274 0.00024 -0.00203
Cl6 0.00066 0.00034 0.00203
Cl7 -0.00066 0.00177 -0.00177
Cl8 0.00009 0.00050 0.00217
Cl9 -0.00023 0.00056 -0.00002
Cl10 -0.00056 -0.00116 0.00079
Cl11 0.00021 0.00153 0.00081
Cl12 0.00101 -0.00086 0.00401
Cl13 0.00151 -0.00061 0.00169
Cl14 0.00087 -0.00185 -0.00129
Cl15 0.00198 -0.00547 0.00560
Cl16 -0.03507 -0.01841 -0.07068
Cl17 -0.00060 0.00000 -0.00074
Cl18 -0.00110 0.00249 -0.00110
Cl19 0.00322 0.00187 0.01715
Cl20 0.00200 -0.00144 -0.00025
Cl21 -0.00019 0.00033 -0.00079
Cl22 0.00076 -0.00387 0.00025
Cl23 -0.00005 0.00083 -0.00144
Cl24 0.00187 0.01142 0.00150
Cl25 0.00060 0.00179 0.00285
Cl26 -0.00087 0.00096 -0.00075
Cl27 -0.00231 0.00045 -0.00329
Cl28 -0.00109 0.00065 0.00098
Cl29 -0.00017 -0.00221 -0.00430
Cl30 -0.00111 0.00248 0.00034
Cl31 0.00115 0.00046 0.00310
Cl32 -0.00179 0.00122 0.00244
Cl33 0.00073 0.00107 0.00027
Zn1 -0.00041 -0.00040 -0.00396
Zn2 0.00005 -0.00034 -0.00234
Zn3 -0.00268 0.00003 -0.00442
Dy1 0.00156 -0.00231 0.00126
Dy2 0.01805 -0.00872 0.02316
Dy3 -0.00087 -0.00183 -0.00089
Bi1 0.00449 -0.00377 0.00223
Bi2 0.00076 0.00093 -0.00031
Bi3 0.00073 0.00590 -0.00630
Bi4 0.00038 -0.00066 0.00604
Bi5 0.00829 0.01429 0.02154
Bi6 0.00058 -0.00082 -0.00112

Cl16 moved by -0.00149 -0.00360 -0.01449
Cl1 0.00027 -0.00040 -0.00080
Cl2 -0.00155 0.00254 0.00013
Cl3 0.00018 -0.00009 -0.00283
Cl4 0.00175 -0.00772 -0.00701
Cl5 -0.00075 -0.00202 0.00423
Cl6 0.00001 -0.00140 -0.00513
Cl7 0.00029 0.00139 0.00184
Cl8 0.00004 0.00054 0.00196
Cl9 0.00018 0.00035 -0.00027
Cl10 -0.00133 -0.00062 -0.00142
Cl11 0.00248 -0.00192 -0.00286
Cl12 0.00241 -0.00066 -0.00008
Cl13 -0.00204 -0.00169 -0.00038
Cl14 0.00094 -0.00210 -0.00219
Cl15 -0.00210 0.00554 -0.00506
Cl16 0.03544 0.01717 0.07080
Cl17 -0.00030 0.00105 -0.00162
Cl18 0.00353 -0.00413 -0.00144
Cl19 -0.00580 -0.00174 -0.01776
Cl20 0.00079 -0.00207 -0.00211
Cl21 -0.00059 0.00052 -0.00194
Cl22 0.00039 0.00369 -0.00096
Cl23 0.00050 -0.00011 -0.00248
Cl24 -0.00241 -0.01050 -0.00090
Cl25 0.00130 0.00206 0.00103
Cl26 -0.00114 0.00078 -0.00005
Cl27 0.00063 0.00064 0.00322
Cl28 -0.00050 0.00000 -0.00096
Cl29 0.00167 0.00375 0.00345
Cl30 0.00071 0.00119 -0.00117
Cl31 0.00113 -0.00044 0.00168
Cl32 -0.00155 0.00078 -0.00070
Cl33 0.00071 0.00084 0.00012
Zn1 -0.00137 0.00011 -0.00046
Zn2 -0.00105 0.00052 0.00182
Zn3 0.00104 0.00209 0.00182
Dy1 -0.00105 0.00498 -0.00205
Dy2 -0.01918 0.01200 -0.02527
Dy3 -0.00112 -0.00182 0.00314
Bi1 -0.00155 -0.00027 -0.00280
Bi2 0.00084 -0.00043 0.00450
Bi3 -0.00368 -0.00167 0.01097
Bi4 0.00092 -0.00700 -0.00074
Bi5 -0.00835 -0.01482 -0.02605
Bi6 -0.00074 0.00107 0.00673

Cl17 moved by 0.01500 0.00001 0.00001
Cl1 0.00125 0.00000 -0.00005
Cl2 0.00070 0.00090 0.00032
Cl3 -0.00007 -0.00015 -0.00208
Cl4 -0.00009 -0.00138 0.00000
Cl5 -0.00187 -0.00104 0.00083
Cl6 0.00027 -0.00083 -0.00197
Cl7 -0.00041 0.00364 0.00096
Cl8 0.00000 0.00062 0.00208
Cl9 0.00003 0.00045 0.00004
Cl10 -0.00078 -0.00119 -0.00023
Cl11 0.00114 -0.00023 -0.00130
Cl12 0.00162 -0.00081 0.00209
Cl13 -0.00021 -0.00137 0.00074
Cl14 0.00675 -0.00085 -0.00441
Cl15 -0.00113 0.00104 -0.00114
Cl16 -0.00042 -0.00099 -0.00041
Cl17 -0.04501 -0.02112 -0.00834
Cl18 0.00110 -0.00072 -0.00147
Cl19 -0.00122 0.00001 0.00015
Cl20 0.00145 -0.00176 -0.00110
Cl21 -0.00186 0.00000 0.00077
Cl22 0.01223 -0.00336 0.00280
Cl23 0.00035 0.00010 -0.00191
Cl24 -0.00029 0.00057 0.00040
Cl25 0.00091 0.00190 0.00209
Cl26 -0.00036 -0.00314 -0.00590
Cl27 -0.00105 0.00034 0.00131
Cl28 -0.00090 -0.00227 0.00015
Cl29 0.00135 -0.00024 0.00051
Cl30 -0.00017 0.00187 -0.00013
Cl31 0.00115 -0.00002 0.00248
Cl32 -0.00222 0.00136 0.00048
Cl33 0.00263 0.00831 0.00371
Zn1 -0.00092 -0.00012 -0.00252
Zn2 -0.00053 0.00016 -0.00036
Zn3 -0.00086 0.00110 -0.00151
Dy1 0.00247 0.00194 0.00011
Dy2 -0.00015 0.00146 -0.00093
Dy3 0.00739 0.01479 -0.00732
Bi1 0.00165 -0.00242 -0.00084
Bi2 0.00275 0.00047 0.00185
Bi3 0.00006 0.00273 0.00303
Bi4 0.01312 -0.00074 0.01724
Bi5 0.00006 0.00088 -0.00275
Bi6 0.00010 0.00009 0.00255

Cl17 moved by -0.01500 -0.00001 -0.00001
Cl1 -0.00028 -0.00165 -0.00070
Cl2 0.00080 0.00072 0.00023
Cl3 -0.00043 -0.00038 -0.00114
Cl4 -0.00020 -0.00125 0.00022
Cl5 -0.00162 -0.00072 0.00140
Cl6 0.00038 -0.00025 -0.00122
Cl7 0.00004 -0.00044 -0.00084
Cl8 0.00013 0.00046 0.00204
Cl9 -0.00008 0.00047 -0.00035
Cl10 -0.00111 -0.00058 -0.00041
Cl11 0.00158 -0.00021 -0.00077
Cl12 0.00179 -0.00072 0.00185
Cl13 -0.00028 -0.00095 0.00058
Cl14 -0.00499 -0.00318 0.00104
Cl15 0.00093 -0.00085 0.00158
Cl16 -0.00031 -0.00082 -0.00015
Cl17 0.04411 0.02212 0.00654
Cl18 0.00127 -0.00091 -0.00099
Cl19 -0.00124 0.00010 -0.00011
Cl20 0.00135 -0.00175 -0.00127
Cl21 0.00105 0.00086 -0.00356
Cl22 -0.01125 0.00349 -0.00377
Cl23 0.00013 0.00066 -0.00201
Cl24 -0.00022 0.00047 0.00022
Cl25 0.00100 0.00195 0.00178
Cl26 -0.00166 0.00484 0.00507
Cl27 -0.00062 0.00072 -0.00135
Cl28 -0.00070 0.00290 -0.00013
Cl29 0.00013 0.00169 -0.00128
Cl30 -0.00023 0.00178 -0.00072
Cl31 0.00113 0.00004 0.00231
Cl32 -0.00113 0.00064 0.00125
Cl33 -0.00119 -0.00652 -0.00333
Zn1 -0.00085 -0.00018 -0.00188
Zn2 -0.00047 0.00002 -0.00014
Zn3 -0.00081 0.00101 -0.00106
Dy1 -0.00197 0.00073 -0.00096
Dy2 -0.00036 0.00123 -0.00107
Dy3 -0.00915 -0.01838 0.00952
Bi1 0.00130 -0.00168 0.00025
Bi2 -0.00120 0.00006 0.00244
Bi3 -0.00298 0.00145 0.00160
Bi4 -0.01178 -0.00699 -0.01244
Bi5 0.00026 -0.00015 -0.00138
Bi6 -0.00026 0.00014 0.00310

Cl17 moved by 0.00340 0.01461 0.00002
Cl1 0.00193 0.00220 0.00010
Cl2 0.00071 0.00087 0.00023
Cl3 -0.00095 -0.00073 0.00013
Cl4 -0.00004 0.00019 0.00023
Cl5 -0.00176 -0.00076 0.00126
Cl6 -0.00122 0.00183 -0.00034
Cl7 -0.00012 0.00053 0.00043
Cl8 0.00009 0.00054 0.00202
Cl9 -0.00006 0.00057 -0.00033
Cl10 -0.00099 -0.00009 -0.00046
Cl11 0.00076 0.00104 -0.00027
Cl12 0.00185 -0.00069 0.00155
Cl13 -0.00028 -0.00109 0.00055
Cl14 0.00474 -0.00390 -0.00381
Cl15 -0.00237 0.00522 -0.00701
Cl16 -0.00063 -0.00070 -0.00088
Cl17 -0.03115 -0.07913 0.01308
Cl18 0.00115 -0.00021 -0.00121
Cl19 -0.00126 0.00003 -0.00046
Cl20 0.00126 -0.00188 -0.00159
Cl21 -0.00060 -0.00297 -0.00209
Cl22 -0.00007 0.00126 -0.00362
Cl23 0.00155 0.00642 -0.00126
Cl24 -0.00025 0.00034 0.00023
Cl25 0.00117 0.00234 0.00156
Cl26 -0.00207 0.00065 0.00270
Cl27 -0.00090 0.00037 -0.00011
Cl28 -0.00237 0.00573 0.00051
Cl29 0.00097 0.00058 -0.00076
Cl30 -0.00015 0.00180 -0.00071
Cl31 0.00111 0.00013 0.00223
Cl32 -0.00310 0.00269 -0.00114
Cl33 0.00762 0.01236 0.00894
Zn1 -0.00092 -0.00041 -0.00172
Zn2 -0.00089 -0.00014 0.00107
Zn3 -0.00079 0.00092 -0.00054
Dy1 0.00173 -0.00010 -0.00350
Dy2 -0.00016 0.00112 -0.00055
Dy3 0.01098 0.04075 -0.02534
Bi1 0.00146 -0.00201 -0.00010
Bi2 0.00272 0.00221 -0.00180
Bi3 0.00071 -0.00305 0.00294
Bi4 0.00887 0.01112 0.01869
Bi5 0.00008 0.00057 -0.00108
Bi6 0.00163 -0.00653 0.00223

Cl17 moved by -0.00340 -0.01461 -0.00002
Cl1 -0.00095 -0.00383 -0.00083
Cl2 0.00078 0.00075 0.00033
Cl3 0.00044 0.00020 -0.00333
Cl4 -0.00025 -0.00283 -0.00001
Cl5 -0.00173 -0.00099 0.00098
Cl6 0.00184 -0.00287 -0.00288
Cl7 -0.00026 0.00274 -0.00029
Cl8 0.00005 0.00055 0.00210
Cl9 0.00001 0.00034 0.00004
Cl10 -0.00090 -0.00169 -0.00018
Cl11 0.00197 -0.00148 -0.00183
Cl12 0.00156 -0.00084 0.00240
Cl13 -0.00020 -0.00123 0.00078
Cl14 -0.00296 -0.00004 0.00033
Cl15 0.00217 -0.00491 0.00724
Cl16 -0.00010 -0.00112 0.00031
Cl17 0.03112 0.08268 -0.01697
Cl18 0.00121 -0.00141 -0.00126
Cl19 -0.00120 0.00008 0.00050
Cl20 0.00154 -0.00163 -0.00077
Cl21 -0.00019 0.00385 -0.00066
Cl22 0.00131 -0.00143 0.00290
Cl23 -0.00111 -0.00575 -0.00269
Cl24 -0.00026 0.00070 0.00040
Cl25 0.00073 0.00150 0.00232
Cl26 0.00007 0.00116 -0.00347
Cl27 -0.00078 0.00068 0.00011
Cl28 0.00082 -0.00518 -0.00051
Cl29 0.00053 0.00084 0.00002
Cl30 -0.00026 0.00186 -0.00011
Cl31 0.00117 -0.00012 0.00256
Cl32 -0.00022 -0.00072 0.00290
Cl33 -0.00645 -0.01083 -0.00875
Zn1 -0.00085 0.00013 -0.00270
Zn2 -0.00011 0.00033 -0.00160
Zn3 -0.00088 0.00119 -0.00205
Dy1 -0.00125 0.00271 0.00270
Dy2 -0.00035 0.00157 -0.00147
Dy3 -0.01365 -0.04676 0.02967
Bi1 0.00150 -0.00211 -0.00053
Bi2 -0.00108 -0.00171 0.00600
Bi3 -0.00359 0.00730 0.00173
Bi4 -0.00766 -0.01869 -0.01380
Bi5 0.00023 0.00019 -0.00308
Bi6 -0.00181 0.00681 0.00345

Cl17 moved by 0.00149 0.00360 0.01449
Cl1 0.00067 0.00287 -0.00090
Cl2 0.00067 0.00096 0.00077
Cl3 -0.00152 -0.00033 0.00123
Cl4 -0.00018 -0.00077 -0.00050
Cl5 -0.00162 -0.00032 0.00235
Cl6 0.00024 -0.00114 -0.00521
Cl7 -0.00099 0.00939 0.00328
Cl8 -0.00044 0.00084 0.00306
Cl9 0.00047 0.00026 0.00196
Cl10 -0.00115 0.00121 -0.00064
Cl11 0.00143 -0.00022 -0.00413
Cl12 0.00128 -0.00117 0.00325
Cl13 0.00014 -0.00194 0.00134
Cl14 -0.00051 -0.00287 -0.00053
Cl15 0.00104 -0.00486 0.00331
Cl16 -0.00019 -0.00130 0.00010
Cl17 -0.01655 -0.00327 -0.07903
Cl18 0.00089 -0.00023 -0.00167
Cl19 -0.00121 0.00007 0.00179
Cl20 0.00190 -0.00169 -0.00018
Cl21 -0.00270 -0.00080 0.01513
Cl22 0.00412 -0.00307 -0.00108
Cl23 -0.00135 -0.00507 -0.00252
Cl24 -0.00046 0.00092 0.00089
Cl25 0.00051 0.00130 0.00313
Cl26 -0.00395 0.00731 0.00702
Cl27 -0.00104 -0.00003 0.00464
Cl28 -0.00013 -0.00001 -0.00373
Cl29 0.00283 -0.00314 0.00320
Cl30 -0.00017 0.00189 0.00154
Cl31 0.00126 -0.00032 0.00317
Cl32 -0.00136 -0.00028 0.00212
Cl33 0.00477 0.00945 -0.00080
Zn1 -0.00100 0.00017 -0.00477
Zn2 -0.00045 0.00077 -0.00229
Zn3 -0.00104 0.00154 -0.00398
Dy1 0.00226 -0.00344 0.00421
Dy2 0.00000 0.00106 -0.00284
Dy3 -0.00090 -0.00050 0.01754
Bi1 0.00169 -0.00289 -0.00556
Bi2 0.00643 -0.00735 -0.00047
Bi3 -0.00209 0.00507 0.00816
Bi4 0.01017 0.00038 0.02644
Bi5 -0.00021 0.00209 -0.00680
Bi6 -0.00154 -0.00057 0.00799

Cl17 moved by -0.00149 -0.00360 -0.01449
Cl1 0.00029 -0.00450 0.00015
Cl2 0.00083 0.00065 -0.00022
Cl3 0.00101 -0.00020 -0.00443
Cl4 -0.00010 -0.00188 0.00073
Cl5 -0.00186 -0.00144 -0.00012
Cl6 0.00041 0.00006 0.00204
Cl7 0.00064 -0.00638 -0.00324
Cl8 0.00058 0.00024 0.00105
Cl9 -0.00052 0.00065 -0.00228
Cl10 -0.00075 -0.00299 -0.00001
Cl11 0.00129 -0.00022 0.00208
Cl12 0.00214 -0.00035 0.00067
Cl13 -0.00064 -0.00036 -0.00003
Cl14 0.00236 -0.00111 -0.00299
Cl15 -0.00124 0.00516 -0.00295
Cl16 -0.00054 -0.00051 -0.00065
Cl17 0.01693 0.00521 0.07900
Cl18 0.00148 -0.00141 -0.00077
Cl19 -0.00125 0.00004 -0.00177
Cl20 0.00089 -0.00182 -0.00220
Cl21 0.00188 0.00155 -0.01731
Cl22 -0.00300 0.00297 0.00045
Cl23 0.00182 0.00582 -0.00139
Cl24 -0.00005 0.00011 -0.00027
Cl25 0.00140 0.00255 0.00073
Cl26 0.00208 -0.00576 -0.00806
Cl27 -0.00062 0.00110 -0.00477
Cl28 -0.00146 0.00074 0.00376
Cl29 -0.00142 0.00470 -0.00404
Cl30 -0.00024 0.00177 -0.00240
Cl31 0.00101 0.00034 0.00161
Cl32 -0.00201 0.00230 -0.00043
Cl33 -0.00341 -0.00766 0.00126
Zn1 -0.00077 -0.00048 0.00041
Zn2 -0.00056 -0.00058 0.00183
Zn3 -0.00063 0.00056 0.00143
Dy1 -0.00179 0.00614 -0.00518
Dy2 -0.00051 0.00164 0.00084
Dy3 -0.00118 -0.00349 -0.01521
Bi1 0.00126 -0.00119 0.00502
Bi2 -0.00482 0.00789 0.00477
Bi3 -0.00082 -0.00085 -0.00364
Bi4 -0.01003 -0.00839 -0.02383
Bi5 0.00053 -0.00139 0.00272
Bi6 0.00137 0.00078 -0.00233

Cl18 moved by 0.01500 0.00001 0.00001
Cl1 0.00044 -0.00071 -0.00044
Cl2 0.00067 -0.00204 0.00398
Cl3 -0.00027 -0.00025 -0.00158
Cl4 0.00803 0.00029 0.00365
Cl5 0.00088 0.00819 -0.00302
Cl6 0.00062 0.00021 0.00111
Cl7 -0.00008 -0.00204 -0.00061
Cl8 0.00003 0.00193 0.00164
Cl9 -0.00010 0.00030 -0.00017
Cl10 -0.00130 -0.00051 -0.00035
Cl11 -0.00069 -0.00017 -0.00510
Cl12 0.00173 -0.00077 0.00191
Cl13 -0.00132 -0.00047 0.00178
Cl14 0.00094 -0.00201 -0.00169
Cl15 0.00322 -0.00014 -0.00059
Cl16 0.01191 -0.00459 -0.00316
Cl17 -0.00053 0.00052 -0.00148
Cl18 -0.05346 -0.01717 0.00132
Cl19 -0.00093 -0.00047 -0.00030
Cl20 0.00138 -0.00177 -0.00121
Cl21 -0.00035 0.00040 -0.00139
Cl22 0.00038 -0.00210 0.00025
Cl23 0.00019 0.00037 -0.00204
Cl24 -0.00033 0.00050 0.00034
Cl25 0.00095 0.00191 0.00194
Cl26 -0.00097 0.00023 -0.00044
Cl27 -0.00100 0.00033 -0.00005
Cl28 -0.00084 0.00020 -0.00010
Cl29 0.00062 0.00083 -0.00030
Cl30 -0.00019 0.00171 -0.00033
Cl31 0.00112 -0.00003 0.00240
Cl32 -0.00164 0.00086 0.00076
Cl33 0.00042 0.00113 0.00025
Zn1 -0.00090 -0.00011 -0.00218
Zn2 -0.00056 0.00011 -0.00019
Zn3 -0.00066 0.00117 -0.00114
Dy1 0.00902 0.01533 0.00877
Dy2 0.01195 0.00305 -0.01657
Dy3 -0.00110 -0.00172 0.00112
Bi1 0.00345 -0.00117 -0.00014
Bi2 0.00081 0.00026 0.00184
Bi3 0.00478 0.00058 0.00541
Bi4 0.00075 -0.00270 0.00400
Bi5 0.00128 0.00107 -0.00194
Bi6 0.00163 -0.00052 0.00401

Cl18 moved by -0.01500 -0.00001 -0.00001
Cl1 0.00050 -0.00097 -0.00032
Cl2 0.00084 0.00369 -0.00346
Cl3 -0.00023 -0.00027 -0.00165
Cl4 -0.00823 -0.00284 -0.00327
Cl5 -0.00439 -0.00984 0.00521
Cl6 0.00003 -0.00129 -0.00427
Cl7 -0.00027 0.00524 0.00071
Cl8 0.00011 -0.00085 0.00248
Cl9 0.00005 0.00062 -0.00013
Cl10 -0.00060 -0.00127 -0.00029
Cl11 0.00342 -0.00027 0.00291
Cl12 0.00168 -0.00075 0.00203
Cl13 0.00084 -0.00181 -0.00043
Cl14 0.00087 -0.00194 -0.00178
Cl15 -0.00342 0.00030 0.00101
Cl16 -0.01250 0.00257 0.00236
Cl17 -0.00037 0.00054 -0.00089
Cl18 0.05551 0.01573 -0.00343
Cl19 -0.00154 0.00059 0.00035
Cl20 0.00141 -0.00174 -0.00117
Cl21 -0.00043 0.00046 -0.00135
Cl22 0.00075 0.00198 -0.00096
Cl23 0.00026 0.00034 -0.00189
Cl24 -0.00018 0.00052 0.00028
Cl25 0.00096 0.00194 0.00193
Cl26 -0.00106 0.00147 -0.00034
Cl27 -0.00067 0.00073 0.00000
Cl28 -0.00075 0.00044 0.00011
Cl29 0.00085 0.00065 -0.00048
Cl30 -0.00022 0.00195 -0.00051
Cl31 0.00116 0.00005 0.00238
Cl32 -0.00171 0.00114 0.00096
Cl33 0.00103 0.00076 0.00016
Zn1 -0.00087 -0.00018 -0.00221
Zn2 -0.00044 0.00007 -0.00031
Zn3 -0.00101 0.00093 -0.00143
Dy1 -0.00871 -0.01261 -0.00960
Dy2 -0.01243 -0.00036 0.01405
Dy3 -0.00090 -0.00193 0.00114
Bi1 -0.00051 -0.00292 -0.00045
Bi2 0.00080 0.00023 0.00238
Bi3 -0.00746 0.00339 -0.00052
Bi4 0.00054 -0.00497 0.00121
Bi5 -0.00096 -0.00031 -0.00217
Bi6 -0.00179 0.00078 0.00164

Cl18 moved by 0.00340 0.01461 0.00002
Cl1 0.00035 -0.00096 -0.00039
Cl2 -0.00010 0.00109 -0.00223
Cl3 -0.00018 -0.00019 -0.00176
Cl4 0.00480 -0.00415 0.00272
Cl5 0.00749 0.01293 -0.00866
Cl6 -0.00016 -0.00190 -0.00577
Cl7 -0.00216 0.00816 0.00031
Cl8 -0.00001 -0.00020 0.00213
Cl9 -0.00018 0.00075 -0.00087
Cl10 -0.00087 -0.00067 -0.00071
Cl11 0.00086 -0.00313 -0.00147
Cl12 0.00169 -0.00077 0.00202
Cl13 -0.00182 0.00264 0.00736
Cl14 0.00081 -0.00157 -0.00158
Cl15 -0.00095 0.00577 -0.00026
Cl16 -0.00090 -0.00037 0.00244
Cl17 -0.00038 0.00111 -0.00080
Cl18 -0.02751 -0.06945 -0.01413
Cl19 -0.00084 -0.00063 -0.00025
Cl20 0.00145 -0.00176 -0.00103
Cl21 -0.00046 0.00064 -0.00126
Cl22 0.00078 0.00254 -0.00076
Cl23 0.00045 -0.00020 -0.00192
Cl24 -0.00019 0.00204 0.00048
Cl25 0.00096 0.00195 0.00192
Cl26 -0.00015 0.00605 -0.00109
Cl27 -0.00148 0.00165 -0.00038
Cl28 -0.00058 -0.00016 0.00215
Cl29 -0.00063 0.00263 -0.00045
Cl30 -0.00027 0.00250 -0.00038
Cl31 0.00102 0.00017 0.00248
Cl32 -0.00173 0.00076 0.00108
Cl33 -0.00052 0.00285 0.00148
Zn1 -0.00088 -0.00062 -0.00211
Zn2 -0.00047 0.00008 -0.00037
Zn3 -0.00070 0.00112 -0.00156
Dy1 0.00890 0.03311 0.01912
Dy2 0.00480 0.01324 -0.01023
Dy3 -0.00078 -0.00219 -0.00022
Bi1 0.00326 -0.00418 0.00277
Bi2 0.00078 -0.00071 0.00244
Bi3 0.00361 0.00369 0.00827
Bi4 0.00192 -0.01225 0.00151
Bi5 0.00197 -0.00356 -0.00341
Bi6 -0.00101 0.00215 0.00339

Cl18 moved by -0.00340 -0.01461 -0.00002
Cl1 0.00060 -0.00073 -0.00036
Cl2 0.00160 0.00047 0.00279
Cl3 -0.00032 -0.00033 -0.00146
Cl4 -0.00505 0.00150 -0.00251
Cl5 -0.01067 -0.01432 0.01063
Cl6 0.00081 0.00082 0.00260
Cl7 0.00174 -0.00487 -0.00022
Cl8 0.00015 0.00123 0.00201
Cl9 0.00013 0.00016 0.00057
Cl10 -0.00102 -0.00111 0.00008
Cl11 0.00187 0.00268 -0.00067
Cl12 0.00172 -0.00075 0.00192
Cl13 0.00134 -0.00498 -0.00619
Cl14 0.00099 -0.00237 -0.00189
Cl15 0.00070 -0.00564 0.00071
Cl16 0.00007 -0.00135 -0.00301
Cl17 -0.00052 -0.00005 -0.00155
Cl18 0.02913 0.06570 0.01047
Cl19 -0.00163 0.00077 0.00031
Cl20 0.00134 -0.00175 -0.00133
Cl21 -0.00032 0.00022 -0.00147
Cl22 0.00035 -0.00261 0.00003
Cl23 0.00001 0.00091 -0.00200
Cl24 -0.00031 -0.00100 0.00014
Cl25 0.00094 0.00190 0.00196
Cl26 -0.00185 -0.00428 0.00028
Cl27 -0.00019 -0.00059 0.00031
Cl28 -0.00100 0.00080 -0.00209
Cl29 0.00215 -0.00123 -0.00035
Cl30 -0.00013 0.00115 -0.00047
Cl31 0.00126 -0.00015 0.00231
Cl32 -0.00162 0.00124 0.00066
Cl33 0.00193 -0.00094 -0.00106
Zn1 -0.00089 0.00033 -0.00229
Zn2 -0.00053 0.00010 -0.00014
Zn3 -0.00097 0.00097 -0.00102
Dy1 -0.00787 -0.02851 -0.01831
Dy2 -0.00527 -0.01063 0.00807
Dy3 -0.00120 -0.00146 0.00245
Bi1 -0.00030 0.00015 -0.00333
Bi2 0.00083 0.00121 0.00176
Bi3 -0.00655 0.00044 -0.00362
Bi4 -0.00061 0.00453 0.00371
Bi5 -0.00168 0.00424 -0.00068
Bi6 0.00085 -0.00187 0.00225

Cl18 moved by 0.00149 0.00360 0.01449
Cl1 0.00079 -0.00194 0.00036
Cl2 0.00335 -0.00577 0.00606
Cl3 -0.00075 -0.00051 -0.00015
Cl4 0.00449 -0.00118 0.00223
Cl5 -0.00319 -0.00567 -0.00339
Cl6 0.00077 -0.00028 0.00048
Cl7 -0.00178 0.00348 -0.00355
Cl8 0.00041 -0.00417 0.00377
Cl9 0.00014 -0.00027 0.00083
Cl10 0.00013 -0.00216 0.00138
Cl11 0.00478 -0.00194 0.02183
Cl12 0.00122 -0.00090 0.00332
Cl13 -0.00185 0.00810 0.00903
Cl14 0.00079 -0.00169 -0.00135
Cl15 0.00246 -0.00225 -0.00065
Cl16 -0.00435 0.00358 -0.00019
Cl17 -0.00067 0.00075 -0.00155
Cl18 -0.00654 -0.03166 -0.08808
Cl19 -0.00249 0.00275 0.00294
Cl20 0.00190 -0.00135 0.00009
Cl21 -0.00015 0.00039 -0.00082
Cl22 0.00031 -0.00163 -0.00047
Cl23 0.00001 0.00114 -0.00125
Cl24 0.00009 0.00061 0.00003
Cl25 0.00050 0.00158 0.00311
Cl26 0.00084 0.00663 -0.00184
Cl27 -0.00169 0.00153 -0.00291
Cl28 -0.00081 0.00058 0.00157
Cl29 0.00039 0.00166 -0.00395
Cl30 -0.00004 0.00150 0.00016
Cl31 0.00107 0.00034 0.00314
Cl32 -0.00190 0.00158 0.00292
Cl33 -0.00022 0.00253 0.00072
Zn1 -0.00051 0.00041 -0.00420
Zn2 -0.00021 -0.00026 -0.00286
Zn3 -0.00122 0.00084 -0.00434
Dy1 0.00728 0.02201 0.02879
Dy2 -0.00484 0.00346 0.01172
Dy3 -0.00089 -0.00296 -0.00094
Bi1 0.00116 0.00307 0.00164
Bi2 0.00067 0.00157 -0.00012
Bi3 -0.00174 0.00758 0.01197
Bi4 0.00210 -0.00545 0.00739
Bi5 0.00244 -0.00565 0.00140
Bi6 -0.00226 0.00001 -0.00425

Cl18 moved by -0.00149 -0.00360 -0.01449
Cl1 0.00016 0.00024 -0.00112
Cl2 -0.00192 0.00754 -0.00566
Cl3 0.00026 -0.00001 -0.00308
Cl4 -0.00469 -0.00146 -0.00200
Cl5 -0.00035 0.00382 0.00574
Cl6 -0.00011 -0.00082 -0.00373
Cl7 0.00141 -0.00035 0.00364
Cl8 -0.00029 0.00533 0.00032
Cl9 -0.00019 0.00119 -0.00113
Cl10 -0.00202 0.00036 -0.00202
Cl11 -0.00201 0.00146 -0.02310
Cl12 0.00219 -0.00063 0.00062
Cl13 0.00140 -0.01069 -0.00801
Cl14 0.00101 -0.00225 -0.00214
Cl15 -0.00265 0.00251 0.00105
Cl16 0.00359 -0.00539 -0.00029
Cl17 -0.00023 0.00031 -0.00082
Cl18 0.00740 0.02832 0.08532
Cl19 0.00004 -0.00267 -0.00293
Cl20 0.00089 -0.00216 -0.00246
Cl21 -0.00063 0.00047 -0.00193
Cl22 0.00083 0.00158 -0.00026
Cl23 0.00045 -0.00043 -0.00267
Cl24 -0.00061 0.00044 0.00060
Cl25 0.00141 0.00227 0.00076
Cl26 -0.00282 -0.00479 0.00104
Cl27 0.00002 -0.00048 0.00289
Cl28 -0.00078 0.00005 -0.00156
Cl29 0.00107 -0.00018 0.00320
Cl30 -0.00037 0.00216 -0.00099
Cl31 0.00121 -0.00033 0.00164
Cl32 -0.00145 0.00043 -0.00120
Cl33 0.00165 -0.00062 -0.00032
Zn1 -0.00127 -0.00071 -0.00019
Zn2 -0.00079 0.00044 0.00237
Zn3 -0.00045 0.00126 0.00179
Dy1 -0.00629 -0.01746 -0.02850
Dy2 0.00511 -0.00054 -0.01519
Dy3 -0.00110 -0.00070 0.00321
Bi1 0.00179 -0.00722 -0.00228
Bi2 0.00094 -0.00107 0.00437
Bi3 -0.00089 -0.00358 -0.00707
Bi4 -0.00077 -0.00233 -0.00217
Bi5 -0.00217 0.00639 -0.00561
Bi6 0.00202 0.00028 0.00987

Cl19 moved by 0.01500 0.00001 0.00001
Cl1 0.00048 -0.00082 -0.00038
Cl2 0.00253 0.00161 0.00082
Cl3 -0.00024 -0.00025 -0.00162
Cl4 -0.00025 -0.00111 0.00019
Cl5 -0.00208 -0.00228 0.00076
Cl6 0.00034 -0.00048 -0.00142
Cl7 -0.00012 0.00150 0.00005
Cl8 0.00042 -0.00419 0.00184
Cl9 -0.00019 0.00046 -0.00029
Cl10 -0.00092 -0.00085 -0.00025
Cl11 0.00125 -0.00010 -0.00110
Cl12 0.00258 -0.00016 0.00110
Cl13 0.01048 0.00431 -0.00743
Cl14 0.00091 -0.00195 -0.00175
Cl15 -0.00009 0.00003 0.00032
Cl16 -0.00216 -0.00125 0.00465
Cl17 -0.00044 0.00049 -0.00115
Cl18 0.00149 -0.00048 -0.00265
Cl19 -0.07529 -0.01162 -0.02152
Cl20 0.01340 -0.00080 0.00115
Cl21 -0.00036 0.00043 -0.00135
Cl22 0.00062 -0.00018 -0.00023
Cl23 0.00024 0.00035 -0.00195
Cl24 -0.00037 -0.00048 0.00010
Cl25 0.00100 0.00200 0.00190
Cl26 -0.00099 0.00073 -0.00044
Cl27 -0.00062 0.00068 0.00000
Cl28 -0.00080 0.00032 0.00005
Cl29 0.00028 0.00076 0.00040
Cl30 -0.00007 -0.00016 -0.00028
Cl31 0.00129 0.00358 0.00451
Cl32 -0.00167 0.00103 0.00110
Cl33 0.00074 0.00091 0.00021
Zn1 0.00006 0.00006 -0.00144
Zn2 -0.00153 -0.00064 -0.00071
Zn3 0.02881 0.01326 0.03611
Dy1 0.00032 0.00159 0.00001
Dy2 0.01646 -0.00660 -0.01264
Dy3 -0.00108 -0.00175 0.00109
Bi1 0.00075 -0.00116 -0.00044
Bi2 0.00076 0.00017 0.00207
Bi3 -0.00091 0.00188 0.00138
Bi4 0.00051 -0.00357 0.00259
Bi5 0.00451 0.00466 -0.00603
Bi6 -0.00006 0.00003 0.00272

Cl19 moved by -0.01500 -0.00001 -0.00001
Cl1 0.00046 -0.00087 -0.00038
Cl2 -0.00099 0.00006 -0.00024
Cl3 -0.00026 -0.00028 -0.00161
Cl4 -0.00003 -0.00153 0.00003
Cl5 -0.00141 0.00054 0.00148
Cl6 0.00031 -0.00060 -0.00177
Cl7 -0.00025 0.00168 0.00006
Cl8 -0.00024 0.00527 0.00227
Cl9 0.00013 0.00045 -0.00002
Cl10 -0.00098 -0.00093 -0.00039
Cl11 0.00148 -0.00035 -0.00097
Cl12 0.00078 -0.00138 0.00292
Cl13 -0.01120 -0.00677 0.00900
Cl14 0.00090 -0.00200 -0.00173
Cl15 -0.00011 0.00019 0.00009
Cl16 0.00139 -0.00057 -0.00525
Cl17 -0.00046 0.00056 -0.00121
Cl18 0.00088 -0.00115 0.00019
Cl19 0.07362 0.01197 0.02253
Cl20 -0.01056 -0.00270 -0.00373
Cl21 -0.00043 0.00043 -0.00138
Cl22 0.00052 0.00009 -0.00049
Cl23 0.00022 0.00036 -0.00197
Cl24 -0.00013 0.00153 0.00053
Cl25 0.00090 0.00185 0.00197
Cl26 -0.00102 0.00101 -0.00035
Cl27 -0.00108 0.00038 -0.00005
Cl28 -0.00079 0.00032 -0.00002
Cl29 0.00120 0.00071 -0.00120
Cl30 -0.00034 0.00379 -0.00057
Cl31 0.00100 -0.00355 0.00027
Cl32 -0.00168 0.00096 0.00062
Cl33 0.00070 0.00099 0.00020
Zn1 -0.00181 -0.00037 -0.00294
Zn2 0.00055 0.00083 0.00024
Zn3 -0.03088 -0.01173 -0.04041
Dy1 0.00017 0.00109 -0.00089
Dy2 -0.01728 0.00973 0.01128
Dy3 -0.00090 -0.00190 0.00116
Bi1 0.00220 -0.00296 -0.00012
Bi2 0.00084 0.00033 0.00215
Bi3 -0.00200 0.00233 0.00322
Bi4 0.00080 -0.00414 0.00262
Bi5 -0.00413 -0.00392 0.00193
Bi6 -0.00011 0.00024 0.00293

Cl19 moved by 0.00340 0.01461 0.00002
Cl1 0.00048 -0.00085 -0.00033
Cl2 0.00154 0.00383 0.00050
Cl3 -0.00014 -0.00025 -0.00176
Cl4 -0.00019 -0.00158 0.00034
Cl5 -0.00169 0.00043 0.00205
Cl6 0.00032 -0.00049 -0.00125
Cl7 -0.00029 0.00208 0.00052
Cl8 -0.00701 0.01538 0.00445
Cl9 -0.00067 0.00173 -0.00112
Cl10 -0.00076 -0.00080 0.00003
Cl11 0.00146 -0.00029 -0.00049
Cl12 0.00215 -0.00194 0.00273
Cl13 0.00574 -0.00205 -0.00422
Cl14 0.00090 -0.00196 -0.00166
Cl15 0.00003 -0.00018 0.00029
Cl16 -0.00015 -0.00383 0.00328
Cl17 -0.00049 0.00050 -0.00114
Cl18 0.00074 -0.00132 0.00139
Cl19 -0.02920 -0.04535 -0.02929
Cl20 0.00296 -0.00271 -0.00083
Cl21 -0.00040 0.00035 -0.00135
Cl22 0.00038 -0.00043 -0.00066
Cl23 0.00020 0.00037 -0.00186
Cl24 -0.00129 0.00416 0.00104
Cl25 0.00075 0.00184 0.00218
Cl26 -0.00107 0.00140 -0.00035
Cl27 -0.00282 0.00259 -0.00103
Cl28 -0.00080 0.00034 0.00024
Cl29 0.00203 0.00070 -0.00470
Cl30 -0.00070 0.00474 -0.00155
Cl31 0.00424 0.00995 0.00705
Cl32 -0.00168 0.00097 0.00110
Cl33 0.00070 0.00115 0.00040
Zn1 0.00121 -0.00273 -0.00205
Zn2 -0.00025 0.00056 -0.00051
Zn3 0.01700 0.01291 0.02461
Dy1 0.00026 0.00053 -0.00187
Dy2 -0.00068 0.00809 -0.00136
Dy3 -0.00097 -0.00176 0.00073
Bi1 0.00592 -0.00915 -0.00136
Bi2 0.00067 0.00005 0.00223
Bi3 -0.00123 0.00408 0.00116
Bi4 0.00115 -0.00471 0.00319
Bi5 0.00184 0.00352 -0.00067
Bi6 -0.00020 0.00012 0.00191

Cl19 moved by -0.00340 -0.01461 -0.00002
Cl1 0.00047 -0.00084 -0.00042
Cl2 0.00001 -0.00216 0.00008
Cl3 -0.00036 -0.00028 -0.00146
Cl4 -0.00009 -0.00106 -0.00012
Cl5 -0.00180 -0.00221 0.00018
Cl6 0.00033 -0.00059 -0.00193
Cl7 -0.00008 0.00109 -0.00040
Cl8 0.00695 -0.01394 -0.00028
Cl9 0.00061 -0.00081 0.00080
Cl10 -0.00114 -0.00098 -0.00067
Cl11 0.00127 -0.00015 -0.00158
Cl12 0.00122 0.00043 0.00133
Cl13 -0.00628 -0.00022 0.00556
Cl14 0.00091 -0.00199 -0.00181
Cl15 -0.00022 0.00040 0.00012
Cl16 -0.00059 0.00200 -0.00393
Cl17 -0.00041 0.00055 -0.00121
Cl18 0.00164 -0.00031 -0.00383
Cl19 0.02747 0.04537 0.02955
Cl20 -0.00012 -0.00078 -0.00149
Cl21 -0.00038 0.00050 -0.00139
Cl22 0.00076 0.00035 -0.00005
Cl23 0.00026 0.00034 -0.00205
Cl24 0.00075 -0.00314 -0.00044
Cl25 0.00115 0.00203 0.00168
Cl26 -0.00094 0.00034 -0.00044
Cl27 0.00119 -0.00155 0.00101
Cl28 -0.00078 0.00030 -0.00021
Cl29 -0.00059 0.00077 0.00402
Cl30 0.00031 -0.00112 0.00071
Cl31 -0.00206 -0.01010 -0.00239
Cl32 -0.00167 0.00103 0.00064
Cl33 0.00074 0.00074 0.00002
Zn1 -0.00299 0.00241 -0.00232
Zn2 -0.00073 -0.00042 -0.00001
Zn3 -0.01903 -0.01064 -0.02794
Dy1 0.00023 0.00216 0.00099
Dy2 0.00010 -0.00528 -0.00049
Dy3 -0.00102 -0.00188 0.00149
Bi1 -0.00293 0.00505 0.00078
Bi2 0.00093 0.00046 0.00198
Bi3 -0.00170 0.00010 0.00343
Bi4 0.00015 -0.00299 0.00198
Bi5 -0.00158 -0.00313 -0.00319
Bi6 0.00004 0.00013 0.00371

Cl19 moved by 0.00149 0.00360 0.01449
Cl1 0.00073 -0.00115 0.00006
Cl2 0.00063 0.00468 -0.00043
Cl3 -0.00048 -0.00047 -0.00092
Cl4 -0.00036 -0.00102 0.00084
Cl5 -0.00155 0.00180 0.00199
Cl6 0.00016 0.00018 0.00097
Cl7 -0.00022 0.00199 0.00072
Cl8 -0.00127 0.00464 -0.00030
Cl9 -0.00090 0.00205 -0.00279
Cl10 -0.00046 -0.00097 0.00079
Cl11 0.00124 0.00006 0.00118
Cl12 -0.00134 -0.00052 0.01795
Cl13 -0.00497 -0.00515 0.00128
Cl14 0.00085 -0.00218 -0.00092
Cl15 -0.00020 -0.00044 0.00084
Cl16 0.00002 -0.00450 0.01928
Cl17 -0.00033 0.00001 0.00072
Cl18 0.00077 -0.00114 0.00238
Cl19 -0.03055 -0.03519 -0.11096
Cl20 0.00374 -0.00028 0.00382
Cl21 -0.00020 -0.00013 -0.00047
Cl22 0.00040 -0.00070 0.00081
Cl23 -0.00029 0.00099 -0.00086
Cl24 -0.00093 -0.00144 -0.00070
Cl25 0.00089 0.00349 0.00182
Cl26 -0.00106 0.00098 0.00007
Cl27 0.00009 -0.00040 0.00043
Cl28 -0.00090 0.00032 0.00158
Cl29 0.00030 0.00030 0.00189
Cl30 -0.00048 0.00374 -0.00349
Cl31 0.00406 0.01191 0.00591
Cl32 -0.00198 0.00146 0.00324
Cl33 0.00065 0.00076 0.00162
Zn1 0.00235 -0.00420 0.00022
Zn2 0.00275 -0.00333 -0.00319
Zn3 0.03456 0.01718 0.04876
Dy1 0.00043 0.00026 -0.00366
Dy2 -0.00762 0.00743 0.01346
Dy3 -0.00057 -0.00081 -0.00353
Bi1 0.00208 -0.00635 0.00383
Bi2 0.00046 0.00100 -0.00001
Bi3 -0.00087 0.00259 -0.00419
Bi4 0.00030 -0.00301 -0.00059
Bi5 -0.00033 0.00682 0.00235
Bi6 0.00039 -0.00126 -0.00179

Cl19 moved by -0.00149 -0.00360 -0.01449
Cl1 0.00021 -0.00054 -0.00082
Cl2 0.00087 -0.00298 0.00097
Cl3 -0.00002 -0.00006 -0.00230
Cl4 0.00007 -0.00161 -0.00062
Cl5 -0.00194 -0.00354 0.00024
Cl6 0.00050 -0.00127 -0.00415
Cl7 -0.00015 0.00119 -0.00063
Cl8 0.00144 -0.00363 0.00436
Cl9 0.00085 -0.00113 0.00249
Cl10 -0.00143 -0.00081 -0.00142
Cl11 0.00149 -0.00050 -0.00324
Cl12 0.00481 -0.00097 -0.01442
Cl13 0.00451 0.00282 -0.00004
Cl14 0.00096 -0.00176 -0.00256
Cl15 0.00000 0.00064 -0.00043
Cl16 -0.00071 0.00261 -0.01914
Cl17 -0.00057 0.00104 -0.00309
Cl18 0.00160 -0.00050 -0.00482
Cl19 0.03226 0.03642 0.11396
Cl20 -0.00095 -0.00324 -0.00622
Cl21 -0.00058 0.00100 -0.00227
Cl22 0.00074 0.00061 -0.00154
Cl23 0.00075 -0.00028 -0.00307
Cl24 0.00043 0.00248 0.00133
Cl25 0.00101 0.00036 0.00206
Cl26 -0.00095 0.00077 -0.00086
Cl27 -0.00178 0.00147 -0.00050
Cl28 -0.00069 0.00032 -0.00155
Cl29 0.00117 0.00117 -0.00270
Cl30 0.00007 -0.00005 0.00264
Cl31 -0.00187 -0.01204 -0.00116
Cl32 -0.00136 0.00054 -0.00150
Cl33 0.00079 0.00114 -0.00121
Zn1 -0.00413 0.00390 -0.00463
Zn2 -0.00378 0.00352 0.00266
Zn3 -0.03961 -0.01658 -0.05538
Dy1 0.00006 0.00241 0.00280
Dy2 0.00631 -0.00410 -0.01456
Dy3 -0.00143 -0.00284 0.00579
Bi1 0.00086 0.00220 -0.00437
Bi2 0.00114 -0.00050 0.00422
Bi3 -0.00202 0.00165 0.00876
Bi4 0.00100 -0.00470 0.00582
Bi5 0.00063 -0.00617 -0.00634
Bi6 -0.00056 0.00153 0.00743

Cl20 moved by 0.01500 0.00001 0.00001
Cl1 0.00054 -0.00077 -0.00028
Cl2 0.00083 0.00114 0.00038
Cl3 -0.00023 -0.00032 -0.00175
Cl4 -0.00015 -0.00130 0.00028
Cl5 -0.00177 -0.00078 0.00146
Cl6 0.00021 -0.00033 -0.00101
Cl7 -0.00014 0.00165 0.00040
Cl8 0.00007 0.00095 0.00233
Cl9 0.00034 -0.00013 -0.00020
Cl10 -0.00100 -0.00086 -0.00028
Cl11 0.00135 -0.00018 -0.00048
Cl12 0.03016 -0.00372 0.00163
Cl13 0.00010 -0.00151 0.00175
Cl14 0.00084 -0.00207 -0.00165
Cl15 -0.00015 0.00011 0.00034
Cl16 -0.00046 -0.00094 0.00037
Cl17 -0.00040 0.00037 -0.00062
Cl18 0.00117 -0.00075 -0.00072
Cl19 0.01075 -0.00117 0.00166
Cl20 -0.12886 0.02267 -0.02771
Cl21 -0.00004 0.00030 -0.00109
Cl22 0.00051 -0.00008 -0.00007
Cl23 0.00022 0.00039 -0.00181
Cl24 -0.00021 0.00039 0.00042
Cl25 0.00282 0.00500 0.00304
Cl26 -0.00101 0.00084 -0.00025
Cl27 -0.00065 0.00034 0.00037
Cl28 -0.00075 0.00036 0.00065
Cl29 0.00072 0.00069 0.00029
Cl30 0.00013 0.00198 -0.00073
Cl31 0.00795 -0.00966 0.00236
Cl32 -0.00130 0.00181 0.00325
Cl33 0.00072 0.00087 0.00063
Zn1 -0.00455 -0.00012 -0.00024
Zn2 0.00918 0.01656 0.01496
Zn3 0.07320 -0.02913 0.00422
Dy1 0.00021 0.00130 -0.00139
Dy2 0.00007 0.00062 -0.00254
Dy3 -0.00150 -0.00137 0.00004
Bi1 0.00149 -0.00252 -0.00051
Bi2 0.00056 0.00055 0.00198
Bi3 -0.00143 0.00197 0.00103
Bi4 0.00055 -0.00373 0.00144
Bi5 -0.00019 0.00142 -0.00348
Bi6 0.00009 -0.00084 0.00150

Cl20 moved by -0.01500 -0.00001 -0.00001
Cl1 0.00040 -0.00091 -0.00048
Cl2 0.00066 0.00048 0.00016
Cl3 -0.00026 -0.00021 -0.00148
Cl4 -0.00013 -0.00134 -0.00006
Cl5 -0.00172 -0.00097 0.00078
Cl6 0.00044 -0.00076 -0.00218
Cl7 -0.00023 0.00153 -0.00029
Cl8 0.00007 0.00015 0.00179
Cl9 -0.00039 0.00105 -0.00011
Cl10 -0.00090 -0.00092 -0.00036
Cl11 0.00138 -0.00026 -0.00158
Cl12 -0.02684 0.00219 0.00200
Cl13 -0.00060 -0.00081 -0.00044
Cl14 0.00097 -0.00188 -0.00183
Cl15 -0.00004 0.00011 0.00007
Cl16 -0.00026 -0.00087 -0.00092
Cl17 -0.00050 0.00068 -0.00174
Cl18 0.00120 -0.00087 -0.00173
Cl19 -0.01322 0.00125 -0.00135
Cl20 0.12605 -0.02265 0.02600
Cl21 -0.00074 0.00056 -0.00165
Cl22 0.00063 0.00000 -0.00065
Cl23 0.00024 0.00032 -0.00211
Cl24 -0.00030 0.00064 0.00020
Cl25 -0.00090 -0.00116 0.00082
Cl26 -0.00100 0.00090 -0.00055
Cl27 -0.00103 0.00071 -0.00042
Cl28 -0.00083 0.00029 -0.00061
Cl29 0.00075 0.00078 -0.00106
Cl30 -0.00054 0.00168 -0.00012
Cl31 -0.00565 0.00959 0.00243
Cl32 -0.00205 0.00019 -0.00141
Cl33 0.00072 0.00103 -0.00022
Zn1 0.00278 -0.00018 -0.00414
Zn2 -0.01039 -0.01705 -0.01643
Zn3 -0.06899 0.02852 -0.00651
Dy1 0.00027 0.00138 0.00051
Dy2 -0.00057 0.00206 0.00050
Dy3 -0.00052 -0.00227 0.00221
Bi1 0.00147 -0.00160 -0.00007
Bi2 0.00104 -0.00006 0.00224
Bi3 -0.00149 0.00224 0.00357
Bi4 0.00075 -0.00398 0.00376
Bi5 0.00051 -0.00066 -0.00066
Bi6 -0.00026 0.00109 0.00414

Cl20 moved by 0.00340 0.01461 0.00002
Cl1 0.00034 -0.00045 -0.00030
Cl2 0.00085 0.00202 0.00073
Cl3 -0.00016 -0.00021 -0.00195
Cl4 -0.00015 -0.00131 0.00026
Cl5 -0.00181 -0.00058 0.00147
Cl6 0.00023 -0.00031 -0.00105
Cl7 -0.00015 0.00168 0.00032
Cl8 -0.00005 0.00160 0.00255
Cl9 -0.00027 0.00163 -0.00120
Cl10 -0.00078 -0.00048 0.00011
Cl11 0.00137 -0.00018 -0.00051
Cl12 0.00850 -0.00304 0.00175
Cl13 -0.00012 -0.00212 0.00052
Cl14 0.00091 -0.00201 -0.00174
Cl15 -0.00014 0.00012 0.00031
Cl16 -0.00035 -0.00120 0.00025
Cl17 -0.00044 0.00037 -0.00095
Cl18 0.00116 -0.00080 -0.00070
Cl19 0.00240 -0.00141 0.00204
Cl20 -0.00474 -0.05301 -0.04324
Cl21 -0.00070 0.00048 -0.00177
Cl22 0.00052 -0.00006 -0.00018
Cl23 0.00023 0.00022 -0.00177
Cl24 -0.00052 0.00057 0.00011
Cl25 0.00360 0.00670 0.00428
Cl26 -0.00100 0.00085 -0.00028
Cl27 -0.00061 0.00035 0.00016
Cl28 -0.00071 0.00029 0.00072
Cl29 0.00078 0.00070 -0.00003
Cl30 -0.00029 0.00239 -0.00174
Cl31 -0.00496 0.00814 0.00141
Cl32 -0.00099 0.00068 0.00608
Cl33 0.00072 0.00087 0.00051
Zn1 0.00001 -0.00229 -0.00012
Zn2 0.01812 0.03144 0.03188
Zn3 -0.02038 0.01244 0.00199
Dy1 0.00019 0.00130 -0.00133
Dy2 -0.00068 0.00055 -0.00411
Dy3 -0.00166 -0.00050 0.00062
Bi1 0.00204 -0.00452 0.00030
Bi2 0.00104 -0.00082 0.00245
Bi3 -0.00145 0.00201 0.00122
Bi4 0.00061 -0.00378 0.00194
Bi5 -0.00045 0.00232 -0.00213
Bi6 -0.00006 -0.00065 0.00114

Cl20 moved by -0.00340 -0.01461 -0.00002
Cl1 0.00061 -0.00124 -0.00046
Cl2 0.00065 -0.00038 -0.00016
Cl3 -0.00033 -0.00031 -0.00128
Cl4 -0.00014 -0.00133 -0.00003
Cl5 -0.00168 -0.00117 0.00077
Cl6 0.00042 -0.00077 -0.00214
Cl7 -0.00021 0.00150 -0.00021
Cl8 0.00020 -0.00049 0.00158
Cl9 0.00022 -0.00071 0.00090
Cl10 -0.00112 -0.00130 -0.00075
Cl11 0.00136 -0.00026 -0.00156
Cl12 -0.00511 0.00152 0.00221
Cl13 -0.00037 -0.00019 0.00078
Cl14 0.00090 -0.00194 -0.00174
Cl15 -0.00005 0.00010 0.00010
Cl16 -0.00037 -0.00062 -0.00081
Cl17 -0.00046 0.00068 -0.00141
Cl18 0.00121 -0.00083 -0.00175
Cl19 -0.00488 0.00151 -0.00204
Cl20 0.00888 0.04990 0.04286
Cl21 -0.00008 0.00037 -0.00098
Cl22 0.00062 -0.00003 -0.00055
Cl23 0.00023 0.00049 -0.00214
Cl24 0.00001 0.00047 0.00051
Cl25 -0.00175 -0.00298 -0.00047
Cl26 -0.00101 0.00090 -0.00051
Cl27 -0.00106 0.00071 -0.00020
Cl28 -0.00088 0.00035 -0.00069
Cl29 0.00069 0.00078 -0.00075
Cl30 -0.00012 0.00127 0.00090
Cl31 0.00733 -0.00822 0.00338
Cl32 -0.00236 0.00135 -0.00431
Cl33 0.00072 0.00103 -0.00009
Zn1 -0.00178 0.00198 -0.00427
Zn2 -0.02019 -0.03191 -0.03432
Zn3 0.01845 -0.00991 -0.00456
Dy1 0.00030 0.00138 0.00046
Dy2 0.00015 0.00218 0.00207
Dy3 -0.00034 -0.00312 0.00162
Bi1 0.00092 0.00038 -0.00089
Bi2 0.00057 0.00132 0.00178
Bi3 -0.00147 0.00220 0.00338
Bi4 0.00070 -0.00393 0.00327
Bi5 0.00078 -0.00160 -0.00199
Bi6 -0.00011 0.00089 0.00450

Cl20 moved by 0.00149 0.00360 0.01449
Cl1 0.00069 -0.00022 -0.00039
Cl2 0.00073 0.00195 0.00100
Cl3 -0.00003 -0.00023 -0.00226
Cl4 -0.00016 -0.00127 0.00053
Cl5 -0.00176 -0.00049 0.00203
Cl6 -0.00003 0.00007 -0.00013
Cl7 -0.00008 0.00175 0.00092
Cl8 0.00002 0.00173 0.00263
Cl9 -0.00003 0.00090 -0.00098
Cl10 -0.00095 -0.00050 -0.00016
Cl11 0.00136 -0.00009 0.00041
Cl12 0.00893 -0.00122 0.00444
Cl13 0.00157 -0.00335 0.00551
Cl14 0.00092 -0.00232 -0.00168
Cl15 -0.00024 0.00015 0.00052
Cl16 -0.00027 -0.00108 0.00082
Cl17 -0.00036 0.00005 0.00001
Cl18 0.00116 -0.00066 0.00016
Cl19 0.00255 -0.00059 0.00542
Cl20 -0.03006 -0.04868 -0.07939
Cl21 -0.00015 -0.00027 -0.00119
Cl22 0.00043 -0.00010 0.00029
Cl23 0.00031 0.00068 -0.00141
Cl24 -0.00046 0.00049 0.00027
Cl25 0.00357 0.00520 0.00250
Cl26 -0.00099 0.00076 -0.00002
Cl27 -0.00041 0.00006 0.00096
Cl28 -0.00060 0.00050 0.00208
Cl29 0.00087 0.00057 0.00111
Cl30 -0.00028 0.00186 -0.00129
Cl31 0.00123 -0.00016 0.00041
Cl32 -0.00168 0.00437 0.01770
Cl33 0.00074 0.00073 0.00124
Zn1 -0.00213 -0.00120 0.00079
Zn2 0.02619 0.03857 0.04614
Zn3 -0.00734 0.00663 0.00471
Dy1 0.00008 0.00123 -0.00301
Dy2 -0.00071 -0.00086 -0.00535
Dy3 -0.00278 0.00077 -0.00195
Bi1 0.00200 -0.00370 -0.00055
Bi2 0.00048 0.00030 0.00244
Bi3 -0.00145 0.00169 -0.00070
Bi4 0.00042 -0.00353 -0.00011
Bi5 -0.00124 0.00323 -0.00408
Bi6 -0.00008 -0.00374 -0.00041

Cl20 moved by -0.00149 -0.00360 -0.01449
Cl1 0.00025 -0.00148 -0.00036
Cl2 0.00076 -0.00029 -0.00041
Cl3 -0.00046 -0.00030 -0.00096
Cl4 -0.00013 -0.00137 -0.00030
Cl5 -0.00173 -0.00126 0.00021
Cl6 0.00069 -0.00116 -0.00306
Cl7 -0.00029 0.00143 -0.00081
Cl8 0.00013 -0.00062 0.00149
Cl9 -0.00003 0.00003 0.00066
Cl10 -0.00095 -0.00128 -0.00047
Cl11 0.00137 -0.00035 -0.00248
Cl12 -0.00567 -0.00029 -0.00052
Cl13 -0.00201 0.00096 -0.00404
Cl14 0.00088 -0.00163 -0.00179
Cl15 0.00005 0.00007 -0.00011
Cl16 -0.00045 -0.00073 -0.00138
Cl17 -0.00054 0.00100 -0.00237
Cl18 0.00121 -0.00097 -0.00261
Cl19 -0.00498 0.00069 -0.00537
Cl20 0.03606 0.04789 0.08031
Cl21 -0.00063 0.00113 -0.00154
Cl22 0.00071 0.00001 -0.00100
Cl23 0.00015 0.00003 -0.00251
Cl24 -0.00005 0.00055 0.00035
Cl25 -0.00169 -0.00135 0.00134
Cl26 -0.00102 0.00099 -0.00078
Cl27 -0.00126 0.00099 -0.00100
Cl28 -0.00099 0.00013 -0.00207
Cl29 0.00061 0.00090 -0.00188
Cl30 -0.00013 0.00181 0.00042
Cl31 0.00098 0.00027 0.00436
Cl32 -0.00162 -0.00246 -0.01639
Cl33 0.00070 0.00117 -0.00083
Zn1 0.00037 0.00088 -0.00515
Zn2 -0.02980 -0.04126 -0.04969
Zn3 0.00519 -0.00433 -0.00720
Dy1 0.00041 0.00145 0.00213
Dy2 0.00016 0.00354 0.00329
Dy3 0.00081 -0.00443 0.00418
Bi1 0.00096 -0.00044 -0.00001
Bi2 0.00112 0.00019 0.00176
Bi3 -0.00147 0.00252 0.00529
Bi4 0.00088 -0.00418 0.00530
Bi5 0.00152 -0.00247 -0.00003
Bi6 -0.00008 0.00404 0.00604

Cl21 moved by 0.01500 0.00001 0.00001
Cl1 0.00849 -0.00773 0.00174
Cl2 0.00078 0.00080 0.00032
Cl3 0.00718 -0.00142 -0.00540
Cl4 -0.00011 -0.00153 0.00026
Cl5 -0.00171 -0.00093 0.00127
Cl6 0.00073 -0.00114 -0.00081
Cl7 -0.00011 0.00132 0.00002
Cl8 0.00008 0.00058 0.00210
Cl9 0.00013 0.00043 -0.00011
Cl10 -0.00222 -0.00383 -0.00191
Cl11 0.00126 -0.00040 -0.00080
Cl12 0.00252 0.00020 0.00099
Cl13 -0.00020 -0.00118 0.00077
Cl14 0.01292 0.00058 0.00354
Cl15 -0.00021 0.00043 0.00020
Cl16 -0.00036 -0.00089 -0.00008
Cl17 -0.00190 0.00065 -0.00337
Cl18 0.00122 -0.00089 -0.00096
Cl19 -0.00120 0.00004 0.00021
Cl20 0.00175 -0.00216 -0.00088
Cl21 -0.06339 0.01451 -0.03168
Cl22 0.00025 0.00016 0.00023
Cl23 0.00014 -0.00092 -0.00192
Cl24 -0.00027 0.00058 0.00035
Cl25 0.00075 0.00138 0.00195
Cl26 -0.00100 0.00080 -0.00040
Cl27 -0.00080 0.00056 -0.00002
Cl28 -0.00114 0.00001 0.00015
Cl29 0.00059 0.00096 -0.00018
Cl30 -0.00020 0.00186 -0.00037
Cl31 0.00125 -0.00015 0.00233
Cl32 -0.00117 -0.00654 -0.00010
Cl33 0.00070 0.00076 -0.00025
Zn1 -0.00098 -0.00023 -0.00208
Zn2 0.00055 0.00172 -0.00108
Zn3 -0.00148 0.00149 -0.00142
Dy1 0.00005 0.00178 -0.00088
Dy2 -0.00027 0.00130 -0.00144
Dy3 0.00864 0.01028 0.01599
Bi1 0.00138 -0.00204 -0.00060
Bi2 0.02619 -0.01561 0.01879
Bi3 -0.00139 0.00195 0.00095
Bi4 0.00138 -0.00390 0.00353
Bi5 0.00018 0.00037 -0.00239
Bi6 0.00095 0.00601 0.00342

Cl21 moved by -0.01500 -0.00001 -0.00001
Cl1 -0.00762 0.00613 -0.00252
Cl2 0.00071 0.00082 0.00023
Cl3 -0.00774 0.00102 0.00226
Cl4 -0.00018 -0.00111 -0.00004
Cl5 -0.00178 -0.00083 0.00096
Cl6 -0.00008 0.00006 -0.00239
Cl7 -0.00026 0.00186 0.00008
Cl8 0.00006 0.00051 0.00201
Cl9 -0.00018 0.00048 -0.00019
Cl10 0.00034 0.00210 0.00128
Cl11 0.00147 -0.00004 -0.00129
Cl12 0.00087 -0.00174 0.00295
Cl13 -0.00029 -0.00113 0.00055
Cl14 -0.01127 -0.00464 -0.00725
Cl15 0.00001 -0.00022 0.00021
Cl16 -0.00037 -0.00092 -0.00048
Cl17 0.00101 0.00039 0.00112
Cl18 0.00115 -0.00073 -0.00150
Cl19 -0.00127 0.00007 -0.00018
Cl20 0.00105 -0.00136 -0.00149
Cl21 0.06413 -0.01504 0.02971
Cl22 0.00089 -0.00024 -0.00095
Cl23 0.00032 0.00168 -0.00201
Cl24 -0.00024 0.00046 0.00027
Cl25 0.00115 0.00248 0.00192
Cl26 -0.00101 0.00095 -0.00039
Cl27 -0.00088 0.00050 -0.00002
Cl28 -0.00046 0.00065 -0.00013
Cl29 0.00088 0.00051 -0.00060
Cl30 -0.00021 0.00180 -0.00047
Cl31 0.00103 0.00018 0.00245
Cl32 -0.00222 0.00852 0.00182
Cl33 0.00075 0.00114 0.00070
Zn1 -0.00080 -0.00007 -0.00232
Zn2 -0.00154 -0.00157 0.00059
Zn3 -0.00020 0.00060 -0.00114
Dy1 0.00044 0.00089 0.00002
Dy2 -0.00024 0.00140 -0.00056
Dy3 -0.01045 -0.01396 -0.01381
Bi1 0.00158 -0.00206 0.00001
Bi2 -0.02597 0.01746 -0.01527
Bi3 -0.00153 0.00226 0.00368
Bi4 -0.00010 -0.00380 0.00166
Bi5 0.00013 0.00036 -0.00174
Bi6 -0.00111 -0.00581 0.00225

Cl21 moved by 0.00340 0.01461 0.00002
Cl1 -0.00539 0.01154 -0.00381
Cl2 0.00074 0.00071 0.00036
Cl3 -0.00154 -0.00056 0.00201
Cl4 -0.00021 -0.00080 0.00011
Cl5 -0.00172 -0.00095 0.00142
Cl6 -0.00013 0.00026 -0.00244
Cl7 -0.00027 0.00142 0.00071
Cl8 -0.00004 0.00042 0.00233
Cl9 0.00018 0.00068 0.00045
Cl10 -0.00105 0.00101 -0.00080
Cl11 0.00140 0.00055 -0.00161
Cl12 0.00372 0.00118 -0.00072
Cl13 -0.00026 -0.00114 0.00060
Cl14 0.00842 -0.00844 0.00052
Cl15 -0.00010 -0.00042 0.00024
Cl16 -0.00033 -0.00086 -0.00035
Cl17 -0.00118 -0.00275 -0.00193
Cl18 0.00116 -0.00062 -0.00126
Cl19 -0.00122 -0.00002 -0.00049
Cl20 0.00135 -0.00176 -0.00182
Cl21 -0.00019 -0.04776 -0.01962
Cl22 0.00087 -0.00041 -0.00096
Cl23 0.00053 0.00493 -0.00249
Cl24 -0.00030 0.00069 0.00041
Cl25 0.00125 0.00302 0.00169
Cl26 -0.00088 0.00064 -0.00039
Cl27 -0.00086 0.00057 0.00018
Cl28 -0.00296 0.00411 0.00066
Cl29 0.00081 0.00061 -0.00046
Cl30 -0.00019 0.00200 -0.00029
Cl31 0.00109 0.00073 0.00222
Cl32 -0.00573 0.01405 0.00105
Cl33 0.00186 0.00060 0.00482
Zn1 -0.00085 -0.00105 -0.00241
Zn2 -0.00086 -0.00191 0.00210
Zn3 -0.00127 0.00053 0.00031
Dy1 0.00076 0.00020 -0.00170
Dy2 -0.00033 0.00175 -0.00101
Dy3 0.00391 0.02010 0.01748
Bi1 0.00139 -0.00215 -0.00159
Bi2 0.00016 0.01199 -0.00085
Bi3 -0.00150 0.00198 0.00371
Bi4 0.00070 -0.00173 0.00180
Bi5 0.00013 0.00006 -0.00205
Bi6 -0.00109 -0.01299 0.00386

Cl21 moved by -0.00340 -0.01461 -0.00002
Cl1 0.00638 -0.01319 0.00303
Cl2 0.00076 0.00091 0.00019
Cl3 0.00106 0.00000 -0.00521
Cl4 -0.00008 -0.00185 0.00012
Cl5 -0.00177 -0.00080 0.00081
Cl6 0.00079 -0.00136 -0.00076
Cl7 -0.00010 0.00176 -0.00061
Cl8 0.00018 0.00067 0.00178
Cl9 -0.00023 0.00023 -0.00075
Cl10 -0.00087 -0.00284 0.00013
Cl11 0.00133 -0.00100 -0.00047
Cl12 -0.00037 -0.00275 0.00471
Cl13 -0.00023 -0.00117 0.00072
Cl14 -0.00666 0.00450 -0.00401
Cl15 -0.00009 0.00063 0.00018
Cl16 -0.00040 -0.00095 -0.00022
Cl17 0.00030 0.00382 -0.00032
Cl18 0.00121 -0.00101 -0.00120
Cl19 -0.00124 0.00013 0.00052
Cl20 0.00144 -0.00175 -0.00054
Cl21 -0.00005 0.05004 0.01844
Cl22 0.00027 0.00033 0.00024
Cl23 -0.00007 -0.00423 -0.00143
Cl24 -0.00021 0.00035 0.00021
Cl25 0.00064 0.00083 0.00218
Cl26 -0.00113 0.00111 -0.00041
Cl27 -0.00082 0.00049 -0.00023
Cl28 0.00140 -0.00348 -0.00064
Cl29 0.00066 0.00085 -0.00032
Cl30 -0.00022 0.00166 -0.00055
Cl31 0.00119 -0.00071 0.00256
Cl32 0.00253 -0.01240 0.00067
Cl33 -0.00045 0.00131 -0.00448
Zn1 -0.00093 0.00076 -0.00198
Zn2 -0.00013 0.00207 -0.00261
Zn3 -0.00039 0.00156 -0.00289
Dy1 -0.00028 0.00249 0.00086
Dy2 -0.00018 0.00094 -0.00098
Dy3 -0.00621 -0.02500 -0.01674
Bi1 0.00156 -0.00195 0.00102
Bi2 0.00112 -0.01121 0.00496
Bi3 -0.00141 0.00224 0.00091
Bi4 0.00059 -0.00602 0.00339
Bi5 0.00018 0.00067 -0.00207
Bi6 0.00092 0.01331 0.00181

Cl21 moved by 0.00149 0.00360 0.01449
Cl1 0.00091 0.00111 -0.00071
Cl2 0.00078 0.00070 0.00056
Cl3 -0.00374 0.00332 -0.00335
Cl4 -0.00020 -0.00108 0.00025
Cl5 -0.00164 -0.00092 0.00206
Cl6 0.00032 -0.00035 -0.00220
Cl7 -0.00026 0.00233 0.00130
Cl8 -0.00017 0.00057 0.00266
Cl9 0.00040 0.00050 0.00109
Cl10 -0.00237 -0.00049 -0.00218
Cl11 0.00125 0.00017 -0.00172
Cl12 0.00108 -0.00161 0.00261
Cl13 -0.00010 -0.00135 0.00098
Cl14 0.00751 -0.00453 -0.00040
Cl15 0.00008 -0.00070 0.00048
Cl16 -0.00026 -0.00092 0.00029
Cl17 0.00137 -0.00146 0.01459
Cl18 0.00116 -0.00066 -0.00069
Cl19 -0.00121 0.00005 0.00079
Cl20 0.00168 -0.00223 -0.00107
Cl21 -0.03232 -0.02185 -0.06963
Cl22 0.00084 -0.00059 -0.00027
Cl23 0.00091 0.00430 -0.00344
Cl24 -0.00036 0.00089 0.00065
Cl25 0.00113 0.00210 0.00173
Cl26 -0.00110 0.00134 0.00010
Cl27 -0.00079 0.00049 0.00125
Cl28 -0.00268 0.00280 0.00043
Cl29 0.00092 0.00025 0.00080
Cl30 -0.00020 0.00201 0.00032
Cl31 0.00120 -0.00019 0.00261
Cl32 -0.00275 0.00289 -0.00202
Cl33 0.00135 0.00078 0.00340
Zn1 -0.00118 -0.00085 -0.00281
Zn2 -0.00123 0.00139 0.00090
Zn3 -0.00113 0.00139 -0.00229
Dy1 0.00072 -0.00009 -0.00192
Dy2 -0.00018 0.00152 -0.00256
Dy3 0.00905 0.02555 0.03736
Bi1 0.00133 -0.00232 -0.00339
Bi2 0.02153 -0.00983 0.02202
Bi3 -0.00170 0.00282 0.00228
Bi4 -0.00108 -0.00339 -0.00259
Bi5 0.00010 0.00051 -0.00410
Bi6 0.00102 -0.00435 0.00585

Cl21 moved by -0.00149 -0.00360 -0.01449
Cl1 0.00014 -0.00296 0.00000
Cl2 0.00071 0.00091 -0.00001
Cl3 0.00323 -0.00382 0.00007
Cl4 -0.00009 -0.00157 -0.00002
Cl5 -0.00185 -0.00083 0.00017
Cl6 0.00034 -0.00075 -0.00097
Cl7 -0.00010 0.00084 -0.00120
Cl8 0.00031 0.00052 0.00145
Cl9 -0.00044 0.00041 -0.00139
Cl10 0.00046 -0.00133 0.00152
Cl11 0.00148 -0.00062 -0.00034
Cl12 0.00233 0.00008 0.00132
Cl13 -0.00039 -0.00096 0.00034
Cl14 -0.00580 0.00061 -0.00307
Cl15 -0.00028 0.00093 -0.00007
Cl16 -0.00047 -0.00089 -0.00085
Cl17 -0.00229 0.00257 -0.01743
Cl18 0.00121 -0.00097 -0.00176
Cl19 -0.00125 0.00006 -0.00076
Cl20 0.00112 -0.00129 -0.00130
Cl21 0.03238 0.02479 0.06906
Cl22 0.00029 0.00051 -0.00043
Cl23 -0.00047 -0.00367 -0.00045
Cl24 -0.00014 0.00014 -0.00003
Cl25 0.00078 0.00175 0.00213
Cl26 -0.00091 0.00040 -0.00089
Cl27 -0.00089 0.00057 -0.00130
Cl28 0.00113 -0.00220 -0.00041
Cl29 0.00055 0.00123 -0.00157
Cl30 -0.00021 0.00165 -0.00116
Cl31 0.00108 0.00021 0.00217
Cl32 -0.00060 -0.00087 0.00376
Cl33 0.00009 0.00113 -0.00301
Zn1 -0.00060 0.00055 -0.00157
Zn2 0.00024 -0.00119 -0.00139
Zn3 -0.00055 0.00072 -0.00028
Dy1 -0.00024 0.00279 0.00105
Dy2 -0.00034 0.00118 0.00055
Dy3 -0.01168 -0.03145 -0.03710
Bi1 0.00162 -0.00179 0.00281
Bi2 -0.02014 0.01055 -0.01750
Bi3 -0.00121 0.00139 0.00229
Bi4 0.00241 -0.00433 0.00782
Bi5 0.00022 0.00022 -0.00003
Bi6 -0.00118 0.00477 -0.00022

Cl22 moved by 0.01500 0.00001 0.00001
Cl1 0.00052 -0.00281 -0.00243
Cl2 0.00080 0.00073 0.00010
Cl3 -0.00012 -0.00020 -0.00203
Cl4 0.00033 -0.00199 0.00028
Cl5 -0.00177 -0.00106 0.00080
Cl6 0.00149 0.00472 0.00069
Cl7 -0.00029 -0.00146 -0.00133
Cl8 0.00019 0.00045 0.00186
Cl9 -0.00013 0.00055 -0.00060
Cl10 -0.00098 -0.00121 -0.00034
Cl11 0.00082 -0.00170 0.00004
Cl12 0.00175 -0.00072 0.00181
Cl13 -0.00034 -0.00114 0.00062
Cl14 0.00035 -0.00131 -0.00235
Cl15 0.00639 0.00305 -0.00202
Cl16 -0.00032 -0.00105 -0.00005
Cl17 0.01137 -0.00303 0.00226
Cl18 0.00100 -0.00055 -0.00154
Cl19 -0.00118 -0.00015 -0.00011
Cl20 0.00134 -0.00179 -0.00131
Cl21 -0.00071 0.00082 -0.00114
Cl22 -0.05471 -0.01029 0.02285
Cl23 0.00020 0.00014 -0.00186
Cl24 -0.00028 0.00076 0.00031
Cl25 0.00102 0.00196 0.00170
Cl26 0.00750 -0.00222 0.00059
Cl27 -0.00091 0.00113 -0.00251
Cl28 -0.00094 -0.00030 0.00061
Cl29 -0.00088 0.00073 0.00132
Cl30 -0.00048 0.00213 -0.00070
Cl31 0.00112 0.00006 0.00229
Cl32 -0.00162 0.00091 0.00079
Cl33 0.00031 0.00082 0.00122
Zn1 -0.00088 -0.00031 -0.00176
Zn2 -0.00046 0.00013 -0.00002
Zn3 -0.00086 0.00101 -0.00098
Dy1 0.00057 0.00409 -0.00224
Dy2 -0.00053 0.00191 -0.00052
Dy3 0.00022 -0.00157 -0.00012
Bi1 0.00152 -0.00206 0.00119
Bi2 0.00249 0.00011 0.00462
Bi3 0.01026 0.01885 -0.01027
Bi4 0.01399 -0.01014 -0.00972
Bi5 0.00172 -0.00037 -0.00256
Bi6 0.00114 0.00237 0.00260

Cl22 moved by -0.01500 -0.00001 -0.00001
Cl1 0.00044 0.00115 0.00170
Cl2 0.00070 0.00089 0.00045
Cl3 -0.00037 -0.00033 -0.00121
Cl4 -0.00063 -0.00079 -0.00006
Cl5 -0.00171 -0.00070 0.00143
Cl6 -0.00084 -0.00576 -0.00386
Cl7 -0.00009 0.00458 0.00141
Cl8 -0.00005 0.00064 0.00225
Cl9 0.00008 0.00036 0.00029
Cl10 -0.00091 -0.00057 -0.00030
Cl11 0.00190 0.00129 -0.00211
Cl12 0.00166 -0.00080 0.00213
Cl13 -0.00015 -0.00117 0.00071
Cl14 0.00147 -0.00262 -0.00114
Cl15 -0.00658 -0.00272 0.00230
Cl16 -0.00041 -0.00076 -0.00049
Cl17 -0.01211 0.00386 -0.00441
Cl18 0.00138 -0.00109 -0.00091
Cl19 -0.00128 0.00026 0.00014
Cl20 0.00146 -0.00172 -0.00106
Cl21 -0.00007 0.00005 -0.00159
Cl22 0.05509 0.01081 -0.02297
Cl23 0.00025 0.00056 -0.00206
Cl24 -0.00022 0.00028 0.00032
Cl25 0.00088 0.00189 0.00217
Cl26 -0.00946 0.00386 -0.00140
Cl27 -0.00077 -0.00007 0.00244
Cl28 -0.00064 0.00094 -0.00058
Cl29 0.00233 0.00074 -0.00198
Cl30 0.00007 0.00153 -0.00014
Cl31 0.00116 -0.00004 0.00250
Cl32 -0.00173 0.00109 0.00094
Cl33 0.00112 0.00107 -0.00080
Zn1 -0.00089 0.00002 -0.00263
Zn2 -0.00054 0.00006 -0.00048
Zn3 -0.00081 0.00109 -0.00159
Dy1 -0.00011 -0.00134 0.00137
Dy2 0.00002 0.00079 -0.00149
Dy3 -0.00220 -0.00206 0.00236
Bi1 0.00143 -0.00204 -0.00175
Bi2 -0.00090 0.00037 -0.00036
Bi3 -0.01329 -0.01440 0.01473
Bi4 -0.01196 0.00183 0.01424
Bi5 -0.00138 0.00108 -0.00157
Bi6 -0.00134 -0.00208 0.00307

Cl22 moved by 0.00340 0.01461 0.00002
Cl1 0.00006 -0.00120 0.00115
Cl2 0.00063 0.00160 0.00005
Cl3 -0.00013 -0.00040 -0.00188
Cl4 0.00221 0.01622 -0.00003
Cl5 -0.00196 0.00020 0.00103
Cl6 0.00526 0.01031 0.00485
Cl7 0.00032 0.00521 0.00115
Cl8 0.00001 0.00095 0.00190
Cl9 0.00000 0.00054 -0.00019
Cl10 -0.00088 -0.00203 0.00021
Cl11 0.00100 0.00135 -0.00038
Cl12 0.00174 -0.00067 0.00175
Cl13 0.00007 -0.00203 0.00059
Cl14 -0.00005 -0.00029 -0.00522
Cl15 0.00452 -0.00645 -0.00144
Cl16 -0.00013 -0.00146 -0.00396
Cl17 -0.00116 0.00191 -0.00365
Cl18 -0.00086 0.00230 -0.00349
Cl19 -0.00135 -0.00036 -0.00057
Cl20 0.00134 -0.00177 -0.00126
Cl21 -0.00027 0.00011 -0.00179
Cl22 -0.02261 -0.05940 0.02065
Cl23 -0.00010 0.00200 -0.00191
Cl24 -0.00045 0.00012 0.00029
Cl25 0.00093 0.00196 0.00202
Cl26 -0.00512 0.01232 0.00108
Cl27 -0.00073 -0.00033 0.00338
Cl28 -0.00147 0.00180 0.00028
Cl29 0.00018 -0.00154 0.00046
Cl30 -0.00015 0.00207 0.00001
Cl31 0.00116 -0.00003 0.00239
Cl32 -0.00174 0.00164 0.00086
Cl33 -0.00078 0.00304 0.00116
Zn1 -0.00103 -0.00017 -0.00236
Zn2 -0.00045 -0.00001 -0.00017
Zn3 -0.00075 0.00113 -0.00090
Dy1 0.00361 -0.00982 -0.00093
Dy2 0.00014 0.00024 0.00177
Dy3 -0.00008 -0.00565 0.00316
Bi1 0.00163 -0.00361 -0.00084
Bi2 0.00091 0.00450 0.00416
Bi3 0.00357 0.02674 -0.01613
Bi4 0.01101 -0.00256 -0.00356
Bi5 -0.00032 0.00380 -0.00271
Bi6 0.00226 -0.00226 -0.00095

Cl22 moved by -0.00340 -0.01461 -0.00002
Cl1 0.00088 -0.00052 -0.00190
Cl2 0.00086 0.00003 0.00050
Cl3 -0.00036 -0.00012 -0.00136
Cl4 -0.00245 -0.01863 0.00026
Cl5 -0.00153 -0.00195 0.00120
Cl6 -0.00438 -0.01106 -0.00783
Cl7 -0.00069 -0.00197 -0.00102
Cl8 0.00013 0.00014 0.00221
Cl9 -0.00005 0.00037 -0.00012
Cl10 -0.00101 0.00023 -0.00085
Cl11 0.00173 -0.00175 -0.00169
Cl12 0.00167 -0.00086 0.00219
Cl13 -0.00055 -0.00029 0.00073
Cl14 0.00186 -0.00369 0.00182
Cl15 -0.00463 0.00663 0.00185
Cl16 -0.00059 -0.00035 0.00335
Cl17 0.00018 -0.00077 0.00129
Cl18 0.00320 -0.00390 0.00100
Cl19 -0.00111 0.00046 0.00060
Cl20 0.00145 -0.00174 -0.00111
Cl21 -0.00052 0.00076 -0.00095
Cl22 0.02277 0.05695 -0.02007
Cl23 0.00056 -0.00128 -0.00200
Cl24 -0.00006 0.00091 0.00034
Cl25 0.00097 0.00188 0.00185
Cl26 0.00295 -0.01066 -0.00194
Cl27 -0.00095 0.00139 -0.00342
Cl28 -0.00012 -0.00114 -0.00024
Cl29 0.00126 0.00299 -0.00112
Cl30 -0.00026 0.00159 -0.00085
Cl31 0.00112 0.00005 0.00240
Cl32 -0.00161 0.00036 0.00087
Cl33 0.00228 -0.00119 -0.00075
Zn1 -0.00075 -0.00012 -0.00203
Zn2 -0.00055 0.00019 -0.00032
Zn3 -0.00092 0.00098 -0.00166
Dy1 -0.00308 0.01244 0.00008
Dy2 -0.00065 0.00245 -0.00374
Dy3 -0.00193 0.00194 -0.00091
Bi1 0.00133 -0.00051 0.00027
Bi2 0.00071 -0.00400 0.00014
Bi3 -0.00580 -0.02044 0.01921
Bi4 -0.00960 -0.00536 0.00865
Bi5 0.00066 -0.00303 -0.00143
Bi6 -0.00240 0.00256 0.00656

Cl22 moved by 0.00149 0.00360 0.01449
Cl1 -0.00040 0.00191 0.00267
Cl2 0.00076 0.00091 0.00036
Cl3 -0.00101 -0.00052 0.00012
Cl4 -0.00103 -0.00375 -0.00031
Cl5 -0.00161 -0.00074 0.00125
Cl6 0.00437 0.00852 -0.00050
Cl7 -0.00002 0.00305 0.00025
Cl8 -0.00014 0.00069 0.00245
Cl9 0.00017 0.00044 0.00086
Cl10 -0.00098 0.00002 -0.00003
Cl11 0.00197 0.00086 -0.00323
Cl12 0.00147 -0.00092 0.00268
Cl13 0.00000 -0.00200 0.00110
Cl14 0.00162 -0.00439 0.00058
Cl15 -0.00003 -0.00208 0.00005
Cl16 -0.00038 -0.00131 -0.00047
Cl17 0.00307 -0.00327 -0.00178
Cl18 0.00127 -0.00058 -0.00182
Cl19 -0.00114 -0.00038 0.00112
Cl20 0.00167 -0.00164 -0.00062
Cl21 0.00021 -0.00038 -0.00126
Cl22 0.01442 0.00028 -0.05647
Cl23 0.00009 0.00075 -0.00210
Cl24 -0.00056 0.00120 0.00077
Cl25 0.00068 0.00170 0.00275
Cl26 -0.00552 0.00771 -0.00007
Cl27 -0.00110 0.00043 0.00146
Cl28 -0.00072 0.00074 -0.00125
Cl29 -0.00349 -0.00105 0.01808
Cl30 -0.00063 0.00250 0.00109
Cl31 0.00119 -0.00008 0.00289
Cl32 -0.00171 0.00101 0.00152
Cl33 0.00106 0.00094 -0.00173
Zn1 -0.00097 -0.00002 -0.00391
Zn2 -0.00048 0.00009 -0.00141
Zn3 -0.00096 0.00123 -0.00278
Dy1 -0.00118 -0.00146 0.00249
Dy2 -0.00026 0.00175 -0.00126
Dy3 -0.00138 0.00034 0.00200
Bi1 0.00168 -0.00310 -0.00202
Bi2 -0.00001 0.00056 -0.00297
Bi3 -0.00724 -0.01020 0.02192
Bi4 -0.00618 0.00224 0.02037
Bi5 0.00236 0.00150 -0.00568
Bi6 0.00106 -0.00349 0.00284

Cl22 moved by -0.00149 -0.00360 -0.01449
Cl1 0.00129 -0.00350 -0.00332
Cl2 0.00074 0.00071 0.00019
Cl3 0.00049 -0.00001 -0.00330
Cl4 0.00073 0.00098 0.00052
Cl5 -0.00188 -0.00102 0.00100
Cl6 -0.00362 -0.00947 -0.00272
Cl7 -0.00036 0.00013 -0.00014
Cl8 0.00027 0.00039 0.00167
Cl9 -0.00022 0.00046 -0.00115
Cl10 -0.00092 -0.00176 -0.00062
Cl11 0.00076 -0.00130 0.00112
Cl12 0.00194 -0.00061 0.00127
Cl13 -0.00049 -0.00029 0.00022
Cl14 0.00020 0.00038 -0.00401
Cl15 -0.00017 0.00233 0.00038
Cl16 -0.00035 -0.00050 -0.00005
Cl17 -0.00397 0.00431 -0.00065
Cl18 0.00111 -0.00107 -0.00062
Cl19 -0.00133 0.00051 -0.00108
Cl20 0.00113 -0.00187 -0.00175
Cl21 -0.00097 0.00121 -0.00148
Cl22 -0.01396 -0.00033 0.05637
Cl23 0.00038 -0.00004 -0.00182
Cl24 0.00006 -0.00017 -0.00015
Cl25 0.00122 0.00215 0.00112
Cl26 0.00353 -0.00605 -0.00075
Cl27 -0.00056 0.00062 -0.00149
Cl28 -0.00087 -0.00010 0.00125
Cl29 0.00505 0.00258 -0.01961
Cl30 0.00023 0.00115 -0.00194
Cl31 0.00109 0.00010 0.00189
Cl32 -0.00164 0.00098 0.00020
Cl33 0.00038 0.00096 0.00212
Zn1 -0.00081 -0.00027 -0.00049
Zn2 -0.00053 0.00009 0.00091
Zn3 -0.00071 0.00087 0.00020
Dy1 0.00165 0.00417 -0.00333
Dy2 -0.00026 0.00094 -0.00078
Dy3 -0.00063 -0.00397 0.00029
Bi1 0.00127 -0.00098 0.00141
Bi2 0.00161 -0.00007 0.00714
Bi3 0.00442 0.01473 -0.01711
Bi4 0.00801 -0.01033 -0.01533
Bi5 -0.00212 -0.00078 0.00155
Bi6 -0.00123 0.00371 0.00287

Cl23 moved by 0.01500 0.00001 0.00001
Cl1 -0.00157 -0.00111 0.00012
Cl2 0.00074 0.00086 0.00024
Cl3 -0.00039 -0.00034 -0.00152
Cl4 -0.00025 -0.00105 -0.00023
Cl5 -0.00177 -0.00084 0.00101
Cl6 0.00695 -0.00589 -0.00891
Cl7 -0.00021 0.00148 0.00021
Cl8 0.00011 0.00052 0.00198
Cl9 -0.00002 0.00053 -0.00024
Cl10 0.00447 -0.00341 0.00425
Cl11 0.00127 -0.00055 -0.00258
Cl12 0.00225 -0.00108 0.00020
Cl13 -0.00025 -0.00114 0.00058
Cl14 0.00066 -0.00717 -0.00216
Cl15 -0.00020 -0.00088 -0.00054
Cl16 -0.00038 -0.00089 -0.00057
Cl17 -0.00033 0.00185 -0.00315
Cl18 0.00115 -0.00058 -0.00151
Cl19 -0.00122 0.00002 -0.00052
Cl20 0.00139 -0.00175 -0.00110
Cl21 -0.00048 0.00074 -0.00074
Cl22 0.00055 -0.00038 -0.00043
Cl23 -0.08334 -0.01548 0.00455
Cl24 -0.00024 0.00045 0.00026
Cl25 0.00093 0.00193 0.00214
Cl26 -0.00110 0.00080 -0.00046
Cl27 -0.00089 0.00045 -0.00010
Cl28 0.00495 0.00182 -0.00144
Cl29 0.00082 0.00053 -0.00073
Cl30 -0.00017 0.00186 -0.00062
Cl31 0.00118 0.00023 0.00229
Cl32 0.01040 0.00544 0.00807
Cl33 -0.00046 -0.00053 0.00137
Zn1 -0.00106 -0.00047 -0.00193
Zn2 0.00177 0.00039 -0.00014
Zn3 -0.00147 0.00068 -0.00045
Dy1 0.00094 0.00059 -0.00058
Dy2 -0.00034 0.00136 -0.00052
Dy3 0.02158 0.02708 -0.00281
Bi1 0.00146 -0.00208 -0.00008
Bi2 0.00256 0.00348 0.00251
Bi3 0.00027 0.00232 0.00524
Bi4 0.00136 -0.00142 0.00282
Bi5 0.00008 0.00037 -0.00150
Bi6 0.02835 -0.00873 -0.00228

Cl23 moved by -0.01500 -0.00001 -0.00001
Cl1 0.00247 -0.00057 -0.00087
Cl2 0.00076 0.00076 0.00031
Cl3 -0.00011 -0.00019 -0.00170
Cl4 -0.00004 -0.00158 0.00045
Cl5 -0.00172 -0.00091 0.00122
Cl6 -0.00622 0.00469 0.00554
Cl7 -0.00016 0.00169 -0.00010
Cl8 0.00003 0.00056 0.00213
Cl9 -0.00003 0.00038 -0.00007
Cl10 -0.00636 0.00151 -0.00480
Cl11 0.00142 0.00012 0.00050
Cl12 0.00118 -0.00045 0.00371
Cl13 -0.00024 -0.00117 0.00074
Cl14 0.00118 0.00322 -0.00132
Cl15 0.00000 0.00108 0.00094
Cl16 -0.00034 -0.00092 0.00000
Cl17 -0.00056 -0.00083 0.00083
Cl18 0.00122 -0.00104 -0.00095
Cl19 -0.00124 0.00009 0.00055
Cl20 0.00141 -0.00176 -0.00127
Cl21 -0.00029 0.00008 -0.00202
Cl22 0.00059 0.00029 -0.00030
Cl23 0.08128 0.01639 -0.00823
Cl24 -0.00026 0.00058 0.00036
Cl25 0.00098 0.00193 0.00171
Cl26 -0.00091 0.00095 -0.00033
Cl27 -0.00079 0.00060 0.00006
Cl28 -0.00654 -0.00109 0.00135
Cl29 0.00066 0.00093 -0.00006
Cl30 -0.00023 0.00180 -0.00023
Cl31 0.00110 -0.00020 0.00249
Cl32 -0.01350 -0.00325 -0.00609
Cl33 0.00188 0.00237 -0.00088
Zn1 -0.00073 0.00017 -0.00246
Zn2 -0.00273 -0.00019 -0.00032
Zn3 -0.00020 0.00142 -0.00211
Dy1 -0.00043 0.00208 -0.00028
Dy2 -0.00017 0.00134 -0.00147
Dy3 -0.02345 -0.02976 0.00490
Bi1 0.00149 -0.00202 -0.00049
Bi2 -0.00095 -0.00291 0.00171
Bi3 -0.00314 0.00189 -0.00056
Bi4 -0.00005 -0.00625 0.00237
Bi5 0.00023 0.00037 -0.00262
Bi6 -0.02647 0.00781 0.00763

Cl23 moved by 0.00340 0.01461 0.00002
Cl1 -0.00288 0.00291 -0.00092
Cl2 0.00080 0.00075 0.00029
Cl3 -0.00016 0.00060 -0.00174
Cl4 0.00009 -0.00204 0.00033
Cl5 -0.00172 -0.00104 0.00109
Cl6 -0.00213 0.00530 0.00626
Cl7 -0.00001 0.00113 -0.00081
Cl8 0.00005 0.00054 0.00209
Cl9 -0.00002 0.00056 -0.00037
Cl10 -0.00081 0.00704 -0.00428
Cl11 -0.00120 0.00061 0.00323
Cl12 0.00119 -0.00103 0.00451
Cl13 -0.00027 -0.00111 0.00074
Cl14 -0.00220 0.00714 -0.00055
Cl15 -0.00086 0.00256 0.00044
Cl16 -0.00041 -0.00088 0.00013
Cl17 -0.00071 0.00705 -0.00870
Cl18 0.00119 -0.00132 -0.00036
Cl19 -0.00124 0.00006 0.00053
Cl20 0.00143 -0.00190 -0.00081
Cl21 -0.00169 0.00540 0.00174
Cl22 0.00036 0.00158 -0.00038
Cl23 -0.03491 -0.06980 0.00376
Cl24 -0.00027 0.00061 0.00029
Cl25 0.00081 0.00157 0.00004
Cl26 -0.00100 0.00054 -0.00060
Cl27 -0.00079 0.00071 -0.00050
Cl28 0.00382 -0.00446 -0.00160
Cl29 0.00050 0.00156 -0.00026
Cl30 -0.00020 0.00189 -0.00085
Cl31 0.00125 -0.00050 0.00232
Cl32 0.00715 -0.00016 0.00631
Cl33 0.00169 0.00416 -0.00737
Zn1 -0.00136 -0.00045 -0.00124
Zn2 0.00018 0.00256 -0.00160
Zn3 -0.00055 0.00200 -0.00230
Dy1 -0.00054 0.00486 0.00002
Dy2 -0.00011 0.00146 -0.00167
Dy3 0.02370 0.03805 -0.00161
Bi1 0.00147 -0.00216 0.00018
Bi2 0.00305 -0.01198 0.00134
Bi3 -0.00126 -0.00073 -0.00299
Bi4 0.00129 -0.00693 0.00672
Bi5 0.00025 0.00019 -0.00210
Bi6 0.00704 0.00312 0.00125

Cl23 moved by -0.00340 -0.01461 -0.00002
Cl1 0.00393 -0.00469 0.00016
Cl2 0.00070 0.00087 0.00026
Cl3 -0.00034 -0.00112 -0.00148
Cl4 -0.00037 -0.00060 -0.00010
Cl5 -0.00177 -0.00071 0.00114
Cl6 0.00268 -0.00635 -0.00940
Cl7 -0.00036 0.00203 0.00090
Cl8 0.00009 0.00054 0.00202
Cl9 -0.00003 0.00035 0.00006
Cl10 -0.00120 -0.00881 0.00363
Cl11 0.00393 -0.00104 -0.00532
Cl12 0.00222 -0.00050 -0.00057
Cl13 -0.00021 -0.00120 0.00058
Cl14 0.00393 -0.01090 -0.00292
Cl15 0.00066 -0.00232 -0.00003
Cl16 -0.00032 -0.00093 -0.00069
Cl17 -0.00021 -0.00587 0.00618
Cl18 0.00118 -0.00031 -0.00210
Cl19 -0.00123 0.00005 -0.00050
Cl20 0.00136 -0.00161 -0.00156
Cl21 0.00089 -0.00449 -0.00442
Cl22 0.00078 -0.00164 -0.00035
Cl23 0.03340 0.06730 -0.00706
Cl24 -0.00024 0.00043 0.00033
Cl25 0.00110 0.00229 0.00383
Cl26 -0.00102 0.00119 -0.00019
Cl27 -0.00089 0.00035 0.00045
Cl28 -0.00535 0.00505 0.00160
Cl29 0.00097 -0.00008 -0.00052
Cl30 -0.00021 0.00177 0.00000
Cl31 0.00103 0.00052 0.00246
Cl32 -0.01042 0.00209 -0.00452
Cl33 -0.00024 -0.00226 0.00768
Zn1 -0.00042 0.00014 -0.00314
Zn2 -0.00116 -0.00236 0.00114
Zn3 -0.00112 0.00011 -0.00026
Dy1 0.00102 -0.00215 -0.00090
Dy2 -0.00040 0.00124 -0.00033
Dy3 -0.02379 -0.03837 0.00332
Bi1 0.00149 -0.00195 -0.00075
Bi2 -0.00146 0.01236 0.00285
Bi3 -0.00166 0.00490 0.00756
Bi4 0.00004 -0.00078 -0.00144
Bi5 0.00007 0.00053 -0.00201
Bi6 -0.00705 -0.00308 0.00440

Cl23 moved by 0.00149 0.00360 0.01449
Cl1 -0.00005 -0.00005 -0.00066
Cl2 0.00077 0.00073 0.00045
Cl3 -0.00008 -0.00003 -0.00200
Cl4 -0.00019 -0.00139 0.00016
Cl5 -0.00170 -0.00093 0.00165
Cl6 0.00086 0.00079 -0.00037
Cl7 -0.00013 0.00148 0.00064
Cl8 -0.00004 0.00062 0.00235
Cl9 0.00004 0.00021 0.00036
Cl10 -0.00297 0.00106 -0.00254
Cl11 -0.00315 0.00306 0.00348
Cl12 0.00045 0.00043 0.00696
Cl13 -0.00016 -0.00121 0.00094
Cl14 0.00036 0.00027 -0.00203
Cl15 -0.00089 0.00031 0.00016
Cl16 -0.00034 -0.00087 0.00032
Cl17 -0.00046 0.00287 -0.00383
Cl18 0.00111 -0.00087 -0.00033
Cl19 -0.00123 0.00015 0.00121
Cl20 0.00155 -0.00164 -0.00059
Cl21 -0.00067 0.00112 -0.00196
Cl22 0.00061 0.00036 -0.00052
Cl23 -0.00555 -0.01324 -0.02923
Cl24 -0.00027 0.00063 0.00049
Cl25 0.00093 0.00023 0.00451
Cl26 -0.00114 0.00073 -0.00034
Cl27 -0.00077 0.00047 0.00065
Cl28 -0.00217 -0.00118 0.00011
Cl29 0.00073 0.00083 0.00037
Cl30 -0.00026 0.00173 0.00033
Cl31 0.00117 -0.00040 0.00267
Cl32 0.00950 0.00411 0.00458
Cl33 -0.00059 -0.00505 0.00554
Zn1 -0.00045 0.00049 -0.00317
Zn2 -0.00123 0.00042 -0.00289
Zn3 -0.00042 0.00191 -0.00320
Dy1 0.00068 0.00196 -0.00175
Dy2 -0.00003 0.00113 -0.00241
Dy3 0.00257 0.00253 0.00848
Bi1 0.00150 -0.00191 -0.00157
Bi2 0.00101 -0.00278 0.00260
Bi3 -0.00009 0.00052 0.00087
Bi4 0.00164 -0.00199 0.00273
Bi5 0.00018 0.00052 -0.00359
Bi6 -0.00066 0.00185 0.01040

Cl23 moved by -0.00149 -0.00360 -0.01449
Cl1 0.00100 -0.00163 -0.00010
Cl2 0.00073 0.00089 0.00010
Cl3 -0.00042 -0.00049 -0.00123
Cl4 -0.00010 -0.00124 0.00007
Cl5 -0.00178 -0.00082 0.00059
Cl6 -0.00027 -0.00186 -0.00278
Cl7 -0.00024 0.00170 -0.00054
Cl8 0.00018 0.00047 0.00177
Cl9 -0.00009 0.00070 -0.00066
Cl10 0.00105 -0.00283 0.00187
Cl11 0.00601 -0.00363 -0.00575
Cl12 0.00291 -0.00188 -0.00285
Cl13 -0.00033 -0.00111 0.00038
Cl14 0.00146 -0.00423 -0.00146
Cl15 0.00071 -0.00009 0.00026
Cl16 -0.00038 -0.00094 -0.00088
Cl17 -0.00044 -0.00183 0.00150
Cl18 0.00126 -0.00075 -0.00214
Cl19 -0.00124 -0.00004 -0.00117
Cl20 0.00124 -0.00187 -0.00178
Cl21 -0.00011 -0.00028 -0.00080
Cl22 0.00053 -0.00045 -0.00020
Cl23 0.00602 0.01401 0.02533
Cl24 -0.00023 0.00040 0.00014
Cl25 0.00098 0.00357 -0.00057
Cl26 -0.00087 0.00101 -0.00045
Cl27 -0.00090 0.00059 -0.00070
Cl28 0.00057 0.00184 -0.00008
Cl29 0.00074 0.00064 -0.00114
Cl30 -0.00015 0.00193 -0.00117
Cl31 0.00111 0.00041 0.00212
Cl32 -0.01263 -0.00204 -0.00284
Cl33 0.00204 0.00709 -0.00524
Zn1 -0.00132 -0.00078 -0.00123
Zn2 0.00023 -0.00024 0.00240
Zn3 -0.00124 0.00020 0.00062
Dy1 -0.00020 0.00071 0.00088
Dy2 -0.00048 0.00156 0.00040
Dy3 -0.00470 -0.00639 -0.00626
Bi1 0.00146 -0.00219 0.00099
Bi2 0.00059 0.00327 0.00163
Bi3 -0.00288 0.00370 0.00371
Bi4 -0.00035 -0.00573 0.00246
Bi5 0.00013 0.00021 -0.00053
Bi6 0.00037 -0.00156 -0.00468

Cl24 moved by 0.01500 0.00001 0.00001
Cl1 0.00045 -0.00078 -0.00042
Cl2 -0.00080 0.00089 0.00056
Cl3 -0.00011 -0.00022 -0.00190
Cl4 -0.00027 -0.00175 0.00057
Cl5 0.00115 -0.00150 0.00352
Cl6 0.00028 -0.00062 -0.00181
Cl7 -0.00001 0.00110 0.00144
Cl8 0.00769 -0.00809 -0.00212
Cl9 0.00029 -0.00014 -0.00288
Cl10 -0.00093 -0.00080 -0.00031
Cl11 0.00143 -0.00031 -0.00100
Cl12 0.00165 -0.00098 0.00193
Cl13 -0.00213 -0.00289 0.00019
Cl14 0.00091 -0.00199 -0.00179
Cl15 -0.00019 0.00000 0.00031
Cl16 -0.00005 0.00132 0.00131
Cl17 -0.00049 0.00055 -0.00140
Cl18 0.00111 -0.00074 -0.00087
Cl19 -0.00134 -0.00099 -0.00041
Cl20 0.00144 -0.00204 -0.00133
Cl21 -0.00041 0.00039 -0.00147
Cl22 0.00054 -0.00023 -0.00064
Cl23 0.00024 0.00034 -0.00198
Cl24 -0.07487 -0.01518 -0.00209
Cl25 0.00084 0.00186 0.00205
Cl26 -0.00105 0.00113 -0.00030
Cl27 0.00411 0.00256 0.00211
Cl28 -0.00080 0.00035 0.00000
Cl29 -0.00067 -0.00164 -0.00220
Cl30 0.00530 0.00391 -0.00136
Cl31 0.00090 -0.00100 0.00311
Cl32 -0.00166 0.00096 0.00081
Cl33 0.00073 0.00109 0.00020
Zn1 0.00010 -0.00118 -0.00266
Zn2 -0.00052 0.00040 -0.00009
Zn3 -0.00046 0.00262 -0.00073
Dy1 0.00067 0.00091 -0.00101
Dy2 0.00196 0.00412 -0.00292
Dy3 -0.00101 -0.00183 0.00131
Bi1 0.03213 -0.00950 -0.00030
Bi2 0.00071 0.00010 0.00255
Bi3 -0.00084 0.00392 0.00241
Bi4 0.00130 -0.00416 0.00333
Bi5 0.02283 0.02985 0.00344
Bi6 -0.00016 0.00017 0.00284

Cl24 moved by -0.01500 -0.00001 -0.00001
Cl1 0.00050 -0.00090 -0.00034
Cl2 0.00226 0.00069 0.00000
Cl3 -0.00038 -0.00030 -0.00133
Cl4 -0.00001 -0.00091 -0.00034
Cl5 -0.00464 -0.00035 -0.00119
Cl6 0.00037 -0.00047 -0.00140
Cl7 -0.00039 0.00208 -0.00134
Cl8 -0.00745 0.00894 0.00614
Cl9 -0.00038 0.00106 0.00255
Cl10 -0.00097 -0.00098 -0.00033
Cl11 0.00130 -0.00014 -0.00107
Cl12 0.00175 -0.00055 0.00201
Cl13 0.00163 0.00060 0.00113
Cl14 0.00090 -0.00196 -0.00169
Cl15 0.00000 0.00022 0.00010
Cl16 -0.00065 -0.00329 -0.00193
Cl17 -0.00041 0.00051 -0.00097
Cl18 0.00126 -0.00090 -0.00157
Cl19 -0.00110 0.00105 0.00047
Cl20 0.00136 -0.00148 -0.00104
Cl21 -0.00037 0.00047 -0.00127
Cl22 0.00060 0.00015 -0.00009
Cl23 0.00022 0.00037 -0.00194
Cl24 0.07203 0.01657 0.00280
Cl25 0.00106 0.00199 0.00181
Cl26 -0.00097 0.00062 -0.00050
Cl27 -0.00577 -0.00137 -0.00205
Cl28 -0.00078 0.00029 0.00002
Cl29 0.00214 0.00305 0.00136
Cl30 -0.00573 -0.00012 0.00040
Cl31 0.00137 0.00100 0.00171
Cl32 -0.00168 0.00104 0.00091
Cl33 0.00071 0.00081 0.00021
Zn1 -0.00184 0.00089 -0.00173
Zn2 -0.00048 -0.00022 -0.00040
Zn3 -0.00122 -0.00051 -0.00183
Dy1 -0.00017 0.00177 0.00012
Dy2 -0.00250 -0.00129 0.00083
Dy3 -0.00098 -0.00182 0.00095
Bi1 -0.02695 0.00436 -0.00047
Bi2 0.00089 0.00039 0.00169
Bi3 -0.00208 0.00030 0.00225
Bi4 0.00003 -0.00356 0.00189
Bi5 -0.02245 -0.02822 -0.00732
Bi6 -0.00001 0.00010 0.00283

Cl24 moved by 0.00340 0.01461 0.00002
Cl1 0.00055 -0.00110 -0.00017
Cl2 -0.00272 0.00441 -0.00040
Cl3 -0.00061 -0.00037 -0.00063
Cl4 -0.00093 0.00034 0.00068
Cl5 -0.00129 0.00474 -0.00326
Cl6 0.00037 -0.00026 -0.00050
Cl7 -0.00211 0.00178 -0.00385
Cl8 -0.00194 0.01033 0.00373
Cl9 -0.00303 -0.00038 0.00439
Cl10 -0.00078 -0.00115 0.00008
Cl11 0.00109 0.00035 -0.00057
Cl12 0.00183 -0.00080 0.00164
Cl13 -0.00161 0.00104 0.00001
Cl14 0.00089 -0.00182 -0.00156
Cl15 -0.00033 -0.00061 0.00062
Cl16 -0.00121 0.01737 0.00695
Cl17 -0.00041 0.00034 -0.00077
Cl18 0.00115 0.00073 -0.00144
Cl19 -0.00224 0.00373 -0.00295
Cl20 0.00129 -0.00174 -0.00126
Cl21 -0.00034 0.00058 -0.00106
Cl22 0.00080 -0.00054 0.00036
Cl23 0.00017 0.00046 -0.00186
Cl24 -0.03318 -0.06733 -0.01261
Cl25 0.00076 0.00135 0.00214
Cl26 -0.00086 0.00002 -0.00035
Cl27 0.00380 -0.00470 0.00232
Cl28 -0.00091 0.00036 0.00023
Cl29 0.00061 0.00275 0.00530
Cl30 0.00294 -0.00156 -0.00261
Cl31 0.00145 0.00012 0.00011
Cl32 -0.00170 0.00103 0.00115
Cl33 0.00069 0.00045 -0.00008
Zn1 -0.00045 0.00352 -0.00246
Zn2 -0.00054 0.00047 -0.00040
Zn3 -0.00008 0.00136 -0.00010
Dy1 0.00107 -0.00052 0.00200
Dy2 0.00431 -0.01074 0.00484
Dy3 -0.00090 -0.00191 0.00059
Bi1 0.01217 -0.00441 -0.00019
Bi2 0.00096 0.00053 0.00047
Bi3 -0.00071 0.00079 -0.00225
Bi4 0.00021 0.00002 0.00166
Bi5 0.02167 0.04088 0.00045
Bi6 0.00008 0.00008 0.00162

Cl24 moved by -0.00340 -0.01461 -0.00002
Cl1 0.00039 -0.00059 -0.00058
Cl2 0.00431 -0.00289 0.00094
Cl3 0.00011 -0.00015 -0.00259
Cl4 0.00064 -0.00297 -0.00045
Cl5 -0.00229 -0.00649 0.00550
Cl6 0.00028 -0.00082 -0.00268
Cl7 0.00173 0.00141 0.00394
Cl8 0.00193 -0.00916 0.00040
Cl9 0.00298 0.00133 -0.00469
Cl10 -0.00111 -0.00063 -0.00071
Cl11 0.00164 -0.00079 -0.00150
Cl12 0.00158 -0.00073 0.00230
Cl13 0.00112 -0.00333 0.00130
Cl14 0.00092 -0.00212 -0.00192
Cl15 0.00013 0.00081 -0.00021
Cl16 0.00049 -0.01883 -0.00735
Cl17 -0.00049 0.00071 -0.00159
Cl18 0.00121 -0.00235 -0.00101
Cl19 -0.00023 -0.00357 0.00293
Cl20 0.00151 -0.00177 -0.00112
Cl21 -0.00044 0.00028 -0.00168
Cl22 0.00034 0.00045 -0.00107
Cl23 0.00029 0.00026 -0.00205
Cl24 0.03100 0.06521 0.01231
Cl25 0.00114 0.00249 0.00174
Cl26 -0.00115 0.00172 -0.00044
Cl27 -0.00541 0.00566 -0.00234
Cl28 -0.00067 0.00028 -0.00021
Cl29 0.00084 -0.00127 -0.00597
Cl30 -0.00329 0.00520 0.00173
Cl31 0.00082 -0.00012 0.00464
Cl32 -0.00165 0.00097 0.00058
Cl33 0.00075 0.00144 0.00049
Zn1 -0.00131 -0.00379 -0.00197
Zn2 -0.00046 -0.00028 -0.00010
Zn3 -0.00158 0.00077 -0.00245
Dy1 -0.00057 0.00317 -0.00285
Dy2 -0.00480 0.01331 -0.00676
Dy3 -0.00109 -0.00174 0.00166
Bi1 -0.00913 0.00001 -0.00039
Bi2 0.00065 -0.00003 0.00373
Bi3 -0.00219 0.00342 0.00679
Bi4 0.00109 -0.00770 0.00355
Bi5 -0.01977 -0.03696 -0.00386
Bi6 -0.00025 0.00019 0.00401

Cl24 moved by 0.00149 0.00360 0.01449
Cl1 0.00055 -0.00107 -0.00016
Cl2 -0.00039 0.00257 -0.00010
Cl3 -0.00055 -0.00036 -0.00076
Cl4 -0.00028 -0.00047 0.00020
Cl5 -0.00259 0.00074 -0.00091
Cl6 0.00035 -0.00028 -0.00051
Cl7 0.00172 -0.00066 0.00264
Cl8 -0.00004 0.00422 0.00239
Cl9 -0.00554 0.00319 0.00622
Cl10 -0.00070 -0.00102 0.00022
Cl11 0.00117 0.00007 -0.00045
Cl12 0.00158 -0.00103 0.00203
Cl13 -0.00131 -0.00010 0.00024
Cl14 0.00088 -0.00176 -0.00149
Cl15 -0.00017 0.00000 0.00043
Cl16 -0.00078 0.00593 0.00220
Cl17 -0.00036 0.00038 -0.00049
Cl18 0.00120 -0.00027 -0.00160
Cl19 -0.00169 0.00170 -0.00192
Cl20 0.00148 -0.00198 -0.00121
Cl21 -0.00034 0.00055 -0.00098
Cl22 0.00062 -0.00020 0.00028
Cl23 0.00017 0.00037 -0.00175
Cl24 -0.01378 -0.02857 -0.02883
Cl25 0.00066 0.00142 0.00234
Cl26 -0.00078 0.00049 -0.00044
Cl27 0.00326 0.00044 0.00146
Cl28 -0.00084 0.00027 0.00043
Cl29 0.00201 0.00708 0.00570
Cl30 -0.00064 -0.00077 -0.00107
Cl31 0.00102 -0.00285 0.00472
Cl32 -0.00169 0.00098 0.00141
Cl33 0.00074 0.00074 0.00066
Zn1 0.00038 0.00185 -0.00354
Zn2 -0.00044 0.00061 -0.00072
Zn3 -0.00014 0.00261 -0.00034
Dy1 -0.00033 0.00127 0.00048
Dy2 0.00153 -0.00371 0.00187
Dy3 -0.00100 -0.00178 -0.00003
Bi1 0.00666 -0.00404 0.00486
Bi2 0.00086 0.00028 0.00053
Bi3 -0.00159 0.00026 -0.00049
Bi4 -0.00004 -0.00262 0.00086
Bi5 0.00914 0.01535 0.00437
Bi6 0.00001 0.00015 0.00123

Cl24 moved by -0.00149 -0.00360 -0.01449
Cl1 0.00039 -0.00062 -0.00060
Cl2 0.00190 -0.00096 0.00065
Cl3 0.00005 -0.00016 -0.00247
Cl4 0.00000 -0.00216 0.00001
Cl5 -0.00089 -0.00248 0.00312
Cl6 0.00030 -0.00080 -0.00268
Cl7 -0.00205 0.00377 -0.00247
Cl8 0.00010 -0.00309 0.00175
Cl9 0.00566 -0.00239 -0.00676
Cl10 -0.00120 -0.00076 -0.00086
Cl11 0.00156 -0.00051 -0.00163
Cl12 0.00183 -0.00050 0.00191
Cl13 0.00083 -0.00220 0.00109
Cl14 0.00093 -0.00219 -0.00199
Cl15 -0.00002 0.00021 -0.00003
Cl16 0.00006 -0.00776 -0.00277
Cl17 -0.00054 0.00067 -0.00187
Cl18 0.00117 -0.00136 -0.00086
Cl19 -0.00077 -0.00158 0.00195
Cl20 0.00132 -0.00153 -0.00116
Cl21 -0.00044 0.00031 -0.00176
Cl22 0.00052 0.00011 -0.00099
Cl23 0.00029 0.00034 -0.00217
Cl24 0.01305 0.02898 0.02957
Cl25 0.00124 0.00243 0.00153
Cl26 -0.00123 0.00126 -0.00036
Cl27 -0.00486 0.00066 -0.00149
Cl28 -0.00074 0.00037 -0.00041
Cl29 -0.00053 -0.00538 -0.00625
Cl30 0.00023 0.00442 0.00025
Cl31 0.00126 0.00293 0.00001
Cl32 -0.00165 0.00102 0.00031
Cl33 0.00070 0.00116 -0.00026
Zn1 -0.00216 -0.00216 -0.00086
Zn2 -0.00056 -0.00043 0.00022
Zn3 -0.00153 -0.00052 -0.00224
Dy1 0.00081 0.00141 -0.00133
Dy2 -0.00206 0.00638 -0.00387
Dy3 -0.00099 -0.00187 0.00229
Bi1 -0.00386 -0.00006 -0.00551
Bi2 0.00074 0.00022 0.00370
Bi3 -0.00134 0.00391 0.00509
Bi4 0.00134 -0.00506 0.00435
Bi5 -0.00864 -0.01415 -0.00859
Bi6 -0.00018 0.00012 0.00442

Cl25 moved by 0.01500 0.00001 0.00001
Cl1 0.00060 -0.00126 -0.00037
Cl2 0.00072 0.00126 0.00008
Cl3 -0.00045 -0.00036 -0.00096
Cl4 -0.00015 -0.00130 -0.00008
Cl5 -0.00185 -0.00068 0.00064
Cl6 0.00052 -0.00088 -0.00225
Cl7 -0.00025 0.00156 -0.00041
Cl8 -0.00001 0.00083 0.00193
Cl9 0.00033 0.00158 -0.00328
Cl10 0.00484 -0.00277 -0.00217
Cl11 0.00139 -0.00026 -0.00157
Cl12 0.00366 -0.00480 0.00259
Cl13 -0.00025 -0.00141 0.00056
Cl14 0.00096 -0.00166 -0.00164
Cl15 -0.00002 0.00003 0.00006
Cl16 -0.00039 -0.00106 -0.00060
Cl17 -0.00050 0.00076 -0.00169
Cl18 0.00118 -0.00080 -0.00170
Cl19 -0.00118 -0.00016 0.00001
Cl20 0.00326 0.00057 0.00079
Cl21 -0.00059 0.00079 -0.00126
Cl22 0.00064 -0.00008 -0.00064
Cl23 0.00020 0.00021 -0.00194
Cl24 -0.00036 0.00034 0.00007
Cl25 -0.04807 -0.02000 0.04779
Cl26 -0.00100 0.00093 -0.00056
Cl27 -0.00079 0.00050 -0.00071
Cl28 -0.00089 0.00024 -0.00074
Cl29 0.00080 0.00069 -0.00106
Cl30 -0.00010 0.00229 -0.00253
Cl31 0.01467 -0.00440 -0.00176
Cl32 0.00076 0.00686 -0.00590
Cl33 0.00071 0.00107 -0.00029
Zn1 0.02109 0.01560 -0.03545
Zn2 0.00114 0.00370 -0.00119
Zn3 -0.00210 0.00388 -0.00169
Dy1 0.00031 0.00126 0.00070
Dy2 -0.00026 0.00116 -0.00065
Dy3 0.00021 -0.00320 0.00253
Bi1 0.00206 -0.00289 0.00170
Bi2 0.00119 0.00036 0.00133
Bi3 -0.00145 0.00236 0.00351
Bi4 0.00068 -0.00393 0.00392
Bi5 -0.00010 0.00109 -0.00062
Bi6 -0.00117 0.00198 0.00554

Cl25 moved by -0.01500 -0.00001 -0.00001
Cl1 0.00035 -0.00043 -0.00038
Cl2 0.00078 0.00037 0.00047
Cl3 -0.00005 -0.00017 -0.00227
Cl4 -0.00014 -0.00134 0.00030
Cl5 -0.00164 -0.00108 0.00160
Cl6 0.00013 -0.00021 -0.00095
Cl7 -0.00012 0.00162 0.00051
Cl8 0.00015 0.00026 0.00218
Cl9 -0.00038 -0.00068 0.00301
Cl10 -0.00663 0.00090 0.00139
Cl11 0.00134 -0.00018 -0.00051
Cl12 -0.00020 0.00327 0.00135
Cl13 -0.00024 -0.00090 0.00076
Cl14 0.00085 -0.00230 -0.00184
Cl15 -0.00017 0.00018 0.00035
Cl16 -0.00033 -0.00075 0.00004
Cl17 -0.00041 0.00029 -0.00067
Cl18 0.00119 -0.00082 -0.00076
Cl19 -0.00128 0.00027 0.00002
Cl20 -0.00046 -0.00407 -0.00314
Cl21 -0.00019 0.00007 -0.00148
Cl22 0.00050 -0.00001 -0.00009
Cl23 0.00025 0.00050 -0.00197
Cl24 -0.00015 0.00069 0.00056
Cl25 0.05030 0.02490 -0.04543
Cl26 -0.00101 0.00082 -0.00023
Cl27 -0.00089 0.00056 0.00065
Cl28 -0.00070 0.00040 0.00075
Cl29 0.00067 0.00078 0.00027
Cl30 -0.00031 0.00136 0.00161
Cl31 -0.01248 0.00451 0.00674
Cl32 -0.00410 -0.00478 0.00756
Cl33 0.00073 0.00083 0.00070
Zn1 -0.02316 -0.01662 0.03260
Zn2 -0.00225 -0.00385 0.00063
Zn3 0.00042 -0.00181 -0.00085
Dy1 0.00018 0.00142 -0.00156
Dy2 -0.00026 0.00154 -0.00134
Dy3 -0.00220 -0.00045 -0.00027
Bi1 0.00089 -0.00123 -0.00227
Bi2 0.00042 0.00015 0.00289
Bi3 -0.00147 0.00186 0.00110
Bi4 0.00063 -0.00378 0.00130
Bi5 0.00040 -0.00035 -0.00350
Bi6 0.00100 -0.00173 0.00016

Cl25 moved by 0.00340 0.01461 0.00002
Cl1 -0.00018 -0.00078 0.00083
Cl2 0.00064 0.00188 -0.00018
Cl3 -0.00093 0.00080 -0.00046
Cl4 -0.00014 -0.00132 -0.00012
Cl5 -0.00199 -0.00032 0.00039
Cl6 0.00069 -0.00099 -0.00227
Cl7 -0.00027 0.00156 -0.00064
Cl8 -0.00021 0.00144 0.00181
Cl9 0.00178 0.00567 -0.00803
Cl10 0.00033 -0.00156 0.00145
Cl11 0.00142 -0.00036 -0.00157
Cl12 -0.00590 0.00876 0.00296
Cl13 -0.00012 -0.00166 0.00088
Cl14 0.00108 -0.00083 -0.00171
Cl15 0.00000 0.00004 0.00002
Cl16 -0.00042 -0.00124 -0.00041
Cl17 -0.00048 0.00101 -0.00203
Cl18 0.00117 -0.00078 -0.00169
Cl19 -0.00114 -0.00011 0.00161
Cl20 0.00483 0.00297 0.00125
Cl21 -0.00097 0.00173 -0.00142
Cl22 0.00062 -0.00002 -0.00066
Cl23 0.00022 -0.00004 -0.00355
Cl24 -0.00034 -0.00007 -0.00011
Cl25 -0.03213 -0.11387 0.02824
Cl26 -0.00101 0.00096 -0.00062
Cl27 -0.00057 0.00024 -0.00106
Cl28 -0.00092 -0.00026 -0.00114
Cl29 0.00084 0.00067 -0.00122
Cl30 0.00069 0.00045 -0.00521
Cl31 0.00603 -0.00512 0.00097
Cl32 0.00326 0.00952 -0.01040
Cl33 0.00071 0.00113 -0.00063
Zn1 0.01177 0.01366 -0.01844
Zn2 0.00953 0.07347 0.00808
Zn3 -0.00122 0.00572 -0.00589
Dy1 0.00032 0.00129 0.00115
Dy2 0.00011 0.00004 -0.00147
Dy3 0.00060 -0.00420 0.00454
Bi1 0.00309 -0.00357 0.00466
Bi2 0.00187 -0.00234 0.00069
Bi3 -0.00146 0.00241 0.00342
Bi4 0.00071 -0.00409 0.00450
Bi5 -0.00097 0.00268 -0.00059
Bi6 -0.00093 0.00542 0.00408

Cl25 moved by -0.00340 -0.01461 -0.00002
Cl1 0.00112 -0.00091 -0.00160
Cl2 0.00086 -0.00025 0.00073
Cl3 0.00046 -0.00136 -0.00278
Cl4 -0.00014 -0.00132 0.00034
Cl5 -0.00150 -0.00144 0.00185
Cl6 -0.00004 -0.00009 -0.00093
Cl7 -0.00010 0.00161 0.00074
Cl8 0.00035 -0.00035 0.00231
Cl9 -0.00187 -0.00489 0.00785
Cl10 -0.00227 -0.00019 -0.00208
Cl11 0.00131 -0.00008 -0.00051
Cl12 0.00917 -0.01010 0.00097
Cl13 -0.00037 -0.00066 0.00044
Cl14 0.00073 -0.00311 -0.00177
Cl15 -0.00019 0.00017 0.00038
Cl16 -0.00030 -0.00057 -0.00015
Cl17 -0.00042 0.00005 -0.00034
Cl18 0.00120 -0.00085 -0.00077
Cl19 -0.00132 0.00021 -0.00158
Cl20 -0.00200 -0.00637 -0.00358
Cl21 0.00019 -0.00087 -0.00132
Cl22 0.00052 -0.00007 -0.00006
Cl23 0.00023 0.00074 -0.00037
Cl24 -0.00017 0.00111 0.00073
Cl25 0.03368 0.11096 -0.02534
Cl26 -0.00100 0.00079 -0.00017
Cl27 -0.00110 0.00082 0.00101
Cl28 -0.00066 0.00090 0.00116
Cl29 0.00063 0.00080 0.00043
Cl30 -0.00109 0.00324 0.00427
Cl31 -0.00369 0.00513 0.00378
Cl32 -0.00645 -0.00731 0.01191
Cl33 0.00073 0.00077 0.00103
Zn1 -0.01411 -0.01396 0.01498
Zn2 -0.00965 -0.06690 -0.00832
Zn3 -0.00045 -0.00358 0.00332
Dy1 0.00017 0.00139 -0.00202
Dy2 -0.00063 0.00267 -0.00053
Dy3 -0.00258 0.00056 -0.00228
Bi1 -0.00015 -0.00059 -0.00527
Bi2 -0.00027 0.00282 0.00355
Bi3 -0.00145 0.00181 0.00120
Bi4 0.00060 -0.00363 0.00073
Bi5 0.00127 -0.00194 -0.00351
Bi6 0.00077 -0.00514 0.00157

Cl25 moved by 0.00149 0.00360 0.01449
Cl1 0.00007 0.00051 0.00125
Cl2 0.00058 0.00004 0.00046
Cl3 -0.00016 0.00019 -0.00213
Cl4 -0.00011 -0.00140 0.00048
Cl5 -0.00164 -0.00099 0.00191
Cl6 0.00013 0.00001 -0.00010
Cl7 -0.00007 0.00164 0.00095
Cl8 0.00018 0.00044 0.00211
Cl9 -0.00076 0.00080 -0.00008
Cl10 -0.00317 0.00121 0.00260
Cl11 0.00130 -0.00017 0.00027
Cl12 0.00157 0.00077 -0.00040
Cl13 -0.00013 -0.00076 0.00092
Cl14 0.00091 -0.00170 -0.00165
Cl15 -0.00030 0.00031 0.00054
Cl16 -0.00030 -0.00059 0.00047
Cl17 -0.00031 0.00025 -0.00013
Cl18 0.00118 -0.00083 -0.00019
Cl19 -0.00124 0.00026 0.00022
Cl20 0.00341 0.00161 -0.00055
Cl21 -0.00053 0.00052 -0.00151
Cl22 0.00036 0.00010 0.00035
Cl23 0.00042 -0.00164 0.00061
Cl24 -0.00017 0.00053 0.00055
Cl25 0.03660 -0.00997 -0.07495
Cl26 -0.00104 0.00075 -0.00005
Cl27 -0.00105 0.00030 0.00200
Cl28 -0.00076 -0.00007 0.00089
Cl29 0.00054 0.00078 0.00132
Cl30 -0.00083 -0.00035 0.01486
Cl31 -0.00242 0.00114 0.00531
Cl32 -0.00413 -0.00289 0.00385
Cl33 0.00067 0.00055 0.00123
Zn1 -0.03256 -0.01677 0.04460
Zn2 0.00149 0.02684 0.00734
Zn3 -0.00167 -0.00046 -0.00001
Dy1 0.00021 0.00162 -0.00255
Dy2 -0.00036 0.00097 -0.00235
Dy3 -0.00120 0.00009 -0.00012
Bi1 0.00196 0.00134 -0.00157
Bi2 0.00096 -0.00225 0.00215
Bi3 -0.00145 0.00147 -0.00057
Bi4 0.00072 -0.00364 -0.00044
Bi5 0.00181 -0.00087 -0.00547
Bi6 0.00129 0.00034 -0.00241

Cl25 moved by -0.00149 -0.00360 -0.01449
Cl1 0.00089 -0.00225 -0.00208
Cl2 0.00092 0.00159 0.00009
Cl3 -0.00034 -0.00073 -0.00108
Cl4 -0.00017 -0.00124 -0.00026
Cl5 -0.00186 -0.00076 0.00031
Cl6 0.00052 -0.00111 -0.00311
Cl7 -0.00031 0.00154 -0.00086
Cl8 -0.00004 0.00065 0.00200
Cl9 0.00071 0.00017 -0.00027
Cl10 0.00133 -0.00303 -0.00328
Cl11 0.00143 -0.00027 -0.00236
Cl12 0.00186 -0.00236 0.00433
Cl13 -0.00036 -0.00155 0.00039
Cl14 0.00090 -0.00225 -0.00183
Cl15 0.00010 -0.00009 -0.00013
Cl16 -0.00043 -0.00123 -0.00104
Cl17 -0.00059 0.00081 -0.00224
Cl18 0.00119 -0.00080 -0.00228
Cl19 -0.00122 -0.00016 -0.00021
Cl20 -0.00058 -0.00510 -0.00180
Cl21 -0.00025 0.00033 -0.00122
Cl22 0.00079 -0.00019 -0.00108
Cl23 0.00002 0.00242 -0.00461
Cl24 -0.00034 0.00050 0.00007
Cl25 -0.03303 0.01497 0.07754
Cl26 -0.00097 0.00100 -0.00075
Cl27 -0.00062 0.00076 -0.00205
Cl28 -0.00082 0.00073 -0.00087
Cl29 0.00093 0.00069 -0.00211
Cl30 0.00044 0.00397 -0.01538
Cl31 0.00471 -0.00114 -0.00053
Cl32 0.00078 0.00490 -0.00205
Cl33 0.00077 0.00135 -0.00083
Zn1 0.02905 0.01526 -0.04753
Zn2 -0.00253 -0.02653 -0.00832
Zn3 0.00001 0.00259 -0.00254
Dy1 0.00028 0.00106 0.00171
Dy2 -0.00015 0.00173 0.00038
Dy3 -0.00080 -0.00375 0.00237
Bi1 0.00102 -0.00544 0.00105
Bi2 0.00063 0.00281 0.00206
Bi3 -0.00147 0.00274 0.00522
Bi4 0.00059 -0.00407 0.00568
Bi5 -0.00148 0.00161 0.00139
Bi6 -0.00150 -0.00010 0.00815

Cl26 moved by 0.01500 0.00001 0.00001
Cl1 0.00017 -0.00168 -0.00067
Cl2 0.00058 0.00073 0.00032
Cl3 -0.00019 -0.00023 -0.00178
Cl4 -0.00085 -0.00541 0.00031
Cl5 -0.00326 -0.00214 -0.00025
Cl6 0.00029 -0.00076 -0.00165
Cl7 0.00850 0.00351 0.00295
Cl8 0.00005 0.00051 0.00179
Cl9 -0.00007 0.00051 -0.00036
Cl10 -0.00085 -0.00100 -0.00030
Cl11 0.00129 0.00006 -0.00190
Cl12 0.00171 -0.00075 0.00193
Cl13 -0.00045 -0.00146 0.00098
Cl14 0.00087 -0.00188 -0.00192
Cl15 -0.00204 -0.00061 0.00037
Cl16 -0.00033 -0.00094 -0.00014
Cl17 0.00022 -0.00072 -0.00405
Cl18 0.00122 0.00007 0.00046
Cl19 -0.00121 -0.00001 -0.00003
Cl20 0.00139 -0.00175 -0.00117
Cl21 -0.00038 0.00056 -0.00150
Cl22 0.00902 -0.00605 -0.00434
Cl23 0.00013 0.00039 -0.00210
Cl24 -0.00029 0.00067 0.00051
Cl25 0.00096 0.00192 0.00190
Cl26 -0.09925 -0.00926 0.00169
Cl27 -0.00009 -0.00066 0.00233
Cl28 -0.00209 -0.00077 0.00111
Cl29 0.00399 -0.00056 0.00166
Cl30 -0.00019 0.00196 -0.00036
Cl31 0.00113 0.00003 0.00237
Cl32 -0.00176 0.00095 0.00098
Cl33 0.00665 0.00253 -0.00208
Zn1 -0.00092 -0.00024 -0.00211
Zn2 -0.00044 0.00010 -0.00024
Zn3 -0.00083 0.00105 -0.00123
Dy1 0.02476 0.03303 -0.00062
Dy2 0.00030 0.00282 -0.00115
Dy3 0.00001 -0.00270 0.00117
Bi1 0.00235 -0.00252 0.00020
Bi2 0.00089 0.00020 0.00275
Bi3 0.00088 0.00694 0.00078
Bi4 0.04675 -0.01881 0.00330
Bi5 0.00095 0.00015 -0.00276
Bi6 0.00044 0.00223 0.00288

Cl26 moved by -0.01500 -0.00001 -0.00001
Cl1 0.00078 0.00000 -0.00008
Cl2 0.00091 0.00089 0.00023
Cl3 -0.00031 -0.00029 -0.00145
Cl4 0.00054 0.00278 -0.00009
Cl5 -0.00021 0.00046 0.00259
Cl6 0.00036 -0.00031 -0.00153
Cl7 -0.00891 -0.00048 -0.00300
Cl8 0.00009 0.00057 0.00233
Cl9 0.00003 0.00041 0.00006
Cl10 -0.00105 -0.00077 -0.00034
Cl11 0.00143 -0.00047 -0.00020
Cl12 0.00169 -0.00077 0.00201
Cl13 -0.00003 -0.00084 0.00034
Cl14 0.00094 -0.00206 -0.00155
Cl15 0.00188 0.00083 0.00004
Cl16 -0.00039 -0.00086 -0.00043
Cl17 -0.00107 0.00177 0.00168
Cl18 0.00114 -0.00166 -0.00290
Cl19 -0.00125 0.00012 0.00006
Cl20 0.00140 -0.00176 -0.00120
Cl21 -0.00040 0.00030 -0.00124
Cl22 -0.00796 0.00616 0.00373
Cl23 0.00033 0.00032 -0.00182
Cl24 -0.00021 0.00036 0.00011
Cl25 0.00094 0.00193 0.00197
Cl26 0.10080 0.01018 -0.00269
Cl27 -0.00155 0.00172 -0.00239
Cl28 0.00053 0.00148 -0.00119
Cl29 -0.00252 0.00211 -0.00253
Cl30 -0.00021 0.00169 -0.00048
Cl31 0.00115 -0.00001 0.00241
Cl32 -0.00158 0.00105 0.00074
Cl33 -0.00524 -0.00072 0.00262
Zn1 -0.00085 -0.00005 -0.00228
Zn2 -0.00056 0.00008 -0.00025
Zn3 -0.00084 0.00105 -0.00133
Dy1 -0.02442 -0.03142 -0.00027
Dy2 -0.00081 -0.00015 -0.00086
Dy3 -0.00203 -0.00096 0.00108
Bi1 0.00058 -0.00158 -0.00079
Bi2 0.00071 0.00029 0.00146
Bi3 -0.00381 -0.00284 0.00386
Bi4 -0.04873 0.01283 0.00212
Bi5 -0.00068 0.00059 -0.00131
Bi6 -0.00061 -0.00200 0.00278

Cl26 moved by 0.00340 0.01461 0.00002
Cl1 0.00069 0.00068 -0.00052
Cl2 0.00080 0.00045 0.00054
Cl3 -0.00043 -0.00028 -0.00125
Cl4 -0.00221 0.00544 -0.00028
Cl5 -0.00101 0.00348 0.00973
Cl6 0.00019 0.00055 -0.00125
Cl7 0.00631 -0.00188 0.00235
Cl8 0.00025 0.00025 0.00275
Cl9 0.00005 0.00026 0.00011
Cl10 -0.00133 -0.00020 -0.00060
Cl11 0.00051 0.00403 -0.00451
Cl12 0.00174 -0.00077 0.00194
Cl13 -0.00084 0.00078 0.00074
Cl14 0.00098 -0.00237 -0.00169
Cl15 -0.00277 0.00161 0.00038
Cl16 -0.00063 0.00039 -0.00046
Cl17 -0.00420 0.00088 0.00501
Cl18 0.00059 0.00463 0.00360
Cl19 -0.00136 0.00060 -0.00001
Cl20 0.00137 -0.00177 -0.00129
Cl21 -0.00046 0.00024 -0.00087
Cl22 -0.00038 0.01073 0.00295
Cl23 0.00013 0.00006 -0.00205
Cl24 -0.00001 -0.00035 0.00017
Cl25 0.00101 0.00200 0.00178
Cl26 -0.03207 -0.07751 -0.00367
Cl27 -0.00424 0.00236 -0.00463
Cl28 0.00017 0.00456 -0.00870
Cl29 0.00155 0.00487 -0.00434
Cl30 -0.00013 0.00120 -0.00106
Cl31 0.00112 0.00002 0.00232
Cl32 -0.00142 0.00087 0.00032
Cl33 0.00531 -0.00240 -0.00193
Zn1 -0.00073 0.00009 -0.00191
Zn2 -0.00068 0.00006 -0.00001
Zn3 -0.00079 0.00096 -0.00119
Dy1 0.02653 0.04393 -0.00107
Dy2 0.00007 -0.00112 -0.00327
Dy3 -0.00136 0.00237 0.00131
Bi1 0.00037 0.00107 -0.00145
Bi2 0.00148 -0.00084 0.00058
Bi3 -0.00050 -0.00962 0.00417
Bi4 0.00483 0.00413 0.00114
Bi5 0.00116 -0.00154 0.00118
Bi6 0.00034 -0.00290 0.00495

Cl26 moved by -0.00340 -0.01461 -0.00002
Cl1 0.00025 -0.00239 -0.00023
Cl2 0.00070 0.00118 0.00001
Cl3 -0.00006 -0.00025 -0.00198
Cl4 0.00197 -0.00822 0.00051
Cl5 -0.00248 -0.00527 -0.00764
Cl6 0.00046 -0.00163 -0.00193
Cl7 -0.00675 0.00512 -0.00228
Cl8 -0.00011 0.00084 0.00136
Cl9 -0.00010 0.00066 -0.00042
Cl10 -0.00056 -0.00159 -0.00004
Cl11 0.00223 -0.00455 0.00252
Cl12 0.00167 -0.00075 0.00200
Cl13 0.00035 -0.00311 0.00058
Cl14 0.00082 -0.00158 -0.00179
Cl15 0.00249 -0.00136 0.00003
Cl16 -0.00009 -0.00221 -0.00011
Cl17 0.00330 0.00015 -0.00736
Cl18 0.00179 -0.00636 -0.00617
Cl19 -0.00110 -0.00049 0.00004
Cl20 0.00143 -0.00174 -0.00108
Cl21 -0.00032 0.00062 -0.00188
Cl22 0.00171 -0.01085 -0.00366
Cl23 0.00033 0.00066 -0.00187
Cl24 -0.00050 0.00139 0.00046
Cl25 0.00090 0.00185 0.00209
Cl26 0.03216 0.08292 0.00298
Cl27 0.00256 -0.00133 0.00457
Cl28 -0.00175 -0.00395 0.00887
Cl29 0.00001 -0.00338 0.00355
Cl30 -0.00028 0.00247 0.00022
Cl31 0.00116 0.00000 0.00247
Cl32 -0.00193 0.00114 0.00141
Cl33 -0.00392 0.00434 0.00238
Zn1 -0.00104 -0.00039 -0.00248
Zn2 -0.00032 0.00013 -0.00049
Zn3 -0.00087 0.00115 -0.00137
Dy1 -0.02816 -0.04490 0.00013
Dy2 -0.00060 0.00381 0.00131
Dy3 -0.00063 -0.00606 0.00097
Bi1 0.00259 -0.00520 0.00087
Bi2 0.00012 0.00136 0.00366
Bi3 -0.00239 0.01400 0.00040
Bi4 -0.00368 -0.01168 0.00411
Bi5 -0.00085 0.00231 -0.00534
Bi6 -0.00052 0.00318 0.00066

Cl26 moved by 0.00149 0.00360 0.01449
Cl1 0.00019 -0.00122 -0.00045
Cl2 0.00085 0.00075 0.00041
Cl3 -0.00049 -0.00032 -0.00097
Cl4 -0.00077 0.00057 -0.00024
Cl5 -0.00047 0.00738 0.01085
Cl6 0.00030 -0.00042 -0.00217
Cl7 0.00567 0.00192 0.00164
Cl8 0.00007 0.00048 0.00273
Cl9 0.00014 0.00031 0.00049
Cl10 -0.00078 -0.00068 -0.00016
Cl11 0.00118 0.00153 -0.00330
Cl12 0.00158 -0.00083 0.00232
Cl13 0.00028 -0.00092 0.00065
Cl14 0.00067 -0.00195 -0.00169
Cl15 -0.00069 0.00068 0.00014
Cl16 -0.00048 -0.00058 -0.00066
Cl17 -0.00674 0.00493 0.00738
Cl18 0.00099 -0.00007 -0.00121
Cl19 -0.00131 0.00024 0.00047
Cl20 0.00154 -0.00168 -0.00087
Cl21 -0.00042 0.00040 -0.00076
Cl22 0.00169 0.00363 0.00019
Cl23 0.00014 0.00010 -0.00188
Cl24 -0.00010 0.00033 0.00023
Cl25 0.00080 0.00176 0.00231
Cl26 -0.01113 -0.02292 -0.03864
Cl27 0.00284 -0.00285 0.00367
Cl28 -0.00171 -0.00597 0.00596
Cl29 0.00006 0.00103 -0.00182
Cl30 -0.00010 0.00157 -0.00001
Cl31 0.00116 -0.00005 0.00260
Cl32 -0.00173 0.00083 0.00143
Cl33 -0.00065 -0.00082 0.00035
Zn1 -0.00085 0.00010 -0.00291
Zn2 -0.00041 0.00015 -0.00094
Zn3 -0.00089 0.00112 -0.00200
Dy1 0.00806 0.01379 0.00501
Dy2 -0.00053 -0.00062 -0.00151
Dy3 -0.00053 -0.00014 0.00005
Bi1 0.00066 -0.00098 -0.00208
Bi2 0.00149 -0.00049 0.00075
Bi3 -0.00103 -0.00103 0.00429
Bi4 0.00232 -0.00172 0.00809
Bi5 -0.00140 0.00093 -0.00106
Bi6 0.00056 0.00175 0.00331

Cl26 moved by -0.00149 -0.00360 -0.01449
Cl1 0.00075 -0.00048 -0.00031
Cl2 0.00065 0.00087 0.00014
Cl3 -0.00001 -0.00020 -0.00225
Cl4 0.00047 -0.00322 0.00046
Cl5 -0.00303 -0.00945 -0.00894
Cl6 0.00035 -0.00067 -0.00103
Cl7 -0.00613 0.00122 -0.00157
Cl8 0.00006 0.00061 0.00138
Cl9 -0.00019 0.00061 -0.00079
Cl10 -0.00111 -0.00110 -0.00048
Cl11 0.00155 -0.00198 0.00122
Cl12 0.00183 -0.00069 0.00162
Cl13 -0.00078 -0.00140 0.00068
Cl14 0.00113 -0.00200 -0.00179
Cl15 0.00048 -0.00046 0.00027
Cl16 -0.00024 -0.00124 0.00010
Cl17 0.00565 -0.00371 -0.00946
Cl18 0.00138 -0.00153 -0.00122
Cl19 -0.00115 -0.00013 -0.00043
Cl20 0.00126 -0.00183 -0.00151
Cl21 -0.00037 0.00046 -0.00198
Cl22 -0.00046 -0.00370 -0.00094
Cl23 0.00032 0.00061 -0.00205
Cl24 -0.00041 0.00071 0.00040
Cl25 0.00110 0.00209 0.00156
Cl26 0.00906 0.02493 0.03776
Cl27 -0.00459 0.00400 -0.00381
Cl28 0.00012 0.00647 -0.00583
Cl29 0.00142 0.00042 0.00106
Cl30 -0.00031 0.00209 -0.00083
Cl31 0.00111 0.00007 0.00219
Cl32 -0.00161 0.00117 0.00029
Cl33 0.00210 0.00272 0.00005
Zn1 -0.00092 -0.00039 -0.00148
Zn2 -0.00059 0.00003 0.00044
Zn3 -0.00078 0.00098 -0.00056
Dy1 -0.00753 -0.01113 -0.00575
Dy2 0.00003 0.00333 -0.00051
Dy3 -0.00147 -0.00349 0.00223
Bi1 0.00230 -0.00314 0.00150
Bi2 0.00013 0.00098 0.00346
Bi3 -0.00187 0.00526 0.00032
Bi4 -0.00074 -0.00606 -0.00287
Bi5 0.00172 -0.00020 -0.00308
Bi6 -0.00072 -0.00147 0.00235

Cl27 moved by 0.01500 0.00001 0.00001
Cl1 0.00047 -0.00097 -0.00034
Cl2 0.00037 -0.00127 0.00049
Cl3 -0.00028 -0.00028 -0.00153
Cl4 -0.00007 -0.00174 0.00006
Cl5 -0.00181 -0.00326 0.00041
Cl6 0.00014 -0.00050 -0.00164
Cl7 0.00097 0.00606 -0.00252
Cl8 0.00059 -0.00008 0.00191
Cl9 -0.00047 0.00064 -0.00129
Cl10 -0.00087 -0.00090 -0.00022
Cl11 0.00134 -0.00026 -0.00092
Cl12 0.00154 -0.00072 0.00237
Cl13 0.00825 -0.00757 0.00050
Cl14 0.00089 -0.00193 -0.00169
Cl15 -0.00139 0.00141 0.00104
Cl16 -0.00079 -0.00188 -0.00151
Cl17 -0.00067 0.00052 -0.00139
Cl18 0.00102 -0.00144 -0.00194
Cl19 -0.00100 -0.00204 0.00147
Cl20 0.00158 -0.00157 -0.00081
Cl21 -0.00035 0.00040 -0.00132
Cl22 0.00051 0.00008 -0.00067
Cl23 0.00018 0.00042 -0.00191
Cl24 0.00466 0.00406 0.00306
Cl25 0.00100 0.00219 0.00164
Cl26 -0.00028 -0.00282 0.00432
Cl27 -0.07541 0.01917 -0.02191
Cl28 -0.00087 0.00008 0.00043
Cl29 0.01573 -0.00283 -0.00394
Cl30 -0.00229 0.00205 -0.00327
Cl31 0.00081 0.00051 0.00275
Cl32 -0.00170 0.00106 0.00118
Cl33 0.00070 0.00132 0.00009
Zn1 0.00012 -0.00050 -0.00169
Zn2 -0.00047 -0.00038 -0.00075
Zn3 -0.00113 0.00072 -0.00260
Dy1 0.00138 0.00349 -0.00058
Dy2 0.00069 0.00619 0.00064
Dy3 -0.00090 -0.00192 0.00071
Bi1 0.00636 0.00469 0.00649
Bi2 0.00075 0.00031 0.00193
Bi3 0.00002 0.00227 0.00370
Bi4 0.00845 -0.00387 -0.00568
Bi5 0.03227 -0.01917 0.02245
Bi6 -0.00003 0.00028 0.00246

Cl27 moved by -0.01500 -0.00001 -0.00001
Cl1 0.00047 -0.00072 -0.00042
Cl2 0.00113 0.00292 0.00005
Cl3 -0.00021 -0.00024 -0.00170
Cl4 -0.00021 -0.00089 0.00016
Cl5 -0.00168 0.00148 0.00184
Cl6 0.00051 -0.00059 -0.00155
Cl7 -0.00133 -0.00291 0.00262
Cl8 -0.00048 0.00119 0.00221
Cl9 0.00044 0.00026 0.00101
Cl10 -0.00102 -0.00088 -0.00042
Cl11 0.00138 -0.00018 -0.00115
Cl12 0.00187 -0.00080 0.00157
Cl13 -0.00879 0.00534 0.00081
Cl14 0.00092 -0.00201 -0.00179
Cl15 0.00119 -0.00124 -0.00067
Cl16 0.00007 0.00009 0.00096
Cl17 -0.00024 0.00054 -0.00101
Cl18 0.00135 -0.00019 -0.00051
Cl19 -0.00146 0.00218 -0.00146
Cl20 0.00121 -0.00194 -0.00157
Cl21 -0.00043 0.00046 -0.00143
Cl22 0.00065 -0.00019 -0.00006
Cl23 0.00028 0.00030 -0.00202
Cl24 -0.00522 -0.00309 -0.00255
Cl25 0.00090 0.00166 0.00222
Cl26 -0.00174 0.00451 -0.00505
Cl27 0.07545 -0.01958 0.02278
Cl28 -0.00071 0.00056 -0.00040
Cl29 -0.01443 0.00455 0.00341
Cl30 0.00187 0.00159 0.00249
Cl31 0.00147 -0.00049 0.00203
Cl32 -0.00165 0.00094 0.00054
Cl33 0.00074 0.00060 0.00030
Zn1 -0.00190 0.00022 -0.00269
Zn2 -0.00053 0.00056 0.00026
Zn3 -0.00053 0.00138 0.00005
Dy1 -0.00085 -0.00082 -0.00029
Dy2 -0.00120 -0.00354 -0.00264
Dy3 -0.00109 -0.00174 0.00157
Bi1 -0.00335 -0.00884 -0.00714
Bi2 0.00085 0.00020 0.00229
Bi3 -0.00295 0.00192 0.00087
Bi4 -0.00715 -0.00384 0.01119
Bi5 -0.03346 0.02127 -0.02792
Bi6 -0.00014 -0.00001 0.00319

Cl27 moved by 0.00340 0.01461 0.00002
Cl1 0.00051 -0.00094 -0.00035
Cl2 0.00164 0.00559 -0.00065
Cl3 -0.00030 -0.00030 -0.00139
Cl4 -0.00027 -0.00037 0.00012
Cl5 -0.00187 0.00155 0.00158
Cl6 0.00012 -0.00026 -0.00096
Cl7 0.00445 0.01153 -0.00675
Cl8 -0.00226 0.00366 0.00252
Cl9 0.00114 -0.00101 0.00401
Cl10 -0.00093 -0.00105 -0.00024
Cl11 0.00122 0.00033 -0.00086
Cl12 0.00181 -0.00074 0.00164
Cl13 -0.00433 0.00749 -0.00032
Cl14 0.00093 -0.00202 -0.00178
Cl15 -0.00145 0.00341 0.00618
Cl16 -0.00237 0.00116 -0.00104
Cl17 -0.00069 0.00042 -0.00176
Cl18 0.00095 0.00020 -0.00064
Cl19 -0.00103 0.00160 -0.00111
Cl20 0.00126 -0.00185 -0.00152
Cl21 -0.00035 0.00045 -0.00141
Cl22 0.00114 -0.00102 -0.00034
Cl23 0.00015 0.00056 -0.00205
Cl24 0.00276 -0.00430 0.00204
Cl25 0.00094 0.00171 0.00171
Cl26 -0.00199 0.00216 -0.00318
Cl27 0.00109 -0.03693 0.00915
Cl28 -0.00082 0.00056 -0.00021
Cl29 0.00069 0.00012 0.00246
Cl30 -0.00057 -0.00018 -0.00285
Cl31 0.00130 -0.00056 0.00197
Cl32 -0.00167 0.00106 0.00065
Cl33 0.00063 0.00122 -0.00059
Zn1 -0.00051 0.00210 -0.00174
Zn2 -0.00051 0.00032 0.00016
Zn3 -0.00067 0.00110 -0.00010
Dy1 0.00187 -0.00117 0.00064
Dy2 -0.00028 -0.00594 -0.00054
Dy3 -0.00092 -0.00210 0.00176
Bi1 0.00120 -0.00376 -0.00277
Bi2 0.00080 0.00060 0.00178
Bi3 -0.00003 0.00048 0.00032
Bi4 0.00100 0.00232 0.00278
Bi5 -0.00389 0.01299 -0.00896
Bi6 0.00013 -0.00019 0.00262

Cl27 moved by -0.00340 -0.01461 -0.00002
Cl1 0.00043 -0.00075 -0.00041
Cl2 -0.00016 -0.00404 0.00122
Cl3 -0.00019 -0.00023 -0.00185
Cl4 -0.00002 -0.00229 0.00010
Cl5 -0.00161 -0.00337 0.00067
Cl6 0.00053 -0.00083 -0.00224
Cl7 -0.00503 -0.00869 0.00709
Cl8 0.00246 -0.00263 0.00157
Cl9 -0.00122 0.00195 -0.00441
Cl10 -0.00097 -0.00072 -0.00040
Cl11 0.00150 -0.00077 -0.00121
Cl12 0.00160 -0.00078 0.00230
Cl13 0.00395 -0.00979 0.00161
Cl14 0.00088 -0.00193 -0.00170
Cl15 0.00125 -0.00314 -0.00564
Cl16 0.00158 -0.00289 0.00046
Cl17 -0.00022 0.00064 -0.00064
Cl18 0.00142 -0.00184 -0.00180
Cl19 -0.00142 -0.00152 0.00116
Cl20 0.00154 -0.00166 -0.00086
Cl21 -0.00043 0.00040 -0.00133
Cl22 0.00001 0.00090 -0.00039
Cl23 0.00031 0.00015 -0.00188
Cl24 -0.00331 0.00533 -0.00143
Cl25 0.00097 0.00215 0.00216
Cl26 -0.00001 -0.00040 0.00242
Cl27 -0.00241 0.03862 -0.00928
Cl28 -0.00076 0.00009 0.00023
Cl29 0.00086 0.00129 -0.00323
Cl30 0.00016 0.00383 0.00206
Cl31 0.00097 0.00059 0.00282
Cl32 -0.00167 0.00094 0.00107
Cl33 0.00081 0.00071 0.00099
Zn1 -0.00127 -0.00243 -0.00265
Zn2 -0.00049 -0.00014 -0.00065
Zn3 -0.00101 0.00100 -0.00247
Dy1 -0.00140 0.00384 -0.00154
Dy2 -0.00022 0.00870 -0.00147
Dy3 -0.00107 -0.00156 0.00051
Bi1 0.00171 -0.00051 0.00200
Bi2 0.00080 -0.00010 0.00246
Bi3 -0.00287 0.00379 0.00428
Bi4 0.00029 -0.01008 0.00257
Bi5 0.00402 -0.01225 0.00469
Bi6 -0.00030 0.00045 0.00304

Cl27 moved by 0.00149 0.00360 0.01449
Cl1 0.00063 -0.00105 0.00006
Cl2 0.00172 0.00467 -0.00109
Cl3 -0.00083 -0.00040 0.00009
Cl4 -0.00017 -0.00083 -0.00041
Cl5 -0.00192 -0.00116 -0.00178
Cl6 -0.00027 0.00008 -0.00065
Cl7 -0.00100 -0.00122 -0.00190
Cl8 -0.00198 0.00304 0.00222
Cl9 0.00127 0.00012 0.00348
Cl10 -0.00043 -0.00087 0.00077
Cl11 0.00137 0.00011 -0.00056
Cl12 0.00136 -0.00107 0.00298
Cl13 0.00487 -0.00710 0.00063
Cl14 0.00078 -0.00145 -0.00107
Cl15 -0.00261 0.00749 0.00812
Cl16 -0.00178 -0.00096 -0.00356
Cl17 0.00078 0.00009 0.00339
Cl18 0.00110 -0.00093 -0.00395
Cl19 -0.00115 -0.00068 0.00053
Cl20 0.00176 -0.00168 -0.00032
Cl21 -0.00038 0.00064 -0.00015
Cl22 -0.00172 0.00370 0.00038
Cl23 0.00013 -0.00005 -0.00118
Cl24 0.00267 0.00135 0.00166
Cl25 0.00029 0.00101 0.00417
Cl26 0.00109 -0.00413 0.00394
Cl27 -0.02477 0.00614 -0.06132
Cl28 -0.00070 -0.00031 0.00094
Cl29 -0.00227 0.00395 -0.00318
Cl30 0.00287 0.00140 0.01640
Cl31 0.00149 -0.00052 0.00308
Cl32 -0.00173 0.00085 0.00269
Cl33 0.00093 -0.00328 0.00251
Zn1 -0.00231 0.00029 -0.00550
Zn2 -0.00021 0.00073 -0.00251
Zn3 -0.00076 0.00184 -0.00318
Dy1 -0.00035 0.00437 0.00284
Dy2 0.00171 0.00259 0.00435
Dy3 -0.00107 -0.00029 -0.00314
Bi1 0.00283 -0.00709 0.00559
Bi2 0.00115 -0.00044 -0.00128
Bi3 0.00082 -0.00270 0.00489
Bi4 0.00254 -0.00066 -0.00460
Bi5 0.01428 -0.00588 0.02587
Bi6 -0.00001 0.00026 -0.00026

Cl27 moved by -0.00149 -0.00360 -0.01449
Cl1 0.00031 -0.00064 -0.00081
Cl2 -0.00025 -0.00313 0.00166
Cl3 0.00033 -0.00012 -0.00330
Cl4 -0.00012 -0.00180 0.00062
Cl5 -0.00157 -0.00057 0.00400
Cl6 0.00091 -0.00116 -0.00255
Cl7 0.00065 0.00446 0.00190
Cl8 0.00216 -0.00199 0.00189
Cl9 -0.00134 0.00080 -0.00383
Cl10 -0.00146 -0.00091 -0.00140
Cl11 0.00137 -0.00055 -0.00152
Cl12 0.00204 -0.00046 0.00097
Cl13 -0.00532 0.00468 0.00069
Cl14 0.00102 -0.00249 -0.00240
Cl15 0.00237 -0.00701 -0.00743
Cl16 0.00108 -0.00087 0.00299
Cl17 -0.00165 0.00097 -0.00566
Cl18 0.00127 -0.00071 0.00145
Cl19 -0.00131 0.00077 -0.00047
Cl20 0.00105 -0.00183 -0.00203
Cl21 -0.00040 0.00022 -0.00258
Cl22 0.00280 -0.00369 -0.00110
Cl23 0.00033 0.00075 -0.00273
Cl24 -0.00327 -0.00027 -0.00105
Cl25 0.00161 0.00285 -0.00032
Cl26 -0.00304 0.00575 -0.00463
Cl27 0.02394 -0.00535 0.06176
Cl28 -0.00088 0.00094 -0.00092
Cl29 0.00381 -0.00251 0.00231
Cl30 -0.00329 0.00232 -0.01792
Cl31 0.00078 0.00055 0.00172
Cl32 -0.00162 0.00114 -0.00095
Cl33 0.00051 0.00507 -0.00206
Zn1 0.00056 -0.00059 0.00108
Zn2 -0.00079 -0.00056 0.00199
Zn3 -0.00091 0.00026 0.00057
Dy1 0.00085 -0.00167 -0.00362
Dy2 -0.00222 0.00020 -0.00635
Dy3 -0.00093 -0.00333 0.00535
Bi1 0.00005 0.00260 -0.00652
Bi2 0.00046 0.00093 0.00547
Bi3 -0.00370 0.00687 -0.00017
Bi4 -0.00134 -0.00709 0.01012
Bi5 -0.01469 0.00716 -0.03011
Bi6 -0.00017 0.00000 0.00590

Cl28 moved by 0.01500 0.00001 0.00001
Cl1 0.00036 -0.00246 -0.00013
Cl2 0.00073 0.00086 0.00028
Cl3 -0.00023 -0.00035 -0.00155
Cl4 0.00082 -0.00514 -0.00485
Cl5 -0.00196 -0.00083 0.00122
Cl6 0.00003 -0.00223 -0.00157
Cl7 -0.00030 0.00172 0.00027
Cl8 0.00008 0.00057 0.00202
Cl9 -0.00005 0.00044 -0.00023
Cl10 -0.00121 -0.00024 -0.00070
Cl11 0.00338 0.00625 0.00134
Cl12 0.00162 -0.00072 0.00188
Cl13 -0.00026 -0.00116 0.00065
Cl14 0.00599 -0.00114 -0.00023
Cl15 -0.00009 -0.00039 0.00021
Cl16 -0.00043 -0.00112 -0.00053
Cl17 -0.00055 -0.00108 -0.00009
Cl18 0.00114 -0.00058 -0.00129
Cl19 -0.00124 0.00004 -0.00009
Cl20 0.00144 -0.00168 -0.00101
Cl21 -0.00072 -0.00170 -0.00276
Cl22 0.00042 -0.00070 -0.00010
Cl23 0.00595 0.00368 -0.00474
Cl24 -0.00027 0.00040 0.00029
Cl25 0.00086 0.00181 0.00200
Cl26 -0.00232 0.00214 -0.00151
Cl27 -0.00092 0.00051 0.00008
Cl28 -0.07166 0.00446 0.02230
Cl29 0.00081 0.00055 -0.00042
Cl30 -0.00019 0.00181 -0.00045
Cl31 0.00114 0.00001 0.00236
Cl32 -0.00358 0.00170 0.00128
Cl33 0.01858 -0.00487 0.00670
Zn1 -0.00085 -0.00010 -0.00216
Zn2 -0.00004 0.00017 -0.00057
Zn3 -0.00092 0.00105 -0.00115
Dy1 0.00666 0.00109 0.00334
Dy2 -0.00018 0.00122 -0.00082
Dy3 0.02527 -0.01729 -0.01675
Bi1 0.00153 -0.00207 -0.00024
Bi2 -0.00017 0.00143 0.00143
Bi3 -0.00013 0.00405 0.00266
Bi4 0.00210 -0.00240 0.00081
Bi5 0.00019 0.00063 -0.00197
Bi6 0.00914 0.01164 -0.00521

Cl28 moved by -0.01500 -0.00001 -0.00001
Cl1 0.00061 0.00087 -0.00064
Cl2 0.00076 0.00076 0.00027
Cl3 -0.00027 -0.00017 -0.00168
Cl4 -0.00113 0.00246 0.00502
Cl5 -0.00153 -0.00092 0.00102
Cl6 0.00062 0.00111 -0.00163
Cl7 -0.00006 0.00144 -0.00017
Cl8 0.00006 0.00052 0.00209
Cl9 0.00000 0.00047 -0.00008
Cl10 -0.00073 -0.00150 0.00003
Cl11 -0.00066 -0.00676 -0.00345
Cl12 0.00179 -0.00081 0.00206
Cl13 -0.00023 -0.00116 0.00067
Cl14 -0.00415 -0.00275 -0.00322
Cl15 -0.00010 0.00061 0.00020
Cl16 -0.00030 -0.00070 -0.00003
Cl17 -0.00035 0.00214 -0.00228
Cl18 0.00123 -0.00104 -0.00116
Cl19 -0.00123 0.00007 0.00012
Cl20 0.00136 -0.00183 -0.00137
Cl21 -0.00005 0.00261 0.00004
Cl22 0.00071 0.00062 -0.00062
Cl23 -0.00554 -0.00307 0.00095
Cl24 -0.00024 0.00064 0.00033
Cl25 0.00105 0.00203 0.00187
Cl26 0.00029 -0.00044 0.00076
Cl27 -0.00076 0.00054 -0.00013
Cl28 0.07129 -0.00485 -0.02288
Cl29 0.00067 0.00092 -0.00036
Cl30 -0.00022 0.00185 -0.00039
Cl31 0.00114 0.00001 0.00242
Cl32 0.00025 0.00029 0.00037
Cl33 -0.01747 0.00702 -0.00658
Zn1 -0.00093 -0.00019 -0.00223
Zn2 -0.00097 0.00001 0.00007
Zn3 -0.00075 0.00106 -0.00142
Dy1 -0.00621 0.00160 -0.00444
Dy2 -0.00033 0.00148 -0.00118
Dy3 -0.02828 0.01466 0.02004
Bi1 0.00142 -0.00203 -0.00034
Bi2 0.00181 -0.00101 0.00279
Bi3 -0.00276 0.00015 0.00194
Bi4 -0.00081 -0.00534 0.00441
Bi5 0.00012 0.00011 -0.00216
Bi6 -0.00915 -0.01148 0.01093

Cl28 moved by 0.00340 0.01461 0.00002
Cl1 0.00397 0.01241 -0.00154
Cl2 0.00077 0.00075 0.00025
Cl3 -0.00043 0.00031 -0.00167
Cl4 -0.00182 -0.00027 0.00398
Cl5 -0.00183 -0.00114 0.00104
Cl6 0.00009 0.00081 -0.00041
Cl7 0.00009 0.00098 -0.00045
Cl8 0.00011 0.00049 0.00198
Cl9 -0.00010 0.00051 -0.00049
Cl10 -0.00536 0.00393 -0.00341
Cl11 0.00763 0.01064 0.00496
Cl12 0.00168 -0.00094 0.00205
Cl13 -0.00035 -0.00100 0.00065
Cl14 0.00044 0.00557 0.00088
Cl15 -0.00045 0.00179 0.00022
Cl16 -0.00038 -0.00076 -0.00005
Cl17 -0.00304 0.00627 -0.00257
Cl18 0.00106 -0.00120 -0.00085
Cl19 -0.00123 0.00007 0.00000
Cl20 0.00144 -0.00177 -0.00095
Cl21 -0.00078 0.00379 -0.00010
Cl22 -0.00007 0.00142 -0.00023
Cl23 0.00293 -0.00395 -0.00301
Cl24 -0.00023 0.00052 0.00024
Cl25 0.00085 0.00134 0.00170
Cl26 -0.00240 0.00569 -0.00800
Cl27 -0.00109 0.00081 -0.00068
Cl28 -0.01205 -0.05829 0.00506
Cl29 0.00062 0.00138 -0.00054
Cl30 -0.00021 0.00184 -0.00079
Cl31 0.00119 -0.00021 0.00225
Cl32 -0.00231 -0.00135 0.00347
Cl33 -0.00089 0.00016 -0.00280
Zn1 -0.00092 -0.00030 -0.00145
Zn2 0.00021 0.00102 -0.00091
Zn3 -0.00085 0.00136 -0.00138
Dy1 0.00150 0.00949 0.00209
Dy2 -0.00021 0.00149 -0.00125
Dy3 -0.00200 0.00528 0.00313
Bi1 0.00147 -0.00193 0.00050
Bi2 0.00398 -0.01080 0.00140
Bi3 0.00009 -0.00097 -0.00060
Bi4 0.00307 -0.00750 0.00560
Bi5 0.00037 -0.00010 -0.00160
Bi6 0.00540 0.01233 -0.00571

Cl28 moved by -0.00340 -0.01461 -0.00002
Cl1 -0.00310 -0.01431 0.00077
Cl2 0.00073 0.00087 0.00030
Cl3 -0.00007 -0.00084 -0.00155
Cl4 0.00155 -0.00232 -0.00378
Cl5 -0.00166 -0.00062 0.00121
Cl6 0.00056 -0.00194 -0.00280
Cl7 -0.00045 0.00217 0.00056
Cl8 0.00002 0.00059 0.00214
Cl9 0.00005 0.00040 0.00020
Cl10 0.00355 -0.00575 0.00283
Cl11 -0.00517 -0.01142 -0.00725
Cl12 0.00173 -0.00058 0.00189
Cl13 -0.00014 -0.00131 0.00068
Cl14 0.00148 -0.00944 -0.00430
Cl15 0.00025 -0.00159 0.00018
Cl16 -0.00034 -0.00105 -0.00050
Cl17 0.00205 -0.00509 0.00018
Cl18 0.00131 -0.00040 -0.00160
Cl19 -0.00123 0.00004 0.00004
Cl20 0.00135 -0.00174 -0.00142
Cl21 0.00000 -0.00296 -0.00265
Cl22 0.00121 -0.00151 -0.00051
Cl23 -0.00251 0.00470 -0.00092
Cl24 -0.00028 0.00051 0.00038
Cl25 0.00105 0.00251 0.00218
Cl26 0.00038 -0.00392 0.00707
Cl27 -0.00059 0.00024 0.00063
Cl28 0.01119 0.06047 -0.00565
Cl29 0.00085 0.00009 -0.00024
Cl30 -0.00020 0.00181 -0.00004
Cl31 0.00109 0.00024 0.00254
Cl32 -0.00102 0.00336 -0.00183
Cl33 0.00248 0.00163 0.00325
Zn1 -0.00086 0.00001 -0.00296
Zn2 -0.00123 -0.00086 0.00042
Zn3 -0.00082 0.00073 -0.00120
Dy1 -0.00109 -0.00685 -0.00317
Dy2 -0.00031 0.00120 -0.00077
Dy3 -0.00014 -0.00888 -0.00070
Bi1 0.00148 -0.00217 -0.00110
Bi2 -0.00240 0.01136 0.00281
Bi3 -0.00302 0.00514 0.00525
Bi4 -0.00175 -0.00013 -0.00036
Bi5 -0.00006 0.00083 -0.00254
Bi6 -0.00593 -0.01324 0.01233

Cl28 moved by 0.00149 0.00360 0.01449
Cl1 -0.00131 -0.00450 -0.00041
Cl2 0.00080 0.00062 0.00064
Cl3 -0.00033 -0.00015 -0.00130
Cl4 -0.00462 0.00621 0.00780
Cl5 -0.00184 -0.00106 0.00319
Cl6 0.00108 -0.00041 -0.00475
Cl7 0.00124 -0.00055 0.00067
Cl8 -0.00013 0.00061 0.00286
Cl9 0.00027 0.00010 0.00125
Cl10 -0.00063 -0.00007 -0.00049
Cl11 0.00614 0.01012 -0.00110
Cl12 0.00117 -0.00096 0.00296
Cl13 -0.00003 -0.00111 0.00120
Cl14 -0.00126 0.00358 -0.00053
Cl15 -0.00027 0.00034 -0.00009
Cl16 -0.00026 -0.00042 0.00060
Cl17 -0.00094 0.00233 -0.00533
Cl18 0.00105 0.00120 -0.00009
Cl19 -0.00120 0.00027 0.00151
Cl20 0.00202 -0.00120 0.00076
Cl21 -0.00037 0.00178 -0.00087
Cl22 0.00098 0.00042 -0.00165
Cl23 -0.00019 -0.00184 -0.00180
Cl24 -0.00026 0.00073 0.00066
Cl25 0.00020 0.00080 0.00307
Cl26 -0.00029 -0.00678 0.00566
Cl27 -0.00050 0.00028 0.00079
Cl28 0.01571 -0.01390 -0.06299
Cl29 0.00058 0.00074 0.00024
Cl30 -0.00026 0.00164 0.00077
Cl31 0.00127 -0.00032 0.00297
Cl32 -0.00662 -0.00156 0.01898
Cl33 0.00781 -0.00422 -0.00044
Zn1 -0.00078 0.00053 -0.00415
Zn2 0.00196 0.00098 -0.00369
Zn3 -0.00141 0.00146 -0.00350
Dy1 -0.00246 0.00175 -0.00680
Dy2 -0.00007 0.00070 -0.00387
Dy3 -0.01435 0.00834 0.02480
Bi1 0.00116 -0.00149 -0.00353
Bi2 0.00054 -0.00273 0.00240
Bi3 -0.00056 -0.00245 0.00439
Bi4 -0.00015 0.00008 0.00560
Bi5 -0.00002 0.00027 -0.00429
Bi6 -0.00285 -0.00015 0.01790

Cl28 moved by -0.00149 -0.00360 -0.01449
Cl1 0.00229 0.00292 -0.00035
Cl2 0.00070 0.00100 -0.00009
Cl3 -0.00017 -0.00037 -0.00194
Cl4 0.00450 -0.00906 -0.00782
Cl5 -0.00164 -0.00070 -0.00099
Cl6 -0.00043 -0.00067 0.00160
Cl7 -0.00164 0.00379 -0.00057
Cl8 0.00027 0.00048 0.00125
Cl9 -0.00032 0.00082 -0.00157
Cl10 -0.00130 -0.00167 -0.00018
Cl11 -0.00351 -0.01070 -0.00094
Cl12 0.00224 -0.00056 0.00097
Cl13 -0.00046 -0.00121 0.00011
Cl14 0.00307 -0.00743 -0.00290
Cl15 0.00007 -0.00012 0.00050
Cl16 -0.00046 -0.00140 -0.00117
Cl17 0.00005 -0.00129 0.00300
Cl18 0.00132 -0.00288 -0.00238
Cl19 -0.00126 -0.00017 -0.00149
Cl20 0.00078 -0.00231 -0.00311
Cl21 -0.00042 -0.00092 -0.00188
Cl22 0.00016 -0.00050 0.00095
Cl23 0.00067 0.00253 -0.00213
Cl24 -0.00025 0.00030 -0.00004
Cl25 0.00170 0.00304 0.00079
Cl26 -0.00172 0.00869 -0.00656
Cl27 -0.00118 0.00078 -0.00084
Cl28 -0.01608 0.01438 0.06300
Cl29 0.00090 0.00073 -0.00101
Cl30 -0.00015 0.00202 -0.00163
Cl31 0.00101 0.00034 0.00181
Cl32 0.00313 0.00352 -0.01661
Cl33 -0.00637 0.00613 0.00094
Zn1 -0.00100 -0.00083 -0.00022
Zn2 -0.00292 -0.00078 0.00319
Zn3 -0.00027 0.00065 0.00095
Dy1 0.00268 0.00081 0.00525
Dy2 -0.00044 0.00200 0.00189
Dy3 0.01150 -0.01139 -0.02216
Bi1 0.00180 -0.00263 0.00298
Bi2 0.00108 0.00316 0.00183
Bi3 -0.00236 0.00670 0.00014
Bi4 0.00148 -0.00781 -0.00046
Bi5 0.00034 0.00047 0.00017
Bi6 0.00262 0.00013 -0.01228

Cl29 moved by 0.01500 0.00001 0.00001
Cl1 0.00044 -0.00084 -0.00052
Cl2 0.00070 0.00030 0.00038
Cl3 -0.00019 -0.00023 -0.00177
Cl4 -0.00028 -0.00213 0.00018
Cl5 -0.00186 -0.00126 0.00130
Cl6 0.00032 -0.00083 -0.00243
Cl7 -0.00028 0.00164 0.00005
Cl8 -0.00002 0.00059 0.00229
Cl9 -0.00018 0.00028 -0.00004
Cl10 -0.00098 -0.00088 -0.00050
Cl11 0.00142 -0.00018 -0.00117
Cl12 0.00176 -0.00074 0.00184
Cl13 -0.00032 -0.00464 0.00551
Cl14 0.00080 -0.00185 -0.00180
Cl15 0.00393 0.00114 0.00187
Cl16 0.00088 0.00367 -0.00251
Cl17 0.00016 0.00061 0.00095
Cl18 0.00107 -0.00220 -0.00123
Cl19 -0.00169 0.00149 -0.00074
Cl20 0.00138 -0.00170 -0.00106
Cl21 -0.00054 0.00054 -0.00118
Cl22 -0.00101 -0.00022 -0.00459
Cl23 0.00031 0.00009 -0.00191
Cl24 -0.00166 0.00074 0.00174
Cl25 0.00101 0.00201 0.00170
Cl26 0.00224 0.00088 -0.00143
Cl27 0.01432 -0.00317 -0.00397
Cl28 -0.00072 0.00019 -0.00013
Cl29 -0.06386 -0.00709 0.03085
Cl30 0.00113 0.00010 -0.00206
Cl31 0.00104 0.00004 0.00225
Cl32 -0.00163 0.00094 0.00076
Cl33 0.00066 -0.00051 0.00086
Zn1 -0.00053 0.00018 -0.00155
Zn2 -0.00063 -0.00005 -0.00014
Zn3 -0.00046 0.00098 -0.00103
Dy1 0.00033 0.00228 0.00026
Dy2 0.00157 0.00255 -0.00173
Dy3 -0.00090 -0.00131 0.00067
Bi1 0.00263 -0.00070 -0.00059
Bi2 0.00112 -0.00008 0.00271
Bi3 0.00391 0.01019 0.00808
Bi4 0.00902 -0.00757 0.00640
Bi5 0.02596 0.00618 -0.03994
Bi6 -0.00038 0.00060 0.00339

Cl29 moved by -0.01500 -0.00001 -0.00001
Cl1 0.00050 -0.00085 -0.00024
Cl2 0.00080 0.00132 0.00016
Cl3 -0.00031 -0.00030 -0.00146
Cl4 -0.00001 -0.00053 0.00005
Cl5 -0.00163 -0.00050 0.00093
Cl6 0.00032 -0.00026 -0.00079
Cl7 -0.00010 0.00154 0.00004
Cl8 0.00017 0.00049 0.00182
Cl9 0.00013 0.00064 -0.00027
Cl10 -0.00091 -0.00089 -0.00014
Cl11 0.00132 -0.00028 -0.00091
Cl12 0.00164 -0.00079 0.00211
Cl13 -0.00017 0.00237 -0.00423
Cl14 0.00101 -0.00209 -0.00167
Cl15 -0.00411 -0.00086 -0.00136
Cl16 -0.00159 -0.00541 0.00191
Cl17 -0.00105 0.00045 -0.00329
Cl18 0.00130 0.00059 -0.00124
Cl19 -0.00076 -0.00140 0.00079
Cl20 0.00141 -0.00181 -0.00131
Cl21 -0.00024 0.00032 -0.00155
Cl22 0.00219 0.00014 0.00382
Cl23 0.00015 0.00061 -0.00201
Cl24 0.00116 0.00031 -0.00109
Cl25 0.00089 0.00183 0.00217
Cl26 -0.00427 0.00081 0.00066
Cl27 -0.01584 0.00402 0.00364
Cl28 -0.00086 0.00045 0.00015
Cl29 0.06484 0.00878 -0.03080
Cl30 -0.00156 0.00360 0.00125
Cl31 0.00124 -0.00002 0.00254
Cl32 -0.00172 0.00106 0.00097
Cl33 0.00077 0.00239 -0.00044
Zn1 -0.00125 -0.00048 -0.00285
Zn2 -0.00037 0.00023 -0.00037
Zn3 -0.00122 0.00113 -0.00155
Dy1 0.00016 0.00043 -0.00111
Dy2 -0.00210 0.00016 -0.00026
Dy3 -0.00109 -0.00233 0.00157
Bi1 0.00033 -0.00341 0.00005
Bi2 0.00049 0.00057 0.00150
Bi3 -0.00689 -0.00594 -0.00339
Bi4 -0.00742 -0.00040 -0.00085
Bi5 -0.02556 -0.00538 0.03480
Bi6 0.00021 -0.00032 0.00226

Cl29 moved by 0.00340 0.01461 0.00002
Cl1 0.00056 -0.00123 -0.00026
Cl2 0.00068 0.00158 0.00020
Cl3 -0.00025 -0.00033 -0.00158
Cl4 0.00028 0.00283 -0.00053
Cl5 -0.00199 -0.00008 0.00123
Cl6 0.00135 0.00032 0.00370
Cl7 -0.00167 0.00351 -0.00073
Cl8 -0.00014 0.00138 0.00206
Cl9 -0.00027 0.00038 0.00046
Cl10 -0.00102 -0.00127 0.00015
Cl11 -0.00007 0.00150 -0.00005
Cl12 0.00172 -0.00075 0.00186
Cl13 -0.00093 -0.00015 -0.00242
Cl14 0.00090 -0.00215 -0.00196
Cl15 0.00204 -0.00154 0.00143
Cl16 0.00414 0.00673 -0.00591
Cl17 -0.00125 0.00064 -0.00457
Cl18 0.00124 0.00080 -0.00080
Cl19 -0.00131 0.00032 -0.00057
Cl20 0.00136 -0.00177 -0.00131
Cl21 -0.00021 0.00028 -0.00180
Cl22 0.00022 -0.00234 -0.00258
Cl23 0.00005 0.00116 -0.00204
Cl24 -0.00286 0.00308 0.00646
Cl25 0.00092 0.00189 0.00195
Cl26 -0.00160 0.00527 -0.00127
Cl27 -0.00107 0.00000 0.00267
Cl28 -0.00096 0.00098 -0.00016
Cl29 -0.02163 -0.03774 0.01496
Cl30 0.00084 0.00057 -0.00128
Cl31 0.00116 -0.00019 0.00238
Cl32 -0.00171 0.00129 0.00082
Cl33 0.00099 0.00253 -0.00073
Zn1 -0.00067 0.00034 -0.00225
Zn2 -0.00050 0.00010 -0.00018
Zn3 -0.00072 0.00119 -0.00094
Dy1 0.00139 -0.00312 0.00008
Dy2 0.00107 -0.00086 0.00021
Dy3 -0.00110 -0.00348 0.00257
Bi1 0.00331 -0.00403 -0.00166
Bi2 0.00058 0.00181 0.00232
Bi3 0.00040 0.00997 0.00366
Bi4 0.00478 -0.00281 0.00763
Bi5 0.01079 0.01466 -0.02254
Bi6 0.00117 -0.00129 0.00131

Cl29 moved by -0.00340 -0.01461 -0.00002
Cl1 0.00039 -0.00046 -0.00049
Cl2 0.00082 0.00006 0.00034
Cl3 -0.00025 -0.00019 -0.00163
Cl4 -0.00055 -0.00541 0.00074
Cl5 -0.00150 -0.00167 0.00098
Cl6 -0.00068 -0.00139 -0.00678
Cl7 0.00135 -0.00040 0.00083
Cl8 0.00028 -0.00030 0.00205
Cl9 0.00022 0.00054 -0.00077
Cl10 -0.00087 -0.00051 -0.00077
Cl11 0.00277 -0.00192 -0.00201
Cl12 0.00168 -0.00078 0.00209
Cl13 0.00043 -0.00220 0.00371
Cl14 0.00090 -0.00179 -0.00152
Cl15 -0.00222 0.00176 -0.00102
Cl16 -0.00467 -0.00829 0.00517
Cl17 0.00035 0.00041 0.00222
Cl18 0.00112 -0.00239 -0.00168
Cl19 -0.00114 -0.00026 0.00063
Cl20 0.00144 -0.00174 -0.00106
Cl21 -0.00057 0.00058 -0.00094
Cl22 0.00094 0.00227 0.00182
Cl23 0.00041 -0.00044 -0.00188
Cl24 0.00236 -0.00210 -0.00596
Cl25 0.00098 0.00196 0.00193
Cl26 -0.00047 -0.00360 0.00053
Cl27 -0.00071 0.00112 -0.00273
Cl28 -0.00063 -0.00033 0.00019
Cl29 0.02290 0.03876 -0.01599
Cl30 -0.00129 0.00316 0.00049
Cl31 0.00112 0.00021 0.00242
Cl32 -0.00164 0.00071 0.00092
Cl33 0.00045 -0.00062 0.00113
Zn1 -0.00112 -0.00065 -0.00217
Zn2 -0.00050 0.00008 -0.00034
Zn3 -0.00096 0.00092 -0.00166
Dy1 -0.00090 0.00580 -0.00092
Dy2 -0.00157 0.00360 -0.00216
Dy3 -0.00089 -0.00017 -0.00033
Bi1 -0.00037 -0.00013 0.00111
Bi2 0.00103 -0.00130 0.00187
Bi3 -0.00317 -0.00537 0.00140
Bi4 -0.00354 -0.00490 -0.00240
Bi5 -0.01045 -0.01416 0.01835
Bi6 -0.00132 0.00153 0.00429

Cl29 moved by 0.00149 0.00360 0.01449
Cl1 0.00074 -0.00107 0.00028
Cl2 0.00078 0.00163 -0.00035
Cl3 -0.00099 -0.00051 0.00042
Cl4 0.00073 0.00430 -0.00150
Cl5 -0.00199 -0.00072 -0.00202
Cl6 0.00123 0.00110 0.00511
Cl7 -0.00075 0.00168 -0.00316
Cl8 0.00004 0.00095 0.00171
Cl9 -0.00007 0.00125 0.00075
Cl10 -0.00051 -0.00095 0.00138
Cl11 -0.00035 0.00196 0.00029
Cl12 0.00109 -0.00106 0.00360
Cl13 0.00111 -0.00694 0.00456
Cl14 0.00093 -0.00188 -0.00103
Cl15 0.00183 0.00063 0.00140
Cl16 -0.00048 -0.00347 -0.00430
Cl17 0.00025 -0.00003 0.00174
Cl18 0.00128 -0.00056 -0.00468
Cl19 -0.00050 -0.00429 0.00316
Cl20 0.00204 -0.00156 0.00017
Cl21 -0.00015 0.00028 -0.00028
Cl22 0.00198 -0.00025 0.01785
Cl23 -0.00014 0.00075 -0.00124
Cl24 -0.00266 0.00704 0.00644
Cl25 0.00030 0.00125 0.00387
Cl26 0.00103 -0.00240 -0.00123
Cl27 -0.00380 0.00389 -0.00274
Cl28 -0.00086 0.00034 0.00062
Cl29 0.02127 -0.00094 -0.09529
Cl30 -0.00436 0.00772 0.00494
Cl31 0.00127 -0.00016 0.00366
Cl32 -0.00179 0.00114 0.00309
Cl33 0.00061 -0.00055 0.00062
Zn1 -0.00151 -0.00068 -0.00658
Zn2 -0.00011 0.00025 -0.00325
Zn3 -0.00140 0.00157 -0.00485
Dy1 0.00186 0.00128 0.00450
Dy2 -0.00047 0.00468 0.00446
Dy3 -0.00102 -0.00065 -0.00208
Bi1 0.00359 -0.00825 0.00293
Bi2 0.00087 0.00077 -0.00233
Bi3 -0.00231 -0.00353 0.00599
Bi4 -0.00304 0.00192 0.00956
Bi5 -0.01694 -0.00414 0.04573
Bi6 0.00137 -0.00179 -0.00190

Cl29 moved by -0.00149 -0.00360 -0.01449
Cl1 0.00020 -0.00062 -0.00104
Cl2 0.00072 -0.00002 0.00091
Cl3 0.00050 -0.00001 -0.00364
Cl4 -0.00100 -0.00685 0.00170
Cl5 -0.00149 -0.00103 0.00427
Cl6 -0.00055 -0.00217 -0.00819
Cl7 0.00036 0.00152 0.00325
Cl8 0.00009 0.00014 0.00242
Cl9 0.00003 -0.00035 -0.00105
Cl10 -0.00139 -0.00083 -0.00201
Cl11 0.00304 -0.00238 -0.00236
Cl12 0.00232 -0.00046 0.00033
Cl13 -0.00163 0.00475 -0.00335
Cl14 0.00088 -0.00208 -0.00245
Cl15 -0.00196 -0.00041 -0.00097
Cl16 -0.00028 0.00160 0.00383
Cl17 -0.00114 0.00109 -0.00412
Cl18 0.00109 -0.00109 0.00222
Cl19 -0.00197 0.00446 -0.00315
Cl20 0.00076 -0.00195 -0.00254
Cl21 -0.00063 0.00058 -0.00247
Cl22 -0.00085 0.00012 -0.01786
Cl23 0.00059 -0.00003 -0.00268
Cl24 0.00221 -0.00621 -0.00606
Cl25 0.00160 0.00260 -0.00001
Cl26 -0.00302 0.00418 0.00042
Cl27 0.00208 -0.00283 0.00283
Cl28 -0.00072 0.00031 -0.00061
Cl29 -0.02187 0.00152 0.09630
Cl30 0.00401 -0.00412 -0.00583
Cl31 0.00101 0.00018 0.00112
Cl32 -0.00155 0.00087 -0.00137
Cl33 0.00083 0.00246 -0.00022
Zn1 -0.00027 0.00040 0.00220
Zn2 -0.00089 -0.00007 0.00276
Zn3 -0.00026 0.00053 0.00230
Dy1 -0.00134 0.00135 -0.00533
Dy2 -0.00006 -0.00199 -0.00653
Dy3 -0.00098 -0.00302 0.00436
Bi1 -0.00067 0.00416 -0.00357
Bi2 0.00073 -0.00025 0.00655
Bi3 -0.00048 0.00821 -0.00100
Bi4 0.00457 -0.00978 -0.00409
Bi5 0.01891 0.00551 -0.05277
Bi6 -0.00152 0.00203 0.00755

Cl30 moved by 0.01500 0.00001 0.00001
Cl1 0.00047 -0.00086 -0.00043
Cl2 0.00050 -0.00069 0.00042
Cl3 -0.00016 -0.00024 -0.00174
Cl4 -0.00012 -0.00154 0.00006
Cl5 -0.00179 -0.00051 0.00113
Cl6 0.00031 -0.00062 -0.00184
Cl7 -0.00021 0.00154 0.00031
Cl8 -0.00040 0.00025 0.00261
Cl9 0.00143 0.00836 0.00223
Cl10 -0.00093 -0.00087 -0.00036
Cl11 0.00143 -0.00031 -0.00112
Cl12 0.00159 -0.00072 0.00195
Cl13 0.00363 0.00030 0.00282
Cl14 0.00090 -0.00196 -0.00178
Cl15 -0.00015 0.00027 0.00024
Cl16 -0.00054 -0.00292 -0.00069
Cl17 -0.00042 0.00058 -0.00116
Cl18 0.00120 -0.00089 -0.00104
Cl19 -0.00109 -0.00049 -0.00015
Cl20 0.00173 -0.00192 -0.00126
Cl21 -0.00039 0.00045 -0.00137
Cl22 0.00029 0.00008 -0.00081
Cl23 0.00026 0.00035 -0.00202
Cl24 0.00526 0.00238 -0.00113
Cl25 0.00104 0.00279 0.00111
Cl26 -0.00100 0.00094 -0.00031
Cl27 -0.00292 0.00063 0.00331
Cl28 -0.00078 0.00031 -0.00004
Cl29 0.00207 0.00152 -0.00501
Cl30 -0.06618 -0.02370 -0.03312
Cl31 0.01345 -0.00282 0.00555
Cl32 -0.00161 0.00104 0.00071
Cl33 0.00074 0.00086 0.00028
Zn1 0.02695 0.00993 0.03526
Zn2 -0.00071 -0.00041 0.00016
Zn3 -0.00056 0.00224 -0.00114
Dy1 0.00005 0.00151 -0.00052
Dy2 -0.00077 0.00183 -0.00209
Dy3 -0.00101 -0.00191 0.00121
Bi1 0.00913 0.00877 -0.00434
Bi2 0.00072 0.00020 0.00235
Bi3 -0.00120 0.00297 0.00305
Bi4 0.00176 -0.00448 0.00169
Bi5 0.00825 -0.00253 -0.00614
Bi6 -0.00024 0.00026 0.00316

Cl30 moved by -0.01500 -0.00001 -0.00001
Cl1 0.00047 -0.00083 -0.00033
Cl2 0.00101 0.00238 0.00013
Cl3 -0.00034 -0.00029 -0.00148
Cl4 -0.00016 -0.00110 0.00016
Cl5 -0.00171 -0.00122 0.00110
Cl6 0.00034 -0.00046 -0.00134
Cl7 -0.00016 0.00164 -0.00021
Cl8 0.00053 0.00082 0.00150
Cl9 -0.00144 -0.00747 -0.00259
Cl10 -0.00096 -0.00091 -0.00028
Cl11 0.00130 -0.00013 -0.00095
Cl12 0.00183 -0.00081 0.00198
Cl13 -0.00408 -0.00252 -0.00147
Cl14 0.00090 -0.00198 -0.00170
Cl15 -0.00005 -0.00006 0.00017
Cl16 -0.00017 0.00115 0.00015
Cl17 -0.00048 0.00048 -0.00120
Cl18 0.00117 -0.00074 -0.00141
Cl19 -0.00136 0.00060 0.00018
Cl20 0.00107 -0.00159 -0.00112
Cl21 -0.00039 0.00041 -0.00137
Cl22 0.00085 -0.00017 0.00009
Cl23 0.00020 0.00036 -0.00190
Cl24 -0.00577 -0.00145 0.00186
Cl25 0.00083 0.00101 0.00286
Cl26 -0.00101 0.00080 -0.00048
Cl27 0.00125 0.00042 -0.00346
Cl28 -0.00080 0.00033 0.00007
Cl29 -0.00062 -0.00006 0.00431
Cl30 0.06647 0.02758 0.03357
Cl31 -0.01122 0.00294 -0.00097
Cl32 -0.00174 0.00096 0.00102
Cl33 0.00070 0.00104 0.00013
Zn1 -0.02915 -0.01068 -0.04133
Zn2 -0.00028 0.00062 -0.00065
Zn3 -0.00112 -0.00015 -0.00143
Dy1 0.00044 0.00117 -0.00034
Dy2 0.00027 0.00083 0.00010
Dy3 -0.00099 -0.00173 0.00104
Bi1 -0.00607 -0.01294 0.00383
Bi2 0.00089 0.00029 0.00186
Bi3 -0.00171 0.00122 0.00153
Bi4 -0.00047 -0.00322 0.00351
Bi5 -0.00829 0.00347 0.00239
Bi6 0.00007 0.00001 0.00247

Cl30 moved by 0.00340 0.01461 0.00002
Cl1 0.00053 -0.00100 -0.00038
Cl2 0.00352 0.01281 -0.00025
Cl3 -0.00039 -0.00037 -0.00103
Cl4 -0.00023 -0.00056 -0.00020
Cl5 -0.00350 0.00160 -0.00125
Cl6 0.00039 -0.00051 -0.00159
Cl7 -0.00022 0.00099 -0.00181
Cl8 -0.00106 0.00160 0.00215
Cl9 0.00753 0.01339 0.00463
Cl10 -0.00092 -0.00114 -0.00042
Cl11 0.00127 0.00001 -0.00125
Cl12 0.00178 -0.00053 0.00163
Cl13 0.00171 0.00589 0.00286
Cl14 0.00091 -0.00192 -0.00172
Cl15 -0.00024 0.00002 0.00026
Cl16 -0.00005 0.00103 -0.00037
Cl17 -0.00040 0.00050 -0.00110
Cl18 0.00107 -0.00013 -0.00167
Cl19 -0.00316 0.00334 0.00124
Cl20 0.00162 -0.00127 -0.00133
Cl21 -0.00036 0.00060 -0.00123
Cl22 0.00080 0.00016 0.00015
Cl23 0.00026 0.00040 -0.00209
Cl24 0.00293 -0.00288 -0.00190
Cl25 0.00142 0.00060 -0.00004
Cl26 -0.00087 0.00023 -0.00049
Cl27 -0.00108 -0.00151 0.00074
Cl28 -0.00081 0.00034 -0.00019
Cl29 -0.00066 0.00001 0.00493
Cl30 -0.03987 -0.04440 -0.02290
Cl31 0.00158 -0.00109 0.00161
Cl32 -0.00166 0.00105 0.00051
Cl33 0.00068 0.00057 -0.00016
Zn1 0.01690 0.01242 0.02407
Zn2 -0.00076 -0.00079 0.00120
Zn3 -0.00036 -0.00012 -0.00038
Dy1 0.00033 0.00101 0.00165
Dy2 0.00237 -0.00627 -0.00103
Dy3 -0.00094 -0.00209 0.00141
Bi1 0.00447 0.00603 -0.00291
Bi2 0.00088 0.00061 0.00129
Bi3 -0.00164 0.00011 0.00191
Bi4 0.00011 -0.00167 0.00183
Bi5 0.00625 0.00270 -0.00982
Bi6 -0.00016 0.00026 0.00344

Cl30 moved by -0.00340 -0.01461 -0.00002
Cl1 0.00041 -0.00069 -0.00038
Cl2 -0.00210 -0.01143 0.00080
Cl3 -0.00011 -0.00015 -0.00220
Cl4 -0.00006 -0.00209 0.00043
Cl5 0.00004 -0.00338 0.00353
Cl6 0.00026 -0.00057 -0.00159
Cl7 -0.00015 0.00219 0.00195
Cl8 0.00121 -0.00050 0.00194
Cl9 -0.00779 -0.01277 -0.00514
Cl10 -0.00097 -0.00063 -0.00021
Cl11 0.00146 -0.00046 -0.00081
Cl12 0.00163 -0.00100 0.00230
Cl13 -0.00206 -0.00810 -0.00144
Cl14 0.00090 -0.00202 -0.00176
Cl15 0.00004 0.00019 0.00015
Cl16 -0.00066 -0.00290 -0.00020
Cl17 -0.00050 0.00055 -0.00125
Cl18 0.00130 -0.00150 -0.00077
Cl19 0.00063 -0.00316 -0.00122
Cl20 0.00118 -0.00225 -0.00106
Cl21 -0.00042 0.00026 -0.00151
Cl22 0.00034 -0.00024 -0.00087
Cl23 0.00020 0.00031 -0.00183
Cl24 -0.00349 0.00393 0.00252
Cl25 0.00046 0.00320 0.00403
Cl26 -0.00114 0.00153 -0.00030
Cl27 -0.00058 0.00256 -0.00088
Cl28 -0.00077 0.00030 0.00022
Cl29 0.00214 0.00147 -0.00571
Cl30 0.04014 0.04926 0.02196
Cl31 0.00081 0.00104 0.00320
Cl32 -0.00169 0.00095 0.00123
Cl33 0.00076 0.00133 0.00058
Zn1 -0.01895 -0.01248 -0.02901
Zn2 -0.00024 0.00103 -0.00168
Zn3 -0.00129 0.00229 -0.00216
Dy1 0.00015 0.00167 -0.00256
Dy2 -0.00293 0.00901 -0.00099
Dy3 -0.00106 -0.00155 0.00083
Bi1 -0.00181 -0.01126 0.00300
Bi2 0.00072 -0.00013 0.00293
Bi3 -0.00127 0.00412 0.00267
Bi4 0.00119 -0.00606 0.00337
Bi5 -0.00592 -0.00186 0.00570
Bi6 -0.00001 0.00001 0.00217

Cl30 moved by 0.00149 0.00360 0.01449
Cl1 0.00048 -0.00099 0.00022
Cl2 -0.00049 -0.00186 -0.00005
Cl3 -0.00062 -0.00030 -0.00046
Cl4 -0.00012 -0.00104 0.00039
Cl5 -0.00190 -0.00050 0.00068
Cl6 0.00013 0.00010 0.00046
Cl7 -0.00009 0.00123 0.00056
Cl8 0.00107 0.00051 0.00008
Cl9 0.00721 0.01651 -0.00073
Cl10 -0.00048 -0.00071 0.00109
Cl11 0.00125 -0.00002 0.00059
Cl12 0.00198 -0.00163 0.00186
Cl13 -0.00009 0.00490 0.00111
Cl14 0.00085 -0.00150 -0.00118
Cl15 -0.00053 0.00066 0.00079
Cl16 -0.00004 0.00124 -0.00003
Cl17 -0.00015 0.00016 0.00088
Cl18 0.00124 -0.00062 -0.00078
Cl19 -0.00155 -0.00032 -0.00249
Cl20 0.00118 -0.00289 -0.00173
Cl21 -0.00033 0.00059 -0.00063
Cl22 0.00034 0.00051 0.00117
Cl23 0.00005 -0.00001 -0.00114
Cl24 -0.00006 -0.00222 -0.00040
Cl25 -0.00091 -0.00256 0.01757
Cl26 -0.00091 0.00006 0.00015
Cl27 -0.00383 -0.00182 0.01857
Cl28 -0.00083 -0.00004 0.00125
Cl29 -0.00117 0.00007 0.00644
Cl30 -0.04328 -0.02489 -0.10317
Cl31 0.00691 -0.00387 0.00539
Cl32 -0.00187 0.00044 0.00251
Cl33 0.00071 0.00016 0.00160
Zn1 0.03229 0.01277 0.04745
Zn2 0.00028 0.00472 -0.00085
Zn3 0.00002 0.00462 0.00088
Dy1 0.00011 0.00203 -0.00190
Dy2 -0.00117 -0.00079 0.00112
Dy3 -0.00105 -0.00086 -0.00196
Bi1 0.00245 0.00161 0.01259
Bi2 0.00091 -0.00070 -0.00065
Bi3 -0.00154 -0.00041 -0.00126
Bi4 0.00070 -0.00227 -0.00369
Bi5 0.00237 -0.00033 0.00000
Bi6 0.00045 0.00026 -0.00228

Cl30 moved by -0.00149 -0.00360 -0.01449
Cl1 0.00047 -0.00070 -0.00097
Cl2 0.00200 0.00357 0.00059
Cl3 0.00012 -0.00022 -0.00275
Cl4 -0.00016 -0.00160 -0.00017
Cl5 -0.00161 -0.00124 0.00153
Cl6 0.00052 -0.00118 -0.00365
Cl7 -0.00028 0.00193 -0.00047
Cl8 -0.00094 0.00058 0.00402
Cl9 -0.00740 -0.01582 0.00040
Cl10 -0.00141 -0.00107 -0.00173
Cl11 0.00147 -0.00042 -0.00266
Cl12 0.00142 0.00010 0.00209
Cl13 -0.00036 -0.00707 0.00023
Cl14 0.00095 -0.00244 -0.00230
Cl15 0.00033 -0.00043 -0.00037
Cl16 -0.00068 -0.00304 -0.00054
Cl17 -0.00075 0.00090 -0.00323
Cl18 0.00113 -0.00100 -0.00169
Cl19 -0.00091 0.00042 0.00251
Cl20 0.00163 -0.00063 -0.00063
Cl21 -0.00045 0.00027 -0.00211
Cl22 0.00079 -0.00058 -0.00188
Cl23 0.00041 0.00072 -0.00279
Cl24 -0.00043 0.00320 0.00099
Cl25 0.00286 0.00650 -0.01411
Cl26 -0.00109 0.00167 -0.00094
Cl27 0.00206 0.00279 -0.01790
Cl28 -0.00076 0.00068 -0.00123
Cl29 0.00261 0.00139 -0.00713
Cl30 0.04646 0.02971 0.10574
Cl31 -0.00469 0.00389 -0.00061
Cl32 -0.00147 0.00156 -0.00078
Cl33 0.00073 0.00173 -0.00119
Zn1 -0.03727 -0.01420 -0.05575
Zn2 -0.00129 -0.00455 0.00033
Zn3 -0.00168 -0.00249 -0.00345
Dy1 0.00038 0.00066 0.00106
Dy2 0.00067 0.00344 -0.00309
Dy3 -0.00095 -0.00279 0.00420
Bi1 0.00049 -0.00581 -0.01312
Bi2 0.00069 0.00119 0.00484
Bi3 -0.00137 0.00458 0.00587
Bi4 0.00062 -0.00541 0.00883
Bi5 -0.00223 0.00119 -0.00393
Bi6 -0.00063 0.00002 0.00793

Cl31 moved by 0.01500 0.00001 0.00001
Cl1 0.00059 -0.00087 -0.00044
Cl2 0.00065 0.00013 0.00034
Cl3 -0.00022 -0.00030 -0.00167
Cl4 -0.00014 -0.00135 0.00014
Cl5 -0.00165 -0.00110 0.00127
Cl6 0.00032 -0.00052 -0.00149
Cl7 -0.00018 0.00158 0.00018
Cl8 0.00017 0.00025 0.00219
Cl9 0.00195 -0.00315 0.00092
Cl10 -0.00046 -0.00088 -0.00025
Cl11 0.00137 -0.00021 -0.00096
Cl12 0.00230 0.00172 0.00019
Cl13 -0.00047 -0.00167 -0.00038
Cl14 0.00092 -0.00192 -0.00174
Cl15 -0.00012 0.00015 0.00024
Cl16 -0.00038 -0.00093 -0.00026
Cl17 -0.00044 0.00049 -0.00105
Cl18 0.00116 -0.00093 -0.00127
Cl19 -0.00110 0.00325 0.00227
Cl20 0.00821 -0.00959 0.00020
Cl21 -0.00028 0.00035 -0.00130
Cl22 0.00055 -0.00001 -0.00031
Cl23 0.00027 0.00046 -0.00196
Cl24 -0.00049 0.00090 0.00012
Cl25 0.01455 0.00374 -0.00373
Cl26 -0.00101 0.00086 -0.00037
Cl27 -0.00117 0.00077 0.00032
Cl28 -0.00079 0.00037 0.00014
Cl29 0.00063 0.00078 -0.00025
Cl30 0.01216 -0.00071 0.00507
Cl31 -0.10805 0.02424 0.00839
Cl32 -0.00142 0.00139 0.00129
Cl33 0.00073 0.00093 0.00031
Zn1 0.06618 -0.03636 -0.00607
Zn2 -0.00347 -0.00285 -0.00242
Zn3 0.00610 0.02164 -0.00273
Dy1 0.00025 0.00145 -0.00062
Dy2 0.00032 0.00240 -0.00088
Dy3 -0.00116 -0.00172 0.00078
Bi1 0.00194 -0.00042 -0.00203
Bi2 0.00059 0.00028 0.00209
Bi3 -0.00143 0.00203 0.00221
Bi4 0.00069 -0.00387 0.00224
Bi5 0.00226 -0.00059 -0.00182
Bi6 -0.00044 -0.00020 0.00310

Cl31 moved by -0.01500 -0.00001 -0.00001
Cl1 0.00036 -0.00082 -0.00032
Cl2 0.00084 0.00148 0.00020
Cl3 -0.00028 -0.00023 -0.00155
Cl4 -0.00014 -0.00129 0.00008
Cl5 -0.00184 -0.00066 0.00097
Cl6 0.00033 -0.00056 -0.00171
Cl7 -0.00018 0.00159 -0.00008
Cl8 -0.00003 0.00083 0.00192
Cl9 -0.00199 0.00408 -0.00126
Cl10 -0.00144 -0.00090 -0.00039
Cl11 0.00136 -0.00023 -0.00111
Cl12 0.00108 -0.00326 0.00376
Cl13 -0.00002 -0.00063 0.00170
Cl14 0.00089 -0.00203 -0.00174
Cl15 -0.00008 0.00006 0.00017
Cl16 -0.00035 -0.00088 -0.00031
Cl17 -0.00046 0.00057 -0.00132
Cl18 0.00121 -0.00070 -0.00119
Cl19 -0.00139 -0.00316 -0.00227
Cl20 -0.00539 0.00618 -0.00257
Cl21 -0.00050 0.00051 -0.00144
Cl22 0.00059 -0.00007 -0.00041
Cl23 0.00019 0.00025 -0.00196
Cl24 -0.00001 0.00014 0.00050
Cl25 -0.01260 0.00007 0.00735
Cl26 -0.00100 0.00089 -0.00043
Cl27 -0.00051 0.00028 -0.00036
Cl28 -0.00079 0.00027 -0.00011
Cl29 0.00084 0.00069 -0.00053
Cl30 -0.01250 0.00426 -0.00565
Cl31 0.10638 -0.02088 -0.00328
Cl32 -0.00194 0.00062 0.00043
Cl33 0.00071 0.00097 0.00010
Zn1 -0.06383 0.03299 0.00132
Zn2 0.00251 0.00298 0.00193
Zn3 -0.00810 -0.01973 0.00017
Dy1 0.00024 0.00124 -0.00024
Dy2 -0.00085 0.00031 -0.00110
Dy3 -0.00083 -0.00193 0.00147
Bi1 0.00102 -0.00364 0.00148
Bi2 0.00102 0.00023 0.00213
Bi3 -0.00148 0.00218 0.00240
Bi4 0.00062 -0.00384 0.00297
Bi5 -0.00194 0.00129 -0.00228
Bi6 0.00027 0.00047 0.00257

Cl31 moved by 0.00340 0.01461 0.00002
Cl1 0.00034 -0.00083 -0.00031
Cl2 0.00077 0.00228 -0.00014
Cl3 -0.00032 -0.00008 -0.00134
Cl4 -0.00017 -0.00123 0.00007
Cl5 -0.00196 0.00005 0.00075
Cl6 0.00047 -0.00060 -0.00151
Cl7 -0.00031 0.00164 -0.00040
Cl8 -0.00090 0.00235 0.00166
Cl9 -0.00518 0.01120 -0.00534
Cl10 -0.00015 -0.00053 0.00139
Cl11 0.00141 -0.00022 -0.00097
Cl12 0.00704 0.00530 -0.00392
Cl13 -0.00030 -0.00161 0.00175
Cl14 0.00093 -0.00134 -0.00189
Cl15 -0.00007 0.00000 0.00019
Cl16 -0.00049 -0.00173 0.00040
Cl17 -0.00048 0.00065 -0.00151
Cl18 0.00114 -0.00067 -0.00094
Cl19 0.00232 0.01010 0.01005
Cl20 -0.00651 0.00692 -0.00271
Cl21 -0.00053 0.00117 -0.00173
Cl22 0.00061 -0.00009 -0.00043
Cl23 0.00045 -0.00018 -0.00225
Cl24 -0.00127 0.00095 -0.00261
Cl25 -0.00035 -0.00177 0.00333
Cl26 -0.00098 0.00087 -0.00046
Cl27 -0.00042 -0.00010 -0.00037
Cl28 -0.00079 0.00010 -0.00023
Cl29 0.00074 0.00054 -0.00049
Cl30 -0.00024 0.00088 -0.00276
Cl31 -0.00173 -0.12473 0.00817
Cl32 -0.00152 0.00031 -0.00009
Cl33 0.00071 0.00096 -0.00007
Zn1 -0.00969 0.00822 -0.00098
Zn2 -0.00207 0.00561 0.00215
Zn3 0.01545 0.07841 -0.00769
Dy1 0.00029 0.00108 0.00001
Dy2 0.00185 -0.00190 -0.00390
Dy3 -0.00112 -0.00208 0.00268
Bi1 0.00398 -0.00471 0.00480
Bi2 0.00107 -0.00170 0.00162
Bi3 -0.00145 0.00220 0.00203
Bi4 0.00064 -0.00367 0.00335
Bi5 -0.00031 0.00620 -0.00166
Bi6 -0.00087 0.00178 0.00230

Cl31 moved by -0.00340 -0.01461 -0.00002
Cl1 0.00060 -0.00086 -0.00045
Cl2 0.00073 -0.00066 0.00069
Cl3 -0.00017 -0.00044 -0.00189
Cl4 -0.00011 -0.00141 0.00015
Cl5 -0.00153 -0.00181 0.00149
Cl6 0.00018 -0.00048 -0.00168
Cl7 -0.00006 0.00153 0.00050
Cl8 0.00104 -0.00127 0.00246
Cl9 0.00522 -0.01047 0.00510
Cl10 -0.00175 -0.00124 -0.00203
Cl11 0.00132 -0.00022 -0.00110
Cl12 -0.00355 -0.00669 0.00774
Cl13 -0.00019 -0.00070 -0.00043
Cl14 0.00088 -0.00261 -0.00159
Cl15 -0.00012 0.00022 0.00022
Cl16 -0.00023 -0.00008 -0.00096
Cl17 -0.00042 0.00040 -0.00085
Cl18 0.00123 -0.00096 -0.00152
Cl19 -0.00466 -0.00978 -0.00985
Cl20 0.00916 -0.01023 0.00032
Cl21 -0.00025 -0.00031 -0.00101
Cl22 0.00053 0.00000 -0.00029
Cl23 0.00001 0.00089 -0.00167
Cl24 0.00077 0.00008 0.00327
Cl25 0.00218 0.00563 0.00060
Cl26 -0.00103 0.00087 -0.00034
Cl27 -0.00125 0.00116 0.00032
Cl28 -0.00080 0.00054 0.00026
Cl29 0.00073 0.00093 -0.00030
Cl30 -0.00024 0.00283 0.00186
Cl31 0.00284 0.11774 -0.00302
Cl32 -0.00183 0.00169 0.00183
Cl33 0.00073 0.00094 0.00048
Zn1 0.00817 -0.00841 -0.00344
Zn2 0.00108 -0.00540 -0.00266
Zn3 -0.01621 -0.06981 0.00465
Dy1 0.00020 0.00160 -0.00088
Dy2 -0.00235 0.00460 0.00190
Dy3 -0.00088 -0.00156 -0.00042
Bi1 -0.00105 0.00058 -0.00541
Bi2 0.00054 0.00220 0.00261
Bi3 -0.00146 0.00201 0.00258
Bi4 0.00067 -0.00404 0.00186
Bi5 0.00062 -0.00547 -0.00242
Bi6 0.00070 -0.00152 0.00334

Cl31 moved by 0.00149 0.00360 0.01449
Cl1 0.00050 -0.00086 -0.00018
Cl2 0.00072 0.00106 0.00012
Cl3 -0.00024 -0.00025 -0.00166
Cl4 -0.00014 -0.00132 0.00034
Cl5 -0.00184 -0.00059 0.00136
Cl6 0.00031 -0.00026 -0.00049
Cl7 -0.00008 0.00161 0.00052
Cl8 -0.00013 0.00101 0.00169
Cl9 -0.00143 0.00263 -0.00310
Cl10 -0.00007 0.00026 0.00253
Cl11 0.00135 -0.00017 -0.00013
Cl12 -0.00008 -0.00292 0.00283
Cl13 -0.00053 -0.00008 0.00207
Cl14 0.00093 -0.00157 -0.00149
Cl15 -0.00020 0.00017 0.00042
Cl16 -0.00043 -0.00064 0.00049
Cl17 -0.00038 0.00037 -0.00044
Cl18 0.00118 -0.00070 -0.00043
Cl19 0.00171 0.00689 0.00486
Cl20 -0.00026 -0.00097 -0.00324
Cl21 -0.00048 0.00045 -0.00119
Cl22 0.00048 -0.00004 0.00013
Cl23 0.00019 0.00018 -0.00173
Cl24 0.00016 -0.00179 0.00248
Cl25 -0.00289 0.00065 0.00548
Cl26 -0.00102 0.00080 -0.00018
Cl27 -0.00040 -0.00013 0.00068
Cl28 -0.00082 0.00013 0.00057
Cl29 0.00059 0.00070 0.00088
Cl30 0.00348 -0.00005 0.00228
Cl31 0.00186 -0.02461 -0.01130
Cl32 -0.00165 0.00072 0.00126
Cl33 0.00070 0.00081 0.00078
Zn1 -0.00373 0.00232 0.00010
Zn2 0.00020 0.00251 0.00095
Zn3 0.00246 0.01623 -0.00073
Dy1 0.00020 0.00138 -0.00163
Dy2 0.00069 -0.00055 -0.00239
Dy3 -0.00096 -0.00137 -0.00009
Bi1 0.00177 -0.00090 0.00156
Bi2 0.00059 -0.00112 0.00148
Bi3 -0.00149 0.00170 0.00023
Bi4 0.00053 -0.00367 0.00080
Bi5 -0.00087 0.00133 -0.00681
Bi6 -0.00050 0.00061 0.00032

Cl31 moved by -0.00149 -0.00360 -0.01449
Cl1 0.00044 -0.00083 -0.00058
Cl2 0.00077 0.00057 0.00043
Cl3 -0.00026 -0.00028 -0.00156
Cl4 -0.00015 -0.00132 -0.00012
Cl5 -0.00165 -0.00116 0.00087
Cl6 0.00034 -0.00082 -0.00270
Cl7 -0.00029 0.00157 -0.00042
Cl8 0.00027 0.00008 0.00242
Cl9 0.00137 -0.00169 0.00279
Cl10 -0.00184 -0.00208 -0.00326
Cl11 0.00137 -0.00027 -0.00194
Cl12 0.00346 0.00137 0.00115
Cl13 0.00002 -0.00219 -0.00071
Cl14 0.00088 -0.00238 -0.00199
Cl15 0.00001 0.00005 -0.00001
Cl16 -0.00029 -0.00116 -0.00105
Cl17 -0.00052 0.00068 -0.00192
Cl18 0.00119 -0.00092 -0.00203
Cl19 -0.00412 -0.00669 -0.00480
Cl20 0.00308 -0.00257 0.00085
Cl21 -0.00030 0.00041 -0.00155
Cl22 0.00066 -0.00005 -0.00085
Cl23 0.00027 0.00053 -0.00218
Cl24 -0.00066 0.00277 -0.00181
Cl25 0.00476 0.00321 -0.00161
Cl26 -0.00099 0.00094 -0.00061
Cl27 -0.00127 0.00117 -0.00072
Cl28 -0.00077 0.00051 -0.00054
Cl29 0.00088 0.00077 -0.00165
Cl30 -0.00388 0.00369 -0.00315
Cl31 0.00098 0.02467 0.01613
Cl32 -0.00170 0.00128 0.00047
Cl33 0.00074 0.00109 -0.00037
Zn1 0.00151 -0.00240 -0.00436
Zn2 -0.00119 -0.00233 -0.00145
Zn3 -0.00424 -0.01438 -0.00204
Dy1 0.00029 0.00130 0.00077
Dy2 -0.00120 0.00323 0.00039
Dy3 -0.00103 -0.00228 0.00233
Bi1 0.00118 -0.00321 -0.00212
Bi2 0.00101 0.00163 0.00273
Bi3 -0.00142 0.00250 0.00437
Bi4 0.00077 -0.00404 0.00440
Bi5 0.00118 -0.00059 0.00266
Bi6 0.00034 -0.00036 0.00532

Cl32 moved by 0.01500 0.00001 0.00001
Cl1 0.00001 -0.00234 -0.00001
Cl2 0.00074 0.00086 0.00025
Cl3 -0.00042 -0.00041 -0.00130
Cl4 -0.00005 -0.00145 -0.00003
Cl5 -0.00175 -0.00086 0.00098
Cl6 0.00062 -0.00053 -0.00174
Cl7 -0.00029 0.00171 0.00011
Cl8 0.00008 0.00055 0.00202
Cl9 0.00004 0.00065 -0.00039
Cl10 -0.00088 -0.00355 -0.00091
Cl11 0.00109 -0.00020 -0.00183
Cl12 0.01347 -0.00045 -0.00009
Cl13 -0.00025 -0.00116 0.00061
Cl14 0.00366 -0.00112 -0.00289
Cl15 -0.00005 -0.00008 0.00022
Cl16 -0.00036 -0.00093 -0.00040
Cl17 -0.00099 -0.00081 -0.00046
Cl18 0.00122 -0.00088 -0.00145
Cl19 -0.00123 0.00005 -0.00030
Cl20 0.00176 -0.00115 -0.00143
Cl21 0.00015 -0.00392 -0.00145
Cl22 0.00062 -0.00012 -0.00038
Cl23 0.01204 0.00650 0.00659
Cl24 -0.00025 0.00049 0.00030
Cl25 0.00340 0.00634 -0.00195
Cl26 -0.00109 0.00115 -0.00052
Cl27 -0.00086 0.00053 -0.00008
Cl28 -0.00272 0.00011 -0.00475
Cl29 0.00078 0.00069 -0.00051
Cl30 -0.00014 0.00183 -0.00064
Cl31 0.00140 0.00010 0.00237
Cl32 -0.08013 -0.00646 0.02055
Cl33 0.00074 0.00140 0.00121
Zn1 -0.00171 -0.00011 -0.00141
Zn2 0.03006 0.00461 -0.03578
Zn3 -0.00181 0.00016 -0.00073
Dy1 0.00089 0.00110 0.00058
Dy2 -0.00033 0.00142 -0.00073
Dy3 0.01582 -0.01000 0.01297
Bi1 0.00152 -0.00215 -0.00006
Bi2 0.00039 0.00194 0.00193
Bi3 -0.00160 0.00250 0.00263
Bi4 0.00068 -0.00372 0.00218
Bi5 0.00009 0.00036 -0.00184
Bi6 0.00565 0.00735 0.00855

Cl32 moved by -0.01500 -0.00001 -0.00001
Cl1 0.00094 0.00068 -0.00075
Cl2 0.00076 0.00076 0.00030
Cl3 -0.00008 -0.00011 -0.00193
Cl4 -0.00023 -0.00119 0.00025
Cl5 -0.00173 -0.00090 0.00125
Cl6 0.00000 -0.00054 -0.00143
Cl7 -0.00008 0.00147 -0.00001
Cl8 0.00006 0.00054 0.00209
Cl9 -0.00009 0.00027 0.00008
Cl10 -0.00102 0.00173 0.00027
Cl11 0.00164 -0.00025 -0.00023
Cl12 -0.01000 -0.00100 0.00425
Cl13 -0.00024 -0.00115 0.00071
Cl14 -0.00178 -0.00277 -0.00062
Cl15 -0.00014 0.00030 0.00019
Cl16 -0.00037 -0.00088 -0.00017
Cl17 0.00010 0.00189 -0.00192
Cl18 0.00115 -0.00075 -0.00101
Cl19 -0.00124 0.00006 0.00033
Cl20 0.00100 -0.00240 -0.00101
Cl21 -0.00090 0.00477 -0.00128
Cl22 0.00051 0.00004 -0.00034
Cl23 -0.01186 -0.00596 -0.01078
Cl24 -0.00026 0.00054 0.00033
Cl25 -0.00146 -0.00251 0.00583
Cl26 -0.00092 0.00059 -0.00028
Cl27 -0.00082 0.00052 0.00003
Cl28 0.00110 0.00054 0.00482
Cl29 0.00069 0.00079 -0.00028
Cl30 -0.00027 0.00183 -0.00021
Cl31 0.00088 -0.00009 0.00242
Cl32 0.07781 0.00830 -0.01993
Cl33 0.00070 0.00050 -0.00081
Zn1 -0.00008 -0.00019 -0.00296
Zn2 -0.03167 -0.00468 0.03713
Zn3 0.00016 0.00194 -0.00188
Dy1 -0.00041 0.00159 -0.00143
Dy2 -0.00018 0.00128 -0.00127
Dy3 -0.01818 0.00683 -0.01136
Bi1 0.00144 -0.00195 -0.00051
Bi2 0.00123 -0.00146 0.00228
Bi3 -0.00132 0.00170 0.00198
Bi4 0.00062 -0.00400 0.00305
Bi5 0.00023 0.00037 -0.00228
Bi6 -0.00571 -0.00708 -0.00290

Cl32 moved by 0.00340 0.01461 0.00002
Cl1 0.00058 0.00492 -0.00232
Cl2 0.00078 0.00092 0.00028
Cl3 -0.00064 0.00010 -0.00141
Cl4 0.00001 -0.00169 0.00016
Cl5 -0.00175 -0.00091 0.00111
Cl6 -0.00221 0.00162 0.00123
Cl7 -0.00012 0.00146 -0.00027
Cl8 0.00000 0.00064 0.00213
Cl9 0.00012 0.00096 -0.00073
Cl10 -0.00137 0.00334 0.00049
Cl11 0.00209 -0.00062 0.00290
Cl12 0.00318 -0.00163 0.00332
Cl13 -0.00019 -0.00125 0.00082
Cl14 0.00213 0.00160 -0.00219
Cl15 -0.00032 0.00093 0.00034
Cl16 -0.00038 -0.00094 -0.00008
Cl17 -0.00022 0.00183 -0.00275
Cl18 0.00106 -0.00104 -0.00064
Cl19 -0.00120 0.00002 0.00040
Cl20 0.00226 -0.00216 0.00223
Cl21 -0.00771 0.01454 -0.00246
Cl22 0.00050 0.00060 -0.00051
Cl23 0.00714 -0.00032 0.00319
Cl24 -0.00029 0.00055 0.00028
Cl25 0.00710 0.00995 -0.00515
Cl26 -0.00107 0.00081 -0.00056
Cl27 -0.00079 0.00058 -0.00020
Cl28 -0.00054 -0.00224 -0.00303
Cl29 0.00069 0.00102 -0.00035
Cl30 -0.00015 0.00187 -0.00105
Cl31 0.00157 -0.00073 0.00226
Cl32 -0.02652 -0.04359 0.01389
Cl33 0.00053 0.00038 -0.00182
Zn1 -0.00242 -0.00045 0.00034
Zn2 0.01185 0.00604 -0.01790
Zn3 -0.00132 0.00235 -0.00215
Dy1 0.00042 0.00326 0.00003
Dy2 -0.00016 0.00129 -0.00162
Dy3 -0.00174 0.00427 0.00147
Bi1 0.00160 -0.00245 0.00010
Bi2 0.00551 -0.00740 0.00301
Bi3 -0.00121 0.00078 0.00027
Bi4 0.00096 -0.00492 0.00421
Bi5 0.00000 0.00060 -0.00203
Bi6 0.00225 0.00509 0.00477

Cl32 moved by -0.00340 -0.01461 -0.00002
Cl1 0.00032 -0.00665 0.00159
Cl2 0.00072 0.00070 0.00027
Cl3 0.00013 -0.00063 -0.00179
Cl4 -0.00029 -0.00095 0.00006
Cl5 -0.00174 -0.00085 0.00111
Cl6 0.00292 -0.00275 -0.00448
Cl7 -0.00025 0.00171 0.00037
Cl8 0.00014 0.00044 0.00198
Cl9 -0.00017 -0.00004 0.00043
Cl10 -0.00049 -0.00520 -0.00114
Cl11 0.00062 0.00019 -0.00505
Cl12 0.00030 0.00009 0.00058
Cl13 -0.00030 -0.00106 0.00049
Cl14 -0.00024 -0.00550 -0.00133
Cl15 0.00013 -0.00072 0.00006
Cl16 -0.00035 -0.00087 -0.00049
Cl17 -0.00068 -0.00079 0.00039
Cl18 0.00132 -0.00059 -0.00184
Cl19 -0.00127 0.00009 -0.00040
Cl20 0.00051 -0.00140 -0.00470
Cl21 0.00674 -0.01336 -0.00029
Cl22 0.00064 -0.00069 -0.00022
Cl23 -0.00674 0.00108 -0.00714
Cl24 -0.00022 0.00049 0.00034
Cl25 -0.00532 -0.00623 0.00915
Cl26 -0.00094 0.00093 -0.00023
Cl27 -0.00089 0.00048 0.00015
Cl28 -0.00105 0.00288 0.00312
Cl29 0.00078 0.00045 -0.00044
Cl30 -0.00026 0.00179 0.00020
Cl31 0.00070 0.00077 0.00252
Cl32 0.02356 0.04576 -0.01164
Cl33 0.00091 0.00152 0.00222
Zn1 0.00065 0.00014 -0.00474
Zn2 -0.01287 -0.00561 0.01758
Zn3 -0.00032 -0.00028 -0.00038
Dy1 0.00006 -0.00060 -0.00088
Dy2 -0.00036 0.00142 -0.00034
Dy3 -0.00033 -0.00783 0.00062
Bi1 0.00135 -0.00166 -0.00066
Bi2 -0.00386 0.00791 0.00119
Bi3 -0.00171 0.00345 0.00439
Bi4 0.00034 -0.00278 0.00101
Bi5 0.00032 0.00012 -0.00206
Bi6 -0.00252 -0.00537 0.00043

Cl32 moved by 0.00149 0.00360 0.01449
Cl1 0.00145 0.00515 -0.00257
Cl2 0.00087 0.00087 0.00083
Cl3 0.00037 -0.00002 -0.00364
Cl4 -0.00020 -0.00098 0.00087
Cl5 -0.00161 -0.00088 0.00280
Cl6 -0.00185 0.00155 0.00122
Cl7 0.00009 0.00157 0.00156
Cl8 -0.00015 0.00095 0.00284
Cl9 0.00014 -0.00040 0.00123
Cl10 -0.00177 -0.00095 -0.00225
Cl11 0.00189 0.00006 0.00289
Cl12 0.00177 -0.00060 0.00646
Cl13 0.00030 -0.00155 0.00179
Cl14 0.00188 -0.00458 -0.00306
Cl15 -0.00038 0.00043 0.00073
Cl16 -0.00023 -0.00080 0.00129
Cl17 -0.00079 -0.00112 0.00026
Cl18 0.00106 -0.00065 0.00092
Cl19 -0.00099 0.00021 0.00240
Cl20 0.00388 0.00286 0.01554
Cl21 -0.00305 0.00404 -0.00454
Cl22 0.00048 0.00012 0.00026
Cl23 0.00921 0.00421 0.00176
Cl24 -0.00031 0.00081 0.00079
Cl25 -0.00391 -0.00544 0.00597
Cl26 -0.00091 0.00030 0.00026
Cl27 -0.00052 0.00025 0.00178
Cl28 -0.00038 0.00218 0.01587
Cl29 0.00062 0.00077 0.00186
Cl30 -0.00034 0.00152 0.00115
Cl31 0.00168 -0.00122 0.00297
Cl32 0.00969 -0.00176 -0.09836
Cl33 0.00082 0.00081 0.00181
Zn1 -0.00049 0.00135 -0.00495
Zn2 -0.02639 -0.00337 0.03374
Zn3 -0.00437 0.00319 -0.00449
Dy1 -0.00041 0.00179 -0.00534
Dy2 -0.00018 0.00035 -0.00536
Dy3 0.00704 -0.00441 0.01803
Bi1 0.00143 -0.00197 -0.00369
Bi2 0.00333 -0.00051 0.00655
Bi3 -0.00124 0.00055 -0.00201
Bi4 0.00027 -0.00324 -0.00113
Bi5 -0.00007 0.00116 -0.00643
Bi6 0.00223 -0.00259 0.01138

Cl32 moved by -0.00149 -0.00360 -0.01449
Cl1 -0.00054 -0.00694 0.00186
Cl2 0.00063 0.00075 -0.00028
Cl3 -0.00086 -0.00051 0.00042
Cl4 -0.00008 -0.00167 -0.00065
Cl5 -0.00188 -0.00087 -0.00057
Cl6 0.00255 -0.00266 -0.00443
Cl7 -0.00046 0.00161 -0.00145
Cl8 0.00028 0.00014 0.00127
Cl9 -0.00019 0.00132 -0.00154
Cl10 -0.00013 -0.00077 0.00162
Cl11 0.00082 -0.00050 -0.00502
Cl12 0.00173 -0.00092 -0.00251
Cl13 -0.00078 -0.00077 -0.00047
Cl14 -0.00010 0.00064 -0.00039
Cl15 0.00018 -0.00022 -0.00032
Cl16 -0.00049 -0.00101 -0.00185
Cl17 -0.00011 0.00218 -0.00261
Cl18 0.00131 -0.00098 -0.00338
Cl19 -0.00147 -0.00011 -0.00238
Cl20 -0.00106 -0.00623 -0.01748
Cl21 0.00232 -0.00327 0.00180
Cl22 0.00066 -0.00021 -0.00098
Cl23 -0.00890 -0.00353 -0.00568
Cl24 -0.00020 0.00022 -0.00016
Cl25 0.00581 0.00929 -0.00215
Cl26 -0.00111 0.00145 -0.00105
Cl27 -0.00116 0.00080 -0.00183
Cl28 -0.00119 -0.00155 -0.01645
Cl29 0.00085 0.00070 -0.00264
Cl30 -0.00007 0.00214 -0.00200
Cl31 0.00061 0.00124 0.00181
Cl32 -0.01036 0.00443 0.09934
Cl33 0.00062 0.00109 -0.00138
Zn1 -0.00131 -0.00165 0.00059
Zn2 0.02342 0.00294 -0.03227
Zn3 0.00267 -0.00108 0.00196
Dy1 0.00091 0.00088 0.00449
Dy2 -0.00034 0.00234 0.00336
Dy3 -0.00958 0.00124 -0.01640
Bi1 0.00152 -0.00214 0.00312
Bi2 -0.00178 0.00103 -0.00237
Bi3 -0.00168 0.00367 0.00663
Bi4 0.00104 -0.00447 0.00633
Bi5 0.00038 -0.00042 0.00231
Bi6 -0.00249 0.00236 -0.00617

Cl33 moved by 0.01500 0.00001 0.00001
Cl1 0.00036 -0.00125 -0.00031
Cl2 0.00068 0.00095 0.00031
Cl3 -0.00026 -0.00046 -0.00179
Cl4 0.00293 -0.00063 0.00137
Cl5 -0.00179 -0.00057 -0.00007
Cl6 0.00019 -0.00074 -0.00153
Cl7 -0.00305 0.00213 0.00345
Cl8 -0.00001 0.00065 0.00192
Cl9 -0.00001 0.00047 -0.00016
Cl10 -0.00083 -0.00130 -0.00032
Cl11 0.00141 -0.00159 -0.00063
Cl12 0.00169 -0.00076 0.00194
Cl13 -0.00023 -0.00126 0.00058
Cl14 0.00136 -0.00520 -0.00606
Cl15 -0.00011 -0.00055 0.00020
Cl16 -0.00032 -0.00100 -0.00025
Cl17 0.00145 0.00735 0.00120
Cl18 0.00088 -0.00201 -0.00188
Cl19 -0.00121 0.00003 -0.00005
Cl20 0.00140 -0.00175 -0.00116
Cl21 -0.00041 0.00161 -0.00102
Cl22 0.00016 -0.00151 0.00040
Cl23 -0.00093 0.00163 -0.00353
Cl24 -0.00024 0.00048 0.00035
Cl25 0.00094 0.00192 0.00188
Cl26 0.00497 0.00427 -0.00332
Cl27 -0.00086 0.00044 0.00023
Cl28 0.01740 -0.00574 0.00714
Cl29 0.00069 0.00102 -0.00057
Cl30 -0.00018 0.00178 -0.00042
Cl31 0.00115 0.00000 0.00237
Cl32 -0.00166 0.00080 0.00101
Cl33 -0.06538 -0.00836 0.00085
Zn1 -0.00092 -0.00015 -0.00216
Zn2 -0.00031 0.00019 -0.00032
Zn3 -0.00087 0.00106 -0.00121
Dy1 0.01722 -0.00633 -0.01197
Dy2 -0.00031 0.00150 -0.00050
Dy3 0.01123 0.00024 0.01661
Bi1 0.00195 -0.00227 -0.00074
Bi2 0.00176 0.00174 0.00240
Bi3 -0.00140 0.00326 0.00182
Bi4 0.01013 0.00777 -0.00587
Bi5 -0.00002 0.00058 -0.00198
Bi6 0.00135 0.00154 0.00179

Cl33 moved by -0.01500 -0.00001 -0.00001
Cl1 0.00058 -0.00044 -0.00045
Cl2 0.00081 0.00067 0.00024
Cl3 -0.00023 -0.00006 -0.00144
Cl4 -0.00325 -0.00207 -0.00117
Cl5 -0.00170 -0.00119 0.00229
Cl6 0.00046 -0.00035 -0.00166
Cl7 0.00270 0.00105 -0.00323
Cl8 0.00015 0.00043 0.00219
Cl9 -0.00004 0.00045 -0.00015
Cl10 -0.00106 -0.00048 -0.00032
Cl11 0.00131 0.00115 -0.00145
Cl12 0.00172 -0.00077 0.00200
Cl13 -0.00026 -0.00105 0.00074
Cl14 0.00046 0.00129 0.00263
Cl15 -0.00010 0.00070 0.00020
Cl16 -0.00041 -0.00082 -0.00031
Cl17 -0.00237 -0.00623 -0.00352
Cl18 0.00148 0.00036 -0.00059
Cl19 -0.00125 0.00008 0.00008
Cl20 0.00140 -0.00176 -0.00121
Cl21 -0.00036 -0.00077 -0.00174
Cl22 0.00098 0.00145 -0.00112
Cl23 0.00141 -0.00089 -0.00042
Cl24 -0.00027 0.00055 0.00028
Cl25 0.00097 0.00193 0.00199
Cl26 -0.00692 -0.00243 0.00241
Cl27 -0.00082 0.00061 -0.00025
Cl28 -0.01865 0.00613 -0.00679
Cl29 0.00080 0.00044 -0.00020
Cl30 -0.00022 0.00188 -0.00042
Cl31 0.00113 0.00002 0.00241
Cl32 -0.00170 0.00122 0.00070
Cl33 0.06606 0.01080 -0.00036
Zn1 -0.00086 -0.00014 -0.00223
Zn2 -0.00070 -0.00001 -0.00017
Zn3 -0.00079 0.00104 -0.00136
Dy1 -0.01613 0.00844 0.01036
Dy2 -0.00021 0.00120 -0.00149
Dy3 -0.01326 -0.00385 -0.01393
Bi1 0.00101 -0.00184 0.00017
Bi2 -0.00018 -0.00124 0.00181
Bi3 -0.00153 0.00099 0.00279
Bi4 -0.00898 -0.01540 0.01100
Bi5 0.00032 0.00015 -0.00215
Bi6 -0.00151 -0.00125 0.00386

Cl33 moved by 0.00340 0.01461 0.00002
Cl1 0.00067 0.00039 -0.00057
Cl2 0.00067 0.00069 0.00042
Cl3 -0.00030 -0.00019 -0.00146
Cl4 0.00104 0.00422 0.00100
Cl5 -0.00191 -0.00108 0.00296
Cl6 -0.00039 0.00039 -0.00069
Cl7 -0.00012 -0.00209 0.00420
Cl8 0.00017 0.00048 0.00221
Cl9 -0.00003 0.00041 -0.00023
Cl10 -0.00125 -0.00012 -0.00065
Cl11 -0.00249 0.00698 -0.00074
Cl12 0.00182 -0.00079 0.00173
Cl13 -0.00045 -0.00035 0.00053
Cl14 -0.00015 -0.00144 0.00081
Cl15 0.00048 0.01116 0.00079
Cl16 -0.00061 -0.00026 -0.00030
Cl17 0.00734 0.01216 0.00489
Cl18 0.00129 0.00078 -0.00026
Cl19 -0.00127 0.00026 -0.00024
Cl20 0.00132 -0.00182 -0.00138
Cl21 -0.00058 0.00037 -0.00138
Cl22 0.00035 0.00177 -0.00072
Cl23 -0.00144 0.00417 -0.00910
Cl24 -0.00011 -0.00002 0.00022
Cl25 0.00106 0.00208 0.00147
Cl26 0.00195 -0.00212 -0.00206
Cl27 -0.00048 0.00069 -0.00429
Cl28 -0.00256 -0.00036 -0.00321
Cl29 -0.00070 0.00272 -0.00229
Cl30 -0.00029 0.00146 -0.00112
Cl31 0.00112 0.00003 0.00224
Cl32 -0.00123 0.00029 0.00087
Cl33 -0.02386 -0.06350 0.00481
Zn1 -0.00083 -0.00014 -0.00158
Zn2 -0.00044 0.00025 0.00031
Zn3 -0.00082 0.00098 -0.00087
Dy1 0.00339 0.00527 -0.00388
Dy2 -0.00014 0.00020 -0.00173
Dy3 0.00460 0.01031 0.01205
Bi1 0.00142 -0.00020 -0.00084
Bi2 0.00144 -0.00106 0.00124
Bi3 0.00321 -0.00681 0.00043
Bi4 0.00610 0.01815 -0.00858
Bi5 0.00094 -0.00080 0.00025
Bi6 0.00206 -0.00352 0.00473

Cl33 moved by -0.00340 -0.01461 -0.00002
Cl1 0.00029 -0.00208 -0.00018
Cl2 0.00083 0.00093 0.00013
Cl3 -0.00019 -0.00034 -0.00177
Cl4 -0.00143 -0.00695 -0.00083
Cl5 -0.00158 -0.00067 -0.00073
Cl6 0.00105 -0.00146 -0.00247
Cl7 -0.00025 0.00529 -0.00395
Cl8 -0.00003 0.00060 0.00189
Cl9 -0.00003 0.00050 -0.00008
Cl10 -0.00064 -0.00167 0.00001
Cl11 0.00533 -0.00759 -0.00132
Cl12 0.00159 -0.00073 0.00221
Cl13 -0.00004 -0.00195 0.00078
Cl14 0.00196 -0.00255 -0.00429
Cl15 -0.00063 -0.01079 -0.00036
Cl16 -0.00012 -0.00155 -0.00027
Cl17 -0.00795 -0.01074 -0.00702
Cl18 0.00108 -0.00239 -0.00219
Cl19 -0.00120 -0.00015 0.00026
Cl20 0.00147 -0.00170 -0.00099
Cl21 -0.00020 0.00044 -0.00139
Cl22 0.00078 -0.00185 0.00000
Cl23 0.00190 -0.00348 0.00531
Cl24 -0.00040 0.00105 0.00040
Cl25 0.00084 0.00177 0.00239
Cl26 -0.00392 0.00384 0.00127
Cl27 -0.00118 0.00037 0.00417
Cl28 0.00083 0.00110 0.00319
Cl29 0.00215 -0.00123 0.00148
Cl30 -0.00012 0.00220 0.00026
Cl31 0.00116 0.00000 0.00254
Cl32 -0.00212 0.00173 0.00084
Cl33 0.02454 0.06359 -0.00363
Zn1 -0.00094 -0.00015 -0.00280
Zn2 -0.00057 -0.00007 -0.00080
Zn3 -0.00085 0.00112 -0.00168
Dy1 -0.00288 -0.00268 0.00294
Dy2 -0.00037 0.00248 -0.00026
Dy3 -0.00653 -0.01395 -0.00956
Bi1 0.00154 -0.00388 0.00027
Bi2 0.00015 0.00162 0.00297
Bi3 -0.00611 0.01101 0.00415
Bi4 -0.00436 -0.02427 0.01255
Bi5 -0.00062 0.00152 -0.00433
Bi6 -0.00225 0.00373 0.00089

Cl33 moved by 0.00149 0.00360 0.01449
Cl1 0.00012 -0.00036 -0.00084
Cl2 0.00056 0.00109 0.00086
Cl3 -0.00056 0.00009 -0.00056
Cl4 -0.00066 0.00330 -0.00046
Cl5 -0.00184 -0.00079 0.00287
Cl6 0.00065 -0.00136 -0.00454
Cl7 -0.00207 -0.00185 0.02719
Cl8 -0.00034 0.00094 0.00288
Cl9 0.00040 0.00012 0.00164
Cl10 -0.00101 0.00010 -0.00036
Cl11 0.00078 0.00123 -0.00453
Cl12 0.00134 -0.00101 0.00305
Cl13 -0.00008 -0.00115 0.00104
Cl14 -0.00276 0.00409 0.00490
Cl15 -0.00082 -0.00432 -0.00051
Cl16 -0.00035 -0.00076 -0.00021
Cl17 0.00495 0.01169 -0.00301
Cl18 0.00124 0.00078 -0.00081
Cl19 -0.00123 0.00029 0.00133
Cl20 0.00179 -0.00157 -0.00029
Cl21 -0.00091 0.00524 0.00075
Cl22 0.00148 0.00105 -0.00262
Cl23 0.00086 -0.00645 0.00346
Cl24 -0.00022 0.00011 0.00082
Cl25 0.00049 0.00125 0.00308
Cl26 -0.00230 -0.00132 -0.00014
Cl27 -0.00086 -0.00019 0.00145
Cl28 0.00600 -0.00462 -0.00076
Cl29 0.00101 0.00016 -0.00022
Cl30 -0.00015 0.00136 0.00090
Cl31 0.00123 -0.00029 0.00300
Cl32 -0.00057 -0.00144 0.00294
Cl33 -0.00835 -0.01116 -0.09108
Zn1 -0.00082 0.00049 -0.00427
Zn2 -0.00021 0.00042 -0.00250
Zn3 -0.00094 0.00139 -0.00341
Dy1 -0.00424 0.00356 0.01539
Dy2 0.00015 0.00010 -0.00285
Dy3 0.00859 0.00238 0.02136
Bi1 0.00220 -0.00147 -0.00604
Bi2 0.00175 -0.00478 0.00158
Bi3 -0.00266 0.00029 0.00729
Bi4 -0.00007 -0.00171 0.01932
Bi5 -0.00028 0.00138 -0.00364
Bi6 -0.00129 0.00372 0.00656

Cl33 moved by -0.00149 -0.00360 -0.01449
Cl1 0.00081 -0.00132 0.00007
Cl2 0.00094 0.00052 -0.00032
Cl3 0.00007 -0.00061 -0.00266
Cl4 0.00037 -0.00602 0.00068
Cl5 -0.00165 -0.00097 -0.00061
Cl6 0.00001 0.00026 0.00130
Cl7 0.00177 0.00509 -0.02810
Cl8 0.00048 0.00014 0.00124
Cl9 -0.00045 0.00079 -0.00194
Cl10 -0.00089 -0.00186 -0.00029
Cl11 0.00192 -0.00165 0.00243
Cl12 0.00207 -0.00051 0.00090
Cl13 -0.00040 -0.00117 0.00029
Cl14 0.00444 -0.00786 -0.00817
Cl15 0.00062 0.00443 0.00091
Cl16 -0.00037 -0.00106 -0.00034
Cl17 -0.00577 -0.01050 0.00057
Cl18 0.00113 -0.00240 -0.00164
Cl19 -0.00123 -0.00019 -0.00128
Cl20 0.00101 -0.00194 -0.00208
Cl21 0.00011 -0.00427 -0.00345
Cl22 -0.00033 -0.00116 0.00189
Cl23 -0.00039 0.00700 -0.00725
Cl24 -0.00029 0.00094 -0.00019
Cl25 0.00140 0.00259 0.00080
Cl26 0.00027 0.00308 -0.00064
Cl27 -0.00082 0.00125 -0.00144
Cl28 -0.00755 0.00524 0.00068
Cl29 0.00047 0.00129 -0.00052
Cl30 -0.00026 0.00231 -0.00173
Cl31 0.00105 0.00031 0.00179
Cl32 -0.00275 0.00339 -0.00118
Cl33 0.00798 0.01272 0.09069
Zn1 -0.00096 -0.00079 -0.00014
Zn2 -0.00078 -0.00023 0.00198
Zn3 -0.00073 0.00072 0.00082
Dy1 0.00544 -0.00135 -0.01684
Dy2 -0.00067 0.00261 0.00082
Dy3 -0.00959 -0.00565 -0.01702
Bi1 0.00073 -0.00265 0.00548
Bi2 -0.00013 0.00520 0.00267
Bi3 -0.00028 0.00397 -0.00265
Bi4 0.00151 -0.00563 -0.01415
Bi5 0.00058 -0.00064 -0.00054
Bi6 0.00109 -0.00343 -0.00082

Zn1 moved by 0.01500 0.00001 0.00001
Cl1 0.00010 -0.00056 -0.00016
Cl2 0.00150 0.00282 0.00049
Cl3 -0.00070 -0.00013 -0.00143
Cl4 -0.00015 -0.00137 0.00020
Cl5 -0.00170 -0.00098 0.00157
Cl6 0.00017 -0.00042 -0.00153
Cl7 -0.00011 0.00173 0.00025
Cl8 0.00046 0.00068 0.00268
Cl9 0.00492 0.01526 0.00126
Cl10 -0.00233 -0.00069 -0.00133
Cl11 0.00132 -0.00026 -0.00099
Cl12 0.00476 -0.00071 -0.00019
Cl13 -0.00003 -0.00178 0.00152
Cl14 0.00084 -0.00220 -0.00189
Cl15 -0.00004 -0.00003 0.00018
Cl16 -0.00040 -0.00112 0.00027
Cl17 -0.00049 0.00050 -0.00129
Cl18 0.00117 -0.00081 -0.00084
Cl19 -0.00031 0.00198 0.00279
Cl20 -0.00227 0.00002 -0.00254
Cl21 -0.00048 0.00049 -0.00167
Cl22 0.00057 -0.00018 -0.00041
Cl23 0.00006 -0.00009 -0.00138
Cl24 0.00071 0.00073 0.00147
Cl25 0.02327 0.01041 -0.03498
Cl26 -0.00104 0.00104 -0.00040
Cl27 0.00017 0.00069 -0.00165
Cl28 -0.00075 0.00028 0.00013
Cl29 0.00110 0.00089 -0.00111
Cl30 0.02807 0.01386 0.03051
Cl31 0.06407 -0.02285 -0.00079
Cl32 -0.00248 -0.00038 0.00171
Cl33 0.00069 0.00102 0.00027
Zn1 -0.11060 -0.00459 0.00525
Zn2 0.00176 0.01053 0.00182
Zn3 -0.00408 -0.01469 0.00010
Dy1 0.00028 0.00114 -0.00094
Dy2 0.00060 0.00094 -0.00258
Dy3 -0.00122 -0.00110 0.00139
Bi1 -0.00342 -0.01087 -0.00161
Bi2 0.00163 0.00054 0.00249
Bi3 -0.00145 0.00251 0.00191
Bi4 0.00052 -0.00410 0.00321
Bi5 -0.00666 0.00235 -0.00279
Bi6 0.00195 -0.00050 0.00106

Zn1 moved by -0.01500 -0.00001 -0.00001
Cl1 0.00084 -0.00113 -0.00059
Cl2 -0.00001 -0.00121 0.00006
Cl3 0.00020 -0.00039 -0.00178
Cl4 -0.00014 -0.00127 0.00003
Cl5 -0.00178 -0.00078 0.00067
Cl6 0.00048 -0.00067 -0.00166
Cl7 -0.00026 0.00145 -0.00014
Cl8 -0.00031 0.00041 0.00142
Cl9 -0.00461 -0.01380 -0.00167
Cl10 0.00045 -0.00110 0.00071
Cl11 0.00141 -0.00019 -0.00108
Cl12 -0.00136 -0.00082 0.00413
Cl13 -0.00045 -0.00053 -0.00020
Cl14 0.00097 -0.00174 -0.00159
Cl15 -0.00016 0.00024 0.00023
Cl16 -0.00032 -0.00070 -0.00083
Cl17 -0.00041 0.00056 -0.00107
Cl18 0.00120 -0.00082 -0.00162
Cl19 -0.00216 -0.00188 -0.00277
Cl20 0.00506 -0.00352 0.00017
Cl21 -0.00030 0.00037 -0.00106
Cl22 0.00056 0.00010 -0.00031
Cl23 0.00040 0.00080 -0.00254
Cl24 -0.00123 0.00030 -0.00085
Cl25 -0.02099 -0.00594 0.03737
Cl26 -0.00097 0.00070 -0.00039
Cl27 -0.00185 0.00037 0.00161
Cl28 -0.00083 0.00036 -0.00011
Cl29 0.00037 0.00058 0.00033
Cl30 -0.02804 -0.00987 -0.02990
Cl31 -0.06593 0.02578 0.00590
Cl32 -0.00086 0.00239 0.00000
Cl33 0.00075 0.00088 0.00015
Zn1 0.11180 -0.00018 -0.00979
Zn2 -0.00274 -0.01037 -0.00232
Zn3 0.00241 0.01686 -0.00267
Dy1 0.00021 0.00154 0.00007
Dy2 -0.00112 0.00176 0.00059
Dy3 -0.00077 -0.00255 0.00086
Bi1 0.00635 0.00680 0.00099
Bi2 -0.00002 -0.00005 0.00171
Bi3 -0.00146 0.00170 0.00269
Bi4 0.00079 -0.00362 0.00200
Bi5 0.00698 -0.00161 -0.00133
Bi6 -0.00213 0.00078 0.00461

Zn1 moved by 0.00340 0.01461 0.00002
Cl1 0.00021 0.00012 -0.00020
Cl2 0.00215 0.00041 0.00208
Cl3 0.00042 0.00007 -0.00425
Cl4 -0.00006 -0.00180 0.00050
Cl5 -0.00074 -0.00307 0.00360
Cl6 0.00005 -0.00006 -0.00072
Cl7 -0.00011 0.00193 0.00134
Cl8 0.00093 -0.00182 0.00484
Cl9 0.01855 0.08237 0.00124
Cl10 -0.00173 0.00091 0.00019
Cl11 0.00136 -0.00029 -0.00020
Cl12 0.00211 -0.00283 0.00262
Cl13 -0.00041 -0.00236 0.00014
Cl14 0.00098 -0.00234 -0.00176
Cl15 -0.00014 0.00027 0.00034
Cl16 -0.00019 -0.00147 -0.00030
Cl17 -0.00043 0.00024 -0.00081
Cl18 0.00122 -0.00129 -0.00046
Cl19 -0.00080 -0.00212 -0.00282
Cl20 0.00059 -0.00349 -0.00201
Cl21 -0.00049 -0.00044 -0.00192
Cl22 0.00041 -0.00006 -0.00023
Cl23 -0.00012 0.00003 -0.00110
Cl24 -0.00105 0.00445 0.00173
Cl25 0.02184 0.01391 -0.02688
Cl26 -0.00111 0.00117 -0.00021
Cl27 -0.00096 0.00291 -0.00050
Cl28 -0.00074 0.00015 0.00076
Cl29 0.00114 0.00119 -0.00124
Cl30 0.01626 0.01455 0.01665
Cl31 -0.01789 0.01056 0.00347
Cl32 -0.00182 0.00039 0.00263
Cl33 0.00071 0.00097 0.00086
Zn1 -0.02793 -0.12182 0.02543
Zn2 0.00265 0.00853 -0.00354
Zn3 -0.00287 0.00815 0.00034
Dy1 0.00036 0.00169 -0.00292
Dy2 -0.00121 0.00775 -0.00132
Dy3 -0.00119 0.00036 -0.00028
Bi1 -0.00854 -0.01127 -0.02564
Bi2 0.00057 -0.00168 0.00513
Bi3 -0.00147 0.00256 0.00113
Bi4 0.00076 -0.00472 0.00181
Bi5 -0.00250 -0.00158 0.00383
Bi6 0.00122 -0.00114 -0.00135

Zn1 moved by -0.00340 -0.01461 -0.00002
Cl1 0.00073 -0.00182 -0.00055
Cl2 -0.00065 0.00119 -0.00151
Cl3 -0.00092 -0.00059 0.00104
Cl4 -0.00023 -0.00084 -0.00028
Cl5 -0.00276 0.00131 -0.00137
Cl6 0.00060 -0.00102 -0.00248
Cl7 -0.00026 0.00124 -0.00124
Cl8 -0.00078 0.00290 -0.00074
Cl9 -0.01964 -0.08832 0.00006
Cl10 -0.00016 -0.00270 -0.00083
Cl11 0.00136 -0.00015 -0.00188
Cl12 0.00130 0.00130 0.00132
Cl13 -0.00007 0.00005 0.00118
Cl14 0.00083 -0.00161 -0.00172
Cl15 -0.00006 -0.00006 0.00007
Cl16 -0.00053 -0.00034 -0.00026
Cl17 -0.00047 0.00081 -0.00155
Cl18 0.00116 -0.00033 -0.00200
Cl19 -0.00165 0.00223 0.00284
Cl20 0.00219 -0.00002 -0.00036
Cl21 -0.00029 0.00130 -0.00082
Cl22 0.00073 -0.00002 -0.00049
Cl23 0.00058 0.00068 -0.00282
Cl24 0.00054 -0.00343 -0.00111
Cl25 -0.01951 -0.01014 0.02997
Cl26 -0.00090 0.00057 -0.00058
Cl27 -0.00071 -0.00186 0.00045
Cl28 -0.00084 0.00049 -0.00074
Cl29 0.00033 0.00028 0.00047
Cl30 -0.01658 -0.01108 -0.01723
Cl31 0.02015 -0.01077 0.00132
Cl32 -0.00153 0.00163 -0.00092
Cl33 0.00073 0.00093 -0.00045
Zn1 0.02670 0.12889 -0.03090
Zn2 -0.00360 -0.00833 0.00298
Zn3 0.00114 -0.00604 -0.00290
Dy1 0.00013 0.00099 0.00206
Dy2 0.00068 -0.00505 -0.00067
Dy3 -0.00080 -0.00401 0.00252
Bi1 0.01151 0.00718 0.02513
Bi2 0.00104 0.00219 -0.00093
Bi3 -0.00145 0.00165 0.00347
Bi4 0.00055 -0.00299 0.00339
Bi5 0.00282 0.00229 -0.00798
Bi6 -0.00140 0.00141 0.00701

Zn1 moved by 0.00149 0.00360 0.01449
Cl1 0.00065 -0.00074 -0.00124
Cl2 0.00207 0.00400 0.00081
Cl3 0.00019 -0.00076 -0.00248
Cl4 -0.00020 -0.00123 -0.00063
Cl5 -0.00183 -0.00067 -0.00001
Cl6 0.00055 -0.00146 -0.00483
Cl7 -0.00049 0.00163 -0.00178
Cl8 -0.00028 0.00132 0.00323
Cl9 0.00319 0.00367 0.00952
Cl10 -0.00265 -0.00135 -0.00381
Cl11 0.00142 -0.00033 -0.00396
Cl12 -0.00046 0.00074 0.00390
Cl13 -0.00042 -0.00321 0.00075
Cl14 0.00095 -0.00292 -0.00246
Cl15 0.00032 -0.00036 -0.00051
Cl16 -0.00047 -0.00255 -0.00162
Cl17 -0.00075 0.00102 -0.00379
Cl18 0.00121 -0.00085 -0.00305
Cl19 -0.00036 -0.00044 0.00180
Cl20 0.00292 -0.00049 0.00093
Cl21 -0.00030 -0.00002 -0.00209
Cl22 0.00095 -0.00031 -0.00202
Cl23 0.00039 0.00114 -0.00294
Cl24 -0.00086 0.00136 -0.00055
Cl25 -0.02512 -0.00322 0.04428
Cl26 -0.00095 0.00122 -0.00114
Cl27 -0.00034 0.00147 -0.00362
Cl28 -0.00075 0.00102 -0.00195
Cl29 0.00148 0.00067 -0.00504
Cl30 0.04355 0.02374 0.05039
Cl31 -0.00405 0.00345 0.00451
Cl32 -0.00099 0.00314 -0.00210
Cl33 0.00075 0.00156 -0.00184
Zn1 -0.00771 -0.00600 -0.11026
Zn2 -0.00193 -0.01317 -0.00339
Zn3 -0.00173 0.00289 -0.00609
Dy1 0.00040 0.00062 0.00362
Dy2 0.00009 0.00259 -0.00041
Dy3 -0.00072 -0.00346 0.00504
Bi1 -0.00172 -0.02291 0.00088
Bi2 0.00085 0.00363 0.00529
Bi3 -0.00144 0.00380 0.00830
Bi4 0.00081 -0.00436 0.00948
Bi5 -0.00631 0.00719 0.00951
Bi6 0.00008 -0.00107 0.01139

Zn1 moved by -0.00149 -0.00360 -0.01449
Cl1 0.00029 -0.00095 0.00049
Cl2 -0.00057 -0.00238 -0.00025
Cl3 -0.00069 0.00024 -0.00075
Cl4 -0.00009 -0.00141 0.00086
Cl5 -0.00166 -0.00108 0.00225
Cl6 0.00010 0.00037 0.00164
Cl7 0.00012 0.00154 0.00188
Cl8 0.00041 -0.00024 0.00090
Cl9 -0.00320 -0.00207 -0.00998
Cl10 0.00080 -0.00044 0.00321
Cl11 0.00131 -0.00011 0.00190
Cl12 0.00387 -0.00225 0.00002
Cl13 -0.00006 0.00090 0.00058
Cl14 0.00086 -0.00102 -0.00102
Cl15 -0.00052 0.00057 0.00092
Cl16 -0.00025 0.00073 0.00106
Cl17 -0.00015 0.00004 0.00143
Cl18 0.00116 -0.00078 0.00060
Cl19 -0.00209 0.00055 -0.00176
Cl20 -0.00013 -0.00301 -0.00330
Cl21 -0.00048 0.00089 -0.00065
Cl22 0.00018 0.00023 0.00130
Cl23 0.00007 -0.00043 -0.00098
Cl24 0.00035 -0.00032 0.00117
Cl25 0.02854 0.00811 -0.04190
Cl26 -0.00106 0.00052 0.00035
Cl27 -0.00134 -0.00041 0.00361
Cl28 -0.00084 -0.00038 0.00197
Cl29 -0.00001 0.00080 0.00426
Cl30 -0.04089 -0.01894 -0.04738
Cl31 0.00684 -0.00380 0.00010
Cl32 -0.00235 -0.00113 0.00381
Cl33 0.00069 0.00034 0.00226
Zn1 0.00077 0.00328 0.10373
Zn2 0.00092 0.01335 0.00291
Zn3 0.00006 -0.00084 0.00352
Dy1 0.00008 0.00206 -0.00449
Dy2 -0.00060 0.00010 -0.00161
Dy3 -0.00127 -0.00020 -0.00278
Bi1 0.00471 0.01872 -0.00146
Bi2 0.00075 -0.00317 -0.00108
Bi3 -0.00147 0.00041 -0.00370
Bi4 0.00050 -0.00335 -0.00429
Bi5 0.00663 -0.00642 -0.01359
Bi6 -0.00028 0.00137 -0.00574

Zn2 moved by 0.01500 0.00001 0.00001
Cl1 0.00104 0.00042 -0.00101
Cl2 0.00061 0.00032 0.00012
Cl3 0.00029 0.00033 -0.00302
Cl4 -0.00019 -0.00112 0.00028
Cl5 -0.00172 -0.00091 0.00139
Cl6 -0.00008 -0.00019 -0.00128
Cl7 -0.00013 0.00151 0.00025
Cl8 -0.00020 0.00040 0.00213
Cl9 -0.00015 0.00025 0.00030
Cl10 -0.00100 0.00007 -0.00069
Cl11 0.00162 -0.00015 -0.00040
Cl12 0.06054 -0.03680 0.01438
Cl13 -0.00080 -0.00089 0.00030
Cl14 0.00117 -0.00193 -0.00273
Cl15 -0.00012 0.00014 0.00029
Cl16 -0.00042 -0.00092 0.00029
Cl17 -0.00048 0.00013 -0.00103
Cl18 0.00112 -0.00077 -0.00093
Cl19 -0.00226 0.00053 0.00337
Cl20 0.01125 0.01593 0.02295
Cl21 0.00065 -0.00019 -0.00209
Cl22 0.00061 0.00000 -0.00035
Cl23 0.00247 0.00052 -0.00298
Cl24 -0.00028 0.00048 0.00038
Cl25 0.00276 0.01166 0.00153
Cl26 -0.00095 0.00067 -0.00026
Cl27 -0.00081 0.00051 0.00027
Cl28 -0.00034 0.00095 0.00233
Cl29 0.00061 0.00076 0.00002
Cl30 -0.00042 0.00161 0.00047
Cl31 -0.00187 -0.00090 0.00364
Cl32 0.02952 0.00663 -0.03027
Cl33 0.00091 0.00098 0.00047
Zn1 0.00140 0.00253 -0.00460
Zn2 -0.11716 -0.00048 0.00679
Zn3 0.02099 0.00386 -0.01241
Dy1 -0.00003 0.00135 -0.00150
Dy2 0.00122 0.00112 -0.00117
Dy3 -0.00805 0.00113 0.00038
Bi1 0.00166 -0.00128 -0.00110
Bi2 -0.00029 -0.00062 0.00423
Bi3 -0.00142 0.00171 0.00172
Bi4 0.00050 -0.00361 0.00215
Bi5 0.00082 0.00059 -0.00313
Bi6 -0.00263 -0.00635 0.00049

Zn2 moved by -0.01500 -0.00001 -0.00001
Cl1 -0.00010 -0.00212 0.00025
Cl2 0.00089 0.00130 0.00043
Cl3 -0.00078 -0.00086 -0.00021
Cl4 -0.00009 -0.00152 -0.00005
Cl5 -0.00177 -0.00085 0.00084
Cl6 0.00073 -0.00089 -0.00192
Cl7 -0.00024 0.00167 -0.00015
Cl8 0.00034 0.00068 0.00199
Cl9 0.00009 0.00066 -0.00060
Cl10 -0.00089 -0.00184 0.00006
Cl11 0.00111 -0.00029 -0.00167
Cl12 -0.06192 0.03825 -0.01082
Cl13 0.00032 -0.00143 0.00103
Cl14 0.00064 -0.00201 -0.00074
Cl15 -0.00008 0.00008 0.00012
Cl16 -0.00031 -0.00090 -0.00086
Cl17 -0.00042 0.00092 -0.00134
Cl18 0.00125 -0.00086 -0.00153
Cl19 -0.00018 -0.00043 -0.00335
Cl20 -0.00831 -0.01888 -0.02445
Cl21 -0.00144 0.00105 -0.00066
Cl22 0.00053 -0.00009 -0.00037
Cl23 -0.00203 0.00019 -0.00093
Cl24 -0.00023 0.00055 0.00024
Cl25 -0.00062 -0.00733 0.00238
Cl26 -0.00107 0.00108 -0.00053
Cl27 -0.00086 0.00054 -0.00032
Cl28 -0.00125 -0.00031 -0.00231
Cl29 0.00086 0.00071 -0.00080
Cl30 0.00001 0.00205 -0.00131
Cl31 0.00412 0.00094 0.00113
Cl32 -0.03221 -0.00445 0.03033
Cl33 0.00053 0.00093 -0.00006
Zn1 -0.00311 -0.00285 0.00018
Zn2 0.11993 -0.00364 -0.00629
Zn3 -0.02272 -0.00165 0.00999
Dy1 0.00052 0.00134 0.00064
Dy2 -0.00175 0.00158 -0.00084
Dy3 0.00606 -0.00477 0.00188
Bi1 0.00129 -0.00283 0.00052
Bi2 0.00189 0.00111 -0.00001
Bi3 -0.00149 0.00250 0.00289
Bi4 0.00080 -0.00410 0.00306
Bi5 -0.00050 0.00014 -0.00098
Bi6 0.00246 0.00663 0.00518

Zn2 moved by 0.00340 0.01461 0.00002
Cl1 0.00190 -0.00105 -0.00130
Cl2 0.00054 -0.00090 0.00034
Cl3 0.00024 -0.00119 -0.00227
Cl4 -0.00018 -0.00122 0.00013
Cl5 -0.00155 -0.00152 0.00127
Cl6 0.00002 -0.00056 -0.00201
Cl7 -0.00014 0.00153 0.00030
Cl8 0.00049 -0.00080 0.00191
Cl9 -0.00048 -0.00206 0.00345
Cl10 -0.00165 -0.00215 -0.00301
Cl11 0.00141 -0.00014 -0.00122
Cl12 -0.01909 0.01203 -0.00354
Cl13 -0.00085 0.00010 -0.00047
Cl14 0.00104 -0.00319 -0.00179
Cl15 -0.00008 0.00008 0.00022
Cl16 -0.00037 -0.00037 -0.00072
Cl17 -0.00039 0.00019 -0.00041
Cl18 0.00119 -0.00082 -0.00152
Cl19 -0.00218 0.00083 -0.00276
Cl20 0.02046 0.03040 0.03678
Cl21 0.00146 -0.00208 0.00022
Cl22 0.00061 -0.00014 -0.00034
Cl23 0.00102 0.00278 -0.00249
Cl24 0.00004 0.00081 0.00074
Cl25 0.00454 0.07020 0.01109
Cl26 -0.00098 0.00079 -0.00030
Cl27 -0.00129 0.00086 0.00065
Cl28 -0.00061 0.00138 0.00118
Cl29 0.00057 0.00078 -0.00013
Cl30 -0.00075 0.00099 0.00469
Cl31 -0.00238 0.00597 0.00387
Cl32 0.00972 0.00692 -0.01075
Cl33 0.00086 0.00109 0.00054
Zn1 0.00979 0.00650 -0.01865
Zn2 -0.02586 -0.11448 -0.02121
Zn3 0.00836 -0.01121 0.00274
Dy1 0.00012 0.00128 -0.00085
Dy2 -0.00029 0.00327 0.00178
Dy3 -0.00299 -0.00195 -0.00454
Bi1 0.00054 0.00203 -0.00353
Bi2 -0.00186 0.00688 0.00310
Bi3 -0.00140 0.00207 0.00296
Bi4 0.00050 -0.00374 0.00165
Bi5 0.00204 -0.00345 -0.00325
Bi6 -0.00207 -0.00672 0.00743

Zn2 moved by -0.00340 -0.01461 -0.00002
Cl1 -0.00095 -0.00066 0.00055
Cl2 0.00095 0.00253 0.00021
Cl3 -0.00074 0.00067 -0.00096
Cl4 -0.00011 -0.00142 0.00009
Cl5 -0.00194 -0.00023 0.00097
Cl6 0.00063 -0.00053 -0.00119
Cl7 -0.00022 0.00165 -0.00020
Cl8 -0.00035 0.00189 0.00221
Cl9 0.00043 0.00296 -0.00375
Cl10 -0.00024 0.00037 0.00238
Cl11 0.00131 -0.00031 -0.00086
Cl12 0.02266 -0.01395 0.00746
Cl13 0.00036 -0.00242 0.00179
Cl14 0.00077 -0.00074 -0.00168
Cl15 -0.00011 0.00014 0.00019
Cl16 -0.00036 -0.00145 0.00016
Cl17 -0.00051 0.00087 -0.00195
Cl18 0.00118 -0.00081 -0.00094
Cl19 -0.00028 -0.00072 0.00281
Cl20 -0.01666 -0.03322 -0.03733
Cl21 -0.00221 0.00292 -0.00292
Cl22 0.00053 0.00006 -0.00038
Cl23 -0.00056 -0.00208 -0.00143
Cl24 -0.00055 0.00022 -0.00012
Cl25 -0.00349 -0.07276 -0.00739
Cl26 -0.00103 0.00096 -0.00049
Cl27 -0.00038 0.00019 -0.00070
Cl28 -0.00097 -0.00075 -0.00117
Cl29 0.00090 0.00069 -0.00064
Cl30 0.00035 0.00268 -0.00556
Cl31 0.00467 -0.00595 0.00091
Cl32 -0.01323 -0.00512 0.01255
Cl33 0.00058 0.00081 -0.00013
Zn1 -0.01160 -0.00688 0.01429
Zn2 0.02468 0.12110 0.01899
Zn3 -0.00998 0.01333 -0.00534
Dy1 0.00037 0.00141 -0.00001
Dy2 -0.00023 -0.00057 -0.00379
Dy3 0.00102 -0.00177 0.00680
Bi1 0.00241 -0.00615 0.00296
Bi2 0.00343 -0.00637 0.00110
Bi3 -0.00151 0.00215 0.00165
Bi4 0.00081 -0.00397 0.00355
Bi5 -0.00173 0.00419 -0.00087
Bi6 0.00190 0.00704 -0.00179

Zn2 moved by 0.00149 0.00360 0.01449
Cl1 0.00007 -0.00256 0.00013
Cl2 0.00059 0.00001 -0.00031
Cl3 -0.00100 -0.00060 0.00052
Cl4 -0.00015 -0.00136 -0.00071
Cl5 -0.00182 -0.00130 -0.00082
Cl6 0.00124 -0.00209 -0.00471
Cl7 -0.00042 0.00133 -0.00182
Cl8 0.00042 -0.00086 0.00112
Cl9 -0.00049 0.00009 0.00097
Cl10 -0.00065 -0.00254 -0.00003
Cl11 0.00148 -0.00056 -0.00391
Cl12 0.00094 -0.00470 0.00878
Cl13 -0.00125 -0.00017 -0.00121
Cl14 0.00088 -0.00081 -0.00134
Cl15 0.00024 -0.00005 -0.00045
Cl16 -0.00055 -0.00076 -0.00243
Cl17 -0.00054 0.00178 -0.00337
Cl18 0.00124 -0.00094 -0.00388
Cl19 -0.00195 0.00012 -0.00336
Cl20 0.02278 0.03746 0.04963
Cl21 -0.00071 0.00231 -0.00042
Cl22 0.00081 -0.00004 -0.00154
Cl23 0.00060 -0.00042 -0.00443
Cl24 -0.00003 0.00041 -0.00001
Cl25 0.00112 0.02830 0.01021
Cl26 -0.00099 0.00109 -0.00112
Cl27 -0.00143 0.00112 -0.00217
Cl28 -0.00104 0.00002 -0.00288
Cl29 0.00080 0.00081 -0.00334
Cl30 0.00005 0.00295 -0.00008
Cl31 -0.00197 0.00431 0.00352
Cl32 -0.03182 -0.00644 0.03469
Cl33 0.00069 0.00155 -0.00207
Zn1 0.00385 -0.00208 -0.00882
Zn2 -0.00800 -0.05165 -0.10107
Zn3 0.01331 -0.00514 -0.00518
Dy1 0.00041 0.00131 0.00466
Dy2 -0.00028 0.00387 0.00593
Dy3 0.00281 -0.01053 0.00946
Bi1 0.00066 -0.00097 0.00174
Bi2 0.00151 0.00096 -0.00013
Bi3 -0.00151 0.00313 0.00814
Bi4 0.00092 -0.00454 0.00793
Bi5 0.00111 -0.00262 0.00330
Bi6 -0.00193 0.01078 0.01088

Zn2 moved by -0.00149 -0.00360 -0.01449
Cl1 0.00087 0.00088 -0.00088
Cl2 0.00091 0.00162 0.00087
Cl3 0.00051 0.00007 -0.00375
Cl4 -0.00013 -0.00128 0.00093
Cl5 -0.00167 -0.00046 0.00306
Cl6 -0.00060 0.00101 0.00153
Cl7 0.00005 0.00185 0.00192
Cl8 -0.00028 0.00195 0.00300
Cl9 0.00044 0.00082 -0.00126
Cl10 -0.00125 0.00077 -0.00062
Cl11 0.00124 0.00012 0.00184
Cl12 0.00309 0.00279 -0.00474
Cl13 0.00076 -0.00215 0.00253
Cl14 0.00093 -0.00314 -0.00215
Cl15 -0.00044 0.00027 0.00086
Cl16 -0.00017 -0.00106 0.00187
Cl17 -0.00036 -0.00073 0.00101
Cl18 0.00113 -0.00069 0.00142
Cl19 -0.00048 -0.00002 0.00341
Cl20 -0.01747 -0.03825 -0.04885
Cl21 -0.00008 -0.00145 -0.00233
Cl22 0.00033 -0.00004 0.00082
Cl23 -0.00016 0.00113 0.00054
Cl24 -0.00048 0.00063 0.00064
Cl25 0.00078 -0.02435 -0.00601
Cl26 -0.00102 0.00066 0.00032
Cl27 -0.00024 -0.00007 0.00212
Cl28 -0.00055 0.00061 0.00287
Cl29 0.00067 0.00066 0.00256
Cl30 -0.00045 0.00072 -0.00076
Cl31 0.00424 -0.00429 0.00128
Cl32 0.03029 0.00901 -0.03485
Cl33 0.00075 0.00034 0.00248
Zn1 -0.00563 0.00179 0.00438
Zn2 0.00193 0.04882 0.09899
Zn3 -0.01494 0.00723 0.00256
Dy1 0.00008 0.00138 -0.00552
Dy2 -0.00025 -0.00117 -0.00795
Dy3 -0.00475 0.00695 -0.00723
Bi1 0.00229 -0.00315 -0.00232
Bi2 0.00010 -0.00048 0.00436
Bi3 -0.00140 0.00107 -0.00354
Bi4 0.00039 -0.00317 -0.00272
Bi5 -0.00080 0.00334 -0.00743
Bi6 0.00183 -0.01054 -0.00526

Zn3 moved by 0.01500 0.00001 0.00001
Cl1 0.00033 -0.00095 -0.00042
Cl2 0.00105 0.00067 0.00083
Cl3 -0.00017 -0.00052 -0.00183
Cl4 -0.00007 -0.00146 -0.00001
Cl5 -0.00168 -0.00142 0.00114
Cl6 0.00038 -0.00067 -0.00203
Cl7 -0.00016 0.00158 0.00009
Cl8 0.00086 -0.00035 0.00246
Cl9 0.00077 -0.00062 0.00098
Cl10 -0.00116 -0.00109 -0.00072
Cl11 0.00132 -0.00027 -0.00146
Cl12 0.01439 0.01250 -0.03182
Cl13 0.00190 -0.00060 0.00173
Cl14 0.00088 -0.00268 -0.00130
Cl15 -0.00010 0.00023 0.00008
Cl16 -0.00009 -0.00008 -0.00244
Cl17 -0.00047 0.00058 -0.00141
Cl18 0.00136 -0.00072 -0.00167
Cl19 0.02883 0.01182 0.03326
Cl20 0.06954 -0.03689 -0.00602
Cl21 -0.00103 0.00013 -0.00153
Cl22 0.00055 0.00005 -0.00051
Cl23 -0.00040 0.00079 -0.00158
Cl24 0.00013 0.00120 0.00083
Cl25 -0.00030 0.00183 0.00122
Cl26 -0.00100 0.00091 -0.00046
Cl27 -0.00114 0.00077 0.00002
Cl28 -0.00088 0.00032 -0.00057
Cl29 0.00111 0.00077 -0.00103
Cl30 0.00008 0.00225 0.00033
Cl31 0.00841 0.01488 0.00149
Cl32 -0.00265 0.00072 -0.00260
Cl33 0.00068 0.00097 0.00009
Zn1 -0.00416 -0.00145 -0.00246
Zn2 0.02130 0.00440 0.01098
Zn3 -0.13229 -0.00510 -0.00631
Dy1 0.00022 0.00150 -0.00004
Dy2 -0.00675 0.00362 0.00113
Dy3 0.00090 -0.00209 0.00072
Bi1 0.00047 -0.00154 -0.00191
Bi2 0.00123 0.00113 0.00257
Bi3 -0.00163 0.00215 0.00349
Bi4 0.00076 -0.00410 0.00284
Bi5 -0.00189 -0.00399 -0.00029
Bi6 0.00053 0.00082 0.00418

Zn3 moved by -0.01500 -0.00001 -0.00001
Cl1 0.00061 -0.00074 -0.00034
Cl2 0.00045 0.00095 -0.00029
Cl3 -0.00033 -0.00001 -0.00140
Cl4 -0.00021 -0.00118 0.00024
Cl5 -0.00181 -0.00034 0.00110
Cl6 0.00027 -0.00041 -0.00116
Cl7 -0.00021 0.00160 0.00002
Cl8 -0.00073 0.00144 0.00166
Cl9 -0.00081 0.00153 -0.00128
Cl10 -0.00074 -0.00069 0.00008
Cl11 0.00141 -0.00017 -0.00061
Cl12 -0.01071 -0.01365 0.03448
Cl13 -0.00240 -0.00171 -0.00042
Cl14 0.00093 -0.00127 -0.00218
Cl15 -0.00010 -0.00002 0.00033
Cl16 -0.00064 -0.00173 0.00189
Cl17 -0.00043 0.00047 -0.00095
Cl18 0.00101 -0.00091 -0.00079
Cl19 -0.03087 -0.01126 -0.03172
Cl20 -0.07267 0.03609 0.00339
Cl21 0.00025 0.00073 -0.00121
Cl22 0.00059 -0.00013 -0.00021
Cl23 0.00086 -0.00008 -0.00234
Cl24 -0.00063 -0.00017 -0.00020
Cl25 0.00222 0.00203 0.00265
Cl26 -0.00101 0.00083 -0.00033
Cl27 -0.00053 0.00028 -0.00007
Cl28 -0.00070 0.00032 0.00060
Cl29 0.00036 0.00070 0.00025
Cl30 -0.00048 0.00142 -0.00118
Cl31 -0.00579 -0.01440 0.00327
Cl32 -0.00069 0.00128 0.00434
Cl33 0.00076 0.00093 0.00032
Zn1 0.00234 0.00114 -0.00192
Zn2 -0.02237 -0.00422 -0.01163
Zn3 0.13558 0.00320 0.00394
Dy1 0.00026 0.00119 -0.00082
Dy2 0.00624 -0.00092 -0.00313
Dy3 -0.00290 -0.00156 0.00154
Bi1 0.00248 -0.00257 0.00133
Bi2 0.00038 -0.00063 0.00166
Bi3 -0.00128 0.00206 0.00112
Bi4 0.00054 -0.00361 0.00237
Bi5 0.00220 0.00473 -0.00385
Bi6 -0.00070 -0.00056 0.00147

Zn3 moved by 0.00340 0.01461 0.00002
Cl1 0.00070 -0.00107 -0.00049
Cl2 0.00079 -0.00105 0.00050
Cl3 -0.00056 -0.00084 -0.00111
Cl4 -0.00009 -0.00139 0.00010
Cl5 -0.00148 -0.00191 0.00111
Cl6 0.00016 -0.00052 -0.00176
Cl7 -0.00005 0.00145 0.00045
Cl8 0.00158 -0.00234 0.00112
Cl9 0.00174 -0.00376 0.00276
Cl10 -0.00192 -0.00185 -0.00204
Cl11 0.00127 -0.00020 -0.00121
Cl12 0.01482 0.01334 -0.02726
Cl13 0.00057 0.00150 0.00065
Cl14 0.00080 -0.00294 -0.00155
Cl15 -0.00015 0.00027 0.00021
Cl16 -0.00011 0.00062 -0.00216
Cl17 -0.00041 0.00040 -0.00071
Cl18 0.00135 -0.00074 -0.00157
Cl19 0.01783 0.01154 0.02123
Cl20 -0.01027 0.00751 0.00177
Cl21 -0.00010 -0.00025 -0.00096
Cl22 0.00052 0.00006 -0.00023
Cl23 -0.00028 0.00148 -0.00123
Cl24 0.00136 0.00060 0.00186
Cl25 0.00343 0.00590 -0.00104
Cl26 -0.00101 0.00079 -0.00032
Cl27 -0.00123 0.00071 0.00078
Cl28 -0.00082 0.00064 0.00021
Cl29 0.00075 0.00090 -0.00004
Cl30 0.00102 0.00045 0.00358
Cl31 0.02241 0.06952 -0.00145
Cl32 -0.00276 0.00244 0.00193
Cl33 0.00072 0.00089 0.00053
Zn1 -0.01698 0.01019 -0.00146
Zn2 0.00714 -0.01178 -0.00099
Zn3 -0.03526 -0.10090 0.00504
Dy1 0.00013 0.00159 -0.00069
Dy2 -0.00374 0.00415 0.00518
Dy3 -0.00032 -0.00160 -0.00116
Bi1 -0.00158 0.00465 -0.00385
Bi2 0.00089 0.00354 0.00193
Bi3 -0.00157 0.00178 0.00285
Bi4 0.00067 -0.00389 0.00142
Bi5 -0.00107 -0.00785 -0.00628
Bi6 0.00112 -0.00204 0.00438

Zn3 moved by -0.00340 -0.01461 -0.00002
Cl1 0.00024 -0.00062 -0.00026
Cl2 0.00071 0.00268 0.00005
Cl3 0.00005 0.00031 -0.00210
Cl4 -0.00019 -0.00125 0.00013
Cl5 -0.00201 0.00016 0.00112
Cl6 0.00049 -0.00057 -0.00143
Cl7 -0.00032 0.00172 -0.00035
Cl8 -0.00143 0.00342 0.00296
Cl9 -0.00179 0.00466 -0.00306
Cl10 0.00003 0.00007 0.00141
Cl11 0.00146 -0.00024 -0.00086
Cl12 -0.01122 -0.01509 0.03064
Cl13 -0.00105 -0.00383 0.00068
Cl14 0.00101 -0.00099 -0.00193
Cl15 -0.00004 -0.00006 0.00020
Cl16 -0.00061 -0.00244 0.00161
Cl17 -0.00049 0.00066 -0.00165
Cl18 0.00102 -0.00088 -0.00089
Cl19 -0.02009 -0.01158 -0.02067
Cl20 0.01361 -0.01135 -0.00411
Cl21 -0.00068 0.00112 -0.00178
Cl22 0.00062 -0.00015 -0.00049
Cl23 0.00073 -0.00077 -0.00269
Cl24 -0.00187 0.00042 -0.00125
Cl25 -0.00154 -0.00206 0.00491
Cl26 -0.00100 0.00096 -0.00047
Cl27 -0.00045 0.00034 -0.00083
Cl28 -0.00077 0.00000 -0.00018
Cl29 0.00072 0.00057 -0.00073
Cl30 -0.00143 0.00322 -0.00443
Cl31 -0.02103 -0.07596 0.00668
Cl32 -0.00058 -0.00045 -0.00022
Cl33 0.00072 0.00102 -0.00012
Zn1 0.01524 -0.01056 -0.00293
Zn2 -0.00813 0.01203 0.00051
Zn3 0.03349 0.11023 -0.00807
Dy1 0.00036 0.00109 -0.00017
Dy2 0.00325 -0.00151 -0.00718
Dy3 -0.00168 -0.00205 0.00343
Bi1 0.00452 -0.00875 0.00329
Bi2 0.00073 -0.00306 0.00227
Bi3 -0.00134 0.00243 0.00176
Bi4 0.00064 -0.00382 0.00379
Bi5 0.00138 0.00861 0.00215
Bi6 -0.00129 0.00233 0.00127

Zn3 moved by 0.00149 0.00360 0.01449
Cl1 0.00007 -0.00064 -0.00083
Cl2 0.00078 -0.00116 0.00054
Cl3 -0.00023 0.00017 -0.00180
Cl4 -0.00008 -0.00140 -0.00072
Cl5 -0.00164 -0.00245 -0.00037
Cl6 0.00069 -0.00153 -0.00473
Cl7 -0.00029 0.00121 -0.00142
Cl8 0.00127 -0.00273 0.00208
Cl9 0.00093 -0.00117 0.00271
Cl10 -0.00141 -0.00112 -0.00138
Cl11 0.00151 -0.00049 -0.00380
Cl12 -0.01757 -0.02057 0.04779
Cl13 0.00004 0.00056 -0.00165
Cl14 0.00096 -0.00155 -0.00271
Cl15 0.00018 0.00025 -0.00052
Cl16 -0.00015 0.00029 -0.00415
Cl17 -0.00066 0.00130 -0.00396
Cl18 0.00137 -0.00109 -0.00434
Cl19 0.04327 0.02158 0.05253
Cl20 0.00707 0.00085 0.00427
Cl21 -0.00048 0.00187 -0.00267
Cl22 0.00086 0.00030 -0.00193
Cl23 0.00088 -0.00054 -0.00346
Cl24 0.00069 0.00161 0.00135
Cl25 0.00111 -0.00157 0.00358
Cl26 -0.00096 0.00093 -0.00112
Cl27 -0.00222 0.00206 -0.00193
Cl28 -0.00067 0.00028 -0.00217
Cl29 0.00101 0.00108 -0.00401
Cl30 0.00025 0.00236 0.00254
Cl31 0.00542 0.01298 0.00366
Cl32 -0.00141 0.00034 -0.00206
Cl33 0.00079 0.00132 -0.00194
Zn1 -0.00367 0.00367 -0.00728
Zn2 -0.00851 0.00387 -0.00430
Zn3 -0.02284 -0.01875 -0.11157
Dy1 0.00022 0.00186 0.00406
Dy2 -0.00622 0.01048 0.01060
Dy3 -0.00138 -0.00386 0.00830
Bi1 -0.00059 0.00143 -0.00251
Bi2 0.00161 -0.00105 0.00409
Bi3 -0.00161 0.00258 0.00921
Bi4 0.00109 -0.00466 0.00830
Bi5 0.00135 -0.01190 0.00500
Bi6 -0.00082 0.00297 0.00873

Zn3 moved by -0.00149 -0.00360 -0.01449
Cl1 0.00087 -0.00104 0.00007
Cl2 0.00072 0.00278 0.00001
Cl3 -0.00027 -0.00070 -0.00143
Cl4 -0.00021 -0.00124 0.00094
Cl5 -0.00185 0.00069 0.00261
Cl6 -0.00004 0.00044 0.00154
Cl7 -0.00008 0.00196 0.00153
Cl8 -0.00113 0.00380 0.00204
Cl9 -0.00098 0.00207 -0.00301
Cl10 -0.00048 -0.00065 0.00074
Cl11 0.00122 0.00004 0.00173
Cl12 0.02268 0.02017 -0.04575
Cl13 -0.00053 -0.00288 0.00295
Cl14 0.00085 -0.00240 -0.00078
Cl15 -0.00038 -0.00003 0.00093
Cl16 -0.00058 -0.00211 0.00363
Cl17 -0.00024 -0.00025 0.00159
Cl18 0.00100 -0.00054 0.00188
Cl19 -0.04250 -0.01995 -0.04848
Cl20 -0.00354 -0.00471 -0.00661
Cl21 -0.00030 -0.00101 -0.00007
Cl22 0.00028 -0.00038 0.00121
Cl23 -0.00042 0.00125 -0.00046
Cl24 -0.00120 -0.00057 -0.00073
Cl25 0.00080 0.00542 0.00027
Cl26 -0.00105 0.00081 0.00033
Cl27 0.00054 -0.00100 0.00188
Cl28 -0.00091 0.00036 0.00220
Cl29 0.00046 0.00039 0.00323
Cl30 -0.00065 0.00130 -0.00338
Cl31 -0.00310 -0.01252 0.00127
Cl32 -0.00191 0.00165 0.00377
Cl33 0.00065 0.00058 0.00235
Zn1 0.00186 -0.00394 0.00290
Zn2 0.00746 -0.00368 0.00385
Zn3 0.01546 0.01809 0.10661
Dy1 0.00027 0.00082 -0.00493
Dy2 0.00575 -0.00774 -0.01256
Dy3 -0.00063 0.00022 -0.00603
Bi1 0.00354 -0.00553 0.00191
Bi2 0.00000 0.00154 0.00014
Bi3 -0.00130 0.00163 -0.00461
Bi4 0.00021 -0.00305 -0.00309
Bi5 -0.00100 0.01261 -0.00911
Bi6 0.00065 -0.00271 -0.00308

Dy1 moved by 0.01500 0.00001 0.00001
Cl1 0.00104 0.00015 -0.00025
Cl2 0.00156 0.00072 -0.00032
Cl3 -0.00021 -0.00018 -0.00162
Cl4 0.04905 -0.01168 0.00051
Cl5 0.00739 0.00010 0.00099
Cl6 0.00181 0.00043 -0.00307
Cl7 0.02558 -0.00627 0.01672
Cl8 0.00071 0.00035 0.00329
Cl9 0.00008 0.00041 0.00022
Cl10 -0.00083 -0.00108 -0.00034
Cl11 0.01031 0.00376 -0.00421
Cl12 0.00173 -0.00076 0.00200
Cl13 0.00024 -0.00107 0.00018
Cl14 0.00069 -0.00110 -0.00082
Cl15 0.00154 0.00426 0.00007
Cl16 0.00071 0.00039 0.00065
Cl17 0.00176 0.00153 0.00043
Cl18 0.01011 0.00571 0.00327
Cl19 -0.00115 0.00005 0.00020
Cl20 0.00137 -0.00180 -0.00134
Cl21 -0.00059 0.00101 -0.00100
Cl22 0.00092 0.00335 -0.00272
Cl23 0.00091 -0.00060 -0.00134
Cl24 0.00017 0.00127 -0.00051
Cl25 0.00101 0.00199 0.00187
Cl26 0.02361 0.02360 -0.00038
Cl27 0.00028 0.00193 -0.00110
Cl28 0.00570 0.00017 -0.00320
Cl29 0.00082 0.00189 0.00100
Cl30 -0.00040 0.00197 -0.00058
Cl31 0.00114 0.00005 0.00233
Cl32 -0.00102 0.00104 0.00010
Cl33 0.01702 0.00057 -0.00597
Zn1 -0.00085 -0.00004 -0.00206
Zn2 -0.00077 0.00002 -0.00003
Zn3 -0.00085 0.00094 -0.00128
Dy1 -0.11423 0.01788 -0.00687
Dy2 -0.00395 -0.00325 -0.00043
Dy3 -0.00769 -0.00031 -0.00438
Bi1 -0.00497 0.00020 0.00275
Bi2 0.00091 -0.00093 0.00257
Bi3 -0.01233 -0.01781 0.00472
Bi4 -0.01411 -0.02376 -0.00021
Bi5 0.00023 -0.00163 -0.00222
Bi6 -0.00444 -0.00349 0.00235

Dy1 moved by -0.01500 -0.00001 -0.00001
Cl1 -0.00009 -0.00186 -0.00050
Cl2 -0.00007 0.00091 0.00086
Cl3 -0.00028 -0.00035 -0.00161
Cl4 -0.04599 0.00757 -0.00018
Cl5 -0.01077 -0.00183 0.00101
Cl6 -0.00113 -0.00150 -0.00016
Cl7 -0.02721 0.01049 -0.01778
Cl8 -0.00058 0.00075 0.00081
Cl9 -0.00013 0.00050 -0.00052
Cl10 -0.00106 -0.00071 -0.00030
Cl11 -0.00752 -0.00436 0.00226
Cl12 0.00168 -0.00077 0.00194
Cl13 -0.00072 -0.00126 0.00113
Cl14 0.00112 -0.00284 -0.00266
Cl15 -0.00174 -0.00407 0.00034
Cl16 -0.00142 -0.00219 -0.00119
Cl17 -0.00267 -0.00048 -0.00281
Cl18 -0.00765 -0.00742 -0.00576
Cl19 -0.00130 0.00006 -0.00017
Cl20 0.00143 -0.00171 -0.00103
Cl21 -0.00019 -0.00015 -0.00174
Cl22 0.00024 -0.00335 0.00195
Cl23 -0.00045 0.00132 -0.00259
Cl24 -0.00067 -0.00022 0.00113
Cl25 0.00089 0.00186 0.00200
Cl26 -0.02558 -0.02111 -0.00039
Cl27 -0.00196 -0.00090 0.00107
Cl28 -0.00719 0.00048 0.00339
Cl29 0.00065 -0.00040 -0.00174
Cl30 -0.00001 0.00169 -0.00026
Cl31 0.00114 -0.00003 0.00245
Cl32 -0.00233 0.00097 0.00163
Cl33 -0.01632 0.00188 0.00712
Zn1 -0.00092 -0.00026 -0.00233
Zn2 -0.00023 0.00016 -0.00047
Zn3 -0.00082 0.00116 -0.00129
Dy1 0.11315 -0.01567 0.00627
Dy2 0.00340 0.00597 -0.00151
Dy3 0.00572 -0.00337 0.00665
Bi1 0.00794 -0.00432 -0.00335
Bi2 0.00069 0.00143 0.00167
Bi3 0.00916 0.02171 -0.00005
Bi4 0.01550 0.01606 0.00542
Bi5 0.00007 0.00235 -0.00194
Bi6 0.00421 0.00379 0.00324

Dy1 moved by 0.00340 0.01461 0.00002
Cl1 0.00177 -0.00172 0.00096
Cl2 0.00030 0.00385 -0.00025
Cl3 -0.00018 -0.00061 -0.00162
Cl4 -0.00752 0.00306 -0.00001
Cl5 0.00156 0.00946 0.00066
Cl6 0.00119 -0.00126 0.00167
Cl7 -0.01011 0.01338 -0.00643
Cl8 -0.00012 0.00265 0.00254
Cl9 0.00029 0.00046 0.00084
Cl10 0.00034 -0.00380 0.00133
Cl11 0.01464 0.01326 -0.00348
Cl12 0.00172 -0.00070 0.00183
Cl13 0.00142 -0.00403 -0.00088
Cl14 0.00120 -0.00350 -0.00275
Cl15 0.00319 -0.00900 -0.00001
Cl16 0.00073 -0.00409 -0.00296
Cl17 0.00066 -0.00078 -0.00533
Cl18 0.01648 0.02731 0.01068
Cl19 -0.00097 -0.00081 -0.00084
Cl20 0.00135 -0.00179 -0.00132
Cl21 0.00000 -0.00068 -0.00247
Cl22 0.00330 -0.01105 -0.00108
Cl23 -0.00034 0.00381 -0.00203
Cl24 -0.00058 -0.00105 0.00054
Cl25 0.00089 0.00191 0.00222
Cl26 0.03705 0.04491 -0.00020
Cl27 0.00153 -0.00215 0.00333
Cl28 0.00042 0.00854 -0.00221
Cl29 0.00165 -0.00368 0.00097
Cl30 -0.00009 0.00150 0.00031
Cl31 0.00124 -0.00026 0.00248
Cl32 -0.00177 0.00299 0.00068
Cl33 -0.00275 0.00649 0.00059
Zn1 -0.00107 0.00027 -0.00296
Zn2 -0.00056 0.00001 -0.00021
Zn3 -0.00069 0.00124 -0.00082
Dy1 -0.00944 -0.16152 -0.00206
Dy2 -0.00646 -0.00745 0.01266
Dy3 -0.00099 -0.00386 0.00966
Bi1 0.00116 -0.00389 -0.00676
Bi2 -0.00029 0.00596 0.00314
Bi3 -0.01841 0.03764 -0.00208
Bi4 -0.02317 0.03758 0.00754
Bi5 -0.00241 0.00919 -0.00371
Bi6 -0.00620 -0.00777 -0.01211

Dy1 moved by -0.00340 -0.01461 -0.00002
Cl1 -0.00084 0.00001 -0.00172
Cl2 0.00120 -0.00225 0.00081
Cl3 -0.00032 0.00009 -0.00161
Cl4 0.00705 -0.00562 0.00024
Cl5 -0.00504 -0.01122 0.00141
Cl6 -0.00055 0.00016 -0.00488
Cl7 0.00954 -0.01018 0.00645
Cl8 0.00025 -0.00158 0.00155
Cl9 -0.00034 0.00046 -0.00115
Cl10 -0.00225 0.00204 -0.00198
Cl11 -0.01236 -0.01496 0.00243
Cl12 0.00169 -0.00082 0.00211
Cl13 -0.00191 0.00170 0.00220
Cl14 0.00060 -0.00042 -0.00072
Cl15 -0.00335 0.00926 0.00042
Cl16 -0.00146 0.00228 0.00242
Cl17 -0.00154 0.00185 0.00294
Cl18 -0.01473 -0.03097 -0.01471
Cl19 -0.00149 0.00092 0.00088
Cl20 0.00145 -0.00172 -0.00105
Cl21 -0.00078 0.00155 -0.00027
Cl22 -0.00216 0.01092 0.00036
Cl23 0.00080 -0.00311 -0.00190
Cl24 0.00006 0.00211 0.00009
Cl25 0.00102 0.00194 0.00165
Cl26 -0.03686 -0.03945 -0.00049
Cl27 -0.00318 0.00320 -0.00334
Cl28 -0.00200 -0.00786 0.00239
Cl29 -0.00019 0.00514 -0.00172
Cl30 -0.00032 0.00217 -0.00115
Cl31 0.00104 0.00029 0.00231
Cl32 -0.00159 -0.00100 0.00106
Cl33 0.00410 -0.00450 -0.00009
Zn1 -0.00070 -0.00057 -0.00143
Zn2 -0.00044 0.00017 -0.00029
Zn3 -0.00098 0.00086 -0.00175
Dy1 0.00931 0.16337 0.00158
Dy2 0.00600 0.01026 -0.01472
Dy3 -0.00099 0.00015 -0.00745
Bi1 0.00185 -0.00026 0.00625
Bi2 0.00189 -0.00549 0.00109
Bi3 0.01572 -0.03358 0.00671
Bi4 0.02403 -0.04496 -0.00228
Bi5 0.00271 -0.00847 -0.00047
Bi6 0.00607 0.00811 0.01783

Dy1 moved by 0.00149 0.00360 0.01449
Cl1 0.00138 0.00297 -0.00100
Cl2 0.00036 0.00217 -0.00126
Cl3 0.00059 -0.00010 -0.00421
Cl4 -0.00106 -0.00006 0.00583
Cl5 -0.00817 -0.00151 0.00296
Cl6 -0.00006 0.00154 0.00411
Cl7 0.01896 -0.00287 0.02812
Cl8 -0.00007 0.00121 -0.00138
Cl9 -0.00110 0.00181 -0.00476
Cl10 -0.00264 -0.00013 -0.00200
Cl11 -0.00364 -0.00341 0.01284
Cl12 0.00262 -0.00040 -0.00040
Cl13 -0.00008 -0.00467 -0.00025
Cl14 0.00162 -0.00484 -0.00297
Cl15 -0.00043 -0.00119 0.00093
Cl16 0.00120 -0.00393 0.00119
Cl17 0.00043 -0.00297 0.00333
Cl18 0.01401 0.02220 0.02518
Cl19 -0.00073 -0.00167 -0.00308
Cl20 0.00047 -0.00244 -0.00353
Cl21 -0.00073 -0.00099 -0.00277
Cl22 -0.00049 -0.00270 0.00248
Cl23 -0.00003 0.00167 -0.00337
Cl24 -0.00086 0.00269 0.00066
Cl25 0.00203 0.00324 -0.00056
Cl26 0.00902 0.01180 0.00513
Cl27 -0.00035 0.00104 0.00371
Cl28 0.00370 0.00416 -0.00718
Cl29 0.00163 0.00004 0.00474
Cl30 -0.00027 0.00385 -0.00225
Cl31 0.00098 0.00043 0.00111
Cl32 -0.00069 0.00173 -0.00428
Cl33 -0.01054 0.00162 0.01778
Zn1 -0.00142 -0.00239 0.00231
Zn2 -0.00156 -0.00011 0.00500
Zn3 -0.00043 0.00074 0.00337
Dy1 -0.01266 -0.03793 -0.09255
Dy2 -0.00286 0.01227 0.01317
Dy3 -0.00564 0.00736 0.01265
Bi1 0.00770 -0.01198 0.01101
Bi2 0.00111 0.00177 0.00560
Bi3 -0.00426 0.00618 -0.01961
Bi4 -0.00696 0.00683 -0.02195
Bi5 -0.00055 0.00229 -0.00476
Bi6 0.00048 -0.01531 0.01091

Dy1 moved by -0.00149 -0.00360 -0.01449
Cl1 -0.00042 -0.00464 0.00026
Cl2 0.00114 -0.00057 0.00182
Cl3 -0.00109 -0.00042 0.00099
Cl4 0.00063 -0.00258 -0.00554
Cl5 0.00510 -0.00012 -0.00171
Cl6 0.00071 -0.00261 -0.00727
Cl7 -0.01994 0.00660 -0.02828
Cl8 0.00021 -0.00014 0.00548
Cl9 0.00105 -0.00090 0.00447
Cl10 0.00074 -0.00164 0.00136
Cl11 0.00634 0.00265 -0.01466
Cl12 0.00078 -0.00113 0.00434
Cl13 -0.00041 0.00238 0.00156
Cl14 0.00019 0.00089 -0.00049
Cl15 0.00025 0.00141 -0.00053
Cl16 -0.00194 0.00214 -0.00176
Cl17 -0.00133 0.00400 -0.00565
Cl18 -0.01214 -0.02564 -0.02874
Cl19 -0.00174 0.00179 0.00312
Cl20 0.00233 -0.00107 0.00116
Cl21 -0.00005 0.00184 0.00004
Cl22 0.00163 0.00262 -0.00318
Cl23 0.00048 -0.00094 -0.00055
Cl24 0.00035 -0.00167 -0.00005
Cl25 -0.00012 0.00061 0.00443
Cl26 -0.01096 -0.00978 -0.00600
Cl27 -0.00132 0.00001 -0.00377
Cl28 -0.00498 -0.00335 0.00792
Cl29 -0.00015 0.00144 -0.00557
Cl30 -0.00014 -0.00021 0.00140
Cl31 0.00130 -0.00041 0.00367
Cl32 -0.00266 0.00028 0.00602
Cl33 0.01128 0.00075 -0.01670
Zn1 -0.00035 0.00211 -0.00671
Zn2 0.00056 0.00030 -0.00551
Zn3 -0.00124 0.00136 -0.00594
Dy1 0.01432 0.04114 0.09251
Dy2 0.00238 -0.00967 -0.01529
Dy3 0.00357 -0.01091 -0.01036
Bi1 -0.00478 0.00796 -0.01164
Bi2 0.00049 -0.00127 -0.00141
Bi3 0.00138 -0.00179 0.02428
Bi4 0.00836 -0.01462 0.02709
Bi5 0.00086 -0.00158 0.00069
Bi6 -0.00069 0.01540 -0.00531

Dy2 moved by 0.01500 0.00001 0.00001
Cl1 0.00053 -0.00101 -0.00027
Cl2 0.03808 -0.00240 0.00454
Cl3 -0.00033 -0.00032 -0.00146
Cl4 0.00104 -0.00164 -0.00014
Cl5 0.00649 0.00750 0.00588
Cl6 0.00033 -0.00049 -0.00148
Cl7 0.00082 0.00264 0.00070
Cl8 0.00887 0.00424 -0.00715
Cl9 0.00081 0.00152 -0.00031
Cl10 -0.00077 -0.00112 -0.00010
Cl11 0.00233 -0.00080 0.00057
Cl12 0.00093 -0.00069 0.00405
Cl13 0.02576 0.02241 0.00479
Cl14 0.00087 -0.00200 -0.00163
Cl15 0.00044 0.00059 -0.00086
Cl16 0.03285 -0.01043 0.01849
Cl17 -0.00035 0.00060 -0.00095
Cl18 0.01333 0.00150 -0.00803
Cl19 0.01584 -0.00449 -0.00817
Cl20 0.00172 -0.00225 -0.00154
Cl21 -0.00041 0.00035 -0.00127
Cl22 0.00030 0.00043 -0.00045
Cl23 0.00014 0.00053 -0.00177
Cl24 0.00196 0.00469 0.00091
Cl25 0.00095 0.00230 0.00173
Cl26 -0.00046 0.00109 -0.00079
Cl27 0.00011 0.00026 0.00197
Cl28 -0.00072 0.00035 0.00019
Cl29 0.00257 0.00167 -0.00102
Cl30 -0.00072 0.00464 -0.00200
Cl31 0.00172 0.00202 0.00281
Cl32 -0.00175 0.00112 0.00093
Cl33 0.00067 0.00108 0.00060
Zn1 -0.00003 -0.00131 -0.00164
Zn2 0.00098 -0.00028 -0.00032
Zn3 -0.00731 -0.00101 -0.00629
Dy1 -0.00341 -0.00419 -0.00140
Dy2 -0.11066 0.00907 -0.00606
Dy3 -0.00087 -0.00191 0.00054
Bi1 -0.01165 -0.01978 0.00220
Bi2 0.00083 0.00054 0.00190
Bi3 -0.00816 0.00415 0.00650
Bi4 0.00039 -0.00512 0.00163
Bi5 -0.01352 -0.01416 -0.00761
Bi6 -0.00055 0.00009 0.00176

Dy2 moved by -0.01500 -0.00001 -0.00001
Cl1 0.00041 -0.00068 -0.00049
Cl2 -0.03936 0.00504 -0.00447
Cl3 -0.00016 -0.00020 -0.00177
Cl4 -0.00132 -0.00102 0.00036
Cl5 -0.01010 -0.00919 -0.00368
Cl6 0.00032 -0.00059 -0.00172
Cl7 -0.00120 0.00053 -0.00061
Cl8 -0.00883 -0.00297 0.01120
Cl9 -0.00088 -0.00062 0.00000
Cl10 -0.00112 -0.00065 -0.00054
Cl11 0.00041 0.00035 -0.00264
Cl12 0.00248 -0.00084 -0.00011
Cl13 -0.02629 -0.02554 -0.00360
Cl14 0.00093 -0.00195 -0.00184
Cl15 -0.00064 -0.00038 0.00128
Cl16 -0.03211 0.00740 -0.01785
Cl17 -0.00055 0.00046 -0.00142
Cl18 -0.01103 -0.00318 0.00590
Cl19 -0.01789 0.00414 0.00753
Cl20 0.00108 -0.00125 -0.00082
Cl21 -0.00037 0.00050 -0.00147
Cl22 0.00084 -0.00051 -0.00027
Cl23 0.00032 0.00018 -0.00215
Cl24 -0.00249 -0.00362 -0.00028
Cl25 0.00095 0.00154 0.00214
Cl26 -0.00157 0.00067 0.00001
Cl27 -0.00179 0.00078 -0.00204
Cl28 -0.00087 0.00029 -0.00016
Cl29 -0.00110 -0.00018 0.00023
Cl30 0.00031 -0.00103 0.00120
Cl31 0.00056 -0.00200 0.00198
Cl32 -0.00160 0.00088 0.00080
Cl33 0.00077 0.00082 -0.00019
Zn1 -0.00175 0.00102 -0.00277
Zn2 -0.00199 0.00046 -0.00018
Zn3 0.00566 0.00312 0.00372
Dy1 0.00394 0.00688 0.00048
Dy2 0.11103 -0.00527 0.00393
Dy3 -0.00112 -0.00174 0.00171
Bi1 0.01500 0.01589 -0.00281
Bi2 0.00077 -0.00005 0.00233
Bi3 0.00524 0.00005 -0.00186
Bi4 0.00093 -0.00259 0.00359
Bi5 0.01379 0.01485 0.00348
Bi6 0.00037 0.00018 0.00389

Dy2 moved by 0.00340 0.01461 0.00002
Cl1 0.00056 -0.00122 -0.00017
Cl2 -0.00173 0.00496 -0.00069
Cl3 -0.00088 -0.00040 -0.00019
Cl4 -0.00082 0.00252 -0.00041
Cl5 0.01633 0.03849 0.01998
Cl6 0.00065 -0.00010 -0.00041
Cl7 0.00115 -0.00116 -0.00417
Cl8 0.01281 0.02098 -0.02233
Cl9 0.00160 -0.00428 0.00408
Cl10 -0.00084 -0.00150 -0.00009
Cl11 0.00128 0.00114 -0.00027
Cl12 0.00220 -0.00078 -0.00002
Cl13 0.03694 0.04089 0.00856
Cl14 0.00090 -0.00179 -0.00173
Cl15 -0.00037 -0.00166 0.00074
Cl16 -0.01149 0.00827 -0.00741
Cl17 -0.00032 0.00029 -0.00137
Cl18 0.00558 0.01128 -0.00372
Cl19 -0.00530 0.00754 0.00265
Cl20 0.00077 -0.00252 -0.00325
Cl21 -0.00044 0.00083 -0.00128
Cl22 0.00105 -0.00117 0.00027
Cl23 0.00022 0.00050 -0.00216
Cl24 0.00287 -0.01120 -0.00177
Cl25 0.00077 0.00074 0.00184
Cl26 0.00057 -0.00188 -0.00194
Cl27 0.00412 -0.00795 0.00324
Cl28 -0.00090 0.00051 -0.00064
Cl29 0.00230 -0.00156 0.00333
Cl30 0.00017 -0.00527 -0.00103
Cl31 0.00229 -0.00303 0.00135
Cl32 -0.00162 0.00095 -0.00012
Cl33 0.00086 -0.00019 -0.00070
Zn1 -0.00109 0.00608 -0.00239
Zn2 -0.00039 0.00198 0.00182
Zn3 -0.00007 0.00292 0.00600
Dy1 -0.00511 -0.00779 0.01287
Dy2 -0.01795 -0.18047 0.00301
Dy3 -0.00086 -0.00244 0.00225
Bi1 -0.02385 0.03989 -0.00604
Bi2 0.00138 0.00082 0.00024
Bi3 -0.00196 0.00028 -0.00577
Bi4 -0.00145 0.00467 0.00207
Bi5 -0.01977 0.04157 -0.00666
Bi6 -0.00016 0.00027 0.00247

Dy2 moved by -0.00340 -0.01461 -0.00002
Cl1 0.00038 -0.00047 -0.00058
Cl2 0.00342 -0.00337 0.00126
Cl3 0.00038 -0.00012 -0.00303
Cl4 0.00053 -0.00513 0.00061
Cl5 -0.01909 -0.03756 -0.01594
Cl6 0.00001 -0.00098 -0.00277
Cl7 -0.00150 0.00433 0.00424
Cl8 -0.01231 -0.01860 0.02489
Cl9 -0.00165 0.00519 -0.00437
Cl10 -0.00105 -0.00029 -0.00054
Cl11 0.00146 -0.00158 -0.00177
Cl12 0.00121 -0.00075 0.00394
Cl13 -0.03977 -0.04706 -0.00787
Cl14 0.00091 -0.00216 -0.00175
Cl15 0.00018 0.00185 -0.00033
Cl16 0.01094 -0.01012 0.00695
Cl17 -0.00059 0.00076 -0.00100
Cl18 -0.00322 -0.01287 0.00144
Cl19 0.00300 -0.00756 -0.00284
Cl20 0.00203 -0.00099 0.00089
Cl21 -0.00034 0.00003 -0.00146
Cl22 0.00009 0.00107 -0.00100
Cl23 0.00024 0.00021 -0.00176
Cl24 -0.00341 0.01218 0.00239
Cl25 0.00113 0.00311 0.00203
Cl26 -0.00258 0.00363 0.00114
Cl27 -0.00580 0.00902 -0.00331
Cl28 -0.00068 0.00014 0.00066
Cl29 -0.00085 0.00302 -0.00413
Cl30 -0.00058 0.00895 0.00020
Cl31 -0.00002 0.00304 0.00345
Cl32 -0.00172 0.00105 0.00185
Cl33 0.00058 0.00209 0.00110
Zn1 -0.00068 -0.00637 -0.00201
Zn2 -0.00062 -0.00179 -0.00231
Zn3 -0.00154 -0.00077 -0.00854
Dy1 0.00554 0.01034 -0.01366
Dy2 0.01820 0.18321 -0.00466
Dy3 -0.00113 -0.00122 0.00002
Bi1 0.02652 -0.04373 0.00534
Bi2 0.00023 -0.00032 0.00397
Bi3 -0.00100 0.00400 0.01033
Bi4 0.00276 -0.01235 0.00320
Bi5 0.02040 -0.04109 0.00259
Bi6 -0.00002 0.00000 0.00316

Dy2 moved by 0.00149 0.00360 0.01449
Cl1 0.00002 0.00029 -0.00136
Cl2 0.00481 0.00258 0.00578
Cl3 0.00074 0.00014 -0.00425
Cl4 -0.00041 0.00020 -0.00126
Cl5 0.01203 0.03089 0.03323
Cl6 0.00047 -0.00132 -0.00602
Cl7 0.00164 -0.00178 0.00092
Cl8 -0.00978 -0.00562 0.02901
Cl9 0.00053 0.00078 0.00344
Cl10 -0.00201 -0.00008 -0.00256
Cl11 0.00049 0.00052 -0.00604
Cl12 0.00284 -0.00090 -0.00178
Cl13 0.01455 0.01245 0.01122
Cl14 0.00109 -0.00249 -0.00282
Cl15 -0.00100 0.00219 0.00057
Cl16 0.02036 -0.00640 0.02251
Cl17 -0.00035 0.00091 -0.00317
Cl18 -0.01242 -0.00349 0.01494
Cl19 -0.01265 0.00362 0.01448
Cl20 -0.00019 -0.00466 -0.00518
Cl21 -0.00083 0.00061 -0.00288
Cl22 0.00115 0.00234 -0.00115
Cl23 0.00068 -0.00037 -0.00326
Cl24 -0.00120 0.00399 0.00135
Cl25 0.00125 0.00112 0.00063
Cl26 -0.00073 -0.00204 -0.00072
Cl27 0.00202 -0.00150 0.00606
Cl28 -0.00064 0.00009 -0.00297
Cl29 0.00048 0.00155 0.00576
Cl30 -0.00120 0.00043 0.00150
Cl31 0.00155 -0.00354 0.00147
Cl32 -0.00140 0.00030 -0.00359
Cl33 0.00123 -0.00017 -0.00168
Zn1 -0.00243 0.00136 -0.00145
Zn2 -0.00058 0.00331 0.00651
Zn3 0.00114 0.00701 0.01024
Dy1 -0.00074 0.01236 0.01369
Dy2 -0.01466 -0.03843 -0.12210
Dy3 -0.00109 -0.00183 0.00719
Bi1 0.00162 -0.00677 -0.02458
Bi2 0.00084 -0.00099 0.00711
Bi3 0.00336 -0.00896 0.01211
Bi4 -0.00004 -0.00210 0.00147
Bi5 -0.01053 0.00322 -0.02422
Bi6 0.00000 0.00120 0.01181

Dy2 moved by -0.00149 -0.00360 -0.01449
Cl1 0.00092 -0.00197 0.00060
Cl2 -0.00322 -0.00092 -0.00522
Cl3 -0.00124 -0.00067 0.00101
Cl4 0.00012 -0.00281 0.00148
Cl5 -0.01505 -0.03073 -0.03011
Cl6 0.00018 0.00024 0.00280
Cl7 -0.00199 0.00492 -0.00081
Cl8 0.01011 0.00751 -0.02549
Cl9 -0.00060 0.00016 -0.00376
Cl10 0.00012 -0.00169 0.00191
Cl11 0.00224 -0.00095 0.00396
Cl12 0.00058 -0.00062 0.00571
Cl13 -0.01528 -0.01537 -0.00987
Cl14 0.00072 -0.00146 -0.00067
Cl15 0.00080 -0.00196 -0.00015
Cl16 -0.02065 0.00419 -0.02302
Cl17 -0.00055 0.00014 0.00081
Cl18 0.01395 0.00165 -0.01593
Cl19 0.01105 -0.00423 -0.01545
Cl20 0.00302 0.00120 0.00286
Cl21 0.00005 0.00024 0.00013
Cl22 -0.00001 -0.00240 0.00043
Cl23 -0.00023 0.00108 -0.00066
Cl24 0.00069 -0.00295 -0.00072
Cl25 0.00067 0.00275 0.00323
Cl26 -0.00128 0.00376 -0.00007
Cl27 -0.00367 0.00253 -0.00605
Cl28 -0.00094 0.00055 0.00298
Cl29 0.00098 -0.00007 -0.00649
Cl30 0.00077 0.00325 -0.00237
Cl31 0.00072 0.00358 0.00331
Cl32 -0.00194 0.00170 0.00532
Cl33 0.00021 0.00206 0.00208
Zn1 0.00066 -0.00168 -0.00290
Zn2 -0.00044 -0.00317 -0.00703
Zn3 -0.00275 -0.00500 -0.01285
Dy1 0.00119 -0.00958 -0.01442
Dy2 0.01326 0.04043 0.11919
Dy3 -0.00091 -0.00180 -0.00493
Bi1 0.00131 0.00244 0.02391
Bi2 0.00076 0.00149 -0.00287
Bi3 -0.00624 0.01305 -0.00745
Bi4 0.00134 -0.00559 0.00369
Bi5 0.01075 -0.00238 0.02002
Bi6 -0.00017 -0.00094 -0.00613

Dy3 moved by 0.01500 0.00001 0.00001
Cl1 0.00284 0.00251 -0.00084
Cl2 0.00076 0.00072 0.00024
Cl3 0.00012 0.00068 -0.00022
Cl4 -0.00043 0.00004 0.00123
Cl5 -0.00171 -0.00089 0.00128
Cl6 0.00093 -0.00085 -0.00316
Cl7 0.00022 0.00216 -0.00134
Cl8 0.00002 0.00046 0.00215
Cl9 -0.00001 0.00060 -0.00018
Cl10 -0.00180 0.00466 0.00054
Cl11 0.00286 0.00098 -0.00052
Cl12 0.00165 -0.00160 0.00313
Cl13 -0.00030 -0.00112 0.00062
Cl14 0.04506 -0.00796 -0.00320
Cl15 0.00052 0.00094 0.00058
Cl16 -0.00032 -0.00083 -0.00018
Cl17 0.00775 0.01128 -0.00457
Cl18 0.00108 -0.00058 -0.00117
Cl19 -0.00132 0.00010 0.00045
Cl20 0.00091 -0.00232 -0.00286
Cl21 0.00910 0.00349 0.00771
Cl22 0.00177 0.00062 -0.00103
Cl23 0.02274 0.01920 -0.00521
Cl24 -0.00027 0.00062 0.00029
Cl25 0.00216 0.00328 0.00126
Cl26 0.00002 0.00025 0.00014
Cl27 -0.00075 0.00058 -0.00013
Cl28 0.02661 -0.00737 -0.01484
Cl29 0.00083 0.00061 -0.00039
Cl30 -0.00021 0.00189 -0.00049
Cl31 0.00097 -0.00007 0.00246
Cl32 0.01557 -0.00395 0.00926
Cl33 0.01296 0.00379 0.00753
Zn1 -0.00111 -0.00030 -0.00184
Zn2 -0.00755 -0.00033 0.00449
Zn3 0.00106 0.00131 -0.00192
Dy1 -0.00647 0.00291 -0.00491
Dy2 -0.00013 0.00146 -0.00113
Dy3 -0.11126 0.00783 0.00274
Bi1 0.00138 -0.00207 -0.00015
Bi2 -0.00860 -0.01824 -0.00587
Bi3 -0.00173 0.00031 0.00283
Bi4 -0.00470 -0.01056 0.00122
Bi5 0.00017 0.00021 -0.00209
Bi6 -0.01139 -0.01447 0.00809

Dy3 moved by -0.01500 -0.00001 -0.00001
Cl1 -0.00190 -0.00418 0.00008
Cl2 0.00074 0.00090 0.00031
Cl3 -0.00062 -0.00122 -0.00303
Cl4 0.00014 -0.00269 -0.00101
Cl5 -0.00178 -0.00087 0.00095
Cl6 -0.00028 -0.00024 -0.00001
Cl7 -0.00058 0.00100 0.00142
Cl8 0.00012 0.00062 0.00196
Cl9 -0.00004 0.00031 -0.00013
Cl10 -0.00010 -0.00655 -0.00120
Cl11 -0.00012 -0.00140 -0.00154
Cl12 0.00176 0.00009 0.00078
Cl13 -0.00019 -0.00119 0.00070
Cl14 -0.04682 0.00528 0.00010
Cl15 -0.00073 -0.00070 -0.00017
Cl16 -0.00040 -0.00098 -0.00038
Cl17 -0.00878 -0.01017 0.00216
Cl18 0.00129 -0.00105 -0.00129
Cl19 -0.00114 0.00001 -0.00043
Cl20 0.00189 -0.00120 0.00048
Cl21 -0.01001 -0.00248 -0.01040
Cl22 -0.00065 -0.00071 0.00032
Cl23 -0.02231 -0.01910 0.00140
Cl24 -0.00024 0.00042 0.00034
Cl25 -0.00025 0.00057 0.00260
Cl26 -0.00202 0.00147 -0.00094
Cl27 -0.00093 0.00047 0.00007
Cl28 -0.02693 0.00696 0.01382
Cl29 0.00064 0.00087 -0.00039
Cl30 -0.00019 0.00177 -0.00036
Cl31 0.00130 0.00009 0.00232
Cl32 -0.01843 0.00542 -0.00682
Cl33 -0.01154 -0.00195 -0.00736
Zn1 -0.00067 0.00000 -0.00253
Zn2 0.00656 0.00053 -0.00500
Zn3 -0.00274 0.00079 -0.00064
Dy1 0.00694 -0.00022 0.00401
Dy2 -0.00038 0.00124 -0.00087
Dy3 0.11113 -0.01096 -0.00053
Bi1 0.00157 -0.00203 -0.00042
Bi2 0.01047 0.01904 0.01026
Bi3 -0.00116 0.00390 0.00176
Bi4 0.00607 0.00287 0.00411
Bi5 0.00014 0.00052 -0.00202
Bi6 0.01118 0.01475 -0.00247

Dy3 moved by 0.00340 0.01461 0.00002
Cl1 0.00250 -0.01207 0.00203
Cl2 0.00072 0.00099 0.00025
Cl3 0.00122 -0.00184 -0.00370
Cl4 -0.00026 -0.00327 -0.00061
Cl5 -0.00168 -0.00041 0.00077
Cl6 0.00348 -0.00579 -0.00722
Cl7 -0.00051 0.00557 -0.00041
Cl8 0.00013 0.00080 0.00183
Cl9 -0.00023 -0.00023 -0.00022
Cl10 0.00053 -0.01040 0.00189
Cl11 0.00309 -0.00247 -0.00412
Cl12 0.00086 -0.00062 0.00401
Cl13 -0.00005 -0.00157 0.00092
Cl14 -0.00274 0.00334 -0.00107
Cl15 0.00218 -0.00178 0.00115
Cl16 -0.00024 -0.00132 -0.00017
Cl17 0.01793 0.04422 -0.01296
Cl18 0.00126 -0.00115 -0.00227
Cl19 -0.00118 0.00011 0.00112
Cl20 0.00172 -0.00068 0.00072
Cl21 0.01375 0.02154 0.02413
Cl22 0.00108 -0.00374 0.00260
Cl23 0.03202 0.03478 -0.00865
Cl24 -0.00026 0.00045 0.00037
Cl25 -0.00012 0.00016 0.00436
Cl26 -0.00162 0.00516 0.00041
Cl27 -0.00091 0.00029 0.00156
Cl28 -0.01022 0.00938 0.00563
Cl29 0.00126 -0.00106 0.00120
Cl30 -0.00029 0.00159 0.00060
Cl31 0.00120 -0.00029 0.00293
Cl32 -0.00591 0.00782 -0.00118
Cl33 0.00549 0.01326 0.00274
Zn1 -0.00023 0.00184 -0.00433
Zn2 0.00080 -0.00074 -0.00810
Zn3 -0.00066 0.00140 -0.00353
Dy1 0.00018 -0.00063 0.00824
Dy2 -0.00031 0.00078 -0.00089
Dy3 -0.01686 -0.16848 -0.00055
Bi1 0.00163 -0.00217 -0.00002
Bi2 -0.01795 0.03280 0.00530
Bi3 -0.00262 0.01203 0.00532
Bi4 -0.00880 -0.01754 -0.01961
Bi5 0.00021 0.00145 -0.00421
Bi6 -0.01958 0.03850 0.00373

Dy3 moved by -0.00340 -0.01461 -0.00002
Cl1 -0.00160 0.01034 -0.00278
Cl2 0.00078 0.00063 0.00030
Cl3 -0.00171 0.00132 0.00048
Cl4 -0.00002 0.00061 0.00083
Cl5 -0.00181 -0.00134 0.00146
Cl6 -0.00283 0.00471 0.00407
Cl7 0.00015 -0.00237 0.00048
Cl8 0.00001 0.00029 0.00228
Cl9 0.00018 0.00115 -0.00008
Cl10 -0.00243 0.00867 -0.00254
Cl11 -0.00038 0.00202 0.00207
Cl12 0.00255 -0.00091 -0.00009
Cl13 -0.00044 -0.00075 0.00040
Cl14 0.00478 -0.00731 -0.00242
Cl15 -0.00237 0.00202 -0.00075
Cl16 -0.00048 -0.00050 -0.00039
Cl17 -0.01808 -0.04061 0.00872
Cl18 0.00111 -0.00048 -0.00018
Cl19 -0.00128 0.00000 -0.00108
Cl20 0.00107 -0.00283 -0.00308
Cl21 -0.01417 -0.01940 -0.02526
Cl22 0.00006 0.00366 -0.00331
Cl23 -0.03354 -0.03745 0.00531
Cl24 -0.00025 0.00058 0.00025
Cl25 0.00201 0.00368 -0.00051
Cl26 -0.00039 -0.00339 -0.00118
Cl27 -0.00077 0.00077 -0.00160
Cl28 0.00882 -0.00878 -0.00571
Cl29 0.00022 0.00253 -0.00196
Cl30 -0.00012 0.00207 -0.00145
Cl31 0.00108 0.00031 0.00186
Cl32 0.00274 -0.00597 0.00310
Cl33 -0.00407 -0.01139 -0.00255
Zn1 -0.00155 -0.00214 -0.00005
Zn2 -0.00175 0.00096 0.00757
Zn3 -0.00101 0.00071 0.00095
Dy1 0.00027 0.00336 -0.00905
Dy2 -0.00020 0.00192 -0.00112
Dy3 0.01511 0.16480 0.00266
Bi1 0.00132 -0.00194 -0.00055
Bi2 0.01938 -0.03225 -0.00103
Bi3 -0.00028 -0.00781 -0.00076
Bi4 0.01004 0.00971 0.02469
Bi5 0.00010 -0.00072 0.00007
Bi6 0.01974 -0.03847 0.00192

Dy3 moved by 0.00149 0.00360 0.01449
Cl1 0.00358 -0.00992 0.00225
Cl2 0.00069 0.00091 -0.00063
Cl3 0.00024 -0.00186 -0.00068
Cl4 0.00001 -0.00381 0.00009
Cl5 -0.00193 -0.00099 -0.00234
Cl6 -0.00059 -0.00024 0.00261
Cl7 -0.00006 0.00212 -0.00497
Cl8 0.00080 0.00010 0.00020
Cl9 -0.00090 0.00100 -0.00364
Cl10 0.00144 -0.00503 0.00303
Cl11 0.00228 -0.00301 0.00319
Cl12 0.00341 0.00138 -0.00261
Cl13 -0.00080 -0.00065 -0.00062
Cl14 0.00019 0.00104 0.00509
Cl15 0.00045 0.00393 0.00058
Cl16 -0.00060 -0.00105 -0.00222
Cl17 -0.00376 -0.01380 0.01955
Cl18 0.00119 -0.00220 -0.00323
Cl19 -0.00125 -0.00029 -0.00427
Cl20 0.00041 -0.00175 -0.00368
Cl21 0.01818 0.02031 0.03854
Cl22 -0.00045 0.00137 0.00073
Cl23 0.00560 0.00849 0.00439
Cl24 -0.00008 -0.00006 -0.00071
Cl25 0.00209 0.00462 0.00037
Cl26 -0.00106 0.00205 -0.00131
Cl27 -0.00126 0.00119 -0.00401
Cl28 -0.01932 0.00797 0.02438
Cl29 0.00044 0.00182 -0.00356
Cl30 -0.00014 0.00204 -0.00332
Cl31 0.00082 0.00156 0.00095
Cl32 0.01001 -0.00011 0.01760
Cl33 0.01662 0.01111 0.01598
Zn1 -0.00048 -0.00111 0.00152
Zn2 -0.00120 -0.00564 0.00780
Zn3 -0.00112 -0.00105 0.00590
Dy1 -0.00537 0.01058 0.01110
Dy2 -0.00083 0.00244 0.00483
Dy3 -0.00872 -0.04485 -0.12820
Bi1 0.00151 -0.00199 0.00851
Bi2 -0.01707 0.02248 -0.00976
Bi3 -0.00115 0.00273 0.00065
Bi4 -0.00149 -0.02364 0.01446
Bi5 0.00066 -0.00097 0.00483
Bi6 -0.00100 0.01281 -0.01939

Dy3 moved by -0.00149 -0.00360 -0.01449
Cl1 -0.00261 0.00817 -0.00299
Cl2 0.00080 0.00071 0.00117
Cl3 -0.00075 0.00133 -0.00250
Cl4 -0.00029 0.00119 0.00012
Cl5 -0.00156 -0.00076 0.00459
Cl6 0.00126 -0.00088 -0.00586
Cl7 -0.00030 0.00104 0.00505
Cl8 -0.00066 0.00099 0.00391
Cl9 0.00085 -0.00009 0.00335
Cl10 -0.00334 0.00325 -0.00366
Cl11 0.00044 0.00259 -0.00530
Cl12 0.00003 -0.00287 0.00648
Cl13 0.00032 -0.00166 0.00194
Cl14 0.00174 -0.00492 -0.00853
Cl15 -0.00066 -0.00375 -0.00019
Cl16 -0.00012 -0.00076 0.00166
Cl17 0.00291 0.01513 -0.02185
Cl18 0.00118 0.00058 0.00077
Cl19 -0.00121 0.00040 0.00429
Cl20 0.00239 -0.00175 0.00131
Cl21 -0.01825 -0.01721 -0.03916
Cl22 0.00159 -0.00146 -0.00148
Cl23 -0.00505 -0.00779 -0.00818
Cl24 -0.00043 0.00110 0.00133
Cl25 -0.00020 -0.00077 0.00352
Cl26 -0.00094 -0.00032 0.00051
Cl27 -0.00041 -0.00014 0.00399
Cl28 0.01862 -0.00790 -0.02477
Cl29 0.00104 -0.00037 0.00278
Cl30 -0.00026 0.00162 0.00248
Cl31 0.00146 -0.00152 0.00383
Cl32 -0.01279 0.00156 -0.01522
Cl33 -0.01627 -0.00975 -0.01770
Zn1 -0.00129 0.00082 -0.00594
Zn2 0.00024 0.00574 -0.00830
Zn3 -0.00057 0.00313 -0.00844
Dy1 0.00592 -0.00799 -0.01205
Dy2 0.00032 0.00025 -0.00684
Dy3 0.00547 0.04014 0.13023
Bi1 0.00143 -0.00211 -0.00910
Bi2 0.01850 -0.02197 0.01382
Bi3 -0.00176 0.00147 0.00402
Bi4 0.00284 0.01618 -0.00928
Bi5 -0.00035 0.00171 -0.00897
Bi6 0.00072 -0.01239 0.02513

Bi1 moved by 0.01500 0.00001 0.00001
Cl1 0.00050 -0.00076 -0.00041
Cl2 0.03072 0.02651 -0.00060
Cl3 -0.00061 -0.00028 -0.00149
Cl4 -0.00046 0.00076 -0.00137
Cl5 0.00564 0.00358 -0.00189
Cl6 0.00045 -0.00039 -0.00162
Cl7 0.00371 0.00089 0.00363
Cl8 0.02302 -0.00501 -0.01648
Cl9 0.01080 0.00648 0.00823
Cl10 -0.00121 -0.00090 -0.00065
Cl11 0.00119 0.00028 -0.00146
Cl12 0.00160 -0.00038 0.00220
Cl13 0.00182 0.00097 0.00103
Cl14 0.00086 -0.00202 -0.00172
Cl15 0.00011 0.00052 -0.00001
Cl16 -0.00115 0.00481 0.00148
Cl17 -0.00028 0.00047 -0.00097
Cl18 0.00317 0.00057 -0.00210
Cl19 -0.00196 0.00475 -0.00043
Cl20 0.00141 -0.00118 -0.00079
Cl21 -0.00049 0.00036 -0.00150
Cl22 0.00061 0.00010 -0.00020
Cl23 0.00021 0.00035 -0.00194
Cl24 0.02816 0.00490 0.00178
Cl25 0.00154 0.00346 0.00197
Cl26 -0.00012 -0.00047 -0.00101
Cl27 0.00400 -0.00083 0.00129
Cl28 -0.00074 0.00031 -0.00033
Cl29 0.00188 0.00234 0.00129
Cl30 0.00739 0.00336 -0.00056
Cl31 0.00159 0.00249 0.00205
Cl32 -0.00163 0.00112 0.00077
Cl33 0.00119 0.00077 0.00095
Zn1 -0.00575 -0.00937 -0.00273
Zn2 -0.00032 -0.00092 -0.00085
Zn3 -0.00184 -0.00184 -0.00260
Dy1 -0.00622 0.00248 0.00644
Dy2 -0.01363 -0.02138 0.00612
Dy3 -0.00110 -0.00164 0.00115
Bi1 -0.07882 0.00255 0.00199
Bi2 0.00139 0.00039 0.00220
Bi3 -0.00188 -0.00058 0.00142
Bi4 -0.00172 -0.00529 0.00146
Bi5 -0.01313 -0.02216 -0.00733
Bi6 0.00008 -0.00017 0.00359

Bi1 moved by -0.01500 -0.00001 -0.00001
Cl1 0.00045 -0.00092 -0.00035
Cl2 -0.02943 -0.02580 0.00123
Cl3 0.00011 -0.00024 -0.00175
Cl4 0.00017 -0.00340 0.00158
Cl5 -0.00882 -0.00549 0.00437
Cl6 0.00019 -0.00070 -0.00159
Cl7 -0.00411 0.00228 -0.00351
Cl8 -0.02175 0.00498 0.01979
Cl9 -0.01091 -0.00556 -0.00884
Cl10 -0.00069 -0.00088 0.00000
Cl11 0.00154 -0.00072 -0.00062
Cl12 0.00181 -0.00114 0.00174
Cl13 -0.00230 -0.00328 0.00030
Cl14 0.00095 -0.00193 -0.00176
Cl15 -0.00031 -0.00030 0.00042
Cl16 0.00042 -0.00672 -0.00208
Cl17 -0.00062 0.00059 -0.00140
Cl18 -0.00079 -0.00218 -0.00037
Cl19 -0.00051 -0.00467 0.00049
Cl20 0.00139 -0.00233 -0.00158
Cl21 -0.00029 0.00049 -0.00125
Cl22 0.00053 -0.00018 -0.00053
Cl23 0.00024 0.00036 -0.00199
Cl24 -0.03091 -0.00319 -0.00104
Cl25 0.00037 0.00041 0.00188
Cl26 -0.00189 0.00221 0.00021
Cl27 -0.00573 0.00197 -0.00129
Cl28 -0.00085 0.00034 0.00035
Cl29 -0.00042 -0.00089 -0.00209
Cl30 -0.00782 0.00045 -0.00033
Cl31 0.00067 -0.00246 0.00275
Cl32 -0.00172 0.00088 0.00094
Cl33 0.00026 0.00112 -0.00055
Zn1 0.00402 0.00899 -0.00161
Zn2 -0.00069 0.00109 0.00037
Zn3 0.00016 0.00395 0.00003
Dy1 0.00668 0.00021 -0.00725
Dy2 0.01303 0.02410 -0.00820
Dy3 -0.00090 -0.00200 0.00112
Bi1 0.08278 -0.00557 -0.00200
Bi2 0.00022 0.00011 0.00205
Bi3 -0.00103 0.00479 0.00323
Bi4 0.00305 -0.00241 0.00374
Bi5 0.01370 0.02322 0.00328
Bi6 -0.00025 0.00044 0.00209

Bi1 moved by 0.00340 0.01461 0.00002
Cl1 0.00034 -0.00071 -0.00032
Cl2 0.03887 0.05323 -0.00095
Cl3 0.00023 -0.00008 -0.00250
Cl4 0.00004 -0.00332 0.00091
Cl5 -0.00248 0.00493 0.00539
Cl6 0.00043 -0.00070 -0.00123
Cl7 0.00026 0.00714 0.00241
Cl8 -0.00944 0.01767 0.01177
Cl9 0.00593 0.01670 0.00722
Cl10 -0.00077 -0.00054 0.00020
Cl11 0.00179 -0.00102 0.00018
Cl12 0.00179 -0.00172 0.00179
Cl13 0.00260 -0.01429 0.00086
Cl14 0.00092 -0.00194 -0.00179
Cl15 0.00157 -0.00134 -0.00119
Cl16 0.00146 -0.01198 0.00123
Cl17 -0.00077 0.00065 -0.00200
Cl18 0.00247 -0.00288 0.00425
Cl19 -0.00050 -0.00620 -0.00267
Cl20 0.00096 -0.00396 -0.00210
Cl21 -0.00041 0.00031 -0.00165
Cl22 0.00057 -0.00156 -0.00101
Cl23 0.00019 0.00026 -0.00179
Cl24 -0.00028 0.00087 -0.00050
Cl25 0.00028 0.00097 0.00579
Cl26 -0.00126 0.00382 -0.00021
Cl27 0.00693 -0.00286 -0.00445
Cl28 -0.00080 0.00044 0.00047
Cl29 0.00233 -0.00114 -0.00585
Cl30 0.01227 0.00891 0.00047
Cl31 0.00281 -0.00243 0.00408
Cl32 -0.00176 0.00065 0.00103
Cl33 0.00062 0.00280 0.00052
Zn1 -0.01065 -0.00956 -0.02071
Zn2 0.00029 0.00377 -0.00034
Zn3 -0.00057 0.00698 0.00024
Dy1 0.00099 -0.00071 -0.00860
Dy2 -0.02054 0.04197 -0.01363
Dy3 -0.00104 -0.00189 0.00123
Bi1 -0.01205 -0.13704 -0.00087
Bi2 0.00041 -0.00045 0.00328
Bi3 -0.00311 0.00968 0.00101
Bi4 -0.00144 -0.01098 0.01188
Bi5 -0.01929 0.03718 0.00727
Bi6 -0.00019 0.00032 0.00090

Bi1 moved by -0.00340 -0.01461 -0.00002
Cl1 0.00060 -0.00097 -0.00044
Cl2 -0.03979 -0.05635 0.00197
Cl3 -0.00072 -0.00044 -0.00075
Cl4 -0.00031 0.00065 -0.00068
Cl5 -0.00097 -0.00680 -0.00306
Cl6 0.00022 -0.00038 -0.00197
Cl7 -0.00062 -0.00397 -0.00226
Cl8 0.01003 -0.01696 -0.00792
Cl9 -0.00596 -0.01564 -0.00756
Cl10 -0.00113 -0.00123 -0.00084
Cl11 0.00094 0.00057 -0.00225
Cl12 0.00162 0.00019 0.00216
Cl13 -0.00307 0.01194 0.00046
Cl14 0.00089 -0.00201 -0.00169
Cl15 -0.00175 0.00155 0.00158
Cl16 -0.00219 0.01017 -0.00180
Cl17 -0.00013 0.00041 -0.00038
Cl18 -0.00012 0.00124 -0.00674
Cl19 -0.00194 0.00627 0.00271
Cl20 0.00184 0.00046 -0.00025
Cl21 -0.00038 0.00054 -0.00110
Cl22 0.00057 0.00147 0.00029
Cl23 0.00026 0.00045 -0.00213
Cl24 -0.00019 0.00031 0.00116
Cl25 0.00163 0.00289 -0.00188
Cl26 -0.00075 -0.00206 -0.00059
Cl27 -0.00848 0.00409 0.00451
Cl28 -0.00079 0.00020 -0.00045
Cl29 -0.00084 0.00262 0.00505
Cl30 -0.01232 -0.00411 -0.00174
Cl31 -0.00053 0.00246 0.00073
Cl32 -0.00159 0.00134 0.00070
Cl33 0.00083 -0.00089 -0.00010
Zn1 0.00874 0.00906 0.01616
Zn2 -0.00130 -0.00359 -0.00017
Zn3 -0.00110 -0.00486 -0.00282
Dy1 -0.00050 0.00342 0.00768
Dy2 0.02027 -0.03944 0.01170
Dy3 -0.00096 -0.00175 0.00103
Bi1 0.01655 0.13680 0.00032
Bi2 0.00119 0.00094 0.00097
Bi3 0.00019 -0.00543 0.00363
Bi4 0.00272 0.00319 -0.00659
Bi5 0.01929 -0.03628 -0.01137
Bi6 0.00002 -0.00006 0.00475

Bi1 moved by 0.00149 0.00360 0.01449
Cl1 0.00006 0.00087 -0.00172
Cl2 0.00993 0.01181 0.00734
Cl3 0.00154 0.00032 -0.00752
Cl4 -0.00072 0.00147 -0.00136
Cl5 0.00330 0.00691 0.01107
Cl6 0.00082 -0.00118 -0.00537
Cl7 -0.00254 0.00112 -0.01042
Cl8 -0.01889 0.01264 0.03061
Cl9 0.01392 0.01958 0.03258
Cl10 -0.00262 0.00029 -0.00339
Cl11 0.00140 0.00045 -0.00457
Cl12 0.00192 -0.00028 0.00134
Cl13 0.00254 -0.00486 0.00222
Cl14 0.00128 -0.00381 -0.00351
Cl15 0.00075 -0.00276 -0.00096
Cl16 0.00098 -0.00289 0.00250
Cl17 -0.00105 0.00090 -0.00670
Cl18 0.00174 0.00174 0.00132
Cl19 -0.00125 -0.00232 0.00370
Cl20 0.00108 -0.00164 -0.00181
Cl21 -0.00069 -0.00082 -0.00421
Cl22 0.00200 -0.00130 -0.00215
Cl23 0.00042 0.00075 -0.00332
Cl24 0.00113 0.00090 0.00533
Cl25 0.00273 0.00623 0.00025
Cl26 -0.00055 0.00028 -0.00191
Cl27 0.00794 -0.00420 0.00545
Cl28 -0.00074 0.00114 -0.00335
Cl29 0.00087 -0.00098 0.00198
Cl30 -0.00081 0.00150 0.01361
Cl31 -0.00013 0.00495 0.00344
Cl32 -0.00147 0.00125 -0.00262
Cl33 0.00027 0.00095 -0.00531
Zn1 -0.00472 -0.02761 0.00073
Zn2 -0.00108 -0.00208 0.00258
Zn3 -0.00237 -0.00079 -0.00220
Dy1 0.00314 -0.00633 0.01067
Dy2 -0.00347 0.00430 -0.02682
Dy3 -0.00088 -0.00162 0.00990
Bi1 -0.00356 -0.03635 -0.07590
Bi2 0.00011 0.00038 0.01244
Bi3 -0.00292 0.00269 0.00589
Bi4 -0.00047 0.00424 0.01735
Bi5 -0.00913 0.01587 -0.01914
Bi6 0.00021 -0.00172 0.01196

Bi1 moved by -0.00149 -0.00360 -0.01449
Cl1 0.00088 -0.00257 0.00096
Cl2 -0.00832 -0.01015 -0.00667
Cl3 -0.00204 -0.00084 0.00431
Cl4 0.00043 -0.00410 0.00160
Cl5 -0.00649 -0.00887 -0.00842
Cl6 -0.00017 0.00009 0.00219
Cl7 0.00214 0.00208 0.01043
Cl8 0.01979 -0.01221 -0.02675
Cl9 -0.01522 -0.01889 -0.03611
Cl10 0.00073 -0.00207 0.00275
Cl11 0.00132 -0.00088 0.00249
Cl12 0.00150 -0.00125 0.00258
Cl13 -0.00300 0.00249 -0.00089
Cl14 0.00053 -0.00014 0.00003
Cl15 -0.00095 0.00294 0.00137
Cl16 -0.00169 0.00109 -0.00300
Cl17 0.00014 0.00016 0.00431
Cl18 0.00063 -0.00334 -0.00372
Cl19 -0.00122 0.00240 -0.00368
Cl20 0.00171 -0.00188 -0.00057
Cl21 -0.00009 0.00168 0.00146
Cl22 -0.00085 0.00119 0.00144
Cl23 0.00004 -0.00003 -0.00060
Cl24 -0.00156 0.00026 -0.00469
Cl25 -0.00082 -0.00240 0.00360
Cl26 -0.00146 0.00146 0.00111
Cl27 -0.00944 0.00544 -0.00515
Cl28 -0.00085 -0.00049 0.00336
Cl29 0.00060 0.00243 -0.00269
Cl30 0.00037 0.00220 -0.01444
Cl31 0.00241 -0.00496 0.00133
Cl32 -0.00188 0.00075 0.00433
Cl33 0.00116 0.00094 0.00568
Zn1 0.00297 0.02753 -0.00509
Zn2 0.00008 0.00227 -0.00305
Zn3 0.00071 0.00290 -0.00032
Dy1 -0.00255 0.00889 -0.01151
Dy2 0.00285 -0.00144 0.02470
Dy3 -0.00110 -0.00204 -0.00761
Bi1 0.00654 0.03268 0.07812
Bi2 0.00150 0.00013 -0.00822
Bi3 0.00000 0.00153 -0.00133
Bi4 0.00176 -0.01182 -0.01204
Bi5 0.00926 -0.01518 0.01472
Bi6 -0.00037 0.00199 -0.00629

Bi2 moved by 0.01500 0.00001 0.00001
Cl1 0.02830 0.00342 0.00085
Cl2 0.00067 0.00077 0.00033
Cl3 0.03480 0.00790 -0.05888
Cl4 0.00006 -0.00111 0.00025
Cl5 -0.00176 -0.00079 0.00134
Cl6 0.00230 -0.00074 -0.00181
Cl7 -0.00035 0.00230 0.00043
Cl8 -0.00034 0.00047 0.00257
Cl9 -0.00018 0.00061 -0.00016
Cl10 0.00898 0.00092 0.00743
Cl11 0.00245 0.00099 -0.00132
Cl12 0.00233 -0.00048 0.00121
Cl13 -0.00028 -0.00124 0.00057
Cl14 0.01977 0.01375 0.00231
Cl15 0.00027 -0.00053 0.00042
Cl16 -0.00030 -0.00096 -0.00031
Cl17 0.00155 0.00202 0.00409
Cl18 0.00119 -0.00084 -0.00136
Cl19 -0.00127 -0.00007 -0.00030
Cl20 0.00115 -0.00146 -0.00157
Cl21 0.02646 -0.00680 0.01954
Cl22 0.00227 -0.00033 -0.00132
Cl23 0.00199 0.00226 -0.00240
Cl24 -0.00034 0.00070 0.00034
Cl25 0.00134 0.00293 0.00181
Cl26 -0.00092 0.00155 0.00014
Cl27 -0.00089 0.00053 0.00034
Cl28 -0.00178 0.00380 -0.00103
Cl29 0.00105 0.00043 -0.00028
Cl30 -0.00029 0.00193 -0.00032
Cl31 0.00093 0.00033 0.00212
Cl32 -0.00210 0.00590 0.00232
Cl33 0.00169 0.00139 0.00097
Zn1 -0.00006 -0.00058 -0.00212
Zn2 -0.00159 -0.00237 0.00121
Zn3 -0.00041 0.00103 -0.00049
Dy1 0.00036 0.00020 0.00016
Dy2 -0.00023 0.00193 -0.00111
Dy3 -0.01059 -0.01875 -0.01210
Bi1 0.00207 -0.00259 -0.00094
Bi2 -0.09581 0.00307 0.03750
Bi3 -0.00314 0.00151 0.00296
Bi4 -0.00284 -0.00376 -0.00184
Bi5 0.00013 0.00026 -0.00217
Bi6 -0.01665 -0.01952 0.00064

Bi2 moved by -0.01500 -0.00001 -0.00001
Cl1 -0.02903 -0.00440 -0.00199
Cl2 0.00082 0.00085 0.00022
Cl3 -0.03528 -0.00861 0.05703
Cl4 -0.00034 -0.00152 -0.00003
Cl5 -0.00173 -0.00096 0.00090
Cl6 -0.00167 -0.00033 -0.00140
Cl7 -0.00002 0.00089 -0.00032
Cl8 0.00047 0.00061 0.00156
Cl9 0.00013 0.00030 -0.00013
Cl10 -0.01093 -0.00261 -0.00808
Cl11 0.00027 -0.00145 -0.00076
Cl12 0.00109 -0.00104 0.00272
Cl13 -0.00020 -0.00107 0.00076
Cl14 -0.01789 -0.01806 -0.00588
Cl15 -0.00046 0.00074 -0.00001
Cl16 -0.00042 -0.00085 -0.00024
Cl17 -0.00239 -0.00095 -0.00641
Cl18 0.00118 -0.00079 -0.00109
Cl19 -0.00119 0.00018 0.00034
Cl20 0.00164 -0.00205 -0.00080
Cl21 -0.02568 0.00639 -0.02156
Cl22 -0.00113 0.00024 0.00058
Cl23 -0.00152 -0.00154 -0.00153
Cl24 -0.00017 0.00034 0.00029
Cl25 0.00057 0.00092 0.00205
Cl26 -0.00109 0.00020 -0.00092
Cl27 -0.00079 0.00052 -0.00038
Cl28 0.00020 -0.00320 0.00107
Cl29 0.00042 0.00104 -0.00049
Cl30 -0.00012 0.00173 -0.00052
Cl31 0.00135 -0.00031 0.00267
Cl32 -0.00126 -0.00391 -0.00062
Cl33 -0.00024 0.00052 -0.00056
Zn1 -0.00172 0.00028 -0.00227
Zn2 0.00058 0.00255 -0.00170
Zn3 -0.00126 0.00107 -0.00208
Dy1 0.00013 0.00248 -0.00104
Dy2 -0.00028 0.00077 -0.00090
Dy3 0.00847 0.01505 0.01436
Bi1 0.00089 -0.00152 0.00033
Bi2 0.09738 -0.00164 -0.03490
Bi3 0.00023 0.00269 0.00165
Bi4 0.00411 -0.00395 0.00698
Bi5 0.00018 0.00047 -0.00197
Bi6 0.01669 0.01995 0.00507

Bi2 moved by 0.00340 0.01461 0.00002
Cl1 -0.00136 -0.00026 0.00089
Cl2 0.00082 0.00077 0.00035
Cl3 0.01704 0.01695 -0.03459
Cl4 0.00071 -0.00228 0.00110
Cl5 -0.00170 -0.00119 0.00124
Cl6 0.00369 0.00014 0.00528
Cl7 0.00001 0.00072 -0.00098
Cl8 -0.00024 0.00053 0.00244
Cl9 -0.00015 0.00123 -0.00054
Cl10 0.01619 0.01557 0.02197
Cl11 0.00222 -0.00194 0.00581
Cl12 0.00173 -0.00280 0.00369
Cl13 -0.00032 -0.00122 0.00074
Cl14 0.02726 0.02851 0.00321
Cl15 -0.00080 0.00296 0.00045
Cl16 -0.00041 -0.00094 0.00041
Cl17 0.00020 0.00276 -0.00819
Cl18 0.00120 -0.00178 0.00032
Cl19 -0.00132 -0.00017 0.00075
Cl20 0.00164 -0.00283 -0.00097
Cl21 -0.01036 0.01413 -0.00909
Cl22 0.00084 0.00417 -0.00132
Cl23 0.00376 -0.01211 -0.00223
Cl24 -0.00042 0.00088 0.00028
Cl25 0.00115 -0.00045 -0.00002
Cl26 -0.00103 -0.00007 -0.00075
Cl27 -0.00079 0.00087 -0.00072
Cl28 0.00018 -0.01025 -0.00049
Cl29 0.00049 0.00230 -0.00022
Cl30 -0.00027 0.00223 -0.00145
Cl31 0.00111 -0.00187 0.00142
Cl32 -0.00010 -0.00593 0.00224
Cl33 0.00239 -0.00062 -0.00437
Zn1 -0.00041 -0.00227 0.00174
Zn2 -0.00159 0.00637 -0.00080
Zn3 0.00011 0.00416 -0.00326
Dy1 -0.00088 0.00708 -0.00015
Dy2 0.00004 0.00199 -0.00243
Dy3 -0.02127 0.03105 0.01325
Bi1 0.00175 -0.00290 -0.00015
Bi2 -0.01863 -0.12240 0.02461
Bi3 -0.00345 -0.00487 -0.00766
Bi4 0.00177 -0.00676 0.01049
Bi5 0.00025 0.00015 -0.00171
Bi6 -0.02108 0.04038 -0.02060

Bi2 moved by -0.00340 -0.01461 -0.00002
Cl1 0.00230 -0.00127 -0.00169
Cl2 0.00067 0.00085 0.00020
Cl3 -0.01744 -0.01711 0.03131
Cl4 -0.00098 -0.00036 -0.00087
Cl5 -0.00179 -0.00057 0.00101
Cl6 -0.00299 -0.00118 -0.00844
Cl7 -0.00037 0.00245 0.00109
Cl8 0.00037 0.00055 0.00169
Cl9 0.00010 -0.00030 0.00025
Cl10 -0.01748 -0.01499 -0.02165
Cl11 0.00051 0.00151 -0.00786
Cl12 0.00168 0.00128 0.00023
Cl13 -0.00017 -0.00110 0.00058
Cl14 -0.02666 -0.03565 -0.00768
Cl15 0.00060 -0.00274 -0.00003
Cl16 -0.00031 -0.00087 -0.00096
Cl17 -0.00111 -0.00175 0.00581
Cl18 0.00117 0.00015 -0.00276
Cl19 -0.00114 0.00027 -0.00072
Cl20 0.00115 -0.00069 -0.00141
Cl21 0.00998 -0.01359 0.00644
Cl22 0.00031 -0.00426 0.00059
Cl23 -0.00328 0.01281 -0.00169
Cl24 -0.00009 0.00017 0.00034
Cl25 0.00077 0.00430 0.00386
Cl26 -0.00098 0.00181 -0.00005
Cl27 -0.00088 0.00019 0.00068
Cl28 -0.00176 0.01088 0.00053
Cl29 0.00098 -0.00082 -0.00055
Cl30 -0.00014 0.00143 0.00060
Cl31 0.00116 0.00189 0.00335
Cl32 -0.00323 0.00792 -0.00054
Cl33 -0.00096 0.00253 0.00481
Zn1 -0.00136 0.00193 -0.00610
Zn2 0.00060 -0.00616 0.00032
Zn3 -0.00179 -0.00204 0.00071
Dy1 0.00137 -0.00439 -0.00075
Dy2 -0.00055 0.00073 0.00041
Dy3 0.01945 -0.03477 -0.01101
Bi1 0.00121 -0.00121 -0.00047
Bi2 0.02041 0.12341 -0.02015
Bi3 0.00051 0.00902 0.01220
Bi4 -0.00046 -0.00092 -0.00526
Bi5 0.00006 0.00057 -0.00242
Bi6 0.02061 -0.03989 0.02607

Bi2 moved by 0.00149 0.00360 0.01449
Cl1 0.00589 0.00319 0.00377
Cl2 0.00066 0.00151 -0.00067
Cl3 -0.05343 -0.01545 0.12757
Cl4 -0.00005 0.00040 -0.00068
Cl5 -0.00218 -0.00046 -0.00198
Cl6 -0.00157 0.00144 -0.00009
Cl7 -0.00034 0.00028 -0.00262
Cl8 0.00106 0.00078 -0.00029
Cl9 -0.00127 -0.00003 -0.00509
Cl10 0.01201 0.01242 0.02243
Cl11 0.00183 0.00013 0.00254
Cl12 0.00105 -0.00098 0.00236
Cl13 -0.00058 -0.00065 -0.00024
Cl14 0.01496 0.01027 0.00581
Cl15 -0.00034 0.00089 -0.00050
Cl16 -0.00069 -0.00089 -0.00249
Cl17 -0.00048 -0.00263 -0.00436
Cl18 0.00093 -0.00065 -0.00318
Cl19 -0.00129 0.00013 -0.00195
Cl20 0.00133 -0.00164 -0.00087
Cl21 0.01470 -0.00325 0.01728
Cl22 0.00309 0.00240 -0.00625
Cl23 0.00156 -0.00347 -0.00140
Cl24 0.00012 -0.00110 -0.00089
Cl25 0.00026 0.00013 0.00190
Cl26 -0.00039 -0.00098 -0.00146
Cl27 -0.00100 0.00032 -0.00346
Cl28 -0.00125 -0.00267 0.00031
Cl29 0.00127 0.00119 -0.00485
Cl30 0.00001 0.00107 -0.00322
Cl31 0.00111 -0.00093 0.00165
Cl32 -0.00148 0.00043 0.00552
Cl33 0.00146 -0.00033 -0.00125
Zn1 -0.00036 0.00224 0.00119
Zn2 0.00124 0.00206 -0.00292
Zn3 -0.00015 0.00155 0.00024
Dy1 0.00040 0.00360 0.00292
Dy2 -0.00040 -0.00028 0.00410
Dy3 -0.01419 0.01052 -0.00857
Bi1 0.00164 -0.00117 0.00977
Bi2 0.02859 -0.01495 -0.16202
Bi3 -0.00146 -0.00488 0.00854
Bi4 -0.00052 -0.00060 0.01493
Bi5 -0.00036 0.00103 0.00497
Bi6 -0.01140 0.00003 -0.01647

Bi2 moved by -0.00149 -0.00360 -0.01449
Cl1 -0.00487 -0.00488 -0.00448
Cl2 0.00084 0.00012 0.00122
Cl3 0.04945 0.01359 -0.12471
Cl4 -0.00024 -0.00306 0.00090
Cl5 -0.00131 -0.00129 0.00422
Cl6 0.00223 -0.00253 -0.00319
Cl7 -0.00004 0.00291 0.00272
Cl8 -0.00092 0.00031 0.00440
Cl9 0.00121 0.00093 0.00477
Cl10 -0.01374 -0.01334 -0.02288
Cl11 0.00090 -0.00058 -0.00466
Cl12 0.00234 -0.00054 0.00159
Cl13 0.00010 -0.00167 0.00156
Cl14 -0.01341 -0.01493 -0.00938
Cl15 0.00015 -0.00068 0.00091
Cl16 -0.00003 -0.00093 0.00194
Cl17 -0.00041 0.00372 0.00193
Cl18 0.00144 -0.00098 0.00071
Cl19 -0.00117 -0.00002 0.00200
Cl20 0.00147 -0.00187 -0.00148
Cl21 -0.01540 0.00393 -0.02015
Cl22 -0.00200 -0.00253 0.00562
Cl23 -0.00110 0.00418 -0.00253
Cl24 -0.00063 0.00214 0.00152
Cl25 0.00164 0.00370 0.00199
Cl26 -0.00163 0.00276 0.00067
Cl27 -0.00068 0.00073 0.00342
Cl28 -0.00033 0.00333 -0.00033
Cl29 0.00019 0.00027 0.00410
Cl30 -0.00042 0.00259 0.00239
Cl31 0.00117 0.00094 0.00315
Cl32 -0.00187 0.00155 -0.00379
Cl33 -0.00002 0.00225 0.00163
Zn1 -0.00141 -0.00251 -0.00560
Zn2 -0.00223 -0.00185 0.00239
Zn3 -0.00153 0.00056 -0.00284
Dy1 0.00008 -0.00094 -0.00375
Dy2 -0.00012 0.00297 -0.00611
Dy3 0.01222 -0.01416 0.01103
Bi1 0.00132 -0.00294 -0.01034
Bi2 -0.02362 0.01687 0.15999
Bi3 -0.00143 0.00923 -0.00392
Bi4 0.00187 -0.00718 -0.00978
Bi5 0.00067 -0.00029 -0.00912
Bi6 0.01123 0.00011 0.02227

Bi3 moved by 0.01500 0.00001 0.00001
Cl1 0.00144 -0.00081 0.00056
Cl2 0.00080 0.00199 -0.00073
Cl3 -0.00002 -0.00027 -0.00194
Cl4 0.02086 0.01480 -0.00086
Cl5 -0.00030 0.00011 0.00116
Cl6 0.02038 -0.00177 0.01132
Cl7 -0.00082 0.00475 0.00176
Cl8 -0.00009 0.00107 0.00196
Cl9 0.00009 0.00049 0.00004
Cl10 0.00077 -0.00241 -0.00079
Cl11 0.01526 0.00134 -0.00073
Cl12 0.00165 -0.00077 0.00216
Cl13 0.00036 -0.00197 0.00002
Cl14 0.00146 -0.00202 -0.00115
Cl15 0.05461 -0.00611 -0.00356
Cl16 0.00487 -0.00065 0.00136
Cl17 0.00107 0.00239 -0.00246
Cl18 0.00717 0.00304 -0.00330
Cl19 -0.00069 0.00017 0.00052
Cl20 0.00143 -0.00175 -0.00118
Cl21 -0.00032 0.00037 -0.00161
Cl22 0.01238 0.00194 -0.00809
Cl23 0.00193 0.00016 -0.00065
Cl24 0.00037 0.00112 -0.00004
Cl25 0.00096 0.00192 0.00195
Cl26 0.00134 0.00127 -0.00030
Cl27 0.00065 0.00164 0.00190
Cl28 0.00052 0.00159 0.00048
Cl29 0.00616 0.00129 -0.00208
Cl30 0.00005 0.00158 -0.00048
Cl31 0.00116 0.00001 0.00235
Cl32 -0.00181 0.00128 0.00103
Cl33 0.00079 0.00573 -0.00223
Zn1 -0.00088 -0.00016 -0.00217
Zn2 -0.00046 0.00014 -0.00031
Zn3 -0.00101 0.00097 -0.00141
Dy1 -0.01045 -0.01362 0.00147
Dy2 -0.00693 0.00239 0.00437
Dy3 -0.00128 -0.00295 0.00176
Bi1 0.00104 -0.00364 -0.00137
Bi2 -0.00088 -0.00140 0.00266
Bi3 -0.09287 0.01118 -0.00014
Bi4 -0.01752 -0.02691 0.00693
Bi5 -0.00553 -0.00343 -0.00075
Bi6 -0.01773 0.00589 -0.00740

Bi3 moved by -0.01500 -0.00001 -0.00001
Cl1 -0.00050 -0.00087 -0.00132
Cl2 0.00070 -0.00037 0.00129
Cl3 -0.00048 -0.00026 -0.00128
Cl4 -0.02109 -0.01697 0.00103
Cl5 -0.00321 -0.00189 0.00109
Cl6 -0.01967 0.00078 -0.01399
Cl7 0.00045 -0.00154 -0.00164
Cl8 0.00023 0.00001 0.00216
Cl9 -0.00014 0.00042 -0.00034
Cl10 -0.00269 0.00065 0.00016
Cl11 -0.01330 -0.00129 -0.00093
Cl12 0.00176 -0.00076 0.00178
Cl13 -0.00085 -0.00032 0.00131
Cl14 0.00035 -0.00194 -0.00232
Cl15 -0.05118 0.00478 0.00361
Cl16 -0.00556 -0.00114 -0.00201
Cl17 -0.00197 -0.00131 0.00008
Cl18 -0.00508 -0.00455 0.00071
Cl19 -0.00178 -0.00006 -0.00049
Cl20 0.00137 -0.00176 -0.00119
Cl21 -0.00046 0.00049 -0.00113
Cl22 -0.01118 -0.00222 0.00743
Cl23 -0.00148 0.00056 -0.00328
Cl24 -0.00087 -0.00011 0.00065
Cl25 0.00094 0.00193 0.00192
Cl26 -0.00335 0.00044 -0.00049
Cl27 -0.00232 -0.00057 -0.00192
Cl28 -0.00212 -0.00097 -0.00047
Cl29 -0.00466 0.00013 0.00122
Cl30 -0.00046 0.00207 -0.00037
Cl31 0.00112 0.00001 0.00243
Cl32 -0.00153 0.00071 0.00069
Cl33 0.00066 -0.00380 0.00261
Zn1 -0.00089 -0.00014 -0.00222
Zn2 -0.00054 0.00004 -0.00019
Zn3 -0.00066 0.00113 -0.00116
Dy1 0.01105 0.01638 -0.00233
Dy2 0.00647 0.00028 -0.00642
Dy3 -0.00072 -0.00069 0.00052
Bi1 0.00190 -0.00045 0.00077
Bi2 0.00249 0.00191 0.00153
Bi3 0.08714 -0.00625 0.00436
Bi4 0.01861 0.01903 -0.00167
Bi5 0.00579 0.00417 -0.00331
Bi6 0.01769 -0.00569 0.01312

Bi3 moved by 0.00340 0.01461 0.00002
Cl1 0.00074 0.00296 -0.00076
Cl2 0.00085 -0.00102 0.00114
Cl3 -0.00050 -0.00007 -0.00120
Cl4 0.03065 0.03253 -0.00126
Cl5 0.00003 -0.00348 0.00569
Cl6 0.00770 0.00758 0.00495
Cl7 0.00110 -0.00837 0.00054
Cl8 0.00039 -0.00063 0.00292
Cl9 0.00015 -0.00006 0.00005
Cl10 -0.00196 0.00215 -0.00259
Cl11 -0.00298 0.00695 -0.00318
Cl12 0.00186 -0.00082 0.00176
Cl13 -0.00092 0.00300 0.00044
Cl14 0.00243 -0.00283 0.00017
Cl15 -0.00593 0.00831 0.00069
Cl16 0.00086 0.00646 0.00207
Cl17 0.00051 -0.00437 0.00277
Cl18 0.00119 0.00205 0.00358
Cl19 -0.00133 0.00211 0.00011
Cl20 0.00127 -0.00182 -0.00158
Cl21 -0.00053 0.00032 -0.00066
Cl22 0.01906 0.01910 -0.02055
Cl23 0.00082 -0.00254 -0.00258
Cl24 0.00164 -0.00107 -0.00136
Cl25 0.00120 0.00217 0.00121
Cl26 0.00429 -0.01195 -0.00083
Cl27 -0.00033 -0.00092 -0.00401
Cl28 0.00143 -0.00288 -0.00385
Cl29 0.00972 0.00650 -0.00904
Cl30 0.00071 -0.00042 -0.00248
Cl31 0.00107 0.00012 0.00196
Cl32 -0.00132 -0.00035 -0.00036
Cl33 0.00184 -0.00714 -0.00004
Zn1 -0.00050 0.00021 -0.00062
Zn2 -0.00087 0.00015 0.00080
Zn3 -0.00083 0.00070 -0.00075
Dy1 -0.02158 0.03813 -0.00400
Dy2 0.00024 -0.00076 -0.01048
Dy3 -0.00282 0.00824 -0.00046
Bi1 -0.00124 0.00574 -0.00172
Bi2 -0.00014 -0.00690 -0.00312
Bi3 -0.01361 -0.12624 0.00137
Bi4 -0.02487 0.03986 0.01188
Bi5 -0.00813 -0.01058 0.01583
Bi6 -0.00138 -0.00010 0.01752

Bi3 moved by -0.00340 -0.01461 -0.00002
Cl1 0.00020 -0.00467 0.00000
Cl2 0.00064 0.00266 -0.00059
Cl3 0.00000 -0.00046 -0.00202
Cl4 -0.02942 -0.03176 0.00115
Cl5 -0.00349 0.00172 -0.00340
Cl6 -0.00710 -0.00867 -0.00798
Cl7 -0.00146 0.01154 -0.00042
Cl8 -0.00025 0.00173 0.00120
Cl9 -0.00020 0.00098 -0.00034
Cl10 0.00006 -0.00395 0.00198
Cl11 0.00558 -0.00724 0.00118
Cl12 0.00154 -0.00071 0.00218
Cl13 0.00044 -0.00533 0.00089
Cl14 -0.00062 -0.00113 -0.00366
Cl15 0.00574 -0.00813 -0.00028
Cl16 -0.00159 -0.00825 -0.00268
Cl17 -0.00142 0.00543 -0.00515
Cl18 0.00116 -0.00356 -0.00610
Cl19 -0.00114 -0.00202 -0.00008
Cl20 0.00153 -0.00169 -0.00079
Cl21 -0.00025 0.00053 -0.00208
Cl22 -0.01864 -0.02150 0.02127
Cl23 -0.00038 0.00330 -0.00134
Cl24 -0.00217 0.00210 0.00199
Cl25 0.00070 0.00168 0.00267
Cl26 -0.00631 0.01368 0.00003
Cl27 -0.00135 0.00196 0.00396
Cl28 -0.00299 0.00353 0.00381
Cl29 -0.00846 -0.00547 0.00806
Cl30 -0.00113 0.00409 0.00166
Cl31 0.00120 -0.00010 0.00283
Cl32 -0.00203 0.00237 0.00209
Cl33 -0.00040 0.00903 0.00043
Zn1 -0.00128 -0.00050 -0.00380
Zn2 -0.00013 0.00003 -0.00131
Zn3 -0.00084 0.00141 -0.00183
Dy1 0.02182 -0.03525 0.00313
Dy2 -0.00074 0.00341 0.00851
Dy3 0.00081 -0.01192 0.00277
Bi1 0.00419 -0.00986 0.00111
Bi2 0.00175 0.00748 0.00733
Bi3 0.01013 0.12961 0.00235
Bi4 0.02643 -0.04776 -0.00666
Bi5 0.00854 0.01141 -0.02009
Bi6 0.00131 0.00023 -0.01193

Bi3 moved by 0.00149 0.00360 0.01449
Cl1 -0.00028 0.00209 -0.00241
Cl2 0.00030 0.00319 -0.00043
Cl3 0.00127 0.00067 -0.00585
Cl4 0.00714 0.01064 0.00507
Cl5 -0.00138 0.00141 0.00361
Cl6 0.03101 0.00140 0.03541
Cl7 0.00102 0.00159 0.00422
Cl8 0.00072 0.00141 0.00046
Cl9 -0.00055 0.00099 -0.00366
Cl10 -0.00145 0.00128 -0.00532
Cl11 -0.00943 0.00325 0.01515
Cl12 0.00292 -0.00045 -0.00129
Cl13 -0.00030 -0.00076 -0.00114
Cl14 0.00115 -0.00100 -0.00094
Cl15 -0.00216 -0.00042 0.00553
Cl16 -0.00416 -0.00101 -0.00738
Cl17 0.00054 -0.00017 0.00547
Cl18 0.00423 0.00531 0.00769
Cl19 -0.00211 -0.00034 -0.00607
Cl20 0.00015 -0.00255 -0.00395
Cl21 -0.00174 0.00210 -0.00149
Cl22 -0.00635 -0.00974 0.01849
Cl23 0.00326 -0.00626 -0.00230
Cl24 0.00032 -0.00432 -0.00179
Cl25 0.00218 0.00281 -0.00147
Cl26 -0.00108 -0.00005 0.00109
Cl27 0.00071 -0.00205 0.00201
Cl28 0.00016 -0.00340 0.00193
Cl29 0.00865 0.00186 0.00022
Cl30 0.00076 0.00073 -0.00443
Cl31 0.00103 -0.00021 0.00029
Cl32 -0.00127 -0.00144 -0.00325
Cl33 0.00054 -0.00259 0.00550
Zn1 -0.00117 -0.00114 0.00449
Zn2 -0.00116 0.00088 0.00570
Zn3 0.00030 0.00123 0.00555
Dy1 -0.00319 0.00482 -0.02216
Dy2 0.00356 -0.00798 0.00846
Dy3 -0.00094 0.00352 -0.00174
Bi1 -0.00008 -0.00131 0.00331
Bi2 0.00113 -0.01161 0.00948
Bi3 -0.01074 -0.02922 -0.09076
Bi4 -0.00049 0.00691 -0.02138
Bi5 -0.00519 0.01066 0.01644
Bi6 -0.01782 0.01931 0.02365

Bi3 moved by -0.00149 -0.00360 -0.01449
Cl1 0.00123 -0.00378 0.00165
Cl2 0.00120 -0.00158 0.00097
Cl3 -0.00178 -0.00119 0.00264
Cl4 -0.00751 -0.01327 -0.00497
Cl5 -0.00211 -0.00319 -0.00142
Cl6 -0.02870 -0.00196 -0.03498
Cl7 -0.00139 0.00158 -0.00418
Cl8 -0.00058 -0.00033 0.00365
Cl9 0.00050 -0.00008 0.00335
Cl10 -0.00045 -0.00306 0.00473
Cl11 0.01170 -0.00334 -0.01698
Cl12 0.00048 -0.00108 0.00525
Cl13 -0.00019 -0.00156 0.00248
Cl14 0.00066 -0.00294 -0.00252
Cl15 0.00179 0.00061 -0.00508
Cl16 0.00355 -0.00079 0.00671
Cl17 -0.00144 0.00122 -0.00781
Cl18 -0.00201 -0.00684 -0.01038
Cl19 -0.00034 0.00045 0.00614
Cl20 0.00265 -0.00095 0.00159
Cl21 0.00096 -0.00123 -0.00123
Cl22 0.00750 0.00951 -0.01936
Cl23 -0.00279 0.00695 -0.00161
Cl24 -0.00083 0.00540 0.00242
Cl25 -0.00028 0.00103 0.00534
Cl26 -0.00092 0.00180 -0.00189
Cl27 -0.00241 0.00313 -0.00210
Cl28 -0.00174 0.00403 -0.00188
Cl29 -0.00737 -0.00080 -0.00136
Cl30 -0.00118 0.00295 0.00360
Cl31 0.00124 0.00024 0.00450
Cl32 -0.00207 0.00343 0.00499
Cl33 0.00091 0.00447 -0.00507
Zn1 -0.00060 0.00084 -0.00890
Zn2 0.00016 -0.00070 -0.00622
Zn3 -0.00197 0.00087 -0.00815
Dy1 0.00379 -0.00223 0.02136
Dy2 -0.00417 0.01082 -0.01049
Dy3 -0.00106 -0.00714 0.00393
Bi1 0.00305 -0.00281 -0.00385
Bi2 0.00048 0.01208 -0.00530
Bi3 0.00714 0.03286 0.09228
Bi4 0.00182 -0.01440 0.02678
Bi5 0.00557 -0.01010 -0.02076
Bi6 0.01753 -0.01890 -0.01787

Bi4 moved by 0.01500 0.00001 0.00001
Cl1 0.00095 0.00016 0.00071
Cl2 0.00121 0.00111 -0.00013
Cl3 -0.00019 -0.00028 -0.00173
Cl4 0.00083 0.00583 -0.00013
Cl5 -0.00027 0.00063 0.00317
Cl6 0.00191 0.00109 -0.00009
Cl7 0.00827 0.00134 0.00295
Cl8 0.00005 0.00060 0.00235
Cl9 0.00013 0.00033 0.00010
Cl10 -0.00118 -0.00087 -0.00027
Cl11 0.00230 0.00007 -0.00258
Cl12 0.00178 -0.00072 0.00181
Cl13 0.00077 -0.00069 -0.00042
Cl14 0.00192 -0.00199 -0.00125
Cl15 0.02125 0.01222 -0.00128
Cl16 0.00053 -0.00005 -0.00086
Cl17 0.01205 0.00614 0.00682
Cl18 0.00130 0.00045 -0.00006
Cl19 -0.00137 0.00059 -0.00046
Cl20 0.00130 -0.00178 -0.00141
Cl21 0.00034 0.00032 -0.00322
Cl22 0.01310 0.00777 -0.01061
Cl23 0.00094 0.00082 -0.00111
Cl24 0.00038 -0.00007 -0.00032
Cl25 0.00098 0.00198 0.00198
Cl26 0.04842 -0.00664 -0.00215
Cl27 0.00698 -0.00091 0.00147
Cl28 0.00067 0.00247 -0.00153
Cl29 0.00880 0.00316 -0.00579
Cl30 0.00090 0.00102 -0.00030
Cl31 0.00118 -0.00001 0.00227
Cl32 -0.00164 0.00131 0.00038
Cl33 0.01031 0.00405 -0.00233
Zn1 -0.00102 -0.00001 -0.00206
Zn2 -0.00065 -0.00003 0.00007
Zn3 -0.00073 0.00104 -0.00084
Dy1 -0.01469 -0.01945 -0.00170
Dy2 -0.00053 -0.00073 -0.00117
Dy3 -0.00639 -0.01024 0.00148
Bi1 -0.00092 -0.00363 -0.00077
Bi2 -0.00266 0.00220 0.00076
Bi3 -0.01947 -0.01994 0.00845
Bi4 -0.08491 0.01101 0.00038
Bi5 -0.01248 0.00330 0.00683
Bi6 -0.00042 -0.00297 0.00259

Bi4 moved by -0.01500 -0.00001 -0.00001
Cl1 0.00000 -0.00184 -0.00148
Cl2 0.00029 0.00050 0.00067
Cl3 -0.00030 -0.00024 -0.00149
Cl4 -0.00114 -0.00850 0.00035
Cl5 -0.00320 -0.00236 -0.00091
Cl6 -0.00127 -0.00220 -0.00313
Cl7 -0.00859 0.00170 -0.00293
Cl8 0.00009 0.00047 0.00176
Cl9 -0.00018 0.00059 -0.00040
Cl10 -0.00072 -0.00091 -0.00037
Cl11 0.00044 -0.00051 0.00049
Cl12 0.00163 -0.00081 0.00213
Cl13 -0.00125 -0.00163 0.00175
Cl14 -0.00012 -0.00195 -0.00223
Cl15 -0.02133 -0.01155 0.00166
Cl16 -0.00126 -0.00178 0.00031
Cl17 -0.01286 -0.00506 -0.00878
Cl18 0.00109 -0.00209 -0.00239
Cl19 -0.00109 -0.00049 0.00051
Cl20 0.00150 -0.00173 -0.00096
Cl21 -0.00114 0.00055 0.00050
Cl22 -0.01283 -0.00737 0.01048
Cl23 -0.00047 -0.00014 -0.00279
Cl24 -0.00089 0.00112 0.00094
Cl25 0.00092 0.00187 0.00189
Cl26 -0.04705 0.00686 0.00112
Cl27 -0.00860 0.00198 -0.00166
Cl28 -0.00224 -0.00181 0.00151
Cl29 -0.00764 -0.00157 0.00494
Cl30 -0.00133 0.00265 -0.00055
Cl31 0.00110 0.00004 0.00252
Cl32 -0.00170 0.00068 0.00135
Cl33 -0.00881 -0.00225 0.00281
Zn1 -0.00076 -0.00028 -0.00234
Zn2 -0.00035 0.00021 -0.00058
Zn3 -0.00095 0.00106 -0.00174
Dy1 0.01492 0.02204 0.00084
Dy2 0.00001 0.00345 -0.00084
Dy3 0.00438 0.00665 0.00068
Bi1 0.00385 -0.00047 0.00023
Bi2 0.00429 -0.00173 0.00347
Bi3 0.01666 0.02426 -0.00383
Bi4 0.08374 -0.01808 0.00445
Bi5 0.01291 -0.00260 -0.01106
Bi6 0.00022 0.00325 0.00309

Bi4 moved by 0.00340 0.01461 0.00002
Cl1 -0.00042 -0.00273 -0.00081
Cl2 0.00209 -0.00024 -0.00127
Cl3 0.00017 0.00010 -0.00244
Cl4 0.00185 -0.01265 0.00083
Cl5 -0.00070 -0.00406 -0.00316
Cl6 0.00325 -0.00440 -0.00638
Cl7 0.00863 0.00707 0.00181
Cl8 0.00026 -0.00021 0.00135
Cl9 -0.00033 0.00091 -0.00119
Cl10 -0.00073 -0.00099 -0.00075
Cl11 0.00489 -0.01021 -0.00348
Cl12 0.00159 -0.00077 0.00228
Cl13 -0.00014 -0.00318 0.00132
Cl14 0.00011 0.00144 -0.00055
Cl15 0.03160 0.02269 -0.00233
Cl16 0.00160 -0.00290 0.00317
Cl17 0.00542 0.01596 0.00126
Cl18 0.00232 -0.00917 -0.00048
Cl19 -0.00098 -0.00075 0.00095
Cl20 0.00149 -0.00172 -0.00093
Cl21 -0.00028 0.00256 -0.00184
Cl22 -0.00240 0.00451 0.00356
Cl23 0.00274 -0.00316 0.00076
Cl24 -0.00040 0.00430 0.00045
Cl25 0.00088 0.00173 0.00222
Cl26 -0.00561 0.01082 0.00015
Cl27 0.00089 0.00642 0.00198
Cl28 0.00096 -0.00322 0.00448
Cl29 -0.00091 0.00316 0.00417
Cl30 -0.00057 0.00398 0.00065
Cl31 0.00113 0.00019 0.00251
Cl32 -0.00153 -0.00003 0.00162
Cl33 0.01393 0.01939 -0.00365
Zn1 -0.00115 -0.00093 -0.00243
Zn2 -0.00030 0.00012 -0.00089
Zn3 -0.00105 0.00107 -0.00197
Dy1 -0.02239 0.04228 0.00068
Dy2 -0.00156 0.00966 -0.00136
Dy3 -0.00870 -0.01575 -0.01515
Bi1 -0.00046 -0.00913 0.00952
Bi2 0.00012 -0.00227 0.00583
Bi3 -0.02814 0.04625 0.00456
Bi4 -0.00453 -0.12547 0.00284
Bi5 0.00090 -0.00183 -0.01304
Bi6 -0.00353 0.01114 0.00514

Bi4 moved by -0.00340 -0.01461 -0.00002
Cl1 0.00136 0.00107 0.00004
Cl2 -0.00060 0.00185 0.00183
Cl3 -0.00067 -0.00062 -0.00078
Cl4 -0.00213 0.01005 -0.00061
Cl5 -0.00280 0.00230 0.00543
Cl6 -0.00256 0.00331 0.00316
Cl7 -0.00924 -0.00487 -0.00238
Cl8 -0.00011 0.00129 0.00276
Cl9 0.00028 0.00000 0.00089
Cl10 -0.00117 -0.00077 0.00010
Cl11 -0.00215 0.00976 0.00134
Cl12 0.00181 -0.00076 0.00165
Cl13 -0.00035 0.00091 -0.00001
Cl14 0.00170 -0.00541 -0.00295
Cl15 -0.03038 -0.01973 0.00260
Cl16 -0.00231 0.00110 -0.00370
Cl17 -0.00632 -0.01500 -0.00346
Cl18 0.00005 0.00754 -0.00194
Cl19 -0.00148 0.00087 -0.00092
Cl20 0.00130 -0.00180 -0.00144
Cl21 -0.00051 -0.00171 -0.00087
Cl22 0.00340 -0.00441 -0.00421
Cl23 -0.00229 0.00386 -0.00470
Cl24 -0.00010 -0.00328 0.00018
Cl25 0.00102 0.00212 0.00165
Cl26 0.00355 -0.00911 -0.00095
Cl27 -0.00259 -0.00534 -0.00211
Cl28 -0.00256 0.00385 -0.00450
Cl29 0.00235 -0.00162 -0.00501
Cl30 0.00015 -0.00033 -0.00152
Cl31 0.00115 -0.00017 0.00228
Cl32 -0.00181 0.00203 0.00010
Cl33 -0.01294 -0.01920 0.00510
Zn1 -0.00062 0.00064 -0.00195
Zn2 -0.00071 0.00006 0.00040
Zn3 -0.00062 0.00103 -0.00060
Dy1 0.02318 -0.03989 -0.00156
Dy2 0.00104 -0.00699 -0.00069
Dy3 0.00677 0.01230 0.01744
Bi1 0.00343 0.00510 -0.01013
Bi2 0.00152 0.00272 -0.00165
Bi3 0.02486 -0.04178 0.00012
Bi4 0.00528 0.11745 0.00202
Bi5 -0.00055 0.00248 0.00895
Bi6 0.00336 -0.01089 0.00059

Bi4 moved by 0.00149 0.00360 0.01449
Cl1 -0.00010 -0.00359 -0.00028
Cl2 0.00125 -0.00125 -0.00037
Cl3 0.00163 -0.00004 -0.00660
Cl4 0.00058 -0.00773 0.00199
Cl5 -0.00098 -0.00302 0.00159
Cl6 0.00152 -0.00151 0.00255
Cl7 0.01026 0.00235 0.01549
Cl8 0.00166 -0.00133 0.00041
Cl9 -0.00123 0.00091 -0.00528
Cl10 -0.00148 -0.00329 -0.00150
Cl11 0.00090 -0.00194 0.00319
Cl12 0.00270 0.00001 -0.00094
Cl13 -0.00221 0.00300 -0.00034
Cl14 0.00151 -0.00256 -0.00409
Cl15 0.00601 0.00592 0.00503
Cl16 0.00016 0.00104 0.00332
Cl17 0.01646 0.01757 0.02160
Cl18 0.00281 -0.00422 0.00396
Cl19 -0.00119 0.00049 -0.00313
Cl20 0.00030 -0.00214 -0.00362
Cl21 0.00058 -0.00004 -0.00661
Cl22 -0.01142 -0.00181 0.02015
Cl23 0.00110 0.00351 -0.00211
Cl24 0.00043 0.00032 -0.00122
Cl25 0.00220 0.00346 -0.00157
Cl26 0.00040 0.00142 0.00550
Cl27 -0.00811 0.00391 -0.00664
Cl28 -0.00204 0.00291 0.00344
Cl29 0.00411 0.00562 0.00584
Cl30 -0.00111 0.00177 -0.00617
Cl31 0.00079 0.00088 0.00045
Cl32 -0.00205 0.00245 -0.00307
Cl33 -0.00371 -0.00284 0.01875
Zn1 -0.00038 -0.00126 0.00479
Zn2 -0.00090 -0.00075 0.00517
Zn3 -0.00066 -0.00017 0.00453
Dy1 -0.00868 0.01616 -0.02572
Dy2 -0.00153 0.00297 -0.00199
Dy3 -0.00455 -0.02740 0.01453
Bi1 -0.00021 0.00547 0.01454
Bi2 -0.00380 0.00853 0.01358
Bi3 -0.00455 0.02019 -0.02345
Bi4 -0.00626 -0.03220 -0.07784
Bi5 0.00938 -0.01395 0.00979
Bi6 0.00040 0.00217 0.00236

Bi4 moved by -0.00149 -0.00360 -0.01449
Cl1 0.00104 0.00187 -0.00047
Cl2 0.00025 0.00289 0.00091
Cl3 -0.00213 -0.00049 0.00339
Cl4 -0.00085 0.00510 -0.00178
Cl5 -0.00252 0.00128 0.00061
Cl6 -0.00086 0.00043 -0.00571
Cl7 -0.01091 -0.00003 -0.01609
Cl8 -0.00153 0.00243 0.00369
Cl9 0.00118 0.00000 0.00498
Cl10 -0.00040 0.00149 0.00088
Cl11 0.00183 0.00151 -0.00523
Cl12 0.00070 -0.00153 0.00489
Cl13 0.00174 -0.00535 0.00165
Cl14 0.00030 -0.00138 0.00060
Cl15 -0.00624 -0.00557 -0.00467
Cl16 -0.00088 -0.00288 -0.00390
Cl17 -0.01614 -0.01605 -0.02123
Cl18 -0.00045 0.00260 -0.00647
Cl19 -0.00127 -0.00038 0.00316
Cl20 0.00250 -0.00137 0.00126
Cl21 -0.00136 0.00090 0.00389
Cl22 0.01204 0.00209 -0.02060
Cl23 -0.00063 -0.00279 -0.00178
Cl24 -0.00095 0.00071 0.00186
Cl25 -0.00030 0.00039 0.00545
Cl26 -0.00261 0.00032 -0.00627
Cl27 0.00665 -0.00288 0.00625
Cl28 0.00045 -0.00225 -0.00339
Cl29 -0.00278 -0.00406 -0.00682
Cl30 0.00071 0.00189 0.00535
Cl31 0.00149 -0.00086 0.00434
Cl32 -0.00130 -0.00044 0.00481
Cl33 0.00514 0.00455 -0.01828
Zn1 -0.00140 0.00097 -0.00921
Zn2 -0.00010 0.00094 -0.00569
Zn3 -0.00101 0.00228 -0.00712
Dy1 0.00924 -0.01334 0.02506
Dy2 0.00102 -0.00027 0.00004
Dy3 0.00252 0.02354 -0.01225
Bi1 0.00318 -0.00967 -0.01519
Bi2 0.00539 -0.00799 -0.00936
Bi3 0.00175 -0.01610 0.02802
Bi4 0.00730 0.02450 0.08115
Bi5 -0.00924 0.01487 -0.01398
Bi6 -0.00059 -0.00188 0.00322

Bi5 moved by 0.01500 0.00001 0.00001
Cl1 0.00047 -0.00076 -0.00025
Cl2 0.00258 0.00687 -0.00024
Cl3 -0.00031 -0.00027 -0.00142
Cl4 0.00056 -0.00004 -0.00066
Cl5 -0.00137 0.00104 0.00277
Cl6 0.00073 -0.00024 -0.00023
Cl7 0.00095 0.00345 -0.00098
Cl8 -0.00008 0.00065 0.00092
Cl9 0.00231 0.00194 0.00061
Cl10 -0.00098 -0.00090 -0.00012
Cl11 0.00119 0.00008 -0.00066
Cl12 0.00184 -0.00086 0.00191
Cl13 0.02335 0.00156 0.00272
Cl14 0.00098 -0.00208 -0.00170
Cl15 0.00163 -0.00086 -0.00089
Cl16 0.01077 0.00311 0.00626
Cl17 -0.00055 0.00048 -0.00154
Cl18 0.00230 0.00079 0.00062
Cl19 0.00306 0.00084 -0.00112
Cl20 0.00105 -0.00230 -0.00243
Cl21 -0.00036 0.00040 -0.00143
Cl22 0.00213 -0.00091 0.00202
Cl23 0.00016 0.00047 -0.00195
Cl24 0.02235 0.01626 0.00316
Cl25 0.00070 0.00083 0.00395
Cl26 -0.00019 0.00170 -0.00230
Cl27 0.03288 -0.01186 0.01514
Cl28 -0.00076 0.00053 -0.00023
Cl29 0.02639 0.00562 -0.02231
Cl30 0.00825 0.00610 -0.00006
Cl31 0.00323 -0.00096 0.00135
Cl32 -0.00174 0.00085 0.00068
Cl33 0.00055 0.00179 -0.00043
Zn1 -0.00774 -0.00129 -0.00793
Zn2 0.00015 0.00187 0.00023
Zn3 -0.00285 0.00027 0.00035
Dy1 0.00033 -0.00129 -0.00051
Dy2 -0.01380 -0.01600 -0.00627
Dy3 -0.00098 -0.00177 0.00164
Bi1 -0.01197 -0.01872 -0.00427
Bi2 0.00078 0.00035 0.00155
Bi3 -0.00711 -0.00516 -0.00091
Bi4 -0.01207 -0.00016 0.01264
Bi5 -0.08904 0.00896 0.00023
Bi6 0.00026 -0.00034 0.00208

Bi5 moved by -0.01500 -0.00001 -0.00001
Cl1 0.00048 -0.00093 -0.00050
Cl2 -0.00107 -0.00526 0.00079
Cl3 -0.00019 -0.00025 -0.00180
Cl4 -0.00085 -0.00258 0.00088
Cl5 -0.00213 -0.00281 -0.00056
Cl6 -0.00007 -0.00084 -0.00295
Cl7 -0.00130 -0.00026 0.00106
Cl8 0.00021 0.00043 0.00320
Cl9 -0.00235 -0.00099 -0.00092
Cl10 -0.00091 -0.00088 -0.00051
Cl11 0.00153 -0.00051 -0.00141
Cl12 0.00157 -0.00067 0.00202
Cl13 -0.02562 -0.00311 -0.00168
Cl14 0.00083 -0.00186 -0.00177
Cl15 -0.00182 0.00107 0.00129
Cl16 -0.01157 -0.00475 -0.00677
Cl17 -0.00035 0.00058 -0.00081
Cl18 0.00006 -0.00243 -0.00312
Cl19 -0.00559 -0.00068 0.00112
Cl20 0.00175 -0.00121 0.00008
Cl21 -0.00042 0.00046 -0.00131
Cl22 -0.00097 0.00082 -0.00272
Cl23 0.00030 0.00025 -0.00196
Cl24 -0.02296 -0.01577 -0.00267
Cl25 0.00120 0.00301 -0.00005
Cl26 -0.00182 0.00002 0.00151
Cl27 -0.03286 0.01162 -0.01399
Cl28 -0.00083 0.00011 0.00026
Cl29 -0.02512 -0.00425 0.02247
Cl30 -0.00828 -0.00254 -0.00098
Cl31 -0.00096 0.00097 0.00343
Cl32 -0.00160 0.00114 0.00106
Cl33 0.00089 0.00011 0.00084
Zn1 0.00589 0.00098 0.00348
Zn2 -0.00116 -0.00168 -0.00074
Zn3 0.00124 0.00185 -0.00289
Dy1 0.00018 0.00399 -0.00034
Dy2 0.01351 0.01882 0.00434
Dy3 -0.00101 -0.00188 0.00060
Bi1 0.01487 0.01456 0.00375
Bi2 0.00083 0.00014 0.00265
Bi3 0.00420 0.00931 0.00544
Bi4 0.01333 -0.00752 -0.00741
Bi5 0.08940 -0.00719 -0.00595
Bi6 -0.00043 0.00061 0.00354

Bi5 moved by 0.00340 0.01461 0.00002
Cl1 0.00048 -0.00047 -0.00054
Cl2 0.00253 -0.00921 0.00159
Cl3 -0.00009 -0.00027 -0.00219
Cl4 0.00193 -0.00261 -0.00220
Cl5 -0.00048 -0.00976 0.00262
Cl6 0.00015 -0.00056 -0.00252
Cl7 0.00206 -0.00071 0.00355
Cl8 0.00377 -0.01263 0.00175
Cl9 0.00143 0.00015 -0.00361
Cl10 -0.00121 -0.00053 -0.00083
Cl11 0.00145 -0.00076 -0.00230
Cl12 0.00093 0.00004 0.00474
Cl13 -0.00209 0.00290 0.00084
Cl14 0.00091 -0.00221 -0.00163
Cl15 -0.00051 0.00408 -0.00030
Cl16 0.01699 0.01632 0.01114
Cl17 0.00003 0.00059 0.00043
Cl18 0.00212 -0.00451 -0.00596
Cl19 0.00397 0.00273 0.00526
Cl20 0.00233 -0.00016 0.00088
Cl21 -0.00038 0.00012 -0.00116
Cl22 0.00022 0.00335 0.00053
Cl23 0.00021 0.00021 -0.00176
Cl24 0.03233 0.03471 0.00455
Cl25 0.00160 0.00384 0.00052
Cl26 -0.00103 -0.00083 0.00024
Cl27 -0.01292 0.01501 -0.00544
Cl28 -0.00053 -0.00015 -0.00004
Cl29 0.01219 0.01504 -0.01405
Cl30 -0.00124 0.00573 -0.00155
Cl31 0.00070 0.00585 0.00171
Cl32 -0.00170 0.00121 0.00156
Cl33 0.00089 -0.00008 0.00136
Zn1 -0.00049 -0.00277 0.00380
Zn2 -0.00013 -0.00339 -0.00221
Zn3 -0.00556 -0.00641 -0.01107
Dy1 -0.00168 0.01004 -0.00059
Dy2 -0.01763 0.04216 -0.00905
Dy3 -0.00114 -0.00069 -0.00038
Bi1 -0.02360 0.03601 0.00629
Bi2 0.00069 0.00009 0.00269
Bi3 -0.00646 -0.00974 0.01498
Bi4 0.00065 -0.00580 -0.00929
Bi5 -0.01178 -0.12557 0.00330
Bi6 0.00008 -0.00036 0.00433

Bi5 moved by -0.00340 -0.01461 -0.00002
Cl1 0.00046 -0.00122 -0.00021
Cl2 -0.00104 0.01077 -0.00103
Cl3 -0.00041 -0.00026 -0.00103
Cl4 -0.00221 -0.00001 0.00241
Cl5 -0.00301 0.00799 -0.00043
Cl6 0.00051 -0.00051 -0.00065
Cl7 -0.00245 0.00387 -0.00349
Cl8 -0.00363 0.01369 0.00237
Cl9 -0.00151 0.00075 0.00331
Cl10 -0.00068 -0.00125 0.00019
Cl11 0.00127 0.00032 0.00023
Cl12 0.00247 -0.00156 -0.00077
Cl13 0.00159 -0.00507 0.00046
Cl14 0.00090 -0.00173 -0.00184
Cl15 0.00031 -0.00384 0.00070
Cl16 -0.01712 -0.01617 -0.01062
Cl17 -0.00093 0.00046 -0.00276
Cl18 0.00026 0.00287 0.00345
Cl19 -0.00632 -0.00232 -0.00532
Cl20 0.00047 -0.00334 -0.00324
Cl21 -0.00040 0.00074 -0.00157
Cl22 0.00093 -0.00341 -0.00121
Cl23 0.00024 0.00050 -0.00216
Cl24 -0.03449 -0.03721 -0.00470
Cl25 0.00030 0.00003 0.00334
Cl26 -0.00097 0.00253 -0.00102
Cl27 0.01150 -0.01406 0.00556
Cl28 -0.00105 0.00079 0.00007
Cl29 -0.01066 -0.01339 0.01336
Cl30 0.00086 -0.00214 0.00065
Cl31 0.00158 -0.00582 0.00308
Cl32 -0.00165 0.00079 0.00018
Cl33 0.00055 0.00196 -0.00094
Zn1 -0.00124 0.00252 -0.00815
Zn2 -0.00086 0.00354 0.00169
Zn3 0.00383 0.00843 0.00842
Dy1 0.00218 -0.00732 -0.00022
Dy2 0.01687 -0.03919 0.00704
Dy3 -0.00085 -0.00295 0.00260
Bi1 0.02675 -0.04020 -0.00689
Bi2 0.00092 0.00041 0.00149
Bi3 0.00351 0.01379 -0.01035
Bi4 0.00062 -0.00182 0.01439
Bi5 0.01284 0.12741 -0.00768
Bi6 -0.00024 0.00062 0.00130

Bi5 moved by 0.00149 0.00360 0.01449
Cl1 0.00005 -0.00015 -0.00153
Cl2 0.00178 -0.00390 0.00170
Cl3 0.00093 0.00006 -0.00496
Cl4 0.00032 -0.00481 0.00012
Cl5 -0.00029 -0.00380 0.00774
Cl6 0.00045 -0.00236 -0.00767
Cl7 0.00024 0.00351 0.00347
Cl8 -0.00043 -0.00282 0.00424
Cl9 0.00065 -0.00309 0.00187
Cl10 -0.00223 -0.00083 -0.00344
Cl11 0.00243 -0.00206 -0.00433
Cl12 0.00291 0.00034 -0.00062
Cl13 0.00183 0.00513 0.00731
Cl14 0.00100 -0.00272 -0.00311
Cl15 0.00083 0.00056 -0.00155
Cl16 0.01395 0.01543 0.02286
Cl17 -0.00099 0.00169 -0.00578
Cl18 0.00158 -0.00305 0.00154
Cl19 -0.00362 0.00288 0.00542
Cl20 0.00025 -0.00114 -0.00269
Cl21 -0.00070 0.00043 -0.00334
Cl22 0.00008 0.00024 -0.00345
Cl23 0.00076 0.00015 -0.00345
Cl24 0.01403 0.01066 0.00729
Cl25 0.00249 0.00347 -0.00217
Cl26 -0.00168 0.00389 -0.00008
Cl27 0.02211 -0.00907 0.02787
Cl28 -0.00063 0.00066 -0.00236
Cl29 -0.03238 -0.00779 0.05273
Cl30 -0.00410 -0.00381 0.00325
Cl31 0.00134 0.00172 -0.00262
Cl32 -0.00147 0.00102 -0.00336
Cl33 0.00083 0.00299 -0.00165
Zn1 -0.00177 0.00510 0.00912
Zn2 -0.00142 -0.00162 0.00500
Zn3 -0.00036 -0.00533 0.00441
Dy1 -0.00036 0.00180 -0.00282
Dy2 -0.01046 0.00724 -0.02399
Dy3 -0.00107 -0.00367 0.00821
Bi1 -0.01045 0.01707 -0.01776
Bi2 0.00067 0.00057 0.00919
Bi3 -0.00174 0.01641 0.01945
Bi4 0.00875 -0.01715 0.01434
Bi5 -0.00318 -0.02520 -0.12672
Bi6 -0.00093 0.00133 0.01235

Bi5 moved by -0.00149 -0.00360 -0.01449
Cl1 0.00089 -0.00154 0.00078
Cl2 -0.00028 0.00552 -0.00114
Cl3 -0.00142 -0.00059 0.00173
Cl4 -0.00061 0.00216 0.00012
Cl5 -0.00320 0.00206 -0.00548
Cl6 0.00020 0.00127 0.00448
Cl7 -0.00061 -0.00033 -0.00336
Cl8 0.00058 0.00389 -0.00015
Cl9 -0.00071 0.00404 -0.00223
Cl10 0.00034 -0.00094 0.00282
Cl11 0.00030 0.00161 0.00226
Cl12 0.00050 -0.00188 0.00455
Cl13 -0.00224 -0.00742 -0.00598
Cl14 0.00081 -0.00122 -0.00036
Cl15 -0.00102 -0.00033 0.00194
Cl16 -0.01430 -0.01609 -0.02294
Cl17 0.00010 -0.00063 0.00342
Cl18 0.00080 0.00141 -0.00398
Cl19 0.00117 -0.00271 -0.00551
Cl20 0.00254 -0.00239 0.00030
Cl21 -0.00008 0.00043 0.00061
Cl22 0.00107 -0.00031 0.00278
Cl23 -0.00030 0.00056 -0.00047
Cl24 -0.01477 -0.01025 -0.00668
Cl25 -0.00059 0.00038 0.00605
Cl26 -0.00033 -0.00214 -0.00070
Cl27 -0.02329 0.00970 -0.02785
Cl28 -0.00095 -0.00002 0.00239
Cl29 0.03201 0.00865 -0.05039
Cl30 0.00394 0.00736 -0.00438
Cl31 0.00093 -0.00173 0.00748
Cl32 -0.00187 0.00098 0.00509
Cl33 0.00060 -0.00109 0.00207
Zn1 0.00006 -0.00550 -0.01358
Zn2 0.00042 0.00183 -0.00549
Zn3 -0.00130 0.00757 -0.00696
Dy1 0.00085 0.00089 0.00192
Dy2 0.00990 -0.00468 0.02192
Dy3 -0.00092 0.00002 -0.00596
Bi1 0.01336 -0.02117 0.01732
Bi2 0.00093 -0.00009 -0.00498
Bi3 -0.00122 -0.01216 -0.01476
Bi4 -0.00744 0.00936 -0.00911
Bi5 0.00441 0.02661 0.11912
Bi6 0.00076 -0.00105 -0.00671

Bi6 moved by 0.01500 0.00001 0.00001
Cl1 0.03108 0.02089 -0.00118
Cl2 0.00074 0.00085 0.00023
Cl3 0.00177 0.00081 -0.00197
Cl4 0.00131 -0.00270 0.00134
Cl5 -0.00156 -0.00086 0.00094
Cl6 0.02807 -0.01042 -0.00256
Cl7 -0.00038 0.00180 -0.00058
Cl8 0.00002 0.00072 0.00198
Cl9 -0.00021 0.00035 -0.00034
Cl10 0.01362 0.00449 0.01253
Cl11 0.01421 0.00042 -0.00093
Cl12 0.00130 -0.00089 0.00344
Cl13 -0.00018 -0.00140 0.00063
Cl14 0.00137 0.00583 -0.00018
Cl15 0.00092 0.00151 0.00232
Cl16 -0.00029 -0.00112 0.00044
Cl17 -0.00028 0.00225 -0.00313
Cl18 0.00290 -0.00217 -0.00329
Cl19 -0.00121 -0.00008 0.00053
Cl20 0.00157 -0.00177 -0.00120
Cl21 0.00063 -0.00085 -0.00003
Cl22 0.00181 0.00206 0.00018
Cl23 0.02660 0.00162 -0.00539
Cl24 -0.00033 0.00070 0.00037
Cl25 -0.00014 0.00130 0.00363
Cl26 -0.00049 0.00120 0.00012
Cl27 -0.00078 0.00073 0.00000
Cl28 0.00832 0.00411 -0.00471
Cl29 0.00044 0.00208 0.00081
Cl30 -0.00036 0.00179 0.00016
Cl31 0.00078 -0.00071 0.00217
Cl32 0.00396 0.00218 0.00247
Cl33 0.00214 0.00282 -0.00162
Zn1 0.00115 0.00072 -0.00243
Zn2 -0.00301 -0.00134 -0.00158
Zn3 -0.00022 0.00214 -0.00237
Dy1 -0.00407 -0.00396 0.00196
Dy2 -0.00072 0.00139 -0.00087
Dy3 -0.01215 -0.01929 0.00572
Bi1 0.00165 -0.00220 0.00004
Bi2 -0.01587 -0.01725 -0.00356
Bi3 -0.01917 0.00488 -0.01488
Bi4 0.00035 -0.00731 0.00400
Bi5 0.00050 0.00045 -0.00299
Bi6 -0.08579 0.00421 0.00978

Bi6 moved by -0.01500 -0.00001 -0.00001
Cl1 -0.03050 -0.02353 0.00055
Cl2 0.00076 0.00078 0.00032
Cl3 -0.00227 -0.00133 -0.00126
Cl4 -0.00159 0.00004 -0.00111
Cl5 -0.00193 -0.00090 0.00130
Cl6 -0.02629 0.00847 -0.00149
Cl7 0.00001 0.00137 0.00069
Cl8 0.00012 0.00037 0.00213
Cl9 0.00016 0.00056 0.00004
Cl10 -0.01480 -0.00675 -0.01239
Cl11 -0.01160 -0.00087 -0.00139
Cl12 0.00211 -0.00064 0.00048
Cl13 -0.00030 -0.00091 0.00069
Cl14 0.00046 -0.00981 -0.00329
Cl15 -0.00112 -0.00131 -0.00193
Cl16 -0.00044 -0.00070 -0.00100
Cl17 -0.00064 -0.00120 0.00078
Cl18 -0.00053 0.00053 0.00084
Cl19 -0.00125 0.00019 -0.00050
Cl20 0.00123 -0.00174 -0.00116
Cl21 -0.00144 0.00172 -0.00273
Cl22 -0.00066 -0.00213 -0.00089
Cl23 -0.02822 -0.00008 0.00172
Cl24 -0.00018 0.00033 0.00026
Cl25 0.00204 0.00254 0.00022
Cl26 -0.00153 0.00056 -0.00093
Cl27 -0.00090 0.00032 -0.00005
Cl28 -0.00998 -0.00327 0.00464
Cl29 0.00103 -0.00060 -0.00158
Cl30 -0.00005 0.00187 -0.00100
Cl31 0.00149 0.00073 0.00261
Cl32 -0.00742 -0.00008 -0.00069
Cl33 -0.00071 -0.00094 0.00206
Zn1 -0.00293 -0.00102 -0.00196
Zn2 0.00208 0.00155 0.00105
Zn3 -0.00146 -0.00004 -0.00019
Dy1 0.00458 0.00665 -0.00276
Dy2 0.00021 0.00131 -0.00113
Dy3 0.01041 0.01578 -0.00352
Bi1 0.00131 -0.00190 -0.00061
Bi2 0.01747 0.01775 0.00778
Bi3 0.01623 -0.00067 0.01941
Bi4 0.00099 -0.00040 0.00120
Bi5 -0.00019 0.00028 -0.00114
Bi6 0.08623 -0.00289 -0.00404

Bi6 moved by 0.00340 0.01461 0.00002
Cl1 0.04031 0.04248 -0.00185
Cl2 0.00067 0.00071 0.00029
Cl3 0.00006 -0.00252 0.00233
Cl4 -0.00098 0.00328 0.00019
Cl5 -0.00177 -0.00075 0.00184
Cl6 -0.00932 0.00971 -0.00192
Cl7 0.00014 0.00068 0.00104
Cl8 -0.00002 0.00030 0.00238
Cl9 0.00025 0.00081 0.00077
Cl10 -0.00360 0.00749 -0.00465
Cl11 0.00581 0.00999 0.00254
Cl12 0.00283 -0.00007 -0.00043
Cl13 -0.00031 -0.00100 0.00031
Cl14 0.00288 -0.01222 -0.00448
Cl15 0.00007 -0.00284 -0.00056
Cl16 -0.00028 -0.00059 -0.00118
Cl17 -0.00043 -0.00576 -0.00062
Cl18 0.00094 0.00105 -0.00233
Cl19 -0.00133 0.00004 -0.00128
Cl20 0.00049 -0.00231 -0.00491
Cl21 0.00561 -0.01437 -0.00265
Cl22 0.00301 -0.00249 -0.00335
Cl23 -0.00160 0.00557 -0.00145
Cl24 -0.00024 0.00050 0.00035
Cl25 0.00252 0.00666 0.00113
Cl26 0.00118 -0.00258 0.00202
Cl27 -0.00068 0.00022 0.00018
Cl28 0.01272 0.01198 -0.00525
Cl29 0.00112 -0.00048 -0.00173
Cl30 -0.00011 0.00191 -0.00021
Cl31 0.00073 0.00159 0.00243
Cl32 0.00673 0.00513 -0.00275
Cl33 0.00242 -0.00257 0.00426
Zn1 -0.00105 -0.00108 -0.00313
Zn2 -0.00745 -0.00569 0.01226
Zn3 -0.00002 -0.00106 0.00187
Dy1 -0.00429 -0.00705 -0.01328
Dy2 -0.00041 0.00149 0.00010
Dy3 -0.01793 0.03613 0.00592
Bi1 0.00122 -0.00182 -0.00210
Bi2 -0.02213 0.04084 -0.00829
Bi3 0.00015 0.00130 0.01757
Bi4 -0.00246 0.00711 0.00233
Bi5 -0.00023 0.00000 -0.00090
Bi6 -0.01524 -0.12972 0.00719

Bi6 moved by -0.00340 -0.01461 -0.00002
Cl1 -0.04174 -0.04823 0.00166
Cl2 0.00082 0.00091 0.00026
Cl3 -0.00057 0.00199 -0.00555
Cl4 0.00069 -0.00588 0.00004
Cl5 -0.00172 -0.00100 0.00039
Cl6 0.01014 -0.01088 -0.00150
Cl7 -0.00051 0.00250 -0.00093
Cl8 0.00016 0.00079 0.00173
Cl9 -0.00030 0.00010 -0.00107
Cl10 0.00183 -0.00942 0.00412
Cl11 -0.00305 -0.01035 -0.00470
Cl12 0.00058 -0.00145 0.00434
Cl13 -0.00018 -0.00131 0.00100
Cl14 -0.00108 0.00822 0.00099
Cl15 -0.00024 0.00300 0.00095
Cl16 -0.00044 -0.00122 0.00060
Cl17 -0.00047 0.00679 -0.00170
Cl18 0.00144 -0.00266 -0.00017
Cl19 -0.00113 0.00007 0.00129
Cl20 0.00229 -0.00120 0.00249
Cl21 -0.00639 0.01519 -0.00010
Cl22 -0.00189 0.00239 0.00266
Cl23 0.00208 -0.00476 -0.00247
Cl24 -0.00027 0.00053 0.00027
Cl25 -0.00061 -0.00279 0.00272
Cl26 -0.00318 0.00432 -0.00280
Cl27 -0.00099 0.00083 -0.00023
Cl28 -0.01393 -0.01002 0.00449
Cl29 0.00035 0.00193 0.00094
Cl30 -0.00029 0.00175 -0.00064
Cl31 0.00155 -0.00155 0.00235
Cl32 -0.00991 -0.00258 0.00474
Cl33 -0.00095 0.00446 -0.00381
Zn1 -0.00073 0.00079 -0.00127
Zn2 0.00636 0.00580 -0.01265
Zn3 -0.00164 0.00314 -0.00440
Dy1 0.00473 0.00959 0.01234
Dy2 -0.00011 0.00120 -0.00207
Dy3 0.01569 -0.03951 -0.00369
Bi1 0.00173 -0.00228 0.00154
Bi2 0.02391 -0.04041 0.01262
Bi3 -0.00306 0.00301 -0.01282
Bi4 0.00376 -0.01476 0.00282
Bi5 0.00054 0.00073 -0.00320
Bi6 0.01672 0.13224 -0.00162

Bi6 moved by 0.00149 0.00360 0.01449
Cl1 0.01010 0.00824 0.00693
Cl2 0.00052 0.00208 -0.00095
Cl3 0.00009 0.00073 0.00042
Cl4 -0.00052 0.00006 -0.00187
Cl5 -0.00218 0.00019 -0.00271
Cl6 -0.01985 0.01279 0.01697
Cl7 -0.00115 0.00282 -0.00175
Cl8 0.00057 0.00079 -0.00005
Cl9 -0.00081 0.00209 -0.00485
Cl10 0.01385 0.00476 0.02445
Cl11 0.01772 0.00607 0.00966
Cl12 0.00328 -0.00125 -0.00031
Cl13 -0.00067 -0.00149 -0.00108
Cl14 0.00107 0.00280 0.00093
Cl15 0.00258 -0.00546 -0.00040
Cl16 -0.00046 -0.00162 -0.00418
Cl17 -0.00071 -0.00148 0.00417
Cl18 0.00235 -0.00011 -0.00884
Cl19 -0.00135 -0.00082 -0.00467
Cl20 -0.00009 -0.00326 -0.00485
Cl21 0.00172 -0.00243 0.00114
Cl22 0.00100 -0.00421 -0.00017
Cl23 -0.00384 0.00129 0.00613
Cl24 -0.00025 -0.00066 -0.00098
Cl25 0.00392 0.00372 -0.00393
Cl26 -0.00040 0.00215 0.00017
Cl27 -0.00115 0.00034 -0.00299
Cl28 -0.00491 -0.00391 0.01629
Cl29 0.00137 -0.00110 -0.00505
Cl30 0.00015 0.00241 -0.00563
Cl31 0.00128 -0.00021 0.00001
Cl32 0.00623 0.00311 0.00823
Cl33 0.00019 0.00229 0.00436
Zn1 -0.00258 -0.00412 0.00726
Zn2 -0.00461 0.00374 0.00983
Zn3 0.00070 0.00182 0.00490
Dy1 -0.00148 -0.01562 0.00831
Dy2 -0.00135 0.00128 0.00837
Dy3 -0.00055 0.00640 -0.02022
Bi1 0.00214 -0.00409 0.00885
Bi2 -0.00777 -0.01304 -0.01429
Bi3 -0.01168 0.01881 0.02282
Bi4 -0.00036 0.00098 0.00166
Bi5 -0.00064 0.00193 0.00738
Bi6 -0.00149 -0.02879 -0.08946

Bi6 moved by -0.00149 -0.00360 -0.01449
Cl1 -0.00906 -0.00992 -0.00759
Cl2 0.00098 -0.00046 0.00150
Cl3 -0.00061 -0.00126 -0.00360
Cl4 0.00023 -0.00270 0.00210
Cl5 -0.00131 -0.00195 0.00495
Cl6 0.02137 -0.01445 -0.02066
Cl7 0.00079 0.00034 0.00184
Cl8 -0.00043 0.00029 0.00416
Cl9 0.00076 -0.00117 0.00454
Cl10 -0.01492 -0.00709 -0.02433
Cl11 -0.01594 -0.00668 -0.01357
Cl12 0.00014 -0.00029 0.00426
Cl13 0.00018 -0.00082 0.00240
Cl14 0.00072 -0.00673 -0.00441
Cl15 -0.00279 0.00570 0.00080
Cl16 -0.00027 -0.00019 0.00363
Cl17 -0.00020 0.00255 -0.00658
Cl18 0.00002 -0.00152 0.00638
Cl19 -0.00111 0.00093 0.00470
Cl20 0.00288 -0.00026 0.00248
Cl21 -0.00246 0.00321 -0.00386
Cl22 0.00013 0.00415 -0.00057
Cl23 0.00427 -0.00043 -0.01010
Cl24 -0.00026 0.00170 0.00160
Cl25 -0.00196 0.00015 0.00773
Cl26 -0.00161 -0.00041 -0.00097
Cl27 -0.00053 0.00072 0.00293
Cl28 0.00333 0.00462 -0.01623
Cl29 0.00010 0.00258 0.00427
Cl30 -0.00055 0.00126 0.00477
Cl31 0.00100 0.00023 0.00477
Cl32 -0.00942 -0.00059 -0.00605
Cl33 0.00125 -0.00040 -0.00399
Zn1 0.00076 0.00378 -0.01161
Zn2 0.00356 -0.00348 -0.01027
Zn3 -0.00236 0.00030 -0.00747
Dy1 0.00198 0.01845 -0.00922
Dy2 0.00083 0.00142 -0.01038
Dy3 -0.00152 -0.01019 0.02243
Bi1 0.00081 -0.00002 -0.00942
Bi2 0.00925 0.01369 0.01840
Bi3 0.00893 -0.01478 -0.01834
Bi4 0.00168 -0.00873 0.00362
Bi5 0.00095 -0.00121 -0.01149
Bi6 0.00038 0.02963 0.09646
```

### The modes' shifts

Each relaxed mode's eigenvector was applied to the two cells' dynamical matrices, which gives its frequency in each to first order and keeps the modes paired. The bulk modulus from the two cells is 0.3578/0.02400 = 14.9 GPa. For the highest mode the slope is (328.53 − 328.70)/0.3578 = -0.48 cm⁻¹ per GPa, and its Grüneisen parameter, the modulus times the slope over the frequency, is 14.9 × -0.48/328.6 = -0.02. An error bar is half the difference between the slopes from squeezing and from stretching, so it holds both the noise and the curvature.

| cm⁻¹ | Symmetry | Squeezed | Stretched | Slope (cm⁻¹ per GPa) | Grüneisen parameter | Kinetic energy and motion |
| --- | --- | --- | --- | --- | --- | --- |
| 23.18 | A | 24.26 | 22.26 | 5.58 ± 0.29 | 3.59 | Bi 48%, Cl 36% |
| 25.40 | A | 25.90 | 24.97 | 2.59 ± 0.11 | 1.52 | Bi 56%, Cl 30% |
| 27.17 | A | 27.84 | 26.58 | 3.52 ± 0.09 | 1.93 | Bi 46%, Cl 34% |
| 31.58 | A | 32.12 | 31.10 | 2.85 ± 0.10 | 1.35 | Bi 50%, Cl 28% |
| 33.79 | A | 34.41 | 33.24 | 3.28 ± 0.13 | 1.45 | Bi 63%, Cl 29% |
| 34.19 | A | 35.25 | 33.30 | 5.45 ± 0.31 | 2.38 | Bi 47%, Cl 35%, Zn 16% |
| 36.23 | A | 36.87 | 35.71 | 3.22 ± 0.24 | 1.32 | Bi 65%, Cl 25% |
| 37.73 | A | 38.20 | 37.32 | 2.47 ± 0.08 | 0.98 | Bi 75%, Cl 18% |
| 40.07 | A | 40.83 | 39.40 | 4.02 ± 0.12 | 1.49 | Bi 76%, Cl 17% |
| 41.67 | A | 42.47 | 41.01 | 4.08 ± 0.24 | 1.46 | Bi 60%, Cl 26% |
| 43.45 | A | 44.13 | 42.84 | 3.61 ± 0.08 | 1.24 | Bi 40%, Cl 29%, Zn 17% |
| 44.32 | A | 44.74 | 43.93 | 2.27 ± 0.05 | 0.77 | Bi 66%, Cl 18% |
| 47.82 | A | 48.47 | 47.24 | 3.44 ± 0.08 | 1.07 | Dy 35%, Bi 32%, Cl 25% |
| 48.34 | A | 49.02 | 47.72 | 3.63 ± 0.06 | 1.12 | Dy 44%, Bi 29%, Cl 24% |
| 50.94 | A | 51.47 | 50.48 | 2.75 ± 0.11 | 0.80 | Dy 41%, Bi 34%, Cl 22% |
| 53.76 | A | 54.08 | 53.51 | 1.61 ± 0.13 | 0.45 | Dy 32%, Bi 31%, Cl 22% |
| 55.58 | A | 56.22 | 55.07 | 3.19 ± 0.26 | 0.86 | Cl 35%, Zn 27%, Dy 23% |
| 56.52 | A | 57.43 | 55.79 | 4.60 ± 0.38 | 1.21 | Cl 42%, Bi 27%, Zn 24% |
| 61.27 | A | 62.71 | 59.96 | 7.68 ± 0.13 | 1.87 | Cl 42%, Zn 25%, Dy 19% |
| 62.95 | A | 63.91 | 62.12 | 5.01 ± 0.17 | 1.19 | Cl 51%, Dy 20%, Bi 17% |
| 64.47 | A | 65.00 | 64.03 | 2.72 ± 0.19 | 0.63 | Bi 33%, Cl 33%, Dy 19% |
| 67.61 | A | 68.73 | 66.62 | 5.89 ± 0.18 | 1.30 | Cl 64%, Bi 22% |
| 70.63 | A | 72.09 | 69.37 | 7.59 ± 0.35 | 1.60 | Cl 67%, Zn 16% |
| 71.00 | A | 71.68 | 70.47 | 3.39 ± 0.32 | 0.71 | Cl 59%, Zn 24% |
| 74.49 | A | 75.58 | 73.55 | 5.67 ± 0.25 | 1.14 | Cl 56%, Bi 34% |
| 75.21 | A | 76.05 | 74.47 | 4.41 ± 0.18 | 0.87 | Cl 57%, Bi 24%, Zn 16% |
| 77.51 | A | 78.37 | 76.78 | 4.45 ± 0.22 | 0.86 | Cl 75% |
| 80.07 | A | 81.14 | 79.11 | 5.67 ± 0.15 | 1.06 | Cl 75% |
| 82.83 | A | 83.81 | 81.95 | 5.20 ± 0.15 | 0.94 | Cl 55%, Bi 27% |
| 83.52 | A | 84.45 | 82.65 | 5.03 ± 0.01 | 0.90 | Cl 53%, Bi 38% |
| 86.08 | A | 87.10 | 85.15 | 5.43 ± 0.07 | 0.94 | Cl 68% |
| 86.81 | A | 87.67 | 86.04 | 4.53 ± 0.11 | 0.78 | Cl 70% |
| 87.62 | A | 88.68 | 86.66 | 5.67 ± 0.11 | 0.96 | Cl 73% |
| 89.03 | A | 89.99 | 88.13 | 5.20 ± 0.05 | 0.87 | Cl 46%, Bi 25%, Dy 19% |
| 91.74 | A | 92.99 | 90.59 | 6.71 ± 0.06 | 1.09 | Cl 79% |
| 93.33 | A | 94.27 | 92.51 | 4.93 ± 0.19 | 0.79 | Cl 70% |
| 95.29 | A | 96.33 | 94.35 | 5.53 ± 0.10 | 0.87 | Cl 62%, Bi 21% |
| 95.84 | A | 97.19 | 94.58 | 7.31 ± 0.01 | 1.14 | Cl 69%, Bi 22% |
| 96.39 | A | 97.49 | 95.42 | 5.79 ± 0.18 | 0.89 | Cl 67% |
| 99.39 | A | 101.00 | 97.92 | 8.59 ± 0.13 | 1.29 | Cl 77% |
| 100.17 | A | 101.10 | 99.30 | 5.05 ± 0.01 | 0.75 | Cl 65%, Bi 24% |
| 101.07 | A | 102.50 | 99.80 | 7.55 ± 0.20 | 1.11 | Cl 81% |
| 102.44 | A | 103.68 | 101.33 | 6.55 ± 0.16 | 0.95 | Cl 69%, Bi 22% |
| 103.65 | A | 104.75 | 102.61 | 5.99 ± 0.01 | 0.86 | Cl 55%, Bi 27% |
| 104.81 | A | 105.90 | 103.79 | 5.89 ± 0.03 | 0.84 | Cl 62%, Dy 21% |
| 107.06 | A | 108.30 | 105.92 | 6.64 ± 0.07 | 0.92 | Cl 76% |
| 109.44 | A | 110.63 | 108.32 | 6.46 ± 0.02 | 0.88 | Cl 75% |
| 111.34 | A | 112.91 | 109.91 | 8.39 ± 0.14 | 1.12 | Cl 78% |
| 114.43 | A | 115.69 | 113.23 | 6.88 ± 0.05 | 0.90 | Cl 68%, Bi 17% |
| 114.96 | A | 115.92 | 114.07 | 5.15 ± 0.01 | 0.67 | Cl 70%, Dy 18% |
| 117.77 | A | 118.92 | 116.68 | 6.26 ± 0.03 | 0.79 | Cl 81% |
| 121.41 | A | 122.76 | 120.12 | 7.38 ± 0.07 | 0.91 | Cl 80% |
| 122.45 | A | 123.59 | 121.38 | 6.18 ± 0.02 | 0.75 | Cl 84% |
| 125.51 | A | 126.81 | 124.27 | 7.09 ± 0.08 | 0.84 | Cl 86% |
| 125.82 | A | 126.89 | 124.81 | 5.79 ± 0.02 | 0.69 | Cl 78% |
| 126.87 | A | 127.97 | 125.83 | 5.96 ± 0.04 | 0.70 | Cl 76%, Dy 16% |
| 129.19 | A | 130.36 | 128.12 | 6.26 ± 0.09 | 0.72 | Cl 76% |
| 129.70 | A | 131.20 | 128.28 | 8.16 ± 0.03 | 0.94 | Cl 83% |
| 133.97 | A | 134.69 | 133.30 | 3.90 ± 0.02 | 0.43 | Cl 68%, Zn 22% |
| 134.81 | A | 135.77 | 133.90 | 5.23 ± 0.04 | 0.58 | Cl 74% |
| 136.46 | A | 138.03 | 134.98 | 8.53 ± 0.01 | 0.93 | Cl 88% |
| 138.26 | A | 139.62 | 136.95 | 7.47 ± 0.10 | 0.81 | Cl 87% |
| 138.99 | A | 140.58 | 137.48 | 8.64 ± 0.08 | 0.93 | Cl 87% |
| 140.08 | A | 141.60 | 138.61 | 8.36 ± 0.14 | 0.89 | Cl 91% |
| 142.14 | A | 143.34 | 140.99 | 6.57 ± 0.07 | 0.69 | Cl 90% |
| 146.63 | A | 148.09 | 145.23 | 8.01 ± 0.08 | 0.81 | Cl 89% |
| 151.70 | A | 153.02 | 150.45 | 7.18 ± 0.06 | 0.71 | Cl 94% |
| 153.11 | A | 154.58 | 151.70 | 8.05 ± 0.10 | 0.78 | Cl 94% |
| 154.67 | A | 155.79 | 153.58 | 6.18 ± 0.10 | 0.60 | Cl 93% |
| 156.19 | A | 157.46 | 154.96 | 6.98 ± 0.09 | 0.67 | Cl 96% |
| 161.30 | A | 162.94 | 159.71 | 9.02 ± 0.16 | 0.83 | Cl 95% |
| 163.06 | A | 164.59 | 161.58 | 8.42 ± 0.13 | 0.77 | Cl 93% |
| 165.14 | A | 166.57 | 163.76 | 7.85 ± 0.10 | 0.71 | Cl 94% |
| 166.91 | A | 168.52 | 165.35 | 8.86 ± 0.15 | 0.79 | Cl 97% |
| 167.56 | A | 169.22 | 165.96 | 9.09 ± 0.13 | 0.81 | Cl 94% |
| 174.70 | A | 175.68 | 173.78 | 5.31 ± 0.02 | 0.45 | Cl 93% |
| 176.93 | A | 177.51 | 176.41 | 3.05 ± 0.07 | 0.26 | Cl 93% |
| 179.23 | A | 180.52 | 177.98 | 7.10 ± 0.11 | 0.59 | Cl 95% |
| 181.35 | A | 182.99 | 179.78 | 8.98 ± 0.09 | 0.74 | Cl 96% |
| 184.16 | A | 185.45 | 182.93 | 7.05 ± 0.07 | 0.57 | Cl 94% |
| 184.45 | A | 185.74 | 183.21 | 7.06 ± 0.09 | 0.57 | Cl 92% |
| 190.05 | A | 191.26 | 188.89 | 6.65 ± 0.09 | 0.52 | Cl 94% |
| 190.48 | A | 191.70 | 189.30 | 6.72 ± 0.10 | 0.53 | Cl 95% |
| 191.72 | A | 192.89 | 190.60 | 6.40 ± 0.08 | 0.50 | Cl 93% |
| 194.40 | A | 195.46 | 193.36 | 5.86 ± 0.16 | 0.45 | Cl 91% |
| 196.78 | A | 198.28 | 195.31 | 8.32 ± 0.16 | 0.63 | Cl 92% |
| 199.48 | A | 200.83 | 198.19 | 7.37 ± 0.09 | 0.55 | Cl 91% |
| 199.93 | A | 201.02 | 198.88 | 5.99 ± 0.08 | 0.45 | Cl 94% |
| 204.20 | A | 205.79 | 202.65 | 8.78 ± 0.16 | 0.64 | Cl 95% |
| 205.39 | A | 206.33 | 204.50 | 5.11 ± 0.05 | 0.37 | Cl 95% |
| 207.33 | A | 208.25 | 206.44 | 5.05 ± 0.05 | 0.36 | Cl 92% |
| 207.64 | A | 208.85 | 206.49 | 6.59 ± 0.04 | 0.47 | Cl 93% |
| 212.52 | A | 213.11 | 211.97 | 3.20 ± 0.01 | 0.22 | Cl 92% |
| 214.19 | A | 214.91 | 213.50 | 3.92 ± 0.04 | 0.27 | Cl 95% |
| 217.27 | A | 218.38 | 216.19 | 6.11 ± 0.10 | 0.42 | Cl 91% |
| 217.99 | A | 218.97 | 217.04 | 5.39 ± 0.08 | 0.37 | Cl 93% |
| 220.32 | A | 221.33 | 219.34 | 5.55 ± 0.11 | 0.38 | Cl 96% |
| 221.88 | A | 222.81 | 220.96 | 5.19 ± 0.11 | 0.35 | Cl 92% |
| 223.38 | A | 224.25 | 222.53 | 4.83 ± 0.10 | 0.32 | Cl 96% |
| 226.78 | A | 227.64 | 225.95 | 4.72 ± 0.09 | 0.31 | Cl 89% |
| 228.66 | A | 229.63 | 227.71 | 5.37 ± 0.12 | 0.35 | Cl 92% |
| 230.41 | A | 231.14 | 229.70 | 4.03 ± 0.04 | 0.26 | Cl 94% |
| 232.29 | A | 233.32 | 231.28 | 5.69 ± 0.10 | 0.37 | Cl 90% |
| 233.14 | A | 233.91 | 232.39 | 4.26 ± 0.06 | 0.27 | Cl 93% |
| 234.08 | A | 235.60 | 232.60 | 8.41 ± 0.15 | 0.54 | Cl 89% |
| 236.86 | A | 237.75 | 235.99 | 4.94 ± 0.10 | 0.31 | Cl 93% |
| 240.14 | A | 240.59 | 239.68 | 2.57 ± 0.11 | 0.16 | Cl 90% |
| 240.81 | A | 241.63 | 240.02 | 4.50 ± 0.08 | 0.28 | Cl 90% |
| 242.02 | A | 242.67 | 241.39 | 3.58 ± 0.07 | 0.22 | Cl 89% |
| 243.98 | A | 244.88 | 243.09 | 5.01 ± 0.13 | 0.31 | Cl 92% |
| 245.64 | A | 246.90 | 244.41 | 6.94 ± 0.13 | 0.42 | Cl 88% |
| 246.42 | A | 247.21 | 245.64 | 4.39 ± 0.10 | 0.27 | Cl 89% |
| 248.58 | A | 249.58 | 247.63 | 5.45 ± 0.07 | 0.33 | Cl 89% |
| 252.05 | A | 252.96 | 251.15 | 5.03 ± 0.12 | 0.30 | Cl 88% |
| 254.50 | A | 255.46 | 253.55 | 5.36 ± 0.14 | 0.31 | Cl 89% |
| 258.20 | A | 258.91 | 257.47 | 4.00 ± 0.19 | 0.23 | Cl 82% |
| 261.14 | A | 262.08 | 260.17 | 5.33 ± 0.25 | 0.30 | Cl 82% |
| 262.87 | A | 264.00 | 261.75 | 6.31 ± 0.16 | 0.36 | Cl 93% |
| 264.20 | A | 264.97 | 263.44 | 4.27 ± 0.12 | 0.24 | Cl 90% |
| 269.08 | A | 270.09 | 268.07 | 5.65 ± 0.14 | 0.31 | Cl 95% |
| 273.09 | A | 275.10 | 271.00 | 11.46 ± 0.57 | 0.63 | Cl 78%, Zn 21%; stretches Zn–Cl |
| 274.67 | A | 275.42 | 273.84 | 4.42 ± 0.34 | 0.24 | Cl 80%, Zn 17%; stretches Zn–Cl |
| 279.05 | A | 279.86 | 278.23 | 4.57 ± 0.16 | 0.24 | Cl 88% |
| 284.41 | A | 285.68 | 282.99 | 7.51 ± 0.65 | 0.39 | Cl 78%, Zn 21%; stretches Zn–Cl |
| 286.29 | A | 287.35 | 285.18 | 6.09 ± 0.31 | 0.32 | Cl 76%, Zn 22%; stretches Zn–Cl |
| 292.81 | A | 294.56 | 290.95 | 10.09 ± 0.64 | 0.51 | Cl 70%, Zn 28%; stretches Zn–Cl |
| 296.76 | A | 297.96 | 295.36 | 7.29 ± 0.81 | 0.37 | Cl 75%, Zn 25%; stretches Zn–Cl |
| 301.79 | A | 303.89 | 299.55 | 12.15 ± 0.79 | 0.60 | Cl 75%, Zn 25%; stretches Zn–Cl |
| 308.50 | A | 310.06 | 306.84 | 9.01 ± 0.58 | 0.44 | Cl 79%, Zn 20%; stretches Zn–Cl |
| 318.37 | A | 320.11 | 316.47 | 10.19 ± 0.79 | 0.48 | Cl 70%, Zn 29%; stretches Zn–Cl |
| 321.22 | A | 322.66 | 319.56 | 8.68 ± 0.86 | 0.40 | Cl 78%, Zn 21%; stretches Zn–Cl |
| 328.59 | A | 328.53 | 328.70 | -0.48 ± 0.16 | -0.02 | Cl 85% |

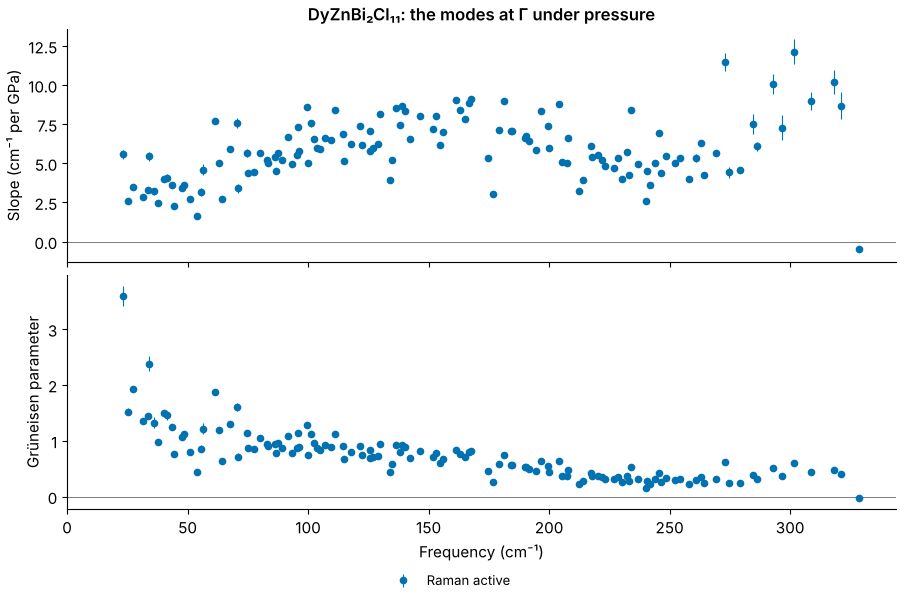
The slope with pressure (top) and the Grüneisen parameter (bottom) of each mode at Γ of ordering F3-18 (P1). An error bar is half the difference between the slopes from squeezing and from stretching.

The error bars are numerical, and rounded up. They leave out the functional's own error, which is usually the larger, and all effects of temperature.


```
Our DFT code, r²SCAN+rVV10, the forces in the squeezed cell: 45 atoms (P1 at rest), 4×2×2 k-points, 500 eV, 9 s (median of 271 runs) on one NVIDIA H100 GPU
Our DFT code, r²SCAN+rVV10, the forces in the stretched cell: 45 atoms (P1 at rest), 4×2×2 k-points, 500 eV, 9 s (median of 271 runs) on one NVIDIA H100 GPU
```

## The linear electro-optic effect: polymorph F3 of DyZnBi2Cl11

### Ordering F3-18 (P1)

It stands for 66% of the polymorph at 300 K. Its modes are its own, so what follows isn't averaged with other orderings.

The modes are from r²SCAN+rVV10, and the response to a field from r²SCAN, in our DFT code. The log of the vibrations tells of the 4f electrons.

A field changes the inverse of ε∞ by r times the field, which is the linear electro-optic effect. In a field too fast for the crystal to change its shape, r has two parts. The electrons' is −4d/n⁴ along a principal axis, from the second-harmonic tensor d that was calculated with the piezoelectricity. In pm/V, with the light's pairs xx, yy, zz, yz, xz and xy as rows and the field along x, y and z as columns, it is:

```
-0.174  -0.171   0.085
 0.116  -0.570   0.096
-0.038  -0.199   0.077
 0.021   0.102  -0.183
 0.073   0.029  -0.059
-0.159   0.104   0.031
```

The ions' part comes from modes that both carry a dipole p and have a Raman tensor R. A field E moves the mode by p·E/ω², which changes ε∞ by 4πR/V times that. The dipoles and tensors are those calculated for the infrared and Raman spectra. Each mode gives the following to r₂₂, the largest entry of the whole, and to its own largest entry, in pm/V:

| cm⁻¹ | Symmetry | Size of p (e/√amu) | Size of R (Å²/√amu) | To r₂₂ | Its largest |
| --- | --- | --- | --- | --- | --- |
| 23.2 | A | 0.0610 | 0.302 | 0.0177 | 0.4565 |
| 25.4 | A | 0.0467 | 0.267 | 0.0818 | 0.1899 |
| 27.2 | A | 0.0656 | 0.313 | 0.2678 | 0.2678 |
| 31.6 | A | 0.0371 | 0.205 | 0.0089 | 0.0915 |
| 33.8 | A | 0.0403 | 0.205 | 0.0050 | 0.1003 |
| 34.2 | A | 0.0417 | 0.280 | -0.0122 | 0.0890 |
| 36.2 | A | 0.0635 | 0.380 | -0.1940 | 0.1940 |
| 37.7 | A | 0.0360 | 0.220 | 0.0024 | 0.0648 |
| 40.1 | A | 0.0695 | 0.457 | -0.0437 | 0.3184 |
| 41.7 | A | 0.0524 | 0.420 | -0.0621 | 0.1190 |
| 43.5 | A | 0.0970 | 0.313 | 0.1268 | 0.1359 |
| 44.3 | A | 0.1374 | 0.285 | 0.0989 | 0.1834 |
| 47.8 | A | 0.1495 | 0.364 | -0.1393 | 0.1825 |
| 48.3 | A | 0.1296 | 0.279 | -0.0015 | 0.1489 |
| 50.9 | A | 0.1228 | 0.361 | -0.0792 | 0.1915 |
| 53.8 | A | 0.1214 | 0.572 | 0.2083 | 0.2654 |
| 55.6 | A | 0.1353 | 0.293 | 0.0084 | 0.1360 |
| 56.5 | A | 0.1466 | 0.700 | -0.1041 | 0.4875 |
| 61.3 | A | 0.1412 | 0.385 | -0.1793 | 0.1793 |
| 63.0 | A | 0.0696 | 0.158 | 0.0094 | 0.0328 |
| 64.5 | A | 0.1093 | 0.357 | 0.0334 | 0.0740 |
| 67.6 | A | 0.2103 | 0.391 | 0.1909 | 0.1909 |
| 70.6 | A | 0.1111 | 0.396 | -0.0134 | 0.0920 |
| 71.0 | A | 0.0653 | 0.189 | 0.0089 | 0.0265 |
| 74.5 | A | 0.0771 | 0.641 | 0.0055 | 0.0613 |
| 75.2 | A | 0.1401 | 0.418 | -0.0700 | 0.1214 |
| 77.5 | A | 0.2616 | 0.562 | 0.0018 | 0.3055 |
| 80.1 | A | 0.0875 | 0.403 | -0.0095 | 0.0825 |
| 82.8 | A | 0.1647 | 0.367 | -0.0282 | 0.0763 |
| 83.5 | A | 0.4806 | 0.350 | 0.1062 | 0.4103 |
| 86.1 | A | 0.5235 | 0.297 | -0.1492 | 0.1492 |
| 86.8 | A | 0.2044 | 0.086 | -0.0130 | 0.0201 |
| 87.6 | A | 0.4952 | 0.978 | -0.6169 | 0.6169 |
| 89.0 | A | 0.4170 | 0.393 | -0.0915 | 0.1798 |
| 91.7 | A | 0.4200 | 0.771 | -0.3484 | 0.3617 |
| 93.3 | A | 0.4559 | 0.447 | -0.1440 | 0.1727 |
| 95.3 | A | 0.3806 | 0.574 | -0.2833 | 0.2833 |
| 95.8 | A | 0.5875 | 0.559 | -0.4150 | 0.4150 |
| 96.4 | A | 0.3873 | 0.861 | -0.2710 | 0.3255 |
| 99.4 | A | 0.0747 | 1.090 | 0.0302 | 0.1128 |
| 100.2 | A | 0.5585 | 0.444 | -0.2711 | 0.2711 |
| 101.1 | A | 0.2961 | 0.435 | -0.1374 | 0.1547 |
| 102.4 | A | 0.0802 | 0.602 | 0.0092 | 0.0429 |
| 103.6 | A | 0.2717 | 1.222 | -0.3230 | 0.3746 |
| 104.8 | A | 0.5847 | 0.718 | -0.2750 | 0.4795 |
| 107.1 | A | 0.2045 | 0.576 | 0.0181 | 0.1808 |
| 109.4 | A | 0.5455 | 0.684 | -0.2848 | 0.2848 |
| 111.3 | A | 0.2074 | 1.181 | 0.1235 | 0.1498 |
| 114.4 | A | 0.2992 | 0.615 | -0.1142 | 0.1568 |
| 115.0 | A | 0.2758 | 0.535 | 0.0382 | 0.1275 |
| 117.8 | A | 0.1168 | 0.664 | -0.0205 | 0.0566 |
| 121.4 | A | 0.3286 | 0.773 | -0.0372 | 0.1723 |
| 122.5 | A | 0.4727 | 0.611 | -0.0061 | 0.3622 |
| 125.5 | A | 0.1919 | 0.904 | -0.0057 | 0.1241 |
| 125.8 | A | 0.3696 | 0.602 | -0.0137 | 0.1762 |
| 126.9 | A | 0.3990 | 0.355 | -0.0178 | 0.0834 |
| 129.2 | A | 0.2956 | 0.324 | -0.0219 | 0.0655 |
| 129.7 | A | 0.1824 | 0.674 | 0.0215 | 0.0643 |
| 134.0 | A | 0.1626 | 0.811 | -0.0085 | 0.0745 |
| 134.8 | A | 0.3986 | 0.559 | 0.0060 | 0.1250 |
| 136.5 | A | 0.1944 | 0.489 | 0.0053 | 0.0872 |
| 138.3 | A | 0.0846 | 0.341 | -0.0113 | 0.0131 |
| 139.0 | A | 0.0856 | 0.605 | 0.0022 | 0.0260 |
| 140.1 | A | 0.0809 | 0.420 | 0.0034 | 0.0111 |
| 142.1 | A | 0.0469 | 1.205 | -0.0014 | 0.0379 |
| 146.6 | A | 0.4044 | 0.230 | -0.0379 | 0.0448 |
| 151.7 | A | 0.1940 | 0.905 | -0.0265 | 0.0653 |
| 153.1 | A | 0.0939 | 0.720 | 0.0214 | 0.0297 |
| 154.7 | A | 0.2093 | 1.024 | 0.0197 | 0.0898 |
| 156.2 | A | 0.3020 | 1.520 | -0.0203 | 0.2480 |
| 161.3 | A | 0.1880 | 0.359 | -0.0002 | 0.0278 |
| 163.1 | A | 0.1861 | 0.786 | -0.0120 | 0.0422 |
| 165.1 | A | 0.3592 | 1.215 | -0.0265 | 0.1243 |
| 166.9 | A | 0.2736 | 0.445 | 0.0260 | 0.0304 |
| 167.6 | A | 0.3211 | 0.588 | -0.0032 | 0.0926 |
| 174.7 | A | 0.2375 | 0.801 | 0.0052 | 0.0539 |
| 176.9 | A | 0.3396 | 0.843 | 0.0020 | 0.1435 |
| 179.2 | A | 0.1303 | 0.422 | -0.0030 | 0.0260 |
| 181.3 | A | 0.1428 | 0.629 | -0.0072 | 0.0258 |
| 184.2 | A | 0.0894 | 0.490 | 0.0020 | 0.0130 |
| 184.5 | A | 0.2474 | 0.745 | -0.0287 | 0.0839 |
| 190.1 | A | 0.1854 | 0.760 | -0.0183 | 0.0349 |
| 190.5 | A | 0.3040 | 0.855 | -0.0771 | 0.0771 |
| 191.7 | A | 0.2284 | 0.544 | -0.0002 | 0.0446 |
| 194.4 | A | 0.1470 | 0.929 | -0.0013 | 0.0594 |
| 196.8 | A | 0.3138 | 0.956 | 0.0241 | 0.0941 |
| 199.5 | A | 0.2189 | 0.480 | 0.0017 | 0.0396 |
| 199.9 | A | 0.2242 | 0.801 | -0.0005 | 0.0556 |
| 204.2 | A | 0.0999 | 0.668 | 0.0007 | 0.0130 |
| 205.4 | A | 0.1921 | 0.498 | -0.0013 | 0.0297 |
| 207.3 | A | 0.3352 | 1.486 | -0.0059 | 0.1162 |
| 207.6 | A | 0.1326 | 1.243 | -0.0142 | 0.0491 |
| 212.5 | A | 0.1801 | 1.507 | 0.0225 | 0.0594 |
| 214.2 | A | 0.0900 | 2.396 | 0.0211 | 0.0491 |
| 217.3 | A | 0.3168 | 1.225 | -0.0088 | 0.0821 |
| 218.0 | A | 0.2181 | 1.100 | 0.0048 | 0.0678 |
| 220.3 | A | 0.2802 | 0.767 | 0.0066 | 0.0355 |
| 221.9 | A | 0.3148 | 1.096 | 0.0038 | 0.1163 |
| 223.4 | A | 0.1818 | 1.159 | -0.0007 | 0.0561 |
| 226.8 | A | 0.2411 | 1.699 | 0.0121 | 0.0978 |
| 228.7 | A | 0.2541 | 1.260 | 0.0025 | 0.1080 |
| 230.4 | A | 0.2977 | 0.763 | -0.0019 | 0.0420 |
| 232.3 | A | 0.3699 | 0.340 | -0.0003 | 0.0260 |
| 233.1 | A | 0.2976 | 0.734 | -0.0016 | 0.0501 |
| 234.1 | A | 0.1665 | 1.198 | -0.0041 | 0.0583 |
| 236.9 | A | 0.2973 | 1.495 | -0.0278 | 0.1003 |
| 240.1 | A | 0.1603 | 2.017 | -0.0175 | 0.0613 |
| 240.8 | A | 0.0221 | 2.420 | 0.0045 | 0.0160 |
| 242.0 | A | 0.4339 | 1.595 | -0.0533 | 0.1835 |
| 244.0 | A | 0.3153 | 4.079 | -0.1636 | 0.2965 |
| 245.6 | A | 0.1681 | 2.517 | -0.0426 | 0.0908 |
| 246.4 | A | 0.1557 | 3.056 | -0.0306 | 0.0901 |
| 248.6 | A | 0.2134 | 3.098 | -0.0049 | 0.2201 |
| 252.0 | A | 0.2663 | 0.947 | 0.0237 | 0.0489 |
| 254.5 | A | 0.2168 | 3.608 | -0.0078 | 0.2574 |
| 258.2 | A | 0.2912 | 1.745 | 0.0119 | 0.1430 |
| 261.1 | A | 0.3037 | 2.031 | 0.0258 | 0.1379 |
| 262.9 | A | 0.1667 | 1.906 | 0.0170 | 0.0731 |
| 264.2 | A | 0.2313 | 3.712 | -0.0972 | 0.1653 |
| 269.1 | A | 0.0492 | 2.156 | 0.0115 | 0.0159 |
| 273.1 | A | 0.2840 | 0.977 | 0.0377 | 0.0377 |
| 274.7 | A | 0.1666 | 1.009 | -0.0111 | 0.0221 |
| 279.0 | A | 0.2037 | 1.601 | -0.0028 | 0.0838 |
| 284.4 | A | 0.3515 | 0.539 | 0.0006 | 0.0348 |
| 286.3 | A | 0.1221 | 1.301 | 0.0123 | 0.0194 |
| 292.8 | A | 0.1344 | 1.117 | -0.0015 | 0.0278 |
| 296.8 | A | 0.1546 | 0.584 | -0.0002 | 0.0107 |
| 301.8 | A | 0.2466 | 0.713 | 0.0021 | 0.0228 |
| 308.5 | A | 0.1518 | 0.723 | 0.0064 | 0.0181 |
| 318.4 | A | 0.3144 | 0.812 | -0.0013 | 0.0280 |
| 321.2 | A | 0.1897 | 0.869 | -0.0001 | 0.0211 |
| 328.6 | A | 0.3602 | 4.113 | -0.0164 | 0.2222 |

Together with the electrons' part, the tensor at zero strain is:

```
-0.025  -0.879  -0.304
 1.403  -4.400  -0.013
 0.479  -0.982   1.321
-0.150   0.981  -1.132
 0.217   0.109  -0.200
-0.574   0.743   0.272
```

So r₂₂ is -0.570 from the electrons plus -3.830 from the ions, or -4.400 pm/V. The bound on d gives an error of 0.031, an error of 0.705 Å² in each atom's Raman slopes 0.392, the tests of the frequencies 0.004 and the error of ε∞ 0.055, which is 0.397 in quadrature. A slow field also strains the crystal, which adds a part that isn't included. The light's frequency is taken as zero.

The error bars are numerical, and rounded up. They leave out the functional's own error, which is usually the larger, and all effects of temperature.

### Ordering F3-1 (P1)

It stands for 31% of the polymorph at 300 K. Its modes are its own, so what follows isn't averaged with other orderings.

The modes are from r²SCAN+rVV10, and the response to a field from r²SCAN, in our DFT code. The log of the vibrations tells of the 4f electrons.

A field changes the inverse of ε∞ by r times the field, which is the linear electro-optic effect. In a field too fast for the crystal to change its shape, r has two parts. The electrons' is −4d/n⁴ along a principal axis, from the second-harmonic tensor d that was calculated with the piezoelectricity. In pm/V, with the light's pairs xx, yy, zz, yz, xz and xy as rows and the field along x, y and z as columns, it is:

```
-0.281   0.040   0.012
-0.189   0.283   0.081
-0.070  -0.049   0.048
 0.027   0.088  -0.050
 0.007   0.041  -0.082
 0.027  -0.209   0.038
```

The ions' part comes from modes that both carry a dipole p and have a Raman tensor R. A field E moves the mode by p·E/ω², which changes ε∞ by 4πR/V times that. The dipoles and tensors are those calculated for the infrared and Raman spectra. Each mode gives the following to r₂₂, the largest entry of the whole, and to its own largest entry, in pm/V:

| cm⁻¹ | Symmetry | Size of p (e/√amu) | Size of R (Å²/√amu) | To r₂₂ | Its largest |
| --- | --- | --- | --- | --- | --- |
| 23.4 | A | 0.0912 | 0.304 | 0.1357 | 0.5136 |
| 24.7 | A | 0.1544 | 0.566 | 1.7126 | 1.7126 |
| 27.9 | A | 0.1107 | 0.456 | 0.7864 | 0.7864 |
| 33.0 | A | 0.2500 | 0.486 | 0.6137 | 1.4417 |
| 33.3 | A | 0.0573 | 0.230 | -0.0238 | 0.1463 |
| 34.7 | A | 0.1366 | 0.281 | -0.0814 | 0.3681 |
| 37.6 | A | 0.0459 | 0.362 | 0.0056 | 0.1871 |
| 38.0 | A | 0.0771 | 0.353 | 0.2106 | 0.2106 |
| 40.5 | A | 0.0052 | 0.324 | 0.0048 | 0.0112 |
| 42.7 | A | 0.2590 | 0.563 | 0.7430 | 0.7430 |
| 43.0 | A | 0.1369 | 0.339 | -0.1889 | 0.2808 |
| 46.4 | A | 0.2634 | 0.464 | 0.2576 | 0.6565 |
| 47.2 | A | 0.1660 | 0.576 | 0.4667 | 0.4667 |
| 49.3 | A | 0.0600 | 0.315 | 0.0436 | 0.0567 |
| 51.9 | A | 0.1575 | 0.415 | 0.0170 | 0.2959 |
| 54.5 | A | 0.0278 | 0.451 | 0.0003 | 0.0536 |
| 56.7 | A | 0.0484 | 0.645 | 0.0802 | 0.1123 |
| 57.8 | A | 0.1475 | 0.692 | 0.1854 | 0.3235 |
| 61.9 | A | 0.1710 | 0.286 | 0.1009 | 0.1664 |
| 62.8 | A | 0.0874 | 0.605 | -0.1782 | 0.1782 |
| 64.2 | A | 0.0336 | 0.141 | -0.0019 | 0.0111 |
| 69.3 | A | 0.1211 | 0.376 | 0.0077 | 0.1234 |
| 69.7 | A | 0.2061 | 0.399 | 0.2132 | 0.2132 |
| 71.4 | A | 0.2748 | 0.506 | 0.2173 | 0.2551 |
| 72.8 | A | 0.4953 | 0.635 | 0.6861 | 0.6861 |
| 74.3 | A | 0.2729 | 0.694 | 0.0513 | 0.2859 |
| 77.4 | A | 0.1243 | 0.666 | 0.0099 | 0.1419 |
| 78.7 | A | 0.1251 | 0.308 | 0.0352 | 0.0415 |
| 80.0 | A | 0.4092 | 0.359 | 0.0841 | 0.3679 |
| 82.8 | A | 0.2791 | 0.372 | 0.0545 | 0.1458 |
| 85.2 | A | 0.2987 | 0.483 | 0.0621 | 0.1952 |
| 86.7 | A | 0.2844 | 0.311 | 0.0358 | 0.1409 |
| 87.2 | A | 0.4359 | 0.773 | -0.3461 | 0.3461 |
| 88.6 | A | 0.3928 | 0.489 | 0.0680 | 0.3889 |
| 89.3 | A | 0.6653 | 1.401 | 1.1665 | 1.1665 |
| 90.5 | A | 0.3743 | 0.569 | 0.1026 | 0.2836 |
| 93.0 | A | 0.2117 | 0.692 | -0.0730 | 0.1346 |
| 94.0 | A | 0.1757 | 0.638 | 0.1364 | 0.1364 |
| 95.0 | A | 0.0902 | 0.367 | -0.0108 | 0.0467 |
| 96.7 | A | 0.0454 | 0.945 | 0.0073 | 0.0417 |
| 99.3 | A | 0.2343 | 0.914 | -0.0728 | 0.2925 |
| 101.6 | A | 0.1876 | 0.817 | 0.1466 | 0.1466 |
| 102.1 | A | 0.1055 | 0.577 | -0.0449 | 0.0533 |
| 104.4 | A | 0.5625 | 0.723 | -0.1943 | 0.3703 |
| 105.7 | A | 0.1125 | 0.905 | 0.0787 | 0.0929 |
| 106.0 | A | 0.1071 | 0.320 | -0.0122 | 0.0417 |
| 109.3 | A | 0.6747 | 0.738 | -0.5495 | 0.5495 |
| 112.2 | A | 0.4521 | 1.160 | 0.3395 | 0.3395 |
| 114.8 | A | 0.1842 | 0.613 | 0.0687 | 0.1108 |
| 117.6 | A | 0.1300 | 0.297 | -0.0014 | 0.0367 |
| 120.2 | A | 0.4409 | 0.519 | -0.0140 | 0.1656 |
| 121.7 | A | 0.2740 | 0.622 | -0.0698 | 0.1034 |
| 122.9 | A | 0.0895 | 0.676 | 0.0429 | 0.0429 |
| 124.2 | A | 0.2953 | 0.451 | -0.0372 | 0.0805 |
| 126.1 | A | 0.2801 | 0.488 | 0.0258 | 0.0819 |
| 126.3 | A | 0.0693 | 0.802 | 0.0001 | 0.0429 |
| 127.6 | A | 0.2231 | 1.305 | 0.1007 | 0.1683 |
| 129.6 | A | 0.2504 | 0.840 | -0.0697 | 0.1085 |
| 131.4 | A | 0.3708 | 0.890 | 0.0381 | 0.2235 |
| 133.3 | A | 0.0575 | 0.479 | 0.0067 | 0.0116 |
| 134.6 | A | 0.3880 | 0.458 | -0.0476 | 0.1183 |
| 136.8 | A | 0.2817 | 0.714 | -0.0547 | 0.1241 |
| 138.4 | A | 0.0871 | 0.497 | -0.0021 | 0.0151 |
| 140.0 | A | 0.1127 | 1.453 | -0.0113 | 0.1170 |
| 145.3 | A | 0.1503 | 0.528 | -0.0203 | 0.0337 |
| 146.0 | A | 0.2218 | 1.142 | 0.0706 | 0.1345 |
| 148.8 | A | 0.4166 | 0.756 | -0.1017 | 0.1017 |
| 152.8 | A | 0.2367 | 0.785 | 0.0438 | 0.0705 |
| 153.4 | A | 0.2162 | 0.679 | 0.0214 | 0.0445 |
| 158.0 | A | 0.1549 | 1.049 | -0.0358 | 0.0414 |
| 162.1 | A | 0.2238 | 1.142 | -0.0171 | 0.1008 |
| 163.1 | A | 0.3431 | 0.397 | -0.0033 | 0.0533 |
| 166.2 | A | 0.3286 | 1.076 | 0.0242 | 0.1559 |
| 167.4 | A | 0.1641 | 0.387 | 0.0070 | 0.0328 |
| 169.8 | A | 0.4391 | 0.427 | -0.0019 | 0.0751 |
| 171.2 | A | 0.1995 | 1.155 | 0.0360 | 0.0712 |
| 175.3 | A | 0.3381 | 0.735 | -0.0064 | 0.0756 |
| 179.4 | A | 0.0879 | 0.706 | -0.0026 | 0.0234 |
| 180.4 | A | 0.1661 | 0.861 | 0.0004 | 0.0653 |
| 182.2 | A | 0.2958 | 0.680 | 0.0182 | 0.0651 |
| 185.1 | A | 0.2458 | 0.676 | -0.0602 | 0.0602 |
| 188.2 | A | 0.1514 | 0.441 | -0.0048 | 0.0169 |
| 191.4 | A | 0.2803 | 0.675 | -0.0075 | 0.0535 |
| 192.1 | A | 0.2550 | 0.708 | -0.0171 | 0.0499 |
| 193.0 | A | 0.4394 | 0.985 | -0.0052 | 0.1693 |
| 195.6 | A | 0.1257 | 0.782 | 0.0018 | 0.0322 |
| 196.8 | A | 0.1528 | 0.491 | 0.0059 | 0.0202 |
| 199.0 | A | 0.0817 | 0.417 | -0.0044 | 0.0069 |
| 202.3 | A | 0.1939 | 1.100 | -0.0341 | 0.0727 |
| 203.2 | A | 0.2076 | 1.626 | 0.0045 | 0.1058 |
| 205.7 | A | 0.2807 | 0.897 | 0.0036 | 0.0796 |
| 206.0 | A | 0.1613 | 0.312 | -0.0053 | 0.0113 |
| 208.7 | A | 0.2833 | 1.085 | -0.0021 | 0.1227 |
| 213.5 | A | 0.2854 | 1.627 | -0.0034 | 0.1093 |
| 215.4 | A | 0.2598 | 0.591 | 0.0000 | 0.0555 |
| 217.9 | A | 0.2426 | 1.806 | 0.0090 | 0.0689 |
| 218.8 | A | 0.1222 | 1.671 | 0.0047 | 0.0675 |
| 221.8 | A | 0.3542 | 0.727 | 0.0033 | 0.0710 |
| 224.4 | A | 0.0717 | 0.947 | 0.0037 | 0.0106 |
| 226.2 | A | 0.1701 | 0.972 | 0.0062 | 0.0602 |
| 228.6 | A | 0.4904 | 1.091 | 0.0015 | 0.0908 |
| 232.4 | A | 0.1397 | 1.078 | 0.0001 | 0.0261 |
| 233.0 | A | 0.3793 | 0.957 | 0.0174 | 0.0849 |
| 235.8 | A | 0.1753 | 2.067 | 0.0327 | 0.0579 |
| 236.1 | A | 0.1531 | 1.546 | -0.0265 | 0.0499 |
| 238.8 | A | 0.3579 | 2.328 | -0.0186 | 0.3138 |
| 240.5 | A | 0.0584 | 1.226 | -0.0019 | 0.0161 |
| 242.3 | A | 0.1841 | 3.542 | 0.0522 | 0.1770 |
| 243.3 | A | 0.1562 | 3.679 | 0.0172 | 0.1607 |
| 245.7 | A | 0.1567 | 3.902 | -0.0840 | 0.1670 |
| 245.9 | A | 0.4264 | 1.463 | -0.0396 | 0.1485 |
| 248.8 | A | 0.0559 | 1.774 | -0.0064 | 0.0282 |
| 250.0 | A | 0.1167 | 1.817 | 0.0075 | 0.0527 |
| 254.4 | A | 0.2941 | 1.980 | 0.0001 | 0.1911 |
| 255.8 | A | 0.3453 | 1.415 | 0.0015 | 0.0945 |
| 261.5 | A | 0.2114 | 1.632 | 0.0250 | 0.0837 |
| 263.0 | A | 0.3876 | 1.032 | -0.0097 | 0.0858 |
| 265.5 | A | 0.1436 | 4.547 | -0.0548 | 0.1323 |
| 269.6 | A | 0.2456 | 2.484 | 0.0699 | 0.0756 |
| 272.6 | A | 0.1315 | 0.617 | -0.0055 | 0.0149 |
| 274.0 | A | 0.1777 | 1.949 | -0.0306 | 0.0606 |
| 276.7 | A | 0.3719 | 2.105 | 0.0774 | 0.0964 |
| 281.2 | A | 0.0932 | 0.443 | -0.0008 | 0.0111 |
| 285.5 | A | 0.1420 | 3.471 | 0.0485 | 0.0498 |
| 286.5 | A | 0.2695 | 1.084 | -0.0025 | 0.0572 |
| 293.6 | A | 0.1523 | 1.156 | -0.0003 | 0.0271 |
| 298.9 | A | 0.1820 | 0.462 | -0.0037 | 0.0108 |
| 302.2 | A | 0.2657 | 0.613 | -0.0012 | 0.0187 |
| 306.8 | A | 0.0819 | 0.781 | 0.0027 | 0.0116 |
| 320.3 | A | 0.1796 | 0.534 | -0.0002 | 0.0092 |
| 322.7 | A | 0.2656 | 1.718 | 0.0137 | 0.0660 |
| 328.0 | A | 0.3954 | 3.679 | -0.0279 | 0.2032 |

Together with the electrons' part, the tensor at zero strain is:

```
-1.321   2.583  -0.084
-2.664   7.331  -0.099
-0.117   0.980   1.328
 0.071   0.250   0.078
 0.044   0.279  -0.442
 1.595  -4.755   0.170
```

So r₂₂ is 0.283 from the electrons plus 7.049 from the ions, or 7.331 pm/V. The bound on d gives an error of 0.018, an error of 0.742 Å² in each atom's Raman slopes 0.658, the tests of the frequencies 0.006 and the error of ε∞ 0.096, which is 0.665 in quadrature. A slow field also strains the crystal, which adds a part that isn't included. The light's frequency is taken as zero.

The error bars are numerical, and rounded up. They leave out the functional's own error, which is usually the larger, and all effects of temperature.

## Photoelasticity: polymorph F3 of DyZnBi2Cl11

### Ordering F3-18 (P1)

It stands for 66% of the polymorph at 300 K. Its modes are its own, so what follows isn't averaged with other orderings.

The modes are from r²SCAN+rVV10, and the response to a field from r²SCAN, in our DFT code. The log of the vibrations tells of the 4f electrons.

A strain changes the refractive indices. The photoelastic tensor p is the slope of the inverse of ε∞ against the strain.

The relaxed cell was strained in each of the six ways, in both senses, with the atoms held at their fractional places. The stress in GPa, positive in tension, and the forces in eV/Å are from r²SCAN+rVV10 on a mesh of 5×3×2 k-points. ε∞ is from r²SCAN on a mesh of 3×2×1. Shears are engineering strains, and tensors are listed as xx, yy, zz, yz, xz and xy. Our DFT code returned:

```
strain xx +1%
stress 0.8332 0.3825 0.2819 0.0037 0.0021 -0.1311
ε∞ 3.345418 4.122863 3.676162 -0.036000 -0.014649 -0.321028
Cl1 0.10891 0.01810 0.01101
Cl2 0.13049 0.02381 -0.00114
Cl3 0.03467 0.00431 -0.05280
Cl4 -0.12917 0.00175 0.00089
Cl5 -0.05671 -0.00892 0.00380
Cl6 -0.08226 0.02623 0.00209
Cl7 0.07649 -0.01637 0.02641
Cl8 -0.07806 0.02516 0.04367
Cl9 0.02320 0.01458 0.01827
Cl10 -0.04762 0.00410 -0.03329
Cl11 0.07461 -0.01092 -0.00701
Cl12 0.07946 -0.06619 0.04712
Cl13 0.12161 0.01368 0.00658
Cl14 0.13057 0.00452 0.00374
Cl15 -0.13930 0.01084 0.01178
Cl16 -0.07392 0.01652 -0.02696
Cl17 -0.03633 -0.01738 -0.01427
Cl18 0.05464 0.00933 -0.00645
Cl19 -0.06795 -0.00670 -0.01095
Cl20 0.09125 -0.07018 -0.03075
Cl21 -0.08271 0.02295 -0.03864
Cl22 0.06209 -0.00946 -0.02666
Cl23 0.12793 0.01233 -0.00612
Cl24 0.11206 0.01270 0.00228
Cl25 -0.02655 0.00000 0.03481
Cl26 -0.14858 0.00142 0.00289
Cl27 -0.09213 0.03341 -0.02650
Cl28 -0.07927 0.01285 0.01533
Cl29 0.06189 -0.00093 -0.02913
Cl30 -0.06108 -0.01308 -0.02988
Cl31 0.10892 -0.03552 -0.00473
Cl32 -0.07175 -0.00363 0.01075
Cl33 0.06968 -0.00231 0.00386
Zn1 -0.03504 0.06229 0.01062
Zn2 -0.04597 0.06708 0.00307
Zn3 -0.06329 0.04258 -0.02016
Dy1 0.06473 0.02418 -0.01322
Dy2 -0.04412 -0.03368 0.00805
Dy3 -0.06798 -0.02048 -0.00056
Bi1 -0.05919 -0.04175 -0.01342
Bi2 -0.05141 -0.04111 0.04756
Bi3 0.09690 0.00462 0.02785
Bi4 0.08062 0.00550 0.01037
Bi5 -0.03362 -0.04101 0.04562
Bi6 -0.03667 -0.03519 -0.00576

strain xx -1%
stress -0.8927 -0.4117 -0.3065 -0.0034 -0.0024 0.1535
ε∞ 3.374619 4.160558 3.705965 -0.037021 -0.013721 -0.319384
Cl1 -0.11419 -0.01770 -0.01280
Cl2 -0.13900 -0.02138 0.00019
Cl3 -0.03527 -0.00466 0.05251
Cl4 0.13902 -0.00799 -0.00038
Cl5 0.05591 0.00633 -0.00196
Cl6 0.08621 -0.03001 -0.00755
Cl7 -0.08059 0.02188 -0.02782
Cl8 0.08124 -0.02625 -0.04407
Cl9 -0.02416 -0.01282 -0.02000
Cl10 0.04838 -0.00593 0.03512
Cl11 -0.07566 0.01281 0.00578
Cl12 -0.08738 0.07094 -0.04774
Cl13 -0.12912 -0.01362 -0.00743
Cl14 -0.13952 -0.00580 -0.00565
Cl15 0.14979 -0.01460 -0.01273
Cl16 0.07647 -0.02132 0.02914
Cl17 0.03714 0.01785 0.01265
Cl18 -0.05461 -0.01000 0.00412
Cl19 0.07011 0.00817 0.01477
Cl20 -0.10300 0.07363 0.03004
Cl21 0.08663 -0.02654 0.03818
Cl22 -0.06474 0.01180 0.02751
Cl23 -0.13531 -0.00959 0.00443
Cl24 -0.12063 -0.00940 -0.00089
Cl25 0.02779 0.00246 -0.03615
Cl26 0.15704 -0.00318 -0.00415
Cl27 0.09539 -0.03647 0.02870
Cl28 0.08128 -0.01513 -0.01784
Cl29 -0.06250 0.00361 0.02914
Cl30 0.06310 0.01661 0.03050
Cl31 -0.11790 0.04002 0.00833
Cl32 0.07243 0.00550 -0.01106
Cl33 -0.07161 0.00565 -0.00368
Zn1 0.04126 -0.07073 -0.01334
Zn2 0.05366 -0.07216 -0.00247
Zn3 0.07358 -0.04644 0.01752
Dy1 -0.07029 -0.02016 0.01417
Dy2 0.04933 0.03611 -0.00948
Dy3 0.07396 0.01572 0.00278
Bi1 0.06667 0.03835 0.01320
Bi2 0.05416 0.04394 -0.04305
Bi3 -0.10628 0.00175 -0.02368
Bi4 -0.08568 -0.01120 -0.00591
Bi5 0.03547 0.04367 -0.05128
Bi6 0.04140 0.03628 0.01232

strain yy +1%
stress 0.3830 1.0594 0.3255 -0.0085 0.0065 0.0470
ε∞ 3.348063 4.141698 3.680892 -0.036963 -0.014043 -0.322245
Cl1 0.08398 0.08688 -0.00671
Cl2 0.07343 0.09146 -0.00229
Cl3 0.01848 0.00959 -0.03676
Cl4 -0.06759 -0.07880 0.00765
Cl5 -0.03829 -0.08247 -0.01176
Cl6 -0.03594 0.00565 -0.01728
Cl7 0.03819 0.01811 0.01836
Cl8 -0.03083 -0.02360 0.05421
Cl9 0.03958 0.15920 0.01030
Cl10 -0.04503 -0.06908 -0.05113
Cl11 0.03404 0.03278 0.00281
Cl12 0.03116 -0.04650 0.01433
Cl13 0.06818 0.06319 0.01642
Cl14 0.05890 0.06175 0.01626
Cl15 -0.07787 -0.05516 0.00822
Cl16 -0.04879 -0.05608 -0.02619
Cl17 -0.03365 -0.08847 0.00241
Cl18 0.03406 0.06485 0.00704
Cl19 -0.03418 0.00346 -0.00129
Cl20 0.01909 -0.06646 -0.02825
Cl21 -0.03658 -0.02783 -0.05216
Cl22 0.04711 0.07183 -0.04896
Cl23 0.06230 0.05707 -0.01213
Cl24 0.07278 0.08034 0.01726
Cl25 0.00427 0.13248 0.01298
Cl26 -0.07396 -0.05753 0.00156
Cl27 -0.04438 0.00645 0.00104
Cl28 -0.04252 -0.03768 0.01620
Cl29 0.02572 0.02668 -0.01821
Cl30 -0.03618 -0.05588 0.00742
Cl31 0.05652 0.11471 -0.00238
Cl32 -0.03401 -0.00312 0.00008
Cl33 0.03882 0.05552 -0.00588
Zn1 -0.03244 -0.06424 0.02806
Zn2 -0.02196 -0.06990 -0.00176
Zn3 -0.02623 -0.08801 0.01703
Dy1 0.03299 0.03914 -0.02391
Dy2 -0.02689 0.01158 0.00963
Dy3 -0.01867 -0.00153 -0.01145
Bi1 -0.04363 -0.10758 -0.02218
Bi2 -0.02003 -0.02416 0.02143
Bi3 0.05209 0.00460 0.03265
Bi4 0.05323 -0.00874 0.02711
Bi5 -0.03101 -0.03143 0.03322
Bi6 -0.04427 -0.05306 -0.00298

strain yy -1%
stress -0.4112 -1.1503 -0.3502 0.0094 -0.0071 -0.0645
ε∞ 3.371663 4.141775 3.701252 -0.036072 -0.014357 -0.318130
Cl1 -0.09066 -0.09719 0.00784
Cl2 -0.07958 -0.10207 0.00313
Cl3 -0.01956 -0.01046 0.03586
Cl4 0.07319 0.08662 -0.00826
Cl5 0.03832 0.08751 0.01819
Cl6 0.03887 -0.00629 0.01318
Cl7 -0.04141 -0.01803 -0.02046
Cl8 0.03212 0.02813 -0.05538
Cl9 -0.04300 -0.17527 -0.00787
Cl10 0.04813 0.07789 0.05548
Cl11 -0.03409 -0.03690 -0.00306
Cl12 -0.03140 0.04564 -0.01342
Cl13 -0.07481 -0.07384 -0.01766
Cl14 -0.06177 -0.07554 -0.02208
Cl15 0.08385 0.06473 -0.00859
Cl16 0.05210 0.06101 0.03075
Cl17 0.03583 0.09577 -0.00850
Cl18 -0.03448 -0.07165 -0.01286
Cl19 0.03647 -0.00208 0.00344
Cl20 -0.01965 0.06553 0.02828
Cl21 0.03775 0.03111 0.05279
Cl22 -0.05080 -0.07889 0.05299
Cl23 -0.06731 -0.06499 0.01109
Cl24 -0.08013 -0.08876 -0.01889
Cl25 -0.00569 -0.14732 -0.01356
Cl26 0.07792 0.06838 -0.00209
Cl27 0.04562 -0.00415 0.00032
Cl28 0.04417 0.04263 -0.02077
Cl29 -0.02617 -0.02747 0.01627
Cl30 0.03910 0.06511 -0.01020
Cl31 -0.06211 -0.13187 0.00628
Cl32 0.03439 0.00663 0.00212
Cl33 -0.04091 -0.05891 0.00934
Zn1 0.03623 0.07675 -0.03382
Zn2 0.02442 0.08581 0.00071
Zn3 0.02798 0.10597 -0.02112
Dy1 -0.03429 -0.03898 0.02518
Dy2 0.02887 -0.00836 -0.01137
Dy3 0.01790 0.00015 0.01371
Bi1 0.04961 0.11020 0.02187
Bi2 0.02231 0.02595 -0.01639
Bi3 -0.05645 -0.00284 -0.03060
Bi4 -0.05429 0.00014 -0.02317
Bi5 0.03380 0.03430 -0.03814
Bi6 0.04961 0.05593 0.00941

strain zz +1%
stress 0.2834 0.3251 0.8870 -0.0055 -0.0154 -0.0078
ε∞ 3.345884 4.126151 3.679146 -0.035937 -0.013735 -0.319944
Cl1 0.01586 0.01215 -0.00315
Cl2 0.01593 0.00414 0.01405
Cl3 0.08012 0.02587 -0.21729
Cl4 -0.02084 -0.00384 -0.00024
Cl5 -0.03012 -0.02426 -0.05410
Cl6 -0.05623 0.00804 -0.04541
Cl7 0.03694 0.00967 0.10199
Cl8 -0.04372 -0.00388 0.10915
Cl9 0.02901 0.03395 0.08934
Cl10 -0.04595 0.00029 -0.07858
Cl11 0.04490 0.01372 -0.02824
Cl12 -0.03454 -0.03695 0.09940
Cl13 0.01666 0.01022 0.01387
Cl14 0.02051 -0.00058 -0.00277
Cl15 -0.01518 -0.00691 0.00073
Cl16 -0.03818 -0.00202 -0.05817
Cl17 -0.03217 -0.04613 -0.01932
Cl18 0.04112 0.02187 0.01722
Cl19 -0.06937 -0.02528 -0.01635
Cl20 -0.01887 -0.04835 -0.06560
Cl21 -0.03774 -0.01551 -0.09031
Cl22 0.03309 0.01366 -0.07837
Cl23 0.02244 0.00775 -0.01705
Cl24 0.01666 0.00554 0.00228
Cl25 -0.04198 -0.01532 0.09449
Cl26 -0.01979 -0.01126 0.00301
Cl27 -0.03766 0.00952 -0.05074
Cl28 -0.03157 0.00051 0.05187
Cl29 0.06272 0.02303 -0.04999
Cl30 -0.06688 -0.02165 -0.02302
Cl31 0.01438 0.00413 -0.00236
Cl32 -0.07195 -0.00943 0.00959
Cl33 0.04087 0.01917 -0.03812
Zn1 0.07611 0.00983 0.01240
Zn2 0.05521 0.03691 -0.02817
Zn3 0.07647 0.04948 -0.00301
Dy1 -0.06496 -0.02758 -0.02231
Dy2 0.04425 0.02249 0.03405
Dy3 0.04495 0.03596 -0.03738
Bi1 0.02873 0.00209 -0.08349
Bi2 -0.05476 -0.02036 0.22165
Bi3 -0.02793 -0.00606 0.08963
Bi4 -0.02925 -0.02572 0.06135
Bi5 0.01820 -0.01321 0.12923
Bi6 0.05449 -0.01569 -0.04177

strain zz -1%
stress -0.3050 -0.3505 -0.9624 0.0063 0.0158 0.0062
ε∞ 3.373690 4.157145 3.703413 -0.037099 -0.014683 -0.320416
Cl1 -0.01626 -0.01338 0.00287
Cl2 -0.01613 -0.00405 -0.01543
Cl3 -0.08963 -0.02958 0.23350
Cl4 0.02225 0.00147 0.00075
Cl5 0.02997 0.02318 0.05468
Cl6 0.06222 -0.00758 0.04964
Cl7 -0.03908 -0.00740 -0.10550
Cl8 0.04521 0.00723 -0.11216
Cl9 -0.03291 -0.03360 -0.10157
Cl10 0.04801 -0.00284 0.08271
Cl11 -0.04650 -0.01575 0.02253
Cl12 0.04021 0.03831 -0.10460
Cl13 -0.01803 -0.01304 -0.01348
Cl14 -0.01948 -0.00409 0.00004
Cl15 0.01657 0.00758 -0.00024
Cl16 0.03978 0.00028 0.05835
Cl17 0.03603 0.04959 0.02341
Cl18 -0.04323 -0.02478 -0.01645
Cl19 0.07550 0.02874 0.02142
Cl20 0.02125 0.04921 0.06809
Cl21 0.03855 0.01837 0.09249
Cl22 -0.03382 -0.01425 0.08049
Cl23 -0.02302 -0.00825 0.01466
Cl24 -0.01868 -0.00512 -0.00135
Cl25 0.04716 0.01960 -0.09981
Cl26 0.01942 0.01432 -0.00399
Cl27 0.03842 -0.00795 0.05006
Cl28 0.03203 -0.00011 -0.05243
Cl29 -0.06812 -0.02409 0.05623
Cl30 0.07316 0.02664 0.02591
Cl31 -0.01585 -0.00533 0.00498
Cl32 0.07649 0.01239 -0.01086
Cl33 -0.04373 -0.01901 0.03550
Zn1 -0.08439 -0.01600 -0.01569
Zn2 -0.06245 -0.03919 0.02950
Zn3 -0.08637 -0.05146 0.00035
Dy1 0.06587 0.03054 0.02411
Dy2 -0.04486 -0.02070 -0.03939
Dy3 -0.04766 -0.04079 0.04419
Bi1 -0.02407 -0.00517 0.09041
Bi2 0.06497 0.02484 -0.23230
Bi3 0.02222 0.00927 -0.09197
Bi4 0.02762 0.01820 -0.06071
Bi5 -0.01449 0.01621 -0.14270
Bi6 -0.05416 0.01754 0.05377

strain yz +2%
stress -0.0050 -0.0416 -0.0373 0.4788 0.0424 -0.0053
ε∞ 3.360543 4.140998 3.690388 -0.036656 -0.010722 -0.321236
Cl1 -0.04451 -0.02992 0.00408
Cl2 -0.03077 -0.00645 0.01555
Cl3 -0.02137 -0.04951 0.05273
Cl4 0.01245 0.03376 -0.01162
Cl5 -0.01708 -0.00983 -0.05700
Cl6 -0.04235 -0.02118 0.02015
Cl7 -0.00659 0.02456 -0.00107
Cl8 0.00889 0.08038 -0.01538
Cl9 -0.00567 0.00199 0.03320
Cl10 0.00504 -0.05425 -0.00231
Cl11 -0.00382 0.00011 0.00917
Cl12 0.03709 0.02908 -0.07539
Cl13 -0.01475 0.04404 0.01193
Cl14 0.04172 0.03720 0.02015
Cl15 -0.00522 0.01434 -0.00680
Cl16 0.00853 -0.03630 -0.00538
Cl17 0.02365 0.02132 -0.08830
Cl18 0.00782 0.00506 0.04389
Cl19 -0.03738 0.00194 -0.04402
Cl20 -0.04341 -0.06628 -0.09512
Cl21 -0.00930 -0.06182 -0.03546
Cl22 -0.01043 -0.06277 0.03411
Cl23 0.00328 -0.03294 0.01762
Cl24 0.04613 0.04014 0.01287
Cl25 0.03544 0.02522 -0.03659
Cl26 -0.01690 0.01254 -0.01231
Cl27 0.03152 0.00207 0.03715
Cl28 0.00084 0.01973 -0.00107
Cl29 -0.00580 -0.02574 0.03607
Cl30 -0.02247 0.00959 -0.05462
Cl31 0.00148 -0.00464 0.00417
Cl32 0.01751 -0.00942 -0.00745
Cl33 -0.00461 -0.00723 0.04350
Zn1 -0.02428 0.03141 0.04615
Zn2 0.04986 0.04333 0.07934
Zn3 -0.01571 0.01481 0.10491
Dy1 0.00562 -0.02438 -0.04793
Dy2 -0.01293 -0.03287 0.04015
Dy3 -0.01636 0.00350 0.06472
Bi1 -0.00428 -0.00806 0.02367
Bi2 0.03641 -0.02175 -0.04139
Bi3 0.01940 0.03817 -0.01283
Bi4 0.01309 0.01173 -0.04467
Bi5 -0.01311 0.01558 -0.03586
Bi6 0.02330 0.00374 -0.02272

strain yz -2%
stress -0.0192 -0.0059 -0.0135 -0.4793 -0.0425 -0.0059
ε∞ 3.359055 4.141509 3.691526 -0.036383 -0.017635 -0.318950
Cl1 0.04259 0.02515 -0.00372
Cl2 0.03067 0.00365 -0.01582
Cl3 0.02022 0.04926 -0.04945
Cl4 -0.01161 -0.03283 0.01169
Cl5 0.01787 0.01538 0.06088
Cl6 0.04799 0.01873 -0.02052
Cl7 0.00050 -0.02541 -0.00263
Cl8 -0.00170 -0.07336 0.00709
Cl9 0.00411 -0.00293 -0.03743
Cl10 -0.00243 0.05785 0.00436
Cl11 0.00126 -0.00475 -0.00973
Cl12 -0.03343 -0.03083 0.07593
Cl13 0.01328 -0.04635 -0.01341
Cl14 -0.04146 -0.04608 -0.02332
Cl15 0.00818 -0.01154 0.00675
Cl16 -0.00350 0.03814 0.00689
Cl17 -0.02081 -0.01162 0.08537
Cl18 -0.01000 -0.01402 -0.04907
Cl19 0.04406 0.00022 0.04431
Cl20 0.04948 0.06726 0.10045
Cl21 0.01399 0.06922 0.04206
Cl22 0.00541 0.05612 -0.03183
Cl23 -0.00402 0.03282 -0.01871
Cl24 -0.04964 -0.04331 -0.01239
Cl25 -0.03213 -0.02163 0.03518
Cl26 0.01689 -0.01015 0.01173
Cl27 -0.02768 -0.00032 -0.03662
Cl28 0.00305 -0.01546 -0.00136
Cl29 0.00405 0.02469 -0.03468
Cl30 0.02637 -0.00084 0.05367
Cl31 -0.00323 0.00180 -0.00268
Cl32 -0.01402 0.01429 0.01288
Cl33 0.00074 0.00317 -0.04161
Zn1 0.01942 -0.03217 -0.04742
Zn2 -0.05593 -0.04626 -0.08533
Zn3 0.01016 -0.01256 -0.10828
Dy1 0.00618 0.03804 0.05158
Dy2 0.00062 0.02235 -0.03938
Dy3 0.00295 -0.02223 -0.06289
Bi1 0.00086 0.00243 -0.02321
Bi2 -0.03572 0.02435 0.04364
Bi3 -0.01672 -0.02629 0.01306
Bi4 -0.00619 -0.00836 0.04664
Bi5 0.00836 -0.01715 0.02447
Bi6 -0.02901 -0.00843 0.03286

strain xz +2%
stress -0.0189 0.0005 -0.0567 0.0428 0.5274 0.0021
ε∞ 3.358775 4.141245 3.693424 -0.033847 -0.006050 -0.319708
Cl1 0.02021 -0.02008 0.03141
Cl2 0.00604 -0.02298 0.03497
Cl3 -0.11596 -0.02554 0.18041
Cl4 -0.00487 -0.00014 -0.03038
Cl5 0.01487 -0.01792 -0.03914
Cl6 -0.01460 -0.02343 -0.09195
Cl7 0.03310 0.00555 0.06229
Cl8 0.08609 0.00251 -0.09176
Cl9 0.05996 0.01365 0.05783
Cl10 -0.06569 -0.01296 -0.07889
Cl11 0.00109 0.01008 0.08006
Cl12 0.09234 0.03118 -0.07857
Cl13 0.02711 -0.02066 0.03094
Cl14 -0.00396 0.01133 0.03000
Cl15 0.03416 0.00052 -0.03091
Cl16 -0.04082 -0.00281 -0.05720
Cl17 -0.03922 0.00848 -0.04594
Cl18 -0.01716 -0.00077 0.06723
Cl19 -0.02335 -0.02843 -0.12151
Cl20 -0.04940 -0.04739 -0.04186
Cl21 -0.07037 0.00405 -0.06596
Cl22 -0.04690 -0.01020 0.06644
Cl23 -0.02141 0.01336 0.02942
Cl24 -0.00209 0.02898 0.03196
Cl25 0.06933 0.03291 -0.08334
Cl26 0.01384 -0.01178 -0.03713
Cl27 -0.03128 0.02613 -0.05025
Cl28 0.02295 -0.00563 -0.04811
Cl29 -0.07132 -0.00708 0.13023
Cl30 -0.03790 -0.02677 -0.11575
Cl31 -0.00551 0.01028 0.02782
Cl32 0.03225 0.01940 -0.12146
Cl33 0.00900 -0.01418 0.07273
Zn1 -0.01580 -0.05403 0.15199
Zn2 0.00979 0.05981 0.11715
Zn3 -0.05024 -0.01566 0.15531
Dy1 -0.01615 0.00766 -0.11996
Dy2 0.00154 -0.02034 0.07762
Dy3 -0.00359 0.03037 0.07529
Bi1 -0.06265 0.02265 0.03268
Bi2 0.13099 0.04764 -0.14305
Bi3 0.03038 0.03756 -0.05360
Bi4 0.03455 -0.02155 -0.06754
Bi5 0.05712 0.01442 -0.01567
Bi6 0.02353 -0.02818 0.08611

strain xz -2%
stress -0.0278 -0.0267 0.0058 -0.0422 -0.5269 0.0036
ε∞ 3.361293 4.142058 3.688794 -0.039133 -0.022289 -0.320348
Cl1 -0.02210 0.02072 -0.03245
Cl2 -0.00782 0.02422 -0.03597
Cl3 0.11079 0.02217 -0.16599
Cl4 0.00620 -0.00381 0.03069
Cl5 -0.01124 0.01677 0.04191
Cl6 0.02341 0.02196 0.09126
Cl7 -0.04253 -0.00021 -0.06696
Cl8 -0.08048 -0.00341 0.09132
Cl9 -0.06300 -0.01318 -0.06635
Cl10 0.07181 0.00941 0.08509
Cl11 -0.00698 -0.01057 -0.08592
Cl12 -0.08655 -0.02826 0.07121
Cl13 -0.03166 0.01927 -0.03003
Cl14 0.00355 -0.01566 -0.03212
Cl15 -0.03255 -0.00194 0.03189
Cl16 0.04787 -0.00090 0.06118
Cl17 0.04375 -0.00515 0.04870
Cl18 0.01179 -0.00223 -0.06657
Cl19 0.03564 0.03223 0.13145
Cl20 0.05354 0.04905 0.04517
Cl21 0.07402 -0.00450 0.06385
Cl22 0.04135 0.01053 -0.06382
Cl23 0.01823 -0.01336 -0.03271
Cl24 -0.00038 -0.02707 -0.03045
Cl25 -0.06342 -0.02655 0.07500
Cl26 -0.01355 0.01245 0.03620
Cl27 0.03811 -0.02727 0.05285
Cl28 -0.01615 0.00395 0.04452
Cl29 0.06367 0.00619 -0.12223
Cl30 0.04923 0.03290 0.12230
Cl31 0.00279 -0.01132 -0.02513
Cl32 -0.02077 -0.01619 0.11460
Cl33 -0.01653 0.01453 -0.07332
Zn1 0.00402 0.04328 -0.15486
Zn2 -0.02037 -0.06505 -0.11237
Zn3 0.03720 0.01000 -0.15907
Dy1 0.02578 -0.00993 0.12266
Dy2 -0.00750 0.02820 -0.08492
Dy3 -0.00455 -0.02788 -0.06756
Bi1 0.06012 -0.02316 -0.02794
Bi2 -0.12627 -0.04498 0.13361
Bi3 -0.02923 -0.03475 0.04991
Bi4 -0.02824 0.01268 0.06717
Bi5 -0.06086 -0.00806 -0.00186
Bi6 -0.03016 0.03490 -0.07396

strain xy +2%
stress -0.3121 0.0798 -0.0282 0.0008 -0.0011 0.6581
ε∞ 3.352688 4.130363 3.687244 -0.037904 -0.014072 -0.311915
Cl1 0.02198 0.11912 -0.01972
Cl2 0.03586 0.11107 -0.01889
Cl3 0.00338 0.02110 -0.01265
Cl4 0.01831 -0.10862 0.00141
Cl5 -0.01022 -0.07756 -0.02392
Cl6 0.06139 -0.07115 -0.03937
Cl7 -0.03959 0.07701 -0.01362
Cl8 0.05624 -0.06162 -0.01351
Cl9 0.02528 0.07362 -0.01275
Cl10 0.00671 -0.06886 0.01109
Cl11 -0.02461 0.07266 0.00030
Cl12 -0.13171 0.05361 0.02926
Cl13 0.01157 0.09982 -0.01024
Cl14 -0.00799 0.08127 0.02431
Cl15 0.04837 -0.11012 -0.00160
Cl16 0.03568 -0.09832 0.00576
Cl17 -0.02907 -0.06706 0.03060
Cl18 0.01748 0.06006 0.01219
Cl19 -0.01680 -0.06388 -0.04907
Cl20 -0.12913 0.02957 -0.04052
Cl21 0.06451 -0.07323 0.01837
Cl22 -0.02190 0.09376 -0.00042
Cl23 0.00151 0.09670 0.00837
Cl24 -0.01236 0.11043 0.02240
Cl25 0.00459 0.01555 0.03824
Cl26 0.03145 -0.12063 -0.00612
Cl27 0.08366 -0.08260 0.04709
Cl28 0.03610 -0.08407 -0.00042
Cl29 -0.00655 0.04950 0.00513
Cl30 -0.01741 -0.06325 -0.02544
Cl31 -0.08485 0.11560 0.00180
Cl32 -0.00093 -0.05254 0.02755
Cl33 -0.00585 0.07881 -0.00742
Zn1 0.12366 -0.08249 -0.02299
Zn2 0.11534 -0.06691 0.02825
Zn3 0.09340 -0.03548 0.00664
Dy1 0.01504 0.00956 0.00457
Dy2 -0.05952 0.00080 -0.01031
Dy3 -0.02630 0.01575 -0.00919
Bi1 -0.05396 -0.02242 0.00875
Bi2 -0.06108 0.02426 0.00392
Bi3 -0.03084 0.02748 0.00461
Bi4 -0.01444 0.03439 0.00681
Bi5 -0.06442 -0.01096 -0.02829
Bi6 -0.06200 -0.04970 0.01904

strain xy -2%
stress 0.2566 -0.1426 0.0001 0.0002 0.0005 -0.6499
ε∞ 3.367072 4.152806 3.694926 -0.035131 -0.014337 -0.328018
Cl1 -0.03555 -0.12579 0.01833
Cl2 -0.04652 -0.11700 0.01838
Cl3 -0.00452 -0.02314 0.01237
Cl4 -0.00698 0.10765 -0.00138
Cl5 0.01001 0.07913 0.02721
Cl6 -0.05339 0.06905 0.03199
Cl7 0.03281 -0.07380 0.00936
Cl8 -0.04822 0.05775 0.01023
Cl9 -0.02674 -0.07660 0.01060
Cl10 -0.00546 0.07016 -0.00759
Cl11 0.02015 -0.07383 0.00028
Cl12 0.12174 -0.04968 -0.02959
Cl13 -0.02615 -0.10556 0.00802
Cl14 0.00132 -0.08643 -0.02717
Cl15 -0.03436 0.11166 0.00012
Cl16 -0.02911 0.09794 -0.00030
Cl17 0.03048 0.07226 -0.03281
Cl18 -0.01850 -0.06494 -0.01578
Cl19 0.01917 0.06397 0.05025
Cl20 0.12172 -0.02726 0.04210
Cl21 -0.05379 0.06740 -0.01617
Cl22 0.01609 -0.09644 0.00467
Cl23 -0.01470 -0.09906 -0.00850
Cl24 -0.00058 -0.11255 -0.02219
Cl25 -0.00305 -0.01642 -0.03887
Cl26 -0.01770 0.12570 0.00496
Cl27 -0.07549 0.08170 -0.04188
Cl28 -0.03109 0.08560 -0.00569
Cl29 0.00451 -0.05022 -0.00724
Cl30 0.01925 0.06957 0.02378
Cl31 0.07274 -0.11519 0.00184
Cl32 0.00148 0.05344 -0.02406
Cl33 0.00282 -0.07998 0.01091
Zn1 -0.11355 0.07476 0.02096
Zn2 -0.10672 0.06393 -0.03113
Zn3 -0.08779 0.03780 -0.00971
Dy1 -0.02127 -0.01388 -0.00249
Dy2 0.06489 0.01098 0.00917
Dy3 0.02994 -0.01141 0.01071
Bi1 0.06275 0.03055 -0.00758
Bi2 0.06247 -0.01605 0.00049
Bi3 0.02047 -0.02560 -0.00231
Bi4 0.00756 -0.04376 -0.00355
Bi5 0.06776 0.01640 0.02062
Bi6 0.07112 0.05722 -0.01140
```

For the strain xx, ε∞ xx has the slope (3.345418 − 3.374619)/0.02 = -1.4601. The slope of the inverse is −ε∞⁻¹ (slope) ε∞⁻¹. Here and for the indices, ε∞ is the unstrained one of the permittivity's run, from a mesh of 3×2×1, whose xx, yy, zz, yz, xz and xy are 3.3746, 4.1622, 3.7185, -0.0302, -0.0120, -0.3188. With the light's pairs xx, yy, zz, yz, xz and xy as rows and the strains as columns, and averaged over the symmetry, p with the atoms held is:

```
 0.132   0.108   0.124  -0.003   0.005   0.027
 0.112   0.003   0.091   0.001   0.001   0.029
 0.108   0.074   0.088   0.002  -0.009   0.014
-0.001   0.003  -0.003  -0.001  -0.011   0.005
 0.005   0.000  -0.003  -0.014  -0.033   0.000
 0.026   0.023   0.016   0.004  -0.001  -0.024
```

The strain's forces shift the atoms by the inverse of the force constants times those forces, and the Raman tensors turn the shifts into a further change of ε∞, 4π/V times their product. That adds:

```
 0.272   0.210   0.132  -0.002  -0.001   0.018
 0.125   0.135   0.088   0.010   0.005  -0.011
 0.119   0.140   0.274   0.008   0.009  -0.012
 0.011   0.013   0.010  -0.013   0.015  -0.005
 0.013   0.026   0.011   0.013   0.035   0.000
 0.067   0.043   0.018  -0.008   0.004   0.013
```

So the whole tensor is:

```
 0.404   0.318   0.256  -0.004   0.004   0.045
 0.237   0.139   0.180   0.011   0.006   0.018
 0.227   0.214   0.362   0.010   0.001   0.002
 0.010   0.016   0.007  -0.013   0.004   0.000
 0.018   0.025   0.008  -0.001   0.001   0.000
 0.093   0.066   0.034  -0.004   0.003  -0.011
```

The strain xx was repeated from a mesh of 5×3×2, which returned these values of ε∞ for its two senses:

```
3.359449 4.138195 3.701753 -0.029840 -0.012790 -0.318552
3.390434 4.176575 3.731530 -0.030784 -0.011758 -0.316876
```

Its largest entry is p₁₁ = 0.404. The tests of the frequencies move the ions' part by up to 0.0003, and the Raman tensors' error by up to 0.0125. That repeat moves its column by up to 0.0080. In quadrature, and rounded up, that is ±0.015. The cutoff and the size of the strains weren't tested.

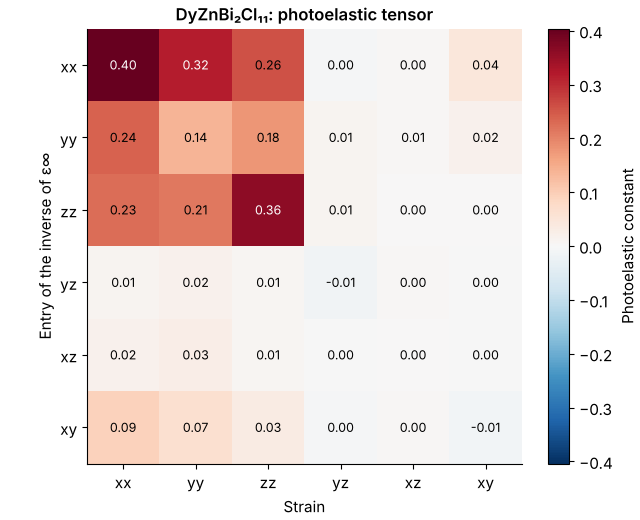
The photoelastic constants of ordering F3-18 (P1), with the atoms free: the change of each entry of the inverse of ε∞ for each strain.

The same stresses and forces give the elastic constants in GPa, with the atoms free:

```
24.2  12.3   6.5  -0.4  -0.4  -1.3
12.3  49.8  10.8  -4.0  -0.3  -7.6
 6.5  10.8  26.7  -1.0  -2.1  -0.7
-0.4  -4.0  -1.0   7.7  -0.6   0.7
-0.4  -0.3  -2.1  -0.6   7.7   0.5
-1.3  -7.6  -0.7   0.7   0.5  10.9
```

Their inverse gives the strains for a pressure of 1 GPa as -3.0195, -0.9104, -2.7769, -0.9556, -0.9442, -1.0715%. Through p, ε∞ then changes by 0.25049, 0.22919 and 0.26211 along x, y and z, and over 2n that is 0.06818, 0.05617 and 0.06796 in the index for each GPa.

Sound bends light in proportion to n⁶p²/ρv³. The density ρ is 4374 kg/m³, and the speed v of a compression along each axis, taken as √(C/ρ) with that axis's own constant, is 2351, 3373 and 2471 m/s. With the light's polarisation as rows and the sound's direction as columns, the figures in 10⁻¹⁵ s³/kg are:

```
110.30   23.21   38.15
 71.08    8.25   35.26
 46.57   14.00  102.01
```

That leaves out the coupling to shear waves along an axis of low symmetry.

The error bars are numerical, and rounded up. They leave out the functional's own error, which is usually the larger, and all effects of temperature.


```
Our DFT code, r²SCAN+rVV10, the stress and forces of a strained cell: 45 atoms (P1 at rest), 5×3×2 k-points, 500 eV, 28 s (median of 12 runs) on one NVIDIA H100 GPU
Our DFT code, r²SCAN, ε∞ of a strained cell: 45 atoms (P1 at rest), 3×2×1 k-points, 500 eV, 62 s (median of 12 runs) on one NVIDIA H100 GPU
Our DFT code, r²SCAN, ε∞ of a strained cell, from a finer mesh: 45 atoms (P1 at rest), 5×3×2 k-points, 500 eV, 4.2 min (median of 2 runs) on one NVIDIA H100 GPU
```

## Thermal expansion and heat capacity of polymorph F3

The phonons here are calculated in the learned interatomic potential that was used for the structure search.

A harmonic crystal doesn't expand. A real one does because its frequencies change with strain, so that straining it can lower the phonons' free energy at the cost of some elastic energy. Two routes are taken. The first expands to first order about the static structure, which gives every direction. The second finds the least of the free energy over several volumes, which also gives the bulk modulus against temperature, but it keeps the static shape of the cell at each volume. Neither includes the change of frequency that the phonons' own amplitudes bring.

Polymorph F3 is an ensemble of orderings. The values are for ordering F3-18 (P1, 45 atoms) and ordering F3-1 (P1, 45 atoms), which stand for 66% and 31% of its weight at 300 K, each for itself and for any uncalculated orderings that are assigned to it. Its values are their averages with those weights, scaled to add up to one, at every temperature, and a spread is their weighted standard deviation. Each is a periodic ordering, so disorder within a crystal isn't included.

### Ordering F3-18

The ordering (P1, 45 atoms) was taken from DFT and relaxed again in the learned potential, since phonons need a structure at rest in the forces that are used. Its volume went from 26.287 to 26.256 Å³ per atom, a change of −0.1%, and the furthest that an atom moved within the cell was 0.081 Å. The conventional cell is then a = 6.273, b = 11.167 and c = 17.904 Å, with α = 75.1°, β = 84.3° and γ = 77.4°.

The force constants come from moving each of the 45 atoms of the primitive cell by ±0.02 Å along three axes, in a supercell of 1665 atoms whose shortest repeat is 36.8 Å. On a mesh of 12×8×4 wave vectors, which avoids Γ, the frequencies reach 10.08 THz and average 4.61 THz. As interpolated, the lowest is imaginary, at 0.25i THz, and the 0.02% of the modes that are imaginary or under 0.1 THz are left out of every sum.

The softest interpolated modes were calculated again in supercells that hold their wave vectors, which are given in the conventional cell's reciprocal axes.

| q | Atoms in the supercell | Lowest mode as interpolated (THz) | Calculated directly (THz) |
| --- | --- | --- | --- |
| (0, 0, 1/2) | 90 | 0.28i | 0.28 |

The mesh's modes are spread as follows, per atom of the crystal. Each mode is divided among the elements by their shares of its kinetic energy.

| Frequency (THz) | All | Cl | Zn | Dy | Bi |
| --- | --- | --- | --- | --- | --- |
| 0.00 to 0.34 | 0.0039 | 0.0014 | 0.0002 | 0.0006 | 0.0017 |
| 0.34 to 0.67 | 0.0409 | 0.0139 | 0.0024 | 0.0049 | 0.0196 |
| 0.67 to 1.01 | 0.1235 | 0.0372 | 0.0066 | 0.0122 | 0.0675 |
| 1.01 to 1.34 | 0.1587 | 0.0436 | 0.0111 | 0.0171 | 0.0868 |
| 1.34 to 1.68 | 0.1292 | 0.0431 | 0.0173 | 0.0323 | 0.0364 |
| 1.68 to 2.02 | 0.1009 | 0.0494 | 0.0130 | 0.0111 | 0.0274 |
| 2.02 to 2.35 | 0.1493 | 0.0893 | 0.0157 | 0.0119 | 0.0324 |
| 2.35 to 2.69 | 0.1545 | 0.1029 | 0.0145 | 0.0148 | 0.0222 |
| 2.69 to 3.02 | 0.1634 | 0.1147 | 0.0138 | 0.0150 | 0.0199 |
| 3.02 to 3.36 | 0.1190 | 0.0867 | 0.0099 | 0.0099 | 0.0125 |
| 3.36 to 3.70 | 0.1119 | 0.0873 | 0.0059 | 0.0088 | 0.0099 |
| 3.70 to 4.03 | 0.1501 | 0.1177 | 0.0099 | 0.0115 | 0.0110 |
| 4.03 to 4.37 | 0.1213 | 0.1013 | 0.0080 | 0.0064 | 0.0057 |
| 4.37 to 4.70 | 0.0946 | 0.0887 | 0.0008 | 0.0020 | 0.0031 |
| 4.70 to 5.04 | 0.0920 | 0.0863 | 0.0005 | 0.0024 | 0.0028 |
| 5.04 to 5.38 | 0.0852 | 0.0807 | 0.0007 | 0.0015 | 0.0023 |
| 5.38 to 5.71 | 0.1083 | 0.1019 | 0.0007 | 0.0030 | 0.0027 |
| 5.71 to 6.05 | 0.1287 | 0.1190 | 0.0009 | 0.0045 | 0.0043 |
| 6.05 to 6.38 | 0.0855 | 0.0790 | 0.0005 | 0.0026 | 0.0034 |
| 6.38 to 6.72 | 0.0931 | 0.0868 | 0.0003 | 0.0030 | 0.0030 |
| 6.72 to 7.06 | 0.1159 | 0.1072 | 0.0004 | 0.0048 | 0.0034 |
| 7.06 to 7.39 | 0.1240 | 0.1119 | 0.0009 | 0.0071 | 0.0040 |
| 7.39 to 7.73 | 0.1223 | 0.1087 | 0.0033 | 0.0058 | 0.0044 |
| 7.73 to 8.06 | 0.1017 | 0.0883 | 0.0057 | 0.0038 | 0.0039 |
| 8.06 to 8.40 | 0.0876 | 0.0753 | 0.0073 | 0.0019 | 0.0031 |
| 8.40 to 8.74 | 0.0561 | 0.0435 | 0.0106 | 0.0004 | 0.0016 |
| 8.74 to 9.07 | 0.0667 | 0.0495 | 0.0158 | 0.0002 | 0.0012 |
| 9.07 to 9.41 | 0.0302 | 0.0226 | 0.0074 | 0.0000 | 0.0001 |
| 9.41 to 9.74 | 0.0476 | 0.0343 | 0.0128 | 0.0001 | 0.0003 |
| 9.74 to 10.08 | 0.0333 | 0.0275 | 0.0027 | 0.0000 | 0.0030 |

#### Heat capacity and entropy

With x = hν/kT, a mode adds k·x²eˣ/(eˣ − 1)² to the heat capacity, k[x/(eˣ − 1) − ln(1 − e⁻ˣ)] to the entropy, and hν/2 + kT ln(1 − e⁻ˣ) to the free energy. These are averaged over the mesh, and given per atom. The mean square frequency is 27.79 THz², which corresponds to a Debye temperature of (h/k)·√(5⟨ν²⟩/3) = 327 K.

| T (K) | Free energy (meV) | Energy (meV) | Entropy (k) | Cv (k) | Cv (J/(g K)) |
| --- | --- | --- | --- | --- | --- |
| 0 | 28.62 | 28.62 | 0.0000 | 0.0000 | 0.0000 |
| 30 | 28.31 | 29.22 | 0.3518 | 0.6022 | 0.0725 |
| 40 | 27.92 | 29.86 | 0.5608 | 0.8612 | 0.1037 |
| 50 | 27.35 | 30.70 | 0.7794 | 1.1040 | 0.1329 |
| 75 | 25.07 | 33.66 | 1.3294 | 1.6209 | 0.1952 |
| 100 | 21.64 | 37.59 | 1.8506 | 1.9980 | 0.2406 |
| 125 | 17.13 | 42.19 | 2.3262 | 2.2585 | 0.2719 |
| 150 | 11.65 | 47.26 | 2.7548 | 2.4372 | 0.2935 |
| 200 | −1.85 | 58.27 | 3.4887 | 2.6511 | 0.3192 |
| 250 | −18.23 | 69.96 | 4.0938 | 2.7656 | 0.3330 |
| 300 | −37.00 | 82.04 | 4.6044 | 2.8325 | 0.3411 |
| 350 | −57.80 | 94.34 | 5.0444 | 2.8747 | 0.3461 |
| 400 | −80.39 | 106.79 | 5.4303 | 2.9029 | 0.3495 |
| 450 | −104.54 | 119.34 | 5.7734 | 2.9225 | 0.3519 |
| 500 | −130.09 | 131.97 | 6.0821 | 2.9368 | 0.3536 |
| 600 | −184.88 | 157.36 | 6.6193 | 2.9556 | 0.3559 |
| 700 | −243.94 | 182.88 | 7.0758 | 2.9670 | 0.3573 |
| 800 | −306.66 | 208.49 | 7.4726 | 2.9745 | 0.3582 |
| 900 | −372.60 | 234.14 | 7.8232 | 2.9797 | 0.3588 |
| 1000 | −441.39 | 259.84 | 8.1374 | 2.9834 | 0.3592 |

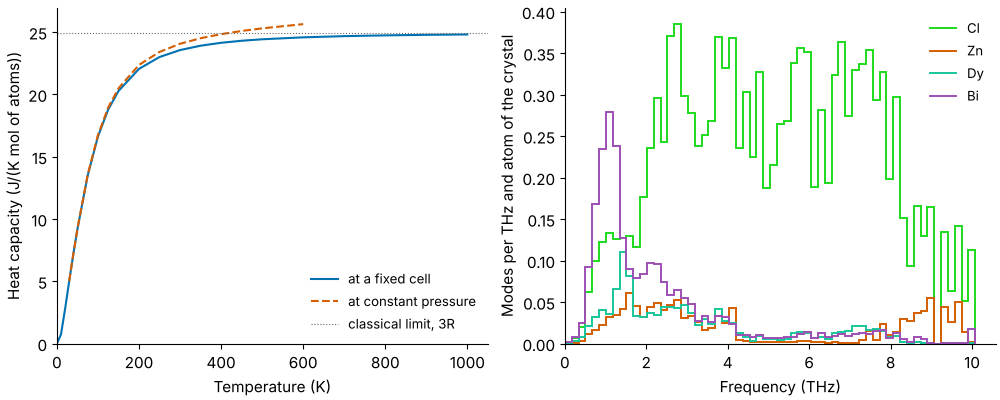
The lattice's heat capacity in ordering F3-18 (left), and the density of the phonons from which it comes, divided among the elements by their shares of each mode's kinetic energy (right). The curve at constant pressure ends before the strain from warming passes 1.7% in the mean or 3% in one direction.

#### Stiffness

The cell was strained by ±0.6% in each of the six Voigt directions, with shears as engineering strains, and its atoms were relaxed each time. x, y and z are the Cartesian axes in which the conventional cell's unit vectors are a = (1.000, 0.001, 0.000), b = (0.218, 0.976, 0.001), c = (0.099, 0.240, 0.966). Stresses are in GPa, and positive in tension.

| Strain | xx | yy | zz | yz | xz | xy | Energy (meV/atom) | Largest shift (Å) |
| --- | --- | --- | --- | --- | --- | --- | --- | --- |
| +xx | 0.126 | 0.062 | 0.036 | −0.001 | −0.003 | −0.004 | 0.065 | 0.017 |
| −xx | −0.138 | −0.066 | −0.039 | 0.001 | 0.003 | 0.005 | 0.070 | 0.016 |
| +yy | 0.060 | 0.253 | 0.050 | −0.023 | −0.002 | −0.041 | 0.126 | 0.033 |
| −yy | −0.067 | −0.268 | −0.058 | 0.025 | 0.002 | 0.042 | 0.133 | 0.030 |
| +zz | 0.036 | 0.051 | 0.137 | −0.006 | −0.013 | −0.004 | 0.070 | 0.034 |
| −zz | −0.039 | −0.055 | −0.153 | 0.008 | 0.014 | 0.003 | 0.077 | 0.033 |
| +yz | −0.001 | −0.023 | −0.009 | 0.045 | −0.005 | 0.004 | 0.025 | 0.037 |
| −yz | 0.001 | 0.024 | 0.004 | −0.044 | 0.005 | −0.004 | 0.023 | 0.038 |
| +xz | −0.004 | −0.003 | −0.014 | −0.005 | 0.042 | 0.002 | 0.023 | 0.015 |
| −xz | 0.002 | 0.001 | 0.013 | 0.004 | −0.042 | −0.002 | 0.021 | 0.016 |
| +xy | −0.005 | −0.042 | −0.005 | 0.005 | 0.003 | 0.059 | 0.029 | 0.014 |
| −xy | 0.004 | 0.041 | 0.003 | −0.004 | −0.002 | −0.060 | 0.029 | 0.014 |

Each column of the stiffness is the difference between two such stresses over 0.012. So C₁₁ = (0.126 − (−0.138))/0.012 = 22.0 GPa. Making the matrix symmetric and giving it the relaxed structure's symmetry changes no entry by more than 0.1 GPa.

| C (GPa) | xx | yy | zz | yz | xz | xy |
| --- | --- | --- | --- | --- | --- | --- |
| xx | 22.0 | 10.7 | 6.2 | −0.2 | −0.5 | −0.7 |
| yy | 10.7 | 43.4 | 8.9 | −3.9 | −0.3 | −6.9 |
| zz | 6.2 | 8.9 | 24.2 | −1.1 | −2.3 | −0.6 |
| yz | −0.2 | −3.9 | −1.1 | 7.4 | −0.8 | 0.7 |
| xz | −0.5 | −0.3 | −2.3 | −0.8 | 7.0 | 0.4 |
| xy | −0.7 | −6.9 | −0.6 | 0.7 | 0.4 | 9.9 |

Its least eigenvalue is 5.9 GPa, so it resists every strain. Its inverse is the compliance S, and one over the sum of S's upper left nine entries is the static bulk modulus under even pressure, 13.4 GPa.

#### Grüneisen parameters

The force constants were calculated again in each of the twelve strained cells. A mode with eigenvector e and angular frequency ω then has γᵢ = −⟨e|∂D/∂εᵢ|e⟩/(2ω²) = −∂ln ω/∂εᵢ, where D is the dynamical matrix, and its volume parameter is the mean of γ along x, y and z. The optical modes at Γ are these. Modes within 0.005 THz share their mean. No separate long-range electric term is added to the phonons, so the splitting of longitudinal from transverse optical modes is missing at Γ and rough near it.

| Mode | THz | Mostly | γ xx | γ yy | γ zz | γ volume |
| --- | --- | --- | --- | --- | --- | --- |
| 4 | 0.65 | Bi 49% | 4.41 | 2.14 | 3.25 | 3.26 |
| 5 | 0.67 | Bi 65% | 1.10 | 5.31 | 1.57 | 2.66 |
| 6 | 0.75 | Bi 50% | 1.34 | 1.44 | 1.67 | 1.48 |
| 7 | 0.83 | Bi 55% | 1.70 | 2.78 | 1.49 | 1.99 |
| 8 | 0.95 | Bi 65% | 1.35 | 1.23 | 1.65 | 1.41 |
| 9 | 0.97 | Bi 58% | 1.30 | −1.22 | 1.84 | 0.64 |
| 10 | 1.01 | Bi 45% | 1.71 | 1.48 | 1.90 | 1.69 |
| 11 | 1.06 | Bi 71% | 1.35 | 1.07 | 1.37 | 1.26 |
| 12 | 1.14 | Bi 72% | 0.72 | 1.04 | 1.98 | 1.25 |
| 13 | 1.19 | Bi 66% | 0.91 | 1.28 | 1.53 | 1.24 |
| 14 | 1.22 | Cl 38% | 1.20 | 1.78 | 1.45 | 1.48 |
| 15 | 1.29 | Bi 73% | 0.78 | 0.26 | 0.60 | 0.55 |
| 16 | 1.38 | Dy 41% | 1.07 | 1.50 | 0.68 | 1.08 |
| 17 | 1.40 | Bi 37% | 0.45 | 1.00 | 1.80 | 1.08 |
| 18 | 1.50 | Dy 40% | 0.60 | −0.19 | 1.72 | 0.71 |
| 19 | 1.56 | Dy 36% | 0.72 | 1.96 | 0.60 | 1.09 |
| 20 | 1.63 | Cl 38% | 0.62 | 0.54 | 1.02 | 0.73 |
| 21 | 1.66 | Cl 49% | 0.86 | 1.79 | 2.37 | 1.67 |
| 22 | 1.80 | Cl 42% | 0.73 | 0.24 | 3.20 | 1.39 |
| 23 | 1.84 | Cl 51% | 1.13 | 2.26 | 1.34 | 1.58 |
| 24 | 1.87 | Cl 62% | 1.68 | 3.56 | 1.02 | 2.09 |
| 25 | 1.96 | Cl 55% | 0.89 | 0.53 | 1.89 | 1.10 |
| 26 | 2.02 | Cl 68% | 1.61 | 2.37 | 1.87 | 1.95 |
| 27 | 2.07 | Cl 57% | 0.89 | 1.17 | 1.39 | 1.15 |
| 28 | 2.17 | Cl 53% | 0.91 | 2.03 | 0.62 | 1.19 |
| 29 | 2.19 | Cl 63% | 0.89 | 1.52 | 1.13 | 1.18 |
| 30 | 2.23 | Cl 71% | 0.87 | 1.30 | 0.95 | 1.04 |
| 31 | 2.29 | Cl 73% | 1.00 | 1.35 | 0.86 | 1.07 |
| 32 | 2.38 | Cl 65% | 0.64 | 1.67 | 0.91 | 1.07 |
| 33 | 2.43 | Cl 54% | 0.73 | 1.12 | 1.10 | 0.98 |
| 34 | 2.47 | Cl 64% | 0.80 | 1.91 | 0.89 | 1.20 |
| 35 | 2.51 | Cl 70% | 1.09 | 1.52 | 0.77 | 1.13 |
| 36 | 2.56 | Cl 70% | 1.01 | 1.04 | 1.57 | 1.21 |
| 37 | 2.60 | Cl 82% | 1.65 | 1.84 | 2.06 | 1.85 |
| 38 | 2.62 | Cl 58% | 0.82 | 1.07 | 1.73 | 1.21 |
| 39 | 2.70 | Cl 75% | 1.36 | 1.91 | 1.01 | 1.43 |
| 40 | 2.72 | Cl 62% | 0.84 | 1.61 | 0.76 | 1.07 |
| 41 | 2.73 | Cl 63% | 0.82 | 1.51 | 1.02 | 1.12 |
| 42 | 2.77 | Cl 72% | 0.87 | 0.64 | 0.73 | 0.75 |
| 43 | 2.84 | Cl 62% | 0.82 | 0.83 | 1.55 | 1.07 |
| 44 | 2.88 | Cl 74% | 0.83 | 1.11 | 1.04 | 0.99 |
| 45 | 2.97 | Cl 81% | 0.70 | 0.66 | 1.29 | 0.89 |
| 46 | 2.99 | Cl 63% | 0.57 | 1.00 | 0.66 | 0.75 |
| 47 | 3.02 | Cl 57% | 0.71 | 0.55 | 1.04 | 0.77 |
| 48 | 3.08 | Cl 57% | 0.63 | 0.92 | 0.95 | 0.83 |
| 49 | 3.13 | Cl 69% | 0.66 | 0.68 | 1.11 | 0.81 |
| 50 | 3.21 | Cl 75% | 1.01 | 0.65 | 1.12 | 0.93 |
| 51 | 3.26 | Cl 79% | 1.03 | 1.13 | 1.22 | 1.13 |
| 52 | 3.34 | Cl 69% | 0.65 | 0.88 | 1.22 | 0.92 |
| 53 | 3.39 | Cl 70% | 0.52 | 0.59 | 0.83 | 0.65 |
| 54 | 3.46 | Cl 80% | 0.57 | 0.59 | 1.21 | 0.79 |
| 55 | 3.56 | Cl 82% | 0.68 | 0.80 | 0.87 | 0.78 |
| 56 | 3.61 | Cl 82% | 0.59 | 0.25 | 0.96 | 0.60 |
| 57 | 3.63 | Cl 88% | 0.68 | 0.71 | 0.92 | 0.77 |
| 58 | 3.71 | Cl 78% | 0.58 | 0.65 | 1.01 | 0.75 |
| 59 | 3.75 | Cl 75% | 0.70 | 0.59 | 1.18 | 0.82 |
| 60 | 3.77 | Cl 72% | 0.71 | 0.42 | 1.24 | 0.79 |
| 61 | 3.86 | Cl 74% | 0.58 | 0.51 | 0.59 | 0.56 |
| 62 | 3.92 | Cl 79% | 0.74 | 0.88 | 0.76 | 0.79 |
| 63 | 4.00 | Cl 86% | 0.94 | 1.36 | 1.02 | 1.11 |
| 64 | 4.01 | Cl 87% | 0.60 | 0.40 | 1.12 | 0.71 |
| 65 | 4.05 | Cl 76% | 0.56 | 0.41 | 0.73 | 0.57 |
| 66 | 4.07 | Cl 73% | 0.43 | 0.22 | 0.63 | 0.42 |
| 67 | 4.13 | Cl 85% | 0.44 | 0.09 | 1.32 | 0.61 |
| 68 | 4.17 | Cl 86% | 0.72 | 0.42 | 1.12 | 0.76 |
| 69 | 4.30 | Cl 86% | 0.49 | 0.52 | 0.99 | 0.67 |
| 70 | 4.43 | Cl 97% | 0.86 | 0.87 | 0.74 | 0.82 |
| 71 | 4.46 | Cl 92% | 0.88 | 1.75 | 0.80 | 1.15 |
| 72 | 4.58 | Cl 93% | 0.44 | 0.60 | 0.77 | 0.60 |
| 73 | 4.63 | Cl 95% | 0.56 | 0.43 | 0.92 | 0.63 |
| 74 | 4.74 | Cl 95% | 0.62 | 0.89 | 1.01 | 0.84 |
| 75 | 4.81 | Cl 93% | 0.65 | 1.05 | 0.75 | 0.82 |
| 76 | 4.88 | Cl 97% | 0.78 | 0.59 | 1.03 | 0.80 |
| 77 | 4.96 | Cl 94% | 0.74 | 0.88 | 0.87 | 0.83 |
| 78 | 5.00 | Cl 91% | 0.40 | −0.10 | 1.09 | 0.47 |
| 79 | 5.19 | Cl 93% | 0.59 | 0.87 | 0.55 | 0.67 |
| 80 | 5.30 | Cl 98% | 0.67 | 0.25 | 0.86 | 0.59 |
| 81 | 5.35 | Cl 94% | 0.74 | 1.14 | 0.66 | 0.85 |
| 82 | 5.42 | Cl 97% | 0.54 | 0.83 | 0.71 | 0.69 |
| 83 | 5.49 | Cl 94% | 0.54 | 0.99 | 0.38 | 0.64 |
| 84 | 5.60 | Cl 94% | 0.66 | 0.70 | 0.71 | 0.69 |
| 85 | 5.62 | Cl 95% | 0.49 | 1.10 | 0.18 | 0.59 |
| 86 | 5.68 | Cl 92% | 0.67 | 0.96 | 0.36 | 0.66 |
| 87 | 5.76 | Cl 95% | 0.41 | 0.79 | 0.40 | 0.53 |
| 88 | 5.83 | Cl 91% | 0.40 | 0.63 | 0.41 | 0.48 |
| 89 | 5.88 | Cl 92% | 0.67 | 0.90 | 0.46 | 0.67 |
| 90 | 5.98 | Cl 92% | 0.47 | 0.59 | 0.44 | 0.50 |
| 91 | 6.02 | Cl 93% | 0.43 | 0.71 | 0.33 | 0.49 |
| 92 | 6.07 | Cl 93% | 0.73 | 0.70 | 0.59 | 0.67 |
| 93 | 6.16 | Cl 93% | 0.66 | 1.20 | 0.36 | 0.74 |
| 94 | 6.29 | Cl 89% | 0.28 | 0.89 | 0.09 | 0.42 |
| 95 | 6.34 | Cl 94% | 0.17 | 0.37 | 0.23 | 0.26 |
| 96 | 6.42 | Cl 91% | 0.35 | 0.96 | −0.05 | 0.42 |
| 97 | 6.51 | Cl 94% | 0.22 | 0.61 | −0.03 | 0.27 |
| 98 | 6.55 | Cl 92% | 0.45 | 0.56 | 0.27 | 0.42 |
| 99 | 6.63 | Cl 94% | 0.17 | 0.60 | 0.15 | 0.31 |
| 100 | 6.69 | Cl 95% | 0.32 | 0.73 | 0.27 | 0.44 |
| 101 | 6.75 | Cl 92% | 0.36 | 0.74 | 0.19 | 0.43 |
| 102 | 6.81 | Cl 95% | 0.18 | 1.01 | 0.09 | 0.43 |
| 103 | 6.86 | Cl 88% | 0.05 | 0.71 | 0.21 | 0.32 |
| 104 | 6.94 | Cl 93% | 0.19 | 0.82 | 0.27 | 0.43 |
| 105 | 7.07 | Cl 92% | 0.27 | 0.54 | 0.26 | 0.36 |
| 106 | 7.08 | Cl 90% | 0.41 | 0.59 | 0.21 | 0.40 |
| 107 | 7.11 | Cl 92% | 0.36 | 0.56 | 0.17 | 0.36 |
| 108 | 7.21 | Cl 91% | 0.09 | −0.26 | 0.11 | −0.02 |
| 109 | 7.29 | Cl 92% | 0.36 | 0.75 | 0.06 | 0.39 |
| 110 | 7.31 | Cl 91% | 0.32 | 0.61 | 0.17 | 0.37 |
| 111 | 7.35 | Cl 90% | 0.26 | 0.47 | 0.18 | 0.30 |
| 112 | 7.42 | Cl 88% | 0.13 | 0.35 | 0.13 | 0.20 |
| 113 | 7.44 | Cl 88% | 0.09 | 0.50 | 0.09 | 0.23 |
| 114 | 7.51 | Cl 89% | 0.36 | 0.63 | 0.04 | 0.34 |
| 115 | 7.57 | Cl 92% | 0.33 | 0.42 | 0.10 | 0.28 |
| 116 | 7.65 | Cl 92% | 0.09 | 0.14 | 0.17 | 0.13 |
| 117 | 7.77 | Cl 86% | 0.15 | 0.31 | 0.01 | 0.16 |
| 118 | 7.79 | Cl 84% | 0.05 | 0.00 | 0.15 | 0.07 |
| 119 | 7.87 | Cl 84% | 0.07 | 0.24 | 0.11 | 0.14 |
| 120 | 7.95 | Cl 85% | 0.19 | 0.39 | 0.29 | 0.29 |
| 121 | 8.07 | Cl 89% | 0.20 | 0.16 | 0.36 | 0.24 |
| 122 | 8.09 | Cl 89% | 0.17 | 0.24 | 0.38 | 0.26 |
| 123 | 8.15 | Cl 91% | 0.14 | −0.04 | 0.34 | 0.15 |
| 124 | 8.22 | Cl 82% | 0.45 | 0.40 | 0.64 | 0.50 |
| 125 | 8.41 | Cl 78% | 0.16 | −0.09 | 0.54 | 0.20 |
| 126 | 8.60 | Cl 79% | 0.17 | −0.04 | 0.62 | 0.25 |
| 127 | 8.73 | Cl 77% | 0.24 | −0.02 | 0.68 | 0.30 |
| 128 | 8.77 | Cl 69% | 0.35 | 0.19 | 0.80 | 0.45 |
| 129 | 8.86 | Cl 74% | 0.31 | 0.15 | 0.76 | 0.41 |
| 130 | 9.05 | Cl 75% | 0.46 | 0.32 | 0.32 | 0.37 |
| 131 | 9.26 | Cl 76% | 0.29 | 0.27 | 0.63 | 0.40 |
| 132 | 9.34 | Cl 75% | 0.35 | −0.11 | 0.27 | 0.17 |
| 133 | 9.57 | Cl 72% | 0.47 | 0.25 | 0.21 | 0.31 |
| 134 | 9.80 | Cl 78% | 0.74 | 0.14 | 0.18 | 0.35 |
| 135 | 10.03 | Cl 85% | −0.07 | −0.17 | −0.08 | −0.11 |

Over the whole mesh, with the branches numbered by frequency at each wave vector:

| Branch | Range (THz) | Mean γ | Its standard deviation | Heat capacity at 300 K (k) | Mostly |
| --- | --- | --- | --- | --- | --- |
| 1 | 0.25i to 0.70 | 2.27 | 1.42 | 0.968 | Bi 48% |
| 2 | 0.11 to 0.79 | 2.11 | 0.83 | 0.999 | Bi 49% |
| 3 | 0.17 to 0.87 | 2.27 | 0.97 | 0.999 | Bi 52% |
| 4 | 0.49 to 0.91 | 1.90 | 0.69 | 0.999 | Bi 53% |
| 5 | 0.56 to 0.98 | 1.95 | 0.57 | 0.998 | Bi 51% |
| 6 | 0.71 to 1.00 | 1.68 | 0.52 | 0.998 | Bi 55% |
| 7 | 0.83 to 1.05 | 1.75 | 0.38 | 0.998 | Bi 57% |
| 8 | 0.92 to 1.10 | 1.71 | 0.36 | 0.998 | Bi 56% |
| 9 | 0.95 to 1.15 | 1.63 | 0.45 | 0.998 | Bi 55% |
| 10 | 1.01 to 1.18 | 1.25 | 0.35 | 0.997 | Bi 63% |
| 11 | 1.05 to 1.22 | 1.28 | 0.29 | 0.997 | Bi 57% |
| 12 | 1.13 to 1.29 | 1.31 | 0.28 | 0.997 | Bi 54% |
| 13 | 1.17 to 1.31 | 1.13 | 0.31 | 0.997 | Bi 58% |
| 14 | 1.23 to 1.34 | 1.10 | 0.29 | 0.997 | Bi 53% |
| 15 | 1.27 to 1.42 | 1.05 | 0.24 | 0.996 | Bi 39% |
| 16 | 1.34 to 1.45 | 1.05 | 0.23 | 0.996 | Bi 36% |
| 17 | 1.38 to 1.51 | 1.02 | 0.23 | 0.996 | Bi 31% |
| 18 | 1.42 to 1.56 | 1.15 | 0.21 | 0.995 | Cl 32% |
| 19 | 1.49 to 1.61 | 0.98 | 0.22 | 0.995 | Cl 34% |
| 20 | 1.57 to 1.67 | 0.92 | 0.22 | 0.994 | Cl 37% |
| 21 | 1.63 to 1.74 | 1.22 | 0.22 | 0.994 | Cl 40% |
| 22 | 1.72 to 1.81 | 1.25 | 0.23 | 0.993 | Cl 43% |
| 23 | 1.77 to 1.91 | 1.33 | 0.22 | 0.993 | Cl 45% |
| 24 | 1.84 to 1.96 | 1.37 | 0.30 | 0.992 | Cl 52% |
| 25 | 1.92 to 2.03 | 1.34 | 0.19 | 0.992 | Cl 59% |
| 26 | 1.99 to 2.10 | 1.32 | 0.28 | 0.991 | Cl 57% |
| 27 | 2.05 to 2.14 | 1.21 | 0.28 | 0.991 | Cl 56% |
| 28 | 2.10 to 2.20 | 1.18 | 0.22 | 0.990 | Cl 59% |
| 29 | 2.12 to 2.24 | 1.19 | 0.16 | 0.990 | Cl 58% |
| 30 | 2.19 to 2.27 | 1.21 | 0.15 | 0.989 | Cl 66% |
| 31 | 2.24 to 2.37 | 1.16 | 0.18 | 0.989 | Cl 63% |
| 32 | 2.27 to 2.40 | 1.12 | 0.17 | 0.988 | Cl 59% |
| 33 | 2.32 to 2.45 | 1.10 | 0.16 | 0.988 | Cl 58% |
| 34 | 2.39 to 2.51 | 1.16 | 0.19 | 0.987 | Cl 61% |
| 35 | 2.43 to 2.56 | 1.16 | 0.17 | 0.987 | Cl 63% |
| 36 | 2.51 to 2.59 | 1.21 | 0.19 | 0.986 | Cl 71% |
| 37 | 2.55 to 2.64 | 1.20 | 0.15 | 0.986 | Cl 72% |
| 38 | 2.59 to 2.68 | 1.18 | 0.18 | 0.985 | Cl 72% |
| 39 | 2.65 to 2.72 | 1.16 | 0.16 | 0.985 | Cl 71% |
| 40 | 2.68 to 2.76 | 1.09 | 0.15 | 0.984 | Cl 70% |
| 41 | 2.72 to 2.79 | 1.06 | 0.13 | 0.984 | Cl 70% |
| 42 | 2.77 to 2.83 | 1.07 | 0.14 | 0.983 | Cl 72% |
| 43 | 2.80 to 2.87 | 1.01 | 0.13 | 0.983 | Cl 71% |
| 44 | 2.85 to 2.94 | 0.99 | 0.11 | 0.982 | Cl 69% |
| 45 | 2.89 to 2.98 | 0.95 | 0.12 | 0.982 | Cl 71% |
| 46 | 2.95 to 3.02 | 0.89 | 0.09 | 0.981 | Cl 67% |
| 47 | 3.00 to 3.09 | 0.89 | 0.10 | 0.980 | Cl 67% |
| 48 | 3.07 to 3.14 | 0.98 | 0.15 | 0.980 | Cl 70% |
| 49 | 3.10 to 3.21 | 1.05 | 0.17 | 0.979 | Cl 73% |
| 50 | 3.15 to 3.27 | 0.91 | 0.14 | 0.978 | Cl 76% |
| 51 | 3.22 to 3.33 | 0.92 | 0.12 | 0.977 | Cl 77% |
| 52 | 3.28 to 3.41 | 0.84 | 0.10 | 0.976 | Cl 76% |
| 53 | 3.35 to 3.48 | 0.76 | 0.11 | 0.975 | Cl 75% |
| 54 | 3.41 to 3.58 | 0.78 | 0.09 | 0.974 | Cl 74% |
| 55 | 3.50 to 3.60 | 0.71 | 0.05 | 0.973 | Cl 81% |
| 56 | 3.55 to 3.71 | 0.85 | 0.13 | 0.972 | Cl 81% |
| 57 | 3.59 to 3.74 | 0.80 | 0.08 | 0.971 | Cl 79% |
| 58 | 3.67 to 3.79 | 0.70 | 0.08 | 0.971 | Cl 77% |
| 59 | 3.72 to 3.82 | 0.75 | 0.07 | 0.970 | Cl 78% |
| 60 | 3.76 to 3.90 | 0.76 | 0.06 | 0.969 | Cl 78% |
| 61 | 3.81 to 3.97 | 0.61 | 0.11 | 0.968 | Cl 75% |
| 62 | 3.91 to 4.01 | 0.64 | 0.11 | 0.967 | Cl 82% |
| 63 | 3.96 to 4.04 | 0.66 | 0.12 | 0.966 | Cl 80% |
| 64 | 4.01 to 4.08 | 0.71 | 0.10 | 0.966 | Cl 77% |
| 65 | 4.04 to 4.13 | 0.69 | 0.10 | 0.965 | Cl 79% |
| 66 | 4.06 to 4.18 | 0.65 | 0.10 | 0.965 | Cl 80% |
| 67 | 4.13 to 4.25 | 0.71 | 0.07 | 0.963 | Cl 87% |
| 68 | 4.17 to 4.33 | 0.84 | 0.07 | 0.962 | Cl 90% |
| 69 | 4.30 to 4.42 | 0.83 | 0.10 | 0.961 | Cl 90% |
| 70 | 4.37 to 4.47 | 0.85 | 0.11 | 0.959 | Cl 93% |
| 71 | 4.42 to 4.55 | 0.84 | 0.14 | 0.958 | Cl 93% |
| 72 | 4.50 to 4.62 | 0.76 | 0.09 | 0.957 | Cl 94% |
| 73 | 4.57 to 4.71 | 0.69 | 0.05 | 0.956 | Cl 95% |
| 74 | 4.71 to 4.78 | 0.72 | 0.08 | 0.954 | Cl 95% |
| 75 | 4.76 to 4.86 | 0.76 | 0.07 | 0.952 | Cl 93% |
| 76 | 4.80 to 5.00 | 0.73 | 0.06 | 0.951 | Cl 94% |
| 77 | 4.87 to 5.11 | 0.73 | 0.07 | 0.949 | Cl 93% |
| 78 | 4.97 to 5.17 | 0.65 | 0.07 | 0.947 | Cl 94% |
| 79 | 5.11 to 5.27 | 0.62 | 0.07 | 0.945 | Cl 94% |
| 80 | 5.19 to 5.35 | 0.63 | 0.05 | 0.943 | Cl 96% |
| 81 | 5.22 to 5.40 | 0.76 | 0.04 | 0.941 | Cl 95% |
| 82 | 5.34 to 5.47 | 0.71 | 0.05 | 0.940 | Cl 96% |
| 83 | 5.43 to 5.56 | 0.67 | 0.03 | 0.938 | Cl 94% |
| 84 | 5.50 to 5.67 | 0.59 | 0.07 | 0.936 | Cl 94% |
| 85 | 5.61 to 5.72 | 0.53 | 0.08 | 0.935 | Cl 94% |
| 86 | 5.65 to 5.77 | 0.63 | 0.06 | 0.934 | Cl 92% |
| 87 | 5.68 to 5.82 | 0.60 | 0.07 | 0.932 | Cl 93% |
| 88 | 5.76 to 5.90 | 0.61 | 0.08 | 0.931 | Cl 93% |
| 89 | 5.81 to 5.92 | 0.57 | 0.09 | 0.930 | Cl 92% |
| 90 | 5.82 to 6.00 | 0.56 | 0.10 | 0.928 | Cl 92% |
| 91 | 5.91 to 6.08 | 0.55 | 0.07 | 0.927 | Cl 92% |
| 92 | 5.98 to 6.13 | 0.54 | 0.09 | 0.926 | Cl 93% |
| 93 | 6.02 to 6.25 | 0.57 | 0.08 | 0.924 | Cl 92% |
| 94 | 6.13 to 6.34 | 0.49 | 0.10 | 0.921 | Cl 93% |
| 95 | 6.28 to 6.40 | 0.41 | 0.09 | 0.919 | Cl 93% |
| 96 | 6.33 to 6.48 | 0.38 | 0.10 | 0.917 | Cl 92% |
| 97 | 6.49 to 6.54 | 0.36 | 0.05 | 0.914 | Cl 94% |
| 98 | 6.55 to 6.62 | 0.31 | 0.06 | 0.912 | Cl 94% |
| 99 | 6.61 to 6.69 | 0.35 | 0.05 | 0.911 | Cl 93% |
| 100 | 6.68 to 6.75 | 0.35 | 0.07 | 0.909 | Cl 92% |
| 101 | 6.73 to 6.82 | 0.43 | 0.08 | 0.908 | Cl 93% |
| 102 | 6.80 to 6.86 | 0.39 | 0.07 | 0.906 | Cl 94% |
| 103 | 6.84 to 6.94 | 0.37 | 0.03 | 0.905 | Cl 93% |
| 104 | 6.92 to 7.00 | 0.36 | 0.05 | 0.903 | Cl 92% |
| 105 | 6.98 to 7.07 | 0.44 | 0.06 | 0.901 | Cl 90% |
| 106 | 7.06 to 7.12 | 0.34 | 0.07 | 0.899 | Cl 91% |
| 107 | 7.10 to 7.18 | 0.31 | 0.05 | 0.898 | Cl 91% |
| 108 | 7.19 to 7.26 | 0.26 | 0.14 | 0.896 | Cl 90% |
| 109 | 7.25 to 7.31 | 0.35 | 0.06 | 0.894 | Cl 90% |
| 110 | 7.30 to 7.38 | 0.30 | 0.06 | 0.893 | Cl 89% |
| 111 | 7.35 to 7.42 | 0.28 | 0.06 | 0.891 | Cl 90% |
| 112 | 7.42 to 7.48 | 0.23 | 0.04 | 0.890 | Cl 89% |
| 113 | 7.44 to 7.51 | 0.21 | 0.07 | 0.889 | Cl 88% |
| 114 | 7.51 to 7.60 | 0.24 | 0.05 | 0.886 | Cl 90% |
| 115 | 7.56 to 7.65 | 0.23 | 0.05 | 0.885 | Cl 89% |
| 116 | 7.63 to 7.73 | 0.21 | 0.06 | 0.883 | Cl 87% |
| 117 | 7.73 to 7.81 | 0.15 | 0.08 | 0.881 | Cl 86% |
| 118 | 7.79 to 7.87 | 0.18 | 0.07 | 0.879 | Cl 86% |
| 119 | 7.84 to 7.91 | 0.19 | 0.05 | 0.877 | Cl 84% |
| 120 | 7.92 to 8.01 | 0.23 | 0.04 | 0.875 | Cl 91% |
| 121 | 7.99 to 8.10 | 0.21 | 0.04 | 0.872 | Cl 87% |
| 122 | 8.08 to 8.14 | 0.23 | 0.04 | 0.871 | Cl 91% |
| 123 | 8.14 to 8.23 | 0.15 | 0.04 | 0.869 | Cl 89% |
| 124 | 8.22 to 8.38 | 0.47 | 0.06 | 0.865 | Cl 80% |
| 125 | 8.34 to 8.44 | 0.29 | 0.07 | 0.862 | Cl 79% |
| 126 | 8.50 to 8.62 | 0.38 | 0.15 | 0.857 | Cl 77% |
| 127 | 8.57 to 8.73 | 0.24 | 0.16 | 0.855 | Cl 78% |
| 128 | 8.77 to 8.87 | 0.37 | 0.06 | 0.850 | Cl 74% |
| 129 | 8.86 to 9.04 | 0.39 | 0.05 | 0.845 | Cl 73% |
| 130 | 9.05 to 9.07 | 0.32 | 0.05 | 0.842 | Cl 75% |
| 131 | 9.26 to 9.30 | 0.39 | 0.04 | 0.835 | Cl 75% |
| 132 | 9.35 to 9.45 | 0.14 | 0.04 | 0.831 | Cl 71% |
| 133 | 9.57 to 9.63 | 0.31 | 0.05 | 0.824 | Cl 74% |
| 134 | 9.72 to 9.81 | 0.39 | 0.05 | 0.820 | Cl 75% |
| 135 | 9.99 to 10.08 | −0.10 | 0.02 | 0.811 | Cl 85% |

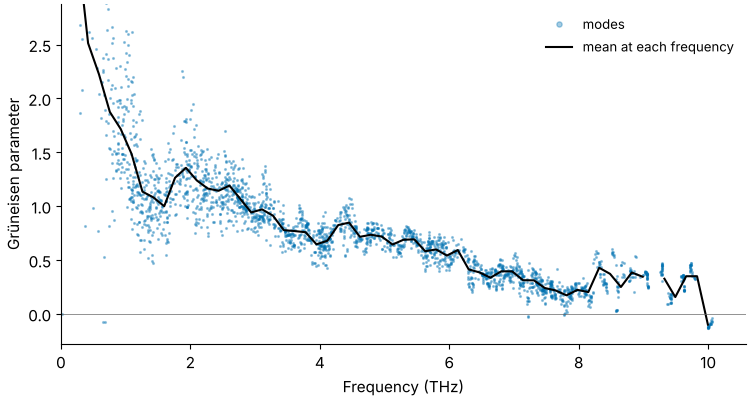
The volume Grüneisen parameters of 2,500 modes of ordering F3-18 picked at random from the mesh, of which 19 lie outside the plot. A positive one softens as the crystal swells. Modes with a negative one hold 0.7% of the heat capacity at 300 K.

#### Expansion to first order

Warming at a fixed cell builds up a thermal pressure, positive in compression, whose slope with temperature is Σ c·γᵢ/V over the modes, where c is a mode's heat capacity. Letting the cell yield turns that into α = S·Σ c·γ/V. At 300 K, Cv = 2.8325 k per atom and V = 26.256 Å³ per atom, so Cv/V = 1.4895 MPa/K.

| Direction | γ, weighted by heat capacity | Thermal pressure's slope (MPa/K) | α (10⁻⁶/K) |
| --- | --- | --- | --- |
| xx | 0.725 | 1.081 | 31.35 |
| yy | 0.835 | 1.243 | 14.96 |
| zz | 0.859 | 1.280 | 37.70 |
| yz | −0.125 | −0.186 | −14.10 |
| xz | −0.127 | −0.190 | −14.83 |
| xy | 0.020 | 0.030 | 19.62 |

The first three add up to a volume coefficient of 84.0×10⁻⁶/K, and the shears are engineering strains. The tensor's principal values are 9.9, 27.4, 46.7×10⁻⁶/K. Zero-point motion alone swells the static cell by 0.66% in volume. The heat capacity at constant pressure adds T·V·α·C·α, which is 0.0609 k per atom at 300 K.

| T (K) | γ = αBV/Cv | α along a (10⁻⁶/K) | along b | along c | α volume | Volume over the static one (%) | Cp (J/(K mol of atoms)) |
| --- | --- | --- | --- | --- | --- | --- | --- |
| 30 | 1.317 | 13.66 | 8.32 | 9.92 | 31.04 | 0.703 | 5.014 |
| 40 | 1.201 | 16.76 | 10.19 | 14.16 | 40.49 | 0.739 | 7.177 |
| 50 | 1.113 | 19.27 | 11.69 | 17.54 | 48.13 | 0.783 | 9.208 |
| 75 | 0.967 | 23.63 | 14.51 | 23.18 | 61.40 | 0.921 | 13.546 |
| 100 | 0.886 | 26.28 | 16.36 | 26.38 | 69.33 | 1.086 | 16.729 |
| 125 | 0.840 | 27.95 | 17.54 | 28.33 | 74.24 | 1.266 | 18.944 |
| 150 | 0.811 | 29.04 | 18.31 | 29.57 | 77.42 | 1.455 | 20.480 |
| 200 | 0.781 | 30.31 | 19.18 | 30.97 | 81.05 | 1.853 | 22.358 |
| 250 | 0.766 | 30.97 | 19.63 | 31.69 | 82.92 | 2.263 | 23.406 |
| 300 | 0.757 | 31.36 | 19.89 | 32.11 | 84.00 | 2.681 | 24.057 |
| 350 | 0.752 | 31.59 | 20.05 | 32.37 | 84.68 | 3.102 | 24.502 |
| 400 | 0.749 | 31.75 | 20.15 | 32.54 | 85.12 | 3.527 | 24.829 |
| 450 | 0.747 | 31.87 | 20.23 | 32.66 | 85.43 | 3.953 | 25.084 |
| 500 | 0.745 | 31.95 | 20.28 | 32.74 | 85.66 | 4.381 | 25.295 |
| 600 | 0.743 | 32.05 | 20.35 | 32.85 | 85.95 | 5.239 | 25.633 |

Under 30 K the mesh is too coarse for the few modes that count. By 700 K the strain from warming has passed 1.7% in the mean or 3% in one direction, and a theory of first order gives no value.

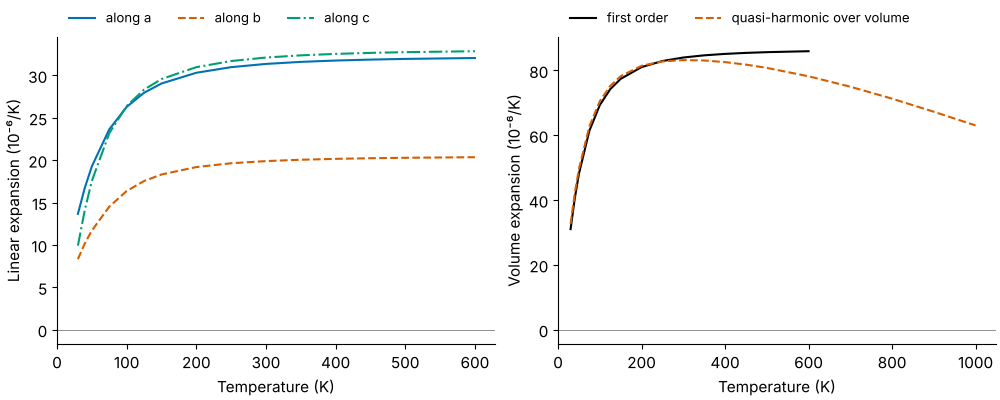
The coefficients of thermal expansion of ordering F3-18, along the conventional cell's axes to first order (left) and of its volume (right). The first-order curves end before the strain from warming passes 1.7% in the mean or 3% in one direction. The quasi-harmonic curve ends where its least free energy leaves the volumes in the fit, or at 1,000 K.

#### The quasi-harmonic approximation over volume

At each of these volumes the cell's shape and the atoms were relaxed in the static potential, and the phonons were calculated again. Energies are in meV per atom, the static one being measured from the static minimum.

| Change (%) | Volume (Å³/atom) | Static energy | Static pressure (GPa) | Lowest mode (THz) | Mean (THz) | Phonons' free energy at 0 K | 300 K | 600 K | 900 K | In the fit |
| --- | --- | --- | --- | --- | --- | --- | --- | --- | --- | --- |
| −3.5 | 25.337 | 1.54 | 0.572 | 0.22i | 4.708 | 29.20 | −34.70 | −180.41 | −365.93 | yes |
| −2.0 | 25.731 | 0.48 | 0.301 | 0.23i | 4.665 | 28.94 | −35.69 | −182.33 | −368.79 | yes |
| −1.0 | 25.993 | 0.11 | 0.142 | 0.24i | 4.639 | 28.78 | −36.33 | −183.58 | −370.65 | yes |
| 0.0 | 26.256 | 0.00 | 0.000 | 0.25i | 4.614 | 28.62 | −37.00 | −184.88 | −372.60 | yes |
| 1.0 | 26.518 | 0.11 | −0.126 | 0.26i | 4.590 | 28.48 | −37.62 | −186.11 | −374.42 | yes |
| 2.0 | 26.781 | 0.41 | −0.238 | 0.27i | 4.570 | 28.35 | −38.11 | −187.05 | −375.82 | yes |
| 3.5 | 27.175 | 1.18 | −0.384 | 0.28i | 4.542 | 28.18 | −38.86 | −188.52 | −378.02 | yes |
| 5.0 | 27.569 | 2.27 | −0.500 | 0.29i | 4.518 | 28.03 | −39.53 | −189.84 | −379.98 | yes |
| 7.0 | 28.094 | 4.12 | −0.624 | 0.29i | 4.491 | 27.86 | −40.34 | −191.43 | −382.37 | yes |
| 9.5 | 28.750 | 6.92 | −0.737 | 0.30i | 4.460 | 27.67 | −41.30 | −193.31 | −385.17 | yes |

Modes that are imaginary or under 0.1 THz are left out of the sums, and take their entropy with them. So the fit uses the longest run of volumes round the static one in which a real lowest mode keeps a third of its frequency, the share that is left out changes by under 0.05%, the cell relaxed, and the results lie on smooth curves.

The static energy is fitted by a third-order Birch–Murnaghan curve, which gives the calculated pressures within 0.01 GPa, and the phonons' free energy by a parabola, which misses it at 300 K by at most 0.074 meV per atom. Their sum F is least at the equilibrium volume. There B = V·∂²F/∂V², α = (∂s/∂V)/B with s the entropy, and Cp = Cv + T·V·B·α².

| T (K) | Volume (Å³/atom) | B (GPa) | α volume (10⁻⁶/K) | The same to first order | Cp (J/(K mol of atoms)) |
| --- | --- | --- | --- | --- | --- |
| 0 | 26.4309 | 13.1 | 0.0 | 0.0 | 0.000 |
| 50 | 26.4650 | 13.0 | 49.6 | 48.1 | 9.258 |
| 75 | 26.5026 | 12.8 | 62.7 | 61.4 | 13.593 |
| 100 | 26.5470 | 12.7 | 70.5 | 69.3 | 16.766 |
| 125 | 26.5947 | 12.6 | 75.2 | 74.2 | 18.969 |
| 150 | 26.6459 | 12.5 | 78.2 | 77.4 | 20.492 |
| 200 | 26.7535 | 12.2 | 81.5 | 81.0 | 22.340 |
| 250 | 26.8635 | 12.0 | 82.8 | 82.9 | 23.356 |
| 300 | 26.9753 | 11.8 | 83.2 | 84.0 | 23.973 |
| 350 | 27.0880 | 11.6 | 83.1 | 84.7 | 24.379 |
| 400 | 27.1997 | 11.4 | 82.6 | 85.1 | 24.664 |
| 450 | 27.3124 | 11.3 | 81.8 | 85.4 | 24.872 |
| 500 | 27.4233 | 11.1 | 80.8 | 85.7 | 25.030 |
| 600 | 27.6426 | 10.9 | 78.2 | 86.0 | 25.250 |
| 700 | 27.8551 | 10.8 | 75.0 | none | 25.388 |
| 800 | 28.0599 | 10.7 | 71.3 | none | 25.473 |
| 900 | 28.2553 | 10.7 | 67.3 | none | 25.521 |
| 1000 | 28.4396 | 10.8 | 63.0 | none | 25.543 |

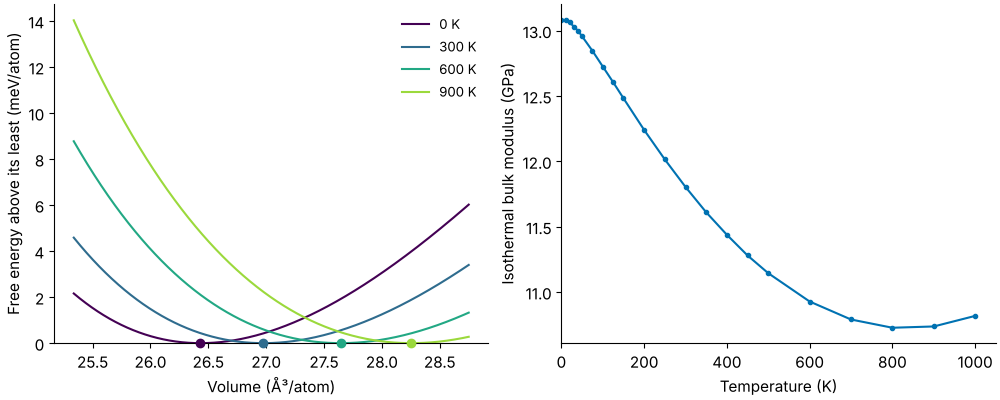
The fitted quasi-harmonic free energy of ordering F3-18 against volume, each curve measured from its own lowest value, with a dot on each minimum that lies inside the range (left). The bulk modulus is the curvature at the minimum (right).

#### Error bars

The first-order calculation was repeated with a supercell of 675 atoms, a mesh of 8×6×4 and strains of ±1.0%. Its lowest mode is 0.16i THz. At 300 K the two runs give the following.

| Run | α along a (10⁻⁶/K) | along b | along c | α volume | γ = αBV/Cv | Static B (GPa) | Cp (J/(K mol of atoms)) | Entropy (J/(K mol of atoms)) |
| --- | --- | --- | --- | --- | --- | --- | --- | --- |
| Main | 31.36 | 19.89 | 32.11 | 84.00 | 0.76 | 13.43 | 24.06 | 38.28 |
| Repeated | 30.33 | 21.51 | 34.02 | 84.68 | 0.76 | 13.46 | 24.05 | 38.33 |

The fit over volume was repeated without an outer volume.

| Fit | B (GPa) | α volume (10⁻⁶/K) |
| --- | --- | --- |
| All volumes | 11.80 | 83.21 |
| Without the smallest | 11.78 | 83.39 |
| Without the largest | 12.07 | 80.42 |

The potential was tested against r²SCAN+rVV10 in a cell of 45 atoms of ordering F3-18, at rest and with every atom moved at random by about 0.06 Å along each axis, one way and then the opposite way. The part of the forces that changes sign is harmonic, and the part that keeps its sign is anharmonic.

| Part | DFT's rms force (eV/Å) | The potential's over DFT's, by least squares | Rms miss |
| --- | --- | --- | --- |
| Harmonic | 0.4311 | 1.01 | 6% |
| Anharmonic | 0.0809 | 1.02 | 7% |

Scaling each set of constants to match DFT gives a further row. The expansion goes as the cubic constants over the square of the harmonic ones, γ as their plain ratio, B as the harmonic ones, and the entropy as −1.5R times their logarithm.

| Value | Source | Arithmetic | Change |
| --- | --- | --- | --- |
| Volume expansion, first order (10⁻⁶/K) | supercell, mesh and strain | 84.68 − 84.00 | 0.68 |
| Volume expansion, first order (10⁻⁶/K) | the two theories | 83.21 − 84.00 | −0.79 |
| Volume expansion, first order (10⁻⁶/K) | the potential against DFT | 84.00 × (1.01²/1.02 − 1) | 0.01 |
| Volume expansion, quasi-harmonic over volume (10⁻⁶/K) | the two theories | 84.00 − 83.21 | 0.79 |
| Volume expansion, quasi-harmonic over volume (10⁻⁶/K) | the fit's range | 80.42 − 83.21 | −2.79 |
| Volume expansion, quasi-harmonic over volume (10⁻⁶/K) | the potential against DFT | 83.21 × (1.01²/1.02 − 1) | 0.01 |
| Grüneisen parameter, αBV/Cv | supercell, mesh and strain | 0.76 − 0.76 | 0.00 |
| Grüneisen parameter, αBV/Cv | the two theories | −0.79 × 0.0090, which is BV/Cv in 10⁶ K | −0.01 |
| Grüneisen parameter, αBV/Cv | the potential against DFT | 0.76 × (1.01/1.02 − 1) | −0.01 |
| Cp (J/(K mol of atoms)) | supercell, mesh and strain | 24.05 − 24.06 | −0.01 |
| Cp (J/(K mol of atoms)) | the expansion's bar | 2 × 1.04/84.00 × 0.51, which is Cp − Cv | 0.01 |
| Vibrational entropy (J/(K mol of atoms)) | supercell, mesh and strain | 38.33 − 38.28 | 0.05 |
| Vibrational entropy (J/(K mol of atoms)) | the potential against DFT | 1.5R × ln 1.01 | 0.12 |
| Static bulk modulus (GPa) | supercell, mesh and strain | 13.46 − 13.43 | 0.03 |
| Static bulk modulus (GPa) | the potential against DFT | 13.43 × (1/1.01 − 1) | −0.13 |
| Bulk modulus, quasi-harmonic over volume (GPa) | the fit's range | 12.07 − 11.80 | 0.27 |
| Bulk modulus, quasi-harmonic over volume (GPa) | the potential against DFT | 11.80 × (1/1.01 − 1) | −0.12 |

A value's bar is the root of the sum of the squares of its changes, and at least one in the last place that is printed.

### Ordering F3-1

The ordering (P1, 45 atoms) was taken from DFT and relaxed again in the learned potential, since phonons need a structure at rest in the forces that are used. Its volume went from 26.249 to 26.338 Å³ per atom, a change of 0.3%, and the furthest that an atom moved within the cell was 0.223 Å. The conventional cell is then a = 6.261, b = 11.227 and c = 17.903 Å, with α = 74.9°, β = 84.4° and γ = 77.5°.

The force constants come from moving each of the 45 atoms of the primitive cell by ±0.02 Å along three axes, in a supercell of 1665 atoms whose shortest repeat is 36.8 Å. On a mesh of 12×8×4 wave vectors, which avoids Γ, the frequencies reach 10.03 THz and average 4.62 THz. As interpolated, the lowest is imaginary, at 0.07i THz, and the 0.02% of the modes that are imaginary or under 0.1 THz are left out of every sum.

The softest interpolated modes were calculated again in supercells that hold their wave vectors, which are given in the conventional cell's reciprocal axes.

| q | Atoms in the supercell | Lowest mode as interpolated (THz) | Calculated directly (THz) |
| --- | --- | --- | --- |
| (0, 0, 1/2) | 90 | 0.14i | 0.29 |

The mesh's modes are spread as follows, per atom of the crystal. Each mode is divided among the elements by their shares of its kinetic energy.

| Frequency (THz) | All | Cl | Zn | Dy | Bi |
| --- | --- | --- | --- | --- | --- |
| 0.00 to 0.33 | 0.0047 | 0.0018 | 0.0003 | 0.0007 | 0.0020 |
| 0.33 to 0.67 | 0.0333 | 0.0117 | 0.0018 | 0.0040 | 0.0158 |
| 0.67 to 1.00 | 0.1225 | 0.0395 | 0.0058 | 0.0094 | 0.0678 |
| 1.00 to 1.34 | 0.1492 | 0.0443 | 0.0118 | 0.0151 | 0.0779 |
| 1.34 to 1.67 | 0.1385 | 0.0466 | 0.0165 | 0.0343 | 0.0411 |
| 1.67 to 2.01 | 0.1231 | 0.0588 | 0.0146 | 0.0170 | 0.0328 |
| 2.01 to 2.34 | 0.1484 | 0.0900 | 0.0153 | 0.0129 | 0.0302 |
| 2.34 to 2.67 | 0.1554 | 0.0999 | 0.0164 | 0.0137 | 0.0254 |
| 2.67 to 3.01 | 0.1394 | 0.0956 | 0.0118 | 0.0138 | 0.0181 |
| 3.01 to 3.34 | 0.1189 | 0.0902 | 0.0094 | 0.0081 | 0.0111 |
| 3.34 to 3.68 | 0.1422 | 0.1127 | 0.0090 | 0.0103 | 0.0103 |
| 3.68 to 4.01 | 0.1534 | 0.1238 | 0.0073 | 0.0125 | 0.0097 |
| 4.01 to 4.34 | 0.1196 | 0.0999 | 0.0083 | 0.0055 | 0.0058 |
| 4.34 to 4.68 | 0.0926 | 0.0850 | 0.0006 | 0.0029 | 0.0040 |
| 4.68 to 5.01 | 0.0940 | 0.0864 | 0.0005 | 0.0034 | 0.0036 |
| 5.01 to 5.35 | 0.0968 | 0.0904 | 0.0007 | 0.0020 | 0.0037 |
| 5.35 to 5.68 | 0.1196 | 0.1125 | 0.0010 | 0.0033 | 0.0027 |
| 5.68 to 6.02 | 0.1050 | 0.0975 | 0.0008 | 0.0045 | 0.0022 |
| 6.02 to 6.35 | 0.0703 | 0.0648 | 0.0004 | 0.0035 | 0.0016 |
| 6.35 to 6.68 | 0.0545 | 0.0493 | 0.0003 | 0.0039 | 0.0011 |
| 6.68 to 7.02 | 0.0922 | 0.0860 | 0.0002 | 0.0035 | 0.0025 |
| 7.02 to 7.35 | 0.1056 | 0.0965 | 0.0007 | 0.0048 | 0.0036 |
| 7.35 to 7.69 | 0.1150 | 0.1022 | 0.0036 | 0.0043 | 0.0049 |
| 7.69 to 8.02 | 0.0959 | 0.0832 | 0.0050 | 0.0036 | 0.0042 |
| 8.02 to 8.36 | 0.1067 | 0.0919 | 0.0087 | 0.0016 | 0.0045 |
| 8.36 to 8.69 | 0.0813 | 0.0660 | 0.0100 | 0.0005 | 0.0046 |
| 8.69 to 9.02 | 0.0742 | 0.0605 | 0.0095 | 0.0003 | 0.0038 |
| 9.02 to 9.36 | 0.0667 | 0.0508 | 0.0141 | 0.0001 | 0.0017 |
| 9.36 to 9.69 | 0.0255 | 0.0184 | 0.0069 | 0.0000 | 0.0002 |
| 9.69 to 10.03 | 0.0554 | 0.0437 | 0.0085 | 0.0000 | 0.0032 |

#### Heat capacity and entropy

With x = hν/kT, a mode adds k·x²eˣ/(eˣ − 1)² to the heat capacity, k[x/(eˣ − 1) − ln(1 − e⁻ˣ)] to the entropy, and hν/2 + kT ln(1 − e⁻ˣ) to the free energy. These are averaged over the mesh, and given per atom. The mean square frequency is 28.14 THz², which corresponds to a Debye temperature of (h/k)·√(5⟨ν²⟩/3) = 329 K.

| T (K) | Free energy (meV) | Energy (meV) | Entropy (k) | Cv (k) | Cv (J/(g K)) |
| --- | --- | --- | --- | --- | --- |
| 0 | 28.69 | 28.69 | 0.0000 | 0.0000 | 0.0000 |
| 30 | 28.39 | 29.29 | 0.3497 | 0.6071 | 0.0731 |
| 40 | 28.00 | 29.93 | 0.5606 | 0.8694 | 0.1047 |
| 50 | 27.42 | 30.79 | 0.7812 | 1.1128 | 0.1340 |
| 75 | 25.14 | 33.76 | 1.3340 | 1.6248 | 0.1956 |
| 100 | 21.70 | 37.69 | 1.8556 | 1.9975 | 0.2405 |
| 125 | 17.18 | 42.28 | 2.3309 | 2.2559 | 0.2716 |
| 150 | 11.69 | 47.35 | 2.7589 | 2.4341 | 0.2931 |
| 200 | −1.83 | 58.35 | 3.4919 | 2.6483 | 0.3189 |
| 250 | −18.22 | 70.03 | 4.0964 | 2.7634 | 0.3327 |
| 300 | −37.00 | 82.09 | 4.6067 | 2.8309 | 0.3409 |
| 350 | −57.82 | 94.39 | 5.0465 | 2.8735 | 0.3460 |
| 400 | −80.41 | 106.84 | 5.4322 | 2.9019 | 0.3494 |
| 450 | −104.57 | 119.38 | 5.7752 | 2.9218 | 0.3518 |
| 500 | −130.13 | 132.01 | 6.0838 | 2.9362 | 0.3535 |
| 600 | −184.93 | 157.40 | 6.6210 | 2.9552 | 0.3558 |
| 700 | −244.01 | 182.92 | 7.0775 | 2.9668 | 0.3572 |
| 800 | −306.74 | 208.52 | 7.4741 | 2.9743 | 0.3581 |
| 900 | −372.69 | 234.17 | 7.8248 | 2.9796 | 0.3588 |
| 1000 | −441.49 | 259.86 | 8.1389 | 2.9833 | 0.3592 |

#### Stiffness

The cell was strained by ±0.6% in each of the six Voigt directions, with shears as engineering strains, and its atoms were relaxed each time. x, y and z are the Cartesian axes in which the conventional cell's unit vectors are a = (1.000, 0.000, 0.000), b = (0.216, 0.976, −0.001), c = (0.098, 0.246, 0.964). Stresses are in GPa, and positive in tension.

| Strain | xx | yy | zz | yz | xz | xy | Energy (meV/atom) | Largest shift (Å) |
| --- | --- | --- | --- | --- | --- | --- | --- | --- |
| +xx | 0.125 | 0.061 | 0.034 | 0.003 | −0.002 | −0.002 | 0.063 | 0.016 |
| −xx | −0.137 | −0.064 | −0.038 | −0.002 | 0.002 | 0.003 | 0.069 | 0.016 |
| +yy | 0.059 | 0.236 | 0.044 | −0.012 | −0.003 | −0.034 | 0.120 | 0.025 |
| −yy | −0.065 | −0.248 | −0.048 | 0.013 | 0.003 | 0.036 | 0.124 | 0.025 |
| +zz | 0.035 | 0.043 | 0.146 | −0.004 | −0.013 | 0.000 | 0.073 | 0.035 |
| −zz | −0.037 | −0.048 | −0.156 | 0.005 | 0.013 | −0.001 | 0.079 | 0.034 |
| +yz | 0.002 | −0.013 | −0.005 | 0.046 | −0.004 | 0.003 | 0.025 | 0.035 |
| −yz | −0.003 | 0.012 | 0.003 | −0.045 | 0.004 | −0.002 | 0.025 | 0.035 |
| +xz | −0.003 | −0.003 | −0.013 | −0.004 | 0.041 | 0.003 | 0.023 | 0.014 |
| −xz | 0.001 | 0.002 | 0.012 | 0.004 | −0.041 | −0.004 | 0.023 | 0.014 |
| +xy | −0.004 | −0.036 | 0.000 | 0.003 | 0.003 | 0.057 | 0.028 | 0.014 |
| −xy | 0.002 | 0.034 | −0.001 | −0.002 | −0.003 | −0.058 | 0.031 | 0.014 |

Each column of the stiffness is the difference between two such stresses over 0.012. So C₁₁ = (0.125 − (−0.137))/0.012 = 21.9 GPa. Making the matrix symmetric and giving it the relaxed structure's symmetry changes no entry by more than 0.1 GPa.

| C (GPa) | xx | yy | zz | yz | xz | xy |
| --- | --- | --- | --- | --- | --- | --- |
| xx | 21.9 | 10.4 | 6.0 | 0.4 | −0.3 | −0.5 |
| yy | 10.4 | 40.3 | 7.6 | −2.1 | −0.4 | −5.8 |
| zz | 6.0 | 7.6 | 25.2 | −0.7 | −2.1 | 0.1 |
| yz | 0.4 | −2.1 | −0.7 | 7.5 | −0.7 | 0.4 |
| xz | −0.3 | −0.4 | −2.1 | −0.7 | 6.8 | 0.5 |
| xy | −0.5 | −5.8 | 0.1 | 0.4 | 0.5 | 9.5 |

Its least eigenvalue is 6.0 GPa, so it resists every strain. Its inverse is the compliance S, and one over the sum of S's upper left nine entries is the static bulk modulus under even pressure, 13.5 GPa.

#### Grüneisen parameters

The force constants were calculated again in each of the twelve strained cells. A mode with eigenvector e and angular frequency ω then has γᵢ = −⟨e|∂D/∂εᵢ|e⟩/(2ω²) = −∂ln ω/∂εᵢ, where D is the dynamical matrix, and its volume parameter is the mean of γ along x, y and z. The optical modes at Γ are these. Modes within 0.005 THz share their mean. No separate long-range electric term is added to the phonons, so the splitting of longitudinal from transverse optical modes is missing at Γ and rough near it.

| Mode | THz | Mostly | γ xx | γ yy | γ zz | γ volume |
| --- | --- | --- | --- | --- | --- | --- |
| 4 | 0.66 | Bi 57% | 3.81 | 2.39 | 2.85 | 3.02 |
| 5 | 0.75 | Bi 63% | 1.22 | 1.71 | 1.04 | 1.32 |
| 6 | 0.82 | Cl 40% | 3.47 | 2.10 | 0.86 | 2.15 |
| 7 | 0.90 | Bi 56% | 1.61 | 1.40 | 3.02 | 2.01 |
| 8 | 0.95 | Bi 51% | 2.82 | 2.28 | 1.66 | 2.25 |
| 9 | 1.01 | Bi 44% | 2.11 | 2.01 | 1.16 | 1.76 |
| 10 | 1.07 | Bi 66% | 0.87 | 1.63 | 1.00 | 1.16 |
| 11 | 1.09 | Bi 70% | 1.66 | 2.04 | 1.25 | 1.65 |
| 12 | 1.17 | Bi 49% | 0.73 | 1.35 | 1.97 | 1.35 |
| 13 | 1.20 | Bi 66% | 1.39 | 1.26 | 1.27 | 1.30 |
| 14 | 1.26 | Bi 58% | 0.70 | 0.98 | 1.01 | 0.90 |
| 15 | 1.36 | Dy 37% | 0.80 | 0.92 | 1.23 | 0.98 |
| 16 | 1.38 | Bi 47% | 0.88 | 1.65 | 0.77 | 1.10 |
| 17 | 1.41 | Bi 40% | 0.72 | 0.93 | 1.29 | 0.98 |
| 18 | 1.51 | Dy 35% | 0.64 | 0.12 | 1.65 | 0.80 |
| 19 | 1.60 | Cl 30% | 0.40 | 0.55 | 0.50 | 0.48 |
| 20 | 1.67 | Dy 42% | 0.65 | 1.18 | 0.61 | 0.81 |
| 21 | 1.69 | Cl 55% | 0.98 | 1.77 | 2.28 | 1.68 |
| 22 | 1.72 | Cl 46% | 1.15 | 1.17 | 2.37 | 1.56 |
| 23 | 1.82 | Cl 52% | 0.98 | 1.69 | 1.63 | 1.43 |
| 24 | 1.87 | Cl 38% | 0.73 | 1.45 | 1.13 | 1.11 |
| 25 | 1.96 | Cl 71% | 1.66 | 1.49 | 1.78 | 1.64 |
| 26 | 1.99 | Cl 68% | 1.35 | 2.13 | 1.75 | 1.74 |
| 27 | 2.02 | Cl 47% | 0.99 | 2.63 | −0.29 | 1.11 |
| 28 | 2.07 | Cl 73% | 0.71 | 1.81 | 0.45 | 0.99 |
| 29 | 2.16 | Cl 64% | 0.98 | 1.97 | 1.31 | 1.42 |
| 30 | 2.18 | Cl 59% | 0.78 | 0.59 | 1.28 | 0.88 |
| 31 | 2.25 | Cl 71% | 1.03 | 1.53 | 0.96 | 1.17 |
| 32 | 2.30 | Cl 56% | 0.80 | 1.26 | 1.56 | 1.21 |
| 33 | 2.40 | Cl 67% | 1.20 | 1.64 | 1.69 | 1.51 |
| 34 | 2.44 | Cl 66% | 0.78 | 1.90 | 1.19 | 1.29 |
| 35 | 2.47 | Cl 48% | 0.95 | 1.58 | 0.93 | 1.15 |
| 36 | 2.51 | Cl 66% | 1.17 | 1.31 | 1.69 | 1.39 |
| 37 | 2.57 | Cl 72% | 1.35 | 1.68 | 1.11 | 1.38 |
| 38 | 2.62 | Cl 56% | 0.82 | 1.38 | 0.82 | 1.00 |
| 39 | 2.63 | Cl 69% | 1.21 | 1.27 | 1.73 | 1.41 |
| 40 | 2.71 | Cl 74% | 1.02 | 1.25 | 0.90 | 1.06 |
| 41 | 2.74 | Cl 66% | 0.94 | 1.40 | 1.04 | 1.13 |
| 42 | 2.81 | Cl 65% | 1.23 | 1.01 | 1.51 | 1.25 |
| 43 | 2.82 | Cl 71% | 0.93 | 1.20 | 1.16 | 1.10 |
| 44 | 2.91 | Cl 75% | 0.92 | 0.85 | 0.91 | 0.89 |
| 45 | 2.98 | Cl 74% | 0.47 | 0.32 | 1.23 | 0.68 |
| 46 | 3.02 | Cl 71% | 0.57 | 0.84 | 0.92 | 0.78 |
| 47 | 3.06 | Cl 72% | 0.55 | −0.05 | 0.60 | 0.37 |
| 48 | 3.08 | Cl 63% | 0.61 | 0.83 | 0.71 | 0.72 |
| 49 | 3.13 | Cl 67% | 0.68 | 0.39 | 0.57 | 0.55 |
| 50 | 3.20 | Cl 73% | 0.79 | 0.93 | 0.64 | 0.78 |
| 51 | 3.32 | Cl 83% | 0.90 | 0.65 | 1.24 | 0.93 |
| 52 | 3.35 | Cl 67% | 0.56 | 0.60 | 0.85 | 0.67 |
| 53 | 3.38 | Cl 83% | 0.95 | 1.55 | 0.64 | 1.05 |
| 54 | 3.46 | Cl 91% | 0.96 | 1.33 | 1.10 | 1.13 |
| 55 | 3.50 | Cl 85% | 0.85 | 0.59 | 1.03 | 0.82 |
| 56 | 3.53 | Cl 71% | 0.67 | 0.98 | 0.97 | 0.87 |
| 57 | 3.62 | Cl 77% | 0.63 | 1.03 | 1.01 | 0.89 |
| 58 | 3.64 | Cl 84% | 0.70 | 1.25 | 1.03 | 0.99 |
| 59 | 3.68 | Cl 69% | 0.67 | 1.02 | 0.81 | 0.83 |
| 60 | 3.73 | Cl 77% | 0.72 | 0.97 | 0.48 | 0.72 |
| 61 | 3.78 | Cl 78% | 0.77 | 0.98 | 0.53 | 0.76 |
| 62 | 3.85 | Cl 77% | 0.70 | 0.60 | 0.98 | 0.76 |
| 63 | 3.91 | Cl 85% | 0.88 | 0.73 | 0.58 | 0.73 |
| 64 | 3.98 | Cl 78% | 0.62 | 0.91 | 0.37 | 0.64 |
| 65 | 3.99 | Cl 88% | 0.59 | 0.58 | 0.88 | 0.68 |
| 66 | 4.05 | Cl 74% | 0.63 | 1.12 | 0.34 | 0.70 |
| 67 | 4.10 | Cl 79% | 0.59 | 0.97 | 1.12 | 0.89 |
| 68 | 4.15 | Cl 88% | 0.91 | 1.98 | 0.83 | 1.24 |
| 69 | 4.27 | Cl 88% | 0.58 | 0.66 | 1.01 | 0.75 |
| 70 | 4.30 | Cl 92% | 0.72 | 0.96 | 0.92 | 0.87 |
| 71 | 4.42 | Cl 93% | 0.39 | 0.93 | 0.73 | 0.68 |
| 72 | 4.45 | Cl 90% | 0.87 | 1.51 | 0.89 | 1.09 |
| 73 | 4.61 | Cl 91% | 0.75 | 1.56 | 0.88 | 1.06 |
| 74 | 4.65 | Cl 92% | 0.63 | 0.91 | 0.84 | 0.79 |
| 75 | 4.76 | Cl 95% | 0.81 | 1.07 | 0.82 | 0.90 |
| 76 | 4.84 | Cl 90% | 0.51 | 0.86 | 0.88 | 0.75 |
| 77 | 4.90 | Cl 94% | 0.85 | 1.16 | 0.74 | 0.91 |
| 78 | 4.96 | Cl 93% | 0.69 | 0.82 | 0.55 | 0.69 |
| 79 | 5.06 | Cl 94% | 0.51 | 0.13 | 1.35 | 0.66 |
| 80 | 5.11 | Cl 95% | 0.62 | 1.23 | 0.53 | 0.80 |
| 81 | 5.19 | Cl 92% | 0.74 | 1.05 | 0.78 | 0.86 |
| 82 | 5.34 | Cl 93% | 0.75 | 1.01 | 0.80 | 0.85 |
| 83 | 5.38 | Cl 92% | 0.63 | 1.76 | 0.63 | 1.00 |
| 84 | 5.45 | Cl 95% | 0.80 | 1.22 | 0.76 | 0.93 |
| 85 | 5.48 | Cl 94% | 0.63 | 1.01 | 0.80 | 0.81 |
| 86 | 5.56 | Cl 95% | 0.88 | 1.06 | 0.57 | 0.84 |
| 87 | 5.62 | Cl 91% | 0.72 | 1.01 | 0.57 | 0.77 |
| 88 | 5.68 | Cl 91% | 0.65 | 1.00 | 0.46 | 0.71 |
| 89 | 5.72 | Cl 96% | 0.63 | 0.84 | 0.55 | 0.67 |
| 90 | 5.77 | Cl 94% | 0.52 | 1.07 | 0.59 | 0.73 |
| 91 | 5.92 | Cl 90% | 0.55 | 0.85 | 0.67 | 0.69 |
| 92 | 5.94 | Cl 89% | 0.61 | 1.31 | 0.42 | 0.78 |
| 93 | 6.01 | Cl 94% | 0.52 | 0.88 | 0.48 | 0.63 |
| 94 | 6.04 | Cl 90% | 0.55 | 0.99 | 0.66 | 0.73 |
| 95 | 6.25 | Cl 94% | 0.35 | 0.27 | 0.50 | 0.37 |
| 96 | 6.30 | Cl 92% | 0.27 | 0.33 | 0.35 | 0.32 |
| 97 | 6.47 | Cl 89% | 0.42 | 0.70 | 0.09 | 0.40 |
| 98 | 6.61 | Cl 92% | 0.16 | 0.30 | 0.11 | 0.19 |
| 99 | 6.74 | Cl 97% | 0.25 | 0.96 | 0.07 | 0.43 |
| 100 | 6.85 | Cl 96% | 0.11 | 0.77 | 0.14 | 0.34 |
| 101 | 6.91 | Cl 92% | 0.35 | 0.64 | 0.08 | 0.36 |
| 102 | 6.96 | Cl 93% | 0.27 | 0.07 | −0.12 | 0.07 |
| 103 | 6.97 | Cl 89% | 0.27 | 0.52 | −0.13 | 0.22 |
| 104 | 7.08 | Cl 96% | 0.21 | 0.46 | 0.43 | 0.36 |
| 105 | 7.16 | Cl 90% | 0.37 | 0.39 | 0.40 | 0.39 |
| 106 | 7.27 | Cl 91% | 0.25 | 0.36 | 0.05 | 0.22 |
| 107 | 7.31 | Cl 90% | 0.33 | 0.61 | 0.02 | 0.32 |
| 108 | 7.35 | Cl 89% | 0.29 | 0.75 | 0.13 | 0.39 |
| 109 | 7.39 | Cl 90% | 0.10 | 0.16 | 0.04 | 0.10 |
| 110 | 7.48 | Cl 91% | 0.17 | 0.06 | −0.04 | 0.06 |
| 111 | 7.51 | Cl 91% | −0.03 | 0.23 | 0.13 | 0.11 |
| 112 | 7.59 | Cl 87% | −0.02 | −0.78 | −0.19 | −0.33 |
| 113 | 7.68 | Cl 87% | 0.12 | 0.23 | 0.15 | 0.17 |
| 114 | 7.76 | Cl 85% | 0.18 | 0.43 | 0.05 | 0.22 |
| 115 | 7.77 | Cl 80% | 0.17 | 0.43 | −0.02 | 0.19 |
| 116 | 7.86 | Cl 90% | 0.23 | 0.21 | 0.03 | 0.16 |
| 117 | 8.01 | Cl 93% | 0.05 | −0.14 | 0.02 | −0.02 |
| 118 | 8.11 | Cl 86% | 0.26 | 0.13 | 0.33 | 0.24 |
| 119 | 8.13 | Cl 83% | 0.31 | 0.06 | 0.39 | 0.26 |
| 120 | 8.15 | Cl 88% | 0.13 | −0.17 | 0.28 | 0.08 |
| 121 | 8.22 | Cl 87% | 0.15 | −0.24 | 0.12 | 0.01 |
| 122 | 8.28 | Cl 81% | 0.14 | 0.06 | 0.36 | 0.19 |
| 123 | 8.44 | Cl 84% | −0.01 | −0.28 | 0.26 | −0.01 |
| 124 | 8.52 | Cl 84% | 0.04 | −0.39 | 0.25 | −0.03 |
| 125 | 8.71 | Cl 78% | 0.09 | −0.14 | 0.38 | 0.11 |
| 126 | 8.76 | Cl 80% | 0.21 | −0.15 | 0.42 | 0.16 |
| 127 | 8.81 | Cl 85% | 0.08 | −0.28 | 0.36 | 0.05 |
| 128 | 8.94 | Cl 72% | 0.38 | 0.18 | 0.77 | 0.44 |
| 129 | 8.98 | Cl 82% | 0.38 | 0.25 | 0.22 | 0.29 |
| 130 | 9.13 | Cl 80% | 0.34 | 0.18 | 0.39 | 0.30 |
| 131 | 9.21 | Cl 78% | 0.17 | −0.06 | 0.35 | 0.15 |
| 132 | 9.30 | Cl 68% | 0.57 | 0.12 | 0.54 | 0.41 |
| 133 | 9.72 | Cl 76% | 0.54 | 0.30 | 0.47 | 0.44 |
| 134 | 9.77 | Cl 76% | 0.61 | 0.16 | 0.09 | 0.29 |
| 135 | 9.96 | Cl 86% | −0.05 | −0.04 | 0.10 | 0.00 |

Over the whole mesh, with the branches numbered by frequency at each wave vector:

| Branch | Range (THz) | Mean γ | Its standard deviation | Heat capacity at 300 K (k) | Mostly |
| --- | --- | --- | --- | --- | --- |
| 1 | 0.07i to 0.71 | 2.81 | 0.67 | 0.979 | Bi 50% |
| 2 | 0.09 to 0.79 | 2.55 | 0.57 | 0.994 | Bi 49% |
| 3 | 0.19 to 0.84 | 2.64 | 0.50 | 0.999 | Bi 54% |
| 4 | 0.50 to 0.91 | 2.39 | 0.43 | 0.999 | Bi 54% |
| 5 | 0.63 to 0.98 | 2.11 | 0.42 | 0.998 | Bi 56% |
| 6 | 0.81 to 1.03 | 1.95 | 0.38 | 0.998 | Bi 55% |
| 7 | 0.84 to 1.06 | 1.89 | 0.26 | 0.998 | Bi 56% |
| 8 | 0.93 to 1.09 | 1.80 | 0.28 | 0.998 | Bi 57% |
| 9 | 0.98 to 1.13 | 1.79 | 0.29 | 0.998 | Bi 55% |
| 10 | 1.05 to 1.18 | 1.55 | 0.29 | 0.997 | Bi 57% |
| 11 | 1.08 to 1.22 | 1.26 | 0.25 | 0.997 | Bi 57% |
| 12 | 1.14 to 1.29 | 1.26 | 0.29 | 0.997 | Bi 54% |
| 13 | 1.20 to 1.33 | 1.45 | 0.26 | 0.997 | Bi 44% |
| 14 | 1.25 to 1.37 | 1.22 | 0.25 | 0.996 | Bi 40% |
| 15 | 1.32 to 1.45 | 1.07 | 0.21 | 0.996 | Bi 34% |
| 16 | 1.37 to 1.48 | 1.12 | 0.22 | 0.996 | Cl 33% |
| 17 | 1.41 to 1.52 | 1.10 | 0.22 | 0.995 | Cl 32% |
| 18 | 1.47 to 1.57 | 1.04 | 0.22 | 0.995 | Cl 33% |
| 19 | 1.51 to 1.63 | 1.05 | 0.26 | 0.995 | Cl 36% |
| 20 | 1.58 to 1.67 | 1.01 | 0.18 | 0.994 | Cl 35% |
| 21 | 1.63 to 1.73 | 1.14 | 0.25 | 0.994 | Cl 38% |
| 22 | 1.70 to 1.80 | 1.32 | 0.22 | 0.994 | Cl 43% |
| 23 | 1.77 to 1.84 | 1.39 | 0.15 | 0.993 | Cl 47% |
| 24 | 1.81 to 1.94 | 1.35 | 0.22 | 0.993 | Cl 51% |
| 25 | 1.90 to 1.99 | 1.28 | 0.17 | 0.992 | Cl 52% |
| 26 | 1.96 to 2.03 | 1.26 | 0.19 | 0.992 | Cl 54% |
| 27 | 2.02 to 2.09 | 1.23 | 0.23 | 0.991 | Cl 58% |
| 28 | 2.06 to 2.14 | 1.18 | 0.15 | 0.991 | Cl 61% |
| 29 | 2.11 to 2.19 | 1.16 | 0.15 | 0.990 | Cl 60% |
| 30 | 2.14 to 2.24 | 1.27 | 0.17 | 0.990 | Cl 59% |
| 31 | 2.19 to 2.28 | 1.24 | 0.19 | 0.989 | Cl 64% |
| 32 | 2.23 to 2.34 | 1.24 | 0.17 | 0.989 | Cl 63% |
| 33 | 2.27 to 2.43 | 1.19 | 0.18 | 0.988 | Cl 61% |
| 34 | 2.36 to 2.47 | 1.22 | 0.20 | 0.988 | Cl 64% |
| 35 | 2.40 to 2.51 | 1.19 | 0.19 | 0.987 | Cl 62% |
| 36 | 2.46 to 2.53 | 1.36 | 0.28 | 0.987 | Cl 68% |
| 37 | 2.50 to 2.58 | 1.19 | 0.23 | 0.986 | Cl 63% |
| 38 | 2.54 to 2.65 | 1.13 | 0.15 | 0.986 | Cl 64% |
| 39 | 2.58 to 2.69 | 1.08 | 0.16 | 0.985 | Cl 65% |
| 40 | 2.62 to 2.73 | 1.06 | 0.17 | 0.985 | Cl 68% |
| 41 | 2.68 to 2.77 | 1.05 | 0.14 | 0.984 | Cl 68% |
| 42 | 2.74 to 2.81 | 1.07 | 0.13 | 0.984 | Cl 66% |
| 43 | 2.77 to 2.87 | 0.95 | 0.15 | 0.983 | Cl 65% |
| 44 | 2.83 to 2.92 | 0.96 | 0.12 | 0.982 | Cl 71% |
| 45 | 2.90 to 3.00 | 0.87 | 0.09 | 0.982 | Cl 71% |
| 46 | 2.94 to 3.04 | 0.84 | 0.11 | 0.981 | Cl 69% |
| 47 | 3.00 to 3.08 | 0.86 | 0.13 | 0.981 | Cl 72% |
| 48 | 3.05 to 3.14 | 0.84 | 0.12 | 0.980 | Cl 77% |
| 49 | 3.13 to 3.20 | 0.82 | 0.14 | 0.979 | Cl 78% |
| 50 | 3.17 to 3.29 | 0.85 | 0.12 | 0.978 | Cl 80% |
| 51 | 3.28 to 3.36 | 0.82 | 0.10 | 0.977 | Cl 76% |
| 52 | 3.32 to 3.42 | 0.87 | 0.07 | 0.976 | Cl 78% |
| 53 | 3.36 to 3.47 | 0.91 | 0.11 | 0.975 | Cl 81% |
| 54 | 3.41 to 3.51 | 0.96 | 0.10 | 0.975 | Cl 81% |
| 55 | 3.47 to 3.58 | 0.96 | 0.08 | 0.974 | Cl 82% |
| 56 | 3.53 to 3.63 | 0.89 | 0.09 | 0.973 | Cl 78% |
| 57 | 3.59 to 3.68 | 0.90 | 0.09 | 0.972 | Cl 77% |
| 58 | 3.63 to 3.74 | 0.88 | 0.10 | 0.972 | Cl 78% |
| 59 | 3.66 to 3.75 | 0.80 | 0.09 | 0.971 | Cl 74% |
| 60 | 3.71 to 3.80 | 0.81 | 0.08 | 0.970 | Cl 78% |
| 61 | 3.75 to 3.89 | 0.77 | 0.09 | 0.970 | Cl 82% |
| 62 | 3.78 to 3.95 | 0.75 | 0.09 | 0.969 | Cl 84% |
| 63 | 3.88 to 3.99 | 0.73 | 0.12 | 0.968 | Cl 84% |
| 64 | 3.92 to 4.03 | 0.82 | 0.10 | 0.967 | Cl 82% |
| 65 | 3.98 to 4.07 | 0.80 | 0.12 | 0.966 | Cl 82% |
| 66 | 4.02 to 4.12 | 0.73 | 0.19 | 0.966 | Cl 77% |
| 67 | 4.07 to 4.15 | 0.79 | 0.13 | 0.965 | Cl 77% |
| 68 | 4.16 to 4.25 | 1.02 | 0.12 | 0.963 | Cl 87% |
| 69 | 4.19 to 4.32 | 0.91 | 0.09 | 0.962 | Cl 89% |
| 70 | 4.29 to 4.41 | 0.82 | 0.08 | 0.961 | Cl 91% |
| 71 | 4.39 to 4.51 | 0.90 | 0.09 | 0.959 | Cl 91% |
| 72 | 4.44 to 4.59 | 0.91 | 0.08 | 0.958 | Cl 92% |
| 73 | 4.55 to 4.65 | 0.83 | 0.13 | 0.956 | Cl 92% |
| 74 | 4.59 to 4.72 | 0.81 | 0.08 | 0.955 | Cl 92% |
| 75 | 4.66 to 4.82 | 0.82 | 0.08 | 0.953 | Cl 91% |
| 76 | 4.80 to 4.96 | 0.74 | 0.10 | 0.951 | Cl 92% |
| 77 | 4.86 to 5.00 | 0.79 | 0.05 | 0.950 | Cl 91% |
| 78 | 4.95 to 5.06 | 0.71 | 0.07 | 0.949 | Cl 93% |
| 79 | 4.98 to 5.14 | 0.75 | 0.09 | 0.947 | Cl 93% |
| 80 | 5.05 to 5.25 | 0.88 | 0.08 | 0.946 | Cl 93% |
| 81 | 5.11 to 5.34 | 0.81 | 0.05 | 0.944 | Cl 93% |
| 82 | 5.20 to 5.38 | 0.88 | 0.06 | 0.943 | Cl 94% |
| 83 | 5.29 to 5.44 | 0.86 | 0.08 | 0.941 | Cl 94% |
| 84 | 5.34 to 5.48 | 0.82 | 0.09 | 0.940 | Cl 94% |
| 85 | 5.41 to 5.52 | 0.81 | 0.05 | 0.939 | Cl 95% |
| 86 | 5.49 to 5.57 | 0.80 | 0.05 | 0.937 | Cl 95% |
| 87 | 5.56 to 5.65 | 0.80 | 0.05 | 0.936 | Cl 93% |
| 88 | 5.60 to 5.71 | 0.73 | 0.04 | 0.934 | Cl 93% |
| 89 | 5.68 to 5.78 | 0.70 | 0.04 | 0.933 | Cl 94% |
| 90 | 5.77 to 5.84 | 0.68 | 0.05 | 0.931 | Cl 94% |
| 91 | 5.86 to 5.94 | 0.74 | 0.06 | 0.929 | Cl 92% |
| 92 | 5.89 to 6.03 | 0.68 | 0.05 | 0.927 | Cl 90% |
| 93 | 5.98 to 6.04 | 0.62 | 0.07 | 0.926 | Cl 94% |
| 94 | 6.04 to 6.19 | 0.54 | 0.09 | 0.924 | Cl 92% |
| 95 | 6.18 to 6.30 | 0.48 | 0.07 | 0.921 | Cl 93% |
| 96 | 6.30 to 6.46 | 0.36 | 0.06 | 0.919 | Cl 90% |
| 97 | 6.37 to 6.63 | 0.40 | 0.06 | 0.915 | Cl 89% |
| 98 | 6.52 to 6.69 | 0.25 | 0.05 | 0.912 | Cl 92% |
| 99 | 6.65 to 6.76 | 0.36 | 0.05 | 0.909 | Cl 93% |
| 100 | 6.73 to 6.86 | 0.36 | 0.05 | 0.907 | Cl 93% |
| 101 | 6.77 to 6.92 | 0.36 | 0.05 | 0.906 | Cl 94% |
| 102 | 6.93 to 7.02 | 0.23 | 0.10 | 0.903 | Cl 93% |
| 103 | 6.99 to 7.08 | 0.29 | 0.08 | 0.901 | Cl 94% |
| 104 | 7.05 to 7.15 | 0.13 | 0.15 | 0.899 | Cl 93% |
| 105 | 7.10 to 7.21 | 0.39 | 0.05 | 0.898 | Cl 91% |
| 106 | 7.22 to 7.28 | 0.33 | 0.04 | 0.895 | Cl 88% |
| 107 | 7.29 to 7.34 | 0.22 | 0.06 | 0.893 | Cl 91% |
| 108 | 7.34 to 7.42 | 0.11 | 0.10 | 0.891 | Cl 89% |
| 109 | 7.38 to 7.45 | 0.17 | 0.07 | 0.890 | Cl 90% |
| 110 | 7.44 to 7.54 | 0.09 | 0.08 | 0.888 | Cl 89% |
| 111 | 7.51 to 7.62 | 0.12 | 0.08 | 0.886 | Cl 90% |
| 112 | 7.57 to 7.68 | 0.03 | 0.17 | 0.884 | Cl 87% |
| 113 | 7.67 to 7.75 | 0.08 | 0.10 | 0.883 | Cl 86% |
| 114 | 7.72 to 7.81 | 0.09 | 0.09 | 0.881 | Cl 84% |
| 115 | 7.78 to 7.88 | 0.17 | 0.07 | 0.879 | Cl 86% |
| 116 | 7.85 to 7.93 | 0.14 | 0.05 | 0.877 | Cl 89% |
| 117 | 7.98 to 8.08 | 0.05 | 0.08 | 0.873 | Cl 90% |
| 118 | 8.04 to 8.10 | 0.10 | 0.06 | 0.872 | Cl 88% |
| 119 | 8.10 to 8.16 | 0.14 | 0.09 | 0.870 | Cl 89% |
| 120 | 8.15 to 8.22 | 0.21 | 0.10 | 0.869 | Cl 84% |
| 121 | 8.21 to 8.35 | 0.13 | 0.14 | 0.866 | Cl 83% |
| 122 | 8.28 to 8.42 | 0.19 | 0.07 | 0.863 | Cl 81% |
| 123 | 8.45 to 8.55 | 0.03 | 0.10 | 0.859 | Cl 83% |
| 124 | 8.47 to 8.63 | 0.13 | 0.10 | 0.858 | Cl 80% |
| 125 | 8.56 to 8.71 | 0.10 | 0.08 | 0.855 | Cl 82% |
| 126 | 8.66 to 8.79 | 0.09 | 0.07 | 0.852 | Cl 82% |
| 127 | 8.80 to 8.88 | 0.12 | 0.05 | 0.849 | Cl 83% |
| 128 | 8.93 to 8.97 | 0.29 | 0.09 | 0.845 | Cl 82% |
| 129 | 8.98 to 9.06 | 0.32 | 0.03 | 0.843 | Cl 76% |
| 130 | 9.11 to 9.15 | 0.23 | 0.03 | 0.840 | Cl 80% |
| 131 | 9.22 to 9.29 | 0.13 | 0.02 | 0.835 | Cl 76% |
| 132 | 9.30 to 9.44 | 0.44 | 0.03 | 0.832 | Cl 69% |
| 133 | 9.62 to 9.77 | 0.33 | 0.03 | 0.822 | Cl 77% |
| 134 | 9.76 to 9.84 | 0.37 | 0.05 | 0.818 | Cl 74% |
| 135 | 9.91 to 10.03 | 0.03 | 0.04 | 0.813 | Cl 85% |

#### Expansion to first order

Warming at a fixed cell builds up a thermal pressure, positive in compression, whose slope with temperature is Σ c·γᵢ/V over the modes, where c is a mode's heat capacity. Letting the cell yield turns that into α = S·Σ c·γ/V. At 300 K, Cv = 2.8309 k per atom and V = 26.338 Å³ per atom, so Cv/V = 1.4839 MPa/K.

| Direction | γ, weighted by heat capacity | Thermal pressure's slope (MPa/K) | α (10⁻⁶/K) |
| --- | --- | --- | --- |
| xx | 0.798 | 1.184 | 35.38 |
| yy | 0.930 | 1.380 | 19.85 |
| zz | 0.806 | 1.196 | 33.89 |
| yz | 0.037 | 0.055 | 14.28 |
| xz | −0.045 | −0.067 | 5.09 |
| xy | −0.066 | −0.099 | 2.24 |

The first three add up to a volume coefficient of 89.1×10⁻⁶/K, and the shears are engineering strains. The tensor's principal values are 16.9, 33.2, 39.0×10⁻⁶/K. Zero-point motion alone swells the static cell by 0.67% in volume. The heat capacity at constant pressure adds T·V·α·C·α, which is 0.0630 k per atom at 300 K.

| T (K) | γ = αBV/Cv | α along a (10⁻⁶/K) | along b | along c | α volume | Volume over the static one (%) | Cp (J/(K mol of atoms)) |
| --- | --- | --- | --- | --- | --- | --- | --- |
| 30 | 1.453 | 16.43 | 6.89 | 14.20 | 34.19 | 0.717 | 5.056 |
| 40 | 1.313 | 19.84 | 9.24 | 18.80 | 44.25 | 0.757 | 7.246 |
| 50 | 1.214 | 22.54 | 11.24 | 22.38 | 52.37 | 0.805 | 9.282 |
| 75 | 1.053 | 27.19 | 14.91 | 28.21 | 66.32 | 0.955 | 13.582 |
| 100 | 0.962 | 29.99 | 17.14 | 31.43 | 74.47 | 1.132 | 16.730 |
| 125 | 0.908 | 31.76 | 18.50 | 33.35 | 79.44 | 1.325 | 18.930 |
| 150 | 0.876 | 32.92 | 19.35 | 34.55 | 82.61 | 1.528 | 20.463 |
| 200 | 0.840 | 34.27 | 20.29 | 35.90 | 86.21 | 1.951 | 22.346 |
| 250 | 0.822 | 34.97 | 20.76 | 36.58 | 88.05 | 2.387 | 23.402 |
| 300 | 0.812 | 35.38 | 21.03 | 36.97 | 89.11 | 2.830 | 24.061 |
| 350 | 0.806 | 35.64 | 21.20 | 37.22 | 89.77 | 3.277 | 24.511 |
| 400 | 0.802 | 35.81 | 21.31 | 37.38 | 90.21 | 3.727 | 24.843 |
| 450 | 0.799 | 35.92 | 21.38 | 37.49 | 90.51 | 4.179 | 25.103 |
| 500 | 0.797 | 36.01 | 21.43 | 37.57 | 90.73 | 4.632 | 25.317 |
| 600 | 0.795 | 36.12 | 21.51 | 37.67 | 91.02 | 5.541 | 25.663 |

Under 30 K the mesh is too coarse for the few modes that count. By 700 K the strain from warming has passed 1.7% in the mean or 3% in one direction, and a theory of first order gives no value.

#### The quasi-harmonic approximation over volume

At each of these volumes the cell's shape and the atoms were relaxed in the static potential, and the phonons were calculated again. Energies are in meV per atom, the static one being measured from the static minimum.

| Change (%) | Volume (Å³/atom) | Static energy | Static pressure (GPa) | Lowest mode (THz) | Mean (THz) | Phonons' free energy at 0 K | 300 K | 600 K | 900 K | In the fit |
| --- | --- | --- | --- | --- | --- | --- | --- | --- | --- | --- |
| −3.5 | 25.417 | 1.53 | 0.564 | 0.03 | 4.719 | 29.27 | −34.68 | −180.41 | −365.94 | yes |
| −2.0 | 25.812 | 0.48 | 0.299 | 0.03i | 4.676 | 29.01 | −35.71 | −182.41 | −368.92 | yes |
| −1.0 | 26.075 | 0.12 | 0.142 | 0.05i | 4.650 | 28.84 | −36.36 | −183.69 | −370.83 | yes |
| 0.0 | 26.338 | 0.00 | 0.000 | 0.06i | 4.625 | 28.69 | −37.00 | −184.94 | −372.69 | yes |
| 1.0 | 26.602 | 0.11 | −0.128 | 0.09i | 4.601 | 28.54 | −37.61 | −186.12 | −374.46 | yes |
| 2.0 | 26.865 | 0.42 | −0.244 | 0.10i | 4.580 | 28.41 | −38.19 | −187.26 | −376.16 | yes |
| 3.5 | 27.260 | 1.21 | −0.393 | 0.11i | 4.550 | 28.23 | −39.01 | −188.88 | −378.58 | yes |
| 5.0 | 27.655 | 2.33 | −0.516 | 0.13i | 4.524 | 28.07 | −39.75 | −190.33 | −380.74 | yes |
| 7.0 | 28.182 | 4.25 | −0.641 | 0.15i | 4.494 | 27.88 | −40.65 | −192.09 | −383.37 | yes |
| 9.5 | 28.841 | 7.13 | −0.756 | 0.17i | 4.464 | 27.69 | −41.62 | −193.99 | −386.21 | yes |

Modes that are imaginary or under 0.1 THz are left out of the sums, and take their entropy with them. So the fit uses the longest run of volumes round the static one in which a real lowest mode keeps a third of its frequency, the share that is left out changes by under 0.05%, the cell relaxed, and the results lie on smooth curves.

The static energy is fitted by a third-order Birch–Murnaghan curve, which gives the calculated pressures within 0.01 GPa, and the phonons' free energy by a parabola, which misses it at 300 K by at most 0.012 meV per atom. Their sum F is least at the equilibrium volume. There B = V·∂²F/∂V², α = (∂s/∂V)/B with s the entropy, and Cp = Cv + T·V·B·α².

| T (K) | Volume (Å³/atom) | B (GPa) | α volume (10⁻⁶/K) | The same to first order | Cp (J/(K mol of atoms)) |
| --- | --- | --- | --- | --- | --- |
| 0 | 26.5097 | 13.2 | 0.0 | 0.0 | 0.000 |
| 50 | 26.5448 | 13.1 | 51.6 | 52.4 | 9.339 |
| 75 | 26.5841 | 13.0 | 65.4 | 66.3 | 13.636 |
| 100 | 26.6304 | 12.8 | 73.6 | 74.5 | 16.775 |
| 125 | 26.6817 | 12.7 | 78.6 | 79.4 | 18.965 |
| 150 | 26.7348 | 12.6 | 81.8 | 82.6 | 20.487 |
| 200 | 26.8469 | 12.3 | 85.4 | 86.2 | 22.346 |
| 250 | 26.9633 | 12.0 | 87.1 | 88.1 | 23.377 |
| 300 | 27.0815 | 11.8 | 87.9 | 89.1 | 24.008 |
| 350 | 27.2013 | 11.6 | 88.2 | 89.8 | 24.427 |
| 400 | 27.3211 | 11.3 | 88.1 | 90.2 | 24.724 |
| 450 | 27.4418 | 11.1 | 87.7 | 90.5 | 24.945 |
| 500 | 27.5617 | 11.0 | 87.0 | 90.7 | 25.115 |
| 600 | 27.8005 | 10.7 | 85.0 | 91.0 | 25.356 |
| 700 | 28.0342 | 10.5 | 82.3 | none | 25.512 |
| 800 | 28.2610 | 10.3 | 79.0 | none | 25.612 |
| 900 | 28.4802 | 10.3 | 75.1 | none | 25.670 |
| 1000 | 28.6890 | 10.3 | 70.9 | none | 25.698 |

#### Error bars

The first-order calculation was repeated with a supercell of 675 atoms, a mesh of 8×6×4 and strains of ±1.0%. Its lowest mode is 0.14i THz. At 300 K the two runs give the following.

| Run | α along a (10⁻⁶/K) | along b | along c | α volume | γ = αBV/Cv | Static B (GPa) | Cp (J/(K mol of atoms)) | Entropy (J/(K mol of atoms)) |
| --- | --- | --- | --- | --- | --- | --- | --- | --- |
| Main | 35.38 | 21.03 | 36.97 | 89.11 | 0.81 | 13.52 | 24.06 | 38.30 |
| Repeated | 35.02 | 21.84 | 37.81 | 90.29 | 0.82 | 13.54 | 24.07 | 38.32 |

The fit over volume was repeated without an outer volume.

| Fit | B (GPa) | α volume (10⁻⁶/K) |
| --- | --- | --- |
| All volumes | 11.78 | 87.91 |
| Without the smallest | 11.85 | 87.64 |
| Without the largest | 11.80 | 87.87 |

The potential was tested against r²SCAN+rVV10 in a cell of 45 atoms of ordering F3-1, at rest and with every atom moved at random by about 0.06 Å along each axis, one way and then the opposite way. The part of the forces that changes sign is harmonic, and the part that keeps its sign is anharmonic.

| Part | DFT's rms force (eV/Å) | The potential's over DFT's, by least squares | Rms miss |
| --- | --- | --- | --- |
| Harmonic | 0.4260 | 1.00 | 7% |
| Anharmonic | 0.0857 | 1.01 | 6% |

Scaling each set of constants to match DFT gives a further row. The expansion goes as the cubic constants over the square of the harmonic ones, γ as their plain ratio, B as the harmonic ones, and the entropy as −1.5R times their logarithm.

| Value | Source | Arithmetic | Change |
| --- | --- | --- | --- |
| Volume expansion, first order (10⁻⁶/K) | supercell, mesh and strain | 90.29 − 89.11 | 1.18 |
| Volume expansion, first order (10⁻⁶/K) | the two theories | 87.91 − 89.11 | −1.20 |
| Volume expansion, first order (10⁻⁶/K) | the potential against DFT | 89.11 × (1.00²/1.01 − 1) | −0.88 |
| Volume expansion, quasi-harmonic over volume (10⁻⁶/K) | the two theories | 89.11 − 87.91 | 1.20 |
| Volume expansion, quasi-harmonic over volume (10⁻⁶/K) | the fit's range | 87.64 − 87.91 | −0.27 |
| Volume expansion, quasi-harmonic over volume (10⁻⁶/K) | the potential against DFT | 87.91 × (1.00²/1.01 − 1) | −0.87 |
| Grüneisen parameter, αBV/Cv | supercell, mesh and strain | 0.82 − 0.81 | 0.01 |
| Grüneisen parameter, αBV/Cv | the two theories | −1.20 × 0.0091, which is BV/Cv in 10⁶ K | −0.01 |
| Grüneisen parameter, αBV/Cv | the potential against DFT | 0.81 × (1.00/1.01 − 1) | −0.01 |
| Cp (J/(K mol of atoms)) | supercell, mesh and strain | 24.07 − 24.06 | 0.01 |
| Cp (J/(K mol of atoms)) | the expansion's bar | 2 × 1.90/89.11 × 0.52, which is Cp − Cv | 0.02 |
| Vibrational entropy (J/(K mol of atoms)) | supercell, mesh and strain | 38.32 − 38.30 | 0.02 |
| Vibrational entropy (J/(K mol of atoms)) | the potential against DFT | 1.5R × ln 1.00 | 0.00 |
| Static bulk modulus (GPa) | supercell, mesh and strain | 13.54 − 13.52 | 0.02 |
| Static bulk modulus (GPa) | the potential against DFT | 13.52 × (1/1.00 − 1) | 0.00 |
| Bulk modulus, quasi-harmonic over volume (GPa) | the fit's range | 11.85 − 11.78 | 0.07 |
| Bulk modulus, quasi-harmonic over volume (GPa) | the potential against DFT | 11.78 × (1/1.00 − 1) | 0.00 |

A value's bar is the root of the sum of the squares of its changes, and at least one in the last place that is printed.

### The polymorph's values

| At 300 K | Value | Error bar | The bar covers | Spread among orderings |
| --- | --- | --- | --- | --- |
| Volume expansion, first order (10⁻⁶/K) | 85.6 | ±1.3 | supercell, mesh and strain; the two theories; the potential against DFT | 2.4 |
| Volume expansion, quasi-harmonic over volume (10⁻⁶/K) | 84.7 | ±2.5 | the two theories; the fit's range; the potential against DFT | 2.2 |
| Grüneisen parameter, αBV/Cv | 0.78 | ±0.02 | supercell, mesh and strain; the two theories; the potential against DFT | 0.03 |
| Cp (J/(K mol of atoms)) | 24.06 | ±0.02 | supercell, mesh and strain; the expansion's bar | 0.00 |
| Vibrational entropy (J/(K mol of atoms)) | 38.29 | ±0.09 | supercell, mesh and strain; the potential against DFT | 0.01 |
| Static bulk modulus (GPa) | 13.5 | ±0.1 | supercell, mesh and strain; the potential against DFT | 0.0 |
| Bulk modulus, quasi-harmonic over volume (GPa) | 11.8 | ±0.2 | the fit's range; the potential against DFT | 0.0 |
| Cp (J/(g K)) | 0.348 | ±0.001 | supercell, mesh and strain; the expansion's bar | 0.000 |
| Debye temperature of the hot limit, from the mean square frequency (K) | 327 | not calculated | nothing | 1 |

The linear expansion of ordering F3-18 at 300 K, to first order and in 10⁻⁶/K, is:

| Run | Along a | Along b | Along c | Least principal value | Middle | Greatest |
| --- | --- | --- | --- | --- | --- | --- |
| Main | 31.4 | 19.9 | 32.1 | 9.9 | 27.4 | 46.7 |
| Repeated with other settings | 30.3 | 21.5 | 34.0 | 13.9 | 28.7 | 42.1 |

As a test, six supercells were drawn from the harmonic phonons' own distribution of displacements, with zero-point motion. This is the rms force that the harmonic constants miss in them, as a share of the whole, at the first of 100, 300 and 600 K where it passes 40%. The test's supercell is smaller than the phonons', and has harmonic constants of its own. A large share need not shift an element's mean frequency much.

| T (K) | All atoms of ordering F3-18 | Cl | Zn | Dy | Bi |
| --- | --- | --- | --- | --- | --- |
| 600 | 46% | 44% | 44% | 44% | 51% |

| T (K) | All atoms of ordering F3-1 | Cl | Zn | Dy | Bi |
| --- | --- | --- | --- | --- | --- |
| 600 | 42% | 42% | 43% | 36% | 44% |

Each error bar is the weighted mean of the orderings' own. No bar covers anharmonicity beyond the quasi-harmonic level or the functional's error. The test against DFT enters only as overall ratios of the forces in a fixed cell, and strains nothing, so the potential's error can be far over these bars, most of all in the bulk modulus. With the force constants interpolated between the supercell's own wave vectors, ordering F3-18 has imaginary modes down to 0.28i THz, which are left out of any sum that meets them. At q = (0, 0, 1/2) in the conventional cell's reciprocal axes, interpolation gives 0.28i THz, and a supercell that holds that wave vector gives 0.28 THz. So that mode is an artefact of the interpolation. With the force constants interpolated between the supercell's own wave vectors, ordering F3-1 has imaginary modes down to 0.14i THz, which are left out of any sum that meets them. At q = (0, 0, 1/2) in the conventional cell's reciprocal axes, interpolation gives 0.14i THz, and a supercell that holds that wave vector gives 0.29 THz. So that mode is an artefact of the interpolation. In ordering F3-18 46% of the rms force at 600 K isn't harmonic, so its values at that temperature and above are rough. In ordering F3-1 42% of the rms force at 600 K isn't harmonic, so its values at that temperature and above are rough. No separate long-range electric term is added to the phonons, so the splitting of longitudinal from transverse optical modes is missing at Γ and rough near it. Values above room temperature assume that the phase survives.



## Thermal conductivity of the lattice of polymorph F3

The phonons here are calculated in the learned interatomic potential that was used for the structure search.

Phonons carry heat in two ways. Each mode travels as a particle until it is scattered, which gives κ = Σ c·v·v·τ/V from its heat capacity c, group velocity v and lifetime τ. Where branches lie closer together than their widths, heat also passes between them like a wave. That second part, the coherence, comes from the terms of the Green–Kubo formula that join two different branches at one wave vector, each weighted by a Lorentzian of their difference in frequency with the sum of their widths. It is negligible in simple crystals, but its share grows with temperature, and it can dominate in large or soft cells. Both need the modes' widths, and so the cubic part of the energy.

Polymorph F3 is an ensemble of orderings. The values are for ordering F3-18 (P1, 45 atoms) and ordering F3-1 (P1, 45 atoms), which stand for 66% and 31% of its weight at 300 K, each for itself and for any uncalculated orderings that are assigned to it. Its values are their averages with those weights, scaled to add up to one, at every temperature, and a spread is their weighted standard deviation. Each is a periodic ordering, so disorder within a crystal isn't included.

### Ordering F3-18

The structure (45 atoms in the primitive cell) is at rest in the potential, and its harmonic constants come from a supercell of 1665 atoms.

#### How anharmonic it is

Six supercells were drawn at each temperature from the harmonic phonons' own distribution of displacements, with zero-point motion and without modes under 0.3 THz. The measure is the rms of the force that the harmonic constants miss, over the rms of the whole force. The test's supercell is smaller than the phonons', and has harmonic constants of its own. Perturbation theory is taken here to be rough where that passes 0.4.

| T (K) | All atoms | Cl | Zn | Dy | Bi |
| --- | --- | --- | --- | --- | --- |
| 100 | 0.216 | 0.207 | 0.262 | 0.194 | 0.226 |
| 300 | 0.349 | 0.340 | 0.343 | 0.316 | 0.399 |
| 600 | 0.458 | 0.445 | 0.437 | 0.439 | 0.513 |

#### Third-order force constants

Each atom of the primitive cell was moved by ±0.03 Å along each axis, together with each atom within 6.58 Å of it, in a supercell of 180 atoms. That took 80,172 supercells. From the force F on a third atom, Φ = −[F(+,+) − F(+,−) − F(−,+) + F(−,−)]/(4h²), where h is the step. The constants were kept for the 55,551 ordered sets of three atoms, the first in the primitive cell, that all lie within that range of one another. They should not depend on the order of the three, and averaging over the orders changed them by 1.24%. They should also sum to zero over any one atom, since moving the whole crystal costs nothing. The cut-off breaks that rule slightly, and restoring it changed them by 1.25%.

#### Widths

A mode decays into two others, or merges with one, at a rate given by the golden rule, and its width is that rate over 2π. The sum runs over a mesh of 96 wave vectors, of which 50 are distinct, with tetrahedra for the conservation of energy. Natural isotopes add a width that doesn't depend on temperature. Widths here are full widths in THz, and a lifetime is τ = 1/(2π × width). These are the optical modes at Γ. The rule fails for a mode that is wider than its frequency, and overstates the isotopes' width in a flat branch. No separate long-range electric term is added to the phonons, so the splitting of longitudinal from transverse optical modes is missing at Γ and rough near it.

| Mode | THz | Width at 100 K | 300 K | 600 K | From isotopes | Lifetime at 300 K (ps) |
| --- | --- | --- | --- | --- | --- | --- |
| 4 | 0.65 | 0.0063 | 0.0210 | 0.0425 | 0.0000 | 7.57 |
| 5 | 0.67 | 0.0146 | 0.0528 | 0.1079 | 0.0000 | 3.01 |
| 6 | 0.75 | 0.0112 | 0.0386 | 0.0784 | 0.0000 | 4.13 |
| 7 | 0.83 | 0.0116 | 0.0435 | 0.0894 | 0.0000 | 3.65 |
| 8 | 0.95 | 0.0121 | 0.0447 | 0.0915 | 0.0000 | 3.56 |
| 9 | 0.97 | 0.0134 | 0.0463 | 0.0941 | 0.0001 | 3.44 |
| 10 | 1.01 | 0.0108 | 0.0379 | 0.0773 | 0.0001 | 4.19 |
| 11 | 1.06 | 0.0123 | 0.0447 | 0.0915 | 0.0000 | 3.56 |
| 12 | 1.14 | 0.0108 | 0.0386 | 0.0787 | 0.0001 | 4.12 |
| 13 | 1.19 | 0.0137 | 0.0478 | 0.0972 | 0.0001 | 3.33 |
| 14 | 1.22 | 0.0158 | 0.0561 | 0.1144 | 0.0001 | 2.83 |
| 15 | 1.29 | 0.0134 | 0.0497 | 0.1018 | 0.0000 | 3.20 |
| 16 | 1.38 | 0.0121 | 0.0443 | 0.0906 | 0.0001 | 3.59 |
| 17 | 1.40 | 0.0208 | 0.0731 | 0.1488 | 0.0002 | 2.17 |
| 18 | 1.50 | 0.0256 | 0.0891 | 0.1814 | 0.0001 | 1.78 |
| 19 | 1.56 | 0.0248 | 0.0894 | 0.1827 | 0.0003 | 1.77 |
| 20 | 1.63 | 0.0203 | 0.0722 | 0.1474 | 0.0011 | 2.17 |
| 21 | 1.66 | 0.0211 | 0.0705 | 0.1428 | 0.0012 | 2.22 |
| 22 | 1.80 | 0.0289 | 0.0970 | 0.1965 | 0.0000 | 1.64 |
| 23 | 1.84 | 0.0270 | 0.0897 | 0.1815 | 0.0008 | 1.76 |
| 24 | 1.87 | 0.0529 | 0.1817 | 0.3692 | 0.0002 | 0.875 |
| 25 | 1.96 | 0.0412 | 0.1339 | 0.2703 | 0.0025 | 1.17 |
| 26 | 2.02 | 0.0357 | 0.1213 | 0.2461 | 0.0002 | 1.31 |
| 27 | 2.07 | 0.0318 | 0.1050 | 0.2122 | 0.0009 | 1.50 |
| 28 | 2.17 | 0.0330 | 0.1134 | 0.2305 | 0.0015 | 1.38 |
| 29 | 2.19 | 0.0382 | 0.1274 | 0.2580 | 0.0015 | 1.23 |
| 30 | 2.23 | 0.0259 | 0.0877 | 0.1780 | 0.0056 | 1.71 |
| 31 | 2.29 | 0.0370 | 0.1255 | 0.2545 | 0.0021 | 1.25 |
| 32 | 2.38 | 0.0371 | 0.1306 | 0.2660 | 0.0007 | 1.21 |
| 33 | 2.43 | 0.0321 | 0.1060 | 0.2145 | 0.0009 | 1.49 |
| 34 | 2.47 | 0.0391 | 0.1335 | 0.2710 | 0.0013 | 1.18 |
| 35 | 2.51 | 0.0307 | 0.1045 | 0.2121 | 0.0007 | 1.51 |
| 36 | 2.56 | 0.0456 | 0.1514 | 0.3064 | 0.0015 | 1.04 |
| 37 | 2.60 | 0.0509 | 0.1655 | 0.3341 | 0.0028 | 0.946 |
| 38 | 2.62 | 0.0387 | 0.1316 | 0.2671 | 0.0010 | 1.20 |
| 39 | 2.70 | 0.0373 | 0.1303 | 0.2652 | 0.0018 | 1.20 |
| 40 | 2.72 | 0.0357 | 0.1200 | 0.2433 | 0.0023 | 1.30 |
| 41 | 2.73 | 0.0456 | 0.1559 | 0.3166 | 0.0010 | 1.01 |
| 42 | 2.77 | 0.0299 | 0.1000 | 0.2027 | 0.0026 | 1.55 |
| 43 | 2.84 | 0.0413 | 0.1363 | 0.2756 | 0.0038 | 1.14 |
| 44 | 2.88 | 0.0362 | 0.1221 | 0.2476 | 0.0023 | 1.28 |
| 45 | 2.97 | 0.0463 | 0.1528 | 0.3090 | 0.0026 | 1.02 |
| 46 | 2.99 | 0.0352 | 0.1170 | 0.2369 | 0.0039 | 1.32 |
| 47 | 3.02 | 0.0444 | 0.1444 | 0.2916 | 0.0013 | 1.09 |
| 48 | 3.08 | 0.0426 | 0.1438 | 0.2917 | 0.0004 | 1.10 |
| 49 | 3.13 | 0.0488 | 0.1597 | 0.3226 | 0.0024 | 0.982 |
| 50 | 3.21 | 0.0409 | 0.1386 | 0.2813 | 0.0031 | 1.12 |
| 51 | 3.26 | 0.0520 | 0.1721 | 0.3484 | 0.0019 | 0.915 |
| 52 | 3.34 | 0.0553 | 0.1804 | 0.3644 | 0.0016 | 0.875 |
| 53 | 3.39 | 0.0474 | 0.1532 | 0.3093 | 0.0013 | 1.03 |
| 54 | 3.46 | 0.0697 | 0.2267 | 0.4580 | 0.0023 | 0.695 |
| 55 | 3.56 | 0.0664 | 0.2204 | 0.4461 | 0.0051 | 0.706 |
| 56 | 3.61 | 0.0639 | 0.2030 | 0.4089 | 0.0020 | 0.776 |
| 57 | 3.63 | 0.0816 | 0.2655 | 0.5361 | 0.0032 | 0.592 |
| 58 | 3.71 | 0.0782 | 0.2480 | 0.4994 | 0.0071 | 0.624 |
| 59 | 3.75 | 0.0525 | 0.1724 | 0.3488 | 0.0062 | 0.891 |
| 60 | 3.77 | 0.0620 | 0.1985 | 0.4003 | 0.0058 | 0.779 |
| 61 | 3.86 | 0.0525 | 0.1711 | 0.3458 | 0.0025 | 0.917 |
| 62 | 3.92 | 0.0648 | 0.2133 | 0.4313 | 0.0099 | 0.713 |
| 63 | 4.00 | 0.0860 | 0.2761 | 0.5570 | 0.0050 | 0.566 |
| 64 | 4.01 | 0.0820 | 0.2596 | 0.5230 | 0.0083 | 0.594 |
| 65 | 4.05 | 0.0665 | 0.2166 | 0.4376 | 0.0141 | 0.690 |
| 66 | 4.07 | 0.0603 | 0.1907 | 0.3842 | 0.0065 | 0.807 |
| 67 | 4.13 | 0.0971 | 0.3043 | 0.6122 | 0.0041 | 0.516 |
| 68 | 4.17 | 0.0872 | 0.2794 | 0.5636 | 0.0065 | 0.557 |
| 69 | 4.30 | 0.0749 | 0.2401 | 0.4841 | 0.0034 | 0.654 |
| 70 | 4.43 | 0.0770 | 0.2428 | 0.4888 | 0.0157 | 0.616 |
| 71 | 4.46 | 0.1034 | 0.3285 | 0.6619 | 0.0126 | 0.467 |
| 72 | 4.58 | 0.1107 | 0.3405 | 0.6836 | 0.0079 | 0.457 |
| 73 | 4.63 | 0.0857 | 0.2703 | 0.5442 | 0.0149 | 0.558 |
| 74 | 4.74 | 0.1106 | 0.3518 | 0.7088 | 0.0364 | 0.410 |
| 75 | 4.81 | 0.1090 | 0.3412 | 0.6861 | 0.0139 | 0.448 |
| 76 | 4.88 | 0.0803 | 0.2515 | 0.5059 | 0.0119 | 0.604 |
| 77 | 4.96 | 0.1295 | 0.4049 | 0.8144 | 0.0117 | 0.382 |
| 78 | 5.00 | 0.1286 | 0.4054 | 0.8160 | 0.0062 | 0.387 |
| 79 | 5.19 | 0.1089 | 0.3331 | 0.6684 | 0.0054 | 0.470 |
| 80 | 5.30 | 0.1113 | 0.3325 | 0.6655 | 0.0279 | 0.442 |
| 81 | 5.35 | 0.1236 | 0.3743 | 0.7503 | 0.0141 | 0.410 |
| 82 | 5.42 | 0.1127 | 0.3388 | 0.6787 | 0.0126 | 0.453 |
| 83 | 5.49 | 0.1456 | 0.4426 | 0.8874 | 0.0164 | 0.347 |
| 84 | 5.60 | 0.1219 | 0.3702 | 0.7422 | 0.0089 | 0.420 |
| 85 | 5.62 | 0.1507 | 0.4543 | 0.9100 | 0.0219 | 0.334 |
| 86 | 5.68 | 0.1089 | 0.3277 | 0.6567 | 0.0223 | 0.455 |
| 87 | 5.76 | 0.1366 | 0.4091 | 0.8190 | 0.0122 | 0.378 |
| 88 | 5.83 | 0.1398 | 0.4228 | 0.8473 | 0.0160 | 0.363 |
| 89 | 5.88 | 0.1309 | 0.3860 | 0.7714 | 0.0180 | 0.394 |
| 90 | 5.98 | 0.1287 | 0.3938 | 0.7904 | 0.0096 | 0.395 |
| 91 | 6.02 | 0.1412 | 0.4226 | 0.8461 | 0.0229 | 0.357 |
| 92 | 6.07 | 0.1491 | 0.4372 | 0.8731 | 0.0136 | 0.353 |
| 93 | 6.16 | 0.1459 | 0.4221 | 0.8416 | 0.0136 | 0.365 |
| 94 | 6.29 | 0.1655 | 0.4876 | 0.9744 | 0.0217 | 0.313 |
| 95 | 6.34 | 0.1601 | 0.4664 | 0.9308 | 0.0114 | 0.333 |
| 96 | 6.42 | 0.1894 | 0.5347 | 1.0633 | 0.0144 | 0.290 |
| 97 | 6.51 | 0.1684 | 0.4765 | 0.9479 | 0.0474 | 0.304 |
| 98 | 6.55 | 0.1486 | 0.4227 | 0.8413 | 0.0030 | 0.374 |
| 99 | 6.63 | 0.1380 | 0.3889 | 0.7733 | 0.0330 | 0.377 |
| 100 | 6.69 | 0.1511 | 0.4337 | 0.8641 | 0.0000 | 0.367 |
| 101 | 6.75 | 0.1737 | 0.4849 | 0.9630 | 0.0047 | 0.325 |
| 102 | 6.81 | 0.1861 | 0.5116 | 1.0144 | 0.0958 | 0.262 |
| 103 | 6.86 | 0.1756 | 0.4775 | 0.9454 | 0.0114 | 0.326 |
| 104 | 6.94 | 0.1569 | 0.4415 | 0.8775 | 0.0236 | 0.342 |
| 105 | 7.07 | 0.1540 | 0.4246 | 0.8420 | 0.0077 | 0.368 |
| 106 | 7.08 | 0.1566 | 0.4320 | 0.8566 | 0.0711 | 0.316 |
| 107 | 7.11 | 0.1709 | 0.4754 | 0.9436 | 0.0301 | 0.315 |
| 108 | 7.21 | 0.1476 | 0.4146 | 0.8240 | 0.0742 | 0.326 |
| 109 | 7.29 | 0.1232 | 0.3412 | 0.6771 | 0.1204 | 0.345 |
| 110 | 7.31 | 0.1246 | 0.3420 | 0.6778 | 0.0062 | 0.457 |
| 111 | 7.35 | 0.1429 | 0.3946 | 0.7826 | 0.0324 | 0.373 |
| 112 | 7.42 | 0.0814 | 0.2339 | 0.4664 | 0.0001 | 0.680 |
| 113 | 7.44 | 0.1295 | 0.3508 | 0.6943 | 0.0399 | 0.407 |
| 114 | 7.51 | 0.1380 | 0.3665 | 0.7235 | 0.0000 | 0.434 |
| 115 | 7.57 | 0.1354 | 0.3671 | 0.7264 | 0.1532 | 0.306 |
| 116 | 7.65 | 0.1101 | 0.2950 | 0.5829 | 0.0115 | 0.519 |
| 117 | 7.77 | 0.0883 | 0.2356 | 0.4655 | 0.1081 | 0.463 |
| 118 | 7.79 | 0.0941 | 0.2611 | 0.5183 | 0.0200 | 0.566 |
| 119 | 7.87 | 0.1081 | 0.2929 | 0.5797 | 0.0479 | 0.467 |
| 120 | 7.95 | 0.1391 | 0.3736 | 0.7385 | 0.1224 | 0.321 |
| 121 | 8.07 | 0.1479 | 0.3913 | 0.7722 | 0.0341 | 0.374 |
| 122 | 8.09 | 0.1281 | 0.3398 | 0.6707 | 0.0642 | 0.394 |
| 123 | 8.15 | 0.1582 | 0.4128 | 0.8129 | 0.0035 | 0.382 |
| 124 | 8.22 | 0.0825 | 0.2197 | 0.4338 | 0.0039 | 0.712 |
| 125 | 8.41 | 0.0743 | 0.2027 | 0.4014 | 0.0593 | 0.608 |
| 126 | 8.60 | 0.0922 | 0.2463 | 0.4865 | 0.1423 | 0.410 |
| 127 | 8.73 | 0.0752 | 0.1964 | 0.3867 | 0.0036 | 0.796 |
| 128 | 8.77 | 0.0708 | 0.1856 | 0.3657 | 0.0098 | 0.815 |
| 129 | 8.86 | 0.0949 | 0.2467 | 0.4856 | 0.0017 | 0.641 |
| 130 | 9.05 | 0.0495 | 0.1313 | 0.2590 | 0.0216 | 1.04 |
| 131 | 9.26 | 0.0594 | 0.1490 | 0.2919 | 0.0000 | 1.07 |
| 132 | 9.34 | 0.0665 | 0.1677 | 0.3287 | 0.0015 | 0.940 |
| 133 | 9.57 | 0.0857 | 0.2148 | 0.4206 | 0.0000 | 0.741 |
| 134 | 9.80 | 0.0633 | 0.1618 | 0.3175 | 0.2075 | 0.431 |
| 135 | 10.03 | 0.0155 | 0.0361 | 0.0700 | the rule fails | none |

Over the whole mesh at 300 K, with the branches numbered by frequency and the means weighted by heat capacity:

| Branch | Mean THz | Heat capacity (kJ/(m³ K)) | Mean speed (km/s) | Mean width (THz) | Particle conductivity (mW/(m K)) |
| --- | --- | --- | --- | --- | --- |
| 1 | 0.54 | 11.3 | 0.811 | 0.0229 | 60.5 |
| 2 | 0.61 | 11.6 | 0.813 | 0.0246 | 53.1 |
| 3 | 0.69 | 11.6 | 0.639 | 0.0334 | 23.7 |
| 4 | 0.76 | 11.7 | 0.491 | 0.0344 | 7.4 |
| 5 | 0.84 | 11.7 | 0.522 | 0.0327 | 7.8 |
| 6 | 0.90 | 11.7 | 0.446 | 0.0353 | 4.8 |
| 7 | 0.95 | 11.7 | 0.388 | 0.0365 | 3.5 |
| 8 | 1.00 | 11.7 | 0.275 | 0.0357 | 1.7 |
| 9 | 1.05 | 11.7 | 0.335 | 0.0402 | 2.2 |
| 10 | 1.10 | 11.7 | 0.298 | 0.0452 | 1.6 |
| 11 | 1.14 | 11.7 | 0.265 | 0.0460 | 1.2 |
| 12 | 1.19 | 11.7 | 0.288 | 0.0472 | 1.4 |
| 13 | 1.23 | 11.6 | 0.263 | 0.0528 | 1.2 |
| 14 | 1.28 | 11.6 | 0.249 | 0.0570 | 1.0 |
| 15 | 1.33 | 11.6 | 0.285 | 0.0628 | 1.1 |
| 16 | 1.38 | 11.6 | 0.265 | 0.0688 | 0.9 |
| 17 | 1.43 | 11.6 | 0.320 | 0.0701 | 1.2 |
| 18 | 1.49 | 11.6 | 0.293 | 0.0753 | 0.9 |
| 19 | 1.55 | 11.6 | 0.267 | 0.0772 | 0.8 |
| 20 | 1.62 | 11.6 | 0.201 | 0.0806 | 0.4 |
| 21 | 1.68 | 11.6 | 0.230 | 0.0848 | 0.5 |
| 22 | 1.77 | 11.6 | 0.211 | 0.0926 | 0.4 |
| 23 | 1.84 | 11.6 | 0.291 | 0.1021 | 0.8 |
| 24 | 1.92 | 11.6 | 0.344 | 0.1152 | 1.1 |
| 25 | 1.97 | 11.6 | 0.242 | 0.1138 | 0.5 |
| 26 | 2.05 | 11.6 | 0.275 | 0.1081 | 0.6 |
| 27 | 2.10 | 11.6 | 0.201 | 0.1076 | 0.3 |
| 28 | 2.15 | 11.6 | 0.224 | 0.1100 | 0.4 |
| 29 | 2.19 | 11.6 | 0.237 | 0.1137 | 0.4 |
| 30 | 2.24 | 11.6 | 0.201 | 0.1082 | 0.3 |
| 31 | 2.28 | 11.6 | 0.211 | 0.1124 | 0.3 |
| 32 | 2.34 | 11.5 | 0.288 | 0.1153 | 0.6 |
| 33 | 2.39 | 11.5 | 0.261 | 0.1145 | 0.5 |
| 34 | 2.45 | 11.5 | 0.257 | 0.1285 | 0.4 |
| 35 | 2.49 | 11.5 | 0.241 | 0.1279 | 0.4 |
| 36 | 2.54 | 11.5 | 0.211 | 0.1304 | 0.3 |
| 37 | 2.59 | 11.5 | 0.234 | 0.1371 | 0.3 |
| 38 | 2.64 | 11.5 | 0.246 | 0.1325 | 0.3 |
| 39 | 2.68 | 11.5 | 0.186 | 0.1275 | 0.2 |
| 40 | 2.72 | 11.5 | 0.197 | 0.1284 | 0.2 |
| 41 | 2.76 | 11.5 | 0.181 | 0.1335 | 0.2 |
| 42 | 2.80 | 11.5 | 0.180 | 0.1353 | 0.2 |
| 43 | 2.84 | 11.5 | 0.199 | 0.1334 | 0.2 |
| 44 | 2.89 | 11.5 | 0.212 | 0.1424 | 0.2 |
| 45 | 2.94 | 11.5 | 0.204 | 0.1444 | 0.2 |
| 46 | 2.99 | 11.5 | 0.181 | 0.1472 | 0.2 |
| 47 | 3.05 | 11.5 | 0.213 | 0.1709 | 0.2 |
| 48 | 3.10 | 11.4 | 0.194 | 0.1656 | 0.2 |
| 49 | 3.15 | 11.4 | 0.252 | 0.1631 | 0.3 |
| 50 | 3.22 | 11.4 | 0.212 | 0.1686 | 0.2 |
| 51 | 3.28 | 11.4 | 0.198 | 0.1876 | 0.2 |
| 52 | 3.36 | 11.4 | 0.233 | 0.2175 | 0.4 |
| 53 | 3.42 | 11.4 | 0.295 | 0.1999 | 0.5 |
| 54 | 3.49 | 11.4 | 0.278 | 0.2092 | 0.3 |
| 55 | 3.56 | 11.4 | 0.249 | 0.2221 | 0.2 |
| 56 | 3.64 | 11.4 | 0.288 | 0.2195 | 0.3 |
| 57 | 3.69 | 11.4 | 0.269 | 0.2142 | 0.3 |
| 58 | 3.74 | 11.3 | 0.226 | 0.2179 | 0.2 |
| 59 | 3.77 | 11.3 | 0.231 | 0.2088 | 0.2 |
| 60 | 3.83 | 11.3 | 0.239 | 0.2155 | 0.2 |
| 61 | 3.89 | 11.3 | 0.281 | 0.1964 | 0.4 |
| 62 | 3.96 | 11.3 | 0.204 | 0.2209 | 0.2 |
| 63 | 4.00 | 11.3 | 0.164 | 0.2286 | 0.1 |
| 64 | 4.05 | 11.3 | 0.153 | 0.2573 | 0.1 |
| 65 | 4.08 | 11.3 | 0.210 | 0.2471 | 0.2 |
| 66 | 4.12 | 11.3 | 0.236 | 0.2449 | 0.2 |
| 67 | 4.19 | 11.3 | 0.224 | 0.2681 | 0.2 |
| 68 | 4.27 | 11.2 | 0.320 | 0.3136 | 0.3 |
| 69 | 4.35 | 11.2 | 0.216 | 0.2853 | 0.2 |
| 70 | 4.42 | 11.2 | 0.197 | 0.2995 | 0.1 |
| 71 | 4.48 | 11.2 | 0.240 | 0.3067 | 0.1 |
| 72 | 4.55 | 11.2 | 0.196 | 0.3111 | 0.1 |
| 73 | 4.63 | 11.2 | 0.211 | 0.3137 | 0.1 |
| 74 | 4.73 | 11.1 | 0.136 | 0.3884 | 0.0 |
| 75 | 4.80 | 11.1 | 0.167 | 0.3390 | 0.1 |
| 76 | 4.88 | 11.1 | 0.318 | 0.3432 | 0.3 |
| 77 | 4.98 | 11.1 | 0.376 | 0.3636 | 0.3 |
| 78 | 5.06 | 11.1 | 0.285 | 0.3734 | 0.2 |
| 79 | 5.18 | 11.0 | 0.262 | 0.3711 | 0.1 |
| 80 | 5.26 | 11.0 | 0.199 | 0.3865 | 0.1 |
| 81 | 5.34 | 11.0 | 0.233 | 0.3772 | 0.1 |
| 82 | 5.41 | 11.0 | 0.183 | 0.3712 | 0.1 |
| 83 | 5.49 | 11.0 | 0.220 | 0.4258 | 0.1 |
| 84 | 5.58 | 10.9 | 0.194 | 0.4292 | 0.1 |
| 85 | 5.65 | 10.9 | 0.153 | 0.4098 | 0.1 |
| 86 | 5.70 | 10.9 | 0.207 | 0.3828 | 0.1 |
| 87 | 5.75 | 10.9 | 0.198 | 0.4077 | 0.1 |
| 88 | 5.82 | 10.9 | 0.173 | 0.4347 | 0.1 |
| 89 | 5.86 | 10.9 | 0.180 | 0.4183 | 0.1 |
| 90 | 5.93 | 10.8 | 0.242 | 0.4518 | 0.1 |
| 91 | 5.99 | 10.8 | 0.250 | 0.4333 | 0.1 |
| 92 | 6.04 | 10.8 | 0.197 | 0.4184 | 0.1 |
| 93 | 6.11 | 10.8 | 0.260 | 0.4224 | 0.1 |
| 94 | 6.25 | 10.8 | 0.295 | 0.4692 | 0.1 |
| 95 | 6.32 | 10.7 | 0.157 | 0.4994 | 0.0 |
| 96 | 6.39 | 10.7 | 0.222 | 0.5339 | 0.1 |
| 97 | 6.52 | 10.7 | 0.101 | 0.5084 | 0.0 |
| 98 | 6.58 | 10.7 | 0.151 | 0.4724 | 0.0 |
| 99 | 6.64 | 10.6 | 0.159 | 0.4641 | 0.0 |
| 100 | 6.72 | 10.6 | 0.112 | 0.5016 | 0.0 |
| 101 | 6.78 | 10.6 | 0.141 | 0.4929 | 0.0 |
| 102 | 6.82 | 10.6 | 0.085 | 0.5447 | 0.0 |
| 103 | 6.88 | 10.6 | 0.174 | 0.4877 | 0.0 |
| 104 | 6.96 | 10.6 | 0.151 | 0.4913 | 0.0 |
| 105 | 7.02 | 10.5 | 0.155 | 0.4659 | 0.0 |
| 106 | 7.09 | 10.5 | 0.095 | 0.4900 | 0.0 |
| 107 | 7.14 | 10.5 | 0.117 | 0.4720 | 0.0 |
| 108 | 7.22 | 10.5 | 0.146 | 0.4456 | 0.0 |
| 109 | 7.29 | 10.4 | 0.122 | 0.4388 | 0.0 |
| 110 | 7.34 | 10.4 | 0.129 | 0.4095 | 0.0 |
| 111 | 7.39 | 10.4 | 0.157 | 0.3789 | 0.0 |
| 112 | 7.44 | 10.4 | 0.114 | 0.3922 | 0.0 |
| 113 | 7.48 | 10.4 | 0.135 | 0.3672 | 0.0 |
| 114 | 7.56 | 10.4 | 0.127 | 0.4032 | 0.0 |
| 115 | 7.60 | 10.3 | 0.125 | 0.3799 | 0.0 |
| 116 | 7.70 | 10.3 | 0.169 | 0.3223 | 0.1 |
| 117 | 7.77 | 10.3 | 0.180 | 0.3338 | 0.1 |
| 118 | 7.83 | 10.3 | 0.172 | 0.3629 | 0.1 |
| 119 | 7.88 | 10.3 | 0.141 | 0.3857 | 0.0 |
| 120 | 7.95 | 10.2 | 0.158 | 0.4842 | 0.0 |
| 121 | 8.05 | 10.2 | 0.232 | 0.3783 | 0.1 |
| 122 | 8.11 | 10.2 | 0.099 | 0.4995 | 0.0 |
| 123 | 8.18 | 10.2 | 0.173 | 0.5242 | 0.0 |
| 124 | 8.31 | 10.1 | 0.216 | 0.2900 | 0.1 |
| 125 | 8.40 | 10.1 | 0.142 | 0.3204 | 0.0 |
| 126 | 8.57 | 10.0 | 0.158 | 0.3185 | 0.1 |
| 127 | 8.63 | 10.0 | 0.191 | 0.3230 | 0.1 |
| 128 | 8.81 | 9.9 | 0.146 | 0.3338 | 0.1 |
| 129 | 8.96 | 9.9 | 0.242 | 0.2526 | 0.3 |
| 130 | 9.06 | 9.8 | 0.037 | 1.1556 | 0.0 |
| 131 | 9.28 | 9.8 | 0.053 | 0.5345 | 0.0 |
| 132 | 9.41 | 9.7 | 0.124 | 0.4131 | 0.0 |
| 133 | 9.61 | 9.6 | 0.082 | 0.5475 | 0.0 |
| 134 | 9.75 | 9.6 | 0.117 | 0.4104 | 0.0 |
| 135 | 10.03 | 9.5 | 0.110 | the rule fails | 0.0 |

The heat capacity comes to 1.49 MJ/(m³ K), and the last column to 0.197 W/(m K). The mean mode moves at 0.23 km/s and has a width of 0.27 THz, against a mean spacing between branches of 10.08/135 = 0.075 THz. Weighted by the particle conductivity, the median speed is 1.22 km/s, the median lifetime 12 ps and the median mean free path 17 nm.

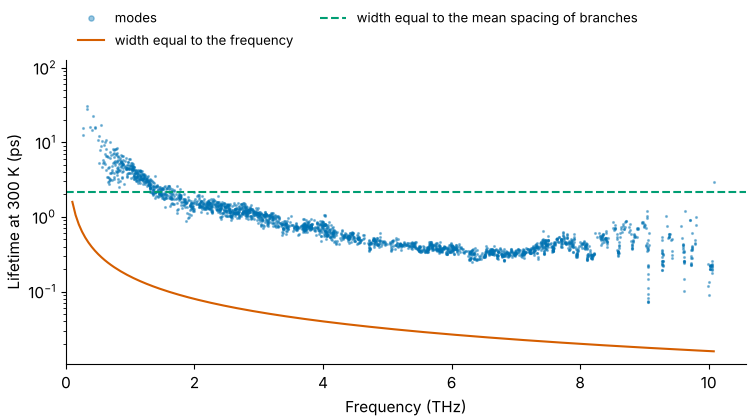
The lifetimes at 300 K of 2,500 modes of ordering F3-18, picked at random from the mesh's distinct wave vectors. Modes below the dashed line overlap their neighbours, as do some above it where branches crowd. Below the solid line a mode would hardly oscillate, and none of those drawn lies there. The short lifetimes in flat branches from 10.0 THz up are probably artefacts of the rule for isotopes, which fails there.

#### The conductivity

Conductivities are in W/(m K). x, y and z are the Cartesian axes in which the conventional cell's unit vectors are a = (1.000, 0.001, 0.000), b = (0.218, 0.976, 0.001), c = (0.099, 0.240, 0.966).

| T (K) | xx | yy | zz | yz | xz | xy | Mean as particles | Mean between branches | Mean in total | Width ÷ frequency, capped at 100%, mean by heat capacity |
| --- | --- | --- | --- | --- | --- | --- | --- | --- | --- | --- |
| 50 | 1.289 | 2.619 | 0.685 | −0.009 | −0.021 | −0.600 | 1.482 | 0.049 | 1.531 | 0.7% |
| 100 | 0.617 | 1.290 | 0.394 | −0.003 | −0.013 | −0.302 | 0.636 | 0.131 | 0.767 | 1.7% |
| 150 | 0.454 | 0.962 | 0.339 | −0.001 | −0.011 | −0.225 | 0.406 | 0.180 | 0.585 | 2.6% |
| 200 | 0.384 | 0.817 | 0.321 | 0.000 | −0.010 | −0.190 | 0.299 | 0.208 | 0.507 | 3.5% |
| 300 | 0.322 | 0.683 | 0.309 | 0.000 | −0.009 | −0.156 | 0.197 | 0.241 | 0.438 | 5.3% |
| 400 | 0.295 | 0.619 | 0.307 | 0.000 | −0.008 | −0.138 | 0.147 | 0.260 | 0.407 | 7.0% |
| 500 | 0.281 | 0.582 | 0.308 | 0.000 | −0.008 | −0.127 | 0.117 | 0.273 | 0.390 | 8.8% |
| 600 | 0.274 | 0.558 | 0.310 | −0.001 | −0.007 | −0.119 | 0.098 | 0.283 | 0.380 | 10.5% |
| 750 | 0.269 | 0.533 | 0.313 | −0.001 | −0.006 | −0.110 | 0.078 | 0.293 | 0.372 | 13.2% |
| 900 | 0.268 | 0.517 | 0.316 | −0.001 | −0.005 | −0.103 | 0.065 | 0.302 | 0.367 | 15.8% |

At 300 K the principal values are 0.262, 0.311 and 0.741, and the terms between branches give 55% of the mean. From 300 to 600 K the mean goes as T to the power −0.20, where particles with a classical heat capacity would give −1. The value at 50 K hangs on few modes, and is the least sure.

With the heat capacity C, the mean conductivity gives the diffusivity κ/C, which sets how fast a change of temperature spreads, and the effusivity √(κC), which sets how much heat a surface takes up.

| T (K) | κ (W/(m K)) | C (MJ/(m³ K)) | Diffusivity (mm²/s) | Effusivity (W √s/(m² K)) |
| --- | --- | --- | --- | --- |
| 100 | 0.767 | 1.05 | 0.730 | 900 |
| 300 | 0.438 | 1.49 | 0.294 | 810 |
| 600 | 0.380 | 1.55 | 0.245 | 770 |

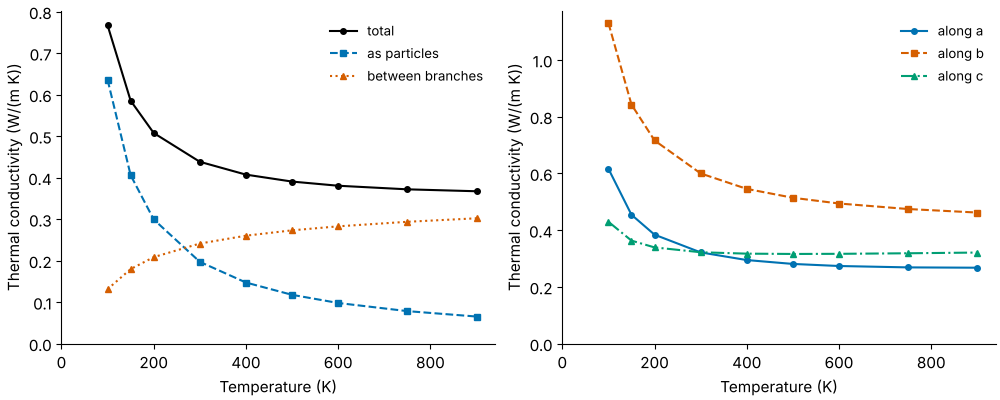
The lattice's thermal conductivity of ordering F3-18, from the first run (on a mesh, with Lorentzian lines), as the mean over directions with its two parts (left), and in total along the conventional cell's axes (right).

#### Which phonons carry it

| Frequency (THz) | Particle conductivity at 300 K (mW/(m K)) |
| --- | --- |
| 0.00 to 0.50 | 103.4 |
| 0.50 to 1.01 | 58.3 |
| 1.01 to 1.51 | 13.4 |
| 1.51 to 2.02 | 4.7 |
| 2.02 to 2.52 | 4.3 |
| 2.52 to 3.02 | 2.7 |
| 3.02 to 3.53 | 2.2 |
| 3.53 to 4.03 | 2.2 |
| 4.03 to 4.54 | 1.4 |
| 4.54 to 5.04 | 0.9 |
| 5.04 to 5.54 | 0.7 |
| 5.54 to 6.05 | 0.6 |
| 6.05 to 6.55 | 0.4 |
| 6.55 to 7.06 | 0.2 |
| 7.06 to 7.56 | 0.3 |
| 7.56 to 8.06 | 0.4 |
| 8.06 to 8.57 | 0.3 |
| 8.57 to 9.07 | 0.4 |
| 9.07 to 9.58 | 0.0 |
| 9.58 to 10.08 | 0.1 |

| Mean free path up to (nm) | Share of the particle conductivity |
| --- | --- |
| 0.060 | 0.2% |
| 0.12 | 1.1% |
| 0.24 | 3.1% |
| 0.48 | 7.0% |
| 0.96 | 11.3% |
| 1.9 | 18.4% |
| 3.9 | 26.4% |
| 7.7 | 35.3% |
| 15 | 48.1% |
| 31 | 66.0% |

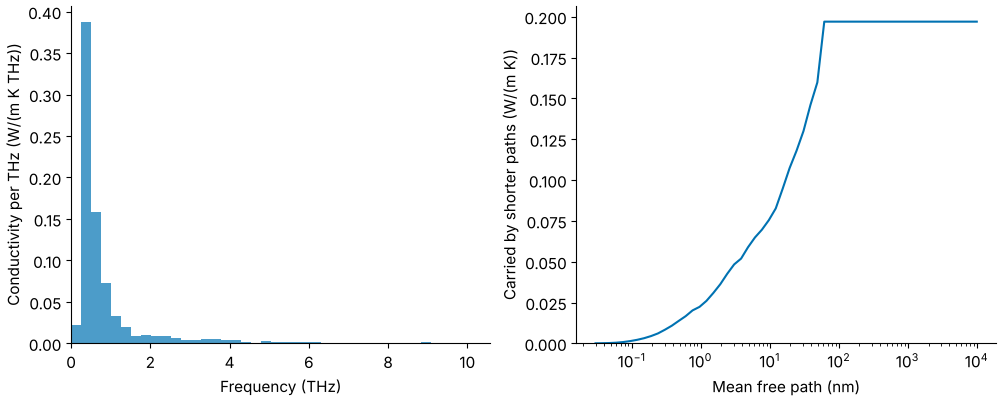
Which phonons of ordering F3-18 carry the particle part of the conductivity at 300 K, by frequency (left) and accumulated over mean free path (right). Half of it comes from under 0.5 THz, and half from paths shorter than 17 nm.

Walls a distance L apart add a rate of about v/L to each mode. This is the mean conductivity with them, taking the terms between branches as unchanged, beside that of an isotopically pure crystal.

| T (K) | Large crystal | L = 10 nm | L = 30 nm | L = 100 nm | L = 1,000 nm | No isotopes |
| --- | --- | --- | --- | --- | --- | --- |
| 100 | 0.767 | 0.307 | 0.411 | 0.545 | 0.724 | 0.771 |
| 300 | 0.438 | 0.333 | 0.370 | 0.405 | 0.434 | 0.439 |
| 600 | 0.380 | 0.340 | 0.358 | 0.371 | 0.379 | 0.381 |

#### Convergence

At 300 K, as means over directions in W/(m K):

| Run | Wave vectors | Range of the constants (Å) | As particles | Between branches | Total |
| --- | --- | --- | --- | --- | --- |
| Main | 96 | 6.58 | 0.197 | 0.241 | 0.438 |
| Coarser mesh | 36 | 6.58 | 0.148 | 0.240 | 0.388 |
| Coarser mesh and shorter range | 36 | 5.40 | 0.130 | 0.243 | 0.373 |

The bar below also uses the test against r²SCAN+rVV10 that was made for the thermal expansion, in which the potential's harmonic forces were 1.01 times DFT's, and its anharmonic ones 1.02 times.

The runs' differences give an error bar on the mean at 300 K. Where the finer mesh gives more, what a mesh misses is taken to go as its spacing. The particle part goes as the harmonic constants to the power 3.5, over the square of the cubic ones, and the coherence roughly as the root of the harmonic ones. Scaling each set to match DFT's forces gives the last two rows.

| Source | Arithmetic | Change (W/(m K)) |
| --- | --- | --- |
| Mesh, carried on to an endless one | (0.438 − 0.388)/(∛(96/36) − 1) | 0.129 |
| Range of the constants | 0.373 − 0.388 | −0.015 |
| The potential against DFT, in the particle part | 0.197 × (1.02²/1.01^3.5 − 1) | 0.001 |
| The potential against DFT, in the coherence | 0.241 × (1/√1.01 − 1) | −0.001 |

The root of the sum of their squares is 0.130 W/(m K).

A finite mesh misses the longest sound waves, and relaxation times treat collisions that keep the crystal momentum as if they resisted the flow. Both tend to make the value too low, and leaving out four-phonon scattering and defects makes it too high.

### Ordering F3-1

The structure (45 atoms in the primitive cell) is at rest in the potential, and its harmonic constants come from a supercell of 1665 atoms.

#### How anharmonic it is

Six supercells were drawn at each temperature from the harmonic phonons' own distribution of displacements, with zero-point motion and without modes under 0.3 THz. The measure is the rms of the force that the harmonic constants miss, over the rms of the whole force. The test's supercell is smaller than the phonons', and has harmonic constants of its own. Perturbation theory is taken here to be rough where that passes 0.4.

| T (K) | All atoms | Cl | Zn | Dy | Bi |
| --- | --- | --- | --- | --- | --- |
| 100 | 0.192 | 0.185 | 0.218 | 0.190 | 0.196 |
| 300 | 0.325 | 0.317 | 0.340 | 0.335 | 0.333 |
| 600 | 0.415 | 0.415 | 0.427 | 0.363 | 0.442 |

#### Third-order force constants

Each atom of the primitive cell was moved by ±0.03 Å along each axis, together with each atom within 6.39 Å of it, in a supercell of 135 atoms. That took 72,108 supercells. From the force F on a third atom, Φ = −[F(+,+) − F(+,−) − F(−,+) + F(−,−)]/(4h²), where h is the step. The constants were kept for the 46,593 ordered sets of three atoms, the first in the primitive cell, that all lie within that range of one another. They should not depend on the order of the three, and averaging over the orders changed them by 1.03%. They should also sum to zero over any one atom, since moving the whole crystal costs nothing. The cut-off breaks that rule slightly, and restoring it changed them by 1.34%.

#### Widths

A mode decays into two others, or merges with one, at a rate given by the golden rule, and its width is that rate over 2π. The sum runs over a mesh of 96 wave vectors, of which 50 are distinct, with tetrahedra for the conservation of energy. Natural isotopes add a width that doesn't depend on temperature. Widths here are full widths in THz, and a lifetime is τ = 1/(2π × width). These are the optical modes at Γ. The rule fails for a mode that is wider than its frequency, and overstates the isotopes' width in a flat branch. No separate long-range electric term is added to the phonons, so the splitting of longitudinal from transverse optical modes is missing at Γ and rough near it.

| Mode | THz | Width at 100 K | 300 K | 600 K | From isotopes | Lifetime at 300 K (ps) |
| --- | --- | --- | --- | --- | --- | --- |
| 4 | 0.66 | 0.0059 | 0.0198 | 0.0401 | 0.0000 | 8.03 |
| 5 | 0.75 | 0.0068 | 0.0238 | 0.0485 | 0.0000 | 6.67 |
| 6 | 0.82 | 0.0064 | 0.0220 | 0.0447 | 0.0000 | 7.23 |
| 7 | 0.90 | 0.0108 | 0.0373 | 0.0758 | 0.0000 | 4.27 |
| 8 | 0.95 | 0.0133 | 0.0437 | 0.0883 | 0.0001 | 3.64 |
| 9 | 1.01 | 0.0089 | 0.0305 | 0.0620 | 0.0001 | 5.20 |
| 10 | 1.07 | 0.0113 | 0.0405 | 0.0826 | 0.0000 | 3.93 |
| 11 | 1.09 | 0.0085 | 0.0300 | 0.0612 | 0.0000 | 5.29 |
| 12 | 1.17 | 0.0133 | 0.0457 | 0.0928 | 0.0001 | 3.48 |
| 13 | 1.20 | 0.0118 | 0.0417 | 0.0851 | 0.0001 | 3.81 |
| 14 | 1.26 | 0.0159 | 0.0563 | 0.1147 | 0.0000 | 2.82 |
| 15 | 1.36 | 0.0129 | 0.0448 | 0.0911 | 0.0002 | 3.54 |
| 16 | 1.38 | 0.0177 | 0.0630 | 0.1284 | 0.0001 | 2.52 |
| 17 | 1.41 | 0.0156 | 0.0549 | 0.1118 | 0.0001 | 2.89 |
| 18 | 1.51 | 0.0212 | 0.0767 | 0.1568 | 0.0002 | 2.07 |
| 19 | 1.60 | 0.0163 | 0.0581 | 0.1185 | 0.0002 | 2.73 |
| 20 | 1.67 | 0.0208 | 0.0746 | 0.1522 | 0.0001 | 2.13 |
| 21 | 1.69 | 0.0216 | 0.0739 | 0.1501 | 0.0009 | 2.13 |
| 22 | 1.72 | 0.0350 | 0.1157 | 0.2340 | 0.0006 | 1.37 |
| 23 | 1.82 | 0.0251 | 0.0868 | 0.1765 | 0.0003 | 1.83 |
| 24 | 1.87 | 0.0195 | 0.0680 | 0.1383 | 0.0004 | 2.33 |
| 25 | 1.96 | 0.0252 | 0.0833 | 0.1686 | 0.0017 | 1.87 |
| 26 | 1.99 | 0.0341 | 0.1177 | 0.2392 | 0.0019 | 1.33 |
| 27 | 2.02 | 0.0535 | 0.1773 | 0.3586 | 0.0002 | 0.896 |
| 28 | 2.07 | 0.0319 | 0.1033 | 0.2085 | 0.0020 | 1.51 |
| 29 | 2.16 | 0.0391 | 0.1328 | 0.2692 | 0.0020 | 1.18 |
| 30 | 2.18 | 0.0282 | 0.0944 | 0.1913 | 0.0005 | 1.68 |
| 31 | 2.25 | 0.0368 | 0.1247 | 0.2528 | 0.0030 | 1.25 |
| 32 | 2.30 | 0.0263 | 0.0882 | 0.1787 | 0.0011 | 1.78 |
| 33 | 2.40 | 0.0351 | 0.1178 | 0.2386 | 0.0029 | 1.32 |
| 34 | 2.44 | 0.0406 | 0.1391 | 0.2824 | 0.0008 | 1.14 |
| 35 | 2.47 | 0.0351 | 0.1163 | 0.2353 | 0.0009 | 1.36 |
| 36 | 2.51 | 0.0327 | 0.1077 | 0.2175 | 0.0054 | 1.41 |
| 37 | 2.57 | 0.0381 | 0.1266 | 0.2562 | 0.0023 | 1.24 |
| 38 | 2.62 | 0.0309 | 0.1032 | 0.2090 | 0.0019 | 1.52 |
| 39 | 2.63 | 0.0392 | 0.1303 | 0.2637 | 0.0024 | 1.20 |
| 40 | 2.71 | 0.0311 | 0.1021 | 0.2064 | 0.0038 | 1.50 |
| 41 | 2.74 | 0.0312 | 0.1040 | 0.2105 | 0.0024 | 1.50 |
| 42 | 2.81 | 0.0439 | 0.1426 | 0.2879 | 0.0011 | 1.11 |
| 43 | 2.82 | 0.0365 | 0.1232 | 0.2498 | 0.0017 | 1.27 |
| 44 | 2.91 | 0.0471 | 0.1538 | 0.3108 | 0.0016 | 1.02 |
| 45 | 2.98 | 0.0509 | 0.1622 | 0.3267 | 0.0047 | 0.953 |
| 46 | 3.02 | 0.0380 | 0.1215 | 0.2449 | 0.0061 | 1.25 |
| 47 | 3.06 | 0.0416 | 0.1415 | 0.2872 | 0.0025 | 1.11 |
| 48 | 3.08 | 0.0386 | 0.1273 | 0.2574 | 0.0005 | 1.25 |
| 49 | 3.13 | 0.0460 | 0.1550 | 0.3143 | 0.0008 | 1.02 |
| 50 | 3.20 | 0.0393 | 0.1293 | 0.2614 | 0.0003 | 1.23 |
| 51 | 3.32 | 0.0516 | 0.1720 | 0.3485 | 0.0045 | 0.902 |
| 52 | 3.35 | 0.0357 | 0.1159 | 0.2341 | 0.0026 | 1.34 |
| 53 | 3.38 | 0.0537 | 0.1846 | 0.3753 | 0.0030 | 0.848 |
| 54 | 3.46 | 0.0635 | 0.2032 | 0.4097 | 0.0041 | 0.768 |
| 55 | 3.50 | 0.0678 | 0.2167 | 0.4370 | 0.0023 | 0.727 |
| 56 | 3.53 | 0.0397 | 0.1290 | 0.2604 | 0.0032 | 1.20 |
| 57 | 3.62 | 0.0466 | 0.1544 | 0.3126 | 0.0051 | 0.998 |
| 58 | 3.64 | 0.0601 | 0.1909 | 0.3846 | 0.0023 | 0.824 |
| 59 | 3.68 | 0.0555 | 0.1785 | 0.3602 | 0.0027 | 0.878 |
| 60 | 3.73 | 0.0405 | 0.1366 | 0.2770 | 0.0078 | 1.10 |
| 61 | 3.78 | 0.0523 | 0.1692 | 0.3417 | 0.0060 | 0.909 |
| 62 | 3.85 | 0.0651 | 0.2081 | 0.4196 | 0.0061 | 0.743 |
| 63 | 3.91 | 0.0591 | 0.1794 | 0.3597 | 0.0241 | 0.782 |
| 64 | 3.98 | 0.0751 | 0.2363 | 0.4758 | 0.0063 | 0.656 |
| 65 | 3.99 | 0.0664 | 0.2103 | 0.4237 | 0.0081 | 0.729 |
| 66 | 4.05 | 0.0620 | 0.1964 | 0.3957 | 0.0123 | 0.763 |
| 67 | 4.10 | 0.0655 | 0.2053 | 0.4131 | 0.0071 | 0.749 |
| 68 | 4.15 | 0.0904 | 0.2790 | 0.5605 | 0.0000 | 0.570 |
| 69 | 4.27 | 0.0595 | 0.1922 | 0.3880 | 0.0048 | 0.808 |
| 70 | 4.30 | 0.0829 | 0.2605 | 0.5244 | 0.0084 | 0.592 |
| 71 | 4.42 | 0.0915 | 0.2794 | 0.5605 | 0.0095 | 0.551 |
| 72 | 4.45 | 0.0806 | 0.2501 | 0.5027 | 0.0048 | 0.624 |
| 73 | 4.61 | 0.0881 | 0.2785 | 0.5608 | 0.0178 | 0.537 |
| 74 | 4.65 | 0.1003 | 0.3129 | 0.6294 | 0.0098 | 0.493 |
| 75 | 4.76 | 0.0788 | 0.2457 | 0.4942 | 0.0090 | 0.625 |
| 76 | 4.84 | 0.1048 | 0.3290 | 0.6619 | 0.0157 | 0.462 |
| 77 | 4.90 | 0.0809 | 0.2487 | 0.4993 | 0.0129 | 0.608 |
| 78 | 4.96 | 0.0717 | 0.2225 | 0.4471 | 0.0062 | 0.696 |
| 79 | 5.06 | 0.1053 | 0.3192 | 0.6400 | 0.0085 | 0.486 |
| 80 | 5.11 | 0.0775 | 0.2367 | 0.4750 | 0.0100 | 0.645 |
| 81 | 5.19 | 0.0990 | 0.2949 | 0.5902 | 0.0094 | 0.523 |
| 82 | 5.34 | 0.1154 | 0.3402 | 0.6800 | 0.0096 | 0.455 |
| 83 | 5.38 | 0.0926 | 0.2764 | 0.5534 | 0.0124 | 0.551 |
| 84 | 5.45 | 0.1041 | 0.3030 | 0.6049 | 0.0165 | 0.498 |
| 85 | 5.48 | 0.0956 | 0.2857 | 0.5719 | 0.0150 | 0.529 |
| 86 | 5.56 | 0.0724 | 0.2178 | 0.4363 | 0.0136 | 0.688 |
| 87 | 5.62 | 0.1015 | 0.3028 | 0.6061 | 0.0301 | 0.478 |
| 88 | 5.68 | 0.0878 | 0.2697 | 0.5416 | 0.0200 | 0.549 |
| 89 | 5.72 | 0.0784 | 0.2372 | 0.4754 | 0.0122 | 0.638 |
| 90 | 5.77 | 0.0872 | 0.2628 | 0.5265 | 0.0015 | 0.602 |
| 91 | 5.92 | 0.1194 | 0.3519 | 0.7035 | 0.0336 | 0.413 |
| 92 | 5.94 | 0.0893 | 0.2673 | 0.5351 | 0.0079 | 0.578 |
| 93 | 6.01 | 0.1179 | 0.3423 | 0.6830 | 0.0427 | 0.413 |
| 94 | 6.04 | 0.1011 | 0.2913 | 0.5806 | 0.0050 | 0.537 |
| 95 | 6.25 | 0.1399 | 0.4086 | 0.8157 | 0.0066 | 0.383 |
| 96 | 6.30 | 0.1172 | 0.3351 | 0.6676 | 0.0016 | 0.473 |
| 97 | 6.47 | 0.1304 | 0.3708 | 0.7380 | 0.0078 | 0.420 |
| 98 | 6.61 | 0.1491 | 0.4156 | 0.8254 | 0.0474 | 0.344 |
| 99 | 6.74 | 0.1018 | 0.2820 | 0.5596 | 0.0588 | 0.467 |
| 100 | 6.85 | 0.1474 | 0.3969 | 0.7850 | 0.1286 | 0.303 |
| 101 | 6.91 | 0.1027 | 0.2841 | 0.5638 | 0.0064 | 0.548 |
| 102 | 6.96 | 0.1149 | 0.3133 | 0.6207 | 0.0455 | 0.444 |
| 103 | 6.97 | 0.1010 | 0.2777 | 0.5508 | 0.0574 | 0.475 |
| 104 | 7.08 | 0.1252 | 0.3339 | 0.6598 | 0.0754 | 0.389 |
| 105 | 7.16 | 0.1086 | 0.2964 | 0.5872 | 0.0142 | 0.512 |
| 106 | 7.27 | 0.0977 | 0.2711 | 0.5381 | 0.0246 | 0.538 |
| 107 | 7.31 | 0.1010 | 0.2710 | 0.5358 | 0.0309 | 0.527 |
| 108 | 7.35 | 0.1087 | 0.2947 | 0.5833 | 0.0024 | 0.536 |
| 109 | 7.39 | 0.0716 | 0.2118 | 0.4239 | 0.2475 | 0.347 |
| 110 | 7.48 | 0.0976 | 0.2633 | 0.5210 | 0.0314 | 0.540 |
| 111 | 7.51 | 0.1260 | 0.3325 | 0.6559 | 0.0359 | 0.432 |
| 112 | 7.59 | 0.0556 | 0.1515 | 0.3001 | 0.0371 | 0.844 |
| 113 | 7.68 | 0.0931 | 0.2521 | 0.4989 | 0.0351 | 0.554 |
| 114 | 7.76 | 0.0979 | 0.2714 | 0.5390 | 0.0945 | 0.435 |
| 115 | 7.77 | 0.0843 | 0.2409 | 0.4802 | 0.0716 | 0.509 |
| 116 | 7.86 | 0.0927 | 0.2392 | 0.4707 | 0.0652 | 0.523 |
| 117 | 8.01 | 0.0887 | 0.2329 | 0.4593 | 0.0429 | 0.577 |
| 118 | 8.11 | 0.1002 | 0.2757 | 0.5469 | 0.0021 | 0.573 |
| 119 | 8.13 | 0.0738 | 0.2001 | 0.3961 | 0.0576 | 0.618 |
| 120 | 8.15 | 0.1090 | 0.2862 | 0.5642 | 0.0347 | 0.496 |
| 121 | 8.22 | 0.0796 | 0.2101 | 0.4144 | 0.0276 | 0.670 |
| 122 | 8.28 | 0.0680 | 0.1843 | 0.3649 | 0.0143 | 0.801 |
| 123 | 8.44 | 0.0526 | 0.1415 | 0.2798 | 0.0000 | 1.12 |
| 124 | 8.52 | 0.0530 | 0.1419 | 0.2803 | 0.0950 | 0.672 |
| 125 | 8.71 | 0.0885 | 0.2287 | 0.4499 | 0.0213 | 0.637 |
| 126 | 8.76 | 0.0800 | 0.2109 | 0.4158 | 0.0403 | 0.634 |
| 127 | 8.81 | 0.0946 | 0.2397 | 0.4704 | 0.0007 | 0.662 |
| 128 | 8.94 | 0.0642 | 0.1654 | 0.3251 | 0.0876 | 0.629 |
| 129 | 8.98 | 0.0558 | 0.1433 | 0.2815 | 0.0000 | 1.11 |
| 130 | 9.13 | 0.0656 | 0.1668 | 0.3272 | 0.3347 | 0.317 |
| 131 | 9.21 | 0.0719 | 0.1836 | 0.3605 | 0.0000 | 0.867 |
| 132 | 9.30 | 0.0774 | 0.1963 | 0.3850 | 0.0000 | 0.811 |
| 133 | 9.72 | 0.0708 | 0.1789 | 0.3504 | 0.0984 | 0.574 |
| 134 | 9.77 | 0.0690 | 0.1754 | 0.3438 | 0.1346 | 0.513 |
| 135 | 9.96 | 0.0151 | 0.0366 | 0.0715 | 0.4460 | 0.330 |

Over the whole mesh at 300 K, with the branches numbered by frequency and the means weighted by heat capacity:

| Branch | Mean THz | Heat capacity (kJ/(m³ K)) | Mean speed (km/s) | Mean width (THz) | Particle conductivity (mW/(m K)) |
| --- | --- | --- | --- | --- | --- |
| 1 | 0.55 | 11.3 | 0.844 | 0.0174 | 53.9 |
| 2 | 0.61 | 11.5 | 0.852 | 0.0173 | 64.2 |
| 3 | 0.71 | 11.5 | 0.573 | 0.0238 | 31.0 |
| 4 | 0.78 | 11.6 | 0.534 | 0.0265 | 14.2 |
| 5 | 0.86 | 11.6 | 0.477 | 0.0282 | 7.5 |
| 6 | 0.91 | 11.6 | 0.344 | 0.0313 | 3.2 |
| 7 | 0.97 | 11.6 | 0.308 | 0.0334 | 2.5 |
| 8 | 1.01 | 11.6 | 0.285 | 0.0350 | 1.9 |
| 9 | 1.06 | 11.6 | 0.305 | 0.0364 | 2.3 |
| 10 | 1.11 | 11.6 | 0.277 | 0.0388 | 1.6 |
| 11 | 1.15 | 11.6 | 0.231 | 0.0428 | 1.1 |
| 12 | 1.20 | 11.6 | 0.261 | 0.0455 | 1.3 |
| 13 | 1.25 | 11.6 | 0.266 | 0.0476 | 1.4 |
| 14 | 1.30 | 11.6 | 0.279 | 0.0512 | 1.2 |
| 15 | 1.37 | 11.6 | 0.267 | 0.0523 | 1.2 |
| 16 | 1.43 | 11.6 | 0.230 | 0.0588 | 0.7 |
| 17 | 1.47 | 11.6 | 0.250 | 0.0611 | 0.8 |
| 18 | 1.52 | 11.6 | 0.232 | 0.0718 | 0.7 |
| 19 | 1.58 | 11.6 | 0.262 | 0.0728 | 0.8 |
| 20 | 1.63 | 11.6 | 0.278 | 0.0706 | 0.9 |
| 21 | 1.69 | 11.6 | 0.287 | 0.0767 | 0.9 |
| 22 | 1.75 | 11.6 | 0.231 | 0.0933 | 0.5 |
| 23 | 1.80 | 11.6 | 0.204 | 0.0870 | 0.5 |
| 24 | 1.87 | 11.6 | 0.291 | 0.0904 | 0.7 |
| 25 | 1.94 | 11.6 | 0.268 | 0.1054 | 0.6 |
| 26 | 2.00 | 11.6 | 0.212 | 0.1106 | 0.3 |
| 27 | 2.05 | 11.5 | 0.223 | 0.1133 | 0.4 |
| 28 | 2.10 | 11.5 | 0.191 | 0.1089 | 0.3 |
| 29 | 2.15 | 11.5 | 0.186 | 0.1153 | 0.3 |
| 30 | 2.19 | 11.5 | 0.215 | 0.1231 | 0.3 |
| 31 | 2.24 | 11.5 | 0.206 | 0.1180 | 0.3 |
| 32 | 2.28 | 11.5 | 0.245 | 0.1079 | 0.5 |
| 33 | 2.35 | 11.5 | 0.299 | 0.1129 | 0.7 |
| 34 | 2.41 | 11.5 | 0.240 | 0.1188 | 0.4 |
| 35 | 2.46 | 11.5 | 0.206 | 0.1183 | 0.3 |
| 36 | 2.50 | 11.5 | 0.162 | 0.1158 | 0.2 |
| 37 | 2.54 | 11.5 | 0.208 | 0.1161 | 0.3 |
| 38 | 2.59 | 11.5 | 0.188 | 0.1067 | 0.3 |
| 39 | 2.62 | 11.5 | 0.230 | 0.1066 | 0.4 |
| 40 | 2.68 | 11.5 | 0.230 | 0.1142 | 0.4 |
| 41 | 2.73 | 11.5 | 0.175 | 0.1237 | 0.2 |
| 42 | 2.77 | 11.5 | 0.186 | 0.1265 | 0.2 |
| 43 | 2.83 | 11.5 | 0.177 | 0.1286 | 0.2 |
| 44 | 2.88 | 11.4 | 0.163 | 0.1350 | 0.1 |
| 45 | 2.95 | 11.4 | 0.201 | 0.1531 | 0.2 |
| 46 | 3.00 | 11.4 | 0.180 | 0.1411 | 0.2 |
| 47 | 3.04 | 11.4 | 0.184 | 0.1404 | 0.2 |
| 48 | 3.10 | 11.4 | 0.167 | 0.1429 | 0.1 |
| 49 | 3.17 | 11.4 | 0.159 | 0.1743 | 0.1 |
| 50 | 3.24 | 11.4 | 0.186 | 0.1684 | 0.2 |
| 51 | 3.32 | 11.4 | 0.201 | 0.1721 | 0.2 |
| 52 | 3.37 | 11.4 | 0.240 | 0.1643 | 0.3 |
| 53 | 3.43 | 11.4 | 0.223 | 0.1774 | 0.3 |
| 54 | 3.47 | 11.4 | 0.210 | 0.1767 | 0.2 |
| 55 | 3.53 | 11.3 | 0.223 | 0.1922 | 0.2 |
| 56 | 3.58 | 11.3 | 0.205 | 0.1753 | 0.2 |
| 57 | 3.64 | 11.3 | 0.221 | 0.1810 | 0.2 |
| 58 | 3.68 | 11.3 | 0.236 | 0.1953 | 0.3 |
| 59 | 3.72 | 11.3 | 0.173 | 0.2042 | 0.1 |
| 60 | 3.76 | 11.3 | 0.193 | 0.1900 | 0.2 |
| 61 | 3.81 | 11.3 | 0.245 | 0.1905 | 0.3 |
| 62 | 3.87 | 11.3 | 0.311 | 0.2062 | 0.4 |
| 63 | 3.93 | 11.3 | 0.213 | 0.2206 | 0.2 |
| 64 | 3.97 | 11.3 | 0.188 | 0.2393 | 0.1 |
| 65 | 4.02 | 11.3 | 0.170 | 0.2233 | 0.1 |
| 66 | 4.06 | 11.2 | 0.198 | 0.2120 | 0.2 |
| 67 | 4.11 | 11.2 | 0.177 | 0.2140 | 0.1 |
| 68 | 4.20 | 11.2 | 0.235 | 0.2539 | 0.2 |
| 69 | 4.26 | 11.2 | 0.227 | 0.2333 | 0.2 |
| 70 | 4.33 | 11.2 | 0.188 | 0.2889 | 0.1 |
| 71 | 4.42 | 11.2 | 0.147 | 0.2826 | 0.1 |
| 72 | 4.51 | 11.2 | 0.260 | 0.2669 | 0.2 |
| 73 | 4.61 | 11.1 | 0.172 | 0.3076 | 0.1 |
| 74 | 4.65 | 11.1 | 0.253 | 0.3088 | 0.2 |
| 75 | 4.75 | 11.1 | 0.338 | 0.2805 | 0.4 |
| 76 | 4.85 | 11.1 | 0.212 | 0.2900 | 0.1 |
| 77 | 4.92 | 11.1 | 0.213 | 0.2621 | 0.1 |
| 78 | 4.98 | 11.1 | 0.200 | 0.2735 | 0.1 |
| 79 | 5.05 | 11.0 | 0.263 | 0.3038 | 0.2 |
| 80 | 5.13 | 11.0 | 0.280 | 0.2960 | 0.2 |
| 81 | 5.21 | 11.0 | 0.292 | 0.2769 | 0.2 |
| 82 | 5.28 | 11.0 | 0.274 | 0.2872 | 0.2 |
| 83 | 5.35 | 11.0 | 0.214 | 0.2749 | 0.1 |
| 84 | 5.41 | 10.9 | 0.202 | 0.3003 | 0.1 |
| 85 | 5.46 | 10.9 | 0.189 | 0.3023 | 0.1 |
| 86 | 5.54 | 10.9 | 0.156 | 0.3003 | 0.1 |
| 87 | 5.60 | 10.9 | 0.164 | 0.3108 | 0.1 |
| 88 | 5.66 | 10.9 | 0.179 | 0.2714 | 0.1 |
| 89 | 5.73 | 10.9 | 0.169 | 0.2725 | 0.1 |
| 90 | 5.80 | 10.8 | 0.141 | 0.3089 | 0.1 |
| 91 | 5.90 | 10.8 | 0.176 | 0.3452 | 0.1 |
| 92 | 5.96 | 10.8 | 0.202 | 0.3177 | 0.1 |
| 93 | 6.01 | 10.8 | 0.108 | 0.3667 | 0.0 |
| 94 | 6.12 | 10.8 | 0.263 | 0.3566 | 0.2 |
| 95 | 6.23 | 10.7 | 0.201 | 0.3707 | 0.1 |
| 96 | 6.34 | 10.7 | 0.222 | 0.3905 | 0.1 |
| 97 | 6.46 | 10.7 | 0.376 | 0.3301 | 0.4 |
| 98 | 6.60 | 10.6 | 0.201 | 0.3850 | 0.1 |
| 99 | 6.71 | 10.6 | 0.165 | 0.3301 | 0.1 |
| 100 | 6.80 | 10.6 | 0.168 | 0.4126 | 0.1 |
| 101 | 6.85 | 10.5 | 0.168 | 0.4023 | 0.1 |
| 102 | 6.97 | 10.5 | 0.132 | 0.3670 | 0.0 |
| 103 | 7.03 | 10.5 | 0.177 | 0.3315 | 0.1 |
| 104 | 7.09 | 10.5 | 0.133 | 0.4608 | 0.0 |
| 105 | 7.15 | 10.5 | 0.201 | 0.3357 | 0.1 |
| 106 | 7.25 | 10.4 | 0.095 | 0.3343 | 0.0 |
| 107 | 7.32 | 10.4 | 0.110 | 0.3614 | 0.0 |
| 108 | 7.38 | 10.4 | 0.104 | 0.3748 | 0.0 |
| 109 | 7.42 | 10.4 | 0.116 | 0.3318 | 0.0 |
| 110 | 7.49 | 10.3 | 0.183 | 0.3028 | 0.1 |
| 111 | 7.58 | 10.3 | 0.158 | 0.3171 | 0.1 |
| 112 | 7.64 | 10.3 | 0.169 | 0.2707 | 0.1 |
| 113 | 7.70 | 10.3 | 0.142 | 0.2888 | 0.1 |
| 114 | 7.76 | 10.3 | 0.174 | 0.2981 | 0.1 |
| 115 | 7.83 | 10.2 | 0.175 | 0.2870 | 0.1 |
| 116 | 7.89 | 10.2 | 0.146 | 0.2929 | 0.0 |
| 117 | 8.02 | 10.2 | 0.138 | 0.2991 | 0.1 |
| 118 | 8.07 | 10.2 | 0.119 | 0.3180 | 0.0 |
| 119 | 8.13 | 10.1 | 0.133 | 0.3305 | 0.0 |
| 120 | 8.19 | 10.1 | 0.153 | 0.2805 | 0.1 |
| 121 | 8.28 | 10.1 | 0.205 | 0.2256 | 0.1 |
| 122 | 8.36 | 10.1 | 0.244 | 0.2478 | 0.2 |
| 123 | 8.49 | 10.0 | 0.194 | 0.2271 | 0.1 |
| 124 | 8.55 | 10.0 | 0.250 | 0.2199 | 0.2 |
| 125 | 8.62 | 10.0 | 0.264 | 0.2330 | 0.2 |
| 126 | 8.74 | 9.9 | 0.321 | 0.2328 | 0.3 |
| 127 | 8.84 | 9.9 | 0.184 | 0.2825 | 0.1 |
| 128 | 8.95 | 9.8 | 0.084 | 0.3709 | 0.0 |
| 129 | 9.03 | 9.8 | 0.101 | 0.2876 | 0.0 |
| 130 | 9.13 | 9.8 | 0.080 | 0.3520 | 0.0 |
| 131 | 9.26 | 9.7 | 0.111 | 0.3809 | 0.0 |
| 132 | 9.38 | 9.7 | 0.179 | 0.2665 | 0.1 |
| 133 | 9.69 | 9.6 | 0.168 | 0.2559 | 0.1 |
| 134 | 9.80 | 9.5 | 0.111 | 0.3584 | 0.0 |
| 135 | 9.96 | 9.5 | 0.146 | 0.5551 | 0.0 |

The heat capacity comes to 1.48 MJ/(m³ K), and the last column to 0.213 W/(m K). The mean mode moves at 0.22 km/s and has a width of 0.21 THz, against a mean spacing between branches of 10.03/135 = 0.074 THz. Weighted by the particle conductivity, the median speed is 1.32 km/s, the median lifetime 13 ps and the median mean free path 18 nm.

#### The conductivity

Conductivities are in W/(m K). x, y and z are the Cartesian axes in which the conventional cell's unit vectors are a = (1.000, 0.000, 0.000), b = (0.216, 0.976, −0.001), c = (0.098, 0.246, 0.964).

| T (K) | xx | yy | zz | yz | xz | xy | Mean as particles | Mean between branches | Mean in total | Width ÷ frequency, capped at 100%, mean by heat capacity |
| --- | --- | --- | --- | --- | --- | --- | --- | --- | --- | --- |
| 50 | 1.489 | 2.611 | 0.856 | −0.012 | −0.104 | −0.504 | 1.606 | 0.046 | 1.652 | 0.6% |
| 100 | 0.691 | 1.262 | 0.461 | 0.002 | −0.048 | −0.253 | 0.683 | 0.122 | 0.805 | 1.4% |
| 150 | 0.497 | 0.935 | 0.378 | 0.004 | −0.034 | −0.191 | 0.437 | 0.166 | 0.603 | 2.2% |
| 200 | 0.411 | 0.789 | 0.346 | 0.005 | −0.027 | −0.163 | 0.323 | 0.193 | 0.516 | 2.9% |
| 300 | 0.333 | 0.653 | 0.322 | 0.005 | −0.020 | −0.135 | 0.213 | 0.223 | 0.436 | 4.4% |
| 400 | 0.298 | 0.587 | 0.313 | 0.004 | −0.016 | −0.120 | 0.159 | 0.240 | 0.399 | 5.8% |
| 500 | 0.279 | 0.547 | 0.310 | 0.004 | −0.014 | −0.110 | 0.127 | 0.251 | 0.379 | 7.2% |
| 600 | 0.268 | 0.521 | 0.309 | 0.003 | −0.012 | −0.102 | 0.106 | 0.260 | 0.366 | 8.7% |
| 750 | 0.258 | 0.494 | 0.309 | 0.002 | −0.010 | −0.094 | 0.085 | 0.269 | 0.354 | 10.9% |
| 900 | 0.254 | 0.476 | 0.310 | 0.001 | −0.009 | −0.087 | 0.071 | 0.276 | 0.347 | 13.0% |

At 300 K the principal values are 0.277, 0.328 and 0.702, and the terms between branches give 51% of the mean. From 300 to 600 K the mean goes as T to the power −0.25, where particles with a classical heat capacity would give −1. The value at 50 K hangs on few modes, and is the least sure.

With the heat capacity C, the mean conductivity gives the diffusivity κ/C, which sets how fast a change of temperature spreads, and the effusivity √(κC), which sets how much heat a surface takes up.

| T (K) | κ (W/(m K)) | C (MJ/(m³ K)) | Diffusivity (mm²/s) | Effusivity (W √s/(m² K)) |
| --- | --- | --- | --- | --- |
| 100 | 0.805 | 1.05 | 0.769 | 920 |
| 300 | 0.436 | 1.48 | 0.294 | 800 |
| 600 | 0.366 | 1.55 | 0.236 | 750 |

#### Which phonons carry it

| Frequency (THz) | Particle conductivity at 300 K (mW/(m K)) |
| --- | --- |
| 0.00 to 0.50 | 99.9 |
| 0.50 to 1.00 | 77.3 |
| 1.00 to 1.50 | 12.9 |
| 1.50 to 2.00 | 5.4 |
| 2.00 to 2.51 | 3.6 |
| 2.51 to 3.01 | 2.4 |
| 3.01 to 3.51 | 1.8 |
| 3.51 to 4.01 | 2.1 |
| 4.01 to 4.51 | 1.1 |
| 4.51 to 5.01 | 1.1 |
| 5.01 to 5.51 | 1.1 |
| 5.51 to 6.01 | 0.5 |
| 6.01 to 6.52 | 0.6 |
| 6.52 to 7.02 | 0.4 |
| 7.02 to 7.52 | 0.4 |
| 7.52 to 8.02 | 0.4 |
| 8.02 to 8.52 | 0.6 |
| 8.52 to 9.02 | 0.8 |
| 9.02 to 9.52 | 0.2 |
| 9.52 to 10.02 | 0.1 |

| Mean free path up to (nm) | Share of the particle conductivity |
| --- | --- |
| 0.12 | 0.8% |
| 0.24 | 3.2% |
| 0.48 | 6.9% |
| 0.96 | 11.1% |
| 1.9 | 16.4% |
| 3.9 | 22.0% |
| 7.7 | 28.8% |
| 15 | 46.2% |
| 31 | 72.2% |
| 62 | 97.0% |

Walls a distance L apart add a rate of about v/L to each mode. This is the mean conductivity with them, taking the terms between branches as unchanged, beside that of an isotopically pure crystal.

| T (K) | Large crystal | L = 10 nm | L = 30 nm | L = 100 nm | L = 1,000 nm | No isotopes |
| --- | --- | --- | --- | --- | --- | --- |
| 100 | 0.805 | 0.297 | 0.411 | 0.566 | 0.761 | 0.810 |
| 300 | 0.436 | 0.320 | 0.363 | 0.402 | 0.431 | 0.437 |
| 600 | 0.366 | 0.322 | 0.342 | 0.356 | 0.365 | 0.366 |

#### Convergence

At 300 K, as means over directions in W/(m K):

| Run | Wave vectors | Range of the constants (Å) | As particles | Between branches | Total |
| --- | --- | --- | --- | --- | --- |
| Main | 96 | 6.39 | 0.213 | 0.223 | 0.436 |
| Coarser mesh | 36 | 6.39 | 0.171 | 0.224 | 0.395 |
| Coarser mesh and shorter range | 36 | 5.24 | 0.150 | 0.225 | 0.375 |

The bar below also uses the test against r²SCAN+rVV10 that was made for the thermal expansion, in which the potential's harmonic forces were 1.00 times DFT's, and its anharmonic ones 1.01 times.

The runs' differences give an error bar on the mean at 300 K. Where the finer mesh gives more, what a mesh misses is taken to go as its spacing. The particle part goes as the harmonic constants to the power 3.5, over the square of the cubic ones, and the coherence roughly as the root of the harmonic ones. Scaling each set to match DFT's forces gives the last two rows.

| Source | Arithmetic | Change (W/(m K)) |
| --- | --- | --- |
| Mesh, carried on to an endless one | (0.436 − 0.395)/(∛(96/36) − 1) | 0.106 |
| Range of the constants | 0.375 − 0.395 | −0.020 |
| The potential against DFT, in the particle part | 0.213 × (1.01²/1.00^3.5 − 1) | 0.004 |
| The potential against DFT, in the coherence | 0.223 × (1/√1.00 − 1) | 0.000 |

The root of the sum of their squares is 0.108 W/(m K).

A finite mesh misses the longest sound waves, and relaxation times treat collisions that keep the crystal momentum as if they resisted the flow. Both tend to make the value too low, and leaving out four-phonon scattering and defects makes it too high.

### The polymorph's values

| T (K) | Mean over directions (W/(m K)) | Share from coherence between branches | Spread among orderings |
| --- | --- | --- | --- |
| 100 | 0.779 | 16% | 0.018 |
| 200 | 0.510 | 40% | 0.0038 |
| 300 | 0.437 | 54% | 0.0011 |
| 600 | 0.376 | 73% | 0.0068 |
| 900 | 0.360 | 81% | 0.0096 |

At 300 K the mean is 0.44 ± 0.12 W/(m K). That bar is the mean's alone, and covers the mesh and the range of the third-order constants, and the potential's difference from DFT. It doesn't cover the harmonic supercell's size, four-phonon scattering, the shift of frequencies with temperature or defects, which may matter more.

At 300 K ordering F3-18 conducts 0.321, 0.600 and 0.322 W/(m K) along its conventional axes a, b and c. Half of its particle part comes from mean free paths under 17 nm, and grains of 30 nm would bring the average over the orderings down to 0.368 W/(m K).

The error bar is the weighted mean of the orderings' own, which are 0.130 for ordering F3-18 and 0.108 for ordering F3-1. In ordering F3-18 a coarser mesh changes the value at 300 K by −11%, so it isn't converged to better than that. With the force constants interpolated between the supercell's own wave vectors, ordering F3-18 has imaginary modes down to 0.28i THz, which are left out of any sum that meets them. At q = (0, 0, 1/2) in the conventional cell's reciprocal axes, interpolation gives 0.28i THz, and a supercell that holds that wave vector gives 0.28 THz. So that mode is an artefact of the interpolation. With the force constants interpolated between the supercell's own wave vectors, ordering F3-1 has imaginary modes down to 0.14i THz, which are left out of any sum that meets them. At q = (0, 0, 1/2) in the conventional cell's reciprocal axes, interpolation gives 0.14i THz, and a supercell that holds that wave vector gives 0.29 THz. So that mode is an artefact of the interpolation. In ordering F3-18 46% of the rms force at 600 K isn't harmonic, so its values at that temperature and above are rough. In ordering F3-1 42% of the rms force at 600 K isn't harmonic, so its values at that temperature and above are rough. No separate long-range electric term is added to the phonons, so the splitting of longitudinal from transverse optical modes is missing at Γ and rough near it. The values are for a perfect crystal, and assume that the phase survives at each temperature.



## Powder patterns and thermal motion of polymorph F3

DFT here is VASP in r²SCAN+rVV10.

The phonons here are calculated in the learned interatomic potential that was used for the structure search.

A powder pattern is how a laboratory would recognise the phase. The lines' places follow from the cell by Bragg's law, λ = 2d sin θ, and their strengths from the structure factor F = Σ f·exp(−2π² g·U·g)·exp(2πi g·r), summed over the atoms. Here g is the reciprocal vector of length 1/d, r an atom's place, U its tensor of mean square displacements, and f its scattering strength. For X-rays f starts at the atomic number and falls with sin θ/λ, and for neutrons it's a fixed length, which doesn't grow with the atomic number. Both come from standard tables for neutral, natural atoms. The wavelength is set to λ = 1.5406 Å (copper Kα₁) throughout.

Polymorph F3 is an ensemble of orderings. Patterns were simulated for ordering F3-18 (P1, 45 atoms) and ordering F3-1 (P1, 45 atoms), which stand for 66% and 31% of its weight at 300 K, each for itself and for any uncalculated orderings that are assigned to it. The drawn pattern is their sum with those weights. Each is a periodic ordering, so disorder within a crystal isn't included.

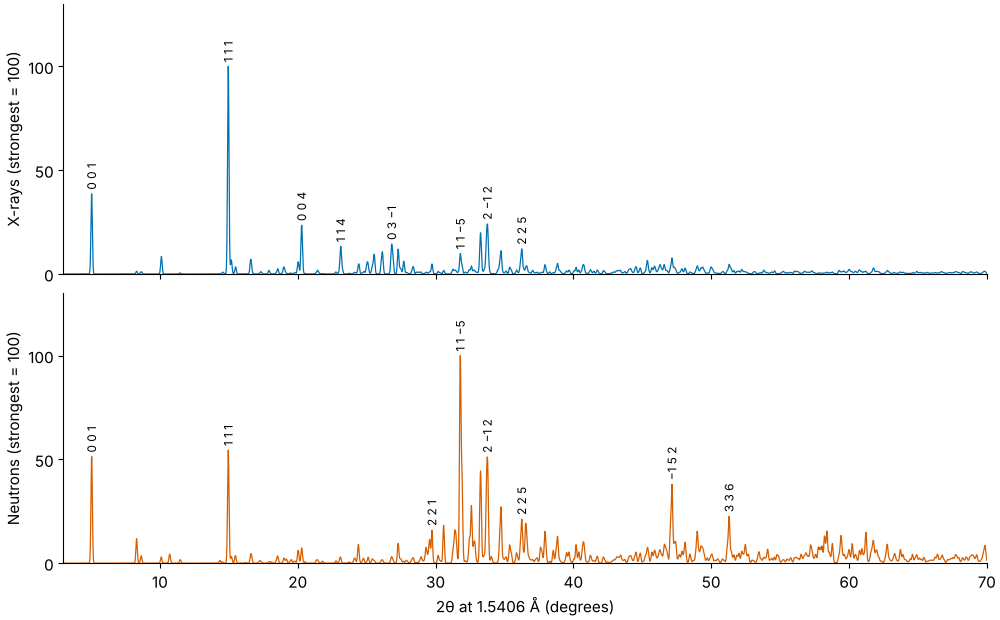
The calculated powder pattern of ordering F3-18 and ordering F3-1, added by their weights as separate crystallites, for X-rays (top) and neutrons (bottom). Lines are given a full width of 0.12°, and some strong peaks are labelled, in the conventional cell of ordering F3-18, by the reflection that adds the most at their top.

### Ordering F3-18

DFT's static cell, in P1, has a = 6.280, b = 11.175 and c = 17.911 Å, with α = 75.2°, β = 84.4° and γ = 77.0°. The thermal strain comes from the learned potential's phonons in twelve strained cells. To first order it is the elastic compliance times Σ E·γ/V, where E is a mode's energy with its zero-point part, γ its Grüneisen tensor and V the volume. At 300 K that gives 1.00%, 0.63% and 1.02% along a, b and c. The cell then has a = 6.343, b = 11.246 and c = 18.094 Å, with α = 75.5°, β = 84.5° and γ = 76.6°, which is 2.7% larger in volume. The fractional coordinates are left as DFT's.

#### Thermal motion

An atom of mass m has U = Σ E·e·e*/(m·ω²), averaged over the mesh's wave vectors and summed over the branches, where E is a mode's energy with its zero-point part and e the atom's part of its eigenvector. These come from the learned potential's harmonic phonons, on a mesh of 12×8×4. A finite mesh misses a little of the longest waves' motion. At 300 K the distinct sites have the following, in Å², with B = 8π²U for the mean.

| Element and Wyckoff letter | x | y | z | Least U | Middle | Greatest | Mean U | B |
| --- | --- | --- | --- | --- | --- | --- | --- | --- |
| Cl a | 0.1727 | 0.3378 | 0.2136 | 0.0208 | 0.0285 | 0.0400 | 0.0298 | 2.35 |
| Cl a | 0.9436 | 0.8684 | 0.6907 | 0.0184 | 0.0234 | 0.0362 | 0.0260 | 2.05 |
| Cl a | 0.4284 | 0.1145 | 0.3857 | 0.0295 | 0.0412 | 0.0721 | 0.0476 | 3.76 |
| Cl a | 0.6018 | 0.7224 | 0.9539 | 0.0169 | 0.0179 | 0.0238 | 0.0195 | 1.54 |
| Cl a | 0.3649 | 0.9281 | 0.7946 | 0.0157 | 0.0187 | 0.0264 | 0.0203 | 1.60 |
| Cl a | 0.6555 | 0.4676 | 0.1107 | 0.0169 | 0.0187 | 0.0293 | 0.0216 | 1.71 |
| Cl a | 0.8512 | 0.9849 | 0.8643 | 0.0164 | 0.0181 | 0.0281 | 0.0209 | 1.65 |
| Cl a | 0.4008 | 0.9668 | 0.6066 | 0.0195 | 0.0250 | 0.0453 | 0.0299 | 2.36 |
| Cl a | 0.9200 | 0.1379 | 0.5272 | 0.0195 | 0.0251 | 0.0599 | 0.0348 | 2.75 |
| Cl a | 0.5960 | 0.4111 | 0.3040 | 0.0205 | 0.0328 | 0.0337 | 0.0290 | 2.29 |
| Cl a | 0.1353 | 0.5950 | 0.0460 | 0.0174 | 0.0181 | 0.0186 | 0.0180 | 1.42 |
| Cl a | 0.6927 | 0.7647 | 0.3970 | 0.0186 | 0.0218 | 0.0531 | 0.0311 | 2.46 |
| Cl a | 0.2592 | 0.5496 | 0.6975 | 0.0172 | 0.0219 | 0.0294 | 0.0228 | 1.80 |
| Cl a | 0.5405 | 0.9872 | 0.2110 | 0.0215 | 0.0252 | 0.0319 | 0.0262 | 2.07 |
| Cl a | 0.9482 | 0.3869 | 0.9539 | 0.0167 | 0.0185 | 0.0248 | 0.0200 | 1.58 |
| Cl a | 0.7065 | 0.5985 | 0.7952 | 0.0154 | 0.0181 | 0.0235 | 0.0190 | 1.50 |
| Cl a | 0.9937 | 0.1309 | 0.1090 | 0.0153 | 0.0184 | 0.0291 | 0.0209 | 1.65 |
| Cl a | 0.1714 | 0.6674 | 0.8604 | 0.0155 | 0.0169 | 0.0220 | 0.0181 | 1.43 |
| Cl a | 0.6845 | 0.6758 | 0.6071 | 0.0164 | 0.0231 | 0.0319 | 0.0238 | 1.88 |
| Cl a | 0.1594 | 0.7387 | 0.5002 | 0.0172 | 0.0232 | 0.0627 | 0.0344 | 2.71 |
| Cl a | 0.9718 | 0.0273 | 0.3021 | 0.0206 | 0.0254 | 0.0395 | 0.0285 | 2.25 |
| Cl a | 0.4776 | 0.2503 | 0.0437 | 0.0166 | 0.0221 | 0.0271 | 0.0219 | 1.73 |
| Cl a | 0.8619 | 0.6755 | 0.2134 | 0.0178 | 0.0207 | 0.0277 | 0.0221 | 1.74 |
| Cl a | 0.6057 | 0.1991 | 0.6919 | 0.0204 | 0.0273 | 0.0345 | 0.0274 | 2.16 |
| Cl a | 0.0783 | 0.4593 | 0.4007 | 0.0215 | 0.0326 | 0.0465 | 0.0335 | 2.65 |
| Cl a | 0.2851 | 0.0459 | 0.9524 | 0.0157 | 0.0188 | 0.0225 | 0.0190 | 1.50 |
| Cl a | 0.0337 | 0.2564 | 0.7957 | 0.0166 | 0.0236 | 0.0276 | 0.0226 | 1.79 |
| Cl a | 0.3244 | 0.8060 | 0.1111 | 0.0169 | 0.0181 | 0.0218 | 0.0190 | 1.50 |
| Cl a | 0.4973 | 0.3250 | 0.8575 | 0.0171 | 0.0222 | 0.0250 | 0.0214 | 1.69 |
| Cl a | 0.0666 | 0.3550 | 0.6080 | 0.0220 | 0.0239 | 0.0385 | 0.0281 | 2.22 |
| Cl a | 0.5469 | 0.4514 | 0.5102 | 0.0230 | 0.0285 | 0.0611 | 0.0375 | 2.96 |
| Cl a | 0.2625 | 0.7342 | 0.3002 | 0.0168 | 0.0200 | 0.0259 | 0.0209 | 1.65 |
| Cl a | 0.8269 | 0.9095 | 0.0474 | 0.0157 | 0.0187 | 0.0200 | 0.0181 | 1.43 |
| Zn a | 0.9009 | 0.3483 | 0.5013 | 0.0221 | 0.0253 | 0.0300 | 0.0258 | 2.04 |
| Zn a | 0.0484 | 0.6645 | 0.4065 | 0.0193 | 0.0235 | 0.0372 | 0.0267 | 2.11 |
| Zn a | 0.5231 | 0.6609 | 0.5029 | 0.0189 | 0.0219 | 0.0334 | 0.0247 | 1.95 |
| Dy a | 0.1780 | 0.8306 | 0.9483 | 0.0111 | 0.0173 | 0.0208 | 0.0164 | 1.29 |
| Dy a | 0.3707 | 0.7537 | 0.7165 | 0.0120 | 0.0157 | 0.0219 | 0.0165 | 1.31 |
| Dy a | 0.9699 | 0.9011 | 0.1929 | 0.0132 | 0.0170 | 0.0258 | 0.0187 | 1.47 |
| Bi a | 0.0474 | 0.0882 | 0.6759 | 0.0145 | 0.0269 | 0.0389 | 0.0268 | 2.11 |
| Bi a | 0.5909 | 0.1924 | 0.2583 | 0.0186 | 0.0283 | 0.0337 | 0.0268 | 2.12 |
| Bi a | 0.5258 | 0.4872 | 0.9689 | 0.0140 | 0.0221 | 0.0248 | 0.0203 | 1.60 |
| Bi a | 0.8604 | 0.1519 | 0.9629 | 0.0139 | 0.0223 | 0.0283 | 0.0215 | 1.70 |
| Bi a | 0.6868 | 0.4065 | 0.7246 | 0.0149 | 0.0162 | 0.0272 | 0.0194 | 1.53 |
| Bi a | 0.2952 | 0.5550 | 0.1951 | 0.0154 | 0.0203 | 0.0296 | 0.0218 | 1.72 |

| T (K) | Mean U of Cl | Mean U of Zn | Mean U of Dy | Mean U of Bi |
| --- | --- | --- | --- | --- |
| 0 | 0.0039 | 0.0030 | 0.0016 | 0.0017 |
| 100 | 0.0093 | 0.0091 | 0.0059 | 0.0078 |
| 200 | 0.0172 | 0.0173 | 0.0115 | 0.0152 |
| 300 | 0.0253 | 0.0257 | 0.0172 | 0.0228 |
| 400 | 0.0335 | 0.0342 | 0.0229 | 0.0303 |
| 600 | 0.0500 | 0.0512 | 0.0343 | 0.0454 |
| 900 | 0.0748 | 0.0767 | 0.0514 | 0.0681 |

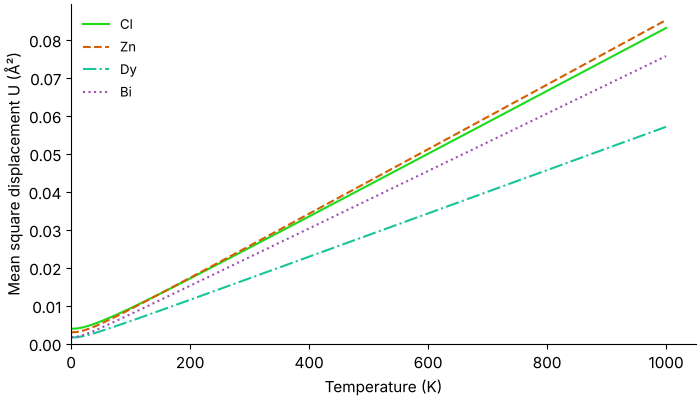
The harmonic mean square displacement along one direction in ordering F3-18, averaged over directions and over each element's atoms. What remains at 0 K is zero-point motion.

#### The strongest X-ray line, worked through

For 1 1 1, d = 5.9167 Å, so 2θ = 14.96° and sin θ/λ = 0.0845 per Å. Each element's sum is over its atoms in the calculated cell of 45, and holds their phases and thermal factors.

| Element | f (electrons) | Sum, real part | Imaginary part |
| --- | --- | --- | --- |
| Cl | 15.69 | 0.099 | −0.130 |
| Zn | 28.46 | 0.343 | −1.221 |
| Dy | 62.69 | 2.394 | −0.710 |
| Bi | 79.63 | 4.624 | −1.541 |

Adding f times each sum gives |F| = 567.5 electrons. The line's strength is |F|² times the number of equivalent reflections, 2, times the Lorentz and polarisation factor (1 + cos²2θ)/(sin²θ·cos θ) = 115.0. Neutrons have the same form without the factor 1 + cos²2θ.

#### Lines

From 2θ = 3.1° to 70°, 459 distinct reflections reach 1% of the strongest for X-rays or for neutrons. These are the 150 strongest. Reflections that overlap are listed apart.

| h k l | d (Å) | 2θ (°) | Equivalents | X-ray F (electrons) | X-ray strength (strongest = 100) | Neutron F (fm) | Neutron strength (strongest = 100) |
| --- | --- | --- | --- | --- | --- | --- | --- |
| 0 0 1 | 17.5077 | 5.04 | 2 | 159.6 | 70.8 | 35.7 | 69.7 |
| 0 1 0 | 10.6329 | 8.31 | 2 | 48.3 | 2.4 | 34.9 | 24.5 |
| 0 1 1 | 10.2156 | 8.65 | 2 | 44.3 | 1.8 | 17.7 | 5.8 |
| 0 0 2 | 8.7538 | 10.10 | 2 | 137.9 | 13.1 | 22.6 | 7.0 |
| 0 1 −1 | 8.2668 | 10.69 | 2 | 6.4 | 0.0 | 22.8 | 6.4 |
| 1 1 0 | 5.9171 | 14.96 | 2 | 484.5 | 72.9 | 74.4 | 34.8 |
| 1 1 1 | 5.9167 | 14.96 | 2 | 567.5 | 100.0 | 89.3 | 50.1 |
| 1 0 1 | 5.8888 | 15.03 | 2 | 48.0 | 0.7 | 26.5 | 4.4 |
| 0 0 3 | 5.8359 | 15.17 | 2 | 205.6 | 12.8 | 25.1 | 3.8 |
| 0 1 3 | 5.7137 | 15.50 | 2 | 152.7 | 6.7 | 26.4 | 4.1 |
| 1 1 −1 | 5.3390 | 16.59 | 2 | 149.5 | 5.6 | 24.8 | 3.1 |
| 1 1 2 | 5.3380 | 16.59 | 2 | 161.9 | 6.6 | 31.5 | 5.1 |
| 0 2 −1 | 4.7840 | 18.53 | 2 | 149.8 | 4.5 | 41.0 | 6.9 |
| 0 1 −3 | 4.6736 | 18.97 | 2 | 191.1 | 7.0 | 25.5 | 2.6 |
| 0 1 4 | 4.4305 | 20.02 | 2 | 196.0 | 6.6 | 51.1 | 9.3 |
| −1 1 2 | 4.4190 | 20.08 | 2 | 159.4 | 4.3 | 30.0 | 3.2 |
| 0 0 4 | 4.3769 | 20.27 | 2 | 517.8 | 44.6 | 61.2 | 13.0 |
| 1 1 −3 | 3.8434 | 23.12 | 2 | 325.1 | 13.4 | 6.4 | 0.1 |
| 1 1 4 | 3.8425 | 23.13 | 2 | 334.7 | 14.2 | 33.4 | 3.0 |
| 0 3 1 | 3.6444 | 24.40 | 2 | 194.1 | 4.3 | 77.6 | 14.5 |
| 1 0 4 | 3.6376 | 24.45 | 2 | 213.6 | 5.1 | 25.9 | 1.6 |
| −1 2 2 | 3.5514 | 25.05 | 2 | 292.1 | 9.1 | 15.1 | 0.5 |
| 0 3 0 | 3.5443 | 25.11 | 2 | 220.5 | 5.2 | 40.4 | 3.7 |
| 1 0 −4 | 3.5042 | 25.40 | 2 | 225.8 | 5.3 | 36.6 | 3.0 |
| 1 −2 1 | 3.4826 | 25.56 | 2 | 403.5 | 16.7 | 18.9 | 0.8 |
| 0 3 3 | 3.4052 | 26.15 | 2 | 472.0 | 21.8 | 35.4 | 2.7 |
| 0 3 −1 | 3.3252 | 26.79 | 2 | 466.9 | 20.2 | 37.8 | 2.9 |
| −1 2 3 | 3.3099 | 26.92 | 2 | 407.3 | 15.3 | 32.4 | 2.1 |
| 1 1 −4 | 3.2652 | 27.29 | 2 | 360.5 | 11.6 | 65.5 | 8.4 |
| 1 1 5 | 3.2646 | 27.30 | 2 | 383.8 | 13.1 | 68.8 | 9.2 |
| 1 −2 2 | 3.2182 | 27.70 | 2 | 319.0 | 8.8 | 19.1 | 0.7 |
| 0 3 −2 | 3.0456 | 29.30 | 2 | 112.1 | 1.0 | 96.9 | 16.0 |
| −1 2 4 | 3.0179 | 29.58 | 2 | 112.8 | 1.0 | 110.2 | 20.4 |
| 2 2 1 | 3.0016 | 29.74 | 2 | 307.4 | 7.0 | 122.7 | 25.0 |
| 1 −2 3 | 2.9212 | 30.58 | 2 | 203.6 | 2.9 | 135.9 | 29.1 |
| 0 3 5 | 2.8480 | 31.38 | 2 | 188.2 | 2.3 | 134.6 | 27.2 |
| 2 2 −1 | 2.8395 | 31.48 | 2 | 83.8 | 0.5 | 89.1 | 11.8 |
| 2 2 3 | 2.8391 | 31.49 | 2 | 129.5 | 1.1 | 85.6 | 10.9 |
| 1 1 −5 | 2.8126 | 31.79 | 2 | 391.3 | 9.9 | 261.4 | 100.0 |
| 1 1 6 | 2.8120 | 31.80 | 2 | 338.1 | 7.4 | 229.9 | 77.3 |
| 2 −1 0 | 2.8032 | 31.90 | 2 | 308.0 | 6.1 | 184.1 | 49.3 |
| 0 3 −3 | 2.7556 | 32.47 | 2 | 161.9 | 1.6 | 126.2 | 22.4 |
| 1 4 2 | 2.7436 | 32.61 | 2 | 317.8 | 6.2 | 166.7 | 38.8 |
| 1 4 1 | 2.7329 | 32.74 | 2 | 155.9 | 1.5 | 77.0 | 8.2 |
| −1 2 5 | 2.7232 | 32.86 | 2 | 145.0 | 1.3 | 107.0 | 15.8 |
| −2 1 2 | 2.6901 | 33.28 | 2 | 713.5 | 29.7 | 219.5 | 64.7 |
| 1 4 3 | 2.6888 | 33.30 | 2 | 370.4 | 8.0 | 105.7 | 15.0 |
| 1 4 0 | 2.6588 | 33.68 | 2 | 634.5 | 22.9 | 186.7 | 45.8 |
| 2 −1 2 | 2.6498 | 33.80 | 2 | 746.4 | 31.4 | 228.5 | 68.2 |
| 1 −2 4 | 2.6321 | 34.03 | 2 | 49.5 | 0.1 | 67.9 | 5.9 |
| 1 4 4 | 2.5792 | 34.75 | 2 | 690.3 | 25.3 | 215.7 | 57.7 |
| 0 3 6 | 2.5683 | 34.91 | 2 | 149.8 | 1.2 | 58.0 | 4.1 |
| −2 1 3 | 2.5529 | 35.12 | 2 | 208.3 | 2.3 | 58.7 | 4.2 |
| 1 4 −1 | 2.5354 | 35.37 | 2 | 388.4 | 7.7 | 126.3 | 19.2 |
| 0 0 7 | 2.5011 | 35.88 | 2 | 246.3 | 3.0 | 75.1 | 6.6 |
| 0 3 −4 | 2.4837 | 36.14 | 2 | 283.4 | 3.9 | 76.1 | 6.7 |
| 2 2 −3 | 2.4757 | 36.26 | 2 | 505.2 | 12.4 | 134.6 | 20.8 |
| 2 2 5 | 2.4752 | 36.26 | 2 | 554.2 | 14.9 | 141.5 | 23.0 |
| 1 1 −6 | 2.4577 | 36.53 | 2 | 93.1 | 0.4 | 78.1 | 6.9 |
| 1 1 7 | 2.4573 | 36.54 | 2 | 232.4 | 2.6 | 124.7 | 17.6 |
| −1 2 6 | 2.4513 | 36.63 | 2 | 356.8 | 6.0 | 123.7 | 17.2 |
| −2 1 4 | 2.3890 | 37.62 | 2 | 122.8 | 0.7 | 107.4 | 12.4 |
| 1 4 −2 | 2.3824 | 37.73 | 2 | 129.3 | 0.7 | 99.9 | 10.7 |
| 1 −2 5 | 2.3701 | 37.93 | 2 | 460.4 | 9.3 | 164.7 | 28.7 |
| 2 −1 4 | 2.3332 | 38.56 | 2 | 138.7 | 0.8 | 100.6 | 10.4 |
| 0 3 7 | 2.3160 | 38.85 | 2 | 464.1 | 8.9 | 162.4 | 26.7 |
| 2 2 6 | 2.2786 | 39.52 | 2 | 199.3 | 1.6 | 70.7 | 4.9 |
| 1 4 6 | 2.2709 | 39.66 | 2 | 33.8 | 0.0 | 81.3 | 6.4 |
| 0 3 −5 | 2.2414 | 40.20 | 2 | 445.1 | 7.6 | 147.9 | 20.8 |
| 1 4 −3 | 2.2177 | 40.65 | 2 | 180.9 | 1.2 | 68.5 | 4.4 |
| −1 2 7 | 2.2113 | 40.77 | 2 | 406.5 | 6.2 | 119.5 | 13.3 |
| 0 0 8 | 2.1885 | 41.22 | 2 | 267.0 | 2.6 | 77.0 | 5.4 |
| 1 −2 6 | 2.1407 | 42.18 | 2 | 325.8 | 3.7 | 82.4 | 5.9 |
| 0 3 8 | 2.0952 | 43.14 | 2 | 266.0 | 2.3 | 71.7 | 4.3 |
| 3 0 −1 | 2.0318 | 44.56 | 2 | 367.7 | 4.1 | 86.3 | 5.9 |
| 3 0 2 | 2.0186 | 44.87 | 2 | 414.9 | 5.2 | 99.9 | 7.8 |
| 3 3 2 | 1.9978 | 45.36 | 2 | 391.2 | 4.5 | 51.3 | 2.0 |
| 2 −1 6 | 1.9958 | 45.41 | 2 | 384.3 | 4.3 | 93.0 | 6.7 |
| 3 0 −2 | 1.9834 | 45.71 | 2 | 387.6 | 4.3 | 97.0 | 7.1 |
| 2 5 4 | 1.9754 | 45.90 | 2 | 477.4 | 6.5 | 112.3 | 9.5 |
| 3 0 3 | 1.9629 | 46.21 | 2 | 374.7 | 4.0 | 85.8 | 5.5 |
| 2 5 0 | 1.9595 | 46.30 | 2 | 459.9 | 5.9 | 113.0 | 9.5 |
| 1 4 8 | 1.9478 | 46.59 | 2 | 376.2 | 3.9 | 99.5 | 7.3 |
| 0 0 9 | 1.9453 | 46.65 | 2 | 333.9 | 3.1 | 120.0 | 10.6 |
| 1 −2 7 | 1.9428 | 46.72 | 2 | 64.2 | 0.1 | 94.4 | 6.5 |
| −1 5 2 | 1.9257 | 47.16 | 2 | 769.1 | 15.9 | 332.1 | 79.4 |
| −1 5 1 | 1.9183 | 47.35 | 2 | 325.9 | 2.8 | 130.9 | 12.2 |
| 3 0 −3 | 1.9149 | 47.44 | 2 | 237.0 | 1.5 | 120.7 | 10.4 |
| 0 3 9 | 1.9046 | 47.71 | 2 | 66.9 | 0.1 | 98.9 | 6.9 |
| 1 4 −5 | 1.8994 | 47.85 | 2 | 332.1 | 2.9 | 94.3 | 6.2 |
| 2 5 −1 | 1.8973 | 47.91 | 2 | 204.6 | 1.1 | 101.3 | 7.2 |
| 3 0 4 | 1.8892 | 48.12 | 2 | 257.4 | 1.7 | 115.2 | 9.2 |
| 3 2 −3 | 1.8774 | 48.45 | 2 | 217.9 | 1.2 | 78.6 | 4.2 |
| 3 3 −2 | 1.8581 | 48.98 | 2 | 411.5 | 4.2 | 172.4 | 20.1 |
| 3 3 5 | 1.8578 | 48.99 | 2 | 355.7 | 3.1 | 131.9 | 11.7 |
| 0 3 −7 | 1.8490 | 49.24 | 2 | 171.7 | 0.7 | 90.9 | 5.5 |
| 2 5 6 | 1.8463 | 49.32 | 2 | 233.9 | 1.3 | 92.4 | 5.7 |
| −2 4 1 | 1.8439 | 49.38 | 2 | 515.1 | 6.4 | 125.5 | 10.5 |
| 0 6 2 | 1.8222 | 50.01 | 2 | 427.1 | 4.3 | 64.9 | 2.7 |
| 2 5 −2 | 1.8207 | 50.06 | 2 | 125.6 | 0.4 | 80.8 | 4.2 |
| 3 3 −3 | 1.7797 | 51.30 | 2 | 394.9 | 3.5 | 168.8 | 17.8 |
| 3 3 6 | 1.7793 | 51.31 | 2 | 510.4 | 5.8 | 218.3 | 29.8 |
| 1 5 8 | 1.7778 | 51.35 | 2 | 246.8 | 1.4 | 84.9 | 4.5 |
| 0 0 10 | 1.7508 | 52.21 | 2 | 141.5 | 0.4 | 109.2 | 7.2 |
| 3 0 −5 | 1.7426 | 52.47 | 2 | 25.2 | 0.0 | 136.3 | 11.2 |
| 2 5 −3 | 1.7353 | 52.71 | 2 | 65.3 | 0.1 | 109.6 | 7.2 |
| 3 0 6 | 1.7124 | 53.47 | 2 | 166.1 | 0.6 | 128.4 | 9.6 |
| 3 3 −4 | 1.6943 | 54.08 | 2 | 42.9 | 0.0 | 114.8 | 7.6 |
| 0 3 −8 | 1.6927 | 54.14 | 2 | 17.5 | 0.0 | 88.1 | 4.4 |
| 2 5 8 | 1.6748 | 54.77 | 2 | 117.8 | 0.3 | 120.8 | 8.2 |
| −1 2 10 | 1.6715 | 54.88 | 2 | 26.6 | 0.0 | 97.7 | 5.3 |
| 1 −2 9 | 1.6265 | 56.53 | 2 | 67.2 | 0.1 | 112.6 | 6.8 |
| −2 1 9 | 1.6180 | 56.86 | 2 | 153.0 | 0.4 | 104.3 | 5.8 |
| 2 −4 4 | 1.6091 | 57.20 | 2 | 149.4 | 0.4 | 143.8 | 10.9 |
| 0 3 11 | 1.5992 | 57.59 | 2 | 19.7 | 0.0 | 100.4 | 5.2 |
| 0 6 −3 | 1.5947 | 57.77 | 2 | 208.3 | 0.7 | 172.3 | 15.3 |
| 0 0 11 | 1.5916 | 57.89 | 2 | 165.8 | 0.5 | 143.4 | 10.6 |
| −2 4 7 | 1.5833 | 58.22 | 2 | 228.2 | 0.9 | 211.3 | 22.8 |
| 2 −1 9 | 1.5791 | 58.39 | 2 | 211.4 | 0.7 | 116.9 | 6.9 |
| 4 1 1 | 1.5788 | 58.41 | 2 | 151.5 | 0.4 | 200.9 | 20.5 |
| 0 6 8 | 1.5694 | 58.79 | 2 | 219.2 | 0.8 | 186.9 | 17.6 |
| −3 3 4 | 1.5687 | 58.82 | 2 | 272.0 | 1.2 | 91.1 | 4.2 |
| 3 6 3 | 1.5544 | 59.41 | 2 | 70.9 | 0.1 | 184.8 | 16.9 |
| 1 4 11 | 1.5485 | 59.66 | 2 | 197.3 | 0.6 | 110.6 | 6.0 |
| 3 −3 3 | 1.5409 | 59.99 | 2 | 422.0 | 2.8 | 128.0 | 8.0 |
| 2 −4 5 | 1.5353 | 60.23 | 2 | 207.9 | 0.7 | 161.8 | 12.7 |
| 0 6 −4 | 1.5228 | 60.77 | 2 | 83.6 | 0.1 | 126.5 | 7.7 |
| 3 3 −6 | 1.5194 | 60.92 | 2 | 217.5 | 0.7 | 120.4 | 6.9 |
| 3 3 9 | 1.5191 | 60.94 | 2 | 242.1 | 0.9 | 102.9 | 5.0 |
| 1 7 −1 | 1.5158 | 61.09 | 2 | 375.2 | 2.1 | 120.8 | 6.9 |
| 1 4 −8 | 1.5129 | 61.22 | 2 | 221.2 | 0.7 | 145.0 | 10.0 |
| 2 2 −9 | 1.5125 | 61.23 | 2 | 176.6 | 0.5 | 130.5 | 8.1 |
| 2 2 11 | 1.5122 | 61.25 | 2 | 42.8 | 0.0 | 124.3 | 7.3 |
| −2 1 10 | 1.5026 | 61.68 | 2 | 202.8 | 0.6 | 126.0 | 7.4 |
| 4 4 2 | 1.5008 | 61.76 | 2 | 395.3 | 2.3 | 134.4 | 8.4 |
| 1 7 7 | 1.4998 | 61.81 | 2 | 427.3 | 2.7 | 136.2 | 8.7 |
| 4 4 1 | 1.4954 | 62.01 | 2 | 215.6 | 0.7 | 105.0 | 5.1 |
| 4 4 0 | 1.4793 | 62.76 | 2 | 182.8 | 0.5 | 105.9 | 5.1 |
| 4 4 4 | 1.4792 | 62.77 | 2 | 263.1 | 1.0 | 126.4 | 7.3 |
| 2 −1 10 | 1.4679 | 63.30 | 2 | 196.9 | 0.5 | 123.6 | 6.9 |
| 0 0 12 | 1.4590 | 63.74 | 2 | 221.3 | 0.7 | 167.2 | 12.5 |
| 1 4 12 | 1.4415 | 64.60 | 2 | 236.8 | 0.7 | 138.6 | 8.4 |
| −1 5 10 | 1.4319 | 65.09 | 2 | 251.7 | 0.8 | 98.7 | 4.2 |
| 1 4 −9 | 1.4097 | 66.25 | 2 | 293.9 | 1.1 | 100.7 | 4.3 |
| 2 2 −10 | 1.4063 | 66.43 | 2 | 75.6 | 0.1 | 109.0 | 5.0 |
| −2 1 11 | 1.3998 | 66.78 | 2 | 314.7 | 1.2 | 112.4 | 5.3 |
| 1 −5 7 | 1.3821 | 67.74 | 2 | 266.4 | 0.8 | 105.8 | 4.6 |
| 2 −1 11 | 1.3689 | 68.49 | 2 | 247.1 | 0.7 | 107.0 | 4.6 |
| 1 4 13 | 1.3460 | 69.82 | 2 | 243.4 | 0.7 | 104.1 | 4.3 |
| −4 2 4 | 1.3450 | 69.88 | 2 | 374.2 | 1.6 | 186.1 | 13.6 |

### Ordering F3-1

DFT's static cell, in P1, has a = 6.279, b = 11.180 and c = 17.884 Å, with α = 75.3°, β = 84.4° and γ = 76.8°. The thermal strain comes from the learned potential's phonons in twelve strained cells. To first order it is the elastic compliance times Σ E·γ/V, where E is a mode's energy with its zero-point part, γ its Grüneisen tensor and V the volume. At 300 K that gives 1.12%, 0.67% and 1.17% along a, b and c. The cell then has a = 6.349, b = 11.255 and c = 18.093 Å, with α = 75.1°, β = 84.3° and γ = 76.7°, which is 2.9% larger in volume. The fractional coordinates are left as DFT's.

#### Thermal motion

An atom of mass m has U = Σ E·e·e*/(m·ω²), averaged over the mesh's wave vectors and summed over the branches, where E is a mode's energy with its zero-point part and e the atom's part of its eigenvector. These come from the learned potential's harmonic phonons, on a mesh of 12×8×4. A finite mesh misses a little of the longest waves' motion. At 300 K the distinct sites have the following, in Å², with B = 8π²U for the mean.

| Element and Wyckoff letter | x | y | z | Least U | Middle | Greatest | Mean U | B |
| --- | --- | --- | --- | --- | --- | --- | --- | --- |
| Cl a | 0.1723 | 0.3414 | 0.2154 | 0.0225 | 0.0303 | 0.0476 | 0.0335 | 2.64 |
| Cl a | 0.9427 | 0.8660 | 0.6908 | 0.0184 | 0.0230 | 0.0362 | 0.0259 | 2.04 |
| Cl a | 0.4200 | 0.1225 | 0.3908 | 0.0303 | 0.0507 | 0.0776 | 0.0529 | 4.17 |
| Cl a | 0.6050 | 0.7201 | 0.9529 | 0.0172 | 0.0184 | 0.0233 | 0.0196 | 1.55 |
| Cl a | 0.3637 | 0.9273 | 0.7945 | 0.0159 | 0.0191 | 0.0244 | 0.0198 | 1.56 |
| Cl a | 0.6556 | 0.4632 | 0.1116 | 0.0168 | 0.0209 | 0.0295 | 0.0224 | 1.77 |
| Cl a | 0.8478 | 0.9896 | 0.8647 | 0.0159 | 0.0168 | 0.0271 | 0.0199 | 1.57 |
| Cl a | 0.4013 | 0.9617 | 0.6065 | 0.0196 | 0.0231 | 0.0464 | 0.0297 | 2.34 |
| Cl a | 0.9210 | 0.1365 | 0.5262 | 0.0191 | 0.0233 | 0.0536 | 0.0320 | 2.53 |
| Cl a | 0.6018 | 0.4126 | 0.3074 | 0.0268 | 0.0332 | 0.0415 | 0.0338 | 2.67 |
| Cl a | 0.1329 | 0.5949 | 0.0464 | 0.0162 | 0.0188 | 0.0199 | 0.0183 | 1.45 |
| Cl a | 0.6977 | 0.7669 | 0.3975 | 0.0189 | 0.0216 | 0.0524 | 0.0309 | 2.44 |
| Cl a | 0.2614 | 0.5437 | 0.7003 | 0.0176 | 0.0201 | 0.0289 | 0.0222 | 1.75 |
| Cl a | 0.5261 | 0.9944 | 0.2119 | 0.0248 | 0.0311 | 0.0354 | 0.0304 | 2.40 |
| Cl a | 0.9470 | 0.3806 | 0.9518 | 0.0167 | 0.0185 | 0.0230 | 0.0194 | 1.53 |
| Cl a | 0.7069 | 0.5938 | 0.7955 | 0.0150 | 0.0180 | 0.0253 | 0.0194 | 1.53 |
| Cl a | 0.9915 | 0.1413 | 0.1062 | 0.0189 | 0.0240 | 0.0309 | 0.0246 | 1.95 |
| Cl a | 0.1698 | 0.6684 | 0.8611 | 0.0149 | 0.0167 | 0.0232 | 0.0183 | 1.44 |
| Cl a | 0.6851 | 0.6713 | 0.6081 | 0.0158 | 0.0228 | 0.0314 | 0.0233 | 1.84 |
| Cl a | 0.1614 | 0.7383 | 0.5013 | 0.0167 | 0.0218 | 0.0610 | 0.0331 | 2.62 |
| Cl a | 0.9683 | 0.0359 | 0.3071 | 0.0210 | 0.0325 | 0.0454 | 0.0329 | 2.60 |
| Cl a | 0.4936 | 0.2416 | 0.0382 | 0.0164 | 0.0196 | 0.0252 | 0.0204 | 1.61 |
| Cl a | 0.8597 | 0.6692 | 0.2135 | 0.0206 | 0.0246 | 0.0313 | 0.0255 | 2.02 |
| Cl a | 0.6074 | 0.1974 | 0.6903 | 0.0208 | 0.0259 | 0.0312 | 0.0260 | 2.05 |
| Cl a | 0.0780 | 0.4584 | 0.4023 | 0.0199 | 0.0313 | 0.0433 | 0.0315 | 2.49 |
| Cl a | 0.2734 | 0.0481 | 0.9520 | 0.0153 | 0.0177 | 0.0225 | 0.0185 | 1.46 |
| Cl a | 0.0343 | 0.2531 | 0.7975 | 0.0160 | 0.0188 | 0.0261 | 0.0203 | 1.60 |
| Cl a | 0.3306 | 0.8044 | 0.1068 | 0.0175 | 0.0193 | 0.0230 | 0.0200 | 1.58 |
| Cl a | 0.5118 | 0.3144 | 0.8575 | 0.0169 | 0.0180 | 0.0254 | 0.0201 | 1.59 |
| Cl a | 0.0681 | 0.3519 | 0.6090 | 0.0203 | 0.0223 | 0.0372 | 0.0266 | 2.10 |
| Cl a | 0.5465 | 0.4508 | 0.5117 | 0.0223 | 0.0279 | 0.0535 | 0.0346 | 2.73 |
| Cl a | 0.2789 | 0.7249 | 0.3028 | 0.0163 | 0.0212 | 0.0274 | 0.0216 | 1.71 |
| Cl a | 0.8213 | 0.9201 | 0.0438 | 0.0164 | 0.0189 | 0.0211 | 0.0188 | 1.48 |
| Zn a | 0.8997 | 0.3472 | 0.5014 | 0.0203 | 0.0238 | 0.0293 | 0.0245 | 1.93 |
| Zn a | 0.0533 | 0.6646 | 0.4061 | 0.0189 | 0.0239 | 0.0349 | 0.0259 | 2.05 |
| Zn a | 0.5255 | 0.6612 | 0.5015 | 0.0186 | 0.0209 | 0.0329 | 0.0241 | 1.91 |
| Dy a | 0.1804 | 0.8312 | 0.9500 | 0.0100 | 0.0163 | 0.0204 | 0.0156 | 1.23 |
| Dy a | 0.3700 | 0.7502 | 0.7181 | 0.0116 | 0.0156 | 0.0224 | 0.0166 | 1.31 |
| Dy a | 0.8512 | 0.1566 | 0.9522 | 0.0103 | 0.0176 | 0.0215 | 0.0165 | 1.30 |
| Bi a | 0.0489 | 0.0848 | 0.6747 | 0.0139 | 0.0259 | 0.0345 | 0.0248 | 1.96 |
| Bi a | 0.5809 | 0.2059 | 0.2640 | 0.0172 | 0.0298 | 0.0396 | 0.0289 | 2.28 |
| Bi a | 0.5296 | 0.4844 | 0.9728 | 0.0119 | 0.0191 | 0.0243 | 0.0184 | 1.46 |
| Bi a | 0.9518 | 0.9215 | 0.1901 | 0.0141 | 0.0198 | 0.0314 | 0.0218 | 1.72 |
| Bi a | 0.6897 | 0.4053 | 0.7221 | 0.0139 | 0.0161 | 0.0264 | 0.0188 | 1.48 |
| Bi a | 0.2801 | 0.5681 | 0.1950 | 0.0148 | 0.0171 | 0.0280 | 0.0200 | 1.58 |

| T (K) | Mean U of Cl | Mean U of Zn | Mean U of Dy | Mean U of Bi |
| --- | --- | --- | --- | --- |
| 0 | 0.0039 | 0.0029 | 0.0016 | 0.0017 |
| 100 | 0.0095 | 0.0088 | 0.0056 | 0.0075 |
| 200 | 0.0174 | 0.0167 | 0.0109 | 0.0148 |
| 300 | 0.0256 | 0.0248 | 0.0162 | 0.0221 |
| 400 | 0.0340 | 0.0330 | 0.0216 | 0.0294 |
| 600 | 0.0507 | 0.0494 | 0.0323 | 0.0441 |
| 900 | 0.0759 | 0.0740 | 0.0484 | 0.0661 |

#### The strongest X-ray line, worked through

For 1 1 1, d = 5.9238 Å, so 2θ = 14.94° and sin θ/λ = 0.0844 per Å. Each element's sum is over its atoms in the calculated cell of 45, and holds their phases and thermal factors.

| Element | f (electrons) | Sum, real part | Imaginary part |
| --- | --- | --- | --- |
| Cl | 15.69 | 0.058 | −0.188 |
| Zn | 28.46 | 0.317 | −1.204 |
| Dy | 62.69 | 2.438 | −1.321 |
| Bi | 79.64 | 4.522 | −0.946 |

Adding f times each sum gives |F| = 558.2 electrons. The line's strength is |F|² times the number of equivalent reflections, 2, times the Lorentz and polarisation factor (1 + cos²2θ)/(sin²θ·cos θ) = 115.3. Neutrons have the same form without the factor 1 + cos²2θ.

#### Lines

From 2θ = 3.1° to 70°, 419 distinct reflections reach 1% of the strongest for X-rays or for neutrons. These are the 150 strongest. Reflections that overlap are listed apart.

| h k l | d (Å) | 2θ (°) | Equivalents | X-ray F (electrons) | X-ray strength (strongest = 100) | Neutron F (fm) | Neutron strength (strongest = 100) |
| --- | --- | --- | --- | --- | --- | --- | --- |
| 0 0 1 | 17.4662 | 5.06 | 2 | 141.5 | 57.2 | 45.0 | 100.0 |
| 0 1 0 | 10.6279 | 8.31 | 2 | 44.5 | 2.1 | 18.4 | 6.2 |
| 0 1 1 | 10.2502 | 8.62 | 2 | 47.6 | 2.2 | 17.9 | 5.4 |
| 0 0 2 | 8.7331 | 10.12 | 2 | 161.3 | 18.4 | 2.8 | 0.1 |
| 0 1 −1 | 8.2353 | 10.73 | 2 | 20.1 | 0.3 | 28.7 | 9.1 |
| 1 1 1 | 5.9238 | 14.94 | 2 | 558.2 | 100.0 | 90.9 | 47.2 |
| 1 1 0 | 5.9110 | 14.98 | 2 | 485.8 | 75.4 | 80.4 | 36.8 |
| 0 0 3 | 5.8221 | 15.21 | 2 | 187.6 | 10.9 | 37.7 | 7.8 |
| 0 1 3 | 5.7246 | 15.47 | 2 | 120.6 | 4.4 | 41.6 | 9.3 |
| 1 1 2 | 5.3506 | 16.55 | 2 | 183.0 | 8.7 | 14.6 | 1.0 |
| 1 1 −1 | 5.3225 | 16.64 | 2 | 165.9 | 7.1 | 20.0 | 1.9 |
| 0 2 −1 | 4.7717 | 18.58 | 2 | 163.2 | 5.5 | 29.6 | 3.3 |
| 0 1 −3 | 4.6527 | 19.06 | 2 | 194.4 | 7.4 | 25.3 | 2.3 |
| 0 1 4 | 4.4348 | 20.01 | 2 | 220.2 | 8.6 | 38.6 | 4.8 |
| −1 1 2 | 4.4279 | 20.04 | 2 | 155.2 | 4.2 | 24.2 | 1.9 |
| 0 0 4 | 4.3666 | 20.32 | 2 | 502.1 | 43.0 | 60.7 | 11.5 |
| 1 1 4 | 3.8500 | 23.08 | 2 | 312.2 | 12.8 | 37.1 | 3.4 |
| 1 1 −3 | 3.8257 | 23.23 | 2 | 308.2 | 12.3 | 11.0 | 0.3 |
| −1 2 1 | 3.6909 | 24.09 | 2 | 133.2 | 2.1 | 47.5 | 5.1 |
| 0 3 1 | 3.6486 | 24.38 | 2 | 181.3 | 3.8 | 71.3 | 11.2 |
| 1 0 4 | 3.6387 | 24.44 | 2 | 225.6 | 5.9 | 21.4 | 1.0 |
| −1 2 2 | 3.5624 | 24.98 | 2 | 332.3 | 12.3 | 24.5 | 1.3 |
| 0 3 0 | 3.5426 | 25.12 | 2 | 133.9 | 2.0 | 43.8 | 4.0 |
| 1 0 −4 | 3.4959 | 25.46 | 2 | 246.5 | 6.5 | 35.4 | 2.5 |
| 1 −2 1 | 3.4861 | 25.53 | 2 | 353.6 | 13.3 | 17.0 | 0.6 |
| 0 3 3 | 3.4167 | 26.06 | 2 | 482.7 | 23.7 | 46.6 | 4.2 |
| −1 2 3 | 3.3195 | 26.84 | 2 | 360.8 | 12.4 | 35.1 | 2.3 |
| 0 3 −1 | 3.3186 | 26.84 | 2 | 482.4 | 22.2 | 46.8 | 4.0 |
| 1 1 5 | 3.2692 | 27.26 | 2 | 386.0 | 13.8 | 79.4 | 11.2 |
| 1 1 −4 | 3.2501 | 27.42 | 2 | 347.4 | 11.0 | 60.2 | 6.4 |
| 1 2 −3 | 3.2231 | 27.65 | 2 | 215.3 | 4.2 | 36.3 | 2.3 |
| 1 −2 2 | 3.2181 | 27.70 | 2 | 354.2 | 11.2 | 22.1 | 0.8 |
| 0 3 4 | 3.1502 | 28.31 | 2 | 143.5 | 1.8 | 49.2 | 4.0 |
| 0 3 −2 | 3.0363 | 29.39 | 2 | 141.7 | 1.6 | 93.0 | 13.3 |
| −1 2 4 | 3.0254 | 29.50 | 2 | 122.6 | 1.2 | 106.3 | 17.3 |
| 2 2 1 | 3.0021 | 29.74 | 2 | 309.5 | 7.4 | 123.8 | 23.1 |
| 1 −2 3 | 2.9187 | 30.61 | 2 | 173.9 | 2.2 | 138.9 | 27.5 |
| 0 3 5 | 2.8580 | 31.27 | 2 | 235.6 | 3.8 | 140.5 | 27.0 |
| 2 2 3 | 2.8447 | 31.42 | 2 | 162.6 | 1.8 | 83.6 | 9.5 |
| 2 2 −1 | 2.8334 | 31.55 | 2 | 116.8 | 0.9 | 86.7 | 10.1 |
| 1 1 6 | 2.8147 | 31.77 | 2 | 340.7 | 7.7 | 226.8 | 68.4 |
| 2 −1 0 | 2.8094 | 31.83 | 2 | 361.7 | 8.7 | 192.9 | 49.3 |
| 1 1 −5 | 2.7997 | 31.94 | 2 | 377.6 | 9.4 | 267.1 | 93.9 |
| 1 4 2 | 2.7455 | 32.59 | 2 | 258.8 | 4.2 | 157.6 | 31.5 |
| 0 3 −3 | 2.7451 | 32.59 | 2 | 205.0 | 2.6 | 125.3 | 19.9 |
| 1 4 1 | 2.7311 | 32.77 | 2 | 161.6 | 1.6 | 75.5 | 7.1 |
| −1 2 5 | 2.7286 | 32.80 | 2 | 114.5 | 0.8 | 91.4 | 10.5 |
| −2 1 2 | 2.6945 | 33.22 | 2 | 711.6 | 30.6 | 219.8 | 59.1 |
| 1 4 3 | 2.6938 | 33.23 | 2 | 437.2 | 11.5 | 125.4 | 19.2 |
| 2 2 −2 | 2.6613 | 33.65 | 2 | 204.2 | 2.4 | 58.1 | 4.0 |
| 2 −1 2 | 2.6548 | 33.73 | 2 | 748.4 | 32.7 | 230.2 | 63.0 |
| 1 4 0 | 2.6534 | 33.75 | 2 | 595.6 | 20.7 | 181.6 | 39.2 |
| 0 2 −5 | 2.6398 | 33.93 | 2 | 281.4 | 4.6 | 35.0 | 1.4 |
| 1 −2 4 | 2.6282 | 34.09 | 2 | 44.5 | 0.1 | 62.2 | 4.5 |
| 1 4 4 | 2.5862 | 34.66 | 2 | 642.8 | 22.8 | 207.4 | 48.7 |
| 1 4 −1 | 2.5274 | 35.49 | 2 | 439.1 | 10.1 | 141.8 | 21.8 |
| 0 0 7 | 2.4952 | 35.96 | 2 | 202.1 | 2.1 | 82.6 | 7.2 |
| 2 2 5 | 2.4813 | 36.17 | 2 | 540.8 | 14.7 | 141.5 | 20.9 |
| 0 3 −4 | 2.4732 | 36.29 | 2 | 221.9 | 2.5 | 81.7 | 6.9 |
| 2 2 −3 | 2.4664 | 36.40 | 2 | 499.1 | 12.3 | 133.2 | 18.3 |
| 1 1 7 | 2.4586 | 36.52 | 2 | 227.4 | 2.5 | 126.0 | 16.3 |
| −1 2 6 | 2.4549 | 36.57 | 2 | 362.8 | 6.4 | 135.4 | 18.8 |
| 1 1 −6 | 2.4468 | 36.70 | 2 | 53.2 | 0.1 | 74.5 | 5.7 |
| 1 4 5 | 2.4414 | 36.78 | 2 | 153.1 | 1.1 | 70.0 | 5.0 |
| −2 1 4 | 2.3905 | 37.60 | 2 | 110.3 | 0.6 | 90.5 | 8.0 |
| 1 4 −2 | 2.3727 | 37.89 | 2 | 140.2 | 0.9 | 86.0 | 7.1 |
| 1 −2 5 | 2.3655 | 38.01 | 2 | 400.8 | 7.2 | 159.9 | 24.4 |
| 2 −1 4 | 2.3357 | 38.51 | 2 | 135.0 | 0.8 | 94.5 | 8.3 |
| 0 3 7 | 2.3223 | 38.74 | 2 | 442.7 | 8.5 | 159.3 | 23.4 |
| 2 2 6 | 2.2841 | 39.42 | 2 | 177.6 | 1.3 | 70.9 | 4.5 |
| 1 4 6 | 2.2787 | 39.52 | 2 | 70.6 | 0.2 | 85.7 | 6.5 |
| 0 3 −5 | 2.2314 | 40.39 | 2 | 438.7 | 7.6 | 150.6 | 19.4 |
| −2 1 5 | 2.2170 | 40.66 | 2 | 210.6 | 1.7 | 79.2 | 5.3 |
| −1 2 7 | 2.2134 | 40.73 | 2 | 391.6 | 5.9 | 119.7 | 12.1 |
| 1 4 −3 | 2.2072 | 40.85 | 2 | 141.5 | 0.8 | 83.7 | 5.9 |
| 0 0 8 | 2.1833 | 41.32 | 2 | 251.2 | 2.4 | 77.9 | 5.0 |
| 1 −2 6 | 2.1358 | 42.28 | 2 | 346.2 | 4.3 | 86.9 | 6.0 |
| 0 3 8 | 2.1001 | 43.04 | 2 | 239.3 | 2.0 | 74.8 | 4.3 |
| 3 0 −1 | 2.0340 | 44.51 | 2 | 389.2 | 4.8 | 92.8 | 6.2 |
| 3 0 2 | 2.0226 | 44.77 | 2 | 375.7 | 4.4 | 99.2 | 7.0 |
| 3 3 2 | 1.9988 | 45.33 | 2 | 389.8 | 4.6 | 57.2 | 2.3 |
| 2 −1 6 | 1.9963 | 45.40 | 2 | 348.7 | 3.7 | 85.2 | 5.1 |
| 3 0 −2 | 1.9846 | 45.68 | 2 | 358.4 | 3.8 | 93.8 | 6.1 |
| 2 5 4 | 1.9783 | 45.83 | 2 | 500.3 | 7.4 | 115.8 | 9.2 |
| 3 0 3 | 1.9669 | 46.11 | 2 | 400.4 | 4.7 | 92.5 | 5.8 |
| 2 5 0 | 1.9551 | 46.41 | 2 | 484.2 | 6.7 | 118.5 | 9.4 |
| 1 4 8 | 1.9541 | 46.43 | 2 | 342.1 | 3.4 | 94.5 | 6.0 |
| 0 0 9 | 1.9407 | 46.77 | 2 | 347.3 | 3.4 | 123.4 | 10.1 |
| 1 1 −8 | 1.9403 | 46.78 | 2 | 329.0 | 3.1 | 81.2 | 4.4 |
| 1 −2 7 | 1.9380 | 46.84 | 2 | 75.6 | 0.2 | 111.4 | 8.2 |
| −1 5 2 | 1.9301 | 47.04 | 2 | 710.5 | 14.1 | 323.5 | 68.6 |
| −1 5 1 | 1.9214 | 47.27 | 2 | 434.8 | 5.2 | 160.8 | 16.8 |
| 3 0 −3 | 1.9151 | 47.43 | 2 | 261.2 | 1.9 | 136.1 | 12.0 |
| 0 3 9 | 1.9082 | 47.62 | 2 | 57.7 | 0.1 | 109.0 | 7.6 |
| 3 0 4 | 1.8930 | 48.02 | 2 | 252.4 | 1.7 | 106.6 | 7.2 |
| 2 5 −1 | 1.8914 | 48.07 | 2 | 184.5 | 0.9 | 106.8 | 7.2 |
| 1 4 −5 | 1.8892 | 48.13 | 2 | 355.3 | 3.3 | 99.9 | 6.3 |
| 3 3 5 | 1.8617 | 48.88 | 2 | 360.7 | 3.3 | 145.0 | 12.9 |
| 3 3 −2 | 1.8534 | 49.11 | 2 | 398.2 | 4.0 | 170.5 | 17.7 |
| 2 5 6 | 1.8513 | 49.18 | 2 | 201.2 | 1.0 | 82.8 | 4.2 |
| −2 4 1 | 1.8485 | 49.26 | 2 | 542.2 | 7.4 | 127.7 | 9.9 |
| 0 3 −7 | 1.8406 | 49.48 | 2 | 199.5 | 1.0 | 104.9 | 6.6 |
| 0 6 2 | 1.8243 | 49.95 | 2 | 477.8 | 5.6 | 76.8 | 3.5 |
| 2 5 −2 | 1.8136 | 50.27 | 2 | 100.1 | 0.2 | 95.2 | 5.3 |
| 1 5 8 | 1.7840 | 51.16 | 2 | 275.5 | 1.8 | 90.3 | 4.6 |
| 3 3 6 | 1.7835 | 51.18 | 2 | 485.8 | 5.4 | 209.4 | 25.0 |
| 3 3 −3 | 1.7742 | 51.47 | 2 | 407.1 | 3.8 | 177.9 | 17.8 |
| 0 0 10 | 1.7466 | 52.34 | 2 | 162.9 | 0.6 | 100.0 | 5.5 |
| 3 0 −5 | 1.7412 | 52.51 | 2 | 24.9 | 0.0 | 131.9 | 9.5 |
| 2 5 −3 | 1.7276 | 52.96 | 2 | 53.5 | 0.1 | 100.6 | 5.4 |
| 3 0 6 | 1.7152 | 53.37 | 2 | 105.2 | 0.2 | 132.1 | 9.3 |
| 3 3 7 | 1.6981 | 53.95 | 2 | 107.9 | 0.2 | 94.9 | 4.7 |
| 3 3 −4 | 1.6883 | 54.29 | 2 | 51.4 | 0.1 | 94.0 | 4.6 |
| 2 5 8 | 1.6801 | 54.58 | 2 | 109.4 | 0.2 | 118.0 | 7.1 |
| 1 −2 9 | 1.6221 | 56.70 | 2 | 79.3 | 0.1 | 111.1 | 6.0 |
| −2 1 9 | 1.6161 | 56.93 | 2 | 146.2 | 0.4 | 123.4 | 7.3 |
| 2 −4 4 | 1.6091 | 57.20 | 2 | 152.7 | 0.4 | 134.9 | 8.7 |
| 0 6 −3 | 1.5906 | 57.93 | 2 | 211.5 | 0.8 | 174.3 | 14.2 |
| 0 0 11 | 1.5878 | 58.04 | 2 | 124.4 | 0.3 | 154.7 | 11.1 |
| −2 4 7 | 1.5876 | 58.05 | 2 | 253.9 | 1.1 | 223.7 | 23.3 |
| 4 1 1 | 1.5808 | 58.33 | 2 | 142.9 | 0.3 | 194.3 | 17.4 |
| 2 −1 9 | 1.5781 | 58.44 | 2 | 153.9 | 0.4 | 115.4 | 6.1 |
| 0 6 8 | 1.5751 | 58.56 | 2 | 188.5 | 0.6 | 178.8 | 14.7 |
| −3 3 4 | 1.5724 | 58.66 | 2 | 306.9 | 1.6 | 101.4 | 4.7 |
| 3 6 3 | 1.5545 | 59.41 | 2 | 108.1 | 0.2 | 180.0 | 14.5 |
| 1 4 11 | 1.5523 | 59.50 | 2 | 163.3 | 0.4 | 113.2 | 5.7 |
| 3 −3 3 | 1.5433 | 59.88 | 2 | 357.9 | 2.1 | 124.8 | 6.9 |
| 2 −4 5 | 1.5346 | 60.26 | 2 | 247.5 | 1.0 | 175.1 | 13.5 |
| 3 3 9 | 1.5227 | 60.78 | 2 | 202.0 | 0.6 | 99.0 | 4.3 |
| 0 6 −4 | 1.5181 | 60.98 | 2 | 62.8 | 0.1 | 130.4 | 7.3 |
| 2 2 11 | 1.5139 | 61.17 | 2 | 39.6 | 0.0 | 124.6 | 6.7 |
| 3 3 −6 | 1.5131 | 61.21 | 2 | 208.0 | 0.7 | 129.0 | 7.1 |
| 1 7 −1 | 1.5124 | 61.24 | 2 | 346.9 | 1.8 | 120.1 | 6.2 |
| 2 2 −9 | 1.5055 | 61.55 | 2 | 175.1 | 0.5 | 137.4 | 8.0 |
| 1 4 −8 | 1.5046 | 61.59 | 2 | 171.7 | 0.4 | 137.7 | 8.1 |
| 1 7 7 | 1.5044 | 61.60 | 2 | 378.4 | 2.2 | 122.3 | 6.4 |
| 4 4 2 | 1.5010 | 61.75 | 2 | 410.8 | 2.5 | 136.5 | 7.9 |
| −2 1 10 | 1.5006 | 61.77 | 2 | 217.8 | 0.7 | 125.3 | 6.6 |
| 4 4 1 | 1.4947 | 62.04 | 2 | 195.1 | 0.6 | 113.0 | 5.4 |
| 4 4 4 | 1.4809 | 62.68 | 2 | 255.8 | 1.0 | 121.7 | 6.1 |
| 4 4 0 | 1.4778 | 62.83 | 2 | 188.3 | 0.5 | 118.2 | 5.8 |
| 2 −1 10 | 1.4667 | 63.36 | 2 | 197.1 | 0.6 | 134.8 | 7.4 |
| 0 0 12 | 1.4555 | 63.91 | 2 | 225.3 | 0.7 | 160.0 | 10.3 |
| 1 4 12 | 1.4446 | 64.45 | 2 | 263.1 | 1.0 | 147.0 | 8.6 |
| 3 3 10 | 1.4384 | 64.76 | 2 | 232.0 | 0.7 | 100.3 | 4.0 |
| −1 5 10 | 1.4361 | 64.88 | 2 | 259.3 | 0.9 | 102.0 | 4.1 |
| 1 4 −9 | 1.4020 | 66.65 | 2 | 304.1 | 1.2 | 106.3 | 4.3 |
| −2 1 11 | 1.3977 | 66.89 | 2 | 314.7 | 1.3 | 117.5 | 5.2 |
| 1 −5 7 | 1.3782 | 67.96 | 2 | 296.5 | 1.1 | 116.0 | 5.0 |
| −4 2 4 | 1.3473 | 69.74 | 2 | 371.3 | 1.6 | 184.1 | 12.1 |

### Limits

As a test, six supercells were drawn from the harmonic phonons' own distribution of displacements, with zero-point motion. This is the rms force that the harmonic constants miss in them, as a share of the whole, at the first of 100, 300 and 600 K where it passes 40%. The test's supercell is smaller than the phonons', and has harmonic constants of its own. A large share need not shift an element's mean frequency much.

| T (K) | All atoms of ordering F3-18 | Cl | Zn | Dy | Bi |
| --- | --- | --- | --- | --- | --- |
| 600 | 46% | 44% | 44% | 44% | 51% |

| T (K) | All atoms of ordering F3-1 | Cl | Zn | Dy | Bi |
| --- | --- | --- | --- | --- | --- |
| 600 | 42% | 42% | 43% | 36% | 44% |

Texture, absorption, anomalous scattering and diffuse scattering are left out. Each ordering is periodic, so lines that come only from its order would be weaker, broader or absent in a disordered sample. Neutrons are strongly absorbed by natural Dy, and that absorption is left out. With the force constants interpolated between the supercell's own wave vectors, ordering F3-18 has imaginary modes down to 0.28i THz, which are left out of any sum that meets them. At q = (0, 0, 1/2) in the conventional cell's reciprocal axes, interpolation gives 0.28i THz, and a supercell that holds that wave vector gives 0.28 THz. So that mode is an artefact of the interpolation. With the force constants interpolated between the supercell's own wave vectors, ordering F3-1 has imaginary modes down to 0.14i THz, which are left out of any sum that meets them. At q = (0, 0, 1/2) in the conventional cell's reciprocal axes, interpolation gives 0.14i THz, and a supercell that holds that wave vector gives 0.29 THz. So that mode is an artefact of the interpolation. In ordering F3-18 46% of the rms force at 600 K isn't harmonic, so its values at that temperature and above are rough. In ordering F3-1 42% of the rms force at 600 K isn't harmonic, so its values at that temperature and above are rough. No separate long-range electric term is added to the phonons, so the splitting of longitudinal from transverse optical modes is missing at Γ and rough near it.

The expansion behind the warm cell proved to hang on the size of the strains used to find it, so that cell and its lines' angles are rough.

## Local structure and the atoms' vibrations of polymorph F3

The phonons here are calculated in the learned interatomic potential that was used for the structure search.

Total scattering and X-ray absorption fine structure see distances between atoms, blurred by vibration. Neighbours tend to move together, so the blur is less than their separate motions would give. For two atoms joined by the unit vector d, the mean square relative displacement is σ² = d·U₁·d + d·U₂·d − 2⟨(d·u₁)(d·u₂)⟩, where U is an atom's own mean square displacement and the last term is summed over all the phonons with their phases.

Polymorph F3 is an ensemble of orderings. This covers ordering F3-18 (P1, 45 atoms) and ordering F3-1 (P1, 45 atoms), which stand for 66% and 31% of its weight at 300 K, each for itself and for any uncalculated orderings that are assigned to it.

### Ordering F3-18

The phonons are the learned potential's, from a supercell of 1665 atoms and a mesh of 12×8×4 wave vectors. Distances are those of its static structure, with no thermal expansion.

#### Near contacts

Each row is a set of contacts that symmetry makes equal, in the first shell of its two elements. Two elements are listed if their shortest distance is within 1.25 times the larger of their nearest-neighbour distances. A shell ends at the widest gap in their distances that begins within 1.35 times the shortest. σ² is in Å². The last column is the share of the two atoms' separate motion at 300 K that their moving together removes.

| Pair | Length (Å) | In the primitive cell | σ² at 20 K | σ² at 100 K | σ² at 200 K | σ² at 300 K | σ² at 450 K | σ² at 600 K | Correlation |
| --- | --- | --- | --- | --- | --- | --- | --- | --- | --- |
| Zn–Cl | 2.257 | 1 | 0.0024 | 0.0026 | 0.0032 | 0.0041 | 0.0058 | 0.0075 | 89% |
| Zn–Cl | 2.261 | 1 | 0.0025 | 0.0027 | 0.0034 | 0.0045 | 0.0063 | 0.0082 | 90% |
| Zn–Cl | 2.263 | 1 | 0.0025 | 0.0026 | 0.0034 | 0.0044 | 0.0061 | 0.0079 | 90% |
| Zn–Cl | 2.263 | 1 | 0.0025 | 0.0027 | 0.0035 | 0.0045 | 0.0063 | 0.0082 | 90% |
| Zn–Cl | 2.266 | 1 | 0.0025 | 0.0027 | 0.0035 | 0.0046 | 0.0064 | 0.0083 | 91% |
| Zn–Cl | 2.274 | 1 | 0.0026 | 0.0028 | 0.0037 | 0.0049 | 0.0069 | 0.0090 | 91% |
| Zn–Cl | 2.276 | 1 | 0.0026 | 0.0028 | 0.0036 | 0.0048 | 0.0067 | 0.0087 | 89% |
| Zn–Cl | 2.279 | 1 | 0.0027 | 0.0028 | 0.0037 | 0.0048 | 0.0068 | 0.0088 | 92% |
| Zn–Cl | 2.288 | 1 | 0.0027 | 0.0029 | 0.0038 | 0.0050 | 0.0071 | 0.0092 | 86% |
| Zn–Cl | 2.290 | 1 | 0.0027 | 0.0030 | 0.0040 | 0.0054 | 0.0076 | 0.0099 | 88% |
| Zn–Cl | 2.293 | 1 | 0.0028 | 0.0030 | 0.0039 | 0.0052 | 0.0074 | 0.0096 | 93% |
| Zn–Cl | 2.294 | 1 | 0.0027 | 0.0030 | 0.0039 | 0.0052 | 0.0073 | 0.0095 | 92% |
| Dy–Cl | 2.623 | 1 | 0.0026 | 0.0031 | 0.0044 | 0.0061 | 0.0088 | 0.0115 | 83% |
| Dy–Cl | 2.656 | 1 | 0.0027 | 0.0032 | 0.0048 | 0.0066 | 0.0096 | 0.0126 | 79% |
| Dy–Cl | 2.658 | 1 | 0.0028 | 0.0033 | 0.0049 | 0.0068 | 0.0099 | 0.0130 | 81% |
| Dy–Cl | 2.659 | 1 | 0.0026 | 0.0030 | 0.0044 | 0.0060 | 0.0087 | 0.0114 | 81% |
| Dy–Cl | 2.661 | 1 | 0.0027 | 0.0032 | 0.0047 | 0.0066 | 0.0095 | 0.0125 | 79% |
| Dy–Cl | 2.664 | 1 | 0.0030 | 0.0039 | 0.0060 | 0.0085 | 0.0123 | 0.0163 | 80% |
| Dy–Cl | 2.680 | 1 | 0.0029 | 0.0037 | 0.0056 | 0.0079 | 0.0115 | 0.0152 | 76% |
| Dy–Cl | 2.686 | 1 | 0.0028 | 0.0033 | 0.0049 | 0.0068 | 0.0098 | 0.0128 | 78% |
| Dy–Cl | 2.688 | 1 | 0.0030 | 0.0038 | 0.0059 | 0.0082 | 0.0120 | 0.0158 | 78% |
| Dy–Cl | 2.688 | 1 | 0.0028 | 0.0033 | 0.0049 | 0.0068 | 0.0099 | 0.0130 | 78% |
| Dy–Cl | 2.695 | 1 | 0.0029 | 0.0036 | 0.0054 | 0.0076 | 0.0110 | 0.0145 | 78% |
| Dy–Cl | 2.718 | 1 | 0.0032 | 0.0040 | 0.0063 | 0.0089 | 0.0129 | 0.0170 | 77% |
| Dy–Cl | 2.737 | 1 | 0.0033 | 0.0044 | 0.0070 | 0.0100 | 0.0146 | 0.0193 | 72% |
| Dy–Cl | 2.749 | 1 | 0.0032 | 0.0040 | 0.0063 | 0.0088 | 0.0129 | 0.0170 | 75% |
| Dy–Cl | 2.750 | 1 | 0.0031 | 0.0039 | 0.0061 | 0.0085 | 0.0124 | 0.0164 | 75% |
| Dy–Cl | 2.771 | 1 | 0.0032 | 0.0040 | 0.0063 | 0.0089 | 0.0130 | 0.0172 | 75% |
| Dy–Cl | 2.792 | 1 | 0.0032 | 0.0044 | 0.0070 | 0.0099 | 0.0145 | 0.0192 | 74% |
| Dy–Cl | 2.797 | 1 | 0.0033 | 0.0044 | 0.0069 | 0.0099 | 0.0144 | 0.0190 | 70% |
| Dy–Cl | 2.827 | 1 | 0.0037 | 0.0052 | 0.0086 | 0.0123 | 0.0181 | 0.0239 | 62% |
| Dy–Cl | 2.846 | 1 | 0.0037 | 0.0054 | 0.0090 | 0.0129 | 0.0190 | 0.0252 | 64% |
| Dy–Cl | 2.864 | 1 | 0.0041 | 0.0066 | 0.0114 | 0.0165 | 0.0244 | 0.0324 | 54% |
| Dy–Cl | 3.021 | 1 | 0.0053 | 0.0101 | 0.0184 | 0.0270 | 0.0401 | 0.0533 | 30% |
| Bi–Cl | 2.415 | 1 | 0.0017 | 0.0017 | 0.0021 | 0.0026 | 0.0035 | 0.0046 | 96% |

Where a shell is narrow, a measurement sees its thermal σ² and the static variance of its lengths added together. By kind, and split at any gap of over 0.2 Å, these are:

| Pair | Contacts in the primitive cell | Mean length (Å) | Static variance (Å²) | Thermal σ² at 20 K (Å²) | At 300 K | Range of lengths (Å) | Range of σ² at 300 K |
| --- | --- | --- | --- | --- | --- | --- | --- |
| Zn–Cl | 12 | 2.275 | 0.0002 | 0.0026 | 0.0048 | 2.257 to 2.294 | 0.0041 to 0.0054 |
| Dy–Cl | 22 | 2.738 | 0.0082 | 0.0032 | 0.0096 | 2.623 to 3.021 | 0.0060 to 0.0270 |
| Bi–Cl | 1 | 2.415 | 0.0000 | 0.0017 | 0.0026 | 2.415 to 2.415 | 0.0026 to 0.0026 |

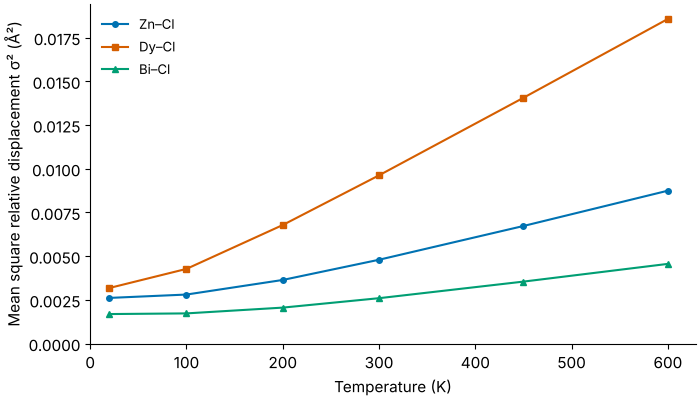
The mean σ² of each kind of near contact in ordering F3-18. A stiff bond has a small value that rises slowly.

#### Pair distribution

Every pair within 13.5 Å adds a Gaussian of variance σ² at its distance. With ρᵢⱼ(r) the pairs of two elements per Å and per atom, each counted from both of its atoms, ρ the atoms per Å³ and w an element's weight, G(r) = Σ wᵢ·wⱼ·ρᵢⱼ(r)/(⟨w⟩²·r) − 4πr·ρ. Here ρ = 1/26.256. For X-rays w is taken as the atomic number, and for neutrons it is the natural element's scattering length in pymatgen's table. At 300 K, in 1/Å²:

| r (Å) | X-rays | neutrons |
| --- | --- | --- |
| 1.20 | −0.57 | −0.57 |
| 1.30 | −0.62 | −0.62 |
| 1.40 | −0.67 | −0.67 |
| 1.50 | −0.72 | −0.72 |
| 1.60 | −0.77 | −0.77 |
| 1.70 | −0.81 | −0.81 |
| 1.80 | −0.86 | −0.86 |
| 1.90 | −0.91 | −0.91 |
| 2.00 | −0.96 | −0.96 |
| 2.10 | −0.97 | −0.97 |
| 2.20 | −0.61 | −0.60 |
| 2.30 | −0.38 | −0.37 |
| 2.40 | −0.67 | −0.80 |
| 2.50 | −0.17 | −0.46 |
| 2.60 | 1.59 | 1.15 |
| 2.70 | 2.31 | 2.01 |
| 2.80 | 1.35 | 1.01 |
| 2.90 | 0.25 | −0.11 |
| 3.00 | −0.40 | −0.65 |
| 3.10 | −0.63 | −0.62 |
| 3.20 | −0.62 | −0.11 |
| 3.30 | −0.52 | 0.66 |
| 3.40 | −0.42 | 1.25 |
| 3.50 | −0.33 | 1.52 |
| 3.60 | −0.12 | 1.59 |
| 3.70 | 0.32 | 1.46 |
| 3.80 | 0.78 | 1.05 |
| 3.90 | 1.12 | 0.54 |
| 4.00 | 0.83 | −0.01 |
| 4.10 | −0.14 | −0.59 |
| 4.20 | −0.57 | −0.95 |
| 4.30 | −0.43 | −1.08 |
| 4.40 | −0.45 | −1.14 |
| 4.50 | −0.49 | −1.11 |
| 4.60 | −0.28 | −0.90 |
| 4.70 | −0.18 | −0.66 |
| 4.80 | −0.37 | −0.57 |
| 4.90 | −0.67 | −0.65 |
| 5.00 | −0.87 | −0.71 |
| 5.10 | −0.89 | −0.55 |
| 5.20 | −0.76 | −0.22 |
| 5.30 | −0.60 | 0.07 |
| 5.40 | −0.49 | 0.10 |
| 5.50 | −0.44 | −0.08 |
| 5.60 | −0.36 | −0.24 |
| 5.70 | −0.16 | −0.19 |
| 5.80 | 0.23 | 0.10 |
| 5.90 | 0.80 | 0.60 |
| 6.00 | 1.48 | 1.22 |
| 6.10 | 2.05 | 1.79 |
| 6.20 | 2.20 | 2.05 |
| 6.30 | 1.82 | 1.84 |
| 6.40 | 1.04 | 1.21 |
| 6.50 | 0.15 | 0.43 |
| 6.60 | −0.57 | −0.24 |
| 6.70 | −0.91 | −0.62 |
| 6.80 | −0.85 | −0.67 |
| 6.90 | −0.60 | −0.54 |
| 7.00 | −0.46 | −0.43 |
| 7.10 | −0.57 | −0.49 |
| 7.20 | −0.81 | −0.69 |
| 7.30 | −1.00 | −0.94 |
| 7.40 | −0.97 | −1.09 |
| 7.50 | −0.59 | −1.03 |
| 7.60 | 0.06 | −0.80 |
| 7.70 | 0.67 | −0.49 |
| 7.80 | 1.05 | −0.18 |
| 7.90 | 1.23 | 0.11 |
| 8.00 | 1.34 | 0.42 |

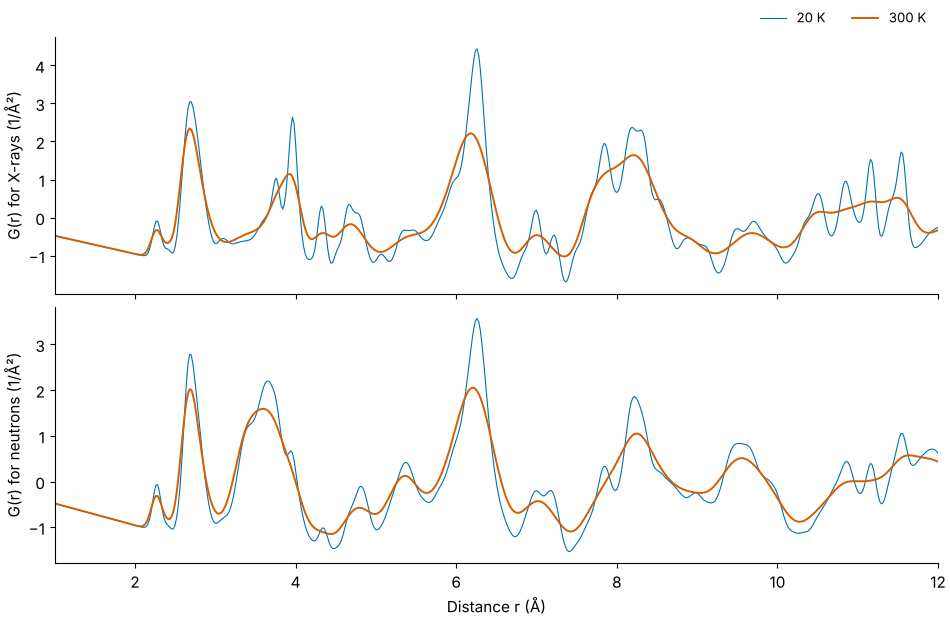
The reduced pair distribution function of ordering F3-18 at 20 and 300 K, weighted for X-rays and for neutrons. The peaks' widths come from harmonic vibration alone, with no instrument's blur.

#### Kinetic energies and isotopes

An atom's kinetic energy K is half of its share of every mode's energy, and its mean force constant is its mass times its mean square angular frequency. K exceeds the classical 3kT/2 by an amount that, when hot, goes as the force constant over the mass, so among one element's sites the stiffest draws the heavy isotopes most. Modes too soft to count elsewhere are given their classical energy here. For a nominal isotope one unit heavier than the element's mean mass m, whether or not it has one, ln β = (K/kT − 3/2)/(m + 1), to first order in the mass. For the first site below at 300 K that is (40.969/25.852 − 1.5)/(35.45 + 1) = 2.33×10⁻³. Between two phases at equilibrium the difference of their 1000 ln β is the vibrational part of the fractionation, per thousand. In the heaviest elements the nucleus's size matters more.

| Element | Atoms | Nearest neighbour (Å) | K at 20 K (meV) | K at 300 K | K at 600 K | Force constant (N/m) | 1000 ln β at 300 K | At 600 K |
| --- | --- | --- | --- | --- | --- | --- | --- | --- |
| Cl | 1 | 2.577 | 14.565 | 40.969 | 78.667 | 63 | 2.33 | 0.59 |
| Cl | 1 | 2.587 | 16.094 | 41.375 | 78.875 | 74 | 2.76 | 0.70 |
| Cl | 1 | 2.415 | 14.354 | 41.434 | 78.919 | 77 | 2.82 | 0.72 |
| Cl | 1 | 2.658 | 16.422 | 41.331 | 78.849 | 73 | 2.71 | 0.69 |
| Cl | 1 | 2.659 | 16.562 | 41.397 | 78.884 | 75 | 2.78 | 0.70 |
| Cl | 1 | 2.627 | 16.641 | 41.440 | 78.906 | 76 | 2.82 | 0.72 |
| Cl | 1 | 2.680 | 15.885 | 41.181 | 78.773 | 69 | 2.55 | 0.65 |
| Cl | 1 | 2.652 | 15.723 | 41.271 | 78.821 | 71 | 2.65 | 0.67 |
| Cl | 1 | 2.290 | 16.328 | 41.548 | 78.965 | 80 | 2.94 | 0.75 |
| Cl | 1 | 2.741 | 13.480 | 40.604 | 78.479 | 52 | 1.94 | 0.49 |
| Cl | 1 | 2.767 | 16.457 | 41.250 | 78.807 | 71 | 2.62 | 0.66 |
| Cl | 1 | 2.263 | 17.250 | 42.085 | 79.247 | 96 | 3.51 | 0.90 |
| Cl | 1 | 2.623 | 15.245 | 41.077 | 78.722 | 66 | 2.44 | 0.62 |
| Cl | 1 | 2.664 | 15.307 | 41.098 | 78.732 | 66 | 2.46 | 0.62 |
| Cl | 1 | 2.599 | 16.199 | 41.301 | 78.835 | 72 | 2.68 | 0.68 |
| Cl | 1 | 2.661 | 16.498 | 41.352 | 78.860 | 74 | 2.73 | 0.69 |
| Cl | 1 | 2.656 | 16.513 | 41.391 | 78.881 | 75 | 2.77 | 0.70 |
| Cl | 1 | 2.686 | 16.793 | 41.430 | 78.900 | 76 | 2.81 | 0.71 |
| Cl | 1 | 2.261 | 16.838 | 41.661 | 79.024 | 83 | 3.06 | 0.78 |
| Cl | 1 | 2.257 | 17.074 | 42.066 | 79.238 | 95 | 3.49 | 0.89 |
| Cl | 1 | 2.671 | 15.214 | 41.097 | 78.731 | 66 | 2.46 | 0.62 |
| Cl | 1 | 2.669 | 15.173 | 41.008 | 78.685 | 64 | 2.37 | 0.60 |
| Cl | 1 | 2.688 | 15.330 | 41.045 | 78.704 | 65 | 2.41 | 0.61 |
| Cl | 1 | 2.669 | 14.496 | 40.851 | 78.605 | 59 | 2.20 | 0.56 |
| Cl | 1 | 2.263 | 16.757 | 41.894 | 79.148 | 90 | 3.31 | 0.84 |
| Cl | 1 | 2.623 | 17.278 | 41.596 | 78.986 | 81 | 2.99 | 0.76 |
| Cl | 1 | 2.595 | 15.619 | 41.179 | 78.774 | 69 | 2.55 | 0.65 |
| Cl | 1 | 2.695 | 16.395 | 41.289 | 78.827 | 72 | 2.66 | 0.67 |
| Cl | 1 | 2.545 | 16.393 | 41.446 | 78.912 | 77 | 2.83 | 0.72 |
| Cl | 1 | 2.274 | 16.024 | 41.489 | 78.937 | 78 | 2.88 | 0.73 |
| Cl | 1 | 2.266 | 16.735 | 41.964 | 79.184 | 92 | 3.38 | 0.86 |
| Cl | 1 | 2.288 | 17.344 | 41.723 | 79.053 | 85 | 3.12 | 0.79 |
| Cl | 1 | 2.759 | 17.546 | 41.610 | 78.991 | 81 | 3.01 | 0.76 |
| Zn | 1 | 2.263 | 14.431 | 41.293 | 78.841 | 134 | 1.47 | 0.37 |
| Zn | 1 | 2.263 | 14.203 | 41.218 | 78.802 | 130 | 1.42 | 0.36 |
| Zn | 1 | 2.257 | 14.467 | 41.310 | 78.849 | 135 | 1.48 | 0.38 |
| Dy | 1 | 2.658 | 9.640 | 39.870 | 78.108 | 143 | 0.26 | 0.07 |
| Dy | 1 | 2.623 | 10.199 | 40.008 | 78.178 | 161 | 0.29 | 0.07 |
| Dy | 1 | 2.656 | 10.075 | 39.982 | 78.165 | 157 | 0.28 | 0.07 |
| Bi | 1 | 2.587 | 7.313 | 39.486 | 77.914 | 119 | 0.13 | 0.03 |
| Bi | 1 | 2.415 | 7.565 | 39.647 | 77.998 | 147 | 0.16 | 0.04 |
| Bi | 1 | 2.599 | 7.503 | 39.498 | 77.920 | 121 | 0.13 | 0.03 |
| Bi | 1 | 2.623 | 7.200 | 39.421 | 77.881 | 108 | 0.12 | 0.03 |
| Bi | 1 | 2.545 | 7.884 | 39.570 | 77.957 | 133 | 0.15 | 0.04 |
| Bi | 1 | 2.577 | 7.475 | 39.477 | 77.909 | 117 | 0.13 | 0.03 |

### Ordering F3-1

The phonons are the learned potential's, from a supercell of 1665 atoms and a mesh of 12×8×4 wave vectors. Distances are those of its static structure, with no thermal expansion.

#### Near contacts

Each row is a set of contacts that symmetry makes equal, in the first shell of its two elements. Two elements are listed if their shortest distance is within 1.25 times the larger of their nearest-neighbour distances. A shell ends at the widest gap in their distances that begins within 1.35 times the shortest. σ² is in Å². The last column is the share of the two atoms' separate motion at 300 K that their moving together removes.

| Pair | Length (Å) | In the primitive cell | σ² at 20 K | σ² at 100 K | σ² at 200 K | σ² at 300 K | σ² at 450 K | σ² at 600 K | Correlation |
| --- | --- | --- | --- | --- | --- | --- | --- | --- | --- |
| Zn–Cl | 2.252 | 1 | 0.0025 | 0.0026 | 0.0033 | 0.0043 | 0.0060 | 0.0077 | 90% |
| Zn–Cl | 2.256 | 1 | 0.0024 | 0.0025 | 0.0032 | 0.0041 | 0.0057 | 0.0074 | 89% |
| Zn–Cl | 2.266 | 1 | 0.0026 | 0.0027 | 0.0035 | 0.0047 | 0.0065 | 0.0085 | 89% |
| Zn–Cl | 2.267 | 1 | 0.0025 | 0.0027 | 0.0035 | 0.0047 | 0.0065 | 0.0085 | 90% |
| Zn–Cl | 2.269 | 1 | 0.0026 | 0.0027 | 0.0035 | 0.0046 | 0.0064 | 0.0084 | 90% |
| Zn–Cl | 2.270 | 1 | 0.0025 | 0.0027 | 0.0035 | 0.0045 | 0.0063 | 0.0082 | 90% |
| Zn–Cl | 2.272 | 1 | 0.0026 | 0.0028 | 0.0036 | 0.0048 | 0.0067 | 0.0087 | 87% |
| Zn–Cl | 2.285 | 1 | 0.0027 | 0.0029 | 0.0037 | 0.0050 | 0.0070 | 0.0091 | 91% |
| Zn–Cl | 2.285 | 1 | 0.0027 | 0.0030 | 0.0039 | 0.0052 | 0.0074 | 0.0096 | 89% |
| Zn–Cl | 2.289 | 1 | 0.0027 | 0.0030 | 0.0040 | 0.0053 | 0.0075 | 0.0098 | 88% |
| Zn–Cl | 2.293 | 1 | 0.0027 | 0.0030 | 0.0039 | 0.0052 | 0.0074 | 0.0096 | 92% |
| Zn–Cl | 2.299 | 1 | 0.0028 | 0.0030 | 0.0040 | 0.0053 | 0.0075 | 0.0098 | 91% |
| Dy–Cl | 2.639 | 1 | 0.0027 | 0.0031 | 0.0046 | 0.0063 | 0.0091 | 0.0120 | 82% |
| Dy–Cl | 2.647 | 1 | 0.0026 | 0.0029 | 0.0041 | 0.0055 | 0.0079 | 0.0104 | 81% |
| Dy–Cl | 2.652 | 1 | 0.0027 | 0.0032 | 0.0046 | 0.0064 | 0.0092 | 0.0121 | 79% |
| Dy–Cl | 2.661 | 1 | 0.0027 | 0.0030 | 0.0044 | 0.0060 | 0.0086 | 0.0114 | 82% |
| Dy–Cl | 2.669 | 1 | 0.0026 | 0.0031 | 0.0046 | 0.0063 | 0.0091 | 0.0119 | 80% |
| Dy–Cl | 2.692 | 1 | 0.0029 | 0.0035 | 0.0052 | 0.0073 | 0.0105 | 0.0139 | 78% |
| Dy–Cl | 2.704 | 1 | 0.0028 | 0.0034 | 0.0050 | 0.0070 | 0.0101 | 0.0133 | 76% |
| Dy–Cl | 2.711 | 1 | 0.0031 | 0.0038 | 0.0059 | 0.0083 | 0.0121 | 0.0159 | 75% |
| Dy–Cl | 2.721 | 1 | 0.0031 | 0.0038 | 0.0059 | 0.0083 | 0.0121 | 0.0159 | 74% |
| Dy–Cl | 2.727 | 1 | 0.0031 | 0.0038 | 0.0059 | 0.0083 | 0.0120 | 0.0159 | 73% |
| Dy–Cl | 2.731 | 1 | 0.0030 | 0.0037 | 0.0057 | 0.0080 | 0.0116 | 0.0152 | 75% |
| Dy–Cl | 2.740 | 1 | 0.0031 | 0.0039 | 0.0060 | 0.0084 | 0.0123 | 0.0162 | 75% |
| Dy–Cl | 2.744 | 1 | 0.0031 | 0.0038 | 0.0057 | 0.0080 | 0.0117 | 0.0154 | 76% |
| Dy–Cl | 2.746 | 1 | 0.0034 | 0.0045 | 0.0073 | 0.0104 | 0.0152 | 0.0200 | 72% |
| Dy–Cl | 2.758 | 1 | 0.0032 | 0.0042 | 0.0065 | 0.0092 | 0.0134 | 0.0177 | 74% |
| Dy–Cl | 2.803 | 1 | 0.0034 | 0.0045 | 0.0072 | 0.0102 | 0.0150 | 0.0198 | 68% |
| Dy–Cl | 2.822 | 1 | 0.0034 | 0.0046 | 0.0074 | 0.0105 | 0.0154 | 0.0203 | 68% |
| Dy–Cl | 2.822 | 1 | 0.0037 | 0.0050 | 0.0082 | 0.0117 | 0.0172 | 0.0228 | 65% |
| Dy–Cl | 2.841 | 1 | 0.0037 | 0.0051 | 0.0083 | 0.0120 | 0.0176 | 0.0232 | 64% |
| Dy–Cl | 2.867 | 1 | 0.0039 | 0.0060 | 0.0101 | 0.0145 | 0.0214 | 0.0284 | 60% |
| Dy–Cl | 2.874 | 1 | 0.0042 | 0.0068 | 0.0117 | 0.0170 | 0.0251 | 0.0333 | 53% |
| Dy–Cl | 2.958 | 1 | 0.0048 | 0.0082 | 0.0145 | 0.0212 | 0.0314 | 0.0416 | 42% |
| Dy–Cl | 2.983 | 1 | 0.0052 | 0.0095 | 0.0171 | 0.0251 | 0.0373 | 0.0495 | 41% |
| Bi–Cl | 2.423 | 1 | 0.0017 | 0.0018 | 0.0021 | 0.0027 | 0.0036 | 0.0047 | 96% |
| Bi–Cl | 2.515 | 1 | 0.0020 | 0.0023 | 0.0031 | 0.0041 | 0.0058 | 0.0076 | 89% |
| Bi–Cl | 2.521 | 1 | 0.0021 | 0.0024 | 0.0032 | 0.0043 | 0.0061 | 0.0079 | 90% |
| Bi–Cl | 2.524 | 1 | 0.0021 | 0.0024 | 0.0033 | 0.0044 | 0.0062 | 0.0081 | 92% |
| Bi–Cl | 2.527 | 1 | 0.0022 | 0.0024 | 0.0032 | 0.0043 | 0.0061 | 0.0080 | 92% |
| Bi–Cl | 2.535 | 1 | 0.0022 | 0.0025 | 0.0034 | 0.0045 | 0.0064 | 0.0084 | 88% |
| Bi–Cl | 2.572 | 1 | 0.0023 | 0.0027 | 0.0038 | 0.0052 | 0.0074 | 0.0097 | 85% |
| Bi–Cl | 2.577 | 1 | 0.0025 | 0.0031 | 0.0045 | 0.0063 | 0.0091 | 0.0119 | 85% |
| Bi–Cl | 2.582 | 1 | 0.0024 | 0.0028 | 0.0041 | 0.0056 | 0.0081 | 0.0106 | 87% |
| Bi–Cl | 2.590 | 1 | 0.0024 | 0.0028 | 0.0040 | 0.0054 | 0.0078 | 0.0102 | 85% |
| Bi–Cl | 2.621 | 1 | 0.0028 | 0.0036 | 0.0056 | 0.0079 | 0.0115 | 0.0152 | 87% |
| Bi–Cl | 2.629 | 1 | 0.0026 | 0.0033 | 0.0049 | 0.0069 | 0.0099 | 0.0131 | 80% |
| Bi–Cl | 2.636 | 1 | 0.0027 | 0.0035 | 0.0053 | 0.0075 | 0.0109 | 0.0143 | 79% |
| Bi–Cl | 2.642 | 1 | 0.0028 | 0.0037 | 0.0057 | 0.0080 | 0.0116 | 0.0153 | 83% |
| Bi–Cl | 2.656 | 1 | 0.0028 | 0.0035 | 0.0053 | 0.0074 | 0.0107 | 0.0141 | 85% |
| Bi–Cl | 2.661 | 1 | 0.0031 | 0.0042 | 0.0067 | 0.0095 | 0.0139 | 0.0184 | 77% |
| Bi–Cl | 2.687 | 1 | 0.0029 | 0.0036 | 0.0055 | 0.0077 | 0.0113 | 0.0148 | 78% |
| Bi–Cl | 2.713 | 1 | 0.0031 | 0.0043 | 0.0069 | 0.0099 | 0.0145 | 0.0191 | 73% |
| Bi–Cl | 2.719 | 1 | 0.0030 | 0.0039 | 0.0061 | 0.0087 | 0.0127 | 0.0167 | 76% |
| Bi–Cl | 2.790 | 1 | 0.0035 | 0.0050 | 0.0083 | 0.0119 | 0.0175 | 0.0232 | 68% |
| Bi–Cl | 2.811 | 1 | 0.0040 | 0.0061 | 0.0105 | 0.0152 | 0.0224 | 0.0297 | 71% |
| Bi–Cl | 2.818 | 1 | 0.0037 | 0.0054 | 0.0089 | 0.0129 | 0.0189 | 0.0251 | 67% |
| Bi–Cl | 2.825 | 1 | 0.0039 | 0.0059 | 0.0101 | 0.0146 | 0.0216 | 0.0286 | 66% |
| Bi–Cl | 2.840 | 1 | 0.0036 | 0.0051 | 0.0085 | 0.0123 | 0.0180 | 0.0239 | 68% |

Where a shell is narrow, a measurement sees its thermal σ² and the static variance of its lengths added together. By kind, and split at any gap of over 0.2 Å, these are:

| Pair | Contacts in the primitive cell | Mean length (Å) | Static variance (Å²) | Thermal σ² at 20 K (Å²) | At 300 K | Range of lengths (Å) | Range of σ² at 300 K |
| --- | --- | --- | --- | --- | --- | --- | --- |
| Zn–Cl | 12 | 2.275 | 0.0002 | 0.0026 | 0.0048 | 2.252 to 2.299 | 0.0041 to 0.0053 |
| Dy–Cl | 23 | 2.761 | 0.0087 | 0.0033 | 0.0103 | 2.639 to 2.983 | 0.0055 to 0.0251 |
| Bi–Cl | 24 | 2.642 | 0.0125 | 0.0028 | 0.0078 | 2.423 to 2.840 | 0.0027 to 0.0152 |

#### Pair distribution

Every pair within 13.5 Å adds a Gaussian of variance σ² at its distance. With ρᵢⱼ(r) the pairs of two elements per Å and per atom, each counted from both of its atoms, ρ the atoms per Å³ and w an element's weight, G(r) = Σ wᵢ·wⱼ·ρᵢⱼ(r)/(⟨w⟩²·r) − 4πr·ρ. Here ρ = 1/26.338. For X-rays w is taken as the atomic number, and for neutrons it is the natural element's scattering length in pymatgen's table. At 300 K, in 1/Å²:

| r (Å) | X-rays | neutrons |
| --- | --- | --- |
| 1.20 | −0.57 | −0.57 |
| 1.30 | −0.62 | −0.62 |
| 1.40 | −0.67 | −0.67 |
| 1.50 | −0.72 | −0.72 |
| 1.60 | −0.76 | −0.76 |
| 1.70 | −0.81 | −0.81 |
| 1.80 | −0.86 | −0.86 |
| 1.90 | −0.91 | −0.91 |
| 2.00 | −0.95 | −0.95 |
| 2.10 | −0.97 | −0.97 |
| 2.20 | −0.60 | −0.59 |
| 2.30 | −0.38 | −0.38 |
| 2.40 | −0.58 | −0.75 |
| 2.50 | 0.41 | −0.19 |
| 2.60 | 1.51 | 0.99 |
| 2.70 | 1.64 | 1.60 |
| 2.80 | 0.85 | 0.85 |
| 2.90 | 0.13 | −0.04 |
| 3.00 | −0.25 | −0.46 |
| 3.10 | −0.45 | −0.46 |
| 3.20 | −0.50 | −0.08 |
| 3.30 | −0.45 | 0.57 |
| 3.40 | −0.39 | 1.15 |
| 3.50 | −0.33 | 1.50 |
| 3.60 | −0.22 | 1.60 |
| 3.70 | 0.13 | 1.52 |
| 3.80 | 0.57 | 1.20 |
| 3.90 | 0.81 | 0.56 |
| 4.00 | 0.93 | −0.04 |
| 4.10 | 0.38 | −0.55 |
| 4.20 | −0.26 | −0.89 |
| 4.30 | −0.23 | −0.98 |
| 4.40 | −0.17 | −1.03 |
| 4.50 | −0.53 | −1.15 |
| 4.60 | −0.85 | −1.17 |
| 4.70 | −0.74 | −0.95 |
| 4.80 | −0.45 | −0.65 |
| 4.90 | −0.37 | −0.50 |
| 5.00 | −0.50 | −0.48 |
| 5.10 | −0.61 | −0.38 |
| 5.20 | −0.65 | −0.18 |
| 5.30 | −0.68 | −0.01 |
| 5.40 | −0.69 | 0.00 |
| 5.50 | −0.63 | −0.13 |
| 5.60 | −0.45 | −0.22 |
| 5.70 | −0.15 | −0.16 |
| 5.80 | 0.27 | 0.09 |
| 5.90 | 0.78 | 0.55 |
| 6.00 | 1.36 | 1.14 |
| 6.10 | 1.86 | 1.70 |
| 6.20 | 2.07 | 2.00 |
| 6.30 | 1.84 | 1.85 |
| 6.40 | 1.19 | 1.29 |
| 6.50 | 0.36 | 0.54 |
| 6.60 | −0.37 | −0.11 |
| 6.70 | −0.78 | −0.50 |
| 6.80 | −0.87 | −0.60 |
| 6.90 | −0.81 | −0.52 |
| 7.00 | −0.77 | −0.43 |
| 7.10 | −0.82 | −0.49 |
| 7.20 | −0.90 | −0.69 |
| 7.30 | −0.88 | −0.90 |
| 7.40 | −0.70 | −1.02 |
| 7.50 | −0.38 | −0.98 |
| 7.60 | 0.11 | −0.78 |
| 7.70 | 0.60 | −0.47 |
| 7.80 | 0.93 | −0.16 |
| 7.90 | 1.15 | 0.13 |
| 8.00 | 1.30 | 0.41 |

#### Kinetic energies and isotopes

An atom's kinetic energy K is half of its share of every mode's energy, and its mean force constant is its mass times its mean square angular frequency. K exceeds the classical 3kT/2 by an amount that, when hot, goes as the force constant over the mass, so among one element's sites the stiffest draws the heavy isotopes most. Modes too soft to count elsewhere are given their classical energy here. For a nominal isotope one unit heavier than the element's mean mass m, whether or not it has one, ln β = (K/kT − 3/2)/(m + 1), to first order in the mass. For the first site below at 300 K that is (40.865/25.852 − 1.5)/(35.45 + 1) = 2.21×10⁻³. Between two phases at equilibrium the difference of their 1000 ln β is the vibrational part of the fractionation, per thousand. In the heaviest elements the nucleus's size matters more.

| Element | Atoms | Nearest neighbour (Å) | K at 20 K (meV) | K at 300 K | K at 600 K | Force constant (N/m) | 1000 ln β at 300 K | At 600 K |
| --- | --- | --- | --- | --- | --- | --- | --- | --- |
| Cl | 1 | 2.621 | 14.211 | 40.865 | 78.613 | 60 | 2.21 | 0.56 |
| Cl | 1 | 2.582 | 16.024 | 41.359 | 78.866 | 74 | 2.74 | 0.70 |
| Cl | 1 | 2.423 | 14.010 | 41.351 | 78.876 | 75 | 2.73 | 0.70 |
| Cl | 1 | 2.687 | 16.359 | 41.306 | 78.836 | 72 | 2.68 | 0.68 |
| Cl | 1 | 2.669 | 16.508 | 41.364 | 78.867 | 74 | 2.74 | 0.70 |
| Cl | 1 | 2.535 | 16.265 | 41.394 | 78.885 | 75 | 2.78 | 0.71 |
| Cl | 1 | 2.721 | 16.565 | 41.375 | 78.872 | 74 | 2.76 | 0.70 |
| Cl | 1 | 2.642 | 15.754 | 41.286 | 78.829 | 72 | 2.66 | 0.68 |
| Cl | 1 | 2.289 | 16.462 | 41.578 | 78.980 | 81 | 2.97 | 0.76 |
| Cl | 1 | 2.524 | 14.175 | 41.018 | 78.696 | 64 | 2.38 | 0.60 |
| Cl | 1 | 2.713 | 16.589 | 41.306 | 78.836 | 72 | 2.68 | 0.68 |
| Cl | 1 | 2.269 | 17.241 | 42.072 | 79.240 | 95 | 3.50 | 0.89 |
| Cl | 1 | 2.639 | 15.198 | 41.048 | 78.706 | 65 | 2.41 | 0.61 |
| Cl | 1 | 2.527 | 14.814 | 41.085 | 78.728 | 66 | 2.45 | 0.62 |
| Cl | 1 | 2.590 | 16.976 | 41.516 | 78.945 | 78 | 2.91 | 0.74 |
| Cl | 1 | 2.652 | 16.399 | 41.342 | 78.856 | 73 | 2.72 | 0.69 |
| Cl | 1 | 2.515 | 16.131 | 41.491 | 78.937 | 78 | 2.88 | 0.73 |
| Cl | 1 | 2.704 | 16.488 | 41.346 | 78.857 | 73 | 2.72 | 0.69 |
| Cl | 1 | 2.266 | 16.710 | 41.615 | 79.000 | 82 | 3.01 | 0.77 |
| Cl | 1 | 2.256 | 17.002 | 42.043 | 79.226 | 95 | 3.46 | 0.89 |
| Cl | 1 | 2.577 | 14.087 | 40.879 | 78.622 | 60 | 2.23 | 0.57 |
| Cl | 1 | 2.711 | 16.281 | 41.298 | 78.833 | 72 | 2.67 | 0.68 |
| Cl | 1 | 2.521 | 15.115 | 41.168 | 78.771 | 69 | 2.54 | 0.64 |
| Cl | 1 | 2.661 | 14.596 | 40.860 | 78.609 | 59 | 2.21 | 0.56 |
| Cl | 1 | 2.252 | 16.978 | 41.987 | 79.197 | 93 | 3.41 | 0.87 |
| Cl | 1 | 2.647 | 17.438 | 41.645 | 79.011 | 82 | 3.04 | 0.77 |
| Cl | 1 | 2.629 | 16.505 | 41.389 | 78.880 | 75 | 2.77 | 0.70 |
| Cl | 1 | 2.636 | 16.204 | 41.272 | 78.820 | 71 | 2.65 | 0.67 |
| Cl | 1 | 2.572 | 17.375 | 41.714 | 79.049 | 84 | 3.12 | 0.79 |
| Cl | 1 | 2.285 | 16.029 | 41.455 | 78.919 | 77 | 2.84 | 0.72 |
| Cl | 1 | 2.267 | 16.788 | 41.955 | 79.180 | 92 | 3.37 | 0.86 |
| Cl | 1 | 2.272 | 16.643 | 41.548 | 78.965 | 80 | 2.94 | 0.75 |
| Cl | 1 | 2.731 | 16.927 | 41.431 | 78.900 | 76 | 2.81 | 0.71 |
| Zn | 1 | 2.252 | 14.405 | 41.287 | 78.838 | 134 | 1.46 | 0.37 |
| Zn | 1 | 2.270 | 14.198 | 41.221 | 78.803 | 130 | 1.42 | 0.36 |
| Zn | 1 | 2.256 | 14.472 | 41.308 | 78.849 | 135 | 1.47 | 0.38 |
| Dy | 1 | 2.647 | 9.608 | 39.839 | 78.092 | 139 | 0.25 | 0.06 |
| Dy | 1 | 2.639 | 9.985 | 39.961 | 78.154 | 155 | 0.28 | 0.07 |
| Dy | 1 | 2.661 | 9.716 | 39.869 | 78.107 | 143 | 0.26 | 0.07 |
| Bi | 1 | 2.582 | 7.352 | 39.493 | 77.918 | 120 | 0.13 | 0.03 |
| Bi | 1 | 2.423 | 7.867 | 39.750 | 78.051 | 165 | 0.18 | 0.05 |
| Bi | 1 | 2.535 | 7.793 | 39.571 | 77.958 | 134 | 0.15 | 0.04 |
| Bi | 1 | 2.515 | 8.107 | 39.694 | 78.021 | 155 | 0.17 | 0.04 |
| Bi | 1 | 2.572 | 7.850 | 39.547 | 77.945 | 129 | 0.14 | 0.04 |
| Bi | 1 | 2.521 | 7.777 | 39.556 | 77.950 | 131 | 0.14 | 0.04 |

### Limits

As a test, six supercells were drawn from the harmonic phonons' own distribution of displacements, with zero-point motion. This is the rms force that the harmonic constants miss in them, as a share of the whole, at the first of 100, 300 and 600 K where it passes 40%. The test's supercell is smaller than the phonons', and has harmonic constants of its own. A large share need not shift an element's mean frequency much.

| T (K) | All atoms of ordering F3-18 | Cl | Zn | Dy | Bi |
| --- | --- | --- | --- | --- | --- |
| 600 | 46% | 44% | 44% | 44% | 51% |

| T (K) | All atoms of ordering F3-1 | Cl | Zn | Dy | Bi |
| --- | --- | --- | --- | --- | --- |
| 600 | 42% | 42% | 43% | 36% | 44% |

The motion is harmonic, so the peaks are symmetric. These values have no error bar of their own. With the force constants interpolated between the supercell's own wave vectors, ordering F3-18 has imaginary modes down to 0.28i THz, which are left out of any sum that meets them. At q = (0, 0, 1/2) in the conventional cell's reciprocal axes, interpolation gives 0.28i THz, and a supercell that holds that wave vector gives 0.28 THz. So that mode is an artefact of the interpolation. With the force constants interpolated between the supercell's own wave vectors, ordering F3-1 has imaginary modes down to 0.14i THz, which are left out of any sum that meets them. At q = (0, 0, 1/2) in the conventional cell's reciprocal axes, interpolation gives 0.14i THz, and a supercell that holds that wave vector gives 0.29 THz. So that mode is an artefact of the interpolation. In ordering F3-18 46% of the rms force at 600 K isn't harmonic, so its values at that temperature and above are rough. In ordering F3-1 42% of the rms force at 600 K isn't harmonic, so its values at that temperature and above are rough. No separate long-range electric term is added to the phonons, so the splitting of longitudinal from transverse optical modes is missing at Γ and rough near it. The list of Bi–Cl contacts stops at a gap after 2.415 Å. The next, at 2.545 Å, is still a close one, so the count doesn't give the coordination number. Neutrons are strongly absorbed by natural Dy, and that absorption is left out.

## Optical properties of DyZnBi2Cl11 in polymorph F3

Values are weighted means over 2 orderings of this polymorph, ordering F3-18 (P1) (66%) and ordering F3-1 (P1) (31%), which together stand for 97% of its weight at 300 K. Each one's share includes the orderings that it stands for, which have no DFT of their own.

### Ordering F3-18 (P1)

#### Set-up

The cell has 45 atoms, and these vectors in Å, which fix the axes x, y and z and all fractional coordinates: a₁ = (6.2803, 0.0255, -0.0086); a₂ = (2.4744, 10.8975, 0.0028); a₃ = (1.7648, 4.2870, 17.3002). The 4f electrons of Dy are kept in the core, so their levels, moments and transitions are left out. The ground state is that of r²SCAN+rVV10 in VASP, at 600 eV on a 3×2×1 mesh, with 396 valence electrons.

```
       N       E                     dE             d eps       ncg     rms          rms(c)
DAV:   1    -0.730207802740E+03   -0.73021E+03   -0.86995E+00  2648   0.185E+01    0.460E+00
DAV:   2    -0.730170456148E+03    0.37347E-01   -0.10181E+00  3040   0.129E+01    0.288E+00
DAV:   3    -0.730176698512E+03   -0.62424E-02   -0.10520E-01  3280   0.279E+00    0.938E-01
DAV:   4    -0.730178616762E+03   -0.19183E-02   -0.23653E-02  3352   0.123E+00    0.305E-01
DAV:   5    -0.730178636388E+03   -0.19625E-04   -0.38097E-03  3296   0.510E-01    0.202E-01
DAV:   6    -0.730178689522E+03   -0.53135E-04   -0.11171E-03  3232   0.175E-01    0.788E-02
DAV:   7    -0.730178690915E+03   -0.13930E-05   -0.79775E-05  1992   0.117E-01
   1 F= -.73017869E+03 E0= -.73017869E+03  d E =-.820162E-40
```

Its density was then held while many empty bands were found on other meshes. ε₂ is the sum of the squared dipoles of all the vertical transitions at each energy, integrated by tetrahedra, and ε₁ follows from it by the Kramers–Kronig relation. This treats electrons and holes as independent, so it has no excitons, no local fields and no transitions that need a phonon. These are the optical run's main settings.

```
ENCUT = 600
NBANDS = 526
ISMEAR = -5
SIGMA = 0.03
METAGGA = R2SCAN
LUSE_VDW = True
BPARAM = 11.95
CPARAM = 0.0093
ICHARG = 11
LOPTICS = True
OMEGAMAX = 120
NEDOS = 12001
CSHIFT = 1e-06
```

#### Convergence

On the 2×2×2 mesh VASP's real part begins with the static tensor:

```
  frequency dependent      REAL DIELECTRIC FUNCTION (independent particle, no local field effects) density-density
     E(ev)        X           Y           Z          XY          YZ          ZX
    0.000000    4.125732    4.528548    4.235975   -0.165557   -0.006372    0.011688
```

On the 4×2×2 mesh VASP's real part begins with the static tensor:

```
  frequency dependent      REAL DIELECTRIC FUNCTION (independent particle, no local field effects) density-density
     E(ev)        X           Y           Z          XY          YZ          ZX
    0.000000    4.121866    4.524641    4.234800   -0.163070   -0.006708    0.012200
```

| Mesh | Distinct points | Bands | Complete to (eV) | Least direct gap (eV) | ε₁(0) along x | Along y | Along z | Mean |
| --- | --- | --- | --- | --- | --- | --- | --- | --- |
| 2×2×2 | 8 | 528 | 23.55 | 3.873 | 4.126 | 4.529 | 4.236 | 4.297 |
| 4×2×2 | 12 | 528 | 23.55 | 3.873 | 4.122 | 4.525 | 4.235 | 4.294 |

A run is complete up to its top band's lowest level, measured from the valence top. VASP rounds the number of bands up to suit its processors, so two meshes can have unlike numbers. The finer mesh is the one used from here on. As a check, the static limit was also summed directly from the dipoles at the mesh's points, as ε = 1 + (8π e²/V) Σ w r²/ΔE, where r² is the squared dipole as a mean over x, y and z, with e² = 14.400 eV Å, V = 1182.93 Å³ and w each point's weight with its spins. That gives 4.292, against 4.294 from VASP. Up to 21 eV, where both runs are complete, this sum is 4.213 on the coarser mesh and 4.209 on the finer. The table shows how this sum and the oscillator strengths build up with the transitions' energy.

| Up to (eV) | ε₁(0) so far | Electrons' worth of strength |
| --- | --- | --- |
| 4 | 1.004 | 0.06 |
| 5 | 1.383 | 7.17 |
| 6 | 2.233 | 29.13 |
| 7 | 2.646 | 43.77 |
| 8 | 2.855 | 53.80 |
| 9 | 3.042 | 65.35 |
| 10 | 3.198 | 77.49 |
| 11 | 3.397 | 96.38 |
| 12 | 3.603 | 119.71 |
| 14 | 3.912 | 164.18 |
| 16 | 4.069 | 193.87 |
| 18 | 4.144 | 212.32 |
| 20 | 4.193 | 227.20 |
| 22 | 4.221 | 237.79 |
| 24 | 4.236 | 244.56 |
| 26 | 4.242 | 247.66 |
| 28 | 4.256 | 256.70 |
| 30 | 4.271 | 267.77 |
| all | 4.292 | 295.09 |

A complete set of bands would give about the cell's 396 electrons, so 101 are missing, all in transitions above 23.55 eV. One electron's strength at the energy ΔE adds (4π e² ħ²/mV)/ΔE² = 1.17 eV²/ΔE² to the static permittivity. So the permittivity here is too low, by at most 101 × 1.17/23.55² = 0.21, and by less as far as those transitions lie higher.

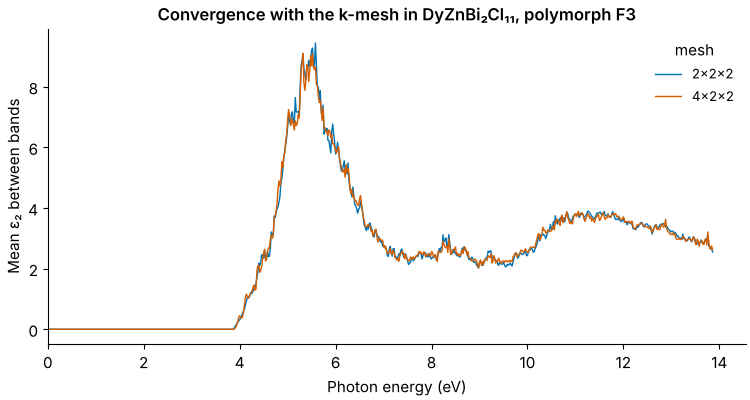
Ordering F3-18 (P1). The mean ε₂ of transitions between bands on each k-mesh, as calculated, with no shift and no further smoothing.

#### The gap

The band edges were sought on the finer mesh and in a further run at the held density, at Γ and at the band edges' own points. These are VASP's levels in eV round the gap, where the edges and the least direct gap lie.

```
 k-point     2 :       0.0000    0.5000    0.0000
  band No.  band energies     occupation
    197       0.4447      2.00000
    198       0.4630      2.00000
    199       4.5994      0.00000
    200       4.6410      0.00000
 k-point     1 :       0.5000    0.5000    0.0000
  band No.  band energies     occupation
    197       0.2809      2.00000
    198       0.3184      2.00000
    199       4.1915      0.00000
    200       4.3802      0.00000
```

So r²SCAN+rVV10 has the valence top at (0, 0.5, 0) and the conduction bottom at (0.5, 0.5, 0), and its gap is 4.1915 − 0.4630 = 3.728 eV. The least direct gap is 3.873 eV, at (0.5, 0.5, 0).

A semilocal functional tends to make gaps too narrow, so the levels were calculated again in the hybrid HSE06. A gap needs fewer k-points than a spectrum does. It was run at 500 eV on a 2×2×1 mesh, with the band edges' own points added at no weight where the mesh lacks them. r²SCAN was run first with the same settings and no rVV10, to give the starting orbitals and a gap to compare with.

```
 k-point     3 :       0.0000    0.5000    0.0000
  band No.  band energies     occupation
    197       0.4523      2.00000
    198       0.4699      2.00000
    199       4.6253      0.00000
    200       4.6674      0.00000
 k-point     4 :       0.5000    0.5000    0.0000
  band No.  band energies     occupation
    197       0.2894      2.00000
    198       0.3272      2.00000
    199       4.2239      0.00000
    200       4.4118      0.00000
```

Its gap is 4.2239 − 0.4699 = 3.754 eV, and its least direct gap among these few points 3.897 eV. The hybrid then took these settings and cycles.

```
ENCUT = 500
NBANDS = 232
GGA = PE
LHFCALC = True
HFSCREEN = 0.20787
PRECFOCK = Fast
```

```
       N       E                     dE             d eps       ncg     rms          rms(c)
DAV:   1    -0.196151918621E+03   -0.19615E+03   -0.55155E+00  2760   0.234E+01    0.423E+00
DAV:   2    -0.196232422094E+03   -0.80503E-01   -0.68296E-01  2856   0.297E+00    0.399E+00
DAV:   3    -0.196229985645E+03    0.24364E-02   -0.41537E-02  2912   0.115E+00    0.331E+00
DAV:   4    -0.196227633437E+03    0.23522E-02   -0.55748E-03  1680   0.630E-01    0.250E+00
DAV:   5    -0.196227022280E+03    0.61116E-03   -0.57775E-03  1936   0.314E-01    0.188E+00
DAV:   6    -0.196226803887E+03    0.21839E-03   -0.11841E-03  1200   0.201E-01    0.142E+00
DAV:   7    -0.196226680436E+03    0.12345E-03   -0.73812E-04  1072   0.150E-01
   1 F= -.19622668E+03 E0= -.19622668E+03  d E =-.232219E-23
```

These are its levels at every point that was run.

```
 k-point     1 :       0.0000    0.0000    0.0000
  band No.  band energies     occupation
    197      -0.0603      2.00000
    198      -0.0170      2.00000
    199       4.5919      0.00000
    200       4.7130      0.00000
 k-point     2 :       0.5000    0.0000    0.0000
  band No.  band energies     occupation
    197      -0.2038      2.00000
    198      -0.0552      2.00000
    199       4.6313      0.00000
    200       4.7469      0.00000
 k-point     3 :       0.0000    0.5000    0.0000
  band No.  band energies     occupation
    197      -0.0780      2.00000
    198       0.0249      2.00000
    199       4.8113      0.00000
    200       4.8583      0.00000
 k-point     4 :       0.5000    0.5000    0.0000
  band No.  band energies     occupation
    197      -0.2172      2.00000
    198      -0.1418      2.00000
    199       4.3848      0.00000
    200       4.5842      0.00000
```

The valence top lies at (0, 0.5, 0) and the conduction bottom at (0.5, 0.5, 0), so the gap is 4.3848 − 0.0249 = 4.360 eV. Among these points the least direct gap is 4.527 eV, at (0.5, 0.5, 0). At the same settings the hybrid thus changes the gap by +0.606 eV. Those settings, with no rVV10, a lower cutoff and fewer points, take the gap from r²SCAN+rVV10's 3.728 to 3.754 eV, which no error bar here covers. Against the gap of the spectrum's own bands, HSE06's lies 4.3599 − 3.7285 = 0.6314 eV higher. Moving all their empty levels up by that puts their least direct gap at 3.873 + 0.631 = 4.50 eV.

For an error bar both were run again on a 2×1×1 mesh. First r²SCAN, then HSE06:

```
 k-point     3 :       0.0000    0.5000    0.0000
  band No.  band energies     occupation
    197       0.4516      2.00000
    198       0.4692      2.00000
    199       4.6259      0.00000
    200       4.6677      0.00000
 k-point     4 :       0.5000    0.5000    0.0000
  band No.  band energies     occupation
    197       0.2890      2.00000
    198       0.3270      2.00000
    199       4.2246      0.00000
    200       4.4122      0.00000
```

```
 k-point     3 :       0.0000    0.5000    0.0000
  band No.  band energies     occupation
    197      -0.0753      2.00000
    198       0.0310      2.00000
    199       4.8111      0.00000
    200       4.8552      0.00000
 k-point     4 :       0.5000    0.5000    0.0000
  band No.  band energies     occupation
    197      -0.2155      2.00000
    198      -0.1383      2.00000
    199       4.3823      0.00000
    200       4.5813      0.00000
```

Here the gaps are 4.2246 − 0.4692 = 3.755 eV and 4.3823 − 0.0310 = 4.351 eV, so the hybrid's change is +0.596 eV. HSE06's gaps on the two meshes differ by |4.3599 − 4.3513| = 0.0086 eV.

Heavy atoms' orbitals make up part of the band edges, so r²SCAN was also run with spinors and spin–orbit coupling, self-consistently on a 2×1×1 mesh with the band edges' own points added. Without the coupling it gave edges that are already printed above. These are the edges with it, where each level holds one electron.

```
 k-point     1 :       0.0000    0.0000    0.0000
  band No.  band energies     occupation
    393       0.4159      1.00000
    394       0.4159      1.00000
    395       0.4695      1.00000
    396       0.4695      1.00000
    397       3.5445      0.00000
    398       3.5445      0.00000
    399       3.6172      0.00000
    400       3.6173      0.00000
 k-point     4 :       0.5000    0.5000    0.0000
  band No.  band energies     occupation
    393       0.2760      1.00000
    394       0.2760      1.00000
    395       0.3163      1.00000
    396       0.3163      1.00000
    397       3.4128      0.00000
    398       3.4128      0.00000
    399       3.5358      0.00000
    400       3.5358      0.00000
```

The gap goes from 4.2246 − 0.4692 = 3.755 eV to 3.4128 − 0.4695 = 2.943 eV, a change of -0.812 eV. Added to HSE06's gap, that gives 3.55 eV. The spectrum below leaves the coupling out.

#### Which transitions are allowed

A transition's oscillator strength along an axis is f = ΔE |r|² / (ħ²/2m), with r the dipole between its two states, read from VASP's file WAVEDER. It is added up over degenerate levels, for one spin. ħ²/2m is 3.810 eV Å². Here and below, physical constants are CODATA's. V1 is the highest filled band and C1 the lowest empty one. Here a transition counts as allowed if f reaches 0.05 along some axis, as forbidden if it stays under 0.001, and as weak in between. These are the lowest at the points of the further run, among those from at most the 11 highest filled bands to at most the 7 lowest empty ones, with r²SCAN+rVV10's own energies.

At (0.5, 0.5, 0):

| ΔE (eV) | From | To | r² along x, y, z (Å²) | f along x | f along y | f along z | Kind |
| --- | --- | --- | --- | --- | --- | --- | --- |
| 3.873 | V1 (Cl p 92%) | C1 (Bi p 70% and Cl p 15%) | 0.0013, 0.0002, 0.0390 | 0.0013 | 0.0002 | 0.0397 | weak |
| 3.911 | V2 (Cl p 78% and Bi s 16%) | C1 (Bi p 70% and Cl p 15%) | 0.0022, 0.0193, 0.0610 | 0.0023 | 0.0198 | 0.0626 | allowed |
| 3.928 | V3 (Cl p 92%) | C1 (Bi p 70% and Cl p 15%) | 0.0000, 0.0012, 0.0666 | 0.0000 | 0.0012 | 0.0686 | allowed |
| 3.989 | V4 (Cl p 94%) | C1 (Bi p 70% and Cl p 15%) | 0.0001, 0.0002, 0.0969 | 0.0001 | 0.0003 | 0.1014 | allowed |
| 4.006 | V5 (Cl p 92%) | C1 (Bi p 70% and Cl p 15%) | 0.0262, 0.0024, 0.0389 | 0.0275 | 0.0026 | 0.0409 | weak |
| 4.062 | V1 (Cl p 92%) | C2 (Bi p 70% and Cl p 17%) | 0.0052, 0.0000, 0.0098 | 0.0056 | 0.0000 | 0.0104 | weak |
| 4.064 | V6 (Cl p 85%) | C1 (Bi p 70% and Cl p 15%) | 0.0351, 0.0291, 0.0397 | 0.0375 | 0.0310 | 0.0424 | weak |
| 4.084 | V7 (Cl p 83% and Bi s 11%) | C1 (Bi p 70% and Cl p 15%) | 0.0837, 0.0022, 0.0056 | 0.0898 | 0.0024 | 0.0060 | allowed |
| 4.099 | V2 (Cl p 78% and Bi s 16%) | C2 (Bi p 70% and Cl p 17%) | 0.0007, 0.0013, 0.0186 | 0.0008 | 0.0014 | 0.0200 | weak |
| 4.105 | V1 (Cl p 92%) | C3 (Bi p 68% and Cl p 17%) | 0.0115, 0.0002, 0.0000 | 0.0124 | 0.0002 | 0.0000 | weak |
| 4.117 | V3 (Cl p 92%) | C2 (Bi p 70% and Cl p 17%) | 0.0101, 0.0153, 0.0069 | 0.0109 | 0.0165 | 0.0075 | weak |
| 4.120 | V8 (Cl p 89%) | C1 (Bi p 70% and Cl p 15%) | 0.0312, 0.0001, 0.0005 | 0.0337 | 0.0001 | 0.0005 | weak |

At (0, 0.5, 0):

| ΔE (eV) | From | To | r² along x, y, z (Å²) | f along x | f along y | f along z | Kind |
| --- | --- | --- | --- | --- | --- | --- | --- |
| 4.136 | V1 (Cl p 84% and Bi s 12%) | C1 (Bi p 66% and Cl p 21%) | 0.0140, 0.0486, 0.0579 | 0.0152 | 0.0528 | 0.0629 | allowed |
| 4.155 | V2 (Cl p 90%) | C1 (Bi p 66% and Cl p 21%) | 0.0003, 0.0192, 0.0109 | 0.0003 | 0.0209 | 0.0119 | weak |
| 4.178 | V1 (Cl p 84% and Bi s 12%) | C2 (Bi p 68% and Cl p 23%) | 0.0450, 0.0539, 0.0012 | 0.0494 | 0.0591 | 0.0013 | allowed |
| 4.196 | V2 (Cl p 90%) | C2 (Bi p 68% and Cl p 23%) | 0.0012, 0.0022, 0.0355 | 0.0013 | 0.0024 | 0.0391 | weak |
| 4.274 | V3 (Cl p 86% and Bi s 10%) | C1 (Bi p 66% and Cl p 21%) | 0.0066, 0.0128, 0.0413 | 0.0075 | 0.0144 | 0.0463 | weak |
| 4.276 | V1 (Cl p 84% and Bi s 12%) | C3 (Bi p 70% and Cl p 22%) | 0.0068, 0.0134, 0.0010 | 0.0077 | 0.0150 | 0.0012 | weak |
| 4.295 | V2 (Cl p 90%) | C3 (Bi p 70% and Cl p 22%) | 0.0387, 0.0119, 0.0016 | 0.0436 | 0.0134 | 0.0018 | weak |
| 4.302 | V4 (Cl p 84% and Bi s 12%) | C1 (Bi p 66% and Cl p 21%) | 0.0020, 0.0007, 0.0015 | 0.0022 | 0.0008 | 0.0017 | weak |
| 4.306 | V1 (Cl p 84% and Bi s 12%) | C4 (Bi p 66% and Cl p 22%) | 0.1115, 0.0005, 0.0031 | 0.1260 | 0.0006 | 0.0035 | allowed |
| 4.313 | V5 (Cl p 90%) | C1 (Bi p 66% and Cl p 21%) | 0.0001, 0.0135, 0.0434 | 0.0001 | 0.0153 | 0.0491 | weak |
| 4.316 | V3 (Cl p 86% and Bi s 10%) | C2 (Bi p 68% and Cl p 23%) | 0.0167, 0.0420, 0.0078 | 0.0189 | 0.0476 | 0.0088 | weak |
| 4.324 | V2 (Cl p 90%) | C4 (Bi p 66% and Cl p 22%) | 0.0095, 0.0228, 0.0020 | 0.0108 | 0.0259 | 0.0022 | weak |

At Γ:

| ΔE (eV) | From | To | r² along x, y, z (Å²) | f along x | f along y | f along z | Kind |
| --- | --- | --- | --- | --- | --- | --- | --- |
| 3.924 | V1 (Cl p 91%) | C1 (Bi p 66% and Cl p 17%) | 0.0000, 0.0117, 0.0039 | 0.0000 | 0.0121 | 0.0040 | weak |
| 3.966 | V2 (Cl p 82% and Bi s 14%) | C1 (Bi p 66% and Cl p 17%) | 0.0004, 0.0560, 0.0044 | 0.0004 | 0.0583 | 0.0046 | allowed |
| 4.045 | V1 (Cl p 91%) | C2 (Bi p 69% and Cl p 19%) | 0.0001, 0.0008, 0.0273 | 0.0001 | 0.0008 | 0.0290 | weak |
| 4.046 | V3 (Cl p 88%) | C1 (Bi p 66% and Cl p 17%) | 0.0018, 0.0067, 0.0286 | 0.0019 | 0.0071 | 0.0304 | weak |
| 4.086 | V2 (Cl p 82% and Bi s 14%) | C2 (Bi p 69% and Cl p 19%) | 0.0020, 0.0034, 0.0196 | 0.0021 | 0.0037 | 0.0210 | weak |
| 4.117 | V1 (Cl p 91%) | C3 (Bi p 69% and Cl p 19%) | 0.0214, 0.0000, 0.0106 | 0.0232 | 0.0000 | 0.0114 | weak |
| 4.124 | V4 (Cl p 89%) | C1 (Bi p 66% and Cl p 17%) | 0.0116, 0.0022, 0.0244 | 0.0125 | 0.0024 | 0.0265 | weak |
| 4.136 | V5 (Cl p 86% and Bi s 10%) | C1 (Bi p 66% and Cl p 17%) | 0.0152, 0.0135, 0.0010 | 0.0165 | 0.0147 | 0.0011 | weak |
| 4.147 | V6 (Cl p 96%) | C1 (Bi p 66% and Cl p 17%) | 0.0001, 0.0000, 0.0069 | 0.0001 | 0.0000 | 0.0076 | weak |
| 4.159 | V2 (Cl p 82% and Bi s 14%) | C3 (Bi p 69% and Cl p 19%) | 0.0028, 0.0178, 0.0097 | 0.0030 | 0.0194 | 0.0106 | weak |
| 4.167 | V3 (Cl p 88%) | C2 (Bi p 69% and Cl p 19%) | 0.0162, 0.0009, 0.0195 | 0.0177 | 0.0010 | 0.0213 | weak |
| 4.173 | V7 (Cl p 94%) | C1 (Bi p 66% and Cl p 17%) | 0.0032, 0.0084, 0.0130 | 0.0035 | 0.0092 | 0.0143 | weak |

The lowest transition, at (0.5, 0.5, 0), goes from Cl p 92% to Bi p 70% and Cl p 15%. It is weak, with f = 0.040 along z. The lowest allowed one at the points listed lies 0.038 eV higher, at (0.5, 0.5, 0).

#### The spectrum

These are rows of VASP's imaginary part, every 0.1 eV and then every 0.5, on the 4×2×2 mesh, from just under the gap, before any shift.

```
  frequency dependent IMAGINARY DIELECTRIC FUNCTION (independent particle, no local field effects) density-density
     E(ev)      X         Y         Z        XY        YZ        ZX
    3.600000    0.000000    0.000000    0.000000    0.000000    0.000000    0.000000
    3.700000    0.000000    0.000000    0.000000    0.000000    0.000000    0.000000
    3.800000    0.000000    0.000000    0.000000    0.000000    0.000000    0.000000
    3.900000    0.038252    0.005951    0.030480    0.006209   -0.000459    0.006971
    4.000000    0.543850    0.335287    0.518258    0.132241    0.108855    0.114615
    4.100000    1.056373    0.389559    1.042898    0.320915    0.102379    0.155577
    4.200000    1.256416    0.705334    1.392969    0.187838    0.348014   -0.008065
    4.300000    1.709345    0.764241    1.972259    0.298624   -0.052614   -0.217626
    4.400000    2.205335    0.975136    3.341939    0.297288    0.194169   -0.179659
    4.500000    2.427942    1.530139    3.283874   -0.025997   -0.133380   -0.121013
    4.600000    2.089553    1.868185    3.785608   -0.207823   -0.316936   -0.073355
    4.700000    2.438654    2.397553    3.879590   -0.166186   -0.227752    0.310661
    4.800000    3.606430    4.621083    5.871600   -0.571963    0.311373    0.739151
    4.900000    4.120593    5.624855    5.606622   -0.236917    0.522583    0.403471
    5.000000    5.180171    9.115804    6.431676   -0.873509   -0.254992    0.422499
    5.100000    4.814754    8.890685    7.226107   -1.371387   -0.838071    0.532866
    5.200000    4.576006    9.478188    6.054661   -1.706869   -1.015983    0.336547
    5.300000    6.292552   12.460977    6.785798   -2.808361    1.007070    0.834549
    5.400000    7.364394   13.213846    7.163747   -3.371449    0.182960    0.043410
    5.500000    6.533197   11.800658    6.563043   -2.836448   -0.576988    0.149562
    5.600000    6.405935   11.446966    6.521724   -1.972140   -0.439930    0.185550
    5.700000    5.581889   10.403960    6.291277   -2.010145    0.005681    0.169406
    5.800000    5.319040    8.543222    5.426322   -0.968757    0.188042    0.312414
    5.900000    5.397494    7.810272    5.305367   -0.958550    0.079843   -0.372916
    6.000000    5.867212    7.592846    4.640965   -0.974887   -0.074950   -0.167529
    6.100000    5.426223    6.088436    5.424261   -0.618208   -0.168199   -0.593064
    6.200000    4.983326    4.986171    4.572957    0.158871   -0.127248   -0.272848
    6.300000    5.504269    4.081237    4.207912   -0.042505    0.109392   -0.259857
    6.400000    4.325813    4.261775    4.056472    0.185561   -0.102976   -0.065026
    6.500000    5.235470    4.270442    3.746969    0.120853    0.052744   -0.372464
    6.600000    3.857424    3.468845    3.466327    0.282436    0.041726   -0.340506
    6.700000    3.500783    3.215893    3.379838    0.273345    0.325403   -0.075840
    6.800000    3.344474    3.261800    3.098992    0.488665    0.134523   -0.091157
    6.900000    3.133235    2.917144    2.988069    0.423465    0.040160   -0.092382
    7.000000    2.914006    2.703373    2.639942    0.267396   -0.069178   -0.049294
    7.100000    2.492557    2.451383    2.552603    0.182586   -0.100075    0.097463
    7.200000    2.411129    2.360406    2.966842    0.326751   -0.026342   -0.168238
    7.300000    2.304062    2.286734    2.532987    0.193127   -0.105929   -0.162230
    7.400000    2.547232    2.257141    2.743042    0.305898   -0.046296   -0.261549
    7.500000    2.254484    2.070858    2.369946    0.174451   -0.122757   -0.184597
    7.600000    2.247895    2.346311    2.304304    0.289535   -0.015705   -0.089487
    7.700000    2.208599    2.257541    2.594822    0.047322    0.060233   -0.081539
    7.800000    2.376931    2.416691    2.504032    0.038783   -0.075181   -0.015619
    7.900000    2.331882    2.708587    2.471732    0.026122    0.108475    0.006814
    8.000000    2.300010    2.511252    2.441739   -0.019655   -0.226985   -0.086791
    8.100000    2.214266    2.593922    2.261597    0.078505   -0.272330   -0.010677
    8.200000    2.518191    2.736770    2.322709    0.132211   -0.009066   -0.075804
    8.300000    2.364852    2.697106    2.406233    0.068853    0.037200    0.038309
    8.400000    2.211430    2.680362    2.044034    0.158425    0.029085    0.003154
    8.500000    2.790105    2.719824    2.763714    0.025805   -0.091248    0.003291
    8.600000    2.243978    2.421503    2.232591    0.093583    0.097882   -0.047730
    8.700000    2.436811    3.018210    2.457862    0.188828    0.102522   -0.012930
    8.800000    2.696350    2.441606    2.091259    0.026057   -0.018143   -0.043074
    8.900000    2.464696    2.663687    1.610060   -0.136519   -0.103635   -0.102593
    9.000000    2.368857    2.464916    1.871660   -0.206484   -0.185187   -0.068461
    9.100000    2.595857    2.659280    1.783149    0.092088    0.002279    0.043842
    9.200000    2.934825    2.451625    1.965324    0.036544    0.034309    0.067324
    9.300000    2.620882    2.611922    2.171154    0.035222   -0.126353    0.111727
    9.400000    2.575104    2.519112    2.068401   -0.034031    0.117433    0.134206
    9.500000    2.311509    2.413704    1.998274   -0.149316    0.038103    0.180560
    9.600000    2.355374    2.310051    2.114068    0.137785    0.100365    0.067995
    9.700000    2.663719    2.403298    2.216144   -0.066845    0.063418    0.240724
    9.800000    2.592917    2.501899    2.239958   -0.041976    0.088248    0.053804
    9.900000    2.511129    2.718525    2.457933    0.172754    0.123715   -0.048057
   10.000000    2.642428    2.468103    2.562753    0.104599   -0.053813   -0.044175
   10.100000    2.663993    2.544044    2.947808    0.130210    0.156284   -0.010580
   10.200000    3.177575    2.843789    2.971752    0.071078    0.035901    0.004240
   10.300000    3.543596    2.935486    2.738556    0.103081    0.025493   -0.029147
   10.400000    3.224187    3.134113    3.152870   -0.042815    0.049277    0.092323
   10.500000    3.408648    2.930406    3.137081    0.220452    0.045055    0.119196
   10.600000    3.723700    3.182235    3.455955    0.044569   -0.087293   -0.017948
   10.700000    3.912347    3.514686    3.580559    0.274352    0.074045    0.023622
   10.800000    3.912310    3.771018    3.526314    0.271127   -0.012418    0.032672
   10.900000    3.703314    3.604636    3.399647    0.228917    0.087508   -0.094847
   11.000000    4.111072    3.753934    3.677685    0.070664    0.182590   -0.089543
   11.100000    4.155436    3.655849    3.744347   -0.105649   -0.041039   -0.056837
   11.200000    3.863246    3.155666    3.600557    0.006191   -0.006819   -0.009021
   11.300000    3.847251    3.123906    3.981281    0.335448   -0.001250   -0.302808
   11.400000    3.651615    3.386816    3.463217    0.050534   -0.016237    0.018727
   11.500000    3.757470    3.514615    3.404976    0.068334   -0.000218   -0.002942
   11.600000    3.841116    3.529850    3.767847    0.129226   -0.117540    0.010301
   11.700000    3.898596    3.255847    3.876245    0.079448   -0.023657    0.173525
   11.800000    3.785015    3.493555    3.949676    0.090648   -0.083927    0.039471
   11.900000    3.808445    3.450133    3.992488   -0.039571    0.248010    0.135231
   12.000000    3.885693    3.481594    3.886425    0.095303    0.021850    0.068173
   12.100000    3.688560    3.305089    3.575054   -0.174284   -0.022816   -0.037848
   12.200000    3.349904    3.407744    3.340761    0.083507    0.016126    0.164041
   12.300000    3.582339    3.204866    3.512125    0.012187   -0.016418    0.198569
   12.400000    3.480330    3.338446    3.572634   -0.060327   -0.035111   -0.002510
   12.500000    3.392686    3.238807    3.435353    0.128407    0.035976   -0.038556
   12.600000    3.066015    3.119852    3.199486    0.115087   -0.146576   -0.053217
   12.700000    3.240916    3.195894    3.323492    0.099772   -0.058463    0.021270
   12.800000    3.806988    3.107478    3.628087    0.205813    0.039013    0.406448
   12.900000    3.535788    3.065299    3.438998    0.278401   -0.021236   -0.086579
   13.000000    3.337914    2.908302    3.176999    0.122449    0.027711   -0.143933
   13.100000    2.951744    2.763984    3.251961    0.200575   -0.052311   -0.053365
   13.200000    3.004214    2.663819    3.230609   -0.039851   -0.057453   -0.037427
   13.300000    2.790030    2.647282    3.218803   -0.040745   -0.034565   -0.056248
   13.400000    3.059536    2.643677    3.243641    0.141182   -0.117998    0.022293
   13.500000    2.826374    2.511708    3.106474    0.065173   -0.033840   -0.019398
   13.600000    2.872010    2.547008    3.240802    0.140221   -0.023318   -0.088902
   13.700000    2.818236    2.567845    3.595019   -0.023258   -0.218625    0.112676
   13.800000    2.512565    2.410438    3.068627   -0.086769    0.031124    0.013444
   14.000000    2.735868    2.463757    2.885397    0.098874    0.203276    0.004840
   14.500000    2.141572    1.871428    2.234041    0.138592   -0.023977   -0.037152
   15.000000    1.831225    1.630218    1.842105    0.042658    0.016070    0.047488
   15.500000    1.495475    1.367910    1.488801    0.074963   -0.013652   -0.023695
   16.000000    1.201575    1.208579    1.251599    0.060671    0.028222   -0.026473
   16.500000    1.098403    1.121419    1.071757    0.025027    0.046590    0.005260
   17.000000    1.050138    0.999018    0.983078   -0.020661   -0.011782    0.005312
   17.500000    0.856017    0.877633    0.880325   -0.003590   -0.018193    0.002381
   18.000000    0.789387    0.822389    0.764311   -0.024432    0.000617    0.021385
   18.500000    0.759322    0.824796    0.751330   -0.009213   -0.024253    0.016946
   19.000000    0.846798    0.726914    0.760289    0.020965    0.014418    0.026805
   19.500000    0.684354    0.682908    0.642693   -0.025926    0.016265    0.017945
   20.000000    0.588079    0.576623    0.612715    0.008357    0.001937    0.010181
   20.500000    0.517635    0.533840    0.523271   -0.004440   -0.002639    0.003274
   21.000000    0.467885    0.427772    0.461856    0.011474   -0.005916    0.003766
   21.500000    0.434872    0.391705    0.432081    0.007259   -0.004686   -0.003143
   22.000000    0.363439    0.331875    0.368956    0.007810   -0.009454    0.001913
   22.500000    0.311940    0.299503    0.305999    0.011861    0.001692   -0.003214
   23.000000    0.265107    0.256640    0.292660    0.008451    0.000086   -0.003394
   23.500000    0.239952    0.221695    0.242614    0.004168   -0.007341   -0.006874
```

Every transition under 30 eV was moved up by the 0.631 eV that brings the gap to HSE06's, with its dipole kept, and ε₁ was found again. That takes the mean static permittivity from 4.29 to 4.03, with principal values from 3.83 to 4.29.

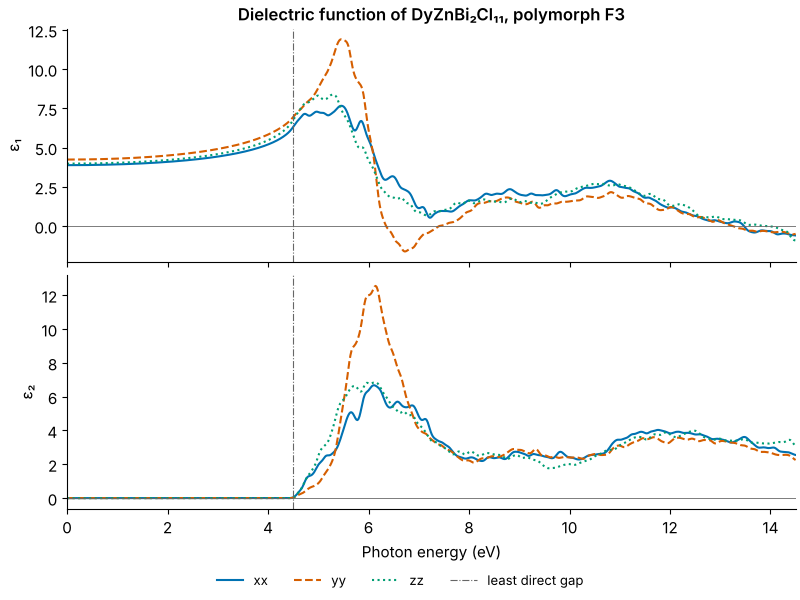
Ordering F3-18 (P1). The real (top) and imaginary (bottom) diagonal parts of the dielectric tensor from independent transitions in r²SCAN+rVV10, moved up by 0.63 eV to HSE06's gap, smoothed by 0.05 eV.

The table gives the tensor that results, in the axes above, each value as a mean over 0.02 eV. The complex index is n + ik = √ε, the absorption coefficient is α = 4πk/λ, and the reflectance face on is |(√ε − 1)/(√ε + 1)|². In the table n, k and α are those of the mean of the tensor's diagonal, and R is the mean over its three principal polarisations.

| Energy (eV) | ε₁ xx | ε₁ yy | ε₁ zz | ε₁ xy | ε₁ xz | ε₁ yz | ε₂ xx | ε₂ yy | ε₂ zz | ε₂ xy | ε₂ xz | ε₂ yz | n | k | α (1/µm) | R (%) |
| --- | --- | --- | --- | --- | --- | --- | --- | --- | --- | --- | --- | --- | --- | --- | --- | --- |
| 0.0 | 3.88 | 4.24 | 3.98 | -0.14 | 0.01 | -0.01 | 0.00 | 0.00 | 0.00 | 0.00 | 0.00 | 0.00 | 2.009 | 0.000 | 0.00 | 11.2 |
| 0.5 | 3.90 | 4.26 | 3.99 | -0.15 | 0.01 | -0.01 | 0.00 | 0.00 | 0.00 | 0.00 | 0.00 | 0.00 | 2.012 | 0.000 | 0.00 | 11.3 |
| 1.0 | 3.93 | 4.30 | 4.03 | -0.15 | 0.01 | -0.01 | 0.00 | 0.00 | 0.00 | 0.00 | 0.00 | 0.00 | 2.022 | 0.000 | 0.00 | 11.4 |
| 1.5 | 4.00 | 4.38 | 4.10 | -0.16 | 0.01 | -0.01 | 0.00 | 0.00 | 0.00 | 0.00 | 0.00 | 0.00 | 2.039 | 0.000 | 0.00 | 11.7 |
| 2.0 | 4.09 | 4.50 | 4.21 | -0.16 | 0.01 | -0.01 | 0.00 | 0.00 | 0.00 | 0.00 | 0.00 | 0.00 | 2.066 | 0.000 | 0.00 | 12.1 |
| 2.5 | 4.23 | 4.67 | 4.36 | -0.18 | 0.02 | -0.01 | 0.00 | 0.00 | 0.00 | 0.00 | 0.00 | 0.00 | 2.103 | 0.000 | 0.00 | 12.6 |
| 3.0 | 4.43 | 4.91 | 4.59 | -0.20 | 0.02 | -0.01 | 0.00 | 0.00 | 0.00 | 0.00 | 0.00 | 0.00 | 2.155 | 0.000 | 0.00 | 13.4 |
| 3.5 | 4.72 | 5.27 | 4.92 | -0.23 | 0.03 | -0.01 | 0.00 | 0.00 | 0.00 | 0.00 | 0.00 | 0.00 | 2.230 | 0.000 | 0.00 | 14.5 |
| 3.6 | 4.80 | 5.36 | 5.01 | -0.24 | 0.03 | -0.01 | 0.00 | 0.00 | 0.00 | 0.00 | 0.00 | 0.00 | 2.249 | 0.000 | 0.00 | 14.8 |
| 3.7 | 4.88 | 5.46 | 5.10 | -0.24 | 0.03 | -0.01 | 0.00 | 0.00 | 0.00 | 0.00 | 0.00 | 0.00 | 2.270 | 0.000 | 0.00 | 15.1 |
| 3.8 | 4.98 | 5.57 | 5.21 | -0.25 | 0.03 | -0.01 | 0.00 | 0.00 | 0.00 | 0.00 | 0.00 | 0.00 | 2.292 | 0.000 | 0.00 | 15.4 |
| 3.9 | 5.08 | 5.70 | 5.33 | -0.26 | 0.03 | -0.01 | 0.00 | 0.00 | 0.00 | 0.00 | 0.00 | 0.00 | 2.317 | 0.000 | 0.00 | 15.7 |
| 4.0 | 5.20 | 5.83 | 5.47 | -0.27 | 0.04 | 0.00 | 0.00 | 0.00 | 0.00 | 0.00 | 0.00 | 0.00 | 2.345 | 0.000 | 0.00 | 16.2 |
| 4.1 | 5.34 | 5.99 | 5.63 | -0.28 | 0.04 | 0.00 | 0.00 | 0.00 | 0.00 | 0.00 | 0.00 | 0.00 | 2.377 | 0.000 | 0.00 | 16.6 |
| 4.2 | 5.49 | 6.16 | 5.81 | -0.29 | 0.04 | 0.00 | 0.00 | 0.00 | 0.00 | 0.00 | 0.00 | 0.00 | 2.413 | 0.000 | 0.00 | 17.1 |
| 4.3 | 5.68 | 6.36 | 6.04 | -0.30 | 0.05 | 0.00 | 0.00 | 0.00 | 0.00 | 0.00 | 0.00 | 0.00 | 2.455 | 0.000 | 0.00 | 17.7 |
| 4.4 | 5.93 | 6.61 | 6.32 | -0.30 | 0.06 | 0.01 | 0.00 | 0.00 | 0.00 | 0.00 | 0.00 | 0.00 | 2.507 | 0.000 | 0.00 | 18.4 |
| 4.5 | 6.29 | 6.92 | 6.73 | -0.29 | 0.08 | 0.03 | 0.00 | 0.00 | 0.00 | 0.00 | 0.00 | 0.00 | 2.579 | 0.000 | 0.00 | 19.4 |
| 4.6 | 6.82 | 7.36 | 7.31 | -0.25 | 0.11 | 0.07 | 0.35 | 0.23 | 0.36 | 0.10 | 0.07 | 0.06 | 2.677 | 0.059 | 2.73 | 20.8 |
| 4.7 | 7.24 | 7.64 | 7.83 | -0.24 | 0.09 | 0.05 | 0.53 | 0.26 | 0.64 | 0.16 | 0.05 | 0.05 | 2.753 | 0.087 | 4.14 | 21.9 |
| 4.8 | 6.85 | 7.97 | 7.74 | -0.56 | -0.14 | -0.01 | 1.35 | 0.55 | 1.28 | 0.26 | -0.03 | 0.24 | 2.749 | 0.192 | 9.36 | 22.0 |
| 4.9 | 7.25 | 8.26 | 8.09 | -0.53 | -0.04 | -0.24 | 1.42 | 0.69 | 1.86 | 0.20 | -0.23 | -0.06 | 2.814 | 0.235 | 11.68 | 22.9 |
| 5.0 | 7.35 | 8.82 | 8.74 | -0.69 | 0.16 | -0.09 | 2.38 | 0.94 | 2.69 | 0.17 | -0.30 | 0.13 | 2.902 | 0.345 | 17.49 | 24.4 |
| 5.1 | 7.38 | 9.54 | 8.16 | -1.02 | 0.10 | -0.34 | 2.23 | 1.40 | 2.93 | 0.20 | -0.06 | -0.05 | 2.915 | 0.375 | 19.37 | 24.6 |
| 5.2 | 6.84 | 10.04 | 8.46 | -1.01 | 0.42 | -0.20 | 2.49 | 1.67 | 3.15 | -0.07 | -0.21 | -0.37 | 2.936 | 0.415 | 21.87 | 25.0 |
| 5.3 | 7.09 | 10.74 | 8.30 | -1.11 | 0.75 | 0.27 | 2.69 | 2.15 | 4.33 | 0.00 | 0.10 | -0.38 | 2.995 | 0.511 | 27.43 | 26.1 |
| 5.4 | 7.69 | 11.92 | 8.00 | -1.28 | 0.47 | 0.34 | 2.94 | 3.59 | 5.49 | -0.36 | 0.90 | 0.03 | 3.102 | 0.646 | 35.35 | 28.0 |
| 5.5 | 7.80 | 11.92 | 7.19 | -1.37 | -0.15 | 0.23 | 3.92 | 5.85 | 5.82 | -0.26 | 0.81 | 0.37 | 3.110 | 0.836 | 46.58 | 29.2 |
| 5.6 | 7.02 | 11.99 | 6.76 | -1.52 | 0.05 | -1.13 | 4.89 | 7.65 | 6.41 | -0.59 | 0.20 | 0.46 | 3.102 | 1.018 | 57.76 | 30.3 |
| 5.7 | 5.96 | 9.38 | 6.02 | -1.60 | -0.21 | -0.32 | 4.89 | 8.80 | 6.58 | -1.41 | 0.67 | -0.73 | 2.909 | 1.161 | 67.06 | 29.4 |
| 5.8 | 6.56 | 9.05 | 4.78 | -1.72 | -0.36 | 0.20 | 4.15 | 9.61 | 6.66 | -1.35 | 0.28 | -1.19 | 2.865 | 1.188 | 69.84 | 29.3 |
| 5.9 | 6.73 | 9.43 | 5.46 | -1.92 | -0.22 | 1.24 | 6.30 | 11.33 | 6.46 | -2.45 | 0.27 | 0.35 | 3.000 | 1.338 | 80.03 | 31.5 |
| 6.0 | 5.61 | 6.25 | 4.20 | -0.61 | -0.45 | -0.20 | 6.06 | 11.47 | 6.51 | -2.66 | 0.22 | 0.53 | 2.738 | 1.463 | 88.98 | 31.1 |
| 6.1 | 4.51 | 5.20 | 3.76 | 0.29 | -0.16 | -0.45 | 6.74 | 12.42 | 7.04 | -3.05 | -0.10 | 0.30 | 2.675 | 1.633 | 100.93 | 32.7 |
| 6.2 | 3.83 | 1.48 | 2.82 | 1.48 | -0.17 | -0.02 | 6.51 | 12.32 | 6.96 | -2.45 | -0.08 | -0.19 | 2.421 | 1.776 | 111.58 | 34.0 |
| 6.3 | 2.82 | 0.47 | 2.33 | 2.00 | -0.29 | 0.03 | 5.87 | 10.53 | 6.14 | -2.06 | 0.47 | -0.09 | 2.193 | 1.713 | 109.39 | 32.6 |
| 6.4 | 2.96 | -0.38 | 1.82 | 1.68 | -0.52 | 0.04 | 5.20 | 8.87 | 5.86 | -1.07 | 0.15 | -0.29 | 2.034 | 1.633 | 105.94 | 31.7 |
| 6.5 | 3.29 | -0.73 | 1.91 | 1.10 | -0.78 | -0.01 | 5.57 | 8.83 | 5.28 | -0.65 | -0.10 | -0.21 | 2.027 | 1.619 | 106.63 | 31.5 |
| 6.6 | 2.65 | -0.87 | 1.47 | 1.20 | -0.29 | -0.19 | 5.94 | 7.60 | 4.70 | -0.88 | -0.22 | 0.05 | 1.905 | 1.595 | 106.73 | 30.9 |
| 6.7 | 2.40 | -1.92 | 1.63 | 1.38 | -0.30 | 0.21 | 5.62 | 6.54 | 5.39 | -0.83 | -0.31 | -0.24 | 1.816 | 1.611 | 109.39 | 32.2 |
| 6.8 | 2.22 | -1.48 | 1.56 | 1.47 | -0.32 | -0.09 | 5.49 | 5.51 | 4.67 | -0.07 | 0.05 | 0.07 | 1.738 | 1.502 | 103.51 | 30.8 |
| 6.9 | 1.57 | -1.60 | 0.99 | 1.12 | -0.19 | 0.05 | 5.72 | 4.86 | 5.06 | -0.07 | -0.26 | -0.08 | 1.665 | 1.567 | 109.55 | 32.1 |
| 7.0 | 1.04 | -0.80 | 0.91 | 1.20 | -0.26 | 0.24 | 4.86 | 4.07 | 4.23 | -0.04 | -0.26 | 0.08 | 1.547 | 1.418 | 100.61 | 28.8 |
| 7.1 | 1.52 | -0.40 | 0.60 | 1.00 | -0.12 | 0.22 | 4.54 | 3.66 | 4.08 | 0.09 | -0.62 | -0.03 | 1.534 | 1.335 | 96.04 | 26.7 |
| 7.2 | 0.24 | -0.50 | 0.64 | 0.88 | 0.19 | 0.06 | 4.29 | 3.48 | 3.62 | 0.34 | -0.58 | -0.02 | 1.401 | 1.355 | 98.86 | 27.3 |
| 7.3 | 0.87 | -0.25 | 1.10 | 0.76 | 0.18 | 0.15 | 3.55 | 3.45 | 3.27 | 0.08 | -0.16 | 0.24 | 1.422 | 1.205 | 89.13 | 23.3 |
| 7.4 | 0.89 | 0.08 | 0.83 | 0.75 | 0.16 | -0.06 | 3.24 | 3.17 | 3.14 | 0.30 | 0.00 | 0.16 | 1.386 | 1.149 | 86.17 | 22.0 |
| 7.5 | 0.78 | -0.07 | 1.03 | 0.47 | 0.03 | -0.13 | 3.10 | 2.85 | 3.03 | 0.28 | 0.06 | 0.06 | 1.347 | 1.111 | 84.48 | 21.1 |
| 7.6 | 0.94 | 0.19 | 1.07 | 0.35 | 0.06 | -0.10 | 3.14 | 2.86 | 2.82 | 0.33 | -0.06 | -0.15 | 1.372 | 1.071 | 82.50 | 19.6 |
| 7.7 | 0.92 | 0.16 | 1.41 | 0.43 | -0.06 | -0.03 | 2.58 | 2.65 | 2.46 | 0.17 | 0.04 | -0.07 | 1.328 | 0.965 | 75.32 | 17.3 |
| 7.8 | 1.23 | 0.43 | 1.50 | 0.37 | -0.13 | -0.01 | 2.31 | 2.34 | 2.80 | 0.21 | -0.06 | 0.10 | 1.369 | 0.906 | 71.66 | 15.7 |
| 7.9 | 1.37 | 0.79 | 1.39 | 0.30 | -0.12 | -0.09 | 2.28 | 2.17 | 2.49 | 0.20 | -0.10 | -0.09 | 1.375 | 0.841 | 67.36 | 13.7 |
| 8.0 | 1.69 | 0.95 | 1.73 | 0.25 | -0.02 | 0.04 | 2.36 | 2.32 | 2.88 | 0.18 | -0.27 | -0.14 | 1.478 | 0.853 | 69.17 | 14.1 |
| 8.1 | 1.64 | 1.19 | 1.35 | 0.23 | 0.08 | -0.07 | 2.48 | 2.04 | 2.73 | 0.16 | -0.36 | -0.07 | 1.445 | 0.836 | 68.61 | 13.4 |
| 8.2 | 1.81 | 1.51 | 1.52 | 0.26 | 0.06 | 0.04 | 2.26 | 2.32 | 2.54 | 0.20 | -0.11 | -0.01 | 1.496 | 0.792 | 65.85 | 12.8 |
| 8.3 | 2.06 | 1.47 | 1.74 | 0.04 | 0.14 | 0.04 | 2.10 | 2.39 | 2.67 | 0.17 | -0.23 | 0.05 | 1.537 | 0.777 | 65.33 | 12.8 |
| 8.4 | 1.92 | 1.65 | 1.55 | 0.04 | 0.25 | -0.10 | 2.54 | 2.39 | 2.67 | 0.07 | -0.13 | -0.02 | 1.542 | 0.820 | 69.85 | 13.7 |
| 8.5 | 2.00 | 1.51 | 1.49 | 0.23 | 0.21 | -0.05 | 2.34 | 2.38 | 2.60 | 0.04 | -0.13 | 0.07 | 1.520 | 0.802 | 69.10 | 13.3 |
| 8.6 | 2.08 | 1.68 | 1.54 | 0.09 | 0.10 | -0.22 | 2.47 | 2.29 | 2.57 | 0.05 | -0.02 | -0.06 | 1.546 | 0.790 | 68.86 | 13.1 |
| 8.7 | 2.12 | 1.81 | 1.46 | 0.27 | 0.17 | -0.02 | 2.28 | 2.52 | 2.47 | 0.07 | 0.02 | -0.17 | 1.551 | 0.781 | 68.85 | 13.0 |
| 8.8 | 2.33 | 1.74 | 1.73 | 0.28 | 0.03 | 0.17 | 2.52 | 2.80 | 2.31 | 0.12 | 0.06 | -0.03 | 1.601 | 0.794 | 70.81 | 13.5 |
| 8.9 | 2.09 | 1.51 | 1.71 | 0.06 | 0.06 | 0.08 | 2.85 | 3.00 | 2.48 | 0.35 | -0.10 | 0.04 | 1.590 | 0.872 | 78.66 | 14.8 |
| 9.0 | 1.99 | 1.58 | 1.33 | -0.02 | 0.09 | 0.02 | 3.01 | 3.03 | 2.60 | 0.26 | 0.02 | 0.02 | 1.573 | 0.916 | 83.53 | 15.7 |
| 9.1 | 2.01 | 1.31 | 1.73 | 0.04 | 0.01 | 0.02 | 2.70 | 2.76 | 2.42 | 0.02 | 0.01 | 0.01 | 1.550 | 0.847 | 78.13 | 14.3 |
| 9.2 | 2.04 | 1.41 | 1.51 | 0.25 | 0.07 | 0.05 | 2.34 | 2.63 | 2.37 | -0.14 | -0.04 | -0.02 | 1.518 | 0.806 | 75.18 | 13.4 |
| 9.3 | 1.88 | 1.76 | 1.57 | 0.26 | -0.01 | 0.07 | 2.61 | 3.01 | 2.14 | 0.15 | -0.04 | -0.04 | 1.557 | 0.830 | 78.25 | 13.8 |
| 9.4 | 2.04 | 0.99 | 1.37 | 0.12 | 0.08 | 0.07 | 2.60 | 2.66 | 2.20 | -0.13 | -0.05 | -0.03 | 1.475 | 0.842 | 80.24 | 14.0 |
| 9.5 | 1.97 | 1.49 | 1.47 | 0.13 | 0.03 | 0.01 | 2.33 | 2.54 | 1.90 | -0.07 | -0.01 | -0.02 | 1.489 | 0.757 | 72.92 | 12.1 |
| 9.6 | 1.94 | 1.34 | 1.80 | 0.10 | 0.03 | 0.02 | 2.30 | 2.24 | 1.71 | 0.06 | -0.05 | -0.06 | 1.479 | 0.704 | 68.49 | 11.1 |
| 9.7 | 2.28 | 1.47 | 1.94 | 0.28 | 0.10 | 0.09 | 2.25 | 2.53 | 1.77 | 0.01 | 0.06 | 0.01 | 1.548 | 0.706 | 69.41 | 11.7 |
| 9.8 | 2.22 | 1.58 | 2.17 | 0.21 | 0.12 | 0.05 | 2.82 | 2.30 | 1.89 | 0.02 | 0.03 | 0.03 | 1.591 | 0.735 | 73.00 | 12.4 |
| 9.9 | 1.87 | 1.53 | 2.20 | 0.09 | 0.19 | 0.02 | 2.46 | 2.33 | 1.84 | 0.12 | 0.05 | -0.08 | 1.543 | 0.717 | 71.91 | 11.8 |
| 10.0 | 2.09 | 1.59 | 2.20 | 0.11 | 0.05 | 0.18 | 2.36 | 2.40 | 2.04 | -0.06 | 0.10 | 0.05 | 1.574 | 0.719 | 72.88 | 12.0 |
| 10.1 | 2.08 | 1.65 | 2.33 | 0.15 | 0.08 | 0.09 | 2.38 | 2.43 | 1.89 | -0.13 | 0.04 | 0.00 | 1.587 | 0.703 | 71.99 | 11.9 |
| 10.2 | 2.28 | 1.57 | 2.45 | 0.28 | -0.03 | 0.09 | 2.24 | 2.40 | 2.07 | 0.15 | 0.04 | 0.11 | 1.608 | 0.696 | 71.94 | 12.0 |
| 10.3 | 2.51 | 1.82 | 2.51 | 0.18 | 0.02 | 0.07 | 2.32 | 2.25 | 2.13 | -0.01 | 0.11 | 0.05 | 1.654 | 0.675 | 70.48 | 11.9 |
| 10.4 | 2.42 | 1.79 | 2.54 | 0.16 | -0.02 | 0.09 | 2.55 | 2.62 | 2.21 | -0.04 | -0.05 | 0.11 | 1.670 | 0.737 | 77.65 | 13.1 |
| 10.5 | 2.45 | 1.90 | 2.69 | 0.26 | -0.06 | 0.03 | 2.60 | 2.68 | 2.53 | 0.05 | -0.04 | 0.17 | 1.710 | 0.761 | 81.03 | 13.8 |
| 10.6 | 2.51 | 1.75 | 2.62 | 0.21 | 0.01 | -0.01 | 2.66 | 2.57 | 2.64 | 0.08 | -0.03 | -0.02 | 1.700 | 0.771 | 82.87 | 13.9 |
| 10.7 | 2.74 | 1.87 | 2.74 | 0.17 | -0.05 | 0.13 | 2.70 | 2.63 | 2.80 | 0.18 | 0.04 | 0.03 | 1.747 | 0.776 | 84.11 | 14.4 |
| 10.8 | 2.97 | 2.26 | 2.62 | 0.15 | 0.08 | 0.00 | 2.95 | 2.63 | 2.78 | 0.05 | -0.04 | 0.09 | 1.795 | 0.776 | 84.99 | 14.7 |
| 10.9 | 2.76 | 2.03 | 2.53 | 0.21 | -0.03 | -0.05 | 3.19 | 2.99 | 2.76 | 0.17 | -0.03 | 0.09 | 1.774 | 0.840 | 92.77 | 15.6 |
| 11.0 | 2.36 | 1.80 | 2.62 | 0.10 | 0.07 | -0.07 | 3.38 | 3.10 | 3.22 | 0.08 | 0.04 | -0.03 | 1.762 | 0.917 | 102.28 | 16.9 |
| 11.1 | 2.34 | 1.88 | 2.57 | 0.34 | 0.10 | 0.02 | 3.58 | 2.83 | 3.28 | 0.11 | 0.12 | 0.02 | 1.761 | 0.916 | 103.11 | 16.8 |
| 11.2 | 2.54 | 1.93 | 2.49 | 0.16 | -0.22 | -0.04 | 3.70 | 3.18 | 3.34 | 0.06 | 0.09 | 0.10 | 1.795 | 0.949 | 107.76 | 17.7 |
| 11.3 | 2.15 | 1.81 | 2.23 | 0.25 | -0.03 | 0.03 | 3.58 | 3.30 | 3.51 | 0.25 | -0.13 | 0.07 | 1.746 | 0.991 | 113.52 | 18.1 |
| 11.4 | 2.01 | 1.87 | 2.06 | 0.13 | -0.08 | -0.04 | 3.91 | 3.27 | 3.67 | 0.31 | -0.15 | 0.14 | 1.747 | 1.036 | 119.66 | 18.9 |
| 11.5 | 1.68 | 1.42 | 1.85 | 0.07 | -0.03 | -0.08 | 3.85 | 3.40 | 3.42 | 0.20 | -0.17 | 0.02 | 1.669 | 1.066 | 124.28 | 19.2 |
| 11.6 | 1.94 | 1.51 | 2.13 | -0.09 | 0.12 | -0.06 | 4.09 | 3.50 | 3.59 | 0.13 | 0.02 | 0.08 | 1.735 | 1.074 | 126.28 | 19.7 |
| 11.7 | 1.67 | 1.15 | 1.80 | -0.11 | 0.07 | -0.18 | 3.97 | 3.63 | 3.89 | 0.07 | -0.16 | -0.01 | 1.683 | 1.137 | 134.83 | 20.8 |
| 11.8 | 1.31 | 0.90 | 1.63 | 0.06 | -0.03 | 0.02 | 4.01 | 3.46 | 3.72 | 0.06 | -0.02 | -0.03 | 1.616 | 1.154 | 137.99 | 21.0 |
| 11.9 | 1.19 | 1.01 | 1.67 | 0.13 | -0.03 | -0.06 | 3.95 | 3.41 | 4.02 | 0.19 | -0.22 | -0.04 | 1.627 | 1.166 | 140.63 | 21.3 |
| 12.0 | 1.14 | 1.32 | 1.18 | -0.06 | 0.17 | -0.14 | 3.77 | 3.30 | 3.80 | 0.08 | 0.11 | 0.13 | 1.586 | 1.142 | 138.87 | 20.6 |
| 12.1 | 1.15 | 1.10 | 1.26 | -0.01 | 0.06 | -0.08 | 4.02 | 3.61 | 3.66 | 0.06 | 0.12 | -0.02 | 1.599 | 1.177 | 144.38 | 21.4 |
| 12.2 | 0.96 | 0.88 | 1.48 | -0.05 | 0.06 | -0.01 | 4.05 | 3.61 | 3.73 | 0.22 | -0.01 | -0.21 | 1.591 | 1.194 | 147.64 | 21.8 |
| 12.3 | 0.99 | 0.71 | 1.36 | -0.02 | 0.10 | 0.01 | 3.89 | 3.52 | 3.76 | 0.06 | 0.16 | -0.01 | 1.563 | 1.192 | 148.61 | 21.8 |
| 12.4 | 0.78 | 0.80 | 1.16 | -0.01 | -0.04 | -0.01 | 3.89 | 3.57 | 3.93 | 0.06 | 0.05 | -0.06 | 1.551 | 1.224 | 153.78 | 22.5 |
| 12.5 | 0.64 | 0.52 | 0.85 | -0.08 | 0.05 | 0.18 | 3.66 | 3.42 | 4.06 | 0.01 | 0.03 | 0.08 | 1.491 | 1.245 | 157.79 | 23.2 |
| 12.6 | 0.59 | 0.65 | 0.58 | 0.06 | 0.02 | -0.01 | 3.84 | 3.27 | 3.80 | 0.03 | -0.05 | 0.02 | 1.465 | 1.241 | 158.49 | 23.0 |
| 12.7 | 0.48 | 0.42 | 0.60 | -0.03 | 0.02 | -0.13 | 3.64 | 3.47 | 3.53 | -0.11 | -0.02 | 0.04 | 1.428 | 1.241 | 159.79 | 23.2 |
| 12.8 | 0.27 | 0.38 | 0.54 | 0.20 | 0.00 | 0.01 | 3.47 | 3.61 | 3.50 | 0.03 | 0.13 | -0.04 | 1.404 | 1.255 | 162.84 | 23.7 |
| 12.9 | 0.43 | 0.40 | 0.68 | 0.07 | -0.04 | -0.11 | 3.49 | 3.13 | 3.49 | 0.03 | 0.11 | -0.05 | 1.398 | 1.206 | 157.64 | 22.4 |
| 13.0 | 0.27 | 0.33 | 0.54 | 0.08 | -0.12 | 0.03 | 3.46 | 3.44 | 3.54 | -0.01 | -0.01 | -0.07 | 1.392 | 1.250 | 164.64 | 23.6 |
| 13.1 | 0.20 | 0.09 | 0.49 | 0.26 | -0.01 | 0.03 | 3.44 | 3.37 | 3.38 | 0.06 | -0.09 | -0.04 | 1.355 | 1.254 | 166.47 | 24.0 |
| 13.2 | 0.19 | 0.01 | 0.39 | 0.12 | 0.03 | -0.10 | 3.31 | 3.33 | 3.48 | 0.17 | -0.05 | -0.05 | 1.337 | 1.262 | 168.79 | 24.3 |
| 13.3 | 0.31 | -0.04 | 0.41 | 0.15 | 0.00 | 0.05 | 3.48 | 3.29 | 3.47 | 0.18 | 0.06 | -0.11 | 1.350 | 1.263 | 170.30 | 24.3 |
| 13.4 | 0.30 | -0.14 | 0.47 | 0.08 | 0.12 | 0.07 | 3.52 | 3.04 | 3.44 | 0.15 | 0.10 | -0.03 | 1.332 | 1.251 | 169.85 | 24.1 |
| 13.5 | 0.02 | -0.23 | 0.20 | 0.12 | -0.23 | -0.04 | 3.82 | 3.16 | 3.55 | 0.27 | 0.09 | 0.03 | 1.324 | 1.325 | 181.33 | 26.2 |
| 13.6 | -0.33 | -0.29 | 0.03 | -0.05 | -0.14 | -0.02 | 3.36 | 2.90 | 3.20 | 0.11 | -0.12 | 0.02 | 1.216 | 1.296 | 178.64 | 26.3 |
| 13.7 | -0.44 | -0.35 | 0.06 | 0.02 | 0.04 | -0.03 | 3.12 | 3.02 | 3.30 | 0.15 | -0.08 | -0.15 | 1.207 | 1.304 | 181.07 | 26.6 |
| 13.8 | -0.22 | -0.32 | 0.00 | -0.11 | 0.00 | -0.06 | 2.99 | 2.67 | 3.29 | 0.01 | 0.05 | -0.01 | 1.184 | 1.260 | 176.18 | 25.6 |
| 13.9 | -0.38 | -0.39 | 0.01 | 0.02 | -0.05 | 0.00 | 3.06 | 2.72 | 3.28 | 0.05 | 0.00 | -0.04 | 1.178 | 1.280 | 180.40 | 26.4 |
| 14.0 | -0.29 | -0.39 | 0.02 | 0.10 | 0.12 | 0.01 | 2.93 | 2.74 | 3.27 | 0.13 | 0.03 | -0.17 | 1.175 | 1.266 | 179.69 | 26.0 |
| 14.1 | -0.54 | -0.40 | -0.09 | -0.03 | -0.01 | 0.09 | 3.12 | 2.58 | 3.38 | 0.11 | 0.11 | -0.04 | 1.163 | 1.303 | 186.20 | 27.2 |
| 14.2 | -0.45 | -0.39 | -0.38 | 0.04 | -0.11 | 0.02 | 2.67 | 2.51 | 3.34 | 0.05 | 0.05 | -0.04 | 1.110 | 1.280 | 184.19 | 27.1 |
| 14.3 | -0.47 | -0.41 | -0.28 | -0.07 | 0.09 | 0.03 | 2.62 | 2.53 | 3.24 | 0.08 | -0.09 | -0.17 | 1.104 | 1.267 | 183.70 | 26.9 |
| 14.4 | -0.62 | -0.55 | -0.78 | 0.05 | -0.11 | 0.25 | 2.71 | 2.51 | 3.98 | -0.08 | 0.12 | -0.07 | 1.115 | 1.376 | 200.87 | 29.9 |
| 14.5 | -0.62 | -0.45 | -0.94 | 0.18 | -0.13 | 0.15 | 2.52 | 2.19 | 2.97 | 0.09 | -0.02 | 0.11 | 0.994 | 1.288 | 189.32 | 29.4 |
| 15.0 | -0.53 | -0.71 | -0.97 | -0.05 | 0.08 | 0.08 | 2.34 | 2.13 | 2.32 | 0.06 | -0.09 | 0.03 | 0.906 | 1.248 | 189.78 | 30.2 |
| 15.5 | -0.83 | -0.68 | -0.84 | -0.03 | 0.06 | 0.04 | 1.92 | 1.83 | 1.91 | 0.06 | 0.03 | 0.08 | 0.794 | 1.189 | 186.72 | 31.4 |
| 16.0 | -0.63 | -0.53 | -0.74 | -0.06 | -0.01 | 0.00 | 1.53 | 1.52 | 1.55 | 0.05 | 0.00 | -0.04 | 0.717 | 1.071 | 173.62 | 29.9 |
| 16.5 | -0.55 | -0.57 | -0.72 | -0.05 | 0.00 | 0.02 | 1.35 | 1.27 | 1.30 | 0.08 | 0.02 | 0.02 | 0.645 | 1.013 | 169.47 | 30.9 |
| 17.0 | -0.47 | -0.40 | -0.57 | -0.03 | -0.01 | 0.01 | 1.10 | 1.11 | 1.11 | 0.00 | 0.02 | -0.01 | 0.604 | 0.918 | 158.24 | 29.3 |
| 17.5 | -0.35 | -0.36 | -0.45 | -0.06 | 0.01 | -0.01 | 1.09 | 0.98 | 0.97 | 0.03 | -0.02 | 0.00 | 0.591 | 0.858 | 152.26 | 27.7 |
| 18.0 | -0.31 | -0.23 | -0.29 | -0.02 | 0.01 | 0.01 | 0.91 | 0.90 | 0.90 | 0.02 | -0.02 | 0.01 | 0.578 | 0.781 | 142.51 | 25.4 |
| 18.5 | -0.24 | -0.21 | -0.22 | -0.03 | 0.00 | -0.01 | 0.86 | 0.86 | 0.82 | -0.02 | -0.02 | 0.01 | 0.570 | 0.742 | 139.20 | 24.4 |
| 19.0 | -0.18 | -0.14 | -0.15 | 0.01 | -0.02 | -0.01 | 0.76 | 0.78 | 0.73 | -0.03 | 0.00 | -0.03 | 0.556 | 0.681 | 131.14 | 22.9 |
| 19.5 | -0.07 | -0.12 | -0.07 | 0.02 | -0.01 | 0.01 | 0.77 | 0.75 | 0.69 | -0.02 | -0.01 | 0.00 | 0.573 | 0.642 | 126.95 | 20.6 |
| 20.0 | -0.10 | -0.10 | -0.08 | -0.02 | 0.00 | 0.02 | 0.70 | 0.67 | 0.68 | -0.02 | 0.00 | 0.00 | 0.547 | 0.625 | 126.66 | 21.5 |
| 20.5 | -0.09 | -0.13 | -0.02 | 0.01 | 0.00 | -0.01 | 0.60 | 0.65 | 0.60 | -0.02 | 0.00 | 0.01 | 0.522 | 0.593 | 123.22 | 21.7 |
| 21.0 | -0.05 | -0.06 | -0.01 | 0.01 | 0.00 | 0.00 | 0.56 | 0.57 | 0.53 | 0.00 | -0.01 | 0.00 | 0.508 | 0.546 | 116.16 | 21.0 |
| 21.5 | 0.04 | -0.02 | 0.01 | 0.01 | -0.01 | -0.01 | 0.50 | 0.48 | 0.48 | 0.01 | 0.00 | 0.00 | 0.499 | 0.487 | 106.18 | 19.7 |
| 22.0 | 0.05 | 0.03 | 0.06 | 0.00 | 0.00 | 0.00 | 0.44 | 0.41 | 0.45 | 0.01 | 0.01 | 0.01 | 0.489 | 0.440 | 98.18 | 18.9 |
| 22.5 | 0.08 | 0.09 | 0.09 | 0.01 | 0.00 | 0.00 | 0.38 | 0.34 | 0.36 | 0.01 | 0.00 | 0.00 | 0.478 | 0.379 | 86.41 | 17.9 |
| 23.0 | 0.11 | 0.13 | 0.13 | 0.00 | 0.01 | -0.01 | 0.34 | 0.31 | 0.33 | 0.01 | 0.00 | 0.00 | 0.486 | 0.334 | 77.76 | 16.2 |
| 23.5 | 0.17 | 0.17 | 0.18 | 0.00 | 0.00 | 0.00 | 0.28 | 0.26 | 0.28 | 0.01 | 0.00 | 0.01 | 0.501 | 0.274 | 65.26 | 13.9 |
| 24.0 | 0.21 | 0.21 | 0.22 | -0.01 | -0.01 | 0.00 | 0.24 | 0.23 | 0.25 | 0.00 | 0.01 | -0.01 | 0.518 | 0.231 | 56.11 | 12.1 |

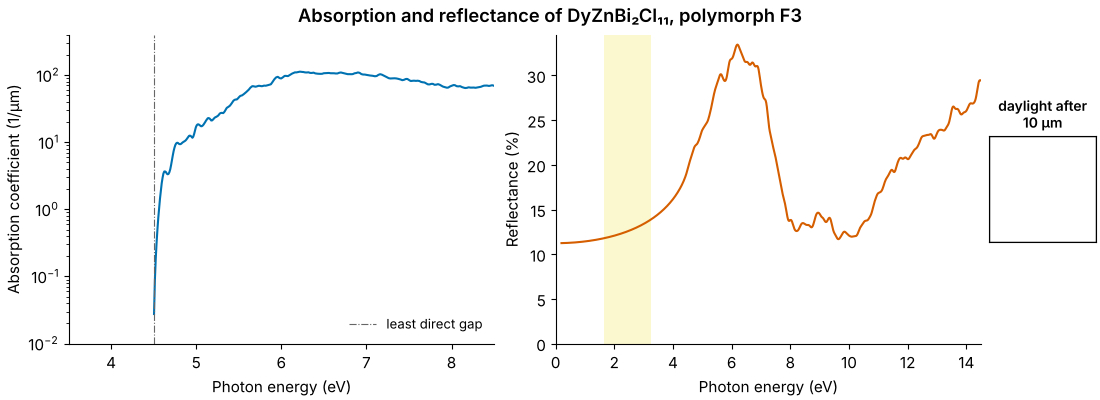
Ordering F3-18 (P1). The absorption coefficient of the mean permittivity (left), and the reflectance face on as a mean over polarisations, smoothed by 0.05 eV (middle), moved up by 0.63 eV to HSE06's gap. Yellow marks the visible range. The square is the colour of daylight after 10 µm of the crystal, with no loss to reflection.

Daylight that has passed 10 µm of the crystal has the CIELAB coordinates L* 100, a* 0, b* 0, which is colourless. With no shift it has L* 100, a* 0, b* 0, which is colourless. Daylight and the eye are the CIE's standards, D65 and the observer of 1931.

These are the most prominent peaks of the mean ε₂ between bands below 15 eV, after smoothing by 0.1 eV. The shares are those of the transitions within 0.25 eV of each, by the shells on which they start and end.

| Energy (eV) | ε₂ | Largest shares |
| --- | --- | --- |
| 6.10 | 8.46 | Cl p → Bi p 52%, Cl p → Cl p 18% and Cl p → Dy d 10% |
| 11.74 | 3.74 | Cl p → Cl p 22%, Cl p → Dy p 11% and Cl p → Bi d 10% |

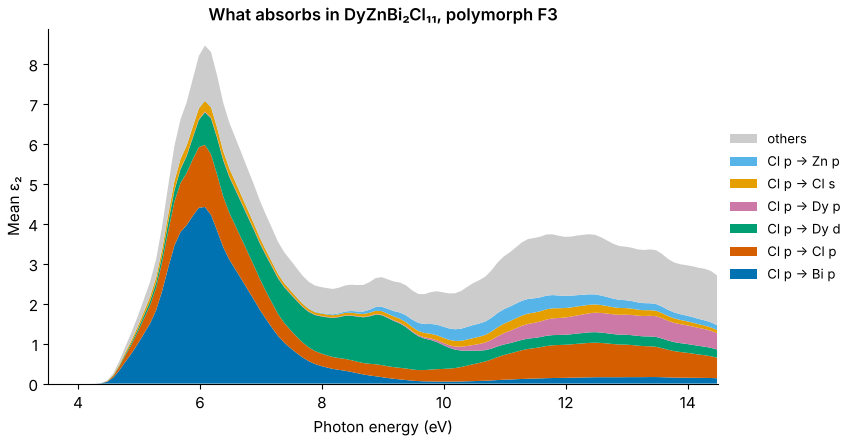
Ordering F3-18 (P1). The mean ε₂, moved up by 0.63 eV to HSE06's gap, smoothed by 0.1 eV and split by the shells on which its transitions start and end. The shares are those at the coarser mesh's points, by the states' weights in the atoms' spheres.

#### Energy loss and films

A fast electron loses energy in proportion to −Im(1/ε), which peaks at a plasmon, where ε₁ passes through zero. A peak at which ε₁ stays far from zero comes from transitions between bands, and the main plasmon can lie above the range shown. Local fields, which are left out, move such peaks, and transitions above 30 eV count here only by their static part. The curve is highest near the end of its range, and isn't reliable there, since local fields can damp such a rise strongly and the calculated bands are running out.

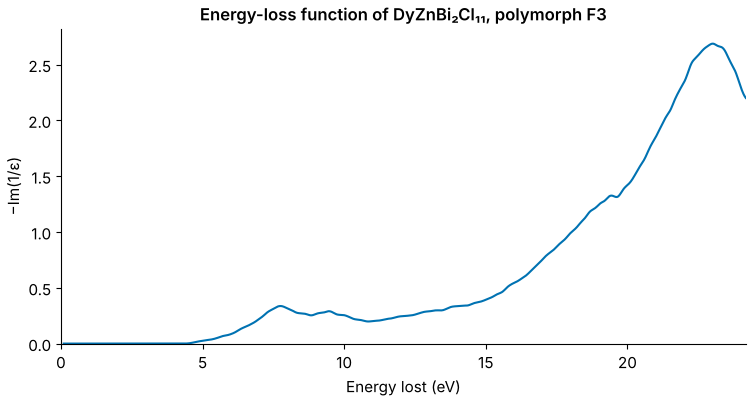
Ordering F3-18 (P1). The loss function of the mean permittivity, as fast electrons would see it at small angles, moved up by 0.63 eV to HSE06's gap, smoothed by 0.1 eV.

| Peak (eV) | −Im(1/ε) | ε₁ there | ε₂ there |
| --- | --- | --- | --- |
| 23.02 | 2.69 | 0.12 | 0.32 |

A free-standing film of thickness d passes the share |(1 − r²) e^(iδ) / (1 − r² e^(2iδ))|² of the light, with r = (√ε − 1)/(√ε + 1) and δ = 2π √ε d/λ. The table gives it in %, for the mean permittivity.

| Wavelength (nm) | 50 nm | 200 nm | 1000 nm |
| --- | --- | --- | --- |
| 193 | 0.4 | 0.0 | 0.0 |
| 248 | 25.7 | 1.8 | 0.0 |
| 355 | 59.8 | 55.8 | 56.5 |
| 405 | 58.3 | 89.0 | 66.0 |
| 486 | 61.1 | 73.2 | 67.1 |
| 589 | 66.5 | 63.3 | 99.2 |
| 656 | 69.9 | 75.8 | 73.4 |
| 1064 | 84.3 | 78.6 | 84.3 |
| 1550 | 91.6 | 63.4 | 65.8 |
| 2500 | 96.5 | 70.8 | 66.3 |

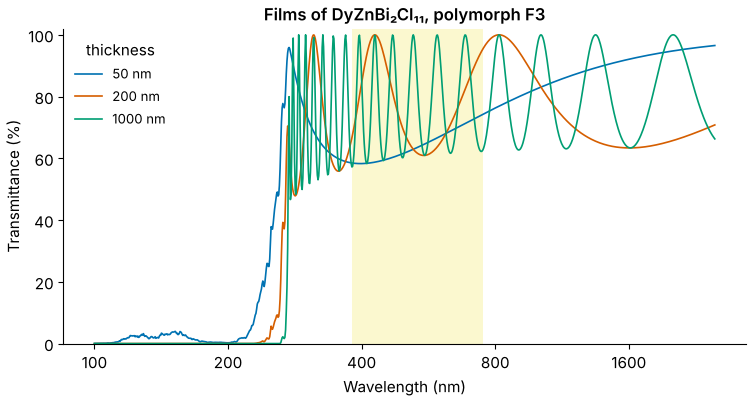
Ordering F3-18 (P1). The transmittance of free-standing films of fine grains, with their interference fringes, moved up by 0.63 eV to HSE06's gap. Yellow marks the visible range.

#### Refractive index

Under the gap the principal indices are the roots of the tensor's eigenvalues, and the birefringence is the greatest less the least. The lattice's part, which lowers the index in the infrared, is left out.

| Wavelength (nm) | Least | Middle | Greatest | Mean | Birefringence |
| --- | --- | --- | --- | --- | --- |
| 355 | 2.153 | 2.217 | 2.313 | 2.228 | 0.160 |
| 405 | 2.094 | 2.150 | 2.241 | 2.162 | 0.147 |
| 486 | 2.045 | 2.094 | 2.181 | 2.107 | 0.135 |
| 589 | 2.014 | 2.059 | 2.142 | 2.072 | 0.128 |
| 656 | 2.002 | 2.045 | 2.127 | 2.058 | 0.125 |
| 1064 | 1.974 | 2.013 | 2.092 | 2.026 | 0.118 |
| 1550 | 1.965 | 2.004 | 2.081 | 2.017 | 0.116 |
| 2500 | 1.960 | 1.998 | 2.075 | 2.011 | 0.115 |
| 5000 | 1.958 | 1.996 | 2.073 | 2.009 | 0.114 |

The Abbe number is (n₅₈₉ − 1)/(n₄₈₆ − n₆₅₆) = 1.0717/0.04825 = 22. Infrared phonons and excitons, which are missing, would both lower it.

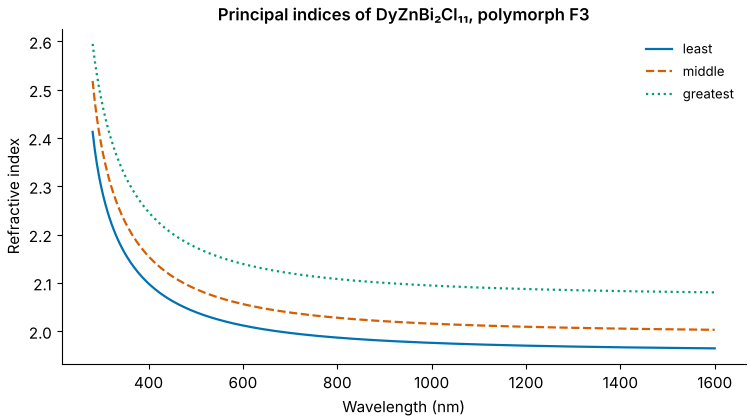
Ordering F3-18 (P1). The three principal refractive indices where the crystal doesn't absorb by direct transitions, moved up by 0.63 eV to HSE06's gap. The lattice's part is left out.

Up to 3.38 eV the mean permittivity fits Sellmeier's form n² = 2.0714 + 1.9638 λ²/(λ² − 0.04044), with λ in µm, and misses by 3.9e-04 as a root mean square. From it come the group index, n − λ dn/dλ, and the dispersion of the group velocity, λ³/(2πc²) d²n/dλ². The lattice's part, which turns the dispersion negative in the infrared, is left out.

| Wavelength (nm) | Index | Group index | Dispersion (fs²/mm) |
| --- | --- | --- | --- |
| 405 | 2.163 | 2.557 | 1167 |
| 486 | 2.107 | 2.340 | 743 |
| 589 | 2.072 | 2.214 | 511 |
| 656 | 2.059 | 2.168 | 426 |
| 1064 | 2.027 | 2.064 | 220 |
| 1550 | 2.017 | 2.034 | 142 |
| 2500 | 2.012 | 2.018 | 86 |

#### Excitons

The gap is indirect, so this is the exciton between the two band edges, and not the one that light makes directly. The band structure's run gave the edges' curvatures along x, y and z, as inverse masses in units of the free electron's: 0.178, 0.084, 0.021 for holes and 0.609, 1.438, 0.073 for electrons. Their means are 0.094 and 0.707, so the reduced mass is μ = 1/(0.094 + 0.707) = 1.248. With the electronic permittivity ε = 4.03, the hydrogen model binds an exciton by 13.606 eV × μ/ε² = 1043 meV, at a radius of 0.529 Å × ε/μ = 1.7 Å. That radius is under 8 Å, the least at which the model is trusted here, so the number only says that the exciton is tightly bound.

#### Error bars

Each value was found again from the coarser mesh's spectrum, and with the gap raised by its own error bar. Its error bar is the root of the sum of the two changes' squares. That covers the sampling of the Brillouin zone alone, and not along a₂ and a₃, where both meshes have the same count. The last column has each value with r²SCAN+rVV10's own gap, and so shows how much it hangs on the functional. Neither covers excitons, local fields or the lattice's motion.

|  | Finer mesh | Coarser mesh | Gap raised by its error bar | ± | With no shift |
| --- | --- | --- | --- | --- | --- |
| Mean electronic permittivity after the shift | 4.035 | 4.038 | 4.032 | 0.004 | 4.294 |
| Least principal permittivity | 3.832 | 3.835 | 3.829 | 0.004 | 4.064 |
| Greatest principal permittivity | 4.292 | 4.297 | 4.288 | 0.006 | 4.583 |
| Mean index at 589 nm | 2.0717 | 2.0725 | 2.0707 | 0.0013 | 2.1579 |
| Birefringence at 589 nm without local fields | 0.1279 | 0.1287 | 0.1277 | 0.0008 | 0.1436 |
| Abbe number | 22.2 | 22.2 | 22.3 | 0.1 | 16.8 |
| Energy at which absorption first reaches 1 per µm (eV) | 4.563 | 4.545 | 4.572 | 0.020 | 3.937 |
| Absorption 0.5 eV above the least direct gap (1/µm) | 17.75 | 16.03 | 17.91 | 1.73 | 15.54 |
| Absorption 1 eV above the least direct gap (1/µm) | 47.16 | 44.07 | 47.87 | 3.18 | 42.14 |
| Reflectance at 589 nm (%) | 12.17 | 12.18 | 12.16 | 0.02 | 13.44 |

The error bar of HSE06's gaps is the 0.0086 eV between its two meshes, and covers the mesh alone.

### Ordering F3-1 (P1)

#### Set-up

The cell has 45 atoms, and these vectors in Å, which fix the axes x, y and z and all fractional coordinates: a₁ = (6.2788, 0.0334, -0.0106); a₂ = (2.4868, 10.9001, -0.0422); a₃ = (1.7497, 4.3379, 17.2618). The 4f electrons of Dy are kept in the core, so their levels, moments and transitions are left out. The ground state is that of r²SCAN+rVV10 in VASP, at 600 eV on a 3×2×1 mesh, with 396 valence electrons.

```
       N       E                     dE             d eps       ncg     rms          rms(c)
DAV:   1    -0.730279576689E+03   -0.73028E+03   -0.87913E+00  2664   0.192E+01    0.462E+00
DAV:   2    -0.730234009011E+03    0.45568E-01   -0.11104E+00  3056   0.135E+01    0.285E+00
DAV:   3    -0.730240226737E+03   -0.62177E-02   -0.11013E-01  3312   0.290E+00    0.999E-01
DAV:   4    -0.730242043006E+03   -0.18163E-02   -0.24189E-02  3416   0.120E+00    0.301E-01
DAV:   5    -0.730242085657E+03   -0.42651E-04   -0.41588E-03  3144   0.587E-01    0.195E-01
DAV:   6    -0.730242131149E+03   -0.45493E-04   -0.11579E-03  3160   0.192E-01    0.761E-02
DAV:   7    -0.730242135480E+03   -0.43305E-05   -0.11523E-04  2152   0.154E-01
   1 F= -.73024214E+03 E0= -.73024214E+03  d E =-.144294E-22
```

Its density was then held while many empty bands were found on other meshes. ε₂ is the sum of the squared dipoles of all the vertical transitions at each energy, integrated by tetrahedra, and ε₁ follows from it by the Kramers–Kronig relation. This treats electrons and holes as independent, so it has no excitons, no local fields and no transitions that need a phonon. These are the optical run's main settings.

```
ENCUT = 600
NBANDS = 525
ISMEAR = -5
SIGMA = 0.03
METAGGA = R2SCAN
LUSE_VDW = True
BPARAM = 11.95
CPARAM = 0.0093
ICHARG = 11
LOPTICS = True
OMEGAMAX = 120
NEDOS = 12001
CSHIFT = 1e-06
```

#### Convergence

On the 2×2×2 mesh VASP's real part begins with the static tensor:

```
  frequency dependent      REAL DIELECTRIC FUNCTION (independent particle, no local field effects) density-density
     E(ev)        X           Y           Z          XY          YZ          ZX
    0.000000    4.119003    4.513532    4.233461   -0.146190   -0.011245    0.010691
```

On the 4×2×2 mesh VASP's real part begins with the static tensor:

```
  frequency dependent      REAL DIELECTRIC FUNCTION (independent particle, no local field effects) density-density
     E(ev)        X           Y           Z          XY          YZ          ZX
    0.000000    4.118688    4.515969    4.238327   -0.145125   -0.011990    0.010106
```

| Mesh | Distinct points | Bands | Complete to (eV) | Least direct gap (eV) | ε₁(0) along x | Along y | Along z | Mean |
| --- | --- | --- | --- | --- | --- | --- | --- | --- |
| 2×2×2 | 8 | 528 | 23.47 | 3.830 | 4.119 | 4.513 | 4.234 | 4.289 |
| 4×2×2 | 12 | 528 | 23.45 | 3.830 | 4.119 | 4.516 | 4.238 | 4.291 |

A run is complete up to its top band's lowest level, measured from the valence top. VASP rounds the number of bands up to suit its processors, so two meshes can have unlike numbers. The finer mesh is the one used from here on. As a check, the static limit was also summed directly from the dipoles at the mesh's points, as ε = 1 + (8π e²/V) Σ w r²/ΔE, where r² is the squared dipole as a mean over x, y and z, with e² = 14.400 eV Å, V = 1181.20 Å³ and w each point's weight with its spins. That gives 4.287, against 4.291 from VASP. Up to 21 eV, where both runs are complete, this sum is 4.207 on the coarser mesh and 4.204 on the finer. The table shows how this sum and the oscillator strengths build up with the transitions' energy.

| Up to (eV) | ε₁(0) so far | Electrons' worth of strength |
| --- | --- | --- |
| 4 | 1.005 | 0.06 |
| 5 | 1.380 | 7.04 |
| 6 | 2.199 | 28.05 |
| 7 | 2.617 | 42.88 |
| 8 | 2.855 | 54.29 |
| 9 | 3.035 | 65.38 |
| 10 | 3.191 | 77.51 |
| 11 | 3.391 | 96.41 |
| 12 | 3.598 | 119.83 |
| 14 | 3.909 | 164.46 |
| 16 | 4.064 | 193.88 |
| 18 | 4.139 | 212.31 |
| 20 | 4.188 | 227.15 |
| 22 | 4.216 | 237.82 |
| 24 | 4.231 | 244.54 |
| 26 | 4.237 | 247.65 |
| 28 | 4.250 | 256.25 |
| 30 | 4.266 | 267.46 |
| all | 4.287 | 295.12 |

A complete set of bands would give about the cell's 396 electrons, so 101 are missing, all in transitions above 23.45 eV. One electron's strength at the energy ΔE adds (4π e² ħ²/mV)/ΔE² = 1.17 eV²/ΔE² to the static permittivity. So the permittivity here is too low, by at most 101 × 1.17/23.45² = 0.21, and by less as far as those transitions lie higher.

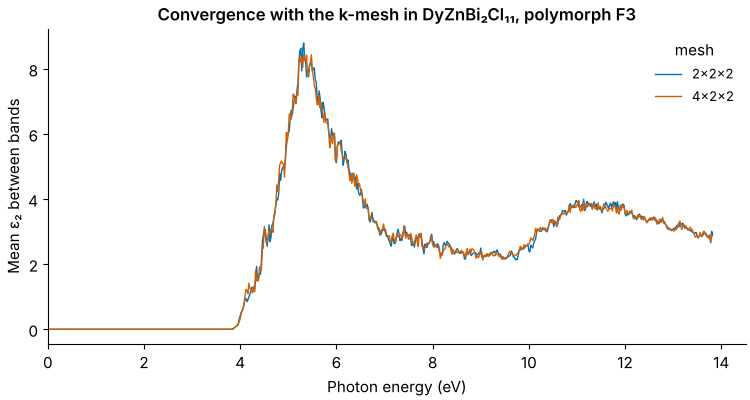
Ordering F3-1 (P1). The mean ε₂ of transitions between bands on each k-mesh, as calculated, with no shift and no further smoothing.

#### The gap

The band edges were sought on the finer mesh and in a further run at the held density, at Γ and at the band edges' own points. These are VASP's levels in eV round the gap, where the edges and the least direct gap lie.

```
 k-point     2 :       0.0000    0.5000    0.0000
  band No.  band energies     occupation
    197       0.4851      2.00000
    198       0.5554      2.00000
    199       4.5928      0.00000
    200       4.6525      0.00000
 k-point     1 :       0.5000    0.5000    0.5000
  band No.  band energies     occupation
    197       0.3632      2.00000
    198       0.4004      2.00000
    199       4.2308      0.00000
    200       4.3592      0.00000
```

So r²SCAN+rVV10 has the valence top at (0, 0.5, 0) and the conduction bottom at (0.5, 0.5, 0.5), and its gap is 4.2308 − 0.5554 = 3.675 eV. The least direct gap is 3.830 eV, at (0.5, 0.5, 0.5).

A semilocal functional tends to make gaps too narrow, so the levels were calculated again in the hybrid HSE06. A gap needs fewer k-points than a spectrum does. It was run at 500 eV on a 2×2×1 mesh, with the band edges' own points added at no weight where the mesh lacks them. r²SCAN was run first with the same settings and no rVV10, to give the starting orbitals and a gap to compare with.

```
 k-point     3 :       0.0000    0.5000    0.0000
  band No.  band energies     occupation
    197       0.4923      2.00000
    198       0.5613      2.00000
    199       4.6195      0.00000
    200       4.6786      0.00000
 k-point     5 :       0.5000    0.5000    0.5000
  band No.  band energies     occupation
    197       0.3716      2.00000
    198       0.4086      2.00000
    199       4.2636      0.00000
    200       4.3921      0.00000
```

Its gap is 4.2636 − 0.5613 = 3.702 eV, and its least direct gap among these few points 3.855 eV. The hybrid then took these settings and cycles.

```
ENCUT = 500
NBANDS = 240
GGA = PE
LHFCALC = True
HFSCREEN = 0.20787
PRECFOCK = Fast
```

```
       N       E                     dE             d eps       ncg     rms          rms(c)
DAV:   1    -0.196211958275E+03   -0.19621E+03   -0.54621E+00  3360   0.227E+01    0.429E+00
DAV:   2    -0.196288427411E+03   -0.76469E-01   -0.65042E-01  3616   0.279E+00    0.394E+00
DAV:   3    -0.196285559742E+03    0.28677E-02   -0.41072E-02  4240   0.116E+00    0.330E+00
DAV:   4    -0.196283304401E+03    0.22553E-02   -0.54525E-03  2528   0.629E-01    0.250E+00
DAV:   5    -0.196282632564E+03    0.67184E-03   -0.41765E-03  2496   0.280E-01    0.190E+00
DAV:   6    -0.196282429727E+03    0.20284E-03   -0.15362E-03  1712   0.179E-01    0.143E+00
DAV:   7    -0.196282312495E+03    0.11723E-03   -0.55575E-04  1440   0.119E-01
   1 F= -.19628231E+03 E0= -.19628231E+03  d E =-.302514E-18
```

These are its levels at every point that was run.

```
 k-point     1 :       0.0000    0.0000    0.0000
  band No.  band energies     occupation
    197      -0.0490      2.00000
    198       0.0912      2.00000
    199       4.6435      0.00000
    200       4.7253      0.00000
 k-point     2 :       0.5000    0.0000    0.0000
  band No.  band energies     occupation
    197      -0.0531      2.00000
    198       0.0274      2.00000
    199       4.7066      0.00000
    200       4.7708      0.00000
 k-point     3 :       0.0000    0.5000    0.0000
  band No.  band energies     occupation
    197       0.0428      2.00000
    198       0.1309      2.00000
    199       4.8050      0.00000
    200       4.8877      0.00000
 k-point     4 :       0.5000    0.5000    0.0000
  band No.  band energies     occupation
    197      -0.1072      2.00000
    198      -0.0372      2.00000
    199       4.4351      0.00000
    200       4.5551      0.00000
 k-point     5 :       0.5000    0.5000    0.5000
  band No.  band energies     occupation
    197      -0.1107      2.00000
    198      -0.0379      2.00000
    199       4.4333      0.00000
    200       4.5559      0.00000
```

The valence top lies at (0, 0.5, 0) and the conduction bottom at (0.5, 0.5, 0.5), so the gap is 4.4333 − 0.1309 = 4.302 eV. Among these points the least direct gap is 4.471 eV, at (0.5, 0.5, 0.5). At the same settings the hybrid thus changes the gap by +0.600 eV. Those settings, with no rVV10, a lower cutoff and fewer points, take the gap from r²SCAN+rVV10's 3.675 to 3.702 eV, which no error bar here covers. Against the gap of the spectrum's own bands, HSE06's lies 4.3024 − 3.6754 = 0.6270 eV higher. Moving all their empty levels up by that puts their least direct gap at 3.830 + 0.627 = 4.46 eV.

For an error bar both were run again on a 2×1×1 mesh. First r²SCAN, then HSE06:

```
 k-point     3 :       0.0000    0.5000    0.0000
  band No.  band energies     occupation
    197       0.4910      2.00000
    198       0.5599      2.00000
    199       4.6197      0.00000
    200       4.6789      0.00000
 k-point     4 :       0.5000    0.5000    0.5000
  band No.  band energies     occupation
    197       0.3716      2.00000
    198       0.4070      2.00000
    199       4.2638      0.00000
    200       4.3921      0.00000
```

```
 k-point     3 :       0.0000    0.5000    0.0000
  band No.  band energies     occupation
    197       0.0462      2.00000
    198       0.1359      2.00000
    199       4.8047      0.00000
    200       4.8844      0.00000
 k-point     4 :       0.5000    0.5000    0.5000
  band No.  band energies     occupation
    197      -0.1070      2.00000
    198      -0.0364      2.00000
    199       4.4297      0.00000
    200       4.5521      0.00000
```

Here the gaps are 4.2638 − 0.5599 = 3.704 eV and 4.4297 − 0.1359 = 4.294 eV, so the hybrid's change is +0.590 eV. HSE06's gaps on the two meshes differ by |4.3024 − 4.2938| = 0.0086 eV.

Heavy atoms' orbitals make up part of the band edges, so r²SCAN was also run with spinors and spin–orbit coupling, self-consistently on a 2×1×1 mesh with the band edges' own points added. Without the coupling it gave edges that are already printed above. These are the edges with it, where each level holds one electron.

```
 k-point     3 :       0.0000    0.5000    0.0000
  band No.  band energies     occupation
    393       0.4821      1.00000
    394       0.4821      1.00000
    395       0.5506      1.00000
    396       0.5506      1.00000
    397       3.6061      0.00000
    398       3.6061      0.00000
    399       3.7361      0.00000
    400       3.7361      0.00000
 k-point     4 :       0.5000    0.5000    0.5000
  band No.  band energies     occupation
    393       0.3552      1.00000
    394       0.3552      1.00000
    395       0.4015      1.00000
    396       0.4015      1.00000
    397       3.4316      0.00000
    398       3.4316      0.00000
    399       3.5603      0.00000
    400       3.5603      0.00000
```

The gap goes from 4.2638 − 0.5599 = 3.704 eV to 3.4316 − 0.5506 = 2.881 eV, a change of -0.823 eV. Added to HSE06's gap, that gives 3.48 eV. The spectrum below leaves the coupling out.

#### Which transitions are allowed

A transition's oscillator strength along an axis is f = ΔE |r|² / (ħ²/2m), with r the dipole between its two states, read from VASP's file WAVEDER. It is added up over degenerate levels, for one spin. ħ²/2m is 3.810 eV Å². Here and below, physical constants are CODATA's. V1 is the highest filled band and C1 the lowest empty one. Here a transition counts as allowed if f reaches 0.05 along some axis, as forbidden if it stays under 0.001, and as weak in between. These are the lowest at the points of the further run, among those from at most the 11 highest filled bands to at most the 7 lowest empty ones, with r²SCAN+rVV10's own energies.

At (0.5, 0.5, 0.5):

| ΔE (eV) | From | To | r² along x, y, z (Å²) | f along x | f along y | f along z | Kind |
| --- | --- | --- | --- | --- | --- | --- | --- |
| 3.830 | V1 (Cl p 78% and Bi s 18%) | C1 (Bi p 68% and Cl p 15%) | 0.0003, 0.0015, 0.0071 | 0.0003 | 0.0015 | 0.0072 | weak |
| 3.868 | V2 (Cl p 88%) | C1 (Bi p 68% and Cl p 15%) | 0.0113, 0.0032, 0.0537 | 0.0115 | 0.0032 | 0.0546 | allowed |
| 3.882 | V3 (Cl p 91%) | C1 (Bi p 68% and Cl p 15%) | 0.0003, 0.0001, 0.0055 | 0.0003 | 0.0001 | 0.0056 | weak |
| 3.940 | V4 (Cl p 84% and Bi s 12%) | C1 (Bi p 68% and Cl p 15%) | 0.0152, 0.0073, 0.1387 | 0.0157 | 0.0075 | 0.1434 | allowed |
| 3.959 | V1 (Cl p 78% and Bi s 18%) | C2 (Bi p 70% and Cl p 16%) | 0.0241, 0.0047, 0.0276 | 0.0251 | 0.0049 | 0.0287 | weak |
| 3.996 | V2 (Cl p 88%) | C2 (Bi p 70% and Cl p 16%) | 0.1115, 0.0117, 0.0149 | 0.1170 | 0.0122 | 0.0156 | allowed |
| 4.000 | V5 (Cl p 93%) | C1 (Bi p 68% and Cl p 15%) | 0.0007, 0.0001, 0.0070 | 0.0008 | 0.0001 | 0.0073 | weak |
| 4.011 | V3 (Cl p 91%) | C2 (Bi p 70% and Cl p 16%) | 0.0012, 0.0081, 0.0085 | 0.0012 | 0.0085 | 0.0089 | weak |
| 4.024 | V6 (Cl p 87%) | C1 (Bi p 68% and Cl p 15%) | 0.0290, 0.0004, 0.0038 | 0.0306 | 0.0004 | 0.0040 | weak |
| 4.068 | V4 (Cl p 84% and Bi s 12%) | C2 (Bi p 70% and Cl p 16%) | 0.0980, 0.0174, 0.1192 | 0.1046 | 0.0186 | 0.1272 | allowed |
| 4.077 | V7 (Cl p 88%) | C1 (Bi p 68% and Cl p 15%) | 0.0008, 0.0018, 0.0041 | 0.0008 | 0.0019 | 0.0044 | weak |
| 4.097 | V8 (Cl p 82% and Bi s 13%) | C1 (Bi p 68% and Cl p 15%) | 0.1111, 0.0277, 0.0009 | 0.1194 | 0.0298 | 0.0010 | allowed |

At (0, 0.5, 0):

| ΔE (eV) | From | To | r² along x, y, z (Å²) | f along x | f along y | f along z | Kind |
| --- | --- | --- | --- | --- | --- | --- | --- |
| 4.037 | V1 (Cl p 77% and Bi s 18%) | C1 (Bi p 69% and Cl p 20%) | 0.0213, 0.0291, 0.0332 | 0.0226 | 0.0308 | 0.0352 | weak |
| 4.097 | V1 (Cl p 77% and Bi s 18%) | C2 (Bi p 66% and Cl p 22%) | 0.0000, 0.0012, 0.0020 | 0.0001 | 0.0013 | 0.0021 | weak |
| 4.108 | V2 (Cl p 80% and Bi s 16%) | C1 (Bi p 69% and Cl p 20%) | 0.0008, 0.0354, 0.0109 | 0.0009 | 0.0381 | 0.0117 | weak |
| 4.161 | V3 (Cl p 90%) | C1 (Bi p 69% and Cl p 20%) | 0.0121, 0.0052, 0.0350 | 0.0132 | 0.0057 | 0.0382 | weak |
| 4.167 | V2 (Cl p 80% and Bi s 16%) | C2 (Bi p 66% and Cl p 22%) | 0.0001, 0.0012, 0.0279 | 0.0001 | 0.0013 | 0.0306 | weak |
| 4.192 | V1 (Cl p 77% and Bi s 18%) | C3 (Bi p 68% and Cl p 23%) | 0.0032, 0.0407, 0.0019 | 0.0036 | 0.0448 | 0.0021 | weak |
| 4.197 | V4 (Cl p 92%) | C1 (Bi p 69% and Cl p 20%) | 0.0101, 0.0000, 0.0035 | 0.0112 | 0.0000 | 0.0039 | weak |
| 4.220 | V3 (Cl p 90%) | C2 (Bi p 66% and Cl p 22%) | 0.0056, 0.0009, 0.0050 | 0.0062 | 0.0010 | 0.0055 | weak |
| 4.251 | V5 (Cl p 92%) | C1 (Bi p 69% and Cl p 20%) | 0.0087, 0.0059, 0.0522 | 0.0097 | 0.0066 | 0.0583 | allowed |
| 4.256 | V4 (Cl p 92%) | C2 (Bi p 66% and Cl p 22%) | 0.0000, 0.0030, 0.0049 | 0.0000 | 0.0034 | 0.0055 | weak |
| 4.263 | V2 (Cl p 80% and Bi s 16%) | C3 (Bi p 68% and Cl p 23%) | 0.0002, 0.0001, 0.0888 | 0.0003 | 0.0001 | 0.0994 | allowed |
| 4.287 | V1 (Cl p 77% and Bi s 18%) | C4 (Bi p 64% and Cl p 22%) | 0.0133, 0.0104, 0.0194 | 0.0149 | 0.0117 | 0.0219 | weak |

At Γ:

| ΔE (eV) | From | To | r² along x, y, z (Å²) | f along x | f along y | f along z | Kind |
| --- | --- | --- | --- | --- | --- | --- | --- |
| 3.873 | V1 (Cl p 83% and Bi s 13%) | C1 (Bi p 64%, Cl p 18% and Dy d 10%) | 0.0018, 0.0088, 0.0007 | 0.0018 | 0.0089 | 0.0007 | weak |
| 3.967 | V1 (Cl p 83% and Bi s 13%) | C2 (Bi p 67% and Cl p 18%) | 0.0005, 0.0178, 0.0752 | 0.0005 | 0.0186 | 0.0783 | allowed |
| 3.988 | V2 (Cl p 88%) | C1 (Bi p 64%, Cl p 18% and Dy d 10%) | 0.0163, 0.0142, 0.0036 | 0.0171 | 0.0149 | 0.0037 | weak |
| 4.017 | V3 (Cl p 83% and Bi s 13%) | C1 (Bi p 64%, Cl p 18% and Dy d 10%) | 0.0022, 0.0027, 0.0012 | 0.0023 | 0.0029 | 0.0012 | weak |
| 4.041 | V4 (Cl p 85% and Bi s 12%) | C1 (Bi p 64%, Cl p 18% and Dy d 10%) | 0.0002, 0.0000, 0.0037 | 0.0002 | 0.0000 | 0.0039 | weak |
| 4.070 | V1 (Cl p 83% and Bi s 13%) | C3 (Bi p 69% and Cl p 20%) | 0.0006, 0.0002, 0.0025 | 0.0007 | 0.0002 | 0.0027 | weak |
| 4.083 | V2 (Cl p 88%) | C2 (Bi p 67% and Cl p 18%) | 0.0004, 0.0009, 0.1013 | 0.0004 | 0.0010 | 0.1086 | allowed |
| 4.100 | V5 (Cl p 93%) | C1 (Bi p 64%, Cl p 18% and Dy d 10%) | 0.0036, 0.0016, 0.0002 | 0.0038 | 0.0017 | 0.0002 | weak |
| 4.111 | V3 (Cl p 83% and Bi s 13%) | C2 (Bi p 67% and Cl p 18%) | 0.0096, 0.0031, 0.0349 | 0.0104 | 0.0033 | 0.0377 | weak |
| 4.135 | V4 (Cl p 85% and Bi s 12%) | C2 (Bi p 67% and Cl p 18%) | 0.0091, 0.0000, 0.0310 | 0.0099 | 0.0000 | 0.0337 | weak |
| 4.148 | V6 (Cl p 93%) | C1 (Bi p 64%, Cl p 18% and Dy d 10%) | 0.0042, 0.0056, 0.0000 | 0.0046 | 0.0061 | 0.0000 | weak |
| 4.157 | V7 (Cl p 94%) | C1 (Bi p 64%, Cl p 18% and Dy d 10%) | 0.0026, 0.0104, 0.0660 | 0.0028 | 0.0114 | 0.0720 | allowed |

The lowest transition, at (0.5, 0.5, 0.5), goes from Cl p 78% and Bi s 18% to Bi p 68% and Cl p 15%. It is weak, with f = 0.007 along z. The lowest allowed one at the points listed lies 0.038 eV higher, at (0.5, 0.5, 0.5).

#### The spectrum

These are rows of VASP's imaginary part, every 0.1 eV and then every 0.5, on the 4×2×2 mesh, from just under the gap, before any shift.

```
  frequency dependent IMAGINARY DIELECTRIC FUNCTION (independent particle, no local field effects) density-density
     E(ev)      X         Y         Z        XY        YZ        ZX
    3.600000    0.000000    0.000000    0.000000    0.000000    0.000000    0.000000
    3.700000    0.000000    0.000000    0.000000    0.000000    0.000000    0.000000
    3.800000    0.000000    0.000000    0.000000    0.000000    0.000000    0.000000
    3.900000    0.068018    0.046919    0.112911    0.037939    0.015441    0.008676
    4.000000    0.263262    0.167500    0.519703    0.061220    0.094856    0.105540
    4.100000    1.327328    0.447678    1.396176    0.251008    0.255842    0.563625
    4.200000    1.508058    0.400169    1.844646    0.330684    0.138510    0.208007
    4.300000    1.249530    0.428219    1.325440    0.216266   -0.015994   -0.023083
    4.400000    2.381414    1.037417    2.476125    0.383614   -0.153335    0.193234
    4.500000    2.574080    1.321425    5.002118    0.167516   -0.305239   -0.639182
    4.600000    2.523324    2.131954    4.638492   -0.190995   -0.296892   -0.374147
    4.700000    2.975709    3.069996    5.033343   -0.219258   -0.874214    0.050756
    4.800000    3.387156    4.202036    6.720172   -0.408890   -0.035894   -0.046568
    4.900000    4.648102    5.636629    5.117221   -0.619412    0.228961   -0.115828
    5.000000    4.521625    7.111476    6.440549   -0.881807   -0.190022    0.518969
    5.100000    5.498324   10.282463    6.899816   -1.696041   -0.938269    0.957950
    5.200000    5.123219    9.241816    6.249799   -1.261075   -0.295222    0.346269
    5.300000    5.021905   12.626443    5.631758   -1.999429    0.898915    0.230266
    5.400000    5.905114   12.038352    6.188693   -2.657161    0.491749    0.324517
    5.500000    6.048323   12.042175    5.891989   -2.447835   -0.195910    0.341887
    5.600000    6.080248    9.475601    5.510315   -1.413699   -0.619634    0.475718
    5.700000    5.685971    8.845544    6.127007   -1.443304   -0.085551   -0.099981
    5.800000    5.359717    8.212551    5.362316   -0.924840    0.453249    0.238107
    5.900000    5.141201    7.225679    5.483313   -0.408908    0.234775    0.287061
    6.000000    4.874014    6.516266    4.302100   -0.529571    0.450634   -0.127097
    6.100000    5.009926    6.152543    4.970299   -0.459238    0.410176    0.043958
    6.200000    5.427999    5.605439    4.789519   -0.524153   -0.160315   -0.040402
    6.300000    4.938757    4.412204    4.744597    0.461317   -0.396142   -0.056181
    6.400000    4.668830    4.376585    4.594300    0.136234   -0.121268   -0.208311
    6.500000    4.634052    3.802768    4.338233    0.149337   -0.166723   -0.716171
    6.600000    4.033484    3.592057    4.074579    0.373610   -0.128219   -0.426499
    6.700000    3.549816    3.707762    3.225269    0.284023    0.020303   -0.090495
    6.800000    3.661036    3.244156    3.015870    0.492464    0.127681    0.135646
    6.900000    2.822498    3.039716    2.835652    0.061852    0.205126    0.005063
    7.000000    3.056507    3.207600    2.807104   -0.006527    0.021025   -0.063655
    7.100000    2.715519    2.850513    3.252222   -0.132098    0.022553    0.146587
    7.200000    2.889845    2.517919    2.880525    0.051697   -0.103962   -0.209357
    7.300000    2.815052    2.589439    3.044787    0.071445    0.142634   -0.185241
    7.400000    3.316774    3.226953    3.497792    0.313865    0.252541   -0.319521
    7.500000    2.676458    2.863825    2.758065    0.128874   -0.152322   -0.163879
    7.600000    2.597346    2.138806    2.835104    0.223815    0.017214   -0.418517
    7.700000    2.574601    2.194919    2.707124   -0.011296    0.053105   -0.298183
    7.800000    2.381583    2.592770    2.958602   -0.076881   -0.059986   -0.137873
    7.900000    2.475923    2.594895    2.739220   -0.194546   -0.146856   -0.204092
    8.000000    2.630332    2.636879    2.448443   -0.095811    0.177404   -0.217578
    8.100000    2.606224    2.355450    2.314810    0.226786   -0.147196   -0.038803
    8.200000    2.154805    2.440778    1.946864    0.014169   -0.086512   -0.066693
    8.300000    2.456859    3.032295    2.311491    0.066498    0.227550   -0.039110
    8.400000    2.211144    2.850166    1.840970   -0.061534    0.198152    0.037593
    8.500000    2.371414    2.745088    1.900768   -0.056561   -0.136524    0.078066
    8.600000    2.448735    2.922942    2.067175   -0.170548   -0.020797    0.047721
    8.700000    2.215545    2.796333    2.022050    0.011837   -0.054712   -0.170474
    8.800000    2.474557    2.556802    1.979024   -0.214856   -0.151263   -0.051752
    8.900000    2.259101    2.242511    1.908341   -0.100452   -0.087993   -0.159846
    9.000000    2.691416    2.534820    1.798478    0.143376   -0.152115   -0.103894
    9.100000    2.314256    2.270528    1.914505    0.072639   -0.107013   -0.011924
    9.200000    2.516648    2.514915    2.039922   -0.169379   -0.120596    0.122068
    9.300000    2.422371    2.157395    2.063025    0.033260    0.084511    0.087456
    9.400000    2.396382    2.284257    2.168813   -0.015607    0.085706    0.132875
    9.500000    2.123798    2.171786    2.133339    0.010225    0.011249    0.067359
    9.600000    2.412767    2.412178    2.295436   -0.011591   -0.011873    0.045629
    9.700000    2.419845    2.170492    2.259183   -0.048687    0.040419    0.108320
    9.800000    2.534408    2.542241    2.156691   -0.031920    0.061481    0.147670
    9.900000    2.552311    2.563048    2.796057    0.097733    0.086780   -0.043134
   10.000000    2.707657    2.383637    2.638500    0.137643    0.152888   -0.068969
   10.100000    2.925723    2.579057    2.906717    0.156945    0.022492    0.060631
   10.200000    3.168232    2.926008    2.959490    0.219722   -0.214398    0.071766
   10.300000    2.933213    3.149888    3.293309   -0.037031    0.214258   -0.073515
   10.400000    3.490015    2.913538    3.049462   -0.076723    0.044861   -0.024326
   10.500000    3.612436    3.188302    3.478435    0.143300    0.153864   -0.266205
   10.600000    3.749783    3.054207    3.613844    0.187780    0.056587   -0.011632
   10.700000    3.782151    3.292808    3.581806    0.163894   -0.139081   -0.199358
   10.800000    3.976608    3.447430    3.603900    0.072939   -0.004672    0.010149
   10.900000    3.988465    3.554835    3.481059    0.114640   -0.169196    0.053644
   11.000000    3.951145    3.620564    3.732144    0.112686   -0.242714    0.076590
   11.100000    3.991584    3.565798    3.515219    0.133787   -0.151950    0.114248
   11.200000    3.932922    3.337610    3.619894    0.247330   -0.141303    0.141820
   11.300000    4.195857    3.517686    3.847221    0.095992    0.036445    0.128817
   11.400000    3.838641    3.636797    3.806669    0.047762    0.032989   -0.004690
   11.500000    3.788758    3.560767    3.707351   -0.023724   -0.020288   -0.051741
   11.600000    3.907891    3.676851    3.691651    0.320014   -0.123549    0.027591
   11.700000    3.813366    3.315202    3.945535   -0.050744   -0.009511    0.195218
   11.800000    4.076579    3.553316    3.846441    0.019176   -0.034626   -0.087494
   11.900000    4.040301    3.712221    3.906399    0.003373    0.103444   -0.149600
   12.000000    3.669670    3.165703    3.675728    0.043193    0.009684    0.037327
   12.100000    3.556784    3.332931    3.659819    0.108648    0.142701    0.054234
   12.200000    3.349297    3.274798    3.640948   -0.063448    0.065412    0.027733
   12.300000    3.338183    3.327937    3.762470    0.030065    0.092881    0.010301
   12.400000    3.237010    3.536037    3.780844    0.002935    0.017055    0.086455
   12.500000    3.324294    3.407587    3.597640    0.048156    0.049867    0.050662
   12.600000    3.484935    3.335520    3.614551    0.036663    0.148636    0.075038
   12.700000    3.426624    3.197133    3.191319    0.062786   -0.050595    0.145509
   12.800000    3.280029    2.988831    3.456384    0.158681    0.175824    0.142711
   12.900000    3.240315    2.893688    3.169599    0.115089   -0.104346   -0.070284
   13.000000    3.079165    2.932349    3.143095    0.168162   -0.114002    0.019182
   13.100000    3.367524    3.026051    3.231052   -0.006840   -0.087442    0.019313
   13.200000    3.467361    2.763777    3.473790    0.163888    0.013586   -0.041856
   13.300000    3.109804    2.595680    3.398317    0.072302   -0.022831   -0.138373
   13.400000    2.953508    2.730419    3.497193    0.148423   -0.158502   -0.118998
   13.500000    3.067093    2.485412    3.192577    0.207037    0.099078   -0.026062
   13.600000    2.838042    2.472778    3.339307    0.245379   -0.018939   -0.023950
   13.700000    2.747920    2.405564    3.395937    0.152337    0.003505    0.114695
   13.800000    2.616997    2.590170    3.553503    0.061440   -0.057360   -0.146011
   14.000000    2.388722    2.462409    3.076284    0.022678   -0.089146   -0.061926
   14.500000    2.214794    2.139917    2.178473    0.042350   -0.093550   -0.009608
   15.000000    1.775209    1.790840    1.686381    0.019965   -0.001891   -0.025378
   15.500000    1.450655    1.462562    1.482496    0.028976   -0.003683    0.026103
   16.000000    1.314485    1.256863    1.295705    0.037039    0.001002   -0.000453
   16.500000    1.101733    1.126037    1.048762    0.001364   -0.027133    0.023952
   17.000000    1.038607    0.947013    0.954028    0.019746    0.038623    0.065187
   17.500000    0.895869    0.882920    0.825148   -0.049090   -0.002713   -0.005055
   18.000000    0.840946    0.806967    0.833894   -0.026331   -0.011124    0.042984
   18.500000    0.811757    0.811854    0.733073    0.008819   -0.019208   -0.022832
   19.000000    0.728023    0.705521    0.696409    0.031657    0.015832    0.006899
   19.500000    0.653139    0.671080    0.660885   -0.023767    0.008278    0.013738
   20.000000    0.572990    0.625179    0.567227   -0.034760   -0.002191    0.012115
   20.500000    0.509787    0.549978    0.530660   -0.007510    0.014232    0.017001
   21.000000    0.478724    0.445540    0.455505    0.020100    0.014992   -0.003129
   21.500000    0.432297    0.388767    0.414952    0.016270    0.006965    0.000010
   22.000000    0.365295    0.321090    0.373900    0.010297    0.010131   -0.007689
   22.500000    0.311000    0.285194    0.303970    0.009635    0.003517    0.000704
   23.000000    0.278062    0.258984    0.272453    0.006152   -0.002062   -0.004706
```

Every transition under 30 eV was moved up by the 0.627 eV that brings the gap to HSE06's, with its dipole kept, and ε₁ was found again. That takes the mean static permittivity from 4.29 to 4.03, with principal values from 3.84 to 4.28.

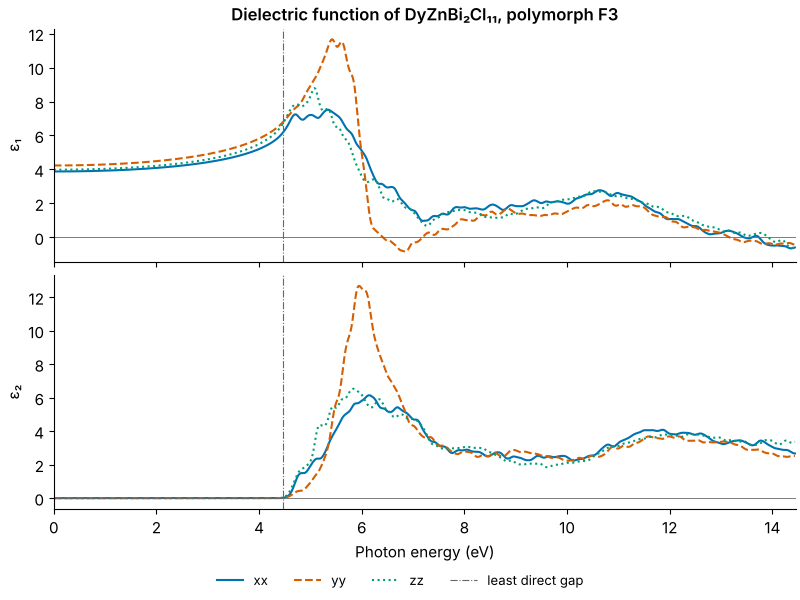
Ordering F3-1 (P1). The real (top) and imaginary (bottom) diagonal parts of the dielectric tensor from independent transitions in r²SCAN+rVV10, moved up by 0.63 eV to HSE06's gap, smoothed by 0.05 eV.

The table gives the tensor that results, in the axes above, each value as a mean over 0.02 eV. The complex index is n + ik = √ε, the absorption coefficient is α = 4πk/λ, and the reflectance face on is |(√ε − 1)/(√ε + 1)|². In the table n, k and α are those of the mean of the tensor's diagonal, and R is the mean over its three principal polarisations.

| Energy (eV) | ε₁ xx | ε₁ yy | ε₁ zz | ε₁ xy | ε₁ xz | ε₁ yz | ε₂ xx | ε₂ yy | ε₂ zz | ε₂ xy | ε₂ xz | ε₂ yz | n | k | α (1/µm) | R (%) |
| --- | --- | --- | --- | --- | --- | --- | --- | --- | --- | --- | --- | --- | --- | --- | --- | --- |
| 0.0 | 3.88 | 4.24 | 3.99 | -0.13 | 0.01 | -0.01 | 0.00 | 0.00 | 0.00 | 0.00 | 0.00 | 0.00 | 2.009 | 0.000 | 0.00 | 11.2 |
| 0.5 | 3.89 | 4.25 | 4.00 | -0.13 | 0.01 | -0.01 | 0.00 | 0.00 | 0.00 | 0.00 | 0.00 | 0.00 | 2.012 | 0.000 | 0.00 | 11.3 |
| 1.0 | 3.93 | 4.29 | 4.04 | -0.13 | 0.01 | -0.01 | 0.00 | 0.00 | 0.00 | 0.00 | 0.00 | 0.00 | 2.022 | 0.000 | 0.00 | 11.4 |
| 1.5 | 3.99 | 4.37 | 4.11 | -0.14 | 0.01 | -0.01 | 0.00 | 0.00 | 0.00 | 0.00 | 0.00 | 0.00 | 2.039 | 0.000 | 0.00 | 11.7 |
| 2.0 | 4.09 | 4.49 | 4.22 | -0.15 | 0.01 | -0.01 | 0.00 | 0.00 | 0.00 | 0.00 | 0.00 | 0.00 | 2.065 | 0.000 | 0.00 | 12.1 |
| 2.5 | 4.23 | 4.66 | 4.37 | -0.16 | 0.01 | -0.01 | 0.00 | 0.00 | 0.00 | 0.00 | 0.00 | 0.00 | 2.103 | 0.000 | 0.00 | 12.6 |
| 3.0 | 4.43 | 4.90 | 4.60 | -0.18 | 0.02 | -0.02 | 0.00 | 0.00 | 0.00 | 0.00 | 0.00 | 0.00 | 2.155 | 0.000 | 0.00 | 13.4 |
| 3.5 | 4.72 | 5.26 | 4.93 | -0.20 | 0.03 | -0.02 | 0.00 | 0.00 | 0.00 | 0.00 | 0.00 | 0.00 | 2.230 | 0.000 | 0.00 | 14.5 |
| 3.6 | 4.80 | 5.35 | 5.02 | -0.21 | 0.03 | -0.02 | 0.00 | 0.00 | 0.00 | 0.00 | 0.00 | 0.00 | 2.249 | 0.000 | 0.00 | 14.8 |
| 3.7 | 4.88 | 5.45 | 5.12 | -0.22 | 0.03 | -0.02 | 0.00 | 0.00 | 0.00 | 0.00 | 0.00 | 0.00 | 2.270 | 0.000 | 0.00 | 15.1 |
| 3.8 | 4.98 | 5.56 | 5.23 | -0.22 | 0.03 | -0.02 | 0.00 | 0.00 | 0.00 | 0.00 | 0.00 | 0.00 | 2.293 | 0.000 | 0.00 | 15.4 |
| 3.9 | 5.08 | 5.68 | 5.35 | -0.23 | 0.04 | -0.02 | 0.00 | 0.00 | 0.00 | 0.00 | 0.00 | 0.00 | 2.318 | 0.000 | 0.00 | 15.8 |
| 4.0 | 5.20 | 5.82 | 5.50 | -0.24 | 0.04 | -0.02 | 0.00 | 0.00 | 0.00 | 0.00 | 0.00 | 0.00 | 2.346 | 0.000 | 0.00 | 16.2 |
| 4.1 | 5.34 | 5.97 | 5.66 | -0.25 | 0.05 | -0.02 | 0.00 | 0.00 | 0.00 | 0.00 | 0.00 | 0.00 | 2.378 | 0.000 | 0.00 | 16.6 |
| 4.2 | 5.50 | 6.14 | 5.85 | -0.25 | 0.06 | -0.02 | 0.00 | 0.00 | 0.00 | 0.00 | 0.00 | 0.00 | 2.415 | 0.000 | 0.00 | 17.1 |
| 4.3 | 5.69 | 6.34 | 6.09 | -0.26 | 0.07 | -0.02 | 0.00 | 0.00 | 0.00 | 0.00 | 0.00 | 0.00 | 2.458 | 0.000 | 0.00 | 17.8 |
| 4.4 | 5.94 | 6.58 | 6.40 | -0.26 | 0.09 | -0.01 | 0.00 | 0.00 | 0.00 | 0.00 | 0.00 | 0.00 | 2.511 | 0.000 | 0.00 | 18.5 |
| 4.5 | 6.30 | 6.90 | 6.88 | -0.23 | 0.13 | 0.01 | 0.03 | 0.02 | 0.05 | 0.02 | 0.01 | 0.01 | 2.588 | 0.006 | 0.29 | 19.6 |
| 4.6 | 6.83 | 7.28 | 7.51 | -0.23 | 0.24 | 0.04 | 0.15 | 0.12 | 0.35 | 0.05 | 0.05 | 0.05 | 2.685 | 0.039 | 1.81 | 20.9 |
| 4.7 | 7.44 | 7.64 | 7.92 | -0.17 | 0.30 | 0.01 | 0.87 | 0.34 | 1.00 | 0.14 | 0.34 | 0.17 | 2.772 | 0.133 | 6.32 | 22.2 |
| 4.8 | 7.00 | 7.82 | 7.84 | -0.46 | -0.29 | -0.23 | 1.62 | 0.46 | 1.83 | 0.43 | 0.45 | 0.20 | 2.758 | 0.236 | 11.50 | 22.4 |
| 4.9 | 6.98 | 8.44 | 7.84 | -0.61 | -0.21 | -0.35 | 1.38 | 0.50 | 1.85 | 0.31 | -0.13 | -0.08 | 2.793 | 0.223 | 11.07 | 22.7 |
| 5.0 | 7.30 | 8.89 | 8.21 | -0.65 | -0.06 | -0.18 | 1.84 | 0.80 | 1.96 | 0.25 | 0.09 | -0.15 | 2.864 | 0.267 | 13.54 | 23.7 |
| 5.1 | 7.20 | 9.30 | 9.52 | -0.86 | -0.62 | 0.06 | 2.49 | 1.44 | 3.52 | 0.12 | 0.04 | -0.36 | 2.974 | 0.417 | 21.56 | 25.5 |
| 5.2 | 7.18 | 10.15 | 7.54 | -1.18 | 0.12 | -0.15 | 2.27 | 1.78 | 4.19 | -0.12 | -0.32 | -0.06 | 2.918 | 0.471 | 24.80 | 25.2 |
| 5.3 | 7.36 | 10.79 | 7.60 | -1.02 | 0.25 | -0.29 | 2.79 | 2.42 | 3.87 | -0.34 | -0.12 | -0.44 | 2.974 | 0.508 | 27.30 | 25.8 |
| 5.4 | 7.17 | 11.70 | 7.54 | -1.01 | 0.22 | 0.11 | 3.58 | 3.74 | 5.58 | -0.35 | 0.06 | 0.16 | 3.050 | 0.705 | 38.59 | 27.8 |
| 5.5 | 7.23 | 10.75 | 6.33 | -1.46 | 0.15 | 0.27 | 4.08 | 6.13 | 5.15 | -0.43 | -0.41 | 0.00 | 2.974 | 0.861 | 47.99 | 27.8 |
| 5.6 | 6.90 | 11.76 | 6.14 | -1.50 | 0.92 | -0.38 | 4.82 | 6.64 | 6.17 | -0.79 | 0.11 | -0.16 | 3.034 | 0.968 | 54.97 | 29.3 |
| 5.7 | 6.46 | 10.48 | 6.12 | -1.06 | 0.48 | 0.03 | 4.97 | 8.95 | 5.79 | -1.19 | 1.19 | -0.73 | 2.983 | 1.101 | 63.60 | 29.4 |
| 5.8 | 6.27 | 9.61 | 5.08 | -1.00 | -0.40 | 0.72 | 5.24 | 9.74 | 6.41 | -1.21 | 0.68 | -0.43 | 2.913 | 1.223 | 71.92 | 30.2 |
| 5.9 | 5.11 | 7.98 | 4.07 | -0.87 | -0.25 | 0.83 | 5.47 | 13.10 | 6.37 | -1.88 | 0.17 | 0.65 | 2.812 | 1.479 | 88.42 | 31.3 |
| 6.0 | 5.03 | 4.77 | 3.43 | -0.12 | 0.21 | -0.22 | 6.00 | 12.67 | 6.42 | -3.13 | 0.34 | 0.13 | 2.634 | 1.588 | 96.59 | 31.6 |
| 6.1 | 4.75 | 2.60 | 3.30 | 0.37 | -0.40 | -0.65 | 6.42 | 12.89 | 5.77 | -2.58 | 0.64 | -0.29 | 2.513 | 1.663 | 102.82 | 32.3 |
| 6.2 | 3.75 | 0.30 | 3.43 | 1.61 | -0.26 | -0.06 | 5.99 | 10.24 | 5.44 | -1.76 | 0.43 | -0.69 | 2.251 | 1.605 | 100.84 | 31.4 |
| 6.3 | 3.02 | 0.41 | 3.38 | 1.10 | -0.48 | 0.29 | 5.71 | 9.24 | 5.79 | -1.16 | -0.09 | -0.19 | 2.185 | 1.582 | 101.00 | 30.9 |
| 6.4 | 3.28 | 0.16 | 2.22 | 1.47 | -0.36 | 0.69 | 5.37 | 8.19 | 5.80 | -0.74 | 0.20 | 0.25 | 2.075 | 1.555 | 100.89 | 30.8 |
| 6.5 | 2.87 | -0.05 | 2.45 | 1.40 | -0.08 | 0.02 | 5.04 | 7.02 | 5.10 | -0.27 | -0.03 | 0.33 | 1.967 | 1.454 | 95.77 | 28.9 |
| 6.6 | 2.69 | -0.64 | 1.73 | 0.92 | -0.45 | 0.26 | 4.97 | 6.70 | 4.81 | -0.42 | -0.06 | 0.36 | 1.857 | 1.479 | 98.94 | 29.0 |
| 6.7 | 2.31 | -0.50 | 2.36 | 0.89 | -0.38 | -0.15 | 5.62 | 6.53 | 5.05 | -0.38 | 0.12 | 0.24 | 1.909 | 1.502 | 101.97 | 29.6 |
| 6.8 | 2.18 | -0.63 | 1.95 | 1.12 | -0.12 | -0.25 | 5.08 | 5.39 | 5.23 | -0.69 | -0.11 | -0.08 | 1.807 | 1.448 | 99.77 | 28.7 |
| 6.9 | 1.75 | -0.84 | 1.69 | 1.58 | -0.27 | -0.14 | 5.04 | 4.40 | 4.51 | 0.09 | 0.04 | -0.06 | 1.673 | 1.391 | 97.25 | 28.9 |
| 7.0 | 1.48 | -0.24 | 1.42 | 0.61 | -0.63 | -0.10 | 4.35 | 4.45 | 4.67 | 0.49 | 0.10 | 0.12 | 1.654 | 1.359 | 96.40 | 26.7 |
| 7.1 | 1.31 | -0.25 | 1.07 | 0.61 | -0.42 | -0.13 | 4.86 | 3.91 | 4.56 | 0.44 | -0.20 | -0.05 | 1.614 | 1.377 | 99.09 | 27.1 |
| 7.2 | 1.07 | 0.11 | 0.79 | 0.51 | 0.02 | -0.08 | 3.87 | 3.56 | 4.16 | 0.31 | -0.30 | -0.10 | 1.512 | 1.278 | 93.23 | 24.4 |
| 7.3 | 0.90 | 0.36 | 0.50 | 0.49 | 0.07 | 0.06 | 3.48 | 3.54 | 3.47 | 0.16 | -0.31 | 0.02 | 1.437 | 1.216 | 90.00 | 22.8 |
| 7.4 | 1.47 | -0.08 | 1.05 | 0.26 | 0.27 | 0.11 | 3.37 | 3.56 | 3.13 | 0.45 | -0.10 | -0.02 | 1.460 | 1.149 | 86.15 | 21.3 |
| 7.5 | 1.16 | 0.37 | 1.09 | 0.15 | -0.10 | -0.01 | 3.14 | 3.02 | 3.10 | 0.02 | -0.06 | 0.25 | 1.428 | 1.081 | 82.16 | 19.3 |
| 7.6 | 1.43 | 0.54 | 1.47 | 0.21 | -0.17 | -0.04 | 3.24 | 3.25 | 3.09 | -0.02 | -0.04 | -0.06 | 1.507 | 1.060 | 81.61 | 19.0 |
| 7.7 | 1.31 | 0.48 | 1.61 | 0.27 | -0.09 | -0.05 | 2.81 | 2.89 | 2.91 | -0.01 | 0.04 | 0.03 | 1.452 | 0.987 | 77.06 | 17.4 |
| 7.8 | 1.83 | 0.68 | 1.61 | 0.30 | -0.31 | -0.04 | 2.75 | 2.91 | 3.07 | 0.10 | -0.27 | -0.11 | 1.515 | 0.961 | 75.94 | 16.9 |
| 7.9 | 1.72 | 1.06 | 1.61 | 0.24 | -0.20 | 0.11 | 2.93 | 2.65 | 3.05 | 0.03 | -0.10 | -0.13 | 1.532 | 0.939 | 75.20 | 16.2 |
| 8.0 | 1.93 | 1.09 | 1.73 | 0.32 | -0.07 | 0.05 | 2.73 | 2.87 | 2.89 | 0.18 | -0.32 | 0.05 | 1.554 | 0.911 | 73.86 | 15.7 |
| 8.1 | 1.59 | 1.15 | 1.39 | 0.10 | 0.07 | -0.12 | 2.87 | 2.77 | 3.09 | 0.03 | -0.34 | -0.15 | 1.516 | 0.959 | 78.76 | 16.4 |
| 8.2 | 1.64 | 0.80 | 1.40 | 0.31 | -0.09 | 0.14 | 2.77 | 2.55 | 2.97 | 0.01 | -0.16 | 0.05 | 1.471 | 0.940 | 78.08 | 16.2 |
| 8.3 | 1.56 | 1.21 | 1.30 | 0.11 | 0.02 | -0.02 | 2.79 | 2.54 | 2.95 | 0.05 | -0.28 | -0.05 | 1.489 | 0.927 | 77.95 | 15.6 |
| 8.4 | 1.54 | 1.08 | 1.09 | 0.16 | 0.21 | 0.04 | 2.53 | 2.61 | 2.91 | -0.01 | -0.31 | -0.17 | 1.448 | 0.927 | 78.92 | 15.6 |
| 8.5 | 1.94 | 1.58 | 1.24 | 0.03 | 0.17 | 0.01 | 2.60 | 2.44 | 2.83 | 0.02 | -0.20 | 0.04 | 1.525 | 0.860 | 74.10 | 14.4 |
| 8.6 | 1.91 | 1.32 | 1.20 | 0.22 | 0.18 | 0.09 | 2.85 | 2.89 | 2.71 | -0.03 | -0.21 | 0.16 | 1.526 | 0.923 | 80.43 | 15.8 |
| 8.7 | 1.66 | 1.44 | 1.23 | 0.27 | 0.15 | 0.02 | 2.79 | 2.56 | 2.44 | 0.13 | 0.03 | -0.09 | 1.486 | 0.873 | 77.01 | 14.5 |
| 8.8 | 1.64 | 1.75 | 1.19 | 0.30 | 0.13 | 0.07 | 2.28 | 2.46 | 2.12 | 0.06 | -0.06 | -0.03 | 1.462 | 0.782 | 69.73 | 12.5 |
| 8.9 | 1.98 | 1.70 | 1.45 | 0.00 | 0.18 | 0.17 | 2.38 | 2.94 | 2.33 | 0.26 | 0.03 | 0.28 | 1.546 | 0.825 | 74.44 | 13.7 |
| 9.0 | 1.68 | 1.44 | 1.25 | 0.04 | 0.08 | -0.01 | 2.44 | 2.97 | 2.03 | 0.00 | 0.06 | 0.11 | 1.472 | 0.842 | 76.80 | 13.6 |
| 9.1 | 1.82 | 1.47 | 1.52 | -0.06 | 0.03 | -0.24 | 2.45 | 2.70 | 2.06 | 0.11 | 0.06 | -0.05 | 1.498 | 0.802 | 73.96 | 13.0 |
| 9.2 | 1.99 | 1.36 | 1.71 | 0.01 | 0.02 | -0.01 | 2.21 | 2.72 | 2.05 | -0.04 | 0.02 | -0.03 | 1.510 | 0.771 | 71.88 | 12.5 |
| 9.3 | 2.13 | 1.41 | 1.67 | 0.18 | -0.01 | -0.07 | 2.15 | 2.54 | 1.99 | 0.01 | -0.05 | -0.07 | 1.510 | 0.738 | 69.60 | 12.0 |
| 9.4 | 2.21 | 1.31 | 1.81 | 0.07 | 0.01 | -0.12 | 2.56 | 2.64 | 2.10 | -0.15 | -0.02 | -0.08 | 1.547 | 0.787 | 74.94 | 13.1 |
| 9.5 | 1.93 | 1.13 | 1.69 | 0.22 | 0.07 | 0.00 | 2.49 | 2.49 | 2.11 | -0.11 | -0.22 | -0.04 | 1.488 | 0.794 | 76.46 | 13.0 |
| 9.6 | 2.28 | 1.32 | 1.89 | 0.31 | 0.15 | -0.03 | 2.45 | 2.66 | 1.78 | 0.03 | -0.14 | -0.08 | 1.544 | 0.744 | 72.36 | 12.4 |
| 9.7 | 2.03 | 1.40 | 2.14 | 0.19 | 0.20 | 0.09 | 2.42 | 2.41 | 1.97 | 0.09 | -0.03 | -0.19 | 1.547 | 0.733 | 72.03 | 12.2 |
| 9.8 | 2.18 | 1.43 | 2.13 | 0.05 | 0.27 | 0.15 | 2.45 | 2.46 | 1.99 | -0.05 | -0.02 | -0.15 | 1.565 | 0.734 | 72.91 | 12.3 |
| 9.9 | 2.09 | 1.31 | 2.26 | 0.20 | 0.13 | 0.20 | 2.46 | 2.28 | 2.07 | -0.01 | 0.10 | 0.03 | 1.556 | 0.730 | 73.23 | 12.3 |
| 10.0 | 1.92 | 1.54 | 2.25 | 0.13 | 0.08 | 0.11 | 2.44 | 2.22 | 2.10 | 0.03 | 0.19 | 0.03 | 1.558 | 0.723 | 73.23 | 11.9 |
| 10.1 | 2.06 | 1.65 | 2.29 | 0.15 | 0.05 | 0.02 | 2.24 | 2.28 | 2.10 | 0.01 | 0.06 | 0.04 | 1.578 | 0.701 | 71.72 | 11.7 |
| 10.2 | 2.39 | 1.80 | 2.46 | 0.15 | 0.02 | 0.09 | 2.36 | 2.38 | 2.15 | 0.01 | 0.07 | 0.00 | 1.645 | 0.698 | 72.20 | 12.2 |
| 10.3 | 2.45 | 1.59 | 2.43 | 0.18 | 0.02 | 0.04 | 2.29 | 2.37 | 2.19 | -0.08 | 0.11 | 0.10 | 1.628 | 0.702 | 73.32 | 12.3 |
| 10.4 | 2.57 | 2.01 | 2.55 | 0.23 | -0.06 | 0.01 | 2.50 | 2.41 | 2.14 | -0.07 | 0.13 | 0.03 | 1.691 | 0.695 | 73.25 | 12.6 |
| 10.5 | 2.56 | 1.81 | 2.80 | 0.34 | -0.07 | 0.10 | 2.50 | 2.53 | 2.35 | 0.06 | -0.02 | 0.01 | 1.706 | 0.721 | 76.75 | 13.3 |
| 10.6 | 2.79 | 1.89 | 2.68 | 0.24 | -0.06 | 0.02 | 2.71 | 2.43 | 2.61 | 0.17 | -0.03 | 0.17 | 1.734 | 0.745 | 80.06 | 13.7 |
| 10.7 | 2.67 | 2.09 | 2.69 | 0.17 | 0.05 | -0.07 | 2.99 | 2.55 | 2.71 | 0.22 | -0.01 | 0.06 | 1.759 | 0.782 | 84.76 | 14.4 |
| 10.8 | 2.50 | 2.25 | 2.51 | 0.10 | -0.06 | -0.07 | 3.34 | 2.77 | 3.04 | 0.18 | 0.15 | -0.20 | 1.777 | 0.859 | 93.99 | 15.8 |
| 10.9 | 2.44 | 1.90 | 2.56 | -0.10 | -0.03 | 0.22 | 2.95 | 3.12 | 3.08 | 0.07 | -0.07 | 0.07 | 1.750 | 0.871 | 96.27 | 16.0 |
| 11.0 | 2.66 | 1.94 | 2.37 | 0.06 | 0.00 | -0.04 | 3.32 | 2.86 | 2.98 | -0.12 | -0.07 | 0.10 | 1.755 | 0.870 | 97.03 | 15.9 |
| 11.1 | 2.51 | 1.81 | 2.39 | 0.16 | -0.16 | -0.05 | 3.38 | 3.24 | 3.22 | -0.02 | -0.12 | 0.13 | 1.762 | 0.931 | 104.71 | 17.1 |
| 11.2 | 2.43 | 1.82 | 2.38 | 0.21 | 0.10 | -0.16 | 3.47 | 2.99 | 3.15 | 0.01 | -0.07 | 0.05 | 1.747 | 0.917 | 104.13 | 16.8 |
| 11.3 | 2.32 | 1.92 | 2.30 | 0.22 | -0.04 | -0.20 | 3.85 | 3.39 | 3.34 | 0.05 | -0.14 | -0.05 | 1.779 | 0.991 | 113.50 | 18.3 |
| 11.4 | 2.11 | 1.88 | 2.10 | 0.06 | 0.24 | -0.03 | 3.85 | 3.24 | 3.58 | 0.16 | -0.03 | -0.09 | 1.750 | 1.017 | 117.47 | 18.6 |
| 11.5 | 1.93 | 1.84 | 2.05 | 0.02 | 0.08 | -0.08 | 4.14 | 3.47 | 3.59 | 0.17 | 0.11 | -0.18 | 1.753 | 1.065 | 124.10 | 19.5 |
| 11.6 | 1.73 | 1.44 | 2.02 | 0.15 | 0.09 | -0.07 | 4.01 | 3.64 | 3.61 | 0.08 | -0.02 | -0.21 | 1.713 | 1.096 | 128.80 | 20.0 |
| 11.7 | 1.44 | 1.31 | 1.74 | 0.08 | 0.09 | 0.05 | 3.99 | 3.49 | 3.42 | 0.07 | 0.02 | -0.06 | 1.647 | 1.103 | 130.82 | 19.9 |
| 11.8 | 1.47 | 1.16 | 1.79 | 0.14 | 0.17 | 0.05 | 3.97 | 3.59 | 3.75 | 0.16 | 0.13 | -0.10 | 1.661 | 1.134 | 135.67 | 20.7 |
| 11.9 | 1.12 | 1.21 | 1.56 | -0.09 | -0.02 | 0.15 | 4.10 | 3.51 | 3.94 | 0.14 | 0.04 | 0.10 | 1.637 | 1.176 | 141.85 | 21.5 |
| 12.0 | 1.11 | 0.87 | 1.45 | 0.03 | -0.07 | 0.11 | 3.81 | 3.78 | 3.71 | 0.01 | -0.03 | 0.03 | 1.594 | 1.182 | 143.73 | 21.6 |
| 12.1 | 1.03 | 0.92 | 1.20 | 0.15 | -0.01 | -0.01 | 3.76 | 3.56 | 3.75 | -0.09 | -0.07 | 0.03 | 1.563 | 1.182 | 144.91 | 21.5 |
| 12.2 | 1.05 | 0.68 | 1.24 | 0.09 | 0.16 | -0.05 | 3.97 | 3.81 | 3.76 | 0.33 | -0.09 | 0.00 | 1.575 | 1.221 | 151.04 | 22.5 |
| 12.3 | 0.87 | 0.57 | 1.41 | -0.14 | 0.09 | 0.13 | 3.89 | 3.45 | 3.73 | -0.04 | 0.05 | 0.01 | 1.544 | 1.196 | 149.11 | 22.1 |
| 12.4 | 0.74 | 0.65 | 1.05 | -0.02 | -0.10 | 0.00 | 3.89 | 3.54 | 3.93 | 0.10 | -0.03 | 0.10 | 1.531 | 1.237 | 155.45 | 22.9 |
| 12.5 | 0.73 | 0.69 | 0.92 | 0.01 | 0.02 | 0.13 | 3.64 | 3.35 | 3.69 | 0.04 | -0.02 | 0.05 | 1.488 | 1.197 | 151.62 | 21.9 |
| 12.6 | 0.47 | 0.28 | 0.81 | 0.03 | 0.09 | -0.01 | 3.95 | 3.44 | 3.91 | 0.01 | -0.02 | 0.14 | 1.470 | 1.281 | 163.59 | 24.1 |
| 12.7 | 0.23 | 0.47 | 0.73 | 0.10 | 0.02 | 0.06 | 3.67 | 3.35 | 3.71 | -0.07 | 0.00 | 0.11 | 1.430 | 1.251 | 161.08 | 23.5 |
| 12.8 | 0.10 | 0.31 | 0.57 | 0.02 | 0.08 | -0.09 | 3.41 | 3.27 | 3.57 | -0.01 | -0.08 | 0.07 | 1.371 | 1.246 | 161.66 | 23.6 |
| 12.9 | 0.25 | 0.33 | 0.68 | 0.08 | 0.03 | 0.01 | 3.35 | 3.37 | 3.68 | 0.05 | -0.08 | 0.04 | 1.399 | 1.240 | 162.10 | 23.3 |
| 13.0 | 0.22 | 0.32 | 0.44 | 0.13 | 0.09 | -0.03 | 3.25 | 3.32 | 3.59 | -0.06 | 0.00 | 0.01 | 1.365 | 1.240 | 163.36 | 23.5 |
| 13.1 | 0.42 | 0.10 | 0.48 | 0.08 | 0.03 | 0.01 | 3.26 | 3.35 | 3.33 | 0.07 | 0.05 | 0.05 | 1.353 | 1.224 | 162.51 | 23.1 |
| 13.2 | 0.39 | -0.06 | 0.44 | 0.10 | 0.09 | -0.05 | 3.29 | 3.29 | 3.51 | 0.06 | 0.04 | 0.15 | 1.348 | 1.248 | 167.03 | 23.8 |
| 13.3 | 0.24 | -0.04 | 0.16 | 0.16 | 0.03 | -0.07 | 3.33 | 3.12 | 3.26 | 0.04 | 0.13 | -0.05 | 1.297 | 1.249 | 168.34 | 24.2 |
| 13.4 | 0.07 | -0.29 | 0.35 | 0.11 | -0.09 | -0.04 | 3.58 | 3.14 | 3.46 | 0.23 | 0.21 | 0.13 | 1.310 | 1.293 | 175.66 | 25.4 |
| 13.5 | -0.06 | -0.21 | 0.03 | 0.05 | -0.07 | -0.17 | 3.37 | 2.83 | 3.31 | 0.13 | -0.17 | -0.04 | 1.244 | 1.274 | 174.38 | 25.4 |
| 13.6 | -0.04 | -0.16 | 0.15 | 0.04 | 0.03 | -0.15 | 3.12 | 2.93 | 3.15 | 0.18 | 0.02 | -0.09 | 1.235 | 1.241 | 171.06 | 24.5 |
| 13.7 | 0.17 | -0.14 | 0.23 | -0.02 | 0.04 | 0.02 | 3.21 | 2.88 | 3.17 | 0.00 | 0.02 | -0.13 | 1.259 | 1.225 | 170.15 | 23.8 |
| 13.8 | -0.28 | -0.45 | 0.32 | 0.11 | -0.22 | 0.03 | 3.26 | 2.73 | 3.30 | 0.05 | 0.11 | -0.02 | 1.218 | 1.272 | 177.84 | 25.8 |
| 13.9 | -0.46 | -0.36 | -0.03 | 0.06 | 0.03 | -0.03 | 3.18 | 2.70 | 3.51 | 0.07 | -0.21 | 0.00 | 1.195 | 1.309 | 184.47 | 27.0 |
| 14.0 | -0.56 | -0.35 | -0.16 | 0.09 | -0.04 | -0.05 | 3.07 | 2.74 | 3.45 | 0.09 | 0.02 | -0.12 | 1.173 | 1.316 | 186.76 | 27.5 |
| 14.1 | -0.40 | -0.40 | -0.28 | 0.07 | -0.01 | 0.13 | 2.98 | 2.46 | 3.11 | 0.16 | 0.06 | -0.02 | 1.121 | 1.272 | 181.74 | 26.8 |
| 14.2 | -0.53 | -0.40 | -0.12 | 0.01 | 0.04 | 0.02 | 2.83 | 2.60 | 3.27 | 0.22 | -0.03 | 0.00 | 1.134 | 1.278 | 184.00 | 26.9 |
| 14.3 | -0.62 | -0.32 | -0.58 | -0.10 | 0.01 | -0.01 | 2.97 | 2.42 | 3.35 | 0.17 | 0.10 | 0.04 | 1.107 | 1.316 | 190.80 | 28.1 |
| 14.4 | -0.67 | -0.43 | -0.56 | -0.04 | -0.13 | 0.03 | 2.61 | 2.50 | 3.18 | 0.04 | -0.04 | 0.00 | 1.063 | 1.298 | 189.47 | 28.5 |
| 14.5 | -0.68 | -0.47 | -0.84 | -0.07 | -0.03 | 0.07 | 2.47 | 2.28 | 2.99 | 0.08 | -0.11 | -0.03 | 1.000 | 1.290 | 189.63 | 29.3 |
| 15.0 | -0.78 | -0.55 | -1.03 | -0.05 | 0.08 | 0.05 | 2.22 | 2.16 | 2.22 | 0.01 | -0.03 | 0.01 | 0.880 | 1.249 | 189.90 | 30.9 |
| 15.5 | -0.87 | -0.74 | -0.79 | -0.08 | 0.02 | 0.00 | 1.92 | 1.71 | 1.79 | 0.02 | 0.01 | -0.06 | 0.767 | 1.178 | 185.11 | 32.0 |
| 16.0 | -0.68 | -0.53 | -0.72 | -0.04 | 0.05 | 0.00 | 1.52 | 1.50 | 1.53 | 0.02 | 0.03 | -0.01 | 0.709 | 1.072 | 173.91 | 30.3 |
| 16.5 | -0.58 | -0.54 | -0.69 | -0.03 | 0.01 | -0.04 | 1.36 | 1.34 | 1.36 | 0.02 | 0.04 | 0.00 | 0.663 | 1.021 | 170.76 | 30.4 |
| 17.0 | -0.47 | -0.45 | -0.56 | -0.03 | -0.02 | 0.01 | 1.18 | 1.14 | 1.12 | 0.06 | 0.00 | 0.00 | 0.613 | 0.934 | 160.87 | 29.4 |
| 17.5 | -0.39 | -0.37 | -0.40 | -0.04 | 0.01 | 0.01 | 1.04 | 0.99 | 0.98 | 0.03 | 0.01 | 0.01 | 0.588 | 0.856 | 151.87 | 27.8 |
| 18.0 | -0.28 | -0.26 | -0.32 | -0.04 | 0.01 | 0.00 | 0.93 | 0.91 | 0.89 | 0.00 | 0.01 | 0.02 | 0.578 | 0.789 | 143.94 | 25.8 |
| 18.5 | -0.23 | -0.20 | -0.20 | -0.04 | -0.02 | -0.02 | 0.83 | 0.81 | 0.76 | -0.02 | 0.01 | 0.00 | 0.555 | 0.720 | 135.05 | 24.5 |
| 19.0 | -0.14 | -0.13 | -0.15 | 0.00 | 0.01 | -0.02 | 0.73 | 0.79 | 0.70 | -0.02 | -0.01 | -0.01 | 0.554 | 0.667 | 128.49 | 22.6 |
| 19.5 | -0.06 | -0.10 | -0.06 | 0.01 | 0.03 | 0.01 | 0.74 | 0.75 | 0.73 | -0.01 | 0.01 | 0.00 | 0.579 | 0.640 | 126.48 | 20.2 |
| 20.0 | -0.13 | -0.10 | -0.12 | 0.00 | 0.00 | 0.00 | 0.69 | 0.71 | 0.70 | -0.01 | 0.00 | 0.00 | 0.544 | 0.643 | 130.28 | 22.2 |
| 20.5 | -0.10 | -0.06 | -0.06 | -0.01 | -0.01 | -0.01 | 0.58 | 0.64 | 0.60 | -0.03 | 0.01 | 0.01 | 0.520 | 0.586 | 121.80 | 21.7 |
| 21.0 | -0.02 | -0.05 | -0.02 | 0.02 | 0.00 | 0.01 | 0.54 | 0.54 | 0.54 | 0.01 | 0.00 | 0.00 | 0.506 | 0.536 | 114.07 | 20.8 |
| 21.5 | 0.03 | -0.03 | 0.01 | 0.03 | 0.00 | 0.00 | 0.47 | 0.46 | 0.48 | -0.01 | -0.01 | -0.01 | 0.486 | 0.483 | 105.23 | 20.4 |
| 22.0 | 0.04 | 0.01 | 0.05 | 0.01 | 0.00 | 0.00 | 0.44 | 0.41 | 0.45 | 0.01 | -0.01 | 0.01 | 0.485 | 0.445 | 99.28 | 19.4 |
| 22.5 | 0.08 | 0.06 | 0.09 | 0.00 | -0.01 | 0.00 | 0.38 | 0.34 | 0.38 | 0.02 | -0.01 | 0.01 | 0.477 | 0.385 | 87.81 | 18.2 |
| 23.0 | 0.12 | 0.13 | 0.12 | 0.01 | 0.00 | 0.00 | 0.33 | 0.30 | 0.34 | 0.01 | -0.01 | 0.00 | 0.484 | 0.332 | 77.50 | 16.3 |
| 23.5 | 0.16 | 0.17 | 0.18 | 0.00 | -0.01 | -0.01 | 0.28 | 0.27 | 0.29 | 0.01 | 0.01 | 0.01 | 0.501 | 0.280 | 66.60 | 14.1 |
| 24.0 | 0.21 | 0.21 | 0.22 | 0.00 | 0.00 | -0.01 | 0.26 | 0.23 | 0.25 | 0.01 | 0.00 | 0.00 | 0.519 | 0.236 | 57.42 | 12.2 |

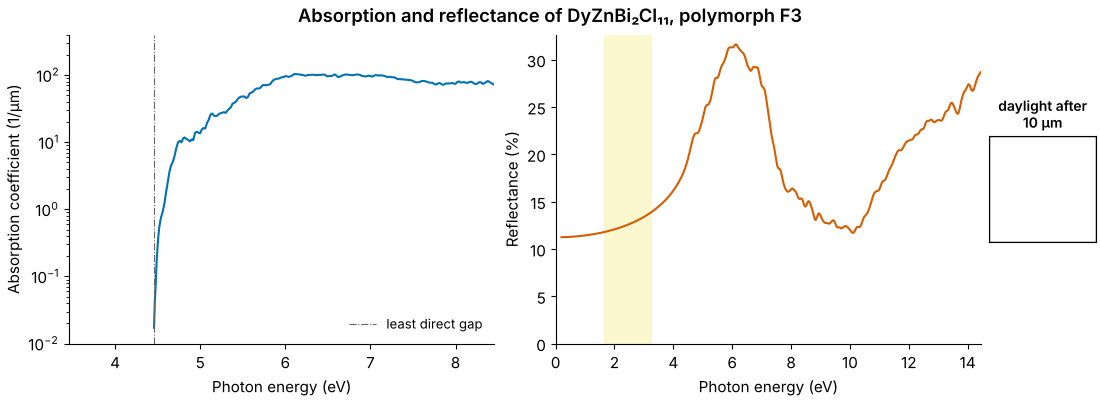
Ordering F3-1 (P1). The absorption coefficient of the mean permittivity (left), and the reflectance face on as a mean over polarisations, smoothed by 0.05 eV (middle), moved up by 0.63 eV to HSE06's gap. Yellow marks the visible range. The square is the colour of daylight after 10 µm of the crystal, with no loss to reflection.

Daylight that has passed 10 µm of the crystal has the CIELAB coordinates L* 100, a* 0, b* 0, which is colourless. With no shift it has L* 100, a* 0, b* 0, which is colourless. Daylight and the eye are the CIE's standards, D65 and the observer of 1931. Excitons, which are left out, absorb below the gap, and so could colour it.

These are the most prominent peaks of the mean ε₂ between bands below 14 eV, after smoothing by 0.1 eV. The shares are those of the transitions within 0.25 eV of each, by the shells on which they start and end.

| Energy (eV) | ε₂ | Largest shares |
| --- | --- | --- |
| 5.98 | 8.07 | Cl p → Bi p 53%, Cl p → Cl p 18% and Cl p → Dy d 9% |
| 11.88 | 3.79 | Cl p → Cl p 22%, Cl p → Dy p 12% and Cl p → Bi d 10% |

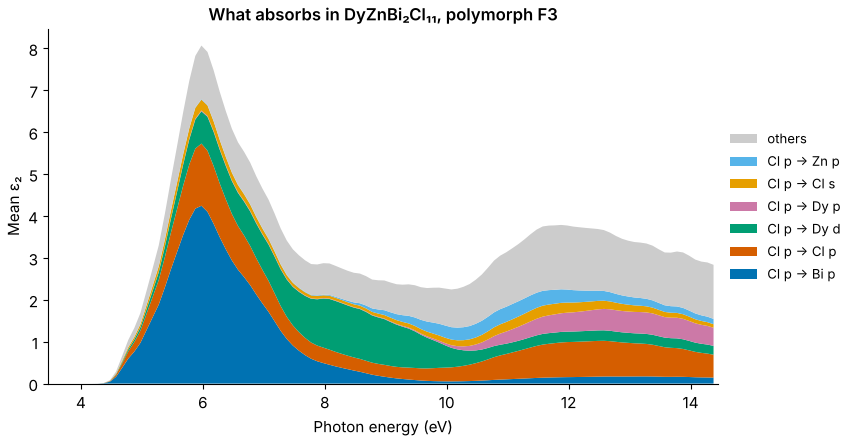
Ordering F3-1 (P1). The mean ε₂, moved up by 0.63 eV to HSE06's gap, smoothed by 0.1 eV and split by the shells on which its transitions start and end. The shares are those at the coarser mesh's points, by the states' weights in the atoms' spheres.

#### Energy loss and films

A fast electron loses energy in proportion to −Im(1/ε), which peaks at a plasmon, where ε₁ passes through zero. A peak at which ε₁ stays far from zero comes from transitions between bands, and the main plasmon can lie above the range shown. Local fields, which are left out, move such peaks, and transitions above 30 eV count here only by their static part. The curve is highest near the end of its range, and isn't reliable there, since local fields can damp such a rise strongly and the calculated bands are running out.

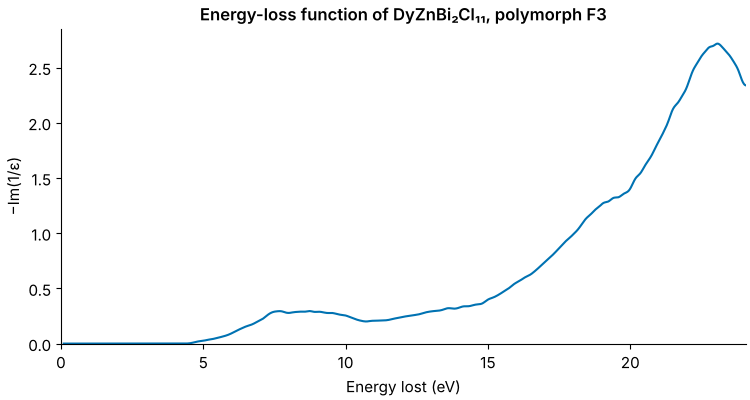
Ordering F3-1 (P1). The loss function of the mean permittivity, as fast electrons would see it at small angles, moved up by 0.63 eV to HSE06's gap, smoothed by 0.1 eV.

| Peak (eV) | −Im(1/ε) | ε₁ there | ε₂ there |
| --- | --- | --- | --- |
| 23.06 | 2.72 | 0.13 | 0.31 |

A free-standing film of thickness d passes the share |(1 − r²) e^(iδ) / (1 − r² e^(2iδ))|² of the light, with r = (√ε − 1)/(√ε + 1) and δ = 2π √ε d/λ. The table gives it in %, for the mean permittivity.

| Wavelength (nm) | 50 nm | 200 nm | 1000 nm |
| --- | --- | --- | --- |
| 193 | 0.5 | 0.0 | 0.0 |
| 248 | 32.9 | 3.8 | 0.0 |
| 355 | 59.8 | 55.8 | 56.6 |
| 405 | 58.3 | 89.0 | 65.9 |
| 486 | 61.1 | 73.2 | 67.1 |
| 589 | 66.5 | 63.3 | 99.2 |
| 656 | 69.9 | 75.8 | 73.5 |
| 1064 | 84.3 | 78.6 | 84.3 |
| 1550 | 91.6 | 63.4 | 65.8 |
| 2500 | 96.5 | 70.8 | 66.3 |

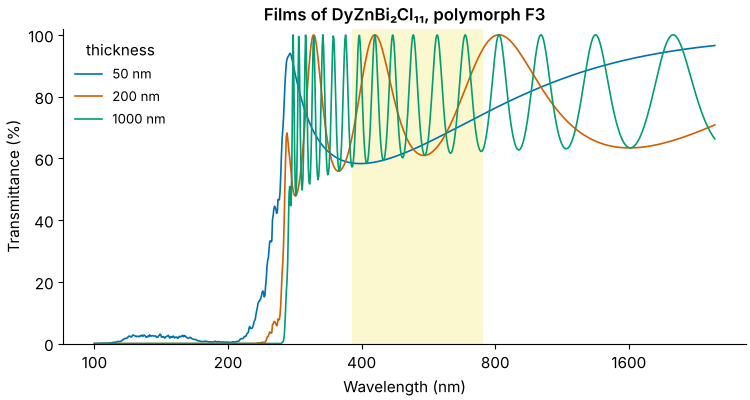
Ordering F3-1 (P1). The transmittance of free-standing films of fine grains, with their interference fringes, moved up by 0.63 eV to HSE06's gap. Yellow marks the visible range.

#### Refractive index

Under the gap the principal indices are the roots of the tensor's eigenvalues, and the birefringence is the greatest less the least. The lattice's part, which lowers the index in the infrared, is left out.

| Wavelength (nm) | Least | Middle | Greatest | Mean | Birefringence |
| --- | --- | --- | --- | --- | --- |
| 355 | 2.156 | 2.220 | 2.307 | 2.228 | 0.151 |
| 405 | 2.097 | 2.152 | 2.236 | 2.162 | 0.139 |
| 486 | 2.048 | 2.095 | 2.176 | 2.106 | 0.128 |
| 589 | 2.017 | 2.060 | 2.138 | 2.072 | 0.121 |
| 656 | 2.005 | 2.047 | 2.123 | 2.058 | 0.119 |
| 1064 | 1.976 | 2.014 | 2.088 | 2.026 | 0.112 |
| 1550 | 1.967 | 2.005 | 2.077 | 2.016 | 0.110 |
| 2500 | 1.963 | 1.999 | 2.072 | 2.011 | 0.109 |
| 5000 | 1.960 | 1.997 | 2.069 | 2.009 | 0.109 |

The Abbe number is (n₅₈₉ − 1)/(n₄₈₆ − n₆₅₆) = 1.0716/0.04824 = 22. Infrared phonons and excitons, which are missing, would both lower it.

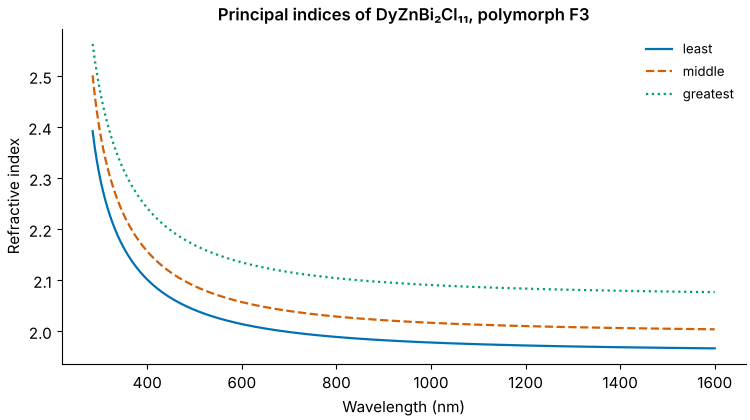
Ordering F3-1 (P1). The three principal refractive indices where the crystal doesn't absorb by direct transitions, moved up by 0.63 eV to HSE06's gap. The lattice's part is left out.

Up to 3.34 eV the mean permittivity fits Sellmeier's form n² = 2.0786 + 1.9562 λ²/(λ² − 0.04055), with λ in µm, and misses by 3.8e-04 as a root mean square. From it come the group index, n − λ dn/dλ, and the dispersion of the group velocity, λ³/(2πc²) d²n/dλ². The lattice's part, which turns the dispersion negative in the infrared, is left out.

| Wavelength (nm) | Index | Group index | Dispersion (fs²/mm) |
| --- | --- | --- | --- |
| 405 | 2.163 | 2.557 | 1169 |
| 486 | 2.107 | 2.339 | 743 |
| 589 | 2.072 | 2.214 | 511 |
| 656 | 2.059 | 2.168 | 426 |
| 1064 | 2.027 | 2.064 | 219 |
| 1550 | 2.017 | 2.034 | 142 |
| 2500 | 2.012 | 2.018 | 86 |

#### Error bars

Each value was found again from the coarser mesh's spectrum, and with the gap raised by its own error bar. Its error bar is the root of the sum of the two changes' squares. That covers the sampling of the Brillouin zone alone, and not along a₂ and a₃, where both meshes have the same count. The last column has each value with r²SCAN+rVV10's own gap, and so shows how much it hangs on the functional. Neither covers excitons, local fields or the lattice's motion.

|  | Finer mesh | Coarser mesh | Gap raised by its error bar | ± | With no shift |
| --- | --- | --- | --- | --- | --- |
| Mean electronic permittivity after the shift | 4.034 | 4.032 | 4.031 | 0.004 | 4.291 |
| Least principal permittivity | 3.840 | 3.840 | 3.837 | 0.003 | 4.071 |
| Greatest principal permittivity | 4.278 | 4.276 | 4.274 | 0.004 | 4.564 |
| Mean index at 589 nm | 2.0716 | 2.0710 | 2.0705 | 0.0012 | 2.1571 |
| Birefringence at 589 nm without local fields | 0.1214 | 0.1213 | 0.1212 | 0.0002 | 0.1361 |
| Abbe number | 22.2 | 22.3 | 22.3 | 0.1 | 16.8 |
| Energy at which absorption first reaches 1 per µm (eV) | 4.565 | 4.561 | 4.574 | 0.009 | 3.950 |
| Absorption 0.5 eV above the least direct gap (1/µm) | 14.24 | 15.36 | 14.86 | 1.28 | 12.70 |
| Absorption 1 eV above the least direct gap (1/µm) | 46.15 | 42.35 | 46.33 | 3.80 | 40.78 |
| Reflectance at 589 nm (%) | 12.17 | 12.16 | 12.15 | 0.02 | 13.43 |

The error bar of HSE06's gaps is the 0.0086 eV between its two meshes, and covers the mesh alone.

### Means over the orderings

The weights are scaled to add to one: 0.678 and 0.322. The spread is the weighted standard deviation, and the error bar is the weighted mean of the orderings' own.

|  | F3-18 (P1) | F3-1 (P1) | Weighted mean | Spread |
| --- | --- | --- | --- | --- |
| Gap in r²SCAN+rVV10 (eV) | 3.73 | 3.68 | 3.71 | 0.02 |
| Least direct gap in r²SCAN+rVV10 (eV) | 3.87 | 3.83 | 3.86 | 0.02 |
| Gap in HSE06 (eV) | 4.36 | 4.30 | 4.34 ± 0.01 | 0.03 |
| Least direct gap after the shift (eV) | 4.50 | 4.46 | 4.49 ± 0.01 | 0.02 |
| Change of the gap by spin–orbit coupling (eV) | -0.81 | -0.82 | -0.82 | 0.01 |
| Gap in HSE06 with r²SCAN's spin–orbit change (eV) | 3.55 | 3.48 | 3.53 ± 0.01 | 0.03 |
| Mean electronic permittivity after the shift | 4.03 | 4.03 | 4.03 ± 0.01 | 0.00 |
| Most that the missing bands could add to it, by the sum rule | 0.21 | 0.21 | 0.21 | 0.00 |
| Least principal permittivity | 3.83 | 3.84 | 3.83 ± 0.01 | 0.00 |
| Greatest principal permittivity | 4.29 | 4.28 | 4.29 ± 0.01 | 0.01 |
| Mean permittivity with no shift | 4.29 | 4.29 | 4.29 | 0.00 |
| Mean index at 589 nm | 2.072 | 2.072 | 2.072 ± 0.001 | 0.000 |
| Birefringence at 589 nm without local fields | 0.128 | 0.121 | 0.126 ± 0.001 | 0.003 |
| Abbe number | 22 | 22 | 22 ± 1 | 0 |
| Energy at which absorption first reaches 1 per µm (eV) | 4.56 | 4.56 | 4.56 ± 0.02 | 0.00 |
| Absorption 0.5 eV above the least direct gap (1/µm) | 17.7 | 14.2 | 16.6 ± 1.6 | 1.6 |
| Absorption 1 eV above the least direct gap (1/µm) | 47.2 | 46.2 | 46.8 ± 3.4 | 0.5 |
| Reflectance at 589 nm (%) | 12.2 | 12.2 | 12.2 ± 0.1 | 0.0 |

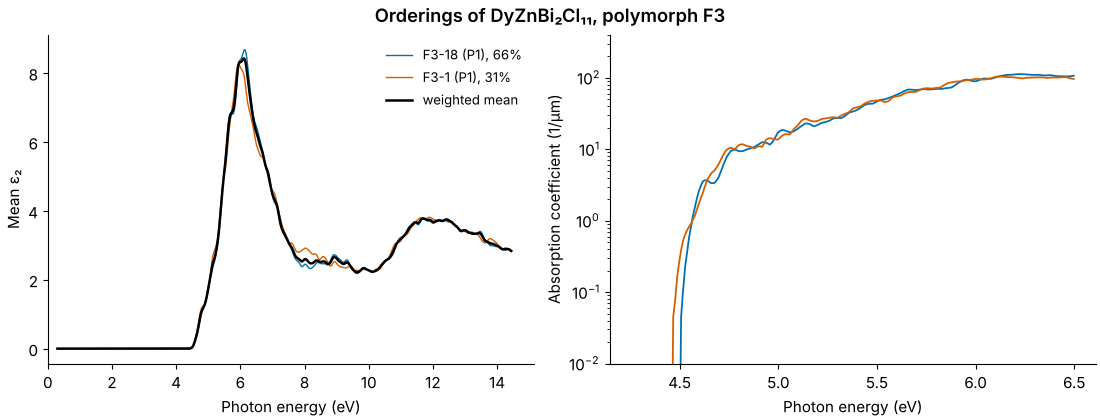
The mean ε₂ of each ordering, with the weight that it stands for at 300 K, and their weighted mean, smoothed by 0.05 eV (left), and each one's absorption near its edge (right). Any shift is each ordering's own.

### Limits

The least gap is 0.14 eV under the least direct one, and absorption between the two, which needs a phonon, is left out.

The shift rests on HSE06. Another hybrid can give another gap, which the error bars don't cover.

The exciton's radius is too small for the hydrogen model, so its binding is only a rough size.

Local fields differ between the axes, so they can change the birefringence by far more than its error bar here. A self-consistent response to a field includes them, and this spectrum doesn't.



Further known sources of error: the limited number of empty bands.

## The gap against temperature of DyZnBi2Cl11 in polymorph F3

Structure: F3-18 (P1), 45 atoms, which stands for 66% of the polymorph's weight at 300 K; these results are for that ordering alone

Atoms move even at 0 K, and that moves the band edges. The shift is found here by freezing the motion. In a supercell every phonon is given its root mean square amplitude at a temperature, with a random sign, and DFT gives the levels of that one arrangement. Each pattern of signs is calculated forward and reversed, which cancels every term that is odd in the displacements, and several patterns show how much is left of the cross terms between modes. The same signs serve at every temperature. Freezing the atoms is sound between levels that lie far more than a phonon's energy apart, and is rough for closer ones.

The levels are from VASP with r²SCAN+rVV10 at a cutoff of 500 eV. The density is summed at the one wave vector (¼, ¼, ¼) of the supercell, which can split degenerate levels a little, and the wave vectors of the band edges are added with no weight. The weighted point alone sets the Fermi level, so the occupations that VASP prints at the others mean nothing, and the edges are found by counting bands. Only differences from the same supercell at rest are used. A single edge's shift is measured from the cell's mean electrostatic potential, and only the gap's is free of that reference.

### The supercells and their phonons

A displaced supercell samples only the phonons whose waves fit it, so it should be wide in every direction. Among the multiples of the cell of its size, the roundest was taken, and a smaller one to show how much the size matters.

| Supercell | Atoms | Rows, in the cell's vectors | Lengths (Å) | Volume (Å³) |
| --- | --- | --- | --- | --- |
| Main | 90 | 1 −1 0; −2 0 0; 0 0 −1 | 11.52, 12.56, 17.91 | 2366 |
| Small | 45 | 1 0 0; 0 1 0; 0 0 1 | 6.28, 11.17, 17.91 | 1183 |

The phonons come from PET-MAD, a potential learned from r²SCAN, which is the one meant here unless another is named, by displacements of 0.02 Å at DFT's lattice. Its atoms were first relaxed, and moved by at most 0.115 Å. The modes are then laid on DFT's own positions. The main supercell has 267 modes besides the translations, all real. Their frequencies in THz are:

```
0.63 0.69 0.75 0.75 0.80 0.82 0.86 0.91 0.91 0.94 0.96 0.98 1.00 1.00 1.06 1.06
1.08 1.10 1.11 1.13 1.16 1.17 1.19 1.20 1.22 1.25 1.26 1.27 1.30 1.38 1.38 1.38
1.41 1.46 1.48 1.56 1.57 1.65 1.70 1.76 1.80 1.84 1.85 1.90 1.91 1.96 1.96 2.04
2.04 2.08 2.10 2.15 2.17 2.20 2.24 2.25 2.30 2.33 2.33 2.35 2.37 2.39 2.39 2.44
2.46 2.48 2.49 2.53 2.54 2.55 2.57 2.61 2.64 2.67 2.69 2.71 2.71 2.73 2.74 2.76
2.77 2.80 2.84 2.85 2.90 2.91 2.93 2.94 2.98 2.99 2.99 3.02 3.03 3.10 3.11 3.12
3.16 3.18 3.22 3.23 3.23 3.26 3.29 3.33 3.35 3.38 3.38 3.42 3.47 3.48 3.48 3.54
3.54 3.55 3.63 3.64 3.68 3.70 3.74 3.79 3.81 3.81 3.84 3.88 3.91 3.95 3.96 3.96
4.00 4.03 4.05 4.05 4.07 4.15 4.16 4.24 4.28 4.30 4.35 4.40 4.44 4.44 4.45 4.54
4.58 4.65 4.66 4.68 4.71 4.74 4.76 4.79 4.79 4.88 4.89 4.91 4.96 5.02 5.02 5.05
5.07 5.08 5.15 5.17 5.19 5.21 5.24 5.26 5.28 5.28 5.36 5.38 5.41 5.44 5.46 5.49
5.55 5.56 5.58 5.61 5.66 5.71 5.76 5.79 5.79 5.81 5.88 5.94 5.96 5.96 5.97 5.99
6.02 6.08 6.09 6.17 6.21 6.33 6.35 6.41 6.42 6.45 6.49 6.49 6.49 6.53 6.53 6.56
6.58 6.62 6.62 6.63 6.66 6.69 6.73 6.79 6.84 6.86 6.86 6.91 6.91 6.97 6.97 7.01
7.05 7.05 7.08 7.11 7.13 7.14 7.17 7.18 7.29 7.30 7.33 7.35 7.40 7.46 7.57 7.59
7.62 7.68 7.75 7.94 7.99 8.02 8.12 8.14 8.16 8.38 8.42 8.45 8.52 8.69 8.78 8.82
8.83 8.97 9.13 9.18 9.23 9.43 9.54 9.56 9.60 9.68 9.75
```

A mode of angular frequency ω has the mean square amplitude σ² = (ħ/2ω) coth(ħω/2kT), in coordinates weighted by the square root of the mass. Summed over the modes, that gives each element's root mean square displacement along one axis, in pm:

| T (K) | Cl | Zn | Dy | Bi |
| --- | --- | --- | --- | --- |
| 0 | 6.2 | 5.3 | 4.0 | 3.9 |
| 75 | 7.9 | 7.4 | 6.3 | 6.7 |
| 150 | 10.3 | 10.0 | 8.7 | 9.2 |
| 300 | 14.2 | 13.9 | 12.2 | 13.0 |
| 600 | 19.9 | 19.6 | 17.3 | 18.3 |

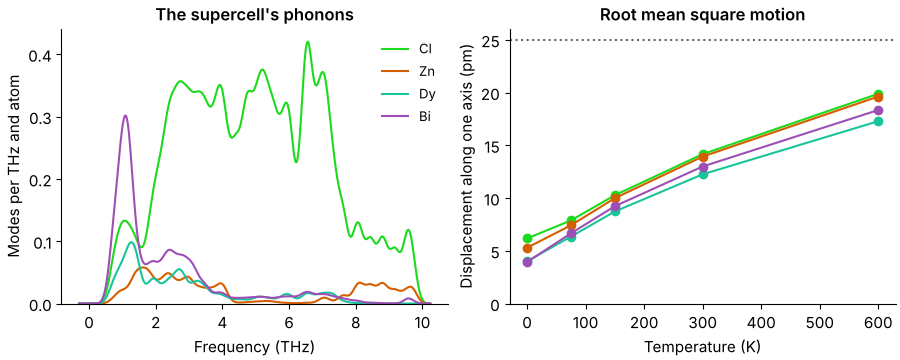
The phonons from which the supercell of 90 atoms is displaced, divided among the elements by their shares of each mode's kinetic energy (left), and each element's harmonic motion (right). Temperatures at which any element passes the dotted line aren't used.

Harmonic motion is taken as a guide only up to 25 pm, and the supercells are displaced as at 0, 300 and 600 K.

### The main supercell, of 90 atoms

At rest its 792 electrons fill 396 bands. VASP's settings, its cycles and its levels round the gap were:

```
ENCUT = 500
EDIFF = 2.7e-05
NBANDS = 477
ISMEAR = 0
SIGMA = 0.02
METAGGA = R2SCAN
LUSE_VDW = True
BPARAM = 11.95
CPARAM = 0.0093
ISYM = -1
```

```
       N       E                     dE             d eps       ncg     rms          rms(c)
DAV:   1    -0.146027353320E+04   -0.14603E+04   -0.16714E+01  3885   0.165E+01    0.671E+00
DAV:   2    -0.146018280594E+04    0.90727E-01   -0.17680E+00  4500   0.106E+01    0.431E+00
DAV:   3    -0.146019353297E+04   -0.10727E-01   -0.19063E-01  4605   0.275E+00    0.114E+00
DAV:   4    -0.146019656070E+04   -0.30277E-02   -0.41913E-02  4590   0.145E+00    0.404E-01
DAV:   5    -0.146019670956E+04   -0.14885E-03   -0.77601E-03  4650   0.393E-01    0.272E-01
DAV:   6    -0.146019680677E+04   -0.97207E-04   -0.18818E-03  4200   0.191E-01    0.113E-01
DAV:   7    -0.146019684597E+04   -0.39207E-04   -0.39014E-04  3510   0.156E-01    0.351E-02
DAV:   8    -0.146019684728E+04   -0.13112E-05   -0.67734E-05  2115   0.716E-02    0.207E-02
DAV:   9    -0.146019683688E+04    0.10406E-04   -0.28016E-05  1875   0.315E-02    0.806E-03
DAV:  10    -0.146019683551E+04    0.13637E-05   -0.22937E-05  1710   0.370E-02    0.696E-03
DAV:  11    -0.146019683703E+04   -0.15162E-05   -0.14564E-05  1710   0.282E-02    0.388E-03
DAV:  12    -0.146019683910E+04   -0.20650E-05   -0.94038E-06  1710   0.210E-02
   1 F= -.14601968E+04 E0= -.14601968E+04  d E =-.164225E-49
```

```
 k-point     2 :      -0.5000    0.0000    0.0000
  band No.  band energies     occupation
    391       0.2866      2.00000
    392       0.2984      2.00000
    393       0.3255      2.00000
    394       0.3628      2.00000
    395       0.4453      2.00000
    396       0.4634      2.00000
    397       4.4332      0.00000
    398       4.5328      0.00000
    399       4.6001      0.00000
    400       4.6069      0.00000
    401       4.6418      0.00000
    402       4.6969      0.00000
 k-point     3 :       0.0000    0.0000    0.0000
  band No.  band energies     occupation
    391       0.2640      2.00000
    392       0.2810      2.00000
    393       0.3188      2.00000
    394       0.3385      2.00000
    395       0.4192      2.00000
    396       0.4611      2.00000
    397       4.1921      0.00000
    398       4.3806      0.00000
    399       4.3854      0.00000
    400       4.4244      0.00000
    401       4.5056      0.00000
    402       4.5783      0.00000
```
The first 18 valence levels, from the gap outwards: 0.4634 0.4453 0.3628 0.3255 0.2984 0.2866 0.2800 0.2520 0.2481 0.2418 0.2214 0.1979 0.1969 0.1662 0.1573 0.1486 0.1375 0.1288

In the supercell's zone the valence edge lies at (−0.5, 0, 0), and the conduction edge at Γ. The gap at rest is 4.1921 − 0.4634 = 3.7287 eV, the energy is −1460.1968 eV, and the root mean square force 0.006 eV/Å.

Vibrations mix levels that are closer than a phonon's energy, which here reaches 40 meV. So each edge is followed as the mean of a group of levels, cut off at the widest spacing that starts within 40 meV of the edge and ends beyond 35 meV. That is the mean of 2 levels within 0.018 eV for the valence edge, at 0.4543 eV, and one level for the conduction edge, at 4.1921 eV. Their separation at rest is 3.7378 eV, and its change is taken as the gap's shift.

#### Main supercell at 0 K

Pattern 1, forward: 12 cycles, energy −1458.8491 eV, root mean square force 0.269 eV/Å.

```
 k-point     2 :      -0.5000    0.0000    0.0000
  band No.  band energies     occupation
    391       0.3433      2.00000
    392       0.3753      2.00000
    393       0.3876      2.00000
    394       0.4074      2.00000
    395       0.4569      2.00000
    396       0.4896      2.00000
    397       4.3817      0.00000
    398       4.4765      0.00000
    399       4.5435      0.00000
    400       4.5834      0.00000
    401       4.6071      0.00000
    402       4.6445      0.00000
 k-point     3 :       0.0000    0.0000    0.0000
  band No.  band energies     occupation
    391       0.3073      2.00000
    392       0.3547      2.00000
    393       0.3939      2.00000
    394       0.4224      2.00000
    395       0.4487      2.00000
    396       0.4785      2.00000
    397       4.1781      0.00000
    398       4.2594      0.00000
    399       4.3997      0.00000
    400       4.4267      0.00000
    401       4.4796      0.00000
    402       4.5379      0.00000
```
The first 18 valence levels, from the gap outwards: 0.4896 0.4569 0.4074 0.3876 0.3753 0.3433 0.3141 0.2979 0.2828 0.2599 0.2498 0.2323 0.1977 0.1888 0.1759 0.1569 0.1477 0.1317

Pattern 1, reversed: 12 cycles, energy −1458.8299 eV, root mean square force 0.290 eV/Å.

```
 k-point     2 :      -0.5000    0.0000    0.0000
  band No.  band energies     occupation
    391       0.3584      2.00000
    392       0.3947      2.00000
    393       0.4275      2.00000
    394       0.4932      2.00000
    395       0.5224      2.00000
    396       0.5605      2.00000
    397       4.3235      0.00000
    398       4.4030      0.00000
    399       4.5498      0.00000
    400       4.5829      0.00000
    401       4.6108      0.00000
    402       4.6346      0.00000
 k-point     3 :       0.0000    0.0000    0.0000
  band No.  band energies     occupation
    391       0.3399      2.00000
    392       0.3442      2.00000
    393       0.3945      2.00000
    394       0.4652      2.00000
    395       0.5159      2.00000
    396       0.5397      2.00000
    397       4.0961      0.00000
    398       4.2581      0.00000
    399       4.3546      0.00000
    400       4.4176      0.00000
    401       4.5094      0.00000
    402       4.5213      0.00000
```
The first 18 valence levels, from the gap outwards: 0.5605 0.5224 0.4932 0.4275 0.3947 0.3584 0.3473 0.3202 0.2991 0.2720 0.2491 0.2401 0.2152 0.2039 0.1825 0.1651 0.1235 0.1152

Pattern 2, forward: 12 cycles, energy −1458.8218 eV, root mean square force 0.287 eV/Å.

```
 k-point     2 :      -0.5000    0.0000    0.0000
  band No.  band energies     occupation
    391       0.4057      2.00000
    392       0.4206      2.00000
    393       0.4504      2.00000
    394       0.4855      2.00000
    395       0.5073      2.00000
    396       0.5341      2.00000
    397       4.1846      0.00000
    398       4.3673      0.00000
    399       4.4543      0.00000
    400       4.5684      0.00000
    401       4.6126      0.00000
    402       4.6521      0.00000
 k-point     3 :       0.0000    0.0000    0.0000
  band No.  band energies     occupation
    391       0.3914      2.00000
    392       0.4278      2.00000
    393       0.4347      2.00000
    394       0.4623      2.00000
    395       0.4740      2.00000
    396       0.5430      2.00000
    397       4.0225      0.00000
    398       4.1879      0.00000
    399       4.3595      0.00000
    400       4.4354      0.00000
    401       4.5017      0.00000
    402       4.5551      0.00000
```
The first 18 valence levels, from the gap outwards: 0.5341 0.5073 0.4855 0.4504 0.4206 0.4057 0.3749 0.3411 0.3102 0.2880 0.2650 0.2512 0.2285 0.2114 0.2011 0.1828 0.1527 0.1416

Pattern 2, reversed: 12 cycles, energy −1458.7996 eV, root mean square force 0.307 eV/Å.

```
 k-point     2 :      -0.5000    0.0000    0.0000
  band No.  band energies     occupation
    391       0.3340      2.00000
    392       0.3591      2.00000
    393       0.3811      2.00000
    394       0.4013      2.00000
    395       0.4747      2.00000
    396       0.5090      2.00000
    397       4.3829      0.00000
    398       4.4213      0.00000
    399       4.4721      0.00000
    400       4.5593      0.00000
    401       4.5813      0.00000
    402       4.6886      0.00000
 k-point     3 :       0.0000    0.0000    0.0000
  band No.  band energies     occupation
    391       0.3225      2.00000
    392       0.3531      2.00000
    393       0.3704      2.00000
    394       0.3938      2.00000
    395       0.4647      2.00000
    396       0.5081      2.00000
    397       4.1756      0.00000
    398       4.2588      0.00000
    399       4.3534      0.00000
    400       4.3660      0.00000
    401       4.4816      0.00000
    402       4.5366      0.00000
```
The first 18 valence levels, from the gap outwards: 0.5090 0.4747 0.4013 0.3811 0.3591 0.3340 0.3195 0.2931 0.2731 0.2625 0.2490 0.2211 0.2032 0.1997 0.1800 0.1646 0.1376 0.1335

Pattern 3, forward: 12 cycles, energy −1458.8965 eV, root mean square force 0.275 eV/Å.

```
 k-point     2 :      -0.5000    0.0000    0.0000
  band No.  band energies     occupation
    391       0.3632      2.00000
    392       0.4034      2.00000
    393       0.4356      2.00000
    394       0.4880      2.00000
    395       0.5134      2.00000
    396       0.5866      2.00000
    397       4.2608      0.00000
    398       4.3740      0.00000
    399       4.4475      0.00000
    400       4.4925      0.00000
    401       4.5326      0.00000
    402       4.5676      0.00000
 k-point     3 :       0.0000    0.0000    0.0000
  band No.  band energies     occupation
    391       0.3589      2.00000
    392       0.3899      2.00000
    393       0.4305      2.00000
    394       0.4682      2.00000
    395       0.5015      2.00000
    396       0.5738      2.00000
    397       4.0346      0.00000
    398       4.1732      0.00000
    399       4.3202      0.00000
    400       4.3505      0.00000
    401       4.4300      0.00000
    402       4.4446      0.00000
```
The first 18 valence levels, from the gap outwards: 0.5866 0.5134 0.4880 0.4356 0.4034 0.3632 0.3359 0.3191 0.3017 0.2879 0.2589 0.2337 0.2140 0.1879 0.1770 0.1663 0.1449 0.1356

Pattern 3, reversed: 12 cycles, energy −1458.8357 eV, root mean square force 0.301 eV/Å.

```
 k-point     2 :      -0.5000    0.0000    0.0000
  band No.  band energies     occupation
    391       0.3491      2.00000
    392       0.3794      2.00000
    393       0.3840      2.00000
    394       0.4029      2.00000
    395       0.4806      2.00000
    396       0.5598      2.00000
    397       4.4641      0.00000
    398       4.5393      0.00000
    399       4.5812      0.00000
    400       4.6083      0.00000
    401       4.6367      0.00000
    402       4.7147      0.00000
 k-point     3 :       0.0000    0.0000    0.0000
  band No.  band energies     occupation
    391       0.3313      2.00000
    392       0.3409      2.00000
    393       0.3844      2.00000
    394       0.4313      2.00000
    395       0.4735      2.00000
    396       0.5487      2.00000
    397       4.2726      0.00000
    398       4.3859      0.00000
    399       4.4574      0.00000
    400       4.4700      0.00000
    401       4.5071      0.00000
    402       4.5734      0.00000
```
The first 18 valence levels, from the gap outwards: 0.5598 0.4806 0.4029 0.3840 0.3794 0.3491 0.3412 0.3295 0.3057 0.3026 0.2704 0.2503 0.2331 0.2261 0.2166 0.1952 0.1803 0.1534

| Pattern | Separation, forward (eV) | Reversed (eV) | Their mean (eV) | Less that at rest (meV) | Valence edge's shift (meV) | Conduction edge's shift (meV) |
| --- | --- | --- | --- | --- | --- | --- |
| 1 | 3.7048 | 3.5546 | 3.6297 | −108.0 | +53.0 | −55.0 |
| 2 | 3.5018 | 3.6838 | 3.5928 | −145.0 | +51.9 | −93.0 |
| 3 | 3.4846 | 3.7524 | 3.6185 | −119.3 | +80.8 | −38.5 |

The mean shift of the gap is −124.1 meV, with a standard error of 10.9 meV over the 3 patterns.

#### Main supercell at 300 K

Pattern 1, forward: 12 cycles, energy −1456.0418 eV, root mean square force 0.424 eV/Å.

```
 k-point     2 :      -0.5000    0.0000    0.0000
  band No.  band energies     occupation
    391       0.4246      2.00000
    392       0.4399      2.00000
    393       0.5057      2.00000
    394       0.5640      2.00000
    395       0.5817      2.00000
    396       0.6190      2.00000
    397       4.2400      0.00000
    398       4.4345      0.00000
    399       4.4686      0.00000
    400       4.5202      0.00000
    401       4.5750      0.00000
    402       4.6117      0.00000
 k-point     3 :       0.0000    0.0000    0.0000
  band No.  band energies     occupation
    391       0.3853      2.00000
    392       0.4360      2.00000
    393       0.5105      2.00000
    394       0.5183      2.00000
    395       0.5831      2.00000
    396       0.6207      2.00000
    397       4.0438      0.00000
    398       4.2380      0.00000
    399       4.3651      0.00000
    400       4.3945      0.00000
    401       4.5038      0.00000
    402       4.5304      0.00000
```
The first 18 valence levels, from the gap outwards: 0.6190 0.5817 0.5640 0.5057 0.4399 0.4246 0.4003 0.3579 0.3420 0.3247 0.3150 0.2857 0.2774 0.2530 0.2361 0.2224 0.2032 0.1945

Pattern 1, reversed: 12 cycles, energy −1455.9975 eV, root mean square force 0.454 eV/Å.

```
 k-point     2 :      -0.5000    0.0000    0.0000
  band No.  band energies     occupation
    391       0.4584      2.00000
    392       0.5019      2.00000
    393       0.5207      2.00000
    394       0.5554      2.00000
    395       0.6538      2.00000
    396       0.7722      2.00000
    397       4.1891      0.00000
    398       4.2779      0.00000
    399       4.3904      0.00000
    400       4.5208      0.00000
    401       4.5421      0.00000
    402       4.5535      0.00000
 k-point     3 :       0.0000    0.0000    0.0000
  band No.  band energies     occupation
    391       0.4485      2.00000
    392       0.4703      2.00000
    393       0.4983      2.00000
    394       0.5416      2.00000
    395       0.5522      2.00000
    396       0.7667      2.00000
    397       4.0067      0.00000
    398       4.1280      0.00000
    399       4.2959      0.00000
    400       4.3673      0.00000
    401       4.4449      0.00000
    402       4.4661      0.00000
```
The first 18 valence levels, from the gap outwards: 0.7722 0.6538 0.5554 0.5207 0.5019 0.4584 0.4082 0.3966 0.3496 0.3352 0.3034 0.2880 0.2634 0.2456 0.2427 0.2106 0.1952 0.1804

Pattern 2, forward: 12 cycles, energy −1456.0001 eV, root mean square force 0.446 eV/Å.

```
 k-point     2 :      -0.5000    0.0000    0.0000
  band No.  band energies     occupation
    391       0.5598      2.00000
    392       0.5804      2.00000
    393       0.5981      2.00000
    394       0.6753      2.00000
    395       0.7313      2.00000
    396       0.7487      2.00000
    397       3.9747      0.00000
    398       4.2364      0.00000
    399       4.3463      0.00000
    400       4.4872      0.00000
    401       4.5405      0.00000
    402       4.6077      0.00000
 k-point     3 :       0.0000    0.0000    0.0000
  band No.  band energies     occupation
    391       0.5082      2.00000
    392       0.5769      2.00000
    393       0.5947      2.00000
    394       0.6749      2.00000
    395       0.7088      2.00000
    396       0.7508      2.00000
    397       3.8543      0.00000
    398       4.0868      0.00000
    399       4.2746      0.00000
    400       4.4075      0.00000
    401       4.4704      0.00000
    402       4.5219      0.00000
```
The first 18 valence levels, from the gap outwards: 0.7487 0.7313 0.6753 0.5981 0.5804 0.5598 0.4843 0.4593 0.4325 0.4167 0.3636 0.3530 0.3483 0.2950 0.2809 0.2553 0.2450 0.2300

Pattern 2, reversed: 12 cycles, energy −1455.9341 eV, root mean square force 0.471 eV/Å.

```
 k-point     2 :      -0.5000    0.0000    0.0000
  band No.  band energies     occupation
    391       0.4423      2.00000
    392       0.4735      2.00000
    393       0.4981      2.00000
    394       0.5108      2.00000
    395       0.5536      2.00000
    396       0.6257      2.00000
    397       4.2444      0.00000
    398       4.2970      0.00000
    399       4.3655      0.00000
    400       4.4628      0.00000
    401       4.4901      0.00000
    402       4.5887      0.00000
 k-point     3 :       0.0000    0.0000    0.0000
  band No.  band energies     occupation
    391       0.4267      2.00000
    392       0.4559      2.00000
    393       0.4848      2.00000
    394       0.5059      2.00000
    395       0.5705      2.00000
    396       0.6219      2.00000
    397       4.0757      0.00000
    398       4.1476      0.00000
    399       4.2536      0.00000
    400       4.2713      0.00000
    401       4.4414      0.00000
    402       4.4884      0.00000
```
The first 18 valence levels, from the gap outwards: 0.6257 0.5536 0.5108 0.4981 0.4735 0.4423 0.4271 0.3656 0.3549 0.3313 0.3253 0.2831 0.2738 0.2700 0.2484 0.2154 0.2023 0.1865

Pattern 3, forward: 12 cycles, energy −1456.1148 eV, root mean square force 0.429 eV/Å.

```
 k-point     2 :      -0.5000    0.0000    0.0000
  band No.  band energies     occupation
    391       0.4714      2.00000
    392       0.5073      2.00000
    393       0.6679      2.00000
    394       0.7154      2.00000
    395       0.7341      2.00000
    396       0.7973      2.00000
    397       4.0993      0.00000
    398       4.2033      0.00000
    399       4.2632      0.00000
    400       4.3572      0.00000
    401       4.4020      0.00000
    402       4.4399      0.00000
 k-point     3 :       0.0000    0.0000    0.0000
  band No.  band energies     occupation
    391       0.4741      2.00000
    392       0.5168      2.00000
    393       0.6334      2.00000
    394       0.7007      2.00000
    395       0.7351      2.00000
    396       0.7882      2.00000
    397       3.9041      0.00000
    398       4.0062      0.00000
    399       4.2610      0.00000
    400       4.2709      0.00000
    401       4.3379      0.00000
    402       4.3664      0.00000
```
The first 18 valence levels, from the gap outwards: 0.7973 0.7341 0.7154 0.6679 0.5073 0.4714 0.4620 0.4237 0.4078 0.3732 0.3455 0.3271 0.3092 0.3027 0.2688 0.2491 0.2346 0.2015

Pattern 3, reversed: 12 cycles, energy −1455.9190 eV, root mean square force 0.495 eV/Å.

```
 k-point     2 :      -0.5000    0.0000    0.0000
  band No.  band energies     occupation
    391       0.4801      2.00000
    392       0.4936      2.00000
    393       0.5141      2.00000
    394       0.5461      2.00000
    395       0.5831      2.00000
    396       0.7221      2.00000
    397       4.3428      0.00000
    398       4.4621      0.00000
    399       4.5381      0.00000
    400       4.5585      0.00000
    401       4.6002      0.00000
    402       4.6274      0.00000
 k-point     3 :       0.0000    0.0000    0.0000
  band No.  band energies     occupation
    391       0.4581      2.00000
    392       0.4806      2.00000
    393       0.5168      2.00000
    394       0.5267      2.00000
    395       0.5966      2.00000
    396       0.7138      2.00000
    397       4.2162      0.00000
    398       4.3637      0.00000
    399       4.4407      0.00000
    400       4.4574      0.00000
    401       4.4689      0.00000
    402       4.5117      0.00000
```
The first 18 valence levels, from the gap outwards: 0.7221 0.5831 0.5461 0.5141 0.4936 0.4801 0.4542 0.4311 0.4302 0.3907 0.3786 0.3583 0.3426 0.3191 0.2934 0.2880 0.2594 0.2374

| Pattern | Separation, forward (eV) | Reversed (eV) | Their mean (eV) | Less that at rest (meV) | Valence edge's shift (meV) | Conduction edge's shift (meV) |
| --- | --- | --- | --- | --- | --- | --- |
| 1 | 3.4435 | 3.2937 | 3.3686 | −369.2 | +202.3 | −166.9 |
| 2 | 3.1143 | 3.4861 | 3.3002 | −437.6 | +210.5 | −227.1 |
| 3 | 3.1384 | 3.5636 | 3.3510 | −386.8 | +254.8 | −131.9 |

The mean shift of the gap is −397.8 meV, with a standard error of 20.5 meV over the 3 patterns.

#### Main supercell at 600 K

Pattern 1, forward: 12 cycles, energy −1452.0153 eV, root mean square force 0.625 eV/Å.

```
 k-point     2 :      -0.5000    0.0000    0.0000
  band No.  band energies     occupation
    391       0.5257      2.00000
    392       0.5616      2.00000
    393       0.6366      2.00000
    394       0.7233      2.00000
    395       0.7944      2.00000
    396       0.8107      2.00000
    397       4.0473      0.00000
    398       4.3300      0.00000
    399       4.3480      0.00000
    400       4.3635      0.00000
    401       4.4935      0.00000
    402       4.5375      0.00000
 k-point     3 :       0.0000    0.0000    0.0000
  band No.  band energies     occupation
    391       0.5066      2.00000
    392       0.5259      2.00000
    393       0.6542      2.00000
    394       0.6558      2.00000
    395       0.7915      2.00000
    396       0.8119      2.00000
    397       3.8704      0.00000
    398       4.1847      0.00000
    399       4.2797      0.00000
    400       4.3346      0.00000
    401       4.4410      0.00000
    402       4.4935      0.00000
```
The first 18 valence levels, from the gap outwards: 0.8107 0.7944 0.7233 0.6366 0.5616 0.5257 0.4811 0.4783 0.4337 0.4294 0.4044 0.3928 0.3761 0.3410 0.3312 0.3123 0.2942 0.2879

Pattern 1, reversed: 12 cycles, energy −1451.8247 eV, root mean square force 0.683 eV/Å.

```
 k-point     2 :      -0.5000    0.0000    0.0000
  band No.  band energies     occupation
    391       0.5462      2.00000
    392       0.5947      2.00000
    393       0.6694      2.00000
    394       0.6922      2.00000
    395       0.9117      2.00000
    396       1.0281      2.00000
    397       4.0548      0.00000
    398       4.1069      0.00000
    399       4.2479      0.00000
    400       4.3596      0.00000
    401       4.4448      0.00000
    402       4.5027      0.00000
 k-point     3 :       0.0000    0.0000    0.0000
  band No.  band energies     occupation
    391       0.5394      2.00000
    392       0.6118      2.00000
    393       0.6417      2.00000
    394       0.6638      2.00000
    395       0.7932      2.00000
    396       1.0276      2.00000
    397       3.9251      0.00000
    398       3.9799      0.00000
    399       4.1764      0.00000
    400       4.3009      0.00000
    401       4.3913      0.00000
    402       4.4035      0.00000
```
The first 18 valence levels, from the gap outwards: 1.0281 0.9117 0.6922 0.6694 0.5947 0.5462 0.5066 0.4936 0.4878 0.4296 0.3975 0.3758 0.3640 0.3366 0.3040 0.2920 0.2821 0.2589

Pattern 2, forward: 12 cycles, energy −1451.9839 eV, root mean square force 0.633 eV/Å.

```
 k-point     2 :      -0.5000    0.0000    0.0000
  band No.  band energies     occupation
    391       0.6610      2.00000
    392       0.7447      2.00000
    393       0.7708      2.00000
    394       0.8591      2.00000
    395       0.9354      2.00000
    396       1.1055      2.00000
    397       3.7683      0.00000
    398       4.0941      0.00000
    399       4.2439      0.00000
    400       4.3814      0.00000
    401       4.4437      0.00000
    402       4.5054      0.00000
 k-point     3 :       0.0000    0.0000    0.0000
  band No.  band energies     occupation
    391       0.6498      2.00000
    392       0.7555      2.00000
    393       0.7706      2.00000
    394       0.8711      2.00000
    395       0.8979      2.00000
    396       1.1035      2.00000
    397       3.6666      0.00000
    398       3.9828      0.00000
    399       4.1659      0.00000
    400       4.3598      0.00000
    401       4.3878      0.00000
    402       4.4713      0.00000
```
The first 18 valence levels, from the gap outwards: 1.1055 0.9354 0.8591 0.7708 0.7447 0.6610 0.6277 0.6154 0.5759 0.5206 0.5001 0.4649 0.4487 0.4084 0.3760 0.3566 0.3388 0.3248

Pattern 2, reversed: 12 cycles, energy −1451.7757 eV, root mean square force 0.682 eV/Å.

```
 k-point     2 :      -0.5000    0.0000    0.0000
  band No.  band energies     occupation
    391       0.5650      2.00000
    392       0.5972      2.00000
    393       0.6030      2.00000
    394       0.6515      2.00000
    395       0.7103      2.00000
    396       0.8118      2.00000
    397       4.0475      0.00000
    398       4.1491      0.00000
    399       4.2450      0.00000
    400       4.3283      0.00000
    401       4.3570      0.00000
    402       4.4004      0.00000
 k-point     3 :       0.0000    0.0000    0.0000
  band No.  band energies     occupation
    391       0.5409      2.00000
    392       0.5581      2.00000
    393       0.6061      2.00000
    394       0.6752      2.00000
    395       0.7336      2.00000
    396       0.7999      2.00000
    397       3.9496      0.00000
    398       4.0004      0.00000
    399       4.1551      0.00000
    400       4.1746      0.00000
    401       4.3219      0.00000
    402       4.3668      0.00000
```
The first 18 valence levels, from the gap outwards: 0.8118 0.7103 0.6515 0.6030 0.5972 0.5650 0.5475 0.4866 0.4802 0.4625 0.4417 0.4082 0.3666 0.3477 0.3389 0.3180 0.2931 0.2659

Pattern 3, forward: 12 cycles, energy −1451.9876 eV, root mean square force 0.635 eV/Å.

```
 k-point     2 :      -0.5000    0.0000    0.0000
  band No.  band energies     occupation
    391       0.6112      2.00000
    392       0.7104      2.00000
    393       0.9340      2.00000
    394       0.9793      2.00000
    395       1.0160      2.00000
    396       1.0392      2.00000
    397       3.8827      0.00000
    398       4.0005      0.00000
    399       4.0711      0.00000
    400       4.1956      0.00000
    401       4.2828      0.00000
    402       4.3547      0.00000
 k-point     3 :       0.0000    0.0000    0.0000
  band No.  band energies     occupation
    391       0.6257      2.00000
    392       0.7049      2.00000
    393       0.9289      2.00000
    394       0.9655      2.00000
    395       1.0184      2.00000
    396       1.0329      2.00000
    397       3.7583      0.00000
    398       3.8076      0.00000
    399       4.0590      0.00000
    400       4.1725      0.00000
    401       4.2056      0.00000
    402       4.2708      0.00000
```
The first 18 valence levels, from the gap outwards: 1.0392 1.0160 0.9793 0.9340 0.7104 0.6112 0.6070 0.5626 0.5246 0.4878 0.4519 0.4382 0.4303 0.4054 0.3966 0.3644 0.3487 0.3141

Pattern 3, reversed: 12 cycles, energy −1451.4663 eV, root mean square force 0.767 eV/Å.

```
 k-point     2 :      -0.5000    0.0000    0.0000
  band No.  band energies     occupation
    391       0.6332      2.00000
    392       0.6768      2.00000
    393       0.6884      2.00000
    394       0.7175      2.00000
    395       0.7667      2.00000
    396       0.9066      2.00000
    397       4.1840      0.00000
    398       4.3873      0.00000
    399       4.4564      0.00000
    400       4.4904      0.00000
    401       4.5649      0.00000
    402       4.5804      0.00000
 k-point     3 :       0.0000    0.0000    0.0000
  band No.  band energies     occupation
    391       0.6403      2.00000
    392       0.6707      2.00000
    393       0.6876      2.00000
    394       0.7142      2.00000
    395       0.7614      2.00000
    396       0.9073      2.00000
    397       4.0834      0.00000
    398       4.3455      0.00000
    399       4.3903      0.00000
    400       4.4117      0.00000
    401       4.4538      0.00000
    402       4.4884      0.00000
```
The first 18 valence levels, from the gap outwards: 0.9066 0.7667 0.7175 0.6884 0.6768 0.6332 0.6222 0.6052 0.5968 0.5368 0.4997 0.4840 0.4531 0.4213 0.4093 0.3982 0.3678 0.3598

| Pattern | Separation, forward (eV) | Reversed (eV) | Their mean (eV) | Less that at rest (meV) | Valence edge's shift (meV) | Conduction edge's shift (meV) |
| --- | --- | --- | --- | --- | --- | --- |
| 1 | 3.0678 | 2.9552 | 3.0115 | −726.2 | +431.9 | −294.3 |
| 2 | 2.6462 | 3.1886 | 2.9173 | −820.4 | +436.4 | −384.0 |
| 3 | 2.7307 | 3.2468 | 2.9887 | −749.0 | +477.8 | −271.2 |

The mean shift of the gap is −765.2 meV, with a standard error of 28.4 meV over the 3 patterns.

### The small supercell, of 45 atoms

At rest its 396 electrons fill 198 bands. VASP's settings, its cycles and its levels round the gap were:

```
ENCUT = 500
EDIFF = 1.35e-05
NBANDS = 239
ISMEAR = 0
SIGMA = 0.02
METAGGA = R2SCAN
LUSE_VDW = True
BPARAM = 11.95
CPARAM = 0.0093
ISYM = -1
```

```
       N       E                     dE             d eps       ncg     rms          rms(c)
DAV:   1    -0.730145808154E+03   -0.73015E+03   -0.86291E+00  2025   0.184E+01    0.480E+00
DAV:   2    -0.730060028407E+03    0.85780E-01   -0.10250E+00  2250   0.115E+01    0.292E+00
DAV:   3    -0.730060476186E+03   -0.44778E-03   -0.99499E-02  2295   0.267E+00    0.102E+00
DAV:   4    -0.730063991499E+03   -0.35153E-02   -0.34249E-02  2295   0.761E-01    0.341E-01
DAV:   5    -0.730063393354E+03    0.59815E-03   -0.29426E-03  2340   0.267E-01    0.222E-01
DAV:   6    -0.730063347648E+03    0.45706E-04   -0.16837E-03  2040   0.146E-01    0.763E-02
DAV:   7    -0.730063373362E+03   -0.25714E-04   -0.22299E-04  1980   0.113E-01    0.394E-02
DAV:   8    -0.730063374819E+03   -0.14563E-05   -0.13797E-05   990   0.436E-02    0.237E-02
DAV:   9    -0.730063371002E+03    0.38166E-05   -0.13879E-05   990   0.444E-02    0.973E-03
DAV:  10    -0.730063371118E+03   -0.11561E-06   -0.14222E-05   855   0.377E-02    0.837E-03
DAV:  11    -0.730063371869E+03   -0.75124E-06   -0.10778E-05   855   0.211E-02    0.621E-03
DAV:  12    -0.730063372874E+03   -0.10046E-05   -0.87501E-06   855   0.154E-02
   1 F= -.73006337E+03 E0= -.73006337E+03  d E =-.225475E-51
```

```
 k-point     2 :       0.0000   -0.5000    0.0000
  band No.  band energies     occupation
    193       0.2476      2.00000
    194       0.2867      2.00000
    195       0.3000      2.00000
    196       0.3266      2.00000
    197       0.4457      2.00000
    198       0.4638      2.00000
    199       4.5998      0.00000
    200       4.6406      0.00000
    201       4.7381      0.00000
    202       4.7698      0.00000
    203       4.8526      0.00000
    204       4.8890      0.00000
 k-point     3 :      -0.5000   -0.5000    0.0000
  band No.  band energies     occupation
    193       0.1284      2.00000
    194       0.1848      2.00000
    195       0.2021      2.00000
    196       0.2648      2.00000
    197       0.2812      2.00000
    198       0.3195      2.00000
    199       4.1914      0.00000
    200       4.3793      0.00000
    201       4.4238      0.00000
    202       4.6154      0.00000
    203       4.6845      0.00000
    204       4.8745      0.00000
```
The first 11 valence levels, from the gap outwards: 0.4638 0.4457 0.3266 0.3000 0.2867 0.2476 0.2420 0.1975 0.1582 0.1384 0.1297

In the supercell's zone the valence edge lies at (0, −0.5, 0), and the conduction edge at (−0.5, −0.5, 0). The gap at rest is 4.1914 − 0.4638 = 3.7276 eV, the energy is −730.0634 eV, and the root mean square force 0.010 eV/Å.

Vibrations mix levels that are closer than a phonon's energy, which here reaches 40 meV. So each edge is followed as the mean of a group of levels, cut off at the widest spacing that starts within 40 meV of the edge and ends beyond 35 meV. That is the mean of 2 levels within 0.018 eV for the valence edge, at 0.4547 eV, and one level for the conduction edge, at 4.1914 eV. Their separation at rest is 3.7367 eV, and its change is taken as the gap's shift.

#### Small supercell at 300 K

Pattern 1, forward: 12 cycles, energy −728.0127 eV, root mean square force 0.384 eV/Å.

```
 k-point     2 :       0.0000   -0.5000    0.0000
  band No.  band energies     occupation
    193       0.3530      2.00000
    194       0.3668      2.00000
    195       0.4210      2.00000
    196       0.4726      2.00000
    197       0.4943      2.00000
    198       0.5525      2.00000
    199       4.1471      0.00000
    200       4.2282      0.00000
    201       4.5183      0.00000
    202       4.6097      0.00000
    203       4.6617      0.00000
    204       4.8063      0.00000
 k-point     3 :      -0.5000   -0.5000    0.0000
  band No.  band energies     occupation
    193       0.2105      2.00000
    194       0.2678      2.00000
    195       0.3259      2.00000
    196       0.3552      2.00000
    197       0.4720      2.00000
    198       0.5041      2.00000
    199       3.9980      0.00000
    200       4.0689      0.00000
    201       4.2223      0.00000
    202       4.3858      0.00000
    203       4.5432      0.00000
    204       4.7242      0.00000
```
The first 11 valence levels, from the gap outwards: 0.5525 0.4943 0.4726 0.4210 0.3668 0.3530 0.3242 0.2993 0.2523 0.2146 0.1588

Pattern 1, reversed: 12 cycles, energy −727.8673 eV, root mean square force 0.472 eV/Å.

```
 k-point     2 :       0.0000   -0.5000    0.0000
  band No.  band energies     occupation
    193       0.3095      2.00000
    194       0.3222      2.00000
    195       0.3872      2.00000
    196       0.4999      2.00000
    197       0.5460      2.00000
    198       0.6583      1.77556
    199       4.2966      0.00000
    200       4.6405      0.00000
    201       4.7330      0.00000
    202       4.7901      0.00000
    203       4.8590      0.00000
    204       4.8751      0.00000
 k-point     3 :      -0.5000   -0.5000    0.0000
  band No.  band energies     occupation
    193       0.2102      2.00000
    194       0.2258      2.00000
    195       0.3154      2.00000
    196       0.3275      2.00000
    197       0.4457      2.00000
    198       0.4826      2.00000
    199       4.1312      0.00000
    200       4.3122      0.00000
    201       4.5055      0.00000
    202       4.5726      0.00000
    203       4.7167      0.00000
    204       4.8970      0.00000
```
The first 11 valence levels, from the gap outwards: 0.6583 0.5460 0.4999 0.3872 0.3222 0.3095 0.2553 0.2323 0.2222 0.1999 0.1613

Pattern 2, forward: 12 cycles, energy −728.1551 eV, root mean square force 0.446 eV/Å.

```
 k-point     2 :       0.0000   -0.5000    0.0000
  band No.  band energies     occupation
    193       0.3370      2.00000
    194       0.3470      2.00000
    195       0.3811      2.00000
    196       0.4474      2.00000
    197       0.5746      2.00000
    198       0.5839      2.00000
    199       4.2701      0.00000
    200       4.4447      0.00000
    201       4.5099      0.00000
    202       4.6530      0.00000
    203       4.7971      0.00000
    204       4.8893      0.00000
 k-point     3 :      -0.5000   -0.5000    0.0000
  band No.  band energies     occupation
    193       0.1867      2.00000
    194       0.2813      2.00000
    195       0.3178      2.00000
    196       0.3409      2.00000
    197       0.3573      2.00000
    198       0.4321      2.00000
    199       3.9802      0.00000
    200       4.1987      0.00000
    201       4.4034      0.00000
    202       4.4446      0.00000
    203       4.6284      0.00000
    204       4.8338      0.00000
```
The first 11 valence levels, from the gap outwards: 0.5839 0.5746 0.4474 0.3811 0.3470 0.3370 0.3008 0.2204 0.2128 0.1608 0.1316

Pattern 2, reversed: 12 cycles, energy −727.8135 eV, root mean square force 0.498 eV/Å.

```
 k-point     2 :       0.0000   -0.5000    0.0000
  band No.  band energies     occupation
    193       0.4436      2.00000
    194       0.4668      2.00000
    195       0.5113      2.00000
    196       0.6108      2.00000
    197       0.6743      2.00000
    198       0.7582      2.00000
    199       4.4254      0.00000
    200       4.4501      0.00000
    201       4.6887      0.00000
    202       4.7572      0.00000
    203       4.8087      0.00000
    204       4.8271      0.00000
 k-point     3 :      -0.5000   -0.5000    0.0000
  band No.  band energies     occupation
    193       0.3065      2.00000
    194       0.3631      2.00000
    195       0.4098      2.00000
    196       0.4537      2.00000
    197       0.6265      2.00000
    198       0.6361      2.00000
    199       4.1055      0.00000
    200       4.3436      0.00000
    201       4.5288      0.00000
    202       4.5841      0.00000
    203       4.6394      0.00000
    204       4.6928      0.00000
```
The first 11 valence levels, from the gap outwards: 0.7582 0.6743 0.6108 0.5113 0.4668 0.4436 0.3604 0.3313 0.3184 0.2612 0.1910

| Pattern | Separation, forward (eV) | Reversed (eV) | Their mean (eV) | Less that at rest (meV) | Valence edge's shift (meV) | Conduction edge's shift (meV) |
| --- | --- | --- | --- | --- | --- | --- |
| 1 | 3.4746 | 3.5290 | 3.5018 | −234.8 | +108.0 | −126.8 |
| 2 | 3.4009 | 3.3893 | 3.3951 | −341.5 | +193.0 | −148.6 |

The mean shift of the gap is −288.2 meV, with a standard error of 53.4 meV over the 2 patterns.

### Wider groups of levels

Displacements also make the edge's levels repel those a little further out. That narrows the gap in the real crystal too, but a supercell holds only a few of those levels, and one that happens to lie close can push far too hard. In a flat band the outermost level is also just that of the site which the displacements favour most. The mean of a wider group, cut off at the widest spacing between 0.15 and 0.35 eV from the edge, has none of these effects among its own levels, real or not, though it keeps those with deeper ones, and may take in other bands that move differently. Its difference from the edge's own shift is counted as an error. In the main supercell the wide groups have 18 and 1 of the valence and conduction levels, whose means lie 3.9388 eV apart at rest. In the small supercell the wide groups have 11 and 3 of the valence and conduction levels, whose means lie 4.0646 eV apart at rest.

| Supercell | T (K) | Pattern | Separation, forward (eV) | Reversed (eV) | Their mean less that at rest (meV) |
| --- | --- | --- | --- | --- | --- |
| Main | 0 | 1 | 3.8950 | 3.7911 | −95.8 |
| Main | 0 | 2 | 3.7029 | 3.8925 | −141.1 |
| Main | 0 | 3 | 3.7261 | 3.9637 | −94.0 |
| Main | 300 | 1 | 3.6801 | 3.6244 | −286.6 |
| Main | 300 | 2 | 3.4067 | 3.7097 | −380.7 |
| Main | 300 | 3 | 3.4708 | 3.7983 | −304.3 |
| Main | 600 | 1 | 3.3918 | 3.4267 | −529.6 |
| Main | 600 | 2 | 3.0758 | 3.4665 | −667.7 |
| Main | 600 | 3 | 3.1682 | 3.5199 | −594.8 |
| Small | 300 | 1 | 3.7410 | 3.9714 | −208.4 |
| Small | 300 | 2 | 3.8580 | 3.8780 | −196.6 |

### The amplitudes against DFT's forces

The displaced supercells also test the amplitudes. DFT's forces F do the work W = −F·u against the displacements u, which for harmonic motion is twice the energy E above rest. So 2E − W/2 is the quadratic part of DFT's energy, which should equal the potential's harmonic energy, and W/2 − E is the quartic part.

| T (K) | Pattern | Potential's harmonic energy (eV) | E, mean of the pair (eV) | W, mean of the pair (eV) | Quadratic part (eV) | Quartic part (eV) |
| --- | --- | --- | --- | --- | --- | --- |
| 0 | 1 | 1.224 | 1.357 | 2.731 | 1.349 | 0.008 |
| 0 | 2 | 1.224 | 1.386 | 2.786 | 1.379 | 0.007 |
| 0 | 3 | 1.224 | 1.331 | 2.686 | 1.319 | 0.012 |
| 300 | 1 | 3.634 | 4.177 | 8.585 | 4.062 | 0.115 |
| 300 | 2 | 3.634 | 4.230 | 8.627 | 4.146 | 0.084 |
| 300 | 3 | 3.634 | 4.180 | 8.780 | 3.970 | 0.210 |
| 600 | 1 | 6.995 | 8.277 | 17.505 | 7.801 | 0.476 |
| 600 | 2 | 6.995 | 8.317 | 17.296 | 7.986 | 0.331 |
| 600 | 3 | 6.995 | 8.470 | 18.626 | 7.627 | 0.843 |

The mean work over twice the potential's mean harmonic energy is r = 1.117 at 0 K, r = 1.192 at 300 K and r = 1.273 at 600 K. A ratio above 1, from either part, means that DFT's own amplitudes would be smaller. Their squares, and with them the shift, go as 1/√r at 0 K and nearer to 1/r when warm.

### Polar waves longer than the supercell

A periodic supercell holds no wave longer than itself, and so misses the long-range field of those longitudinal optical phonons, which binds a free electron and a free hole. That part is added by Fröhlich's model, to lowest order, over a sphere of wave vectors with the volume of the supercell's zone. Its radius is q = (6π²/2366)^(1/3) = 0.2925 Å⁻¹. A phonon of energy ħω and strength s moves an edge of mass m into the gap by s (e²k/π) [(n + 1) arctan(q/k) + (n/2) ln|(q − k)/(q + k)|], where k = √(2mω/ħ), n is its Bose occupation and e² = 14.400 eV Å. The second term, for absorption, works against the first, so this part need not grow on warming. Its singularity at q = k is rounded off over a tenth of k.

The phonons and strengths are the poles of the inverse of the direction-averaged permittivity, from this structure's Born charges, modes at Γ and electronic permittivity, ε∞ = 3.752. Those three are taken from the calculation of the permittivity and Born charges, by perturbation theory and finite displacements. The strengths add up to 0.1874, which is 1/ε∞ less the inverse of the static permittivity. The bands' curvatures are second differences of VASP's r²SCAN levels in the relaxed structure, at each edge and 0.05 Å⁻¹ to either side of it:

| Inverse mass (1/mₑ) | Along x | Along y | Along z |
| --- | --- | --- | --- |
| Holes | 0.178 | 0.084 | 0.021 |
| Electrons | 0.609 | 1.438 | 0.073 |

The masses are the inverses of these, and are capped at 50 electron masses. An inverse mass under 0.1 means that the level moves by under 1 meV over that step, or the wrong way, so it shows little more than that the band is flat there. The formula is averaged over 400 directions d, along each of which the inverse mass is the sum of d²/m over x, y and z.

| Phonon (meV) | Strength s | Hole at 0 K (meV) | Electron at 0 K (meV) | Hole at 300 K (meV) | Electron at 300 K (meV) | Hole at 600 K (meV) | Electron at 600 K (meV) |
| --- | --- | --- | --- | --- | --- | --- | --- |
| 2.88 | 0.0005 | 0.3 | 0.1 | 1.8 | 1.0 | 3.5 | 2.0 |
| 3.15 | 0.0002 | 0.1 | 0.1 | 0.9 | 0.5 | 1.6 | 1.0 |
| 3.38 | 0.0005 | 0.3 | 0.1 | 1.5 | 0.9 | 2.9 | 1.7 |
| 4.24 | 0.0001 | 0.1 | 0.0 | 0.3 | 0.2 | 0.5 | 0.4 |
| 4.50 | 0.0002 | 0.1 | 0.1 | 0.5 | 0.3 | 0.9 | 0.6 |
| 4.97 | 0.0002 | 0.1 | 0.1 | 0.4 | 0.3 | 0.7 | 0.5 |
| 5.40 | 0.0002 | 0.1 | 0.1 | 0.4 | 0.3 | 0.7 | 0.5 |
| 5.52 | 0.0006 | 0.4 | 0.2 | 1.3 | 0.9 | 2.3 | 1.7 |
| 5.95 | 0.0003 | 0.2 | 0.1 | 0.5 | 0.4 | 0.9 | 0.7 |
| 6.02 | 0.0008 | 0.5 | 0.3 | 1.5 | 1.1 | 2.5 | 2.0 |
| 6.33 | 0.0004 | 0.3 | 0.1 | 0.8 | 0.6 | 1.3 | 1.1 |
| 6.68 | 0.0003 | 0.2 | 0.1 | 0.5 | 0.4 | 0.8 | 0.7 |
| 6.91 | 0.0003 | 0.2 | 0.1 | 0.5 | 0.4 | 0.8 | 0.7 |
| 7.03 | 0.0006 | 0.4 | 0.2 | 1.0 | 0.8 | 1.6 | 1.4 |
| 7.61 | 0.0003 | 0.2 | 0.1 | 0.4 | 0.4 | 0.7 | 0.7 |
| 8.00 | 0.0001 | 0.1 | 0.1 | 0.2 | 0.2 | 0.3 | 0.3 |
| 8.41 | 0.0004 | 0.3 | 0.2 | 0.6 | 0.5 | 0.9 | 0.9 |
| 9.64 | 0.0003 | 0.2 | 0.1 | 0.3 | 0.3 | 0.4 | 0.5 |
| 10.42 | 0.0003 | 0.3 | 0.1 | 0.3 | 0.3 | 0.4 | 0.6 |
| 10.73 | 0.0001 | 0.1 | 0.1 | 0.1 | 0.1 | 0.2 | 0.2 |
| 10.95 | 0.0003 | 0.2 | 0.1 | 0.3 | 0.3 | 0.4 | 0.5 |
| 11.15 | 0.0008 | 0.6 | 0.3 | 0.8 | 0.8 | 0.9 | 1.4 |
| 11.44 | 0.0003 | 0.2 | 0.1 | 0.3 | 0.3 | 0.3 | 0.5 |
| 11.65 | 0.0004 | 0.3 | 0.2 | 0.3 | 0.4 | 0.4 | 0.6 |
| 12.20 | 0.0011 | 1.0 | 0.5 | 1.1 | 1.1 | 1.2 | 1.9 |
| 12.51 | 0.0001 | 0.1 | 0.0 | 0.1 | 0.1 | 0.1 | 0.2 |
| 12.69 | 0.0003 | 0.3 | 0.2 | 0.3 | 0.3 | 0.3 | 0.6 |
| 12.73 | 0.0007 | 0.7 | 0.3 | 0.7 | 0.7 | 0.7 | 1.3 |
| 12.88 | 0.0002 | 0.2 | 0.1 | 0.2 | 0.2 | 0.2 | 0.3 |
| 13.24 | 0.0004 | 0.4 | 0.2 | 0.4 | 0.4 | 0.4 | 0.7 |
| 13.38 | 0.0011 | 1.0 | 0.5 | 1.0 | 1.1 | 1.0 | 1.9 |
| 13.78 | 0.0002 | 0.2 | 0.1 | 0.2 | 0.2 | 0.2 | 0.4 |
| 14.05 | 0.0019 | 1.7 | 0.9 | 1.6 | 1.8 | 1.5 | 3.0 |
| 14.23 | 0.0001 | 0.1 | 0.1 | 0.1 | 0.1 | 0.1 | 0.2 |
| 14.56 | 0.0017 | 1.5 | 0.8 | 1.4 | 1.6 | 1.2 | 2.6 |
| 14.69 | 0.0033 | 3.0 | 1.6 | 2.8 | 3.1 | 2.4 | 5.1 |
| 15.09 | 0.0002 | 0.2 | 0.1 | 0.2 | 0.2 | 0.1 | 0.3 |
| 15.41 | 0.0014 | 1.3 | 0.7 | 1.2 | 1.3 | 1.0 | 2.2 |
| 15.67 | 0.0002 | 0.2 | 0.1 | 0.2 | 0.2 | 0.2 | 0.4 |
| 15.95 | 0.0007 | 0.7 | 0.4 | 0.6 | 0.6 | 0.4 | 1.0 |
| 16.47 | 0.0032 | 3.0 | 1.6 | 2.5 | 2.9 | 1.8 | 4.6 |
| 16.63 | 0.0002 | 0.2 | 0.1 | 0.2 | 0.2 | 0.1 | 0.3 |
| 16.89 | 0.0003 | 0.3 | 0.2 | 0.3 | 0.3 | 0.2 | 0.5 |
| 17.13 | 0.0002 | 0.2 | 0.1 | 0.2 | 0.2 | 0.1 | 0.3 |
| 17.22 | 0.0003 | 0.3 | 0.1 | 0.2 | 0.3 | 0.2 | 0.4 |
| 17.35 | 0.0005 | 0.4 | 0.2 | 0.4 | 0.4 | 0.2 | 0.6 |
| 17.61 | 0.0017 | 1.6 | 0.9 | 1.3 | 1.5 | 0.9 | 2.4 |
| 17.72 | 0.0099 | 9.5 | 5.2 | 7.6 | 8.8 | 4.9 | 13.8 |
| 18.59 | 0.0074 | 7.1 | 3.9 | 5.6 | 6.4 | 3.3 | 10.0 |
| 18.90 | 0.0025 | 2.4 | 1.4 | 1.9 | 2.2 | 1.1 | 3.4 |
| 19.01 | 0.0011 | 1.0 | 0.6 | 0.8 | 0.9 | 0.5 | 1.4 |
| 19.23 | 0.0010 | 0.9 | 0.5 | 0.7 | 0.8 | 0.4 | 1.3 |
| 19.63 | 0.0072 | 7.0 | 3.9 | 5.3 | 6.1 | 2.9 | 9.4 |
| 20.05 | 0.0011 | 1.1 | 0.6 | 0.8 | 0.9 | 0.4 | 1.4 |
| 20.26 | 0.0007 | 0.7 | 0.4 | 0.5 | 0.6 | 0.3 | 0.9 |
| 20.58 | 0.0009 | 0.9 | 0.5 | 0.7 | 0.8 | 0.3 | 1.1 |
| 20.73 | 0.0002 | 0.2 | 0.1 | 0.1 | 0.1 | 0.1 | 0.2 |
| 21.23 | 0.0098 | 9.7 | 5.5 | 7.3 | 8.2 | 3.5 | 12.3 |
| 21.74 | 0.0014 | 1.4 | 0.8 | 1.0 | 1.2 | 0.5 | 1.7 |
| 22.15 | 0.0027 | 2.7 | 1.5 | 2.0 | 2.2 | 0.9 | 3.3 |
| 22.32 | 0.0044 | 4.4 | 2.5 | 3.2 | 3.6 | 1.5 | 5.4 |
| 22.54 | 0.0025 | 2.5 | 1.4 | 1.9 | 2.1 | 0.8 | 3.0 |
| 23.00 | 0.0040 | 4.0 | 2.3 | 3.0 | 3.3 | 1.3 | 4.8 |
| 23.70 | 0.0007 | 0.7 | 0.4 | 0.5 | 0.6 | 0.2 | 0.8 |
| 23.91 | 0.0034 | 3.5 | 2.0 | 2.6 | 2.8 | 1.1 | 4.0 |
| 24.14 | 0.0010 | 1.0 | 0.6 | 0.7 | 0.8 | 0.3 | 1.1 |
| 24.53 | 0.0022 | 2.3 | 1.3 | 1.7 | 1.8 | 0.7 | 2.6 |
| 24.76 | 0.0001 | 0.1 | 0.1 | 0.1 | 0.1 | 0.0 | 0.2 |
| 24.96 | 0.0050 | 5.2 | 3.0 | 3.8 | 4.1 | 1.6 | 5.8 |
| 25.33 | 0.0002 | 0.2 | 0.1 | 0.2 | 0.2 | 0.1 | 0.3 |
| 25.50 | 0.0006 | 0.6 | 0.4 | 0.5 | 0.5 | 0.2 | 0.7 |
| 25.93 | 0.0049 | 5.1 | 3.0 | 3.7 | 3.9 | 1.6 | 5.5 |
| 26.39 | 0.0010 | 1.0 | 0.6 | 0.7 | 0.8 | 0.3 | 1.1 |
| 26.57 | 0.0002 | 0.2 | 0.1 | 0.2 | 0.2 | 0.1 | 0.2 |
| 26.99 | 0.0003 | 0.3 | 0.2 | 0.2 | 0.2 | 0.1 | 0.3 |
| 27.10 | 0.0012 | 1.3 | 0.8 | 1.0 | 1.0 | 0.4 | 1.4 |
| 27.38 | 0.0007 | 0.7 | 0.4 | 0.5 | 0.5 | 0.2 | 0.7 |
| 27.62 | 0.0012 | 1.2 | 0.7 | 0.9 | 0.9 | 0.4 | 1.3 |
| 27.78 | 0.0023 | 2.4 | 1.4 | 1.8 | 1.8 | 0.8 | 2.5 |
| 28.17 | 0.0007 | 0.8 | 0.4 | 0.6 | 0.6 | 0.2 | 0.8 |
| 28.40 | 0.0006 | 0.6 | 0.4 | 0.5 | 0.5 | 0.2 | 0.7 |
| 28.63 | 0.0006 | 0.7 | 0.4 | 0.5 | 0.5 | 0.2 | 0.7 |
| 28.86 | 0.0002 | 0.2 | 0.1 | 0.2 | 0.2 | 0.1 | 0.2 |
| 29.00 | 0.0003 | 0.3 | 0.2 | 0.2 | 0.2 | 0.1 | 0.3 |
| 29.17 | 0.0027 | 2.8 | 1.7 | 2.1 | 2.1 | 0.9 | 2.9 |
| 29.52 | 0.0031 | 3.3 | 1.9 | 2.5 | 2.4 | 1.1 | 3.3 |
| 29.80 | 0.0004 | 0.4 | 0.2 | 0.3 | 0.3 | 0.1 | 0.4 |
| 30.15 | 0.0009 | 1.0 | 0.6 | 0.7 | 0.7 | 0.3 | 0.9 |
| 30.41 | 0.0010 | 1.1 | 0.6 | 0.8 | 0.8 | 0.4 | 1.0 |
| 30.52 | 0.0006 | 0.6 | 0.4 | 0.5 | 0.5 | 0.2 | 0.6 |
| 30.69 | 0.0031 | 3.3 | 2.0 | 2.5 | 2.4 | 1.2 | 3.2 |
| 30.98 | 0.0046 | 4.9 | 3.0 | 3.8 | 3.6 | 1.8 | 4.8 |
| 31.39 | 0.0029 | 3.1 | 1.9 | 2.4 | 2.3 | 1.2 | 3.0 |
| 31.68 | 0.0037 | 4.0 | 2.4 | 3.1 | 2.9 | 1.5 | 3.8 |
| 32.14 | 0.0025 | 2.7 | 1.6 | 2.1 | 2.0 | 1.0 | 2.6 |
| 32.51 | 0.0017 | 1.8 | 1.1 | 1.4 | 1.3 | 0.7 | 1.7 |
| 32.66 | 0.0014 | 1.5 | 0.9 | 1.2 | 1.1 | 0.6 | 1.4 |
| 33.04 | 0.0121 | 13.1 | 8.0 | 10.4 | 9.4 | 5.3 | 12.3 |
| 33.37 | 0.0004 | 0.4 | 0.2 | 0.3 | 0.3 | 0.2 | 0.4 |
| 33.97 | 0.0017 | 1.8 | 1.1 | 1.5 | 1.3 | 0.8 | 1.7 |
| 34.16 | 0.0049 | 5.3 | 3.3 | 4.3 | 3.8 | 2.3 | 4.9 |
| 34.68 | 0.0027 | 3.0 | 1.8 | 2.4 | 2.1 | 1.3 | 2.7 |
| 35.44 | 0.0021 | 2.3 | 1.4 | 1.9 | 1.6 | 1.0 | 2.1 |
| 35.61 | 0.0076 | 8.3 | 5.1 | 6.8 | 5.9 | 3.7 | 7.4 |
| 36.34 | 0.0012 | 1.3 | 0.8 | 1.1 | 1.0 | 0.6 | 1.2 |
| 36.83 | 0.0012 | 1.3 | 0.8 | 1.1 | 0.9 | 0.6 | 1.2 |
| 37.52 | 0.0029 | 3.1 | 2.0 | 2.6 | 2.2 | 1.5 | 2.8 |
| 38.28 | 0.0009 | 1.0 | 0.6 | 0.9 | 0.7 | 0.5 | 0.9 |
| 39.58 | 0.0020 | 2.2 | 1.4 | 1.8 | 1.5 | 1.1 | 1.9 |
| 39.88 | 0.0016 | 1.8 | 1.1 | 1.6 | 1.3 | 1.0 | 1.6 |
| 40.93 | 0.0048 | 5.4 | 3.4 | 4.6 | 3.7 | 3.0 | 4.5 |
| Sum | 0.1874 | 189.4 | 110.0 | 160.5 | 159.2 | 106.2 | 232.1 |

Both edges move into the gap, so its shift is minus their sum. A band isn't parabolic over the whole sphere, so the sum is repeated with every mass halved and doubled, and the larger change is its error bar.

| T (K) | Shift of the gap (meV) | With the masses halved | Doubled | Error bar |
| --- | --- | --- | --- | --- |
| 0 | −299.4 | −247.1 | −349.7 | 52.3 |
| 300 | −319.7 | −314.6 | −329.2 | 9.5 |
| 600 | −338.3 | −408.9 | −291.0 | 70.7 |

Fröhlich's coupling constant, the sum of s e²k/2ħω averaged over directions, is 16.37 for holes and 6.30 for electrons with these masses. The carriers' calculation uses its own bands' thermally averaged masses and one effective phonon, so its constants differ.

### Thermal expansion

The supercells keep the static lattice. In the calculation of compression and biaxial strain, VASP's relaxations under pressure changed this polymorph's gap by dE/d ln V = 0.35 eV. The calculation of thermal expansion and heat capacity works to first order in the phonons' Grüneisen tensors, in the structure search's learned potential, which isn't PET-MAD. It gave the volume's expansion coefficient, in 10⁻⁶/K, as 71.0 at 100 K, 82.7 at 200 K, 85.6 at 300 K, 86.8 at 400 K and 87.6 at 600 K. That is joined by straight lines from zero at 0 K and integrated. This leaves out the expansion by zero-point motion, and takes the cell to swell in the shape in which it shrinks under pressure.

| T (K) | ΔV/V | Shift of the gap (meV) |
| --- | --- | --- |
| 300 | 0.01965 | 0.35 eV × 0.01965 = +6.9 |
| 600 | 0.04571 | 0.35 eV × 0.04571 = +16.1 |

### Error bars and the sum

The sampling error is the standard error over the patterns. The error from the choice of levels is the difference from the wide groups' mean shifts, of −110.3 meV at 0 K, −323.8 meV at 300 K and −597.4 meV at 600 K. The error from the size is the difference between the two supercells' wide groups at 300 K, |−323.8 − (−202.5)| = 121.4 meV, or that difference's standard error of 29.5 meV if it is more. It includes the smaller supercell's sampling noise and its coarser sum over the electrons' wave vectors, and tests no direction in which the two are equally long. At another temperature it is multiplied by the ratio of the wide groups' shifts, capped at 2. The error from the amplitudes is the shift times |1/√r − 1| at 0 K, and times |1/r − 1| above.

| T (K) | Sampling (meV) | Choice of levels (meV) | Supercell's size, by the wider groups (meV) | Amplitudes (meV) | In quadrature (meV) | DFT's restoring work over the harmonic one |
| --- | --- | --- | --- | --- | --- | --- |
| 0 | 10.9 | 13.8 | 41.3 | 6.7 | 45.4 | 1.12 |
| 300 | 20.5 | 74.0 | 121.4 | 64.2 | 157.3 | 1.19 |
| 600 | 28.4 | 167.9 | 223.9 | 164.1 | 325.6 | 1.27 |

The parts add up as follows, and their bars in quadrature.

| T (K) | In the supercell (meV) | By longer polar waves (meV) | By expansion (meV) | In all (meV) |
| --- | --- | --- | --- | --- |
| 0 | −124 ± 45 | −299 ± 52 | 0 | −423 ± 69 |
| 300 | −398 ± 157 | −320 ± 10 | +7 | −711 ± 158 |
| 600 | −765 ± 326 | −338 ± 71 | +16 | −1087 ± 333 |

Between 300 and 600 K the slope is (−1087 − (−711))/300 = −1.253 meV/K. The patterns' own slopes in the supercell are −1.190, −1.276 and −1.208 meV/K, with a standard error of 0.026. The errors from the levels, the size and the amplitudes change between those temperatures by 0.313, 0.342 and 0.333 meV/K, and all four in quadrature give ±0.571 meV/K.

If one phonon of energy E did it all, the supercell's shift would be A coth(E/2kT). A least-squares fit to the three temperatures gives A = −124.7 meV and E = 17.0 meV, and misses by at most 4.1 meV. Fitted one at a time, the patterns give 15.5, 18.6 and 16.6 meV, a standard error of 0.9. Fitted in the same way, the wider groups of levels give 19.5. The supercell's mean phonon has 18.3 meV.

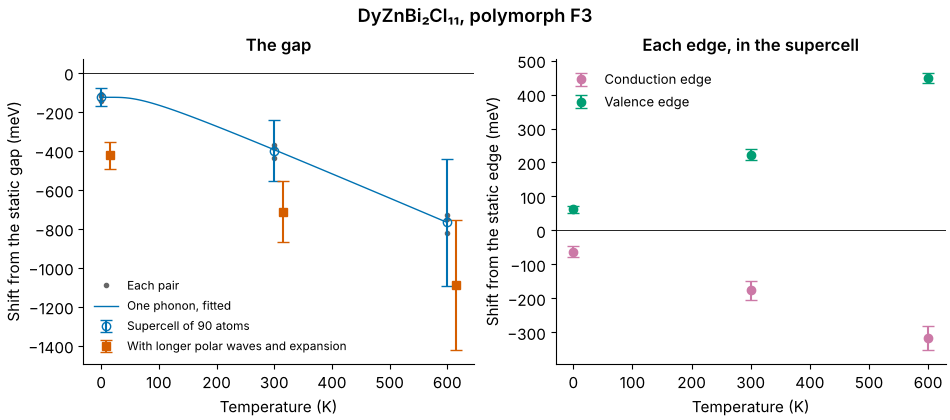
The gap's shift from its value with the atoms at rest, with its error bars (left), and each edge's shift in the main supercell, with its standard error (right). Points of one temperature are set a little apart.

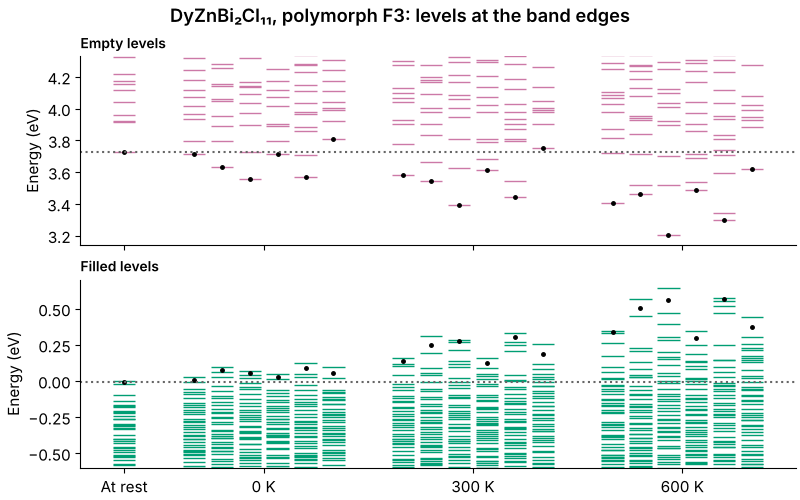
The levels at each band edge's wave vector in the main supercell, at rest and in each displaced arrangement that is used, measured from the highest filled level at rest. Black dots are the means that stand for the edges, and the dotted lines are those at rest.

### Limits

No bar covers the functional's error in the coupling, or the error of the expansion's part. Self-trapping and spin–orbit coupling are left out. Each edge is followed at one wave vector, and another may pass it.

With spin–orbit coupling this polymorph's edges, and their masses, may not be those followed here, which no bar covers.

The phonons are those of the potential's own structure, whose atoms lie up to 0.12 Å from DFT's.

At 600 K DFT's restoring work is over 1.25 times the harmonic one. The amplitudes' error is then one-sided, towards a smaller shift.

Fröhlich's coupling constant is 16.4 for holes and 6.3 for electrons, from the masses at the very edges and summed over all polar phonons (thermally averaged masses and one effective phonon, as used for mobility, give other values). The longer polar waves are taken only to lowest order, which no bar covers.

The longer polar waves' part is for a free electron and a free hole, and would be smaller for a bound pair. Its bar is from halving and doubling the masses.

The expansion by zero-point motion is left out.

### Wall time and hardware

Phonons by finite displacements in PET-MAD, supercells of 90 and 45 atoms: 83 s of wall time on 16 virtual x86-64 CPUs (Intel(R) Xeon(R) Processor), loading included

## Absorption with the atoms in motion, of DyZnBi2Cl11 in polymorph F3

Structure: F3-18 (P1), 45 atoms, which stands for 66% of the polymorph's weight at 300 K; these results are for that ordering alone

Displacing a supercell's atoms lets light drive transitions that the static crystal forbids, by momentum or by symmetry, and it shifts and smears the allowed ones. So the independent-particle spectrum of the main supercell of 90 atoms, from the calculation of the gap against temperature, is compared at rest and as displaced for 300 K. Each is VASP's, in r²SCAN+rVV10 at the held density, on a 2×2×2 mesh of 4 distinct wave vectors, with Gaussians of 0.1 eV. It is used up to 7.48 eV, within which the empty bands cover every transition. The density comes from one wave vector and the mesh need not have the crystal's symmetry, so directions that should be alike can differ a little.

### At rest

The least gap on the mesh is 3.8543 eV. VASP printed these diagonal components:

```
  frequency dependent IMAGINARY DIELECTRIC FUNCTION (independent particle, no local field effects) density-density
     E(ev)      X         Y         Z
    2.500000    0.000000    0.000000    0.000000
    2.600000    0.000000    0.000000    0.000000
    2.700000    0.000000    0.000000    0.000000
    2.800000    0.000000    0.000000    0.000000
    2.900000    0.000000    0.000000    0.000000
    3.000000    0.000000    0.000000    0.000000
    3.100000    0.000000    0.000000    0.000000
    3.200000    0.000000    0.000000    0.000000
    3.300000    0.000000    0.000000    0.000000
    3.400000    0.000000    0.000000    0.000000
    3.500000    0.000000    0.000000    0.000000
    3.600000    0.000000    0.000000    0.000000
    3.700000    0.000103    0.000038    0.000060
    3.800000    0.008480    0.003429    0.006443
    3.900000    0.109649    0.052840    0.111532
    4.000000    0.392069    0.198962    0.458658
    4.100000    0.998866    0.355827    1.027608
    4.200000    1.410080    0.499579    1.510651
    4.300000    1.650460    0.754774    1.928561
    4.400000    2.047495    1.032237    2.679062
    4.500000    2.352035    1.460579    3.174408
    4.600000    2.544362    2.095116    3.565307
    4.700000    2.870764    2.850935    4.409762
    4.800000    3.575484    4.335582    5.594858
    4.900000    4.348976    5.795665    6.205017
    5.000000    4.880309    7.558701    6.556833
    5.100000    4.762581    8.927845    6.461160
    5.200000    5.227368   10.306112    6.122953
    5.300000    6.006973   11.760275    6.569709
    5.400000    6.267204   12.192190    6.848723
    5.500000    6.502764   12.614040    6.770246
    5.600000    6.309931   11.943442    6.558988
    5.700000    5.746029   10.299030    5.970689
    5.800000    5.527531    9.128930    5.611321
    5.900000    5.442922    8.142387    5.405430
    6.000000    5.437907    6.896517    5.211074
    6.100000    5.456154    5.979218    5.095723
    6.200000    5.353152    4.989423    4.867286
    6.300000    5.344540    4.434890    4.608210
    6.400000    4.930273    4.171832    4.206587
    6.500000    4.511206    3.795628    3.884623
    6.600000    4.124748    3.406503    3.597312
    6.700000    3.595318    3.246190    3.234658
    6.800000    3.258442    3.132815    3.146693
    6.900000    2.977449    2.903814    2.926472
    7.000000    2.789690    2.744716    2.603861
    7.100000    2.616959    2.581620    2.614801
    7.200000    2.437377    2.352623    2.692569
    7.300000    2.311787    2.190433    2.669444
    7.400000    2.351766    2.105378    2.684086
```

### At 300 K, pattern 1, forward

The least gap on the mesh is 3.5138 eV. VASP printed these diagonal components:

```
  frequency dependent IMAGINARY DIELECTRIC FUNCTION (independent particle, no local field effects) density-density
     E(ev)      X         Y         Z
    2.500000    0.000000    0.000000    0.000000
    2.600000    0.000000    0.000000    0.000000
    2.700000    0.000000    0.000000    0.000000
    2.800000    0.000000    0.000000    0.000000
    2.900000    0.000000    0.000000    0.000000
    3.000000    0.000000    0.000000    0.000000
    3.100000    0.000000    0.000000    0.000000
    3.200000    0.000000    0.000000    0.000000
    3.300000    0.000113    0.000056    0.000016
    3.400000    0.004600    0.001705    0.000874
    3.500000    0.039203    0.009297    0.011479
    3.600000    0.095091    0.024514    0.076292
    3.700000    0.157013    0.122799    0.272843
    3.800000    0.355729    0.337537    0.492264
    3.900000    0.705841    0.537722    0.669619
    4.000000    1.083766    0.669402    0.825196
    4.100000    1.397449    0.845454    1.263029
    4.200000    1.688326    1.240690    2.228581
    4.300000    1.898714    1.956260    2.862950
    4.400000    2.290457    2.558192    2.925958
    4.500000    2.832966    3.082198    3.470664
    4.600000    3.231967    3.842144    4.045899
    4.700000    3.528196    4.540100    4.796253
    4.800000    3.684053    5.463385    5.569405
    4.900000    4.138467    6.519355    6.039874
    5.000000    4.880984    7.514633    6.479179
    5.100000    5.389344    8.398277    6.586941
    5.200000    5.441973    8.855252    6.434981
    5.300000    5.342099    8.845693    6.300585
    5.400000    5.583452    9.013503    6.087266
    5.500000    5.859006    9.501687    6.227974
    5.600000    5.901622    9.437095    6.142852
    5.700000    6.001529    8.561133    5.861713
    5.800000    5.984043    7.920162    5.523426
    5.900000    5.693887    7.514823    5.323315
    6.000000    5.261668    6.675517    5.014724
    6.100000    4.839901    5.768890    4.570206
    6.200000    4.586821    5.333719    4.289395
    6.300000    4.436131    4.962394    4.163643
    6.400000    4.417014    4.560079    3.907149
    6.500000    4.275054    4.134313    3.729253
    6.600000    4.011532    3.843744    3.509956
    6.700000    3.919324    3.576921    3.266901
    6.800000    3.771731    3.333103    3.159880
    6.900000    3.474923    3.200058    3.032661
    7.000000    3.269358    3.057578    2.878178
    7.100000    3.081527    2.878332    2.851988
    7.200000    2.864857    2.754939    2.824443
    7.300000    2.779415    2.671621    2.789503
    7.400000    2.727856    2.740483    2.866274
```

### At 300 K, pattern 1, reversed

The least gap on the mesh is 3.3390 eV. VASP printed these diagonal components:

```
  frequency dependent IMAGINARY DIELECTRIC FUNCTION (independent particle, no local field effects) density-density
     E(ev)      X         Y         Z
    2.500000    0.000000    0.000000    0.000000
    2.600000    0.000000    0.000000    0.000000
    2.700000    0.000000    0.000000    0.000000
    2.800000    0.000000    0.000000    0.000000
    2.900000    0.000000    0.000000    0.000000
    3.000000    0.000000    0.000000    0.000000
    3.100000    0.000003    0.000002    0.000060
    3.200000    0.000156    0.000115    0.002753
    3.300000    0.001706    0.001302    0.017707
    3.400000    0.007204    0.005103    0.023830
    3.500000    0.021242    0.013330    0.084834
    3.600000    0.053557    0.044549    0.197195
    3.700000    0.151792    0.134606    0.215642
    3.800000    0.413359    0.443292    0.388213
    3.900000    0.707312    0.959140    0.694240
    4.000000    0.960491    1.019688    0.944215
    4.100000    1.214655    0.969074    1.280337
    4.200000    1.578020    1.228286    1.897244
    4.300000    2.008843    1.755536    2.718633
    4.400000    2.365996    2.305403    3.427553
    4.500000    2.687485    3.174926    3.770385
    4.600000    3.181611    4.186912    4.308490
    4.700000    3.992324    5.196735    4.886562
    4.800000    4.349217    5.819613    5.500636
    4.900000    4.248848    6.304598    5.948453
    5.000000    4.699367    6.887301    6.224616
    5.100000    5.111750    7.729026    6.225181
    5.200000    5.475236    8.483229    6.329316
    5.300000    5.501112    8.776693    6.448382
    5.400000    5.377849    9.085740    6.419343
    5.500000    5.359330    9.165233    6.438088
    5.600000    5.129326    9.067072    6.126021
    5.700000    4.916462    8.752802    5.461168
    5.800000    4.916128    7.761825    5.223166
    5.900000    4.863935    6.926123    5.039604
    6.000000    4.819366    6.394823    4.636419
    6.100000    4.892529    5.996656    4.290850
    6.200000    4.782339    5.453638    4.125126
    6.300000    4.476925    4.920445    3.975562
    6.400000    4.368150    4.690255    3.740608
    6.500000    4.188776    4.353450    3.686047
    6.600000    3.902313    4.032352    3.566461
    6.700000    3.698431    3.698753    3.356944
    6.800000    3.525293    3.418079    3.329023
    6.900000    3.294349    3.177517    3.396255
    7.000000    3.140331    2.955404    3.349115
    7.100000    3.063346    2.895399    3.190414
    7.200000    2.868911    2.798657    3.013309
    7.300000    2.629378    2.728888    2.971473
    7.400000    2.520179    2.682091    2.903555
```

### At 300 K, pattern 2, forward

The least gap on the mesh is 3.1630 eV. VASP printed these diagonal components:

```
  frequency dependent IMAGINARY DIELECTRIC FUNCTION (independent particle, no local field effects) density-density
     E(ev)      X         Y         Z
    2.500000    0.000000    0.000000    0.000000
    2.600000    0.000000    0.000000    0.000000
    2.700000    0.000000    0.000000    0.000000
    2.800000    0.000000    0.000000    0.000000
    2.900000    0.000001    0.000002    0.000004
    3.000000    0.000143    0.000254    0.000316
    3.100000    0.003004    0.005665    0.004462
    3.200000    0.010386    0.022206    0.012700
    3.300000    0.011706    0.020113    0.019123
    3.400000    0.034380    0.031567    0.049052
    3.500000    0.091225    0.053986    0.142140
    3.600000    0.204979    0.115241    0.423648
    3.700000    0.421631    0.223744    1.206996
    3.800000    0.640563    0.321307    1.417219
    3.900000    0.991209    0.518081    1.199893
    4.000000    1.157302    0.750619    1.343601
    4.100000    1.363255    0.907989    1.447617
    4.200000    1.836144    1.112629    1.888830
    4.300000    2.305148    1.586315    2.465822
    4.400000    2.409523    2.227880    3.017342
    4.500000    2.578249    2.833687    3.527185
    4.600000    3.095622    3.524578    4.347368
    4.700000    3.635648    4.675396    5.411419
    4.800000    3.996293    5.602748    6.210009
    4.900000    4.239218    6.218408    6.315910
    5.000000    4.629705    6.990787    5.786258
    5.100000    4.909382    7.802257    5.545989
    5.200000    5.039763    8.390408    5.461230
    5.300000    5.313213    9.591052    5.322043
    5.400000    5.627753   10.284347    5.488112
    5.500000    5.806224   10.309319    5.734757
    5.600000    5.798501    9.745207    5.639748
    5.700000    5.503591    9.011149    5.760054
    5.800000    5.165050    8.198223    5.922060
    5.900000    5.004283    7.272359    5.519144
    6.000000    5.010467    6.469894    5.300323
    6.100000    5.039353    5.881682    5.128684
    6.200000    5.074647    5.389804    4.722512
    6.300000    4.971338    5.026053    4.450222
    6.400000    4.617535    4.682920    4.298201
    6.500000    4.233035    4.099732    4.144908
    6.600000    3.933795    3.680602    3.871219
    6.700000    3.660396    3.507397    3.584467
    6.800000    3.538667    3.372852    3.307611
    6.900000    3.420157    3.156774    2.981621
    7.000000    3.169328    2.959916    2.715966
    7.100000    2.901481    2.854910    2.539765
    7.200000    2.737158    2.736537    2.426934
    7.300000    2.511389    2.677216    2.462044
    7.400000    2.361029    2.629725    2.554682
```

### At 300 K, pattern 2, reversed

The least gap on the mesh is 3.5356 eV. VASP printed these diagonal components:

```
  frequency dependent IMAGINARY DIELECTRIC FUNCTION (independent particle, no local field effects) density-density
     E(ev)      X         Y         Z
    2.500000    0.000000    0.000000    0.000000
    2.600000    0.000000    0.000000    0.000000
    2.700000    0.000000    0.000000    0.000000
    2.800000    0.000000    0.000000    0.000000
    2.900000    0.000000    0.000000    0.000000
    3.000000    0.000000    0.000000    0.000000
    3.100000    0.000000    0.000000    0.000000
    3.200000    0.000000    0.000000    0.000000
    3.300000    0.000080    0.000027    0.000026
    3.400000    0.003650    0.001507    0.001639
    3.500000    0.028214    0.020846    0.026001
    3.600000    0.083110    0.118301    0.169239
    3.700000    0.203413    0.282449    0.485835
    3.800000    0.338700    0.335718    0.630744
    3.900000    0.554430    0.485862    0.750395
    4.000000    0.910507    0.890880    1.298367
    4.100000    1.404794    1.279191    2.020221
    4.200000    1.758810    1.504936    2.240349
    4.300000    2.002618    1.837984    2.342029
    4.400000    2.356041    2.461212    2.813999
    4.500000    2.761769    3.405552    3.658428
    4.600000    3.181965    4.121878    4.329314
    4.700000    3.228675    4.794807    4.739074
    4.800000    3.491547    5.559782    4.717142
    4.900000    3.968098    6.445959    4.823731
    5.000000    4.569009    7.310938    5.442726
    5.100000    5.135524    7.972255    5.665541
    5.200000    5.628776    8.675096    5.743945
    5.300000    5.896989    9.195931    5.910825
    5.400000    5.893599    9.322179    5.947043
    5.500000    5.861785    9.769270    5.925961
    5.600000    5.812843    9.682085    5.811457
    5.700000    5.521066    8.587856    5.682933
    5.800000    5.304477    7.638560    5.449228
    5.900000    5.244928    7.050765    5.313957
    6.000000    5.176116    6.584270    5.176804
    6.100000    5.007894    5.960925    5.057757
    6.200000    4.746698    5.394449    4.612429
    6.300000    4.486954    4.867746    4.160232
    6.400000    4.293283    4.410437    4.097725
    6.500000    4.159811    4.127045    4.008473
    6.600000    3.867621    3.759213    3.790494
    6.700000    3.635752    3.454395    3.499623
    6.800000    3.517885    3.310658    3.345639
    6.900000    3.328320    3.139084    3.334128
    7.000000    3.174405    2.875025    3.179340
    7.100000    2.950801    2.643102    3.072635
    7.200000    2.805850    2.520622    2.959919
    7.300000    2.754553    2.488246    2.890442
    7.400000    2.748731    2.441068    2.834076
```

### The onset and the weight

VASP's data file has the same curves more finely. Averaged over the three directions, over steps of 0.02 eV, and over each pair of arrangements, they are:

```
E (eV), at rest, pattern 1, pattern 2
2.98 0.0000 0.0000 0.0001
3.00 0.0000 0.0000 0.0001
3.02 0.0000 0.0000 0.0002
3.04 0.0000 0.0000 0.0005
3.06 0.0000 0.0000 0.0008
3.08 0.0000 0.0000 0.0014
3.10 0.0000 0.0000 0.0022
3.12 0.0000 0.0000 0.0032
3.14 0.0000 0.0001 0.0044
3.16 0.0000 0.0001 0.0056
3.18 0.0000 0.0003 0.0067
3.20 0.0000 0.0005 0.0075
3.22 0.0000 0.0009 0.0081
3.24 0.0000 0.0014 0.0083
3.26 0.0000 0.0020 0.0083
3.28 0.0000 0.0027 0.0083
3.30 0.0000 0.0035 0.0085
3.32 0.0000 0.0042 0.0093
3.34 0.0000 0.0048 0.0107
3.36 0.0000 0.0054 0.0130
3.38 0.0000 0.0062 0.0162
3.40 0.0000 0.0073 0.0204
3.42 0.0000 0.0090 0.0255
3.44 0.0000 0.0119 0.0318
3.46 0.0000 0.0162 0.0395
3.48 0.0000 0.0223 0.0489
3.50 0.0000 0.0300 0.0606
3.52 0.0000 0.0392 0.0752
3.54 0.0000 0.0493 0.0937
3.56 0.0000 0.0600 0.1174
3.58 0.0000 0.0708 0.1478
3.60 0.0000 0.0819 0.1863
3.62 0.0000 0.0941 0.2336
3.64 0.0000 0.1083 0.2889
3.66 0.0000 0.1260 0.3498
3.68 0.0000 0.1483 0.4120
3.70 0.0001 0.1762 0.4701
3.72 0.0002 0.2101 0.5196
3.74 0.0006 0.2502 0.5576
3.76 0.0013 0.2964 0.5839
3.78 0.0030 0.3483 0.6013
3.80 0.0063 0.4053 0.6141
3.82 0.0123 0.4664 0.6274
3.84 0.0225 0.5298 0.6456
3.86 0.0384 0.5935 0.6715
3.88 0.0612 0.6549 0.7065
3.90 0.0918 0.7119 0.7505
3.92 0.1302 0.7629 0.8023
3.94 0.1756 0.8076 0.8606
3.96 0.2274 0.8467 0.9238
3.98 0.2853 0.8824 0.9902
4.00 0.3504 0.9172 1.0586
4.02 0.4240 0.9538 1.1281
4.04 0.5069 0.9946 1.1978
4.06 0.5986 1.0419 1.2673
4.08 0.6960 1.0973 1.3361
4.10 0.7937 1.1623 1.4038
4.12 0.8858 1.2380 1.4699
4.14 0.9672 1.3249 1.5345
4.16 1.0356 1.4226 1.5977
4.18 1.0919 1.5297 1.6604
4.20 1.1400 1.6437 1.7237
4.22 1.1856 1.7612 1.7894
4.24 1.2349 1.8783 1.8585
4.26 1.2930 1.9917 1.9318
4.28 1.3630 2.0991 2.0091
4.30 1.4453 2.1998 2.0902
4.32 1.5373 2.2940 2.1746
4.34 1.6352 2.3834 2.2621
4.36 1.7338 2.4702 2.3531
4.38 1.8293 2.5569 2.4481
4.40 1.9192 2.6459 2.5480
4.42 2.0036 2.7392 2.6532
4.44 2.0842 2.8381 2.7641
4.46 2.1639 2.9432 2.8805
4.48 2.2452 3.0540 3.0021
4.50 2.3291 3.1700 3.1276
4.52 2.4146 3.2901 3.2556
4.54 2.4992 3.4134 3.3844
4.56 2.5804 3.5394 3.5126
4.58 2.6580 3.6681 3.6399
4.60 2.7353 3.7997 3.7669
4.62 2.8192 3.9343 3.8947
4.64 2.9187 4.0719 4.0243
4.66 3.0421 4.2116 4.1554
4.68 3.1952 4.3517 4.2862
4.70 3.3788 4.4897 4.4137
4.72 3.5889 4.6227 4.5347
4.74 3.8167 4.7479 4.6467
4.76 4.0515 4.8633 4.7489
4.78 4.2822 4.9683 4.8424
4.80 4.5010 5.0640 4.9293
4.82 4.7046 5.1534 5.0121
4.84 4.8951 5.2407 5.0929
4.86 5.0785 5.3308 5.1730
4.88 5.2619 5.4278 5.2535
4.90 5.4503 5.5338 5.3354
4.92 5.6437 5.6483 5.4196
4.94 5.8374 5.7680 5.5073
4.96 6.0224 5.8883 5.5986
4.98 6.1890 6.0045 5.6929
5.00 6.3301 6.1139 5.7881
5.02 6.4433 6.2157 5.8808
5.04 6.5311 6.3112 5.9675
5.06 6.6004 6.4024 6.0451
5.08 6.6597 6.4899 6.1126
5.10 6.7176 6.5730 6.1715
5.12 6.7819 6.6491 6.2258
5.14 6.8593 6.7150 6.2807
5.16 6.9555 6.7685 6.3415
5.18 7.0751 6.8085 6.4113
5.20 7.2204 6.8360 6.4902
5.22 7.3895 6.8532 6.5750
5.24 7.5760 6.8627 6.6603
5.26 7.7682 6.8672 6.7402
5.28 7.9511 6.8687 6.8108
5.30 8.1101 6.8691 6.8711
5.32 8.2345 6.8703 6.9226
5.34 8.3213 6.8745 6.9683
5.36 8.3758 6.8844 7.0112
5.38 8.4096 6.9021 7.0530
5.40 8.4364 6.9283 7.0937
5.42 8.4672 6.9621 7.1325
5.44 8.5070 7.0002 7.1677
5.46 8.5531 7.0378 7.1978
5.48 8.5972 7.0696 7.2207
5.50 8.6274 7.0910 7.2338
5.52 8.6317 7.0983 7.2343
5.54 8.6007 7.0893 7.2197
5.56 8.5290 7.0636 7.1888
5.58 8.4168 7.0220 7.1419
5.60 8.2691 6.9667 7.0810
5.62 8.0947 6.9006 7.0091
5.64 7.9045 6.8273 6.9300
5.66 7.7092 6.7500 6.8468
5.68 7.5184 6.6712 6.7622
5.70 7.3397 6.5925 6.6779
5.72 7.1792 6.5147 6.5950
5.74 7.0409 6.4383 6.5140
5.76 6.9263 6.3636 6.4348
5.78 6.8334 6.2913 6.3569
5.80 6.7564 6.2216 6.2796
5.82 6.6865 6.1549 6.2023
5.84 6.6142 6.0903 6.1249
5.86 6.5320 6.0266 6.0480
5.88 6.4366 5.9617 5.9729
5.90 6.3299 5.8933 5.9012
5.92 6.2177 5.8194 5.8344
5.94 6.1078 5.7389 5.7736
5.96 6.0076 5.6522 5.7184
5.98 5.9213 5.5607 5.6678
6.00 5.8492 5.4672 5.6196
6.02 5.7872 5.3749 5.5713
6.04 5.7285 5.2867 5.5208
6.06 5.6657 5.2046 5.4665
6.08 5.5934 5.1292 5.4081
6.10 5.5098 5.0602 5.3458
6.12 5.4175 4.9962 5.2800
6.14 5.3219 4.9357 5.2112
6.16 5.2292 4.8772 5.1395
6.18 5.1446 4.8194 5.0655
6.20 5.0706 4.7618 4.9901
6.22 5.0073 4.7043 4.9154
6.24 4.9519 4.6475 4.8436
6.26 4.9009 4.5921 4.7768
6.28 4.8499 4.5391 4.7160
6.30 4.7955 4.4894 4.6607
6.32 4.7350 4.4432 4.6090
6.34 4.6677 4.4002 4.5587
6.36 4.5942 4.3595 4.5075
6.38 4.5162 4.3200 4.4545
6.40 4.4363 4.2805 4.4000
6.42 4.3565 4.2400 4.3449
6.44 4.2788 4.1979 4.2902
6.46 4.2042 4.1540 4.2365
6.48 4.1328 4.1083 4.1831
6.50 4.0639 4.0611 4.1287
6.52 3.9963 4.0124 4.0716
6.54 3.9284 3.9627 4.0111
6.56 3.8585 3.9122 3.9475
6.58 3.7855 3.8615 3.8821
6.60 3.7094 3.8111 3.8173
6.62 3.6314 3.7617 3.7553
6.64 3.5542 3.7140 3.6977
6.66 3.4811 3.6685 3.6455
6.68 3.4154 3.6259 3.5989
6.70 3.3594 3.5864 3.5573
6.72 3.3135 3.5498 3.5201
6.74 3.2760 3.5158 3.4866
6.76 3.2438 3.4838 3.4559
6.78 3.2127 3.4530 3.4270
6.80 3.1790 3.4228 3.3988
6.82 3.1400 3.3925 3.3699
6.84 3.0949 3.3615 3.3389
6.86 3.0446 3.3294 3.3048
6.88 2.9907 3.2963 3.2673
6.90 2.9360 3.2626 3.2265
6.92 2.8828 3.2290 3.1836
6.94 2.8329 3.1963 3.1397
6.96 2.7876 3.1650 3.0960
6.98 2.7476 3.1357 3.0535
7.00 2.7131 3.1085 3.0124
7.02 2.6840 3.0834 2.9729
7.04 2.6597 3.0601 2.9347
7.06 2.6393 3.0381 2.8977
7.08 2.6215 3.0162 2.8617
7.10 2.6044 2.9934 2.8272
7.12 2.5866 2.9687 2.7949
7.14 2.5669 2.9418 2.7654
7.16 2.5448 2.9129 2.7394
7.18 2.5203 2.8833 2.7171
7.20 2.4941 2.8543 2.6980
7.22 2.4675 2.8276 2.6815
7.24 2.4421 2.8045 2.6668
7.26 2.4199 2.7858 2.6535
7.28 2.4025 2.7717 2.6415
7.30 2.3909 2.7619 2.6307
7.32 2.3847 2.7556 2.6215
7.34 2.3825 2.7516 2.6135
7.36 2.3821 2.7486 2.6067
7.38 2.3817 2.7451 2.6005
7.40 2.3804 2.7399 2.5949
7.42 2.3785 2.7320 2.5901
7.44 2.3771 2.7209 2.5863
7.46 2.3776 2.7063 2.5838
```

Each is summed from zero, a row standing for 0.01 eV on either side, and the table gives the photon energy by which the area reaches each value. Areas are used since the mesh leaves spikes in the curve itself.

| Area under ε₂ from zero (eV) | Reached at rest by (eV) | At 300 K, pattern 1 (eV) | At 300 K, pattern 2 (eV) | Shift (meV) |
| --- | --- | --- | --- | --- |
| 0.01 | 3.945 | 3.625 | 3.546 | −359 ± 40 |
| 0.03 | 4.014 | 3.747 | 3.650 | −316 ± 48 |
| 0.1 | 4.123 | 3.895 | 3.790 | −281 ± 52 |
| 0.3 | 4.295 | 4.110 | 4.034 | −223 ± 38 |
| 1 | 4.621 | 4.450 | 4.414 | −189 ± 18 |
| 3 | 5.043 | 4.914 | 4.903 | −135 ± 6 |

The area in each window, in eV, shows how the motion changes the absorption there.

| Window (eV) | At rest | At 300 K |
| --- | --- | --- |
| 3.0 to 3.5 | 0.0000 | 0.0043 ± 0.0021 |
| 3.5 to 4.0 | 0.0246 | 0.2198 ± 0.0360 |
| 4.0 to 4.5 | 0.6631 | 0.9748 ± 0.0087 |
| 4.5 to 5.0 | 2.0379 | 2.3225 ± 0.0309 |
| 5.0 to 5.5 | 3.8004 | 3.3508 ± 0.0336 |
| 5.5 to 6.0 | 3.5968 | 3.2193 ± 0.0195 |
| 6.0 to 6.5 | 2.4770 | 2.3806 ± 0.0468 |
| 6.5 to 7.0 | 1.6558 | 1.7612 ± 0.0047 |

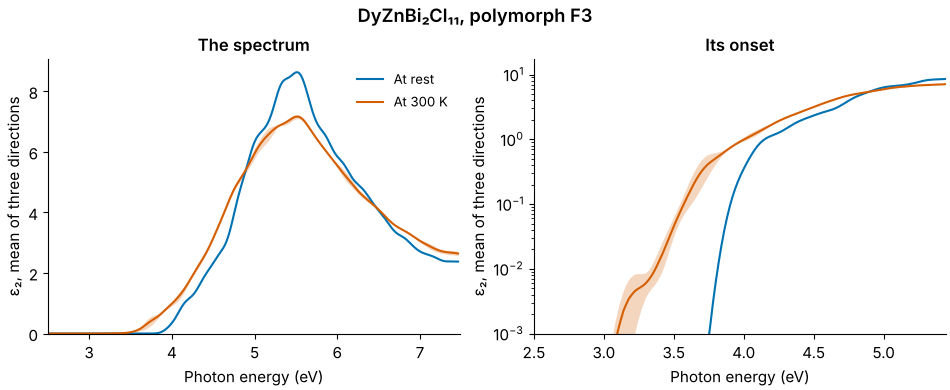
The imaginary part of the permittivity in a supercell of 90 atoms, at rest and displaced as at 300 K, on a linear and a logarithmic scale. The shading spans the two pairs of arrangements. Both curves have the same Gaussian smearing of 0.1 eV.

### Limits

The mesh's least gap at rest is 3.85 eV, against 3.73 eV at the wave vectors where the gap's shift is followed. A mesh this coarse can leave false peaks in either curve, and no finer one was tried.

The smallest areas can follow the smearing's tail and each arrangement's outermost levels, whose least gaps on the mesh are 3.51, 3.34, 3.16 and 3.54 eV. Those depend on the supercell's size, so these shifts aren't the gap's.

Electrons and holes don't interact, the gap is that of r²SCAN+rVV10, and spin–orbit coupling, thermal expansion and polar waves longer than the supercell are left out.

The bars are half the difference between two pairs of arrangements, and at least one in the last digit. They cover sampling alone, and two pairs can agree by chance.

The displacements are those of PET-MAD's harmonic phonons, and DFT's restoring work on them is 1.19 times the harmonic one.

### Wall time and hardware

